# Simulated properties of DyZnBi2Cl11, polymorph F3 (part 1 of 4)

The nominal charges in DyZnBi2Cl11 are Dy +3, Zn +2, Bi +3 and Cl -1. A structure search gave the polymorphs and their orderings their names. “The learned potential” is the interatomic potential of that search. PET-MAD and PET-OMat are open learned potentials, and are named wherever they're used. Our DFT code, like VASP, is a plane-wave DFT code. These logs supplement a report on the compound, whose other calculations supply the inputs that aren't derived here.

F3-18, an ordering of polymorph F3, as relaxed in r²SCAN+rVV10 with no U, in fractional coordinates:
P1; a 6.280, b 11.175, c 17.911, α 75.2, β 84.4, γ 77.0
Dy 0.178 0.831 0.948
Dy 0.371 0.754 0.716
Dy 0.970 0.901 0.193
Zn 0.901 0.348 0.501
Zn 0.048 0.665 0.407
Zn 0.523 0.661 0.503
Bi 0.047 0.088 0.676
Bi 0.591 0.192 0.258
Bi 0.526 0.487 0.969
Bi 0.860 0.152 0.963
Bi 0.687 0.406 0.725
Bi 0.295 0.555 0.195
Cl 0.173 0.338 0.214
Cl 0.944 0.868 0.691
Cl 0.428 0.114 0.386
Cl 0.602 0.722 0.954
Cl 0.365 0.928 0.795
Cl 0.655 0.468 0.111
Cl 0.851 0.985 0.864
Cl 0.401 0.967 0.607
Cl 0.920 0.138 0.527
Cl 0.596 0.411 0.304
Cl 0.135 0.595 0.046
Cl 0.693 0.765 0.397
Cl 0.259 0.550 0.697
Cl 0.541 0.987 0.211
Cl 0.948 0.387 0.954
Cl 0.707 0.598 0.795
Cl 0.994 0.131 0.109
Cl 0.171 0.667 0.860
Cl 0.685 0.676 0.607
Cl 0.159 0.739 0.500
Cl 0.972 0.027 0.302
Cl 0.478 0.250 0.044
Cl 0.862 0.676 0.213
Cl 0.606 0.199 0.692
Cl 0.078 0.459 0.401
Cl 0.285 0.046 0.952
Cl 0.034 0.256 0.796
Cl 0.324 0.806 0.111
Cl 0.497 0.325 0.857
Cl 0.067 0.355 0.608
Cl 0.547 0.451 0.510
Cl 0.262 0.734 0.300
Cl 0.827 0.909 0.047
Dy has 7 or 8 Cl at 2.64–3.07 Å; Zn has 4 Cl at 2.25–2.29 Å; Bi has 5 to 8 Cl at 2.44–3.11 Å (uncounted ones from 3.18).
By those neighbours, the Dy polyhedra share edges with one another and form isolated groups; the Zn polyhedra share corners with one another and form chains; the Bi polyhedra share corners, edges and faces with one another and form isolated groups. All the bonds between cations and anions together form a three-dimensional network.

F3-1, one ordering of polymorph F3, as relaxed in r²SCAN+rVV10 with no U, in fractional coordinates:
P1; a 6.279, b 11.180, c 17.884, α 75.3, β 84.4, γ 76.8
Dy 0.180 0.831 0.950
Dy 0.370 0.750 0.718
Dy 0.851 0.157 0.952
Zn 0.900 0.347 0.501
Zn 0.053 0.665 0.406
Zn 0.525 0.661 0.502
Bi 0.049 0.085 0.675
Bi 0.581 0.206 0.264
Bi 0.530 0.484 0.973
Bi 0.952 0.922 0.190
Bi 0.690 0.405 0.722
Bi 0.280 0.568 0.195
Cl 0.172 0.341 0.215
Cl 0.943 0.866 0.691
Cl 0.420 0.122 0.391
Cl 0.605 0.720 0.953
Cl 0.364 0.927 0.795
Cl 0.656 0.463 0.112
Cl 0.848 0.990 0.865
Cl 0.401 0.962 0.607
Cl 0.921 0.137 0.526
Cl 0.602 0.413 0.307
Cl 0.133 0.595 0.046
Cl 0.698 0.767 0.398
Cl 0.261 0.544 0.700
Cl 0.526 0.994 0.212
Cl 0.947 0.381 0.952
Cl 0.707 0.594 0.795
Cl 0.992 0.141 0.106
Cl 0.170 0.668 0.861
Cl 0.685 0.671 0.608
Cl 0.161 0.738 0.501
Cl 0.968 0.036 0.307
Cl 0.494 0.242 0.038
Cl 0.860 0.669 0.213
Cl 0.607 0.197 0.690
Cl 0.078 0.458 0.402
Cl 0.273 0.048 0.952
Cl 0.034 0.253 0.798
Cl 0.331 0.804 0.107
Cl 0.512 0.314 0.857
Cl 0.068 0.352 0.609
Cl 0.547 0.451 0.512
Cl 0.279 0.725 0.303
Cl 0.821 0.920 0.044
Dy has 7 or 8 Cl at 2.63–2.97 Å; Zn has 4 Cl at 2.25–2.30 Å; Bi has 5 to 7 Cl at 2.44–3.14 Å (uncounted ones from 3.16).
By those neighbours, the Dy polyhedra share edges and faces with one another and form isolated groups; the Zn polyhedra share corners with one another and form chains; the Bi polyhedra share edges and faces with one another and form isolated groups and chains. All the bonds between cations and anions together form a three-dimensional network.

A calculation below may use another cell or other axes, or relax the structure again.

## Magnetism of DyZnBi2Cl11, polymorph F3

The report has this polymorph's magnetic study, which fixed its Hubbard U as follows.

Our DFT code, linear response in r²SCAN+U, polymorph F3, in a first state, with U in = Dy 4.0 eV, cell repeated 2×1×1
Crystal: 90 atoms, lattice volume = 2362.392 Å³
The response gave no U.

Our DFT code, linear response in r²SCAN+U, polymorph F3, in the lowest state of that study, with U in = Dy 3.6 eV, cell repeated 2×1×1
Crystal: 90 atoms, lattice volume = 2362.392 Å³
Dy (atom 36 and its equivalents): n₀ = 9.0187, χ₀ = -0.0267 eV⁻¹, χ = -0.0260 eV⁻¹, U = 0.988 eV
Dy (atom 37 and its equivalents): n₀ = 9.0201, χ₀ = -0.0264 eV⁻¹, χ = -0.0258 eV⁻¹, U = 0.952 eV
Dy (atom 38 and its equivalents): n₀ = 9.0179, χ₀ = -0.0262 eV⁻¹, χ = -0.0256 eV⁻¹, U = 0.957 eV

U by element, polymorph F3. The U used comes from the state before the last search, as the mean over that element's sites, and the last column is how far it moves when recalculated in that search's lowest state
element  U used (eV)  from              change (eV)
Dy       3.6          matched to HSE06  0.04

## Charges and bonding of DyZnBi2Cl11 in polymorph F3

Values are weighted means over 2 orderings of this polymorph, ordering F3-18 (P1) (66%) and ordering F3-1 (P1) (31%), which together stand for 97% of its weight at 300 K. Each one's share includes the orderings that it stands for, which have no DFT of their own.

Bader's analysis divides space at the surfaces across which the electron density has no gradient, so that each nucleus has a basin. The basins were found in the density of all electrons, rebuilt from the projector-augmented waves, with the weights of Yu and Trinkle in critic2. The smooth valence density was then added up in them, since a grid can't resolve the cusps at the nuclei.

### Ordering F3-18 (P1)

The cell has 45 atoms, and these vectors in Å, which fix the axes x, y and z and all fractional coordinates: a₁ = (6.2803, 0.0255, -0.0086); a₂ = (2.4744, 10.8975, 0.0028); a₃ = (1.7648, 4.2870, 17.3002). The 4f electrons of Dy are kept in the core, so their levels, moments and transitions are left out. The density is that of r²SCAN+rVV10 in VASP at 600 eV, on a 3×2×1 mesh of k-points, and is tabulated on a grid of 108×192×300 points.

```
       N       E                     dE             d eps       ncg     rms          rms(c)
DAV:   1    -0.730207802736E+03   -0.73021E+03   -0.86995E+00  2648   0.185E+01    0.460E+00
DAV:   2    -0.730170456150E+03    0.37347E-01   -0.10181E+00  3040   0.129E+01    0.288E+00
DAV:   3    -0.730176698512E+03   -0.62424E-02   -0.10520E-01  3280   0.279E+00    0.938E-01
DAV:   4    -0.730178616763E+03   -0.19183E-02   -0.23653E-02  3352   0.123E+00    0.305E-01
DAV:   5    -0.730178636388E+03   -0.19625E-04   -0.38097E-03  3296   0.510E-01    0.202E-01
DAV:   6    -0.730178689522E+03   -0.53134E-04   -0.11171E-03  3232   0.175E-01    0.788E-02
DAV:   7    -0.730178690916E+03   -0.13937E-05   -0.79775E-05  1992   0.117E-01
   1 F= -.73017869E+03 E0= -.73017869E+03  d E =-.820166E-40
```

This is critic2's table, with the atoms in order of atomic number. Volumes are in bohr³, each of 0.14818 Å³. The last column has the valence electrons in each basin, and the columns cp, ncp and mult, which label the sites, aren't used. Nor are Pop and Lap, the sums of the whole density and its Laplacian, which the cusps spoil.

```
* Integrated atomic properties
# Integrable properties 1 to 4
# Id   cp   ncp   Name  Z   mult     Volume            Pop             Lap          electrons
  1    1    1      Cl   17  --   2.11652322E+02  1.76462900E+01 -6.99265701E-01  7.57208113E+00
  2    2    2      Cl   17  --   2.03459723E+02  1.78717639E+01 -6.88798724E+00  7.60021732E+00
  3    3    3      Cl   17  --   2.69663474E+02  1.75977036E+01 -1.94377451E-01  7.50712318E+00
  4    4    4      Cl   17  --   1.87389791E+02  1.79732269E+01  7.63143695E-01  7.62990707E+00
  5    5    5      Cl   17  --   1.83042596E+02  1.73588079E+01 -1.10348193E+00  7.66952068E+00
  6    6    6      Cl   17  --   1.85465195E+02  1.77083438E+01 -8.56772190E-01  7.56781570E+00
  7    7    7      Cl   17  --   1.87434788E+02  1.79018047E+01  5.90041157E+00  7.65596244E+00
  8    8    8      Cl   17  --   2.28092927E+02  1.76058266E+01  2.00474949E+00  7.61194295E+00
  9    9    9      Cl   17  --   2.49613108E+02  1.73022953E+01 -1.24530000E+00  7.54684810E+00
  10   10   10     Cl   17  --   2.21091930E+02  1.75978754E+01 -7.38485594E-01  7.60162765E+00
  11   11   11     Cl   17  --   1.79104146E+02  1.75685883E+01  1.37556127E-03  7.63007502E+00
  12   12   12     Cl   17  --   2.09167535E+02  1.80386323E+01  2.34319884E-01  7.57019266E+00
  13   13   13     Cl   17  --   1.99829068E+02  1.75749328E+01 -2.92986857E+00  7.65196278E+00
  14   14   14     Cl   17  --   1.99553190E+02  1.73460666E+01  6.68082302E-02  7.63828168E+00
  15   15   15     Cl   17  --   1.89648765E+02  1.73261486E+01  1.56464001E+01  7.56230791E+00
  16   16   16     Cl   17  --   1.82329925E+02  1.74404428E+01 -5.75932394E-01  7.63984384E+00
  17   17   17     Cl   17  --   1.88659600E+02  1.75851348E+01  2.87696303E+00  7.63731678E+00
  18   18   18     Cl   17  --   1.81908573E+02  1.76159625E+01 -2.62899533E-01  7.68322557E+00
  19   19   19     Cl   17  --   1.92624724E+02  1.82150747E+01 -1.56743066E-01  7.63829988E+00
  20   20   20     Cl   17  --   2.28162414E+02  1.82460510E+01  2.25477781E-01  7.56572264E+00
  21   21   21     Cl   17  --   2.26503666E+02  1.76488798E+01  4.98746776E-01  7.62560084E+00
  22   22   22     Cl   17  --   1.89708581E+02  1.76450385E+01 -1.72630717E+00  7.59230432E+00
  23   23   23     Cl   17  --   1.99637830E+02  1.81010775E+01 -4.04779106E+00  7.64591367E+00
  24   24   24     Cl   17  --   2.04437172E+02  1.72539299E+01 -1.71245743E+00  7.58642559E+00
  25   25   25     Cl   17  --   2.07405191E+02  1.73545713E+01  7.77657696E-01  7.57671315E+00
  26   26   26     Cl   17  --   1.86940191E+02  1.74975917E+01  7.72555157E-01  7.60560620E+00
  27   27   27     Cl   17  --   1.84069298E+02  1.74462123E+01 -3.21279036E+00  7.59894185E+00
  28   28   28     Cl   17  --   1.79686990E+02  1.78100615E+01  3.98567279E-01  7.66654045E+00
  29   29   29     Cl   17  --   1.81749225E+02  1.73411960E+01  6.14039026E-01  7.57768358E+00
  30   30   30     Cl   17  --   1.97079756E+02  1.74442800E+01  2.83022072E-01  7.61662083E+00
  31   31   31     Cl   17  --   2.08310054E+02  1.79059080E+01  1.02635805E+00  7.59002611E+00
  32   32   32     Cl   17  --   1.84268987E+02  1.78690440E+01  5.83339929E-01  7.62951292E+00
  33   33   33     Cl   17  --   1.75243714E+02  1.75432835E+01  1.93839682E+00  7.65078271E+00
  34   34   34     Zn   30  --   8.66762264E+01  2.81003428E+01 -1.87007283E-01  1.08394791E+01
  35   35   35     Zn   30  --   8.40435527E+01  2.85752783E+01 -6.88763995E-01  1.08437597E+01
  36   36   36     Zn   30  --   8.32815027E+01  2.83129942E+01 -1.57281727E+00  1.08473048E+01
  37   37   37     Dy   66  --   1.01064525E+02  6.11214157E+01  8.42772561E-01  6.94060714E+00
  38   38   38     Dy   66  --   1.02544917E+02  6.47928551E+01  3.50623764E+00  6.94810784E+00
  39   39   39     Dy   66  --   1.02424177E+02  6.49797740E+01  2.98419523E+00  6.94729100E+00
  40   40   40     Bi   83  --   1.37569124E+02  8.57190254E+01  1.00650716E+01  1.52390174E+01
  41   41   41     Bi   83  --   1.49381570E+02  7.85614470E+01  9.41106962E-01  1.52863202E+01
  42   42   42     Bi   83  --   1.31591913E+02  7.67227217E+01  2.18631512E-01  1.52416049E+01
  43   43   43     Bi   83  --   1.30173904E+02  9.38813545E+01 -2.45592899E+01  1.52302306E+01
  44   44   44     Bi   83  --   1.36857890E+02  7.97970503E+01 -9.30474951E-02  1.52571072E+01
  45   45   45     Bi   83  --   1.34272611E+02  7.65557204E+01  2.81037959E-01  1.52362244E+01
------------------------------------------------------------------------------------------------
  Sum                            7.98281636E+03  1.34950203E+03 -1.78927984E-11  3.96000001E+02
```

critic2 took 25.9 s, reading the grids included, with 16 threads (AMD EPYC).

The basins hold 396.000 of the cell's 396 valence electrons, and fill 1182.93 of its 1182.93 Å³. An atom's charge is the valence count that the calculation gives it, less the electrons N in its basin. Its radius is that of a sphere of the basin's volume.

| Site | Atoms | Fractional position | Valence | N | Charge (e) | Volume (Å³) | Radius (Å) |
| --- | --- | --- | --- | --- | --- | --- | --- |
| Dy1 | 1 | 0.178 0.831 0.948 | 9 | 6.941 | +2.059 | 14.98 | 1.53 |
| Dy2 | 1 | 0.371 0.754 0.716 | 9 | 6.948 | +2.052 | 15.20 | 1.54 |
| Dy3 | 1 | 0.970 0.901 0.193 | 9 | 6.947 | +2.053 | 15.18 | 1.54 |
| Zn1 | 1 | 0.901 0.348 0.501 | 12 | 10.839 | +1.161 | 12.84 | 1.45 |
| Zn2 | 1 | 0.048 0.665 0.407 | 12 | 10.844 | +1.156 | 12.45 | 1.44 |
| Zn3 | 1 | 0.523 0.661 0.503 | 12 | 10.847 | +1.153 | 12.34 | 1.43 |
| Bi1 | 1 | 0.047 0.088 0.676 | 17 | 15.239 | +1.761 | 20.39 | 1.69 |
| Bi2 | 1 | 0.591 0.192 0.258 | 17 | 15.286 | +1.714 | 22.14 | 1.74 |
| Bi3 | 1 | 0.526 0.487 0.969 | 17 | 15.242 | +1.758 | 19.50 | 1.67 |
| Bi4 | 1 | 0.860 0.152 0.963 | 17 | 15.230 | +1.770 | 19.29 | 1.66 |
| Bi5 | 1 | 0.687 0.406 0.725 | 17 | 15.257 | +1.743 | 20.28 | 1.69 |
| Bi6 | 1 | 0.295 0.555 0.195 | 17 | 15.236 | +1.764 | 19.90 | 1.68 |
| Cl1 | 1 | 0.173 0.338 0.214 | 7 | 7.572 | -0.572 | 31.36 | 1.96 |
| Cl2 | 1 | 0.944 0.868 0.691 | 7 | 7.600 | -0.600 | 30.15 | 1.93 |
| Cl3 | 1 | 0.428 0.114 0.386 | 7 | 7.507 | -0.507 | 39.96 | 2.12 |
| Cl4 | 1 | 0.602 0.722 0.954 | 7 | 7.630 | -0.630 | 27.77 | 1.88 |
| Cl5 | 1 | 0.365 0.928 0.795 | 7 | 7.670 | -0.670 | 27.12 | 1.86 |
| Cl6 | 1 | 0.655 0.468 0.111 | 7 | 7.568 | -0.568 | 27.48 | 1.87 |
| Cl7 | 1 | 0.851 0.985 0.864 | 7 | 7.656 | -0.656 | 27.78 | 1.88 |
| Cl8 | 1 | 0.401 0.967 0.607 | 7 | 7.612 | -0.612 | 33.80 | 2.01 |
| Cl9 | 1 | 0.920 0.138 0.527 | 7 | 7.547 | -0.547 | 36.99 | 2.07 |
| Cl10 | 1 | 0.596 0.411 0.304 | 7 | 7.602 | -0.602 | 32.76 | 1.99 |
| Cl11 | 1 | 0.135 0.595 0.046 | 7 | 7.630 | -0.630 | 26.54 | 1.85 |
| Cl12 | 1 | 0.693 0.765 0.397 | 7 | 7.570 | -0.570 | 31.00 | 1.95 |
| Cl13 | 1 | 0.259 0.550 0.697 | 7 | 7.652 | -0.652 | 29.61 | 1.92 |
| Cl14 | 1 | 0.541 0.987 0.211 | 7 | 7.638 | -0.638 | 29.57 | 1.92 |
| Cl15 | 1 | 0.948 0.387 0.954 | 7 | 7.562 | -0.562 | 28.10 | 1.89 |
| Cl16 | 1 | 0.707 0.598 0.795 | 7 | 7.640 | -0.640 | 27.02 | 1.86 |
| Cl17 | 1 | 0.994 0.131 0.109 | 7 | 7.637 | -0.637 | 27.96 | 1.88 |
| Cl18 | 1 | 0.171 0.667 0.860 | 7 | 7.683 | -0.683 | 26.96 | 1.86 |
| Cl19 | 1 | 0.685 0.676 0.607 | 7 | 7.638 | -0.638 | 28.54 | 1.90 |
| Cl20 | 1 | 0.159 0.739 0.500 | 7 | 7.566 | -0.566 | 33.81 | 2.01 |
| Cl21 | 1 | 0.972 0.027 0.302 | 7 | 7.626 | -0.626 | 33.56 | 2.00 |
| Cl22 | 1 | 0.478 0.250 0.044 | 7 | 7.592 | -0.592 | 28.11 | 1.89 |
| Cl23 | 1 | 0.862 0.676 0.213 | 7 | 7.646 | -0.646 | 29.58 | 1.92 |
| Cl24 | 1 | 0.606 0.199 0.692 | 7 | 7.586 | -0.586 | 30.29 | 1.93 |
| Cl25 | 1 | 0.078 0.459 0.401 | 7 | 7.577 | -0.577 | 30.73 | 1.94 |
| Cl26 | 1 | 0.285 0.046 0.952 | 7 | 7.606 | -0.606 | 27.70 | 1.88 |
| Cl27 | 1 | 0.034 0.256 0.796 | 7 | 7.599 | -0.599 | 27.28 | 1.87 |
| Cl28 | 1 | 0.324 0.806 0.111 | 7 | 7.667 | -0.667 | 26.63 | 1.85 |
| Cl29 | 1 | 0.497 0.325 0.857 | 7 | 7.578 | -0.578 | 26.93 | 1.86 |
| Cl30 | 1 | 0.067 0.355 0.608 | 7 | 7.617 | -0.617 | 29.20 | 1.91 |
| Cl31 | 1 | 0.547 0.451 0.510 | 7 | 7.590 | -0.590 | 30.87 | 1.95 |
| Cl32 | 1 | 0.262 0.734 0.300 | 7 | 7.630 | -0.630 | 27.31 | 1.87 |
| Cl33 | 1 | 0.827 0.909 0.047 | 7 | 7.651 | -0.651 | 25.97 | 1.84 |

For an error bar the charges were found again in r²SCAN with lighter settings: 500 eV, a 2×1×1 mesh, a grid of 90×160×250 points and no rVV10.

```
* Integrated atomic properties
# Integrable properties 1 to 4
# Id   cp   ncp   Name  Z   mult     Volume            Pop             Lap          electrons
  1    1    1      Cl   17  --   2.11656906E+02  1.71026779E+01  1.89121845E-01  7.57201950E+00
  2    2    2      Cl   17  --   2.03405108E+02  1.78514840E+01 -1.40373282E+01  7.60007373E+00
  3    3    3      Cl   17  --   2.69680893E+02  1.69114144E+01  9.89942746E-01  7.50760222E+00
  4    4    4      Cl   17  --   1.87372274E+02  1.72007694E+01 -4.64208496E-01  7.63013395E+00
  5    5    5      Cl   17  --   1.83077776E+02  1.72857354E+01  1.15842066E+00  7.67086014E+00
  6    6    6      Cl   17  --   1.85460538E+02  1.76093865E+01 -5.85297034E-02  7.56849496E+00
  7    7    7      Cl   17  --   1.87421557E+02  1.72888491E+01  2.53725257E+00  7.65594341E+00
  8    8    8      Cl   17  --   2.28117479E+02  1.73415088E+01 -1.56434931E+00  7.61208197E+00
  9    9    9      Cl   17  --   2.49750156E+02  1.82679157E+01 -2.85671452E+00  7.54728592E+00
  10   10   10     Cl   17  --   2.21167418E+02  1.74870134E+01 -1.17032973E+00  7.60277085E+00
  11   11   11     Cl   17  --   1.79149842E+02  1.73212271E+01  4.44699832E-01  7.63135636E+00
  12   12   12     Cl   17  --   2.09117258E+02  1.70979541E+01 -8.69582344E-02  7.57007631E+00
  13   13   13     Cl   17  --   1.99806422E+02  1.73676735E+01 -1.61817033E+00  7.65231001E+00
  14   14   14     Cl   17  --   1.99535692E+02  1.74447475E+01  1.63841677E-01  7.63850334E+00
  15   15   15     Cl   17  --   1.89650115E+02  1.71429999E+01  2.67775297E+00  7.56222997E+00
  16   16   16     Cl   17  --   1.82332495E+02  1.72696047E+01  2.39983298E+00  7.63965413E+00
  17   17   17     Cl   17  --   1.88658487E+02  1.73904639E+01  6.78061459E-01  7.63799186E+00
  18   18   18     Cl   17  --   1.81913151E+02  1.76180314E+01 -2.43835109E+01  7.68400489E+00
  19   19   19     Cl   17  --   1.92578031E+02  1.75044309E+01  1.31817371E-01  7.63789694E+00
  20   20   20     Cl   17  --   2.28186694E+02  1.75233691E+01  9.48269550E+00  7.56581279E+00
  21   21   21     Cl   17  --   2.26520232E+02  1.70027018E+01 -9.49219923E-01  7.62554586E+00
  22   22   22     Cl   17  --   1.89711101E+02  2.10768632E+01  2.40636400E-01  7.59309340E+00
  23   23   23     Cl   17  --   1.99626258E+02  1.72532452E+01 -2.32411030E+00  7.64623557E+00
  24   24   24     Cl   17  --   2.04411798E+02  1.74918294E+01  8.05833876E+00  7.58645619E+00
  25   25   25     Cl   17  --   2.07348237E+02  1.74438198E+01 -3.93968663E-01  7.57673483E+00
  26   26   26     Cl   17  --   1.86919787E+02  1.74657284E+01 -5.24450784E+01  7.60564369E+00
  27   27   27     Cl   17  --   1.84103198E+02  2.13658646E+01 -6.58628021E-03  7.60027214E+00
  28   28   28     Cl   17  --   1.79700214E+02  1.82990510E+01 -2.52801777E+01  7.66711406E+00
  29   29   29     Cl   17  --   1.81779329E+02  1.74856967E+01  1.11838617E-01  7.57905620E+00
  30   30   30     Cl   17  --   1.97136412E+02  1.91562768E+01  7.09844379E-01  7.61766096E+00
  31   31   31     Cl   17  --   2.08289439E+02  1.72390787E+01  6.85958920E+00  7.59020680E+00
  32   32   32     Cl   17  --   1.84260220E+02  1.72851910E+01 -3.47613360E-02  7.62912030E+00
  33   33   33     Cl   17  --   1.75251214E+02  1.72123632E+01 -5.16504248E-01  7.65079643E+00
  34   34   34     Zn   30  --   8.66567074E+01  2.90079198E+01  1.18451982E+00  1.08397622E+01
  35   35   35     Zn   30  --   8.40395482E+01  2.74889072E+01  8.89249927E-02  1.08436132E+01
  36   36   36     Zn   30  --   8.32989901E+01  2.84506982E+01  1.92698532E+00  1.08474829E+01
  37   37   37     Dy   66  --   1.01125739E+02  1.25222086E+02  9.86209502E+01  6.94052008E+00
  38   38   38     Dy   66  --   1.02662678E+02  6.13927420E+01 -5.41440103E-01  6.94912947E+00
  39   39   39     Dy   66  --   1.02539082E+02  6.19171991E+01  3.57797674E+00  6.94843124E+00
  40   40   40     Bi   83  --   1.37468430E+02  8.65943987E+01  9.10894379E+00  1.52361084E+01
  41   41   41     Bi   83  --   1.49316766E+02  7.67163656E+01 -2.49359748E+00  1.52847352E+01
  42   42   42     Bi   83  --   1.31504858E+02  8.03339380E+01 -6.73666921E-01  1.52389031E+01
  43   43   43     Bi   83  --   1.30064604E+02  7.51290982E+01 -1.69381758E+00  1.52269040E+01
  44   44   44     Bi   83  --   1.36839096E+02  9.40918634E+01 -1.82732339E+01  1.52556187E+01
  45   45   45     Bi   83  --   1.34204125E+02  7.54472637E+01  5.24274531E-01  1.52337555E+01
------------------------------------------------------------------------------------------------
  Sum                            7.98281636E+03  1.40559745E+03 -1.68981495E-11  3.96000004E+02
```

critic2 took 11.7 s, reading the grids included, with 16 threads (AMD EPYC).

Then they were found with those settings in the hybrid HSE06.

```
       N       E                     dE             d eps       ncg     rms          rms(c)
DAV:   1    -0.196232661481E+03   -0.19623E+03   -0.55057E+00  1360   0.235E+01    0.422E+00
DAV:   2    -0.196313534676E+03   -0.80873E-01   -0.68632E-01  1424   0.299E+00    0.398E+00
DAV:   3    -0.196311285343E+03    0.22493E-02   -0.42361E-02  1472   0.114E+00    0.331E+00
DAV:   4    -0.196308927380E+03    0.23580E-02   -0.56414E-03   856   0.630E-01    0.250E+00
DAV:   5    -0.196308289260E+03    0.63812E-03   -0.54246E-03   928   0.311E-01    0.188E+00
DAV:   6    -0.196308072119E+03    0.21714E-03   -0.13693E-03   648   0.203E-01    0.142E+00
DAV:   7    -0.196307949414E+03    0.12270E-03   -0.69921E-04   536   0.148E-01    0.108E+00
DAV:   8    -0.196307903359E+03    0.46055E-04   -0.52311E-04   512   0.155E-01    0.815E-01
DAV:   9    -0.196307902489E+03    0.87040E-06   -0.48966E-04   512   0.127E-01    0.617E-01
DAV:  10    -0.196307920264E+03   -0.17775E-04   -0.35739E-04   512   0.130E-01    0.466E-01
DAV:  11    -0.196307941273E+03   -0.21009E-04   -0.27594E-04   512   0.106E-01    0.352E-01
DAV:  12    -0.196307960153E+03   -0.18880E-04   -0.19124E-04   512   0.988E-02    0.266E-01
DAV:  13    -0.196307974530E+03   -0.14377E-04   -0.13563E-04   512   0.803E-02    0.201E-01
DAV:  14    -0.196307984862E+03   -0.10332E-04   -0.92819E-05   512   0.741E-02
   1 F= -.19630798E+03 E0= -.19630798E+03  d E =-.628757E-33
```

```
* Integrated atomic properties
# Integrable properties 1 to 4
# Id   cp   ncp   Name  Z   mult     Volume            Pop             Lap          electrons
  1    1    1      Cl   17  --   2.12008831E+02  1.71136552E+01  6.49427153E-02  7.58301265E+00
  2    2    2      Cl   17  --   2.03415517E+02  1.78561506E+01 -1.40062587E+01  7.60450469E+00
  3    3    3      Cl   17  --   2.69955531E+02  1.69177617E+01  9.02826061E-01  7.51402367E+00
  4    4    4      Cl   17  --   1.87472002E+02  1.72064422E+01 -9.82634086E-01  7.63556745E+00
  5    5    5      Cl   17  --   1.83137767E+02  1.72908283E+01  1.60571651E+00  7.67568713E+00
  6    6    6      Cl   17  --   1.85699783E+02  1.76195788E+01 -3.35058355E-01  7.57856778E+00
  7    7    7      Cl   17  --   1.87588951E+02  1.72967764E+01  2.41462962E+00  7.66352129E+00
  8    8    8      Cl   17  --   2.28316575E+02  1.73481410E+01 -1.50179637E+00  7.61850890E+00
  9    9    9      Cl   17  --   2.50332246E+02  1.82755413E+01 -3.02033028E+00  7.55490872E+00
  10   10   10     Cl   17  --   2.21712346E+02  1.74995119E+01 -9.88042714E-01  7.61547008E+00
  11   11   11     Cl   17  --   1.79314222E+02  1.73297608E+01  5.77469772E-01  7.63964694E+00
  12   12   12     Cl   17  --   2.09491177E+02  1.71017032E+01 -9.33786327E-02  7.57429079E+00
  13   13   13     Cl   17  --   2.00014352E+02  1.73742551E+01 -1.56584478E+00  7.65910688E+00
  14   14   14     Cl   17  --   1.99663077E+02  1.74506787E+01  2.61258855E-01  7.64432318E+00
  15   15   15     Cl   17  --   1.89931331E+02  1.71530738E+01  2.58701883E+00  7.57215590E+00
  16   16   16     Cl   17  --   1.82493154E+02  1.72770419E+01  2.08640432E+00  7.64693410E+00
  17   17   17     Cl   17  --   1.88726388E+02  1.73964456E+01  6.11370357E-01  7.64381652E+00
  18   18   18     Cl   17  --   1.81940820E+02  1.76223563E+01 -2.49604458E+01  7.68819715E+00
  19   19   19     Cl   17  --   1.92731211E+02  1.75093426E+01  1.14785589E-01  7.64301861E+00
  20   20   20     Cl   17  --   2.28770290E+02  1.75278900E+01  9.50553800E+00  7.57088014E+00
  21   21   21     Cl   17  --   2.26739903E+02  1.70099304E+01 -9.54438032E-01  7.63261894E+00
  22   22   22     Cl   17  --   1.90034067E+02  2.10888119E+01  3.21917078E-01  7.60489536E+00
  23   23   23     Cl   17  --   1.99832664E+02  1.72601893E+01 -2.28046854E+00  7.65323311E+00
  24   24   24     Cl   17  --   2.04761358E+02  1.75031867E+01  7.44823480E+00  7.59770868E+00
  25   25   25     Cl   17  --   2.07776245E+02  1.74482439E+01 -3.37891210E-01  7.58184382E+00
  26   26   26     Cl   17  --   1.87018781E+02  1.74712304E+01 -5.23752853E+01  7.61090647E+00
  27   27   27     Cl   17  --   1.84409266E+02  2.13779201E+01 -3.34438577E-01  7.61221154E+00
  28   28   28     Cl   17  --   1.79792125E+02  1.83047867E+01 -2.40903518E+01  7.67259248E+00
  29   29   29     Cl   17  --   1.82034971E+02  1.74965051E+01  3.97984933E-01  7.58970737E+00
  30   30   30     Cl   17  --   1.97651934E+02  1.91665989E+01  7.86015378E-01  7.62822653E+00
  31   31   31     Cl   17  --   2.08803353E+02  1.72432359E+01  6.70925025E+00  7.59511695E+00
  32   32   32     Cl   17  --   1.84478931E+02  1.72908234E+01  5.76891284E-02  7.63484399E+00
  33   33   33     Cl   17  --   1.75272098E+02  1.72166540E+01 -3.39494460E-01  7.65474282E+00
  34   34   34     Zn   30  --   8.55352601E+01  2.89993118E+01  1.18208094E+00  1.08311956E+01
  35   35   35     Zn   30  --   8.31418772E+01  2.74790611E+01  1.11492362E-01  1.08338001E+01
  36   36   36     Zn   30  --   8.24313245E+01  2.84426058E+01  1.92090399E+00  1.08393944E+01
  37   37   37     Dy   66  --   1.01194823E+02  1.25217822E+02  9.77635172E+01  6.93590950E+00
  38   38   38     Dy   66  --   1.02719265E+02  6.13892811E+01 -7.47692555E-01  6.94525590E+00
  39   39   39     Dy   66  --   1.02597841E+02  6.19132514E+01  3.41583669E+00  6.94410751E+00
  40   40   40     Bi   83  --   1.36474131E+02  8.65587782E+01  9.28507040E+00  1.52008672E+01
  41   41   41     Bi   83  --   1.48298743E+02  7.66854555E+01 -2.78738933E+00  1.52541989E+01
  42   42   42     Bi   83  --   1.30685006E+02  8.03009054E+01 -7.52125878E-02  1.52061125E+01
  43   43   43     Bi   83  --   1.29229655E+02  7.50950384E+01 -1.63544566E+00  1.51930360E+01
  44   44   44     Bi   83  --   1.35942702E+02  9.40588076E+01 -1.72463697E+01  1.52229682E+01
  45   45   45     Bi   83  --   1.33244461E+02  7.54115915E+01  5.26313709E-01  1.51983674E+01
------------------------------------------------------------------------------------------------
  Sum                            7.98281636E+03  1.40559696E+03  2.20381491E-11  3.96000004E+02
```

The error bar is the root of the sum of the squares of the two changes in each element's mean. It covers the settings and the choice between these two functionals, and not the choice of how to divide space.

| Element | First run (e) | Lighter settings (e) | HSE06 (e) | ± |
| --- | --- | --- | --- | --- |
| Dy | +2.055 | +2.054 | +2.058 | 0.004 |
| Zn | +1.156 | +1.156 | +1.165 | 0.009 |
| Bi | +1.752 | +1.754 | +1.787 | 0.033 |
| Cl | -0.610 | -0.611 | -0.618 | 0.007 |

Hirshfeld's rule divides space otherwise. It shares the density at each point among the atoms in proportion to their free, neutral densities, and usually gives smaller charges. Here it was applied to the smooth valence density of the first run.

```
* Integrated atomic properties
# Integrable properties 1 to 4
# Id   cp   ncp   Name  Z   mult     Volume            Pop             Lap          electrons
  1    1    1      Cl   17  --   1.80434375E+02  1.72455308E+01 -8.09690828E-01  7.17147882E+00
  2    2    2      Cl   17  --   1.68581015E+02  1.74115741E+01 -9.33288119E-01  7.13800988E+00
  3    3    3      Cl   17  --   2.36902738E+02  1.72819608E+01 -5.45150848E-01  7.19058416E+00
  4    4    4      Cl   17  --   1.56796612E+02  1.75224314E+01 -9.28496762E-01  7.17640893E+00
  5    5    5      Cl   17  --   1.52552876E+02  1.68748152E+01 -1.01320744E+00  7.18224752E+00
  6    6    6      Cl   17  --   1.59743711E+02  1.72927389E+01 -8.50992337E-01  7.15248276E+00
  7    7    7      Cl   17  --   1.57748230E+02  1.74663431E+01 -9.17589951E-01  7.21826217E+00
  8    8    8      Cl   17  --   1.94074355E+02  1.71858042E+01 -8.33846336E-01  7.18972898E+00
  9    9    9      Cl   17  --   2.15382301E+02  1.69017170E+01 -6.09541937E-01  7.14668568E+00
  10   10   10     Cl   17  --   1.87232390E+02  1.72133396E+01 -7.88853348E-01  7.21738403E+00
  11   11   11     Cl   17  --   1.50718071E+02  1.70932122E+01 -1.00733313E+00  7.15383429E+00
  12   12   12     Cl   17  --   1.76111915E+02  1.76005350E+01 -5.49773332E-01  7.13284722E+00
  13   13   13     Cl   17  --   1.67124031E+02  1.71442451E+01 -8.77214014E-01  7.21835112E+00
  14   14   14     Cl   17  --   1.64421405E+02  1.68895904E+01 -9.40828705E-01  7.17918484E+00
  15   15   15     Cl   17  --   1.63868074E+02  1.69225731E+01 -8.05958206E-01  7.15890558E+00
  16   16   16     Cl   17  --   1.52180440E+02  1.69738484E+01 -9.75918451E-01  7.17096344E+00
  17   17   17     Cl   17  --   1.59414036E+02  1.71451735E+01 -9.03702071E-01  7.19451902E+00
  18   18   18     Cl   17  --   1.51005638E+02  1.71283404E+01 -1.02989259E+00  7.19190878E+00
  19   19   19     Cl   17  --   1.59603905E+02  1.77447545E+01 -8.26095007E-01  7.16701522E+00
  20   20   20     Cl   17  --   1.92105003E+02  1.78155494E+01 -5.30304310E-01  7.13592373E+00
  21   21   21     Cl   17  --   1.91029601E+02  1.72180518E+01 -8.64298282E-01  7.19237984E+00
  22   22   22     Cl   17  --   1.63188792E+02  1.72503461E+01 -8.19296135E-01  7.19798146E+00
  23   23   23     Cl   17  --   1.67814439E+02  1.76693342E+01 -8.88248486E-01  7.21180718E+00
  24   24   24     Cl   17  --   1.74015853E+02  1.68487021E+01 -8.29220305E-01  7.18146881E+00
  25   25   25     Cl   17  --   1.74344418E+02  1.69246390E+01 -5.49191676E-01  7.14745602E+00
  26   26   26     Cl   17  --   1.59370145E+02  1.70605777E+01 -8.69062343E-01  7.16578614E+00
  27   27   27     Cl   17  --   1.57587510E+02  1.70393559E+01 -8.60476948E-01  7.19249962E+00
  28   28   28     Cl   17  --   1.49234694E+02  1.73214547E+01 -1.03778119E+00  7.17566659E+00
  29   29   29     Cl   17  --   1.55677631E+02  1.69172693E+01 -8.84781751E-01  7.15408568E+00
  30   30   30     Cl   17  --   1.64518928E+02  1.70065011E+01 -7.68227873E-01  7.17958339E+00
  31   31   31     Cl   17  --   1.75561188E+02  1.74733998E+01 -5.56773920E-01  7.15820990E+00
  32   32   32     Cl   17  --   1.54064297E+02  1.73894091E+01 -8.55585273E-01  7.14901444E+00
  33   33   33     Cl   17  --   1.46315456E+02  1.70395370E+01 -1.05451184E+00  7.14449290E+00
  34   34   34     Zn   30  --   1.60495487E+02  2.89364292E+01  9.75987262E-01  1.16743547E+01
  35   35   35     Zn   30  --   1.42559715E+02  2.93971105E+01  9.73500567E-01  1.16641427E+01
  36   36   36     Zn   30  --   1.46463958E+02  2.91433205E+01  9.53089715E-01  1.16762086E+01
  37   37   37     Dy   66  --   2.03770789E+02  6.27203509E+01  3.41151474E+00  8.55561634E+00
  38   38   38     Dy   66  --   2.22316605E+02  6.63810845E+01  3.36505221E+00  8.55422326E+00
  39   39   39     Dy   66  --   2.16286220E+02  6.65751718E+01  3.39379744E+00  8.56035613E+00
  40   40   40     Bi   83  --   2.23000651E+02  8.68872599E+01  2.39982390E+00  1.64049803E+01
  41   41   41     Bi   83  --   2.49443298E+02  7.97099408E+01  2.29526930E+00  1.64340826E+01
  42   42   42     Bi   83  --   2.05754831E+02  7.79235980E+01  2.44946365E+00  1.64405510E+01
  43   43   43     Bi   83  --   2.03657833E+02  9.50814971E+01  2.45403765E+00  1.64276208E+01
  44   44   44     Bi   83  --   2.15943945E+02  8.09880558E+01  2.40498951E+00  1.64465497E+01
  45   45   45     Bi   83  --   2.14398953E+02  7.77455516E+01  2.43860781E+00  1.64241574E+01
------------------------------------------------------------------------------------------------
  Sum                            7.98281636E+03  1.34950203E+03  3.90132371E-10  3.96000001E+02
```

critic2 took 37.8 s, reading the grids included, with 16 threads (AMD EPYC).

| Element | Valence | Mean N | Hirshfeld charge (e) | Bader charge (e) |
| --- | --- | --- | --- | --- |
| Dy | 9 | 8.557 | +0.443 | +2.055 |
| Zn | 12 | 11.672 | +0.328 | +1.156 |
| Bi | 17 | 16.430 | +0.570 | +1.752 |
| Cl | 7 | 7.174 | -0.174 | -0.610 |

The nominal charges are oxidation states that were assumed with the composition, and not calculated, so they need not be this structure's. Against them the mean Bader charges are Dy +2.05 for +3 (68%), Zn +1.16 for +2 (58%), Bi +1.75 for +3 (58%) and Cl -0.61 for -1 (61%).

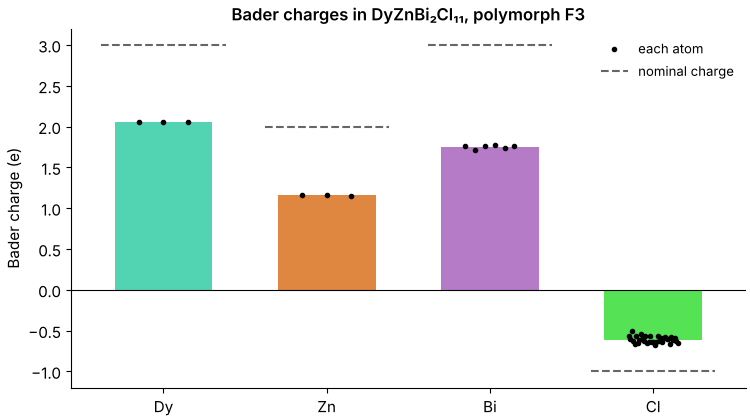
Ordering F3-18 (P1). The Bader charge of each atom (dots) and each element's mean (bars), with the assumed nominal charges (dashed).

Neighbours are pairs with no third atom in the sphere that they span, and within 1.2 times either atom's nearest distance, with each distance scaled by the two covalent radii. A contact with under a fifth of the density of the densest one between the same elements is left out, as is one whose line dips twice. Along each pair's straight line the density of all electrons was interpolated, and its least value found. That lies close to the bond critical point of an unbent bond. It is low where closed shells touch, and higher where electrons are shared. Its place divides the distance into two radii.

| Pair | Distance (Å) | In the cell | Least density (e/Å³) | First radius (Å) | Second radius (Å) |
| --- | --- | --- | --- | --- | --- |
| Zn3–Cl20 | 2.254 | 1 | 0.519 | 1.01 | 1.24 |
| Zn1–Cl9 | 2.256 | 1 | 0.520 | 1.02 | 1.24 |
| Zn1–Cl25 | 2.260 | 1 | 0.508 | 1.02 | 1.24 |
| Zn3–Cl12 | 2.262 | 1 | 0.507 | 1.02 | 1.24 |
| Zn2–Cl12 | 2.263 | 1 | 0.509 | 1.02 | 1.24 |
| Zn3–Cl19 | 2.268 | 1 | 0.502 | 1.02 | 1.25 |
| Zn1–Cl31 | 2.272 | 1 | 0.496 | 1.02 | 1.25 |
| Zn2–Cl20 | 2.277 | 1 | 0.493 | 1.02 | 1.25 |
| Zn3–Cl31 | 2.283 | 1 | 0.485 | 1.03 | 1.26 |
| Zn2–Cl25 | 2.287 | 1 | 0.482 | 1.03 | 1.26 |
| Zn1–Cl30 | 2.289 | 1 | 0.480 | 1.03 | 1.26 |
| Zn2–Cl32 | 2.293 | 1 | 0.476 | 1.03 | 1.26 |
| Bi2–Cl3 | 2.436 | 1 | 0.591 | 1.19 | 1.24 |
| Bi5–Cl29 | 2.596 | 1 | 0.430 | 1.27 | 1.32 |
| Bi1–Cl2 | 2.623 | 1 | 0.407 | 1.29 | 1.34 |
| Bi6–Cl1 | 2.641 | 1 | 0.395 | 1.29 | 1.35 |
| Bi5–Cl27 | 2.644 | 1 | 0.394 | 1.30 | 1.35 |
| Bi3–Cl15 | 2.654 | 1 | 0.384 | 1.30 | 1.35 |
| Bi4–Cl26 | 2.673 | 1 | 0.369 | 1.31 | 1.36 |
| Bi3–Cl6 | 2.684 | 1 | 0.360 | 1.32 | 1.37 |
| Bi5–Cl24 | 2.693 | 1 | 0.355 | 1.32 | 1.37 |
| Bi1–Cl8 | 2.696 | 1 | 0.357 | 1.32 | 1.37 |
| Bi3–Cl22 | 2.713 | 1 | 0.345 | 1.33 | 1.38 |
| Bi2–Cl21 | 2.717 | 1 | 0.338 | 1.33 | 1.39 |
| Bi3–Cl4 | 2.717 | 1 | 0.340 | 1.33 | 1.39 |
| Bi6–Cl6 | 2.728 | 1 | 0.331 | 1.34 | 1.39 |
| Bi2–Cl14 | 2.730 | 1 | 0.329 | 1.34 | 1.39 |
| Bi1–Cl9 | 2.740 | 1 | 0.327 | 1.34 | 1.40 |
| Bi4–Cl17 | 2.764 | 1 | 0.309 | 1.35 | 1.41 |
| Bi4–Cl15 | 2.765 | 1 | 0.309 | 1.35 | 1.41 |
| Bi2–Cl10 | 2.775 | 1 | 0.303 | 1.36 | 1.42 |
| Bi6–Cl10 | 2.777 | 1 | 0.305 | 1.36 | 1.42 |
| Bi6–Cl23 | 2.780 | 1 | 0.303 | 1.36 | 1.42 |
| Bi5–Cl16 | 2.786 | 1 | 0.297 | 1.37 | 1.42 |
| Bi4–Cl33 | 2.789 | 1 | 0.293 | 1.37 | 1.42 |
| Bi1–Cl24 | 2.791 | 1 | 0.294 | 1.37 | 1.42 |
| Bi5–Cl13 | 2.816 | 1 | 0.281 | 1.38 | 1.44 |
| Bi2–Cl1 | 2.829 | 1 | 0.271 | 1.39 | 1.44 |
| Bi4–Cl22 | 2.832 | 1 | 0.275 | 1.39 | 1.44 |
| Bi6–Cl11 | 2.838 | 1 | 0.264 | 1.39 | 1.45 |
| Bi6–Cl28 | 2.861 | 1 | 0.259 | 1.40 | 1.46 |
| Bi3–Cl11 | 2.868 | 1 | 0.252 | 1.41 | 1.46 |
| Bi4–Cl7 | 2.890 | 1 | 0.245 | 1.42 | 1.47 |
| Bi1–Cl30 | 2.943 | 1 | 0.220 | 1.44 | 1.50 |
| Bi1–Cl5 | 2.995 | 1 | 0.198 | 1.47 | 1.53 |
| Bi6–Cl32 | 3.043 | 1 | 0.177 | 1.52 | 1.52 |
| Bi3–Cl29 | 3.060 | 1 | 0.170 | 1.53 | 1.53 |
| Bi5–Cl30 | 3.065 | 1 | 0.170 | 1.53 | 1.53 |
| Bi4–Cl29 | 3.081 | 1 | 0.164 | 1.54 | 1.54 |
| Bi3–Cl18 | 3.101 | 1 | 0.161 | 1.55 | 1.55 |
| Bi4–Cl27 | 3.108 | 1 | 0.153 | 1.52 | 1.59 |
| Dy2–Cl13 | 2.640 | 1 | 0.352 | 1.29 | 1.35 |
| Dy3–Cl17 | 2.651 | 1 | 0.343 | 1.30 | 1.35 |
| Dy1–Cl26 | 2.659 | 1 | 0.337 | 1.30 | 1.36 |
| Dy1–Cl4 | 2.664 | 1 | 0.333 | 1.31 | 1.36 |
| Dy2–Cl5 | 2.666 | 1 | 0.334 | 1.31 | 1.36 |
| Dy3–Cl14 | 2.669 | 1 | 0.329 | 1.31 | 1.36 |
| Dy1–Cl7 | 2.671 | 1 | 0.334 | 1.31 | 1.36 |
| Dy2–Cl16 | 2.671 | 1 | 0.329 | 1.31 | 1.36 |
| Dy3–Cl23 | 2.683 | 1 | 0.322 | 1.31 | 1.37 |
| Dy3–Cl21 | 2.690 | 1 | 0.317 | 1.29 | 1.40 |
| Dy2–Cl8 | 2.705 | 1 | 0.307 | 1.30 | 1.41 |
| Dy3–Cl28 | 2.706 | 1 | 0.305 | 1.30 | 1.41 |
| Dy1–Cl18 | 2.707 | 1 | 0.304 | 1.30 | 1.41 |
| Dy2–Cl2 | 2.728 | 1 | 0.289 | 1.31 | 1.42 |
| Dy2–Cl18 | 2.789 | 1 | 0.249 | 1.34 | 1.45 |
| Dy2–Cl19 | 2.797 | 1 | 0.243 | 1.34 | 1.45 |
| Dy3–Cl32 | 2.804 | 1 | 0.240 | 1.35 | 1.46 |
| Dy3–Cl33 | 2.811 | 1 | 0.236 | 1.35 | 1.46 |
| Dy1–Cl11 | 2.818 | 1 | 0.234 | 1.35 | 1.47 |
| Dy1–Cl33 | 2.818 | 1 | 0.235 | 1.35 | 1.47 |
| Dy1–Cl5 | 2.926 | 1 | 0.182 | 1.40 | 1.52 |
| Dy1–Cl28 | 3.069 | 1 | 0.131 | 1.44 | 1.63 |
| Dy1–Bi4 | 3.753 | 1 | 0.076 | 1.76 | 1.99 |
| Dy2–Bi1 | 3.755 | 1 | 0.077 | 1.76 | 1.99 |

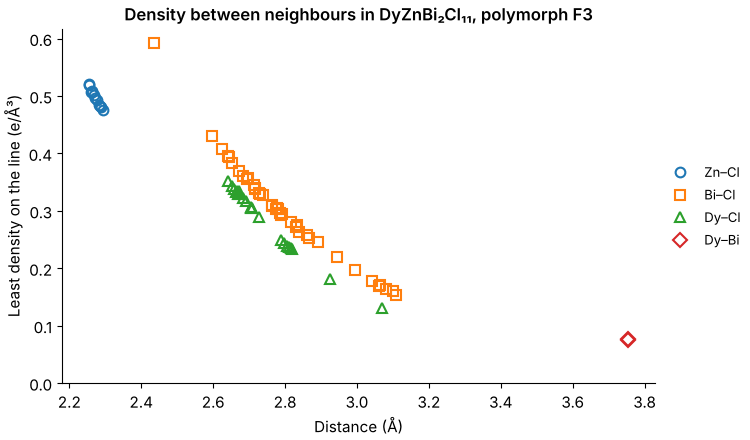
Ordering F3-18 (P1). The least electron density on the straight line between each pair of neighbours, against their distance.

This is the density in e/Å³ along the densest contact of each pair of elements, against the share of the way from the first atom to the second.

| Share | Zn–Cl, 2.26 Å | Bi–Cl, 2.44 Å | Dy–Cl, 2.64 Å | Dy–Bi, 3.75 Å |
| --- | --- | --- | --- | --- |
| 0.15 | 31.7 | 34.6 | 29 | 6.91 |
| 0.20 | 12.1 | 15.6 | 8.66 | 2.52 |
| 0.25 | 4.45 | 6.99 | 4.08 | 0.901 |
| 0.30 | 1.8 | 3.07 | 2.07 | 0.323 |
| 0.35 | 0.89 | 1.48 | 1.04 | 0.142 |
| 0.40 | 0.586 | 0.863 | 0.567 | 0.0902 |
| 0.45 | 0.52 | 0.638 | 0.384 | 0.0779 |
| 0.50 | 0.571 | 0.592 | 0.356 | 0.0795 |
| 0.55 | 0.711 | 0.654 | 0.427 | 0.0912 |
| 0.60 | 0.937 | 0.81 | 0.587 | 0.121 |
| 0.65 | 1.25 | 1.06 | 0.851 | 0.194 |
| 0.70 | 1.62 | 1.4 | 1.23 | 0.38 |
| 0.75 | 1.99 | 1.77 | 1.7 | 0.908 |
| 0.80 | 2.76 | 2.29 | 2.16 | 2.71 |
| 0.85 | 8.59 | 5.96 | 4.23 | 9.5 |

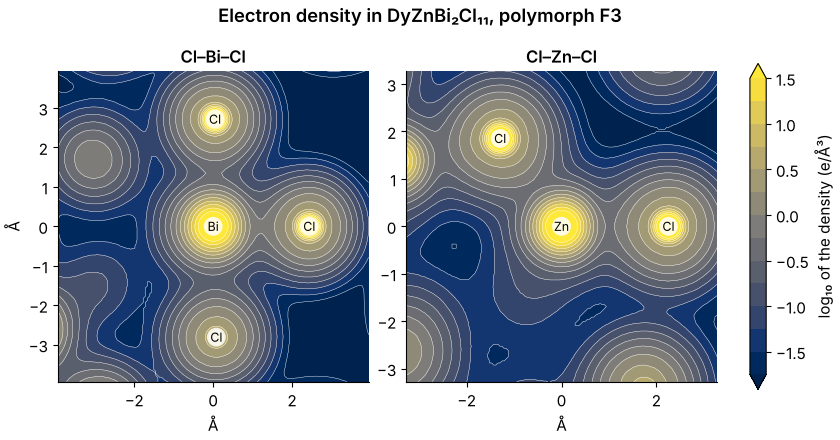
Ordering F3-18 (P1). The density of all electrons in planes through Cl–Bi–Cl and Cl–Zn–Cl, with contours a quarter of a decade apart. Atoms within 0.35 Å of a plane are labelled.

The electron localisation function, ELF, is near 1 where electrons pair, 0.5 in a uniform gas, and near 0 between closed shells. It was found from the smooth valence orbitals on a grid of 40×70×108 points, so it is only qualitative near a nucleus, and means nothing inside the cores. These are its values along the same lines.

| Share | Zn–Cl | Bi–Cl | Dy–Cl | Dy–Bi |
| --- | --- | --- | --- | --- |
| 0.25 | 0.07 | 0.18 | 0.34 | 0.34 |
| 0.30 | 0.14 | 0.26 | 0.40 | 0.15 |
| 0.35 | 0.18 | 0.36 | 0.35 | 0.05 |
| 0.40 | 0.18 | 0.36 | 0.25 | 0.03 |
| 0.45 | 0.27 | 0.33 | 0.21 | 0.04 |
| 0.50 | 0.50 | 0.42 | 0.32 | 0.05 |
| 0.55 | 0.72 | 0.60 | 0.57 | 0.06 |
| 0.60 | 0.84 | 0.74 | 0.78 | 0.10 |
| 0.65 | 0.86 | 0.80 | 0.86 | 0.17 |
| 0.70 | 0.85 | 0.80 | 0.87 | 0.30 |
| 0.75 | 0.80 | 0.76 | 0.86 | 0.42 |

| Pair | Mean ELF where the density is least |
| --- | --- |
| Zn–Cl | 0.25 |
| Bi–Cl | 0.26 |
| Dy–Cl | 0.22 |
| Dy–Bi | 0.05 |

Its maxima above 0.6 that lie over 0.45 Å from every nucleus mark bonding pairs, lone pairs, or the closed outer shell of an anion or a cation. One this close to a heavy atom can lie inside its core. In a void with almost no density the function is unreliable. Those over 0.5 Å beyond the nearest atom's covalent radius aren't listed. This is the highest beside each site.

| Nearest site | ELF | Fractional position | Distance (Å) | Next nearest | Its distance (Å) |
| --- | --- | --- | --- | --- | --- |
| Cl25 | 0.91 | 0.200 0.429 0.407 | 0.77 | Zn1 | 2.55 |
| Cl9 | 0.91 | 0.025 0.100 0.509 | 0.79 | Zn1 | 2.68 |
| Cl12 | 0.91 | 0.650 0.757 0.361 | 0.75 | Zn2 | 2.61 |
| Cl20 | 0.91 | 0.125 0.814 0.491 | 0.80 | Zn2 | 2.66 |
| Cl19 | 0.91 | 0.775 0.714 0.593 | 0.77 | Zn3 | 2.62 |
| Cl32 | 0.91 | 0.350 0.757 0.315 | 0.75 | Zn2 | 2.60 |
| Cl31 | 0.91 | 0.475 0.443 0.481 | 0.75 | Zn3 | 2.65 |
| Cl6 | 0.91 | 0.725 0.514 0.111 | 0.75 | Cl11 | 2.96 |
| Cl15 | 0.91 | 0.975 0.414 0.907 | 0.82 | Cl16 | 2.85 |
| Cl2 | 0.91 | 0.850 0.857 0.722 | 0.78 | Bi1 | 3.01 |
| Cl33 | 0.91 | 0.725 0.886 0.037 | 0.80 | Cl4 | 2.90 |
| Cl11 | 0.91 | 0.050 0.557 0.046 | 0.75 | Cl6 | 2.90 |
| Cl8 | 0.91 | 0.375 0.971 0.565 | 0.77 | Bi1 | 3.03 |
| Cl3 | 0.91 | 0.475 0.043 0.398 | 0.77 | Bi2 | 2.76 |
| Cl22 | 0.91 | 0.375 0.243 0.028 | 0.76 | Bi3 | 2.99 |
| Cl29 | 0.91 | 0.400 0.300 0.852 | 0.75 | Cl27 | 2.78 |
| Cl27 | 0.91 | 0.125 0.300 0.787 | 0.81 | Cl29 | 2.86 |
| Cl26 | 0.91 | 0.325 0.043 0.991 | 0.74 | Bi4 | 2.94 |
| Cl1 | 0.91 | 0.150 0.329 0.176 | 0.74 | Bi6 | 2.98 |
| Cl5 | 0.91 | 0.450 0.971 0.787 | 0.78 | Cl24 | 2.99 |
| Cl24 | 0.91 | 0.575 0.157 0.731 | 0.78 | Bi5 | 2.99 |
| Cl28 | 0.91 | 0.425 0.829 0.120 | 0.78 | Cl14 | 2.93 |
| Cl16 | 0.91 | 0.825 0.614 0.787 | 0.79 | Cl18 | 2.89 |
| Cl17 | 0.90 | 0.100 0.157 0.111 | 0.80 | Cl22 | 2.84 |
| Cl18 | 0.90 | 0.075 0.629 0.870 | 0.80 | Cl16 | 2.91 |
| Cl21 | 0.90 | 0.950 0.986 0.343 | 0.77 | Bi2 | 3.04 |
| Cl10 | 0.90 | 0.525 0.400 0.343 | 0.78 | Cl25 | 2.89 |
| Cl30 | 0.90 | 0.175 0.371 0.611 | 0.75 | Zn1 | 2.83 |
| Cl13 | 0.90 | 0.175 0.514 0.722 | 0.77 | Cl27 | 3.13 |
| Cl4 | 0.90 | 0.650 0.729 0.991 | 0.78 | Cl33 | 2.94 |
| Cl23 | 0.90 | 0.775 0.671 0.185 | 0.80 | Dy3 | 3.12 |
| Cl7 | 0.90 | 0.750 0.957 0.880 | 0.77 | Cl4 | 2.93 |
| Cl14 | 0.90 | 0.475 0.000 0.176 | 0.75 | Cl28 | 3.06 |

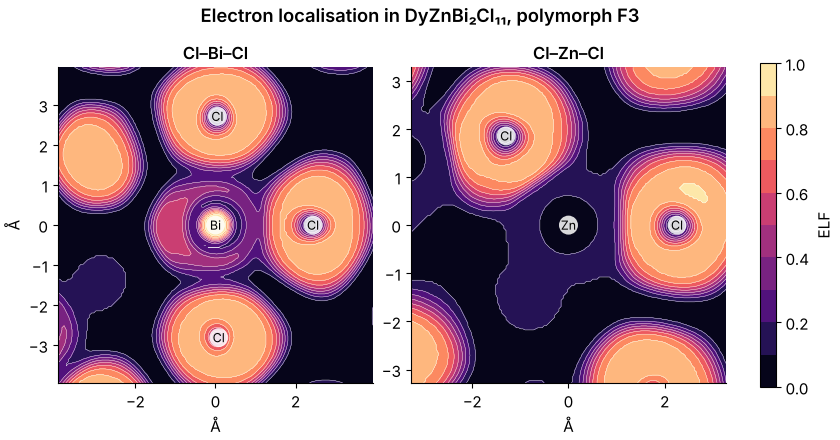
Ordering F3-18 (P1). The electron localisation function of the valence electrons in planes through Cl–Bi–Cl and Cl–Zn–Cl. Atoms within 0.35 Å of a plane are labelled, and values inside their cores mean nothing. Any specks or ragged edges where the density is low are numerical noise.

VASP averages an electron's electrostatic energy in the smooth density over a small sphere round each nucleus. Between atoms of one element, a lower energy tends to bind the core electrons more tightly. It isn't a core level, which also feels exchange and correlation, and the true shape of the atom's own shells inside its sphere. So calculated core levels can split by more or less. These are VASP's values in eV, with the atoms in order of atomic number.

```
 average (electrostatic) potential at core
       1-151.3704       2-151.5529       3-150.8516       4-151.1351       5-151.1781
       6-151.5802       7-150.8463       8-151.1753       9-151.4834      10-151.0009
      11-151.6512      12-151.5798      13-151.0393      14-151.1095      15-151.4993
      16-151.4058      17-151.1067      18-151.1936      19-151.5626      20-151.6284
      21-151.0838      22-151.0881      23-151.0458      24-151.3992      25-151.6965
      26-151.2765      27-151.2280      28-151.2479      29-151.6068      30-151.5160
      31-151.6252      32-151.6775      33-151.5262      34 -71.5474      35 -71.6813
      36 -71.5836      37 -40.6677      38 -40.5979      39 -40.5322      40 -65.7692
      41 -65.2610      42 -65.6310      43 -65.6172      44 -65.5699      45 -65.6353
```

| Site | Energy at the core (eV) | Below the element's mean (eV) | Madelung potential of the Bader charges (V) | Of the nominal charges (V) |
| --- | --- | --- | --- | --- |
| Dy1 | -40.668 | +0.07 | -13.92 | -20.54 |
| Dy2 | -40.598 | 0.00 | -13.98 | -20.75 |
| Dy3 | -40.532 | -0.07 | -14.38 | -21.54 |
| Zn1 | -71.547 | -0.06 | -9.98 | -16.97 |
| Zn2 | -71.681 | +0.08 | -9.85 | -16.91 |
| Zn3 | -71.584 | -0.02 | -9.79 | -16.73 |
| Bi1 | -65.769 | +0.19 | -12.01 | -20.34 |
| Bi2 | -65.261 | -0.32 | -12.78 | -22.43 |
| Bi3 | -65.631 | +0.05 | -11.83 | -19.89 |
| Bi4 | -65.617 | +0.04 | -12.02 | -20.15 |
| Bi5 | -65.570 | -0.01 | -11.41 | -18.90 |
| Bi6 | -65.635 | +0.05 | -12.24 | -20.55 |
| Cl1 | -151.370 | +0.04 | +4.67 | +8.31 |
| Cl2 | -151.553 | +0.22 | +5.61 | +8.82 |
| Cl3 | -150.852 | -0.48 | +2.18 | +4.31 |
| Cl4 | -151.135 | -0.20 | +6.04 | +9.46 |
| Cl5 | -151.178 | -0.15 | +7.04 | +10.40 |
| Cl6 | -151.580 | +0.25 | +5.55 | +9.95 |
| Cl7 | -150.846 | -0.49 | +6.31 | +9.75 |
| Cl8 | -151.175 | -0.16 | +5.06 | +7.62 |
| Cl9 | -151.483 | +0.15 | +4.15 | +7.32 |
| Cl10 | -151.001 | -0.33 | +4.69 | +8.03 |
| Cl11 | -151.651 | +0.32 | +6.75 | +10.85 |
| Cl12 | -151.580 | +0.25 | +5.25 | +9.10 |
| Cl13 | -151.039 | -0.29 | +6.40 | +10.22 |
| Cl14 | -151.109 | -0.22 | +5.45 | +8.15 |
| Cl15 | -151.499 | +0.17 | +5.09 | +9.33 |
| Cl16 | -151.406 | +0.07 | +6.87 | +11.06 |
| Cl17 | -151.107 | -0.23 | +6.13 | +9.46 |
| Cl18 | -151.194 | -0.14 | +7.40 | +10.93 |
| Cl19 | -151.563 | +0.23 | +6.81 | +10.91 |
| Cl20 | -151.628 | +0.30 | +5.07 | +8.93 |
| Cl21 | -151.084 | -0.25 | +4.93 | +7.31 |
| Cl22 | -151.088 | -0.24 | +5.27 | +9.17 |
| Cl23 | -151.046 | -0.29 | +5.91 | +9.11 |
| Cl24 | -151.399 | +0.07 | +5.56 | +9.99 |
| Cl25 | -151.696 | +0.36 | +5.74 | +10.15 |
| Cl26 | -151.276 | -0.06 | +5.72 | +9.23 |
| Cl27 | -151.228 | -0.10 | +5.88 | +10.52 |
| Cl28 | -151.248 | -0.08 | +6.92 | +10.23 |
| Cl29 | -151.607 | +0.27 | +6.05 | +10.97 |
| Cl30 | -151.516 | +0.18 | +6.65 | +11.60 |
| Cl31 | -151.625 | +0.29 | +6.29 | +11.15 |
| Cl32 | -151.678 | +0.35 | +6.45 | +10.21 |
| Cl33 | -151.526 | +0.19 | +7.12 | +10.69 |

The Madelung potentials are Ewald sums over point charges at the other nuclei. A higher one binds electrons more tightly, but it leaves out the atom's own charge and the shapes of its neighbours, so it need not follow small shifts. Their energy, E = ½ Σ qV, is -4.06 eV per atom with the Bader charges and -10.78 with the nominal ones.

### Ordering F3-1 (P1)

The cell has 45 atoms, and these vectors in Å, which fix the axes x, y and z and all fractional coordinates: a₁ = (6.2788, 0.0334, -0.0106); a₂ = (2.4868, 10.9001, -0.0422); a₃ = (1.7497, 4.3379, 17.2618). The 4f electrons of Dy are kept in the core, so their levels, moments and transitions are left out. The density is that of r²SCAN+rVV10 in VASP at 600 eV, on a 3×2×1 mesh of k-points, and is tabulated on a grid of 108×192×300 points.

```
       N       E                     dE             d eps       ncg     rms          rms(c)
DAV:   1    -0.730279576691E+03   -0.73028E+03   -0.87913E+00  2664   0.192E+01    0.462E+00
DAV:   2    -0.730234009011E+03    0.45568E-01   -0.11104E+00  3056   0.135E+01    0.285E+00
DAV:   3    -0.730240226737E+03   -0.62177E-02   -0.11013E-01  3312   0.290E+00    0.999E-01
DAV:   4    -0.730242043007E+03   -0.18163E-02   -0.24189E-02  3416   0.120E+00    0.301E-01
DAV:   5    -0.730242085656E+03   -0.42650E-04   -0.41588E-03  3144   0.587E-01    0.195E-01
DAV:   6    -0.730242131150E+03   -0.45494E-04   -0.11579E-03  3160   0.192E-01    0.761E-02
DAV:   7    -0.730242135480E+03   -0.43307E-05   -0.11523E-04  2152   0.154E-01
   1 F= -.73024214E+03 E0= -.73024214E+03  d E =-.144294E-22
```

This is critic2's table, with the atoms in order of atomic number. Volumes are in bohr³, each of 0.14818 Å³. The last column has the valence electrons in each basin, and the columns cp, ncp and mult, which label the sites, aren't used. Nor are Pop and Lap, the sums of the whole density and its Laplacian, which the cusps spoil.

```
* Integrated atomic properties
# Integrable properties 1 to 4
# Id   cp   ncp   Name  Z   mult     Volume            Pop             Lap          electrons
  1    1    1      Cl   17  --   2.10868336E+02  1.71993914E+01 -2.02841592E-01  7.57932330E+00
  2    2    2      Cl   17  --   2.04317632E+02  1.75908046E+01 -1.20452510E+00  7.59900158E+00
  3    3    3      Cl   17  --   2.64746979E+02  1.72273712E+01  2.05264892E-02  7.51066618E+00
  4    4    4      Cl   17  --   1.88517393E+02  1.75483640E+01 -1.70163331E+00  7.62843418E+00
  5    5    5      Cl   17  --   1.83883536E+02  1.75341527E+01  2.70156515E-01  7.66947996E+00
  6    6    6      Cl   17  --   1.86555783E+02  1.74393048E+01  1.11643516E+00  7.57193508E+00
  7    7    7      Cl   17  --   1.86437872E+02  1.74170837E+01  1.81890571E+00  7.68511678E+00
  8    8    8      Cl   17  --   2.25943577E+02  1.75423356E+01 -9.51831902E-02  7.60950737E+00
  9    9    9      Cl   17  --   2.43619407E+02  1.74159787E+01  2.83155856E-01  7.54377039E+00
  10   10   10     Cl   17  --   2.15349157E+02  1.78090908E+01 -7.76535588E-01  7.59507265E+00
  11   11   11     Cl   17  --   1.81192660E+02  1.75998363E+01  2.75389190E-01  7.62835105E+00
  12   12   12     Cl   17  --   2.10717277E+02  1.73198841E+01 -1.10772348E-01  7.56512811E+00
  13   13   13     Cl   17  --   2.00412505E+02  1.75411920E+01 -3.05235788E+00  7.64732057E+00
  14   14   14     Cl   17  --   2.01699760E+02  1.74486656E+01  7.67673433E+00  7.57890723E+00
  15   15   15     Cl   17  --   1.90926144E+02  1.74114126E+01 -5.65602656E+00  7.60326645E+00
  16   16   16     Cl   17  --   1.82362754E+02  1.74847493E+01 -2.82727578E-03  7.63856589E+00
  17   17   17     Cl   17  --   1.89012925E+02  1.86301475E+01  2.74640055E+00  7.60095577E+00
  18   18   18     Cl   17  --   1.84521229E+02  1.73776350E+01  4.14689145E-01  7.68853959E+00
  19   19   19     Cl   17  --   1.91513012E+02  1.76468943E+01  3.00675524E-02  7.64008019E+00
  20   20   20     Cl   17  --   2.27956939E+02  1.72610222E+01  1.46607668E-02  7.56878023E+00
  21   21   21     Cl   17  --   2.28557433E+02  1.75741651E+01  8.26365644E-01  7.58761130E+00
  22   22   22     Cl   17  --   1.90125428E+02  1.72741774E+01 -8.60949717E-01  7.62619736E+00
  23   23   23     Cl   17  --   1.99651060E+02  1.75497047E+01  4.47571550E+00  7.59525886E+00
  24   24   24     Cl   17  --   2.03590607E+02  1.76177258E+01  5.90073980E-01  7.58815866E+00
  25   25   25     Cl   17  --   2.03626332E+02  1.73985991E+01 -3.80170417E-01  7.57795590E+00
  26   26   26     Cl   17  --   1.85921501E+02  1.73618304E+01  6.44271934E-01  7.66684400E+00
  27   27   27     Cl   17  --   1.81424930E+02  1.73848787E+01  2.00153512E-01  7.62202792E+00
  28   28   28     Cl   17  --   1.80069171E+02  1.75064762E+01 -4.70820671E+00  7.63082251E+00
  29   29   29     Cl   17  --   1.79877259E+02  1.73549070E+01 -1.76693262E+00  7.60492053E+00
  30   30   30     Cl   17  --   1.96042081E+02  1.72857362E+01 -7.39820992E-03  7.61602305E+00
  31   31   31     Cl   17  --   2.05192048E+02  1.73425318E+01  1.04830820E+00  7.58960733E+00
  32   32   32     Cl   17  --   1.86453507E+02  1.82090121E+01  9.86764680E-01  7.60478067E+00
  33   33   33     Cl   17  --   1.76937695E+02  1.75472534E+01  7.17236568E-02  7.65799728E+00
  34   34   34     Zn   30  --   8.58805963E+01  2.80505012E+01 -1.53070237E-01  1.08385366E+01
  35   35   35     Zn   30  --   8.40655013E+01  2.79928858E+01  4.77621993E-01  1.08438173E+01
  36   36   36     Zn   30  --   8.33814450E+01  2.81132212E+01 -6.29974401E-01  1.08467581E+01
  37   37   37     Dy   66  --   1.01139632E+02  6.17874418E+01 -3.81286372E-01  6.93828262E+00
  38   38   38     Dy   66  --   1.02652755E+02  6.27254840E+01  3.33211531E+00  6.94609359E+00
  39   39   39     Dy   66  --   1.00848510E+02  6.33017183E+01  2.38341937E+00  6.93980804E+00
  40   40   40     Bi   83  --   1.37847867E+02  7.59272269E+01  7.29752782E-01  1.52415375E+01
  41   41   41     Bi   83  --   1.49447310E+02  7.75235162E+01  1.14989335E+00  1.52938100E+01
  42   42   42     Bi   83  --   1.34213509E+02  8.75462102E+01  2.80353677E+00  1.52474549E+01
  43   43   43     Bi   83  --   1.34693542E+02  8.96615115E+01 -1.06963787E+01  1.52554420E+01
  44   44   44     Bi   83  --   1.35380855E+02  7.59296077E+01 -1.35424883E+00  1.52516219E+01
  45   45   45     Bi   83  --   1.33536789E+02  7.77446951E+01 -6.45518925E-01  1.52364291E+01
------------------------------------------------------------------------------------------------
  Sum                            7.97111224E+03  1.33415633E+03  1.39880330E-11  3.95999999E+02
```

critic2 took 32.7 s, reading the grids included, with 16 threads (AMD EPYC).

The basins hold 396.000 of the cell's 396 valence electrons, and fill 1181.20 of its 1181.20 Å³. An atom's charge is the valence count that the calculation gives it, less the electrons N in its basin. Its radius is that of a sphere of the basin's volume.

| Site | Atoms | Fractional position | Valence | N | Charge (e) | Volume (Å³) | Radius (Å) |
| --- | --- | --- | --- | --- | --- | --- | --- |
| Dy1 | 1 | 0.180 0.831 0.950 | 9 | 6.938 | +2.062 | 14.99 | 1.53 |
| Dy2 | 1 | 0.370 0.750 0.718 | 9 | 6.946 | +2.054 | 15.21 | 1.54 |
| Dy3 | 1 | 0.851 0.157 0.952 | 9 | 6.940 | +2.060 | 14.94 | 1.53 |
| Zn1 | 1 | 0.900 0.347 0.501 | 12 | 10.838 | +1.162 | 12.73 | 1.45 |
| Zn2 | 1 | 0.053 0.665 0.406 | 12 | 10.844 | +1.156 | 12.46 | 1.44 |
| Zn3 | 1 | 0.525 0.661 0.501 | 12 | 10.847 | +1.153 | 12.36 | 1.43 |
| Bi1 | 1 | 0.049 0.085 0.675 | 17 | 15.242 | +1.758 | 20.43 | 1.70 |
| Bi2 | 1 | 0.581 0.206 0.264 | 17 | 15.294 | +1.706 | 22.15 | 1.74 |
| Bi3 | 1 | 0.530 0.484 0.973 | 17 | 15.248 | +1.752 | 19.89 | 1.68 |
| Bi4 | 1 | 0.952 0.922 0.190 | 17 | 15.255 | +1.745 | 19.96 | 1.68 |
| Bi5 | 1 | 0.690 0.405 0.722 | 17 | 15.252 | +1.748 | 20.06 | 1.69 |
| Bi6 | 1 | 0.280 0.568 0.195 | 17 | 15.236 | +1.764 | 19.79 | 1.68 |
| Cl1 | 1 | 0.172 0.341 0.215 | 7 | 7.579 | -0.579 | 31.25 | 1.95 |
| Cl2 | 1 | 0.943 0.866 0.691 | 7 | 7.599 | -0.599 | 30.28 | 1.93 |
| Cl3 | 1 | 0.420 0.122 0.391 | 7 | 7.511 | -0.511 | 39.23 | 2.11 |
| Cl4 | 1 | 0.605 0.720 0.953 | 7 | 7.628 | -0.628 | 27.94 | 1.88 |
| Cl5 | 1 | 0.364 0.927 0.795 | 7 | 7.670 | -0.670 | 27.25 | 1.87 |
| Cl6 | 1 | 0.656 0.463 0.112 | 7 | 7.572 | -0.572 | 27.64 | 1.88 |
| Cl7 | 1 | 0.848 0.990 0.865 | 7 | 7.685 | -0.685 | 27.63 | 1.88 |
| Cl8 | 1 | 0.401 0.962 0.607 | 7 | 7.609 | -0.609 | 33.48 | 2.00 |
| Cl9 | 1 | 0.921 0.137 0.526 | 7 | 7.544 | -0.544 | 36.10 | 2.05 |
| Cl10 | 1 | 0.602 0.413 0.307 | 7 | 7.595 | -0.595 | 31.91 | 1.97 |
| Cl11 | 1 | 0.133 0.595 0.046 | 7 | 7.628 | -0.628 | 26.85 | 1.86 |
| Cl12 | 1 | 0.698 0.767 0.398 | 7 | 7.565 | -0.565 | 31.23 | 1.95 |
| Cl13 | 1 | 0.261 0.544 0.700 | 7 | 7.647 | -0.647 | 29.70 | 1.92 |
| Cl14 | 1 | 0.526 0.994 0.212 | 7 | 7.579 | -0.579 | 29.89 | 1.93 |
| Cl15 | 1 | 0.947 0.381 0.952 | 7 | 7.603 | -0.603 | 28.29 | 1.89 |
| Cl16 | 1 | 0.707 0.594 0.795 | 7 | 7.639 | -0.639 | 27.02 | 1.86 |
| Cl17 | 1 | 0.992 0.141 0.106 | 7 | 7.601 | -0.601 | 28.01 | 1.88 |
| Cl18 | 1 | 0.170 0.668 0.861 | 7 | 7.689 | -0.689 | 27.34 | 1.87 |
| Cl19 | 1 | 0.685 0.671 0.608 | 7 | 7.640 | -0.640 | 28.38 | 1.89 |
| Cl20 | 1 | 0.161 0.738 0.501 | 7 | 7.569 | -0.569 | 33.78 | 2.01 |
| Cl21 | 1 | 0.968 0.036 0.307 | 7 | 7.588 | -0.588 | 33.87 | 2.01 |
| Cl22 | 1 | 0.494 0.242 0.038 | 7 | 7.626 | -0.626 | 28.17 | 1.89 |
| Cl23 | 1 | 0.860 0.669 0.213 | 7 | 7.595 | -0.595 | 29.59 | 1.92 |
| Cl24 | 1 | 0.607 0.197 0.690 | 7 | 7.588 | -0.588 | 30.17 | 1.93 |
| Cl25 | 1 | 0.078 0.458 0.402 | 7 | 7.578 | -0.578 | 30.17 | 1.93 |
| Cl26 | 1 | 0.273 0.048 0.952 | 7 | 7.667 | -0.667 | 27.55 | 1.87 |
| Cl27 | 1 | 0.034 0.253 0.798 | 7 | 7.622 | -0.622 | 26.88 | 1.86 |
| Cl28 | 1 | 0.331 0.804 0.107 | 7 | 7.631 | -0.631 | 26.68 | 1.85 |
| Cl29 | 1 | 0.512 0.314 0.857 | 7 | 7.605 | -0.605 | 26.66 | 1.85 |
| Cl30 | 1 | 0.068 0.352 0.609 | 7 | 7.616 | -0.616 | 29.05 | 1.91 |
| Cl31 | 1 | 0.547 0.451 0.512 | 7 | 7.590 | -0.590 | 30.41 | 1.94 |
| Cl32 | 1 | 0.279 0.725 0.303 | 7 | 7.605 | -0.605 | 27.63 | 1.88 |
| Cl33 | 1 | 0.821 0.920 0.044 | 7 | 7.658 | -0.658 | 26.22 | 1.84 |

For an error bar the charges were found again in r²SCAN with lighter settings: 500 eV, a 2×1×1 mesh, a grid of 90×160×250 points and no rVV10.

```
* Integrated atomic properties
# Integrable properties 1 to 4
# Id   cp   ncp   Name  Z   mult     Volume            Pop             Lap          electrons
  1    1    1      Cl   17  --   2.10879810E+02  1.71431962E+01  4.88199970E+00  7.57955656E+00
  2    2    2      Cl   17  --   2.04268100E+02  1.72438118E+01 -1.04369034E+00  7.59883299E+00
  3    3    3      Cl   17  --   2.64807283E+02  1.71150839E+01  2.23913464E-02  7.51171768E+00
  4    4    4      Cl   17  --   1.88497729E+02  1.72394949E+01 -5.05930170E-01  7.62880075E+00
  5    5    5      Cl   17  --   1.83919812E+02  1.73138821E+01  5.80774233E-01  7.67048528E+00
  6    6    6      Cl   17  --   1.86560881E+02  2.02714702E+01  2.03496072E-01  7.57246106E+00
  7    7    7      Cl   17  --   1.86404143E+02  1.73377980E+01 -1.65593686E+00  7.68495479E+00
  8    8    8      Cl   17  --   2.25943940E+02  1.76069319E+01  1.63176284E-02  7.60952888E+00
  9    9    9      Cl   17  --   2.43756164E+02  1.73120655E+01 -4.44857093E-01  7.54412671E+00
  10   10   10     Cl   17  --   2.15389230E+02  1.90817487E+01  3.39338374E+00  7.59534392E+00
  11   11   11     Cl   17  --   1.81229983E+02  1.76276840E+01 -9.57414616E-01  7.62984997E+00
  12   12   12     Cl   17  --   2.10683977E+02  1.72681567E+01  2.13019881E-01  7.56515650E+00
  13   13   13     Cl   17  --   2.00393182E+02  1.76426808E+01 -2.01725909E+00  7.64766036E+00
  14   14   14     Cl   17  --   2.01689606E+02  1.77880009E+01 -9.05816765E-01  7.57901321E+00
  15   15   15     Cl   17  --   1.90920506E+02  1.87866959E+01 -4.80369482E+00  7.60353225E+00
  16   16   16     Cl   17  --   1.82358023E+02  1.77223194E+01  1.08519530E-01  7.63829090E+00
  17   17   17     Cl   17  --   1.89007327E+02  1.71080138E+01  2.17649650E+00  7.60093390E+00
  18   18   18     Cl   17  --   1.84512537E+02  1.77522298E+01 -2.24704149E-01  7.68955105E+00
  19   19   19     Cl   17  --   1.91475731E+02  1.74352496E+01  1.19108594E-01  7.63962100E+00
  20   20   20     Cl   17  --   2.27962962E+02  1.71353500E+01 -1.71408419E-01  7.56903219E+00
  21   21   21     Cl   17  --   2.28574910E+02  1.76548250E+01 -3.94307402E-01  7.58775108E+00
  22   22   22     Cl   17  --   1.90117727E+02  1.70310392E+01 -3.68728696E+00  7.62687739E+00
  23   23   23     Cl   17  --   1.99653286E+02  1.71711088E+01 -1.60260289E+00  7.59552483E+00
  24   24   24     Cl   17  --   2.03568801E+02  1.69963105E+01  2.60937696E+00  7.58822438E+00
  25   25   25     Cl   17  --   2.03570216E+02  1.73176282E+01 -1.25503456E+00  7.57796334E+00
  26   26   26     Cl   17  --   1.85868143E+02  1.74124941E+01 -3.50770498E+00  7.66635598E+00
  27   27   27     Cl   17  --   1.81439536E+02  1.72464172E+01 -4.93047148E-02  7.62315128E+00
  28   28   28     Cl   17  --   1.80110510E+02  1.72426636E+01  7.49386084E-01  7.63183288E+00
  29   29   29     Cl   17  --   1.79877804E+02  1.72827552E+01  1.21562249E-01  7.60546017E+00
  30   30   30     Cl   17  --   1.96102803E+02  1.74430664E+01 -1.33733429E-01  7.61705795E+00
  31   31   31     Cl   17  --   2.05182454E+02  1.86892285E+01 -6.00879831E-01  7.58975165E+00
  32   32   32     Cl   17  --   1.86468358E+02  1.81451176E+01 -3.14758169E+00  7.60521070E+00
  33   33   33     Cl   17  --   1.76959424E+02  1.91227471E+01  6.74694500E-01  7.65860917E+00
  34   34   34     Zn   30  --   8.58635331E+01  2.77749902E+01  3.28336712E-01  1.08389690E+01
  35   35   35     Zn   30  --   8.40705560E+01  2.76269109E+01  6.65717455E-01  1.08437122E+01
  36   36   36     Zn   30  --   8.34000555E+01  2.78770057E+01  2.05775108E+00  1.08469563E+01
  37   37   37     Dy   66  --   1.01206330E+02  6.13935974E+01  2.74510794E+00  6.93834546E+00
  38   38   38     Dy   66  --   1.02768799E+02  6.08326773E+01  2.34686037E+00  6.94710010E+00
  39   39   39     Dy   66  --   1.00909574E+02  6.40208643E+01  4.85603872E+00  6.93970126E+00
  40   40   40     Bi   83  --   1.37745739E+02  7.43105021E+01  8.44739057E-01  1.52386835E+01
  41   41   41     Bi   83  --   1.49446475E+02  8.95951275E+01  8.85430629E-02  1.52934709E+01
  42   42   42     Bi   83  --   1.34129250E+02  7.51109952E+01  9.37783425E-01  1.52440708E+01
  43   43   43     Bi   83  --   1.34613541E+02  7.44149786E+01  1.33471056E-01  1.52530302E+01
  44   44   44     Bi   83  --   1.35350680E+02  7.76441786E+01 -2.46254316E+00  1.52499084E+01
  45   45   45     Bi   83  --   1.33452813E+02  8.45986335E+01 -1.30318396E+00  1.52338342E+01
------------------------------------------------------------------------------------------------
  Sum                            7.97111224E+03  1.32788773E+03 -1.28401734E-11  3.96000003E+02
```

critic2 took 14.7 s, reading the grids included, with 16 threads (AMD EPYC).

Then they were found with those settings in the hybrid HSE06.

```
       N       E                     dE             d eps       ncg     rms          rms(c)
DAV:   1    -0.196283677864E+03   -0.19628E+03   -0.55200E+00  1360   0.234E+01    0.423E+00
DAV:   2    -0.196364346551E+03   -0.80669E-01   -0.68582E-01  1416   0.297E+00    0.398E+00
DAV:   3    -0.196362066153E+03    0.22804E-02   -0.42065E-02  1512   0.113E+00    0.330E+00
DAV:   4    -0.196359690558E+03    0.23756E-02   -0.56258E-03   872   0.634E-01    0.249E+00
DAV:   5    -0.196359036140E+03    0.65442E-03   -0.53619E-03   944   0.312E-01    0.188E+00
DAV:   6    -0.196358806657E+03    0.22948E-03   -0.12751E-03   608   0.205E-01    0.142E+00
DAV:   7    -0.196358676673E+03    0.12998E-03   -0.74821E-04   560   0.147E-01    0.107E+00
DAV:   8    -0.196358629906E+03    0.46766E-04   -0.55351E-04   536   0.160E-01    0.811E-01
DAV:   9    -0.196358628733E+03    0.11729E-05   -0.51481E-04   512   0.131E-01    0.614E-01
DAV:  10    -0.196358646817E+03   -0.18084E-04   -0.37926E-04   512   0.135E-01    0.464E-01
DAV:  11    -0.196358667460E+03   -0.20643E-04   -0.29001E-04   488   0.113E-01    0.351E-01
DAV:  12    -0.196358686061E+03   -0.18601E-04   -0.20295E-04   488   0.102E-01    0.265E-01
DAV:  13    -0.196358700039E+03   -0.13978E-04   -0.14452E-04   488   0.858E-02    0.200E-01
DAV:  14    -0.196358710141E+03   -0.10102E-04   -0.10089E-04   488   0.772E-02
   1 F= -.19635871E+03 E0= -.19635871E+03  d E =-.262586-121
```

```
* Integrated atomic properties
# Integrable properties 1 to 4
# Id   cp   ncp   Name  Z   mult     Volume            Pop             Lap          electrons
  1    1    1      Cl   17  --   2.11247177E+02  1.71544771E+01  4.38738449E+00  7.59091820E+00
  2    2    2      Cl   17  --   2.04285840E+02  1.72483405E+01 -1.10487278E+00  7.60319109E+00
  3    3    3      Cl   17  --   2.65060792E+02  1.71213263E+01 -5.06826085E-02  7.51820112E+00
  4    4    4      Cl   17  --   1.88611752E+02  1.72453459E+01 -6.56552733E-01  7.63437706E+00
  5    5    5      Cl   17  --   1.83988348E+02  1.73190756E+01  5.62375627E-01  7.67535635E+00
  6    6    6      Cl   17  --   1.86784971E+02  2.02814850E+01 -9.68217164E-02  7.58236512E+00
  7    7    7      Cl   17  --   1.86426353E+02  1.73416179E+01 -1.62321548E+00  7.68842434E+00
  8    8    8      Cl   17  --   2.26149895E+02  1.76135204E+01  9.88672040E-03  7.61597695E+00
  9    9    9      Cl   17  --   2.44286976E+02  1.73196231E+01 -4.73933305E-01  7.55175404E+00
  10   10   10     Cl   17  --   2.15871475E+02  1.90936411E+01  2.77974160E+00  7.60744564E+00
  11   11   11     Cl   17  --   1.81419827E+02  1.76360900E+01 -7.22452233E-01  7.63805250E+00
  12   12   12     Cl   17  --   2.11089542E+02  1.72721726E+01  2.21129790E-01  7.56972509E+00
  13   13   13     Cl   17  --   2.00591160E+02  1.76490700E+01 -2.00766494E+00  7.65421646E+00
  14   14   14     Cl   17  --   2.01988968E+02  1.77984719E+01 -1.18713329E+00  7.58942344E+00
  15   15   15     Cl   17  --   1.91064794E+02  1.87923206E+01 -4.81142383E+00  7.60900914E+00
  16   16   16     Cl   17  --   1.82505695E+02  1.77296566E+01  1.19435087E-01  7.64545952E+00
  17   17   17     Cl   17  --   1.89116555E+02  1.71145725E+01  1.99987998E+00  7.60732763E+00
  18   18   18     Cl   17  --   1.84554521E+02  1.77564668E+01 -2.00698435E-01  7.69363830E+00
  19   19   19     Cl   17  --   1.91637409E+02  1.74403706E+01  1.02602253E-01  7.64495767E+00
  20   20   20     Cl   17  --   2.28538068E+02  1.71399109E+01 -1.46130815E-01  7.57419717E+00
  21   21   21     Cl   17  --   2.29004875E+02  1.76669589E+01 -3.44009980E-01  7.59978925E+00
  22   22   22     Cl   17  --   1.90278646E+02  1.70382199E+01 -3.68782222E+00  7.63387671E+00
  23   23   23     Cl   17  --   2.00003166E+02  1.71820505E+01 -1.25591588E+00  7.60649360E+00
  24   24   24     Cl   17  --   2.03918108E+02  1.70075987E+01  2.48783351E+00  7.59939396E+00
  25   25   25     Cl   17  --   2.03981100E+02  1.73219651E+01 -1.18518582E+00  7.58297034E+00
  26   26   26     Cl   17  --   1.85844458E+02  1.74147111E+01 -3.51228234E+00  7.66831663E+00
  27   27   27     Cl   17  --   1.81636617E+02  1.72553399E+01 -6.22316768E-02  7.63184742E+00
  28   28   28     Cl   17  --   1.80365736E+02  1.72530456E+01  6.75263589E-01  7.64192657E+00
  29   29   29     Cl   17  --   1.79990761E+02  1.72894788E+01  1.27118038E-01  7.61196420E+00
  30   30   30     Cl   17  --   1.96626834E+02  1.74536493E+01 -1.16347283E-01  7.62782528E+00
  31   31   31     Cl   17  --   2.05687359E+02  1.86935215E+01 -6.90995345E-01  7.59481394E+00
  32   32   32     Cl   17  --   1.86854619E+02  1.81552435E+01 -2.90635365E+00  7.61542726E+00
  33   33   33     Cl   17  --   1.76958851E+02  1.91268834E+01  6.94709113E-01  7.66240020E+00
  34   34   34     Zn   30  --   8.47848417E+01  2.77661086E+01  3.25521913E-01  1.08301661E+01
  35   35   35     Zn   30  --   8.31659180E+01  2.76171996E+01  6.00017598E-01  1.08340588E+01
  36   36   36     Zn   30  --   8.25145908E+01  2.78686409E+01  2.05867611E+00  1.08385903E+01
  37   37   37     Dy   66  --   1.01284548E+02  6.13896263E+01  2.90063370E+00  6.93385920E+00
  38   38   38     Dy   66  --   1.02824614E+02  6.08292087E+01  2.30375089E+00  6.94319888E+00
  39   39   39     Dy   66  --   1.00989310E+02  6.40170595E+01  4.96511829E+00  6.93548971E+00
  40   40   40     Bi   83  --   1.36755962E+02  7.42753712E+01  9.29068294E-01  1.52037828E+01
  41   41   41     Bi   83  --   1.48429124E+02  8.95639664E+01  1.09541590E+00  1.52628574E+01
  42   42   42     Bi   83  --   1.33322741E+02  7.50795445E+01  1.13428310E+00  1.52127600E+01
  43   43   43     Bi   83  --   1.33709836E+02  7.43810556E+01  1.13683874E-01  1.52193213E+01
  44   44   44     Bi   83  --   1.34451676E+02  7.76106247E+01 -2.24164849E+00  1.52165391E+01
  45   45   45     Bi   83  --   1.32507831E+02  8.45627219E+01 -1.50915461E+00  1.51983173E+01
------------------------------------------------------------------------------------------------
  Sum                            7.97111224E+03  1.32788735E+03  1.21929133E-11  3.96000003E+02
```

The error bar is the root of the sum of the squares of the two changes in each element's mean. It covers the settings and the choice between these two functionals, and not the choice of how to divide space.

| Element | First run (e) | Lighter settings (e) | HSE06 (e) | ± |
| --- | --- | --- | --- | --- |
| Dy | +2.059 | +2.058 | +2.062 | 0.004 |
| Zn | +1.157 | +1.157 | +1.166 | 0.009 |
| Bi | +1.746 | +1.748 | +1.781 | 0.033 |
| Cl | -0.610 | -0.610 | -0.617 | 0.007 |

Hirshfeld's rule divides space otherwise. It shares the density at each point among the atoms in proportion to their free, neutral densities, and usually gives smaller charges. Here it was applied to the smooth valence density of the first run.

```
* Integrated atomic properties
# Integrable properties 1 to 4
# Id   cp   ncp   Name  Z   mult     Volume            Pop             Lap          electrons
  1    1    1      Cl   17  --   1.79976599E+02  1.67996256E+01 -8.07871685E-01  7.17975561E+00
  2    2    2      Cl   17  --   1.69211883E+02  1.71302060E+01 -9.33192336E-01  7.13643871E+00
  3    3    3      Cl   17  --   2.32743280E+02  1.69135058E+01 -5.41299232E-01  7.19600201E+00
  4    4    4      Cl   17  --   1.57387912E+02  1.70957849E+01 -9.33673217E-01  7.17329256E+00
  5    5    5      Cl   17  --   1.52471768E+02  1.70450670E+01 -1.03102795E+00  7.17727111E+00
  6    6    6      Cl   17  --   1.59998644E+02  1.70229184E+01 -8.59314507E-01  7.15581134E+00
  7    7    7      Cl   17  --   1.54581567E+02  1.69417947E+01 -9.89748489E-01  7.20608073E+00
  8    8    8      Cl   17  --   1.92499011E+02  1.71216441E+01 -8.34698219E-01  7.18667440E+00
  9    9    9      Cl   17  --   2.11010988E+02  1.70145672E+01 -6.12044428E-01  7.14275502E+00
  10   10   10     Cl   17  --   1.82763921E+02  1.74267265E+01 -7.78037969E-01  7.21289911E+00
  11   11   11     Cl   17  --   1.52390494E+02  1.71256397E+01 -1.00125612E+00  7.15332846E+00
  12   12   12     Cl   17  --   1.79664799E+02  1.68983422E+01 -4.97725872E-01  7.14429510E+00
  13   13   13     Cl   17  --   1.67426198E+02  1.71080284E+01 -8.82249263E-01  7.21138603E+00
  14   14   14     Cl   17  --   1.71492114E+02  1.70434704E+01 -8.25837841E-01  7.17388746E+00
  15   15   15     Cl   17  --   1.62404708E+02  1.69743441E+01 -8.69945880E-01  7.16384992E+00
  16   16   16     Cl   17  --   1.51989328E+02  1.70177435E+01 -9.76914754E-01  7.16919659E+00
  17   17   17     Cl   17  --   1.61456553E+02  1.82045936E+01 -8.72746815E-01  7.17461580E+00
  18   18   18     Cl   17  --   1.52599243E+02  1.68918172E+01 -1.02555581E+00  7.19898556E+00
  19   19   19     Cl   17  --   1.58777949E+02  1.71744523E+01 -8.37159849E-01  7.16677382E+00
  20   20   20     Cl   17  --   1.92226598E+02  1.68318901E+01 -5.29059595E-01  7.14034701E+00
  21   21   21     Cl   17  --   1.96362032E+02  1.71816615E+01 -7.93449962E-01  7.19532540E+00
  22   22   22     Cl   17  --   1.61532953E+02  1.68466034E+01 -8.69674370E-01  7.19673886E+00
  23   23   23     Cl   17  --   1.70909649E+02  1.71589078E+01 -8.04745962E-01  7.20471431E+00
  24   24   24     Cl   17  --   1.72912972E+02  1.72097780E+01 -8.40431086E-01  7.18049645E+00
  25   25   25     Cl   17  --   1.71473049E+02  1.69705967E+01 -5.42445224E-01  7.15062022E+00
  26   26   26     Cl   17  --   1.54402814E+02  1.68871702E+01 -9.52718038E-01  7.18606639E+00
  27   27   27     Cl   17  --   1.53528063E+02  1.69394950E+01 -9.43617917E-01  7.17615761E+00
  28   28   28     Cl   17  --   1.51956149E+02  1.70491860E+01 -9.82628511E-01  7.17337832E+00
  29   29   29     Cl   17  --   1.51320848E+02  1.68875229E+01 -9.73077132E-01  7.13648045E+00
  30   30   30     Cl   17  --   1.63764417E+02  1.68443382E+01 -7.80708925E-01  7.17536048E+00
  31   31   31     Cl   17  --   1.73172152E+02  1.69083974E+01 -5.59113272E-01  7.15615295E+00
  32   32   32     Cl   17  --   1.58326920E+02  1.77721276E+01 -7.63410937E-01  7.16863773E+00
  33   33   33     Cl   17  --   1.47255737E+02  1.70409516E+01 -1.06005222E+00  7.14915879E+00
  34   34   34     Zn   30  --   1.57364469E+02  2.88872139E+01  9.77335988E-01  1.16740394E+01
  35   35   35     Zn   30  --   1.43469484E+02  2.88241956E+01  1.00859548E+00  1.16739404E+01
  36   36   36     Zn   30  --   1.46613132E+02  2.89436679E+01  9.55044357E-01  1.16758051E+01
  37   37   37     Dy   66  --   2.04618772E+02  6.33805735E+01  3.38037582E+00  8.54587741E+00
  38   38   38     Dy   66  --   2.22695961E+02  6.43130564E+01  3.36543710E+00  8.55136008E+00
  39   39   39     Dy   66  --   2.04824936E+02  6.49015493E+01  3.40752723E+00  8.55432145E+00
  40   40   40     Bi   83  --   2.22935608E+02  7.70913052E+01  2.38533761E+00  1.64033575E+01
  41   41   41     Bi   83  --   2.50157421E+02  7.86858468E+01  2.33508078E+00  1.64562535E+01
  42   42   42     Bi   83  --   2.09623848E+02  8.87255214E+01  2.36795153E+00  1.64240633E+01
  43   43   43     Bi   83  --   2.12991044E+02  9.08559743E+01  2.43210834E+00  1.64488464E+01
  44   44   44     Bi   83  --   2.12863840E+02  7.71175671E+01  2.39845910E+00  1.64376776E+01
  45   45   45     Bi   83  --   2.12962416E+02  7.89509647E+01  2.49218005E+00  1.64415230E+01
------------------------------------------------------------------------------------------------
  Sum                            7.97111224E+03  1.33415633E+03  8.10205680E-10  3.95999999E+02
```

critic2 took 44.7 s, reading the grids included, with 16 threads (AMD EPYC).

| Element | Valence | Mean N | Hirshfeld charge (e) | Bader charge (e) |
| --- | --- | --- | --- | --- |
| Dy | 9 | 8.551 | +0.449 | +2.059 |
| Zn | 12 | 11.675 | +0.325 | +1.157 |
| Bi | 17 | 16.435 | +0.565 | +1.746 |
| Cl | 7 | 7.173 | -0.173 | -0.610 |

The nominal charges are oxidation states that were assumed with the composition, and not calculated, so they need not be this structure's. Against them the mean Bader charges are Dy +2.06 for +3 (69%), Zn +1.16 for +2 (58%), Bi +1.75 for +3 (58%) and Cl -0.61 for -1 (61%).

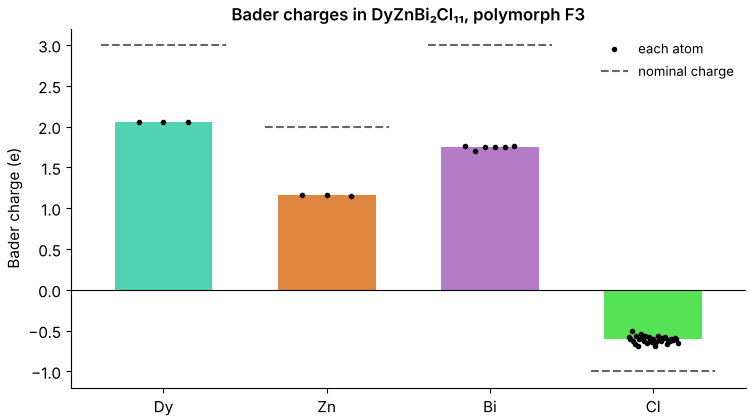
Ordering F3-1 (P1). The Bader charge of each atom (dots) and each element's mean (bars), with the assumed nominal charges (dashed).

Neighbours are pairs with no third atom in the sphere that they span, and within 1.2 times either atom's nearest distance, with each distance scaled by the two covalent radii. A contact with under a fifth of the density of the densest one between the same elements is left out, as is one whose line dips twice. Along each pair's straight line the density of all electrons was interpolated, and its least value found. That lies close to the bond critical point of an unbent bond. It is low where closed shells touch, and higher where electrons are shared. Its place divides the distance into two radii.

| Pair | Distance (Å) | In the cell | Least density (e/Å³) | First radius (Å) | Second radius (Å) |
| --- | --- | --- | --- | --- | --- |
| Zn1–Cl25 | 2.251 | 1 | 0.519 | 1.01 | 1.24 |
| Zn3–Cl20 | 2.252 | 1 | 0.522 | 1.01 | 1.24 |
| Zn3–Cl12 | 2.257 | 1 | 0.513 | 1.02 | 1.24 |
| Zn1–Cl9 | 2.258 | 1 | 0.517 | 1.02 | 1.24 |
| Zn2–Cl12 | 2.265 | 1 | 0.506 | 1.02 | 1.25 |
| Zn1–Cl31 | 2.270 | 1 | 0.499 | 1.02 | 1.25 |
| Zn2–Cl32 | 2.272 | 1 | 0.498 | 1.02 | 1.25 |
| Zn3–Cl19 | 2.278 | 1 | 0.491 | 1.03 | 1.25 |
| Zn3–Cl31 | 2.287 | 1 | 0.481 | 1.03 | 1.26 |
| Zn2–Cl20 | 2.288 | 1 | 0.481 | 1.03 | 1.26 |
| Zn2–Cl25 | 2.293 | 1 | 0.474 | 1.03 | 1.26 |
| Zn1–Cl30 | 2.301 | 1 | 0.468 | 1.04 | 1.27 |
| Bi2–Cl3 | 2.438 | 1 | 0.589 | 1.19 | 1.24 |
| Bi4–Cl17 | 2.584 | 1 | 0.441 | 1.27 | 1.32 |
| Bi3–Cl6 | 2.617 | 1 | 0.413 | 1.28 | 1.33 |
| Bi1–Cl2 | 2.619 | 1 | 0.410 | 1.28 | 1.34 |
| Bi5–Cl29 | 2.623 | 1 | 0.408 | 1.29 | 1.34 |
| Bi4–Cl14 | 2.632 | 1 | 0.401 | 1.29 | 1.34 |
| Bi3–Cl15 | 2.646 | 1 | 0.388 | 1.30 | 1.35 |
| Bi6–Cl23 | 2.649 | 1 | 0.390 | 1.30 | 1.35 |
| Bi2–Cl10 | 2.651 | 1 | 0.385 | 1.30 | 1.35 |
| Bi5–Cl27 | 2.669 | 1 | 0.376 | 1.31 | 1.36 |
| Bi1–Cl8 | 2.687 | 1 | 0.363 | 1.32 | 1.37 |
| Bi5–Cl24 | 2.696 | 1 | 0.353 | 1.32 | 1.37 |
| Bi6–Cl1 | 2.697 | 1 | 0.354 | 1.32 | 1.38 |
| Bi3–Cl4 | 2.712 | 1 | 0.343 | 1.33 | 1.38 |
| Bi3–Cl22 | 2.721 | 1 | 0.339 | 1.33 | 1.39 |
| Bi1–Cl9 | 2.732 | 1 | 0.333 | 1.34 | 1.39 |
| Bi4–Cl21 | 2.735 | 1 | 0.329 | 1.34 | 1.39 |
| Bi2–Cl1 | 2.762 | 1 | 0.309 | 1.35 | 1.41 |
| Bi2–Cl21 | 2.764 | 1 | 0.309 | 1.35 | 1.41 |
| Bi5–Cl16 | 2.779 | 1 | 0.302 | 1.36 | 1.42 |
| Bi6–Cl28 | 2.780 | 1 | 0.303 | 1.36 | 1.42 |
| Bi5–Cl13 | 2.789 | 1 | 0.296 | 1.37 | 1.42 |
| Bi1–Cl24 | 2.791 | 1 | 0.295 | 1.37 | 1.42 |
| Bi6–Cl11 | 2.821 | 1 | 0.272 | 1.38 | 1.44 |
| Bi4–Cl33 | 2.822 | 1 | 0.272 | 1.38 | 1.44 |
| Bi6–Cl6 | 2.847 | 1 | 0.262 | 1.40 | 1.45 |
| Bi2–Cl14 | 2.852 | 1 | 0.260 | 1.40 | 1.45 |
| Bi3–Cl11 | 2.873 | 1 | 0.249 | 1.41 | 1.47 |
| Bi4–Cl28 | 2.912 | 1 | 0.234 | 1.46 | 1.46 |
| Bi6–Cl32 | 2.916 | 1 | 0.228 | 1.43 | 1.49 |
| Bi4–Cl23 | 2.926 | 1 | 0.229 | 1.46 | 1.46 |
| Bi6–Cl10 | 2.926 | 1 | 0.229 | 1.43 | 1.49 |
| Bi1–Cl30 | 2.943 | 1 | 0.220 | 1.44 | 1.50 |
| Bi1–Cl5 | 2.986 | 1 | 0.201 | 1.46 | 1.52 |
| Bi5–Cl30 | 3.021 | 1 | 0.186 | 1.51 | 1.51 |
| Bi4–Cl32 | 3.099 | 1 | 0.160 | 1.55 | 1.55 |
| Bi5–Cl19 | 3.144 | 1 | 0.146 | 1.57 | 1.57 |
| Dy1–Cl26 | 2.630 | 1 | 0.359 | 1.29 | 1.34 |
| Dy2–Cl13 | 2.652 | 1 | 0.344 | 1.30 | 1.35 |
| Dy3–Cl26 | 2.652 | 1 | 0.341 | 1.30 | 1.35 |
| Dy2–Cl16 | 2.664 | 1 | 0.333 | 1.31 | 1.36 |
| Dy2–Cl5 | 2.668 | 1 | 0.333 | 1.31 | 1.36 |
| Dy1–Cl4 | 2.672 | 1 | 0.327 | 1.31 | 1.36 |
| Dy3–Cl15 | 2.703 | 1 | 0.305 | 1.30 | 1.41 |
| Dy2–Cl8 | 2.710 | 1 | 0.304 | 1.30 | 1.41 |
| Dy1–Cl7 | 2.717 | 1 | 0.300 | 1.30 | 1.41 |
| Dy1–Cl18 | 2.720 | 1 | 0.296 | 1.31 | 1.41 |
| Dy3–Cl22 | 2.723 | 1 | 0.296 | 1.31 | 1.42 |
| Dy3–Cl7 | 2.728 | 1 | 0.292 | 1.31 | 1.42 |
| Dy2–Cl2 | 2.732 | 1 | 0.286 | 1.31 | 1.42 |
| Dy2–Cl18 | 2.768 | 1 | 0.263 | 1.33 | 1.44 |
| Dy3–Cl33 | 2.770 | 1 | 0.262 | 1.33 | 1.44 |
| Dy2–Cl19 | 2.809 | 1 | 0.237 | 1.35 | 1.46 |
| Dy1–Cl11 | 2.825 | 1 | 0.231 | 1.36 | 1.47 |
| Dy1–Cl33 | 2.825 | 1 | 0.230 | 1.36 | 1.47 |
| Dy3–Cl29 | 2.827 | 1 | 0.228 | 1.36 | 1.47 |
| Dy3–Cl17 | 2.926 | 1 | 0.184 | 1.40 | 1.52 |
| Dy3–Cl27 | 2.926 | 1 | 0.183 | 1.40 | 1.52 |
| Dy1–Cl5 | 2.937 | 1 | 0.177 | 1.41 | 1.53 |
| Dy1–Cl28 | 2.968 | 1 | 0.166 | 1.42 | 1.54 |
| Dy2–Bi1 | 3.749 | 1 | 0.077 | 1.76 | 1.99 |

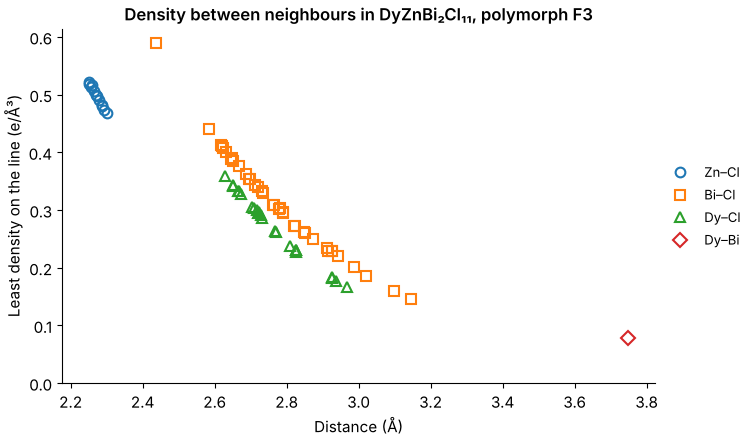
Ordering F3-1 (P1). The least electron density on the straight line between each pair of neighbours, against their distance.

This is the density in e/Å³ along the densest contact of each pair of elements, against the share of the way from the first atom to the second.

| Share | Zn–Cl, 2.25 Å | Bi–Cl, 2.44 Å | Dy–Cl, 2.63 Å | Dy–Bi, 3.75 Å |
| --- | --- | --- | --- | --- |
| 0.15 | 31.8 | 34.5 | 29.5 | 6.94 |
| 0.20 | 12.2 | 15.6 | 8.78 | 2.54 |
| 0.25 | 4.49 | 6.97 | 4.12 | 0.909 |
| 0.30 | 1.82 | 3.06 | 2.09 | 0.327 |
| 0.35 | 0.897 | 1.48 | 1.06 | 0.143 |
| 0.40 | 0.589 | 0.859 | 0.576 | 0.0905 |
| 0.45 | 0.522 | 0.635 | 0.391 | 0.078 |
| 0.50 | 0.573 | 0.589 | 0.362 | 0.0796 |
| 0.55 | 0.715 | 0.651 | 0.433 | 0.0915 |
| 0.60 | 0.942 | 0.807 | 0.593 | 0.122 |
| 0.65 | 1.26 | 1.06 | 0.857 | 0.195 |
| 0.70 | 1.64 | 1.4 | 1.24 | 0.383 |
| 0.75 | 2 | 1.77 | 1.7 | 0.915 |
| 0.80 | 2.77 | 2.29 | 2.16 | 2.73 |
| 0.85 | 8.66 | 5.94 | 4.29 | 9.55 |

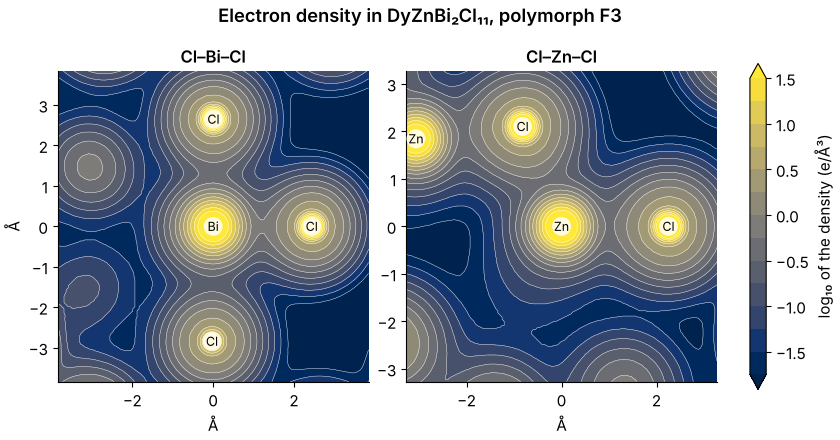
Ordering F3-1 (P1). The density of all electrons in planes through Cl–Bi–Cl and Cl–Zn–Cl, with contours a quarter of a decade apart. Atoms within 0.35 Å of a plane are labelled.

The electron localisation function, ELF, is near 1 where electrons pair, 0.5 in a uniform gas, and near 0 between closed shells. It was found from the smooth valence orbitals on a grid of 40×70×108 points, so it is only qualitative near a nucleus, and means nothing inside the cores. These are its values along the same lines.

| Share | Zn–Cl | Bi–Cl | Dy–Cl | Dy–Bi |
| --- | --- | --- | --- | --- |
| 0.25 | 0.07 | 0.18 | 0.33 | 0.34 |
| 0.30 | 0.14 | 0.27 | 0.39 | 0.16 |
| 0.35 | 0.18 | 0.36 | 0.34 | 0.05 |
| 0.40 | 0.18 | 0.36 | 0.25 | 0.03 |
| 0.45 | 0.27 | 0.33 | 0.21 | 0.04 |
| 0.50 | 0.48 | 0.42 | 0.32 | 0.05 |
| 0.55 | 0.73 | 0.60 | 0.57 | 0.06 |
| 0.60 | 0.84 | 0.74 | 0.78 | 0.10 |
| 0.65 | 0.86 | 0.80 | 0.85 | 0.17 |
| 0.70 | 0.85 | 0.81 | 0.87 | 0.30 |
| 0.75 | 0.81 | 0.76 | 0.85 | 0.42 |

| Pair | Mean ELF where the density is least |
| --- | --- |
| Zn–Cl | 0.25 |
| Bi–Cl | 0.26 |
| Dy–Cl | 0.20 |
| Dy–Bi | 0.04 |

Its maxima above 0.6 that lie over 0.45 Å from every nucleus mark bonding pairs, lone pairs, or the closed outer shell of an anion or a cation. One this close to a heavy atom can lie inside its core. In a void with almost no density the function is unreliable. Those over 0.5 Å beyond the nearest atom's covalent radius aren't listed. This is the highest beside each site.

| Nearest site | ELF | Fractional position | Distance (Å) | Next nearest | Its distance (Å) |
| --- | --- | --- | --- | --- | --- |
| Cl9 | 0.91 | 0.000 0.100 0.500 | 0.77 | Zn1 | 2.70 |
| Cl12 | 0.91 | 0.650 0.757 0.361 | 0.78 | Zn3 | 2.59 |
| Cl25 | 0.91 | 0.200 0.429 0.407 | 0.77 | Zn1 | 2.57 |
| Cl20 | 0.91 | 0.125 0.814 0.491 | 0.80 | Zn2 | 2.66 |
| Cl31 | 0.91 | 0.475 0.443 0.481 | 0.77 | Zn3 | 2.65 |
| Cl6 | 0.91 | 0.750 0.500 0.111 | 0.79 | Cl11 | 2.87 |
| Cl19 | 0.91 | 0.775 0.714 0.602 | 0.80 | Zn3 | 2.75 |
| Cl29 | 0.91 | 0.400 0.300 0.852 | 0.78 | Cl27 | 2.78 |
| Cl2 | 0.91 | 0.850 0.857 0.722 | 0.77 | Bi1 | 2.98 |
| Cl11 | 0.91 | 0.025 0.571 0.046 | 0.78 | Cl6 | 2.87 |
| Cl22 | 0.91 | 0.500 0.229 0.083 | 0.79 | Cl14 | 3.00 |
| Cl8 | 0.91 | 0.375 0.957 0.565 | 0.80 | Bi1 | 3.07 |
| Cl33 | 0.91 | 0.725 0.886 0.046 | 0.78 | Cl28 | 2.85 |
| Cl28 | 0.91 | 0.450 0.814 0.111 | 0.80 | Cl33 | 2.88 |
| Cl27 | 0.91 | 0.125 0.286 0.796 | 0.74 | Cl29 | 2.87 |
| Cl15 | 0.91 | 0.975 0.414 0.907 | 0.81 | Cl16 | 2.82 |
| Cl32 | 0.91 | 0.375 0.743 0.315 | 0.74 | Zn2 | 2.64 |
| Cl17 | 0.91 | 0.100 0.157 0.111 | 0.76 | Cl22 | 2.92 |
| Cl5 | 0.91 | 0.450 0.971 0.787 | 0.79 | Cl24 | 2.99 |
| Cl3 | 0.91 | 0.400 0.057 0.389 | 0.78 | Bi2 | 2.74 |
| Cl24 | 0.91 | 0.575 0.214 0.648 | 0.76 | Bi1 | 3.02 |
| Cl1 | 0.91 | 0.150 0.329 0.176 | 0.79 | Cl17 | 3.07 |
| Cl21 | 0.91 | 0.950 0.986 0.343 | 0.75 | Bi4 | 2.99 |
| Cl16 | 0.90 | 0.825 0.600 0.787 | 0.76 | Cl18 | 2.98 |
| Cl14 | 0.90 | 0.500 0.943 0.250 | 0.80 | Bi4 | 2.91 |
| Cl30 | 0.90 | 0.175 0.371 0.611 | 0.76 | Zn1 | 2.84 |
| Cl18 | 0.90 | 0.075 0.629 0.870 | 0.80 | Cl16 | 2.93 |
| Cl13 | 0.90 | 0.175 0.514 0.731 | 0.80 | Cl16 | 3.07 |
| Cl10 | 0.90 | 0.700 0.443 0.287 | 0.78 | Cl23 | 2.89 |
| Cl23 | 0.90 | 0.800 0.671 0.176 | 0.79 | Bi6 | 2.99 |
| Cl4 | 0.90 | 0.650 0.729 0.991 | 0.79 | Cl28 | 2.89 |
| Cl7 | 0.90 | 0.750 0.957 0.870 | 0.77 | Cl4 | 2.98 |
| Cl26 | 0.90 | 0.325 0.043 0.991 | 0.78 | Cl28 | 2.93 |

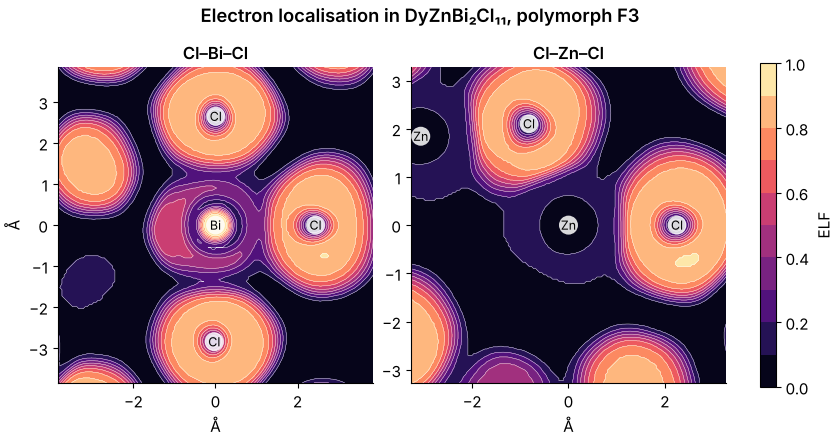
Ordering F3-1 (P1). The electron localisation function of the valence electrons in planes through Cl–Bi–Cl and Cl–Zn–Cl. Atoms within 0.35 Å of a plane are labelled, and values inside their cores mean nothing. Any specks or ragged edges where the density is low are numerical noise.

VASP averages an electron's electrostatic energy in the smooth density over a small sphere round each nucleus. Between atoms of one element, a lower energy tends to bind the core electrons more tightly. It isn't a core level, which also feels exchange and correlation, and the true shape of the atom's own shells inside its sphere. So calculated core levels can split by more or less. These are VASP's values in eV, with the atoms in order of atomic number.

```
 average (electrostatic) potential at core
       1-151.2421       2-151.6046       3-150.8003       4-151.1443       5-151.2130
       6-151.4946       7-150.9328       8-151.2283       9-151.5249      10-150.9708
      11-151.6490      12-151.5587      13-151.1419      14-151.2388      15-151.3896
      16-151.4224      17-151.0986      18-151.1366      19-151.5952      20-151.5890
      21-151.0463      22-151.0135      23-151.0866      24-151.4246      25-151.6312
      26-150.9866      27-151.2994      28-151.2642      29-151.6953      30-151.5902
      31-151.6474      32-151.5070      33-151.5001      34 -71.5626      35 -71.6013
      36 -71.5800      37 -40.6706      38 -40.6485      39 -40.6612      40 -65.8049
      41 -65.1553      42 -65.6079      43 -65.4001      44 -65.6438      45 -65.5573
```

| Site | Energy at the core (eV) | Below the element's mean (eV) | Madelung potential of the Bader charges (V) | Of the nominal charges (V) |
| --- | --- | --- | --- | --- |
| Dy1 | -40.671 | +0.01 | -13.96 | -20.66 |
| Dy2 | -40.648 | -0.01 | -13.97 | -20.80 |
| Dy3 | -40.661 | 0.00 | -14.03 | -21.06 |
| Zn1 | -71.563 | -0.02 | -9.95 | -16.93 |
| Zn2 | -71.601 | +0.02 | -9.88 | -16.75 |
| Zn3 | -71.580 | 0.00 | -9.78 | -16.66 |
| Bi1 | -65.805 | +0.28 | -11.95 | -20.39 |
| Bi2 | -65.155 | -0.37 | -12.75 | -22.29 |
| Bi3 | -65.608 | +0.08 | -11.83 | -20.08 |
| Bi4 | -65.400 | -0.13 | -12.32 | -20.80 |
| Bi5 | -65.644 | +0.12 | -11.41 | -19.02 |
| Bi6 | -65.557 | +0.03 | -12.25 | -20.37 |
| Cl1 | -151.242 | -0.08 | +4.71 | +8.41 |
| Cl2 | -151.605 | +0.28 | +5.63 | +8.80 |
| Cl3 | -150.800 | -0.52 | +2.22 | +4.46 |
| Cl4 | -151.144 | -0.18 | +6.01 | +9.42 |
| Cl5 | -151.213 | -0.11 | +7.06 | +10.32 |
| Cl6 | -151.495 | +0.17 | +5.54 | +9.92 |
| Cl7 | -150.933 | -0.39 | +6.94 | +9.83 |
| Cl8 | -151.228 | -0.09 | +5.07 | +7.63 |
| Cl9 | -151.525 | +0.20 | +4.15 | +7.34 |
| Cl10 | -150.971 | -0.35 | +4.64 | +8.12 |
| Cl11 | -151.649 | +0.33 | +6.73 | +10.92 |
| Cl12 | -151.559 | +0.24 | +5.17 | +9.31 |
| Cl13 | -151.142 | -0.18 | +6.39 | +10.16 |
| Cl14 | -151.239 | -0.08 | +4.58 | +8.22 |
| Cl15 | -151.390 | +0.07 | +5.68 | +9.17 |
| Cl16 | -151.422 | +0.10 | +6.85 | +10.91 |
| Cl17 | -151.099 | -0.22 | +5.43 | +8.87 |
| Cl18 | -151.137 | -0.19 | +7.35 | +10.73 |
| Cl19 | -151.595 | +0.27 | +6.88 | +10.96 |
| Cl20 | -151.589 | +0.27 | +5.09 | +9.00 |
| Cl21 | -151.046 | -0.28 | +4.20 | +7.26 |
| Cl22 | -151.013 | -0.31 | +5.76 | +8.96 |
| Cl23 | -151.087 | -0.24 | +5.12 | +9.09 |
| Cl24 | -151.425 | +0.10 | +5.62 | +9.90 |
| Cl25 | -151.631 | +0.31 | +5.77 | +10.25 |
| Cl26 | -150.987 | -0.34 | +6.50 | +9.04 |
| Cl27 | -151.299 | -0.02 | +6.36 | +10.44 |
| Cl28 | -151.264 | -0.06 | +6.36 | +10.34 |
| Cl29 | -151.695 | +0.37 | +6.61 | +10.89 |
| Cl30 | -151.590 | +0.27 | +6.70 | +11.61 |
| Cl31 | -151.647 | +0.32 | +6.35 | +11.24 |
| Cl32 | -151.507 | +0.18 | +5.88 | +10.27 |
| Cl33 | -151.500 | +0.18 | +7.16 | +10.67 |

The Madelung potentials are Ewald sums over point charges at the other nuclei. A higher one binds electrons more tightly, but it leaves out the atom's own charge and the shapes of its neighbours, so it need not follow small shifts. Their energy, E = ½ Σ qV, is -4.05 eV per atom with the Bader charges and -10.77 with the nominal ones.

### Means over the orderings

The weights are scaled to add to one: 0.678 and 0.322. The spread is the weighted standard deviation.

| Element | Bader charge (e) | Spread between orderings (e) | Volume (Å³) |
| --- | --- | --- | --- |
| Dy | +2.056 | 0.002 | 15.09 |
| Zn | +1.157 | 0.000 | 12.54 |
| Bi | +1.750 | 0.003 | 20.29 |
| Cl | -0.610 | 0.000 | 29.63 |

| Pair | Distance (Å) | Least density (e/Å³) | Orderings that have it |
| --- | --- | --- | --- |
| Zn–Cl | 2.272 | 0.498 | F3-18 (P1) and F3-1 (P1) |
| Bi–Cl | 2.794 | 0.305 | F3-18 (P1) and F3-1 (P1) |
| Dy–Cl | 2.749 | 0.282 | F3-18 (P1) and F3-1 (P1) |
| Dy–Bi | 3.752 | 0.077 | F3-18 (P1) and F3-1 (P1) |

## Elastic constants of DyZnBi2Cl11, polymorph F3

The elastic tensor says how hard the crystal is to deform in each way, and so whether it is mechanically stable, how stiff a polycrystal or a film of it would be, and how fast sound travels in it. It is found here by straining the cell a little, relaxing the atoms and reading the stress.

This polymorph has several orderings, and the values are for one of them: F3-18, 45 atoms in P1, standing for 66% of the weight at 300 K.

### The set-up

The calculations are in VASP, with the projector augmented-wave method, plane waves up to 600 eV and r²SCAN+rVV10. The cell has 45 atoms, and its k-mesh is 3×2×1, centred on Γ. There is no spin polarisation or spin–orbit coupling. The 4f electrons of Dy are frozen in the core, as in the trivalent ion, so any moment of theirs, its coupling to strain and any change of valence are left out. Every distorted cell keeps that mesh and the same Fourier grids, of which the finer is 128×240×360, so that the errors of the grids cancel between cells. VASP calculates one fixed geometry at a time, which is called a point, and a quasi-Newton optimiser outside it moves the atoms between points, with a first guess at the curvatures that it corrects as it goes. The first point of a run starts from rough orbitals in PBE.

These settings move the minimum a little, so the cell was relaxed again, from where an earlier relaxation had ended, and then the atoms alone. The points' volumes were 1182.93, 1206.73, 1178.70, 1178.70, 1178.70, 1178.70, 1178.70, 1178.70, 1178.70, 1178.70, 1178.70, 1178.70 and 1178.70 Å³. The second is a deliberate change, which tests the stress against the energy. A soft crystal's stress depends strongly on where its atoms sit, so the limit on forces is 3 meV/Å, or 6 after eight points. VASP's input for the last of these points was:

```
ENCUT = 600
PREC = Normal
LASPH = True
GGA_COMPAT = False
LMAXMIX = 6
LREAL = False
ISIF = 2
ALGO = Normal
EDIFF = 2.25e-06
NELM = 100
NELMIN = 14
NBANDS = 239
ISMEAR = 0
SIGMA = 0.03
NGXF = 128
NGYF = 240
NGZF = 360
NGX = 40
NGY = 72
NGZ = 120
AMIX = 0.4
AMIX_MAG = 0.6
BMIX_MAG = 0.3
AMIN = 0.1
METAGGA = R2SCAN
LUSE_VDW = True
IVDW_NL = 2
BPARAM = 11.95
CPARAM = 0.0093
```

At the first point the electrons settled in these cycles, whose columns are the step, the energy in eV, its change, the change of the band energy, the number of evaluations, and the residuals of the orbitals and of the density:

```
DAV:   1    -0.730210675759E+03   -0.73021E+03   -0.87061E+00  2656   0.185E+01    0.461E+00
DAV:   2    -0.730172792180E+03    0.37884E-01   -0.10202E+00  3040   0.129E+01    0.288E+00
DAV:   3    -0.730179050589E+03   -0.62584E-02   -0.10523E-01  3280   0.280E+00    0.938E-01
DAV:   4    -0.730180973347E+03   -0.19228E-02   -0.23776E-02  3360   0.125E+00    0.305E-01
DAV:   5    -0.730180989294E+03   -0.15947E-04   -0.38014E-03  3312   0.510E-01    0.202E-01
DAV:   6    -0.730181042858E+03   -0.53564E-04   -0.11208E-03  3440   0.171E-01    0.788E-02
DAV:   7    -0.730181049597E+03   -0.67386E-05   -0.11588E-04  2896   0.108E-01    0.250E-02
DAV:   8    -0.730181044710E+03    0.48871E-05   -0.20636E-05  2432   0.399E-02    0.137E-02
DAV:   9    -0.730181039909E+03    0.48011E-05   -0.14006E-05  2000   0.230E-02    0.453E-03
DAV:  10    -0.730181039037E+03    0.87171E-06   -0.33576E-06  1320   0.244E-02
```

For each point the next listing has VASP's last cycle, its energy in eV and its stress, and then the largest force. The stress is in kbar, in the order xx, yy, zz, xy, yz, zx, and is positive in compression. Below, stresses are multiplied by −0.1, to be in GPa and positive in tension, and are put in the order xx, yy, zz, yz, xz, xy.

```
point 1
DAV:  10    -0.730181039037E+03    0.87171E-06   -0.33576E-06  1320   0.244E-02
   1 F= -.73018104E+03 E0= -.73018104E+03  d E =-.756446E-30
  in kB      -0.58209    -0.58876    -0.62258    -0.05274    -0.01968     0.00677
  largest force 22.3 meV/Å
point 2
DAV:  12    -0.730154968269E+03   -0.10006E-05   -0.29858E-06  1280   0.126E-02
   1 F= -.73015497E+03 E0= -.73015497E+03  d E =-.654047E-21
  in kB      -3.48268    -3.63986    -3.63165     0.01823     0.02326     0.06532
  largest force 20.8 meV/Å
point 3
DAV:  12    -0.730181120054E+03   -0.30063E-06   -0.81384E-06  1568   0.145E-02
   1 F= -.73018112E+03 E0= -.73018112E+03  d E =-.692914E-58
  in kB      -0.23856    -0.23319    -0.23589     0.00916     0.00520     0.00055
  largest force 14.1 meV/Å
point 4
DAV:   5    -0.730181122611E+03   -0.20120E-06   -0.79659E-07  1080   0.645E-03
   1 F= -.73018112E+03 E0= -.73018112E+03  d E =-.253098E-56
  in kB      -0.21406    -0.21200    -0.20996     0.01067     0.00646     0.00142
  largest force 13.9 meV/Å
point 5
DAV:   8    -0.730181320605E+03    0.69806E-06   -0.24525E-06  1328   0.122E-02
   1 F= -.73018132E+03 E0= -.73018132E+03  d E =-.314211E-54
  in kB      -0.08864    -0.08911    -0.11902     0.00962    -0.00647     0.00934
  largest force 15.2 meV/Å
point 6
DAV:   7    -0.730181415433E+03   -0.14439E-05   -0.21687E-06  1304   0.141E-02
   1 F= -.73018142E+03 E0= -.73018142E+03  d E =-.162745E-53
  in kB      -0.13412    -0.11736    -0.14245     0.01366    -0.00008     0.01145
  largest force 8.0 meV/Å
point 7
DAV:   8    -0.730181416233E+03   -0.40607E-07   -0.28028E-06  1336   0.966E-03
   1 F= -.73018142E+03 E0= -.73018142E+03  d E =-.424841E-53
  in kB      -0.15773    -0.10342    -0.10189     0.00736     0.00562     0.01954
  largest force 4.4 meV/Å
point 8
DAV:  14    -0.730181369103E+03   -0.45904E-07   -0.18736E-07  1056   0.472E-03
   1 F= -.73018137E+03 E0= -.73018137E+03  d E =-.115286E-52
  in kB      -0.12431    -0.07796    -0.03375    -0.00409    -0.00574     0.03160
  largest force 6.0 meV/Å
point 9
DAV:  14    -0.730181427901E+03   -0.20755E-06   -0.66996E-07  1056   0.677E-03
   1 F= -.73018143E+03 E0= -.73018143E+03  d E =-.260377E-52
  in kB      -0.16774    -0.13299    -0.11259     0.00309    -0.00256     0.02176
  largest force 4.7 meV/Å
point 10
DAV:  14    -0.730181419846E+03   -0.56592E-07   -0.22765E-07  1056   0.874E-03
   1 F= -.73018142E+03 E0= -.73018142E+03  d E =-.563353E-52
  in kB      -0.13481    -0.11099    -0.10218     0.01366    -0.02342     0.02989
  largest force 5.4 meV/Å
point 11
DAV:  14    -0.730181434602E+03   -0.50844E-07   -0.96880E-08  1056   0.331E-03
   1 F= -.73018143E+03 E0= -.73018143E+03  d E =-.481350E-52
  in kB      -0.13098    -0.10545    -0.08341     0.00790     0.00063     0.02208
  largest force 3.1 meV/Å
point 12
DAV:  14    -0.730181441317E+03   -0.45155E-07   -0.29926E-07  1032   0.350E-03
   1 F= -.73018144E+03 E0= -.73018144E+03  d E =-.460534E-52
  in kB      -0.15073    -0.13134    -0.10758     0.00952    -0.02425     0.02509
  largest force 1.7 meV/Å
point 13
DAV:  14    -0.730181441456E+03   -0.38322E-07   -0.73685E-09   984   0.156E-03
   1 F= -.73018144E+03 E0= -.73018144E+03  d E =-.464958E-52
  in kB      -0.15288    -0.13389    -0.11053     0.00930    -0.02443     0.02518
  largest force 1.3 meV/Å
```

The last point's cell, and its atoms' positions in Å and forces in eV/Å, follow. The atoms are in the order 33 Cl, 3 Zn, 3 Dy and 6 Bi.

```
  volume of cell :     1178.70
      direct lattice vectors                 reciprocal lattice vectors
     6.271286424 -0.003644322 -0.002895834     0.159432322 -0.036765913 -0.006995315
     2.508718998 10.879418350 -0.002981496     0.000042879  0.091900544 -0.022794831
     1.745590478  4.283315274 17.272067082     0.000026738  0.000009700  0.057891842

 POSITION                                       TOTAL-FORCE (eV/Angst)
 -----------------------------------------------------------------------------------
      2.30655      4.58414      3.69389         0.000083     -0.000537      0.000088
      9.29909     12.39920     11.92064        -0.000243     -0.000354     -0.000060
      3.65153      2.89736      6.67248         0.000229     -0.000250      0.001006
      7.25461     11.94113     16.47303         0.000345      0.000095     -0.000145
      6.00845     13.49797     13.71753        -0.000069      0.000091     -0.000223
      5.47841      5.56051      1.91582         0.000328     -0.000217     -0.000061
      9.31965     14.41065     14.91521         0.000299     -0.000009     -0.000166
      5.99724     13.11283     10.46639        -0.000377     -0.000186     -0.000496
      7.03016      3.75169      9.09543        -0.001116     -0.000175     -0.000199
      5.30494      5.77947      5.26093        -0.000194     -0.000404      0.000402
      2.42033      6.66695      0.79219         0.000097     -0.000103     -0.000114
      6.95235     10.02631      6.84706        -0.000481     -0.000151     -0.000076
      4.21809      8.96311     12.03899        -0.000177      0.000092     -0.000179
      6.23425     11.64772      3.64081         0.000081     -0.000106      0.000067
      8.58563      8.29253     16.47317         0.000423     -0.000092     -0.000075
      7.32085      9.91282     13.73229         0.000063     -0.000187     -0.000349
      6.75446      1.88949      1.88287         0.000246     -0.000052      0.000199
      4.25049     10.94216     14.85551         0.000080      0.000114     -0.000152
      7.05174      9.94436     10.47856        -0.000193      0.000656     -0.000574
      3.72463     10.19022      8.63530        -0.000334      0.001096     -0.000630
      6.69688      1.58309      5.22397         0.000145      0.000012      0.000523
      3.70088      2.90570      0.75402         0.000473      0.000132     -0.000029
      7.47107      8.26002      3.68312         0.000047     -0.000297     -0.000273
      5.50269      5.12362     11.94390        -0.000374     -0.000009      0.000108
      2.33574      6.71769      6.91909        -0.000390      0.000110     -0.000360
      3.56984      4.57769     16.44903         0.000186      0.000016     -0.000099
      2.24556      6.19833     13.74048        -0.000042      0.000137      0.000020
      4.25206      9.24232      1.91493         0.000173      0.000062     -0.000002
      5.43054      7.20400     14.80721         0.000363      0.000415      0.000095
      2.36539      6.46747     10.49692        -0.000338     -0.000092      0.000581
      5.44056      7.09426      8.80492        -0.000200     -0.000059      0.000157
      4.01811      9.27297      5.18380        -0.000291     -0.000315     -0.000111
      7.54762     10.09361      0.81284         0.000292      0.000213      0.000155
      7.38677      5.93277      8.65279         0.000731      0.000751      0.000773
      2.67521      8.97631      7.01797         0.000176     -0.000037      0.000276
      5.81254      9.34242      8.67710        -0.000402     -0.000286      0.000037
      4.85498     13.09897     16.37789         0.000034      0.000030     -0.000094
      5.46753     11.26549     12.36629        -0.000006     -0.000038     -0.000011
      8.68164     10.62547      3.32686         0.000045      0.000029      0.000011
      1.69920      3.85212     11.67599        -0.000244     -0.000218      0.000143
      4.64612      3.19819      4.47052         0.000217      0.000003      0.000321
      6.20600      9.45156     16.73007        -0.000022     -0.000272     -0.000389
      7.45820      5.77927     16.62860         0.000223      0.000564      0.000340
      6.59074      7.52133     12.50526         0.000202     -0.000151     -0.000253
      3.59157      6.87147      3.37741        -0.000089     -0.000019     -0.000181
 -----------------------------------------------------------------------------------
    total drift:                                0.016251     -0.005450      0.007297
```

This is the unstrained structure of polymorph F3. Reduced by its symmetry, with the conventional cell in Å and degrees and one atom of each site, it is:

```
P1; a 6.271, b 11.165, c 17.881, α 75.2, β 84.4, γ 77.0
Dy 0.178 0.831 0.948
Dy 0.371 0.754 0.716
Dy 0.970 0.901 0.193
Zn 0.899 0.348 0.501
Zn 0.047 0.665 0.406
Zn 0.523 0.661 0.503
Bi 0.048 0.088 0.676
Bi 0.592 0.192 0.259
Bi 0.525 0.488 0.969
Bi 0.860 0.152 0.963
Bi 0.687 0.406 0.724
Bi 0.296 0.555 0.196
Cl 0.173 0.337 0.214
Cl 0.943 0.868 0.690
Cl 0.429 0.114 0.386
Cl 0.602 0.722 0.954
Cl 0.366 0.928 0.794
Cl 0.656 0.468 0.111
Cl 0.852 0.985 0.864
Cl 0.401 0.967 0.606
Cl 0.919 0.138 0.527
Cl 0.596 0.411 0.305
Cl 0.135 0.595 0.046
Cl 0.692 0.766 0.397
Cl 0.259 0.549 0.697
Cl 0.540 0.988 0.211
Cl 0.949 0.387 0.954
Cl 0.707 0.598 0.795
Cl 0.994 0.131 0.109
Cl 0.171 0.667 0.860
Cl 0.685 0.675 0.607
Cl 0.159 0.740 0.500
Cl 0.973 0.027 0.303
Cl 0.478 0.250 0.044
Cl 0.862 0.675 0.214
Cl 0.605 0.199 0.692
Cl 0.077 0.460 0.401
Cl 0.286 0.046 0.952
Cl 0.034 0.257 0.796
Cl 0.325 0.806 0.111
Cl 0.497 0.325 0.857
Cl 0.066 0.355 0.608
Cl 0.545 0.451 0.510
Cl 0.263 0.734 0.300
Cl 0.827 0.909 0.047
Dy has 7 or 8 Cl at 2.64–3.06 Å; Zn has 4 Cl at 2.25–2.29 Å; Bi has 5 to 8 Cl at 2.43–3.11 Å.
```

Tensors and directions refer to the frame that has x along a and y in the plane of a and b. In it the conventional cell's vectors, in Å, are:

```
a = 6.2713 -0.0036 -0.0029
b = 2.5087 10.8794 -0.0030
c = 1.7456 4.2833 17.2721
```

### The strained cells

Hooke's law in Voigt's notation is σ = C ε, where the indices 1 to 6 stand for xx, yy, zz, yz, xz and xy, and a shear is the engineering strain, twice the tensor's entry. The symmetry of this cell leaves 21 independent constants. Each strain gives six stresses, and 6 strains fix them all. Each is taken with both signs, and half the difference of the two stresses is used, which cancels the stress at rest and the term of second order. In each run the first point has the atoms carried along by the strain, and the later ones relax them at a fixed cell. The last geometry is calculated again, from its own orbitals, since the stress settles later than the energy. The forces' change between such repeats is their noise, and can take them a little over the limit.

Strain 1 is ε₁ = 1%.

```
point 1
DAV:  10    -0.730151518320E+03   -0.16895E-06   -0.16035E-05  1848   0.196E-02
   1 F= -.73015152E+03 E0= -.73015152E+03  d E =-.207606E-54
  in kB      -8.50688    -3.99436    -2.96766     1.30235    -0.06063    -0.00047
  largest force 147.0 meV/Å
point 2
DAV:  11    -0.730174472073E+03   -0.66285E-06   -0.17478E-06  1176   0.128E-02
   1 F= -.73017447E+03 E0= -.73017447E+03  d E =-.195782E-32
  in kB      -2.13632    -1.26583    -0.69414     0.04256     0.03539     0.03871
  largest force 12.7 meV/Å
point 3
DAV:   8    -0.730174550298E+03    0.82119E-06   -0.15462E-06  1240   0.990E-03
   1 F= -.73017455E+03 E0= -.73017455E+03  d E =-.638078E-22
  in kB      -2.43087    -1.42878    -0.81562     0.12604     0.02246     0.04193
  largest force 10.5 meV/Å
point 4
DAV:   8    -0.730174530489E+03    0.21255E-06   -0.19608E-06  1208   0.998E-03
   1 F= -.73017453E+03 E0= -.73017453E+03  d E =-.459363E-56
  in kB      -2.54099    -1.41862    -0.81890     0.18620     0.02474     0.03955
  largest force 3.5 meV/Å
point 5
DAV:  14    -0.730174460219E+03   -0.71188E-07   -0.60068E-07  1056   0.393E-03
   1 F= -.73017446E+03 E0= -.73017446E+03  d E =-.379245E-53
  in kB      -2.55084    -1.39146    -0.82711     0.21071     0.02933     0.03999
  largest force 6.9 meV/Å
point 6
DAV:  14    -0.730174560102E+03   -0.22738E-06   -0.13261E-06  1056   0.539E-03
   1 F= -.73017456E+03 E0= -.73017456E+03  d E =-.268465E-52
  in kB      -2.49936    -1.41090    -0.84530     0.16328     0.02890     0.03887
  largest force 4.9 meV/Å
point 7
DAV:  14    -0.730174543145E+03   -0.58120E-07   -0.17404E-07  1056   0.450E-03
   1 F= -.73017454E+03 E0= -.73017454E+03  d E =-.248629E-52
  in kB      -2.46373    -1.40499    -0.83400     0.15773     0.03649     0.03687
  largest force 4.1 meV/Å
point 8
DAV:  14    -0.730174557542E+03   -0.35419E-06   -0.24645E-07  1032   0.383E-03
   1 F= -.73017456E+03 E0= -.73017456E+03  d E =-.328178E-52
  in kB      -2.48107    -1.39719    -0.83872     0.15810     0.03256     0.03969
  largest force 2.4 meV/Å
point 9
DAV:  14    -0.730174562793E+03   -0.10652E-06   -0.23055E-07  1032   0.338E-03
   1 F= -.73017456E+03 E0= -.73017456E+03  d E =-.423156E-52
  in kB      -2.47262    -1.39938    -0.83658     0.15905     0.03147     0.03643
  largest force 2.8 meV/Å
point 10
DAV:  14    -0.730174562784E+03   -0.95315E-09   -0.54822E-09  1008   0.635E-04
   1 F= -.73017456E+03 E0= -.73017456E+03  d E =-.432066E-52
  in kB      -2.47852    -1.40529    -0.84191     0.15926     0.03177     0.03657
  largest force 1.7 meV/Å
```

The last point's cell, positions and forces are:

```
  volume of cell :     1190.49
      direct lattice vectors                 reciprocal lattice vectors
     6.333999300 -0.003644300 -0.002895800     0.157853784 -0.036765914 -0.006995315
     2.533806200 10.879418300 -0.002981500     0.000042454  0.091900545 -0.022794831
     1.763046400  4.283315300 17.272067100     0.000026473  0.000009700  0.057891842

 POSITION                                       TOTAL-FORCE (eV/Angst)
 -----------------------------------------------------------------------------------
      2.34053      4.58340      3.68844         0.000432      0.000266      0.000036
      9.41188     12.39707     11.91791        -0.000353     -0.000683      0.000204
      3.68325      2.88530      6.66242         0.000237      0.000192     -0.000085
      7.31353     11.94773     16.47606        -0.000224      0.000125     -0.000153
      6.06244     13.50006     13.72259        -0.000120     -0.000219      0.000133
      5.52337      5.56831      1.91707         0.000056      0.000279     -0.000333
      9.42861     14.40671     14.91399         0.000014     -0.000051     -0.000342
      6.05357     13.12345     10.47688        -0.000595      0.000113      0.000339
      7.11896      3.75464      9.10125        -0.000443     -0.000268      0.000343
      5.33856      5.77747      5.25730         0.000205      0.000329     -0.000186
      2.45717      6.66397      0.78970         0.000069      0.000215     -0.000004
      7.02119     10.01233      6.84807         0.000259     -0.001252     -0.000214
      4.28017      8.95881     12.04324         0.000180     -0.000187     -0.000096
      6.30892     11.63815      3.63598         0.000214      0.000298     -0.000054
      8.65698      8.29990     16.47739        -0.000161      0.000320     -0.000101
      7.38871      9.92218     13.72646        -0.000159     -0.000073     -0.000083
      6.81410      1.88932      1.88117         0.000144      0.000145     -0.000129
      4.30508     10.94058     14.85588        -0.000071     -0.000143     -0.000007
      7.10074      9.95150     10.46768         0.000033      0.000329      0.000045
      3.76254     10.17060      8.63825         0.000213     -0.000983     -0.000038
      6.74395      1.58857      5.21780         0.000226      0.000075     -0.000146
      3.75103      2.90367      0.75145         0.000101      0.000113     -0.000184
      7.56073      8.25224      3.68083         0.000192      0.000093     -0.000239
      5.57965      5.12303     11.94644        -0.000314      0.000025      0.000386
      2.35856      6.71630      6.92530         0.001245     -0.001071      0.000465
      3.59075      4.58533     16.44958        -0.000094      0.000131     -0.000282
      2.25933      6.21085     13.74694        -0.000120      0.000269      0.000109
      4.28260      9.24870      1.91804         0.000032      0.000267     -0.000151
      5.49664      7.20270     14.80710        -0.000121      0.000151     -0.000053
      2.38291      6.47555     10.50289        -0.000204     -0.000732      0.000147
      5.50753      7.08307      8.80291         0.000674     -0.000543      0.000664
      4.03831      9.28039      5.18775        -0.000046      0.000211     -0.000077
      7.63485     10.08910      0.80872         0.000097      0.000083     -0.000243
      7.46612      5.93950      8.65910        -0.001398      0.000632      0.000006
      2.69094      8.97699      7.02002        -0.000053      0.000279      0.000419
      5.85815      9.33486      8.66883        -0.000043      0.000635     -0.000282
      4.91027     13.10044     16.37629         0.000108     -0.000060     -0.000041
      5.52162     11.26609     12.36762        -0.000047     -0.000054      0.000052
      8.76058     10.62311      3.32401         0.000092      0.000057      0.000021
      1.71668      3.85292     11.68163        -0.000715     -0.000030      0.000209
      4.68280      3.19288      4.46422         0.000475      0.000216      0.000087
      6.27476      9.45372     16.73377        -0.000019      0.000195     -0.000162
      7.53943      5.78090     16.62636        -0.000045      0.000147      0.000159
      6.65845      7.52352     12.50812        -0.000368     -0.000004     -0.000095
      3.62208      6.87083      3.37568         0.000413      0.000162     -0.000046
 -----------------------------------------------------------------------------------
    total drift:                                0.009764     -0.004846     -0.010218
```

Strain 1 reversed is ε₁ = −1%.

```
point 1
DAV:  10    -0.730147639736E+03    0.13476E-05   -0.12052E-05  1912   0.146E-02
   1 F= -.73014764E+03 E0= -.73014764E+03  d E =-.279640E-40
  in kB       8.76603     3.96902     2.92936    -1.51901     0.01179     0.04962
  largest force 158.4 meV/Å
point 2
DAV:  10    -0.730169766304E+03    0.47639E-06   -0.56188E-06  1440   0.122E-02
   1 F= -.73016977E+03 E0= -.73016977E+03  d E =-.493805E-54
  in kB       2.53639     1.18428     0.58977    -0.15659    -0.02533    -0.03434
  largest force 9.2 meV/Å
point 3
DAV:   7    -0.730169858216E+03   -0.19239E-05   -0.10146E-05  1632   0.154E-02
   1 F= -.73016986E+03 E0= -.73016986E+03  d E =-.487880E-53
  in kB       2.44279     1.15352     0.54619    -0.13401    -0.03089    -0.02597
  largest force 3.8 meV/Å
point 4
DAV:   8    -0.730169812048E+03    0.91270E-07   -0.38980E-06  1360   0.103E-02
   1 F= -.73016981E+03 E0= -.73016981E+03  d E =-.515450E-52
  in kB       2.43202     1.14415     0.56703    -0.14235    -0.07563    -0.02217
  largest force 5.2 meV/Å
point 5
DAV:  14    -0.730169023866E+03   -0.98946E-07   -0.15651E-05  2016   0.110E-02
   1 F= -.73016902E+03 E0= -.73016902E+03  d E =-.336351E-50
  in kB       2.46158     1.12864     0.64618    -0.14858    -0.25695    -0.00873
  largest force 16.9 meV/Å
point 6
DAV:  14    -0.730169775988E+03   -0.16924E-06   -0.63174E-07  1056   0.860E-03
   1 F= -.73016978E+03 E0= -.73016978E+03  d E =-.409886E-51
  in kB       2.57442     1.24390     0.69387    -0.14216    -0.12653    -0.02440
  largest force 5.2 meV/Å
point 7
DAV:  14    -0.730169817118E+03   -0.24163E-07   -0.28809E-07  1056   0.364E-03
   1 F= -.73016982E+03 E0= -.73016982E+03  d E =-.462385E-51
  in kB       2.48949     1.15229     0.60941    -0.14603    -0.12577    -0.02283
  largest force 3.0 meV/Å
point 8
DAV:  14    -0.730169836046E+03   -0.34481E-07   -0.34638E-07  1056   0.425E-03
   1 F= -.73016984E+03 E0= -.73016984E+03  d E =-.392158E-51
  in kB       2.49834     1.15992     0.59160    -0.15138    -0.08568    -0.03124
  largest force 3.2 meV/Å
point 9
DAV:  14    -0.730169836719E+03   -0.77292E-07   -0.31871E-07  1032   0.330E-03
   1 F= -.73016984E+03 E0= -.73016984E+03  d E =-.358988E-51
  in kB       2.48495     1.15037     0.57580    -0.14736    -0.11018    -0.02322
  largest force 4.0 meV/Å
point 10
DAV:  14    -0.730169836768E+03    0.51223E-08   -0.78369E-09  1008   0.125E-03
   1 F= -.73016984E+03 E0= -.73016984E+03  d E =-.360704E-51
  in kB       2.48684     1.15218     0.57747    -0.14757    -0.11043    -0.02321
  largest force 2.1 meV/Å
```

The last point's cell, positions and forces are:

```
  volume of cell :     1166.91
      direct lattice vectors                 reciprocal lattice vectors
     6.208573500 -0.003644300 -0.002895800     0.161042751 -0.036765914 -0.006995315
     2.483631800 10.879418300 -0.002981500     0.000043312  0.091900545 -0.022794831
     1.728134600  4.283315300 17.272067100     0.000027008  0.000009700  0.057891842

 POSITION                                       TOTAL-FORCE (eV/Angst)
 -----------------------------------------------------------------------------------
      2.27758      4.58373      3.70139        -0.000891     -0.001380     -0.000613
      9.18543     12.40170     11.92243         0.000301      0.000263      0.000473
      3.62692      2.90979      6.68626        -0.001606     -0.000268     -0.000155
      7.19740     11.93560     16.46857         0.000442     -0.000377      0.000325
      5.95324     13.49599     13.70855         0.000627      0.000150      0.000396
      5.43692      5.55402      1.91506        -0.000421     -0.000807      0.000485
      9.21238     14.41538     14.91835         0.000578      0.000218      0.000403
      5.93724     13.09689     10.45014         0.000443      0.000763      0.000135
      6.93955      3.74867      9.08291        -0.001163      0.000230      0.000490
      5.27267      5.78239      5.26758        -0.000922     -0.000498     -0.000345
      2.38770      6.67058      0.79558        -0.000231     -0.000403     -0.000065
      6.87646     10.04384      6.85095        -0.000650     -0.000073     -0.000583
      4.15464      8.96521     12.03593         0.000474      0.000320      0.000045
      6.16472     11.65739      3.64838        -0.000202     -0.000532     -0.000191
      8.51687      8.28500     16.46798         0.000772      0.000393      0.000412
      7.25204      9.90223     13.73774         0.000550      0.000377     -0.000394
      6.69843      1.89011      1.88637         0.000320     -0.000007      0.000436
      4.19735     10.94369     14.85560         0.000277      0.000166     -0.000077
      6.99841      9.93395     10.48989         0.000099      0.000462     -0.000312
      3.67931     10.21340      8.63411         0.000450      0.001550     -0.001391
      6.65394      1.57723      5.23376        -0.000698     -0.000489      0.000115
      3.65557      2.90858      0.75885         0.000245     -0.000478     -0.000305
      7.38478      8.26830      3.68618        -0.000815      0.000054     -0.000800
      5.42612      5.12173     11.93859         0.000216      0.000287      0.000542
      2.30571      6.72240      6.90946        -0.000463      0.000503     -0.000180
      3.55114      4.56974     16.44832         0.000892     -0.000212      0.000530
      2.23292      6.18287     13.73007         0.000446      0.000688      0.000101
      4.22561      9.23590      1.91443        -0.000026     -0.000674      0.000451
      5.36773      7.20287     14.80904         0.000559      0.000761      0.000120
      2.33849      6.46186     10.48472         0.000293     -0.000206     -0.000257
      5.36355      7.10605      8.80349        -0.000030      0.000283      0.000151
      3.99626      9.26526      5.18436        -0.000347     -0.000817     -0.000448
      7.46518     10.09840      0.81898         0.000438      0.000041     -0.000075
      7.29637      5.92757      8.63908         0.000073     -0.000128      0.000258
      2.65155      8.97915      7.01730         0.000157      0.000134      0.000099
      5.75698      9.35037      8.68888         0.000043     -0.000295      0.000183
      4.80133     13.09764     16.37897        -0.000025     -0.000027      0.000147
      5.41193     11.26321     12.36471         0.000073     -0.000066      0.000068
      8.60775     10.62829      3.33151         0.000176     -0.000002      0.000062
      1.68208      3.85031     11.66274        -0.000059      0.000032      0.000115
      4.61496      3.20344      4.47981         0.000244     -0.000093     -0.000166
      6.14061      9.44959     16.72688        -0.000321     -0.000125      0.000065
      7.37937      5.77726     16.63219        -0.000409     -0.000058      0.000017
      6.52364      7.51686     12.50234         0.000006      0.000062     -0.000014
      3.56399      6.87236      3.38062         0.000082      0.000276     -0.000254
 -----------------------------------------------------------------------------------
    total drift:                                0.000502     -0.006159      0.020039
```

Strain 2 is ε₂ = 1%.

```
point 1
DAV:  10    -0.730142923594E+03    0.10673E-05   -0.16617E-05  2232   0.138E-02
   1 F= -.73014292E+03 E0= -.73014292E+03  d E =-.885326E-58
  in kB      -4.03094   -10.80373    -3.42568    -0.45471     0.06846    -0.04214
  largest force 164.3 meV/Å
point 2
DAV:  13    -0.730164761746E+03   -0.13719E-05   -0.21792E-06  1168   0.138E-02
   1 F= -.73016476E+03 E0= -.73016476E+03  d E =-.567745E-54
  in kB      -1.29646    -4.78381    -1.23999     0.85827     0.35162     0.02940
  largest force 13.5 meV/Å
point 3
DAV:   8    -0.730164949377E+03    0.78551E-06   -0.36474E-06  1480   0.111E-02
   1 F= -.73016495E+03 E0= -.73016495E+03  d E =-.651080E-52
  in kB      -1.32226    -5.00643    -1.25246     0.78529     0.38763     0.02775
  largest force 10.9 meV/Å
point 4
DAV:   8    -0.730164901683E+03    0.16473E-05   -0.12322E-05  1704   0.138E-02
   1 F= -.73016490E+03 E0= -.73016490E+03  d E =-.105606E-50
  in kB      -1.39566    -5.16553    -1.27785     0.73049     0.40470     0.03059
  largest force 5.8 meV/Å
point 5
DAV:  14    -0.730164763555E+03    0.55038E-06   -0.92685E-07  1056   0.212E-02
   1 F= -.73016476E+03 E0= -.73016476E+03  d E =-.419741E-50
  in kB      -1.38135    -5.10488    -1.24567     0.73330     0.41618     0.03394
  largest force 8.0 meV/Å
point 6
DAV:  14    -0.730164950129E+03   -0.68088E-07   -0.83194E-07  1056   0.508E-03
   1 F= -.73016495E+03 E0= -.73016495E+03  d E =-.385583E-50
  in kB      -1.37150    -5.04623    -1.27079     0.76986     0.40557     0.02323
  largest force 2.3 meV/Å
point 7
DAV:  14    -0.730164910370E+03   -0.81353E-06   -0.19613E-06  1096   0.103E-02
   1 F= -.73016491E+03 E0= -.73016491E+03  d E =-.239156E-50
  in kB      -1.32935    -4.96799    -1.22821     0.76447     0.39904     0.03461
  largest force 5.3 meV/Å
point 8
DAV:  14    -0.730164958358E+03   -0.64654E-07   -0.65759E-07  1056   0.657E-03
   1 F= -.73016496E+03 E0= -.73016496E+03  d E =-.329755E-50
  in kB      -1.34760    -5.01986    -1.24970     0.76583     0.40497     0.02977
  largest force 3.9 meV/Å
point 9
DAV:  14    -0.730164994950E+03   -0.13871E-06   -0.32939E-07  1056   0.464E-03
   1 F= -.73016499E+03 E0= -.73016499E+03  d E =-.351664E-50
  in kB      -1.36148    -5.03018    -1.25660     0.75594     0.39653     0.03164
  largest force 3.1 meV/Å
point 10
DAV:  14    -0.730164995179E+03   -0.13824E-08   -0.11154E-08  1032   0.535E-04
   1 F= -.73016500E+03 E0= -.73016500E+03  d E =-.362848E-50
  in kB      -1.36452    -5.03323    -1.25965     0.75590     0.39651     0.03170
  largest force 2.4 meV/Å
```

The last point's cell, positions and forces are:

```
  volume of cell :     1190.49
      direct lattice vectors                 reciprocal lattice vectors
     6.271286400 -0.003680700 -0.002895800     0.159432323 -0.036401895 -0.006995315
     2.508719000 10.988212500 -0.002981500     0.000042878  0.090990638 -0.022794832
     1.745590500  4.326148500 17.272067100     0.000026738  0.000009604  0.057891842

 POSITION                                       TOTAL-FORCE (eV/Angst)
 -----------------------------------------------------------------------------------
      2.30388      4.64186      3.67153         0.000533      0.000127     -0.000283
      9.30088     12.54243     11.92515        -0.000084     -0.000024      0.000086
      3.63178      2.90975      6.63786         0.000489      0.000331      0.000066
      7.25529     12.04811     16.47387        -0.000039     -0.000451     -0.000269
      6.02130     13.61910     13.72566        -0.000045     -0.000440     -0.000471
      5.47460      5.62164      1.91036         0.000136     -0.000096     -0.000307
      9.34001     14.56101     14.90547         0.000046     -0.000160      0.000244
      5.98968     13.24483     10.48088        -0.000464     -0.000131      0.000033
      7.04325      3.82471      9.11182        -0.000289      0.000534      0.000024
      5.28687      5.80254      5.24528        -0.000069     -0.000190      0.000031
      2.42374      6.74031      0.78688         0.000290     -0.000039      0.000089
      6.94640     10.10138      6.84709         0.000090      0.000859      0.000391
      4.22250      9.07269     12.04853         0.000101     -0.000089      0.000338
      6.22865     11.76012      3.62074         0.000479      0.000201     -0.000225
      8.58151      8.36747     16.48508        -0.000024     -0.000260     -0.000206
      7.31308     10.00479     13.73847        -0.000132     -0.000345     -0.000280
      6.75832      1.88109      1.87435         0.000311     -0.000219     -0.000395
      4.24778     11.07267     14.85789         0.000112     -0.000162     -0.000131
      7.04915     10.06348     10.48603        -0.000492     -0.000536      0.000284
      3.72281     10.26627      8.63556        -0.000232      0.000109      0.000411
      6.67610      1.58370      5.20272         0.000230      0.000078     -0.000471
      3.71515      2.94961      0.74925         0.000466      0.000004      0.000132
      7.46616      8.34274      3.67021         0.000529     -0.000241      0.000198
      5.51501      5.19147     11.96216        -0.000106     -0.000175     -0.000100
      2.34140      6.79607      6.93159        -0.000648      0.000736     -0.000092
      3.57314      4.61808     16.44404        -0.000001     -0.000227     -0.000111
      2.23836      6.27773     13.76025        -0.000046     -0.000320     -0.000888
      4.24133      9.32335      1.90508         0.000199     -0.000228     -0.000141
      5.42680      7.28933     14.80918         0.000126     -0.000307      0.000107
      2.37686      6.52750     10.52456        -0.000307     -0.000325      0.000038
      5.45918      7.18044      8.83399        -0.000409      0.000819     -0.000212
      4.00576      9.36244      5.17357        -0.000048     -0.000189      0.000194
      7.54777     10.20010      0.79734         0.000487     -0.000249      0.000026
      7.40219      6.01170      8.67463        -0.002263      0.000475      0.000224
      2.67417      9.05851      7.01292         0.000339      0.001062      0.000495
      5.81691      9.43283      8.69217        -0.000230      0.000115      0.000434
      4.86704     13.23361     16.37829         0.000025     -0.000066     -0.000020
      5.46545     11.38213     12.37639        -0.000271     -0.000228     -0.000057
      8.67058     10.71610      3.31433         0.000252      0.000166     -0.000073
      1.70149      3.88679     11.69417        -0.001046     -0.000942      0.000348
      4.63590      3.21276      4.44236         0.002117      0.001074      0.000333
      6.21210      9.54645     16.72809        -0.000048     -0.000019      0.000098
      7.47053      5.83553     16.62231         0.000286      0.000068     -0.000044
      6.58825      7.60168     12.51325        -0.001071     -0.000293      0.000217
      3.58179      6.93057      3.36776         0.000722      0.000191     -0.000065
 -----------------------------------------------------------------------------------
    total drift:                                0.007083      0.005686      0.004944
```

Strain 2 reversed is ε₂ = −1%.

```
point 1
DAV:  10    -0.730138391002E+03    0.18777E-05   -0.40685E-06  1416   0.289E-02
   1 F= -.73013839E+03 E0= -.73013839E+03  d E =-.526174E-46
  in kB       3.94394    11.36085     3.35928     0.63195    -0.11756     0.09543
  largest force 180.6 meV/Å
point 2
DAV:  12    -0.730160255532E+03   -0.87301E-06   -0.24956E-06  1208   0.155E-02
   1 F= -.73016026E+03 E0= -.73016026E+03  d E =-.936289E-23
  in kB       1.15316     5.07923     1.05159    -0.76335    -0.33432     0.00499
  largest force 23.9 meV/Å
point 3
DAV:   8    -0.730160494418E+03   -0.12940E-05   -0.10072E-05  1808   0.163E-02
   1 F= -.73016049E+03 E0= -.73016049E+03  d E =-.187932E-56
  in kB       1.17653     5.13384     1.03836    -0.79032    -0.32097    -0.03502
  largest force 9.2 meV/Å
point 4
DAV:  11    -0.730159560822E+03   -0.12634E-05   -0.15969E-05  2080   0.178E-02
   1 F= -.73015956E+03 E0= -.73015956E+03  d E =-.612795E-51
  in kB       1.21711     5.12742     0.94820    -0.80816    -0.36510    -0.09320
  largest force 31.4 meV/Å
point 5
DAV:  14    -0.730160543511E+03   -0.25017E-06   -0.77426E-07  1056   0.130E-02
   1 F= -.73016054E+03 E0= -.73016054E+03  d E =-.678259E-50
  in kB       1.26120     5.17745     1.06098    -0.78392    -0.34045    -0.05117
  largest force 4.9 meV/Å
point 6
DAV:  14    -0.730160576334E+03    0.11452E-06   -0.73002E-07  1056   0.619E-03
   1 F= -.73016058E+03 E0= -.73016058E+03  d E =-.173620E-49
  in kB       1.17872     4.99039     0.91812    -0.76202    -0.35925    -0.07660
  largest force 12.9 meV/Å
point 7
DAV:  14    -0.730160615583E+03   -0.22847E-07   -0.23327E-07  1056   0.356E-03
   1 F= -.73016062E+03 E0= -.73016062E+03  d E =-.411248E-49
  in kB       1.14776     4.97886     0.92945    -0.76791    -0.35637    -0.06600
  largest force 3.2 meV/Å
point 8
DAV:  14    -0.730160625262E+03   -0.45220E-06   -0.63034E-07  1040   0.800E-03
   1 F= -.73016063E+03 E0= -.73016063E+03  d E =-.115385E-48
  in kB       1.11874     4.96646     0.93633    -0.77278    -0.36386    -0.05016
  largest force 8.5 meV/Å
point 9
DAV:  14    -0.730160624220E+03   -0.80057E-07   -0.22700E-07  1032   0.491E-03
   1 F= -.73016062E+03 E0= -.73016062E+03  d E =-.776619E-49
  in kB       1.13144     4.95062     0.89939    -0.76494    -0.35903    -0.06499
  largest force 3.8 meV/Å
point 10
DAV:  14    -0.730160624254E+03    0.42419E-08   -0.74661E-09  1008   0.775E-04
   1 F= -.73016062E+03 E0= -.73016062E+03  d E =-.833761E-49
  in kB       1.13155     4.95210     0.90017    -0.76469    -0.35894    -0.06497
  largest force 2.0 meV/Å
```

The last point's cell, positions and forces are:

```
  volume of cell :     1166.91
      direct lattice vectors                 reciprocal lattice vectors
     6.271286400 -0.003607900 -0.002895800     0.159432322 -0.037137287 -0.006995315
     2.508719000 10.770624100 -0.002981500     0.000042879  0.092828833 -0.022794831
     1.745590500  4.240482100 17.272067100     0.000026738  0.000009798  0.057891842

 POSITION                                       TOTAL-FORCE (eV/Angst)
 -----------------------------------------------------------------------------------
      2.31380      4.52307      3.71793        -0.000686      0.000178     -0.000513
      9.29489     12.26012     11.91665         0.000421     -0.000264      0.000018
      3.67381      2.88003      6.71116        -0.000409     -0.000315     -0.000060
      7.25724     11.83381     16.47218         0.000099      0.000057      0.000128
      5.99518     13.37791     13.70700         0.000180     -0.000223      0.000031
      5.48858      5.49875      1.92235         0.000093      0.000092     -0.000159
      9.30183     14.26285     14.92792         0.000235     -0.000211     -0.000380
      5.99936     12.97965     10.44576         0.000110      0.000394      0.000163
      7.00699      3.68104      9.07069         0.000086     -0.000324      0.000858
      5.32610      5.75066      5.28068        -0.000516      0.000086      0.000026
      2.42270      6.59186      0.79941        -0.000125      0.000027     -0.000432
      6.95513      9.94751      6.85039        -0.000346     -0.000297     -0.000533
      4.21229      8.85485     12.02830         0.000484      0.000308     -0.000220
      6.24522     11.53054      3.66363        -0.000258     -0.000254     -0.000409
      8.59466      8.21570     16.46144         0.000101      0.000187     -0.000183
      7.32748      9.82175     13.72721         0.000648      0.000235     -0.000282
      6.75601      1.89575      1.89493        -0.000318      0.000182      0.000103
      4.25362     10.81214     14.85420         0.000559     -0.000108     -0.000169
      7.05369      9.83030     10.47301         0.000273      0.000036     -0.000407
      3.72133     10.12406      8.63341        -0.000232     -0.000130     -0.000859
      6.72174      1.57915      5.25035        -0.000679     -0.000069      0.000288
      3.69180      2.86167      0.76282        -0.000062      0.000237     -0.000148
      7.48116      8.17450      3.69628        -0.000261      0.000118      0.000088
      5.48816      5.05677     11.92500         0.000207      0.000442      0.000300
      2.32393      6.63984      6.90194        -0.000235     -0.000438      0.001626
      3.56992      4.53700     16.45412        -0.000126      0.000019     -0.000010
      2.25553      6.11867     13.71361         0.000135      0.000135      0.000271
      4.26870      9.15954      1.92752        -0.000146      0.000124     -0.000082
      5.43740      7.11795     14.80751         0.000288      0.000298     -0.000023
      2.33606      6.41152     10.45559         0.000921      0.000518      0.001715
      5.40530      7.01746      8.77678         0.000162     -0.000313      0.000292
      4.03291      9.18076      5.19780        -0.000372     -0.000148     -0.000283
      7.55330      9.98500      0.83107         0.000047     -0.000015     -0.000314
      7.34665      5.85812      8.61412        -0.000134      0.000258     -0.000373
      2.67531      8.89431      7.02455         0.000027     -0.000045     -0.000290
      5.80172      9.26162      8.66925         0.000036     -0.000220     -0.000113
      4.84655     12.96364     16.37633         0.000048     -0.000004     -0.000056
      5.46726     11.15065     12.35724         0.000072      0.000076     -0.000010
      8.69897     10.53187      3.34233        -0.000073     -0.000081      0.000008
      1.69408      3.82046     11.64603        -0.000139     -0.000244      0.000166
      4.66002      3.17833      4.50333        -0.000378     -0.000201     -0.000182
      6.20620      9.35511     16.73273         0.000230     -0.000032      0.000123
      7.44906      5.72077     16.63923        -0.000155     -0.000121      0.000125
      6.59374      7.44079     12.49772         0.000194     -0.000122     -0.000292
      3.60548      6.80828      3.38759        -0.000007      0.000168      0.000454
 -----------------------------------------------------------------------------------
    total drift:                               -0.006031     -0.001310     -0.015605
```

Strain 3 is ε₃ = 1%.

```
point 1
DAV:  10    -0.730149945086E+03    0.13257E-05   -0.17889E-05  2168   0.143E-02
   1 F= -.73014995E+03 E0= -.73014995E+03  d E =-.420402E-56
  in kB      -3.01634    -3.42983    -9.00611     0.08004     0.03601     0.17211
  largest force 230.2 meV/Å
point 2
DAV:  12    -0.730173233882E+03    0.14998E-05   -0.82604E-06  1832   0.160E-02
   1 F= -.73017323E+03 E0= -.73017323E+03  d E =-.535368E-22
  in kB      -0.66378    -1.10692    -2.40985     0.12280     0.06336     0.23768
  largest force 13.0 meV/Å
point 3
DAV:   8    -0.730173460491E+03   -0.40571E-07   -0.15167E-05  1872   0.165E-02
   1 F= -.73017346E+03 E0= -.73017346E+03  d E =-.226965E-55
  in kB      -0.74806    -1.15927    -2.62343     0.10173     0.10602     0.18992
  largest force 9.6 meV/Å
point 4
DAV:  12    -0.730169226806E+03   -0.25335E-07   -0.40771E-06  1336   0.154E-02
   1 F= -.73016923E+03 E0= -.73016923E+03  d E =-.155759E-56
  in kB      -0.71851    -0.88873    -2.95088    -0.01784     0.39998     0.09036
  largest force 42.4 meV/Å
point 5
DAV:  15    -0.730173328883E+03    0.34303E-06   -0.65527E-06  1520   0.153E-02
   1 F= -.73017333E+03 E0= -.73017333E+03  d E =-.100701E-51
  in kB      -0.80531    -1.15098    -2.77215     0.06450     0.17383     0.18968
  largest force 7.4 meV/Å
point 6
DAV:  14    -0.730173426136E+03   -0.25946E-07   -0.38405E-07  1056   0.945E-03
   1 F= -.73017343E+03 E0= -.73017343E+03  d E =-.338520E-51
  in kB      -0.75907    -1.11137    -2.71630     0.06967     0.17009     0.19364
  largest force 4.8 meV/Å
point 7
DAV:  14    -0.730173451912E+03   -0.77373E-07   -0.59052E-07  1056   0.574E-03
   1 F= -.73017345E+03 E0= -.73017345E+03  d E =-.478090E-51
  in kB      -0.77899    -1.15065    -2.68789     0.07241     0.14353     0.21539
  largest force 6.6 meV/Å
point 8
DAV:  14    -0.730173471542E+03   -0.15872E-06   -0.65841E-07  1056   0.505E-03
   1 F= -.73017347E+03 E0= -.73017347E+03  d E =-.454383E-51
  in kB      -0.78165    -1.14528    -2.67631     0.07821     0.16142     0.20616
  largest force 3.8 meV/Å
point 9
DAV:  14    -0.730173491362E+03   -0.12793E-06   -0.22567E-07  1056   0.437E-03
   1 F= -.73017349E+03 E0= -.73017349E+03  d E =-.854033E-51
  in kB      -0.79548    -1.17177    -2.69539     0.07639     0.13313     0.20769
  largest force 2.1 meV/Å
point 10
DAV:  14    -0.730173491611E+03   -0.12064E-07   -0.74499E-09  1008   0.118E-03
   1 F= -.73017349E+03 E0= -.73017349E+03  d E =-.844611E-51
  in kB      -0.80654    -1.18315    -2.70655     0.07610     0.13289     0.20801
  largest force 1.8 meV/Å
```

The last point's cell, positions and forces are:

```
  volume of cell :     1190.49
      direct lattice vectors                 reciprocal lattice vectors
     6.271286400 -0.003644300 -0.002924800     0.159432323 -0.036765914 -0.006926054
     2.508719000 10.879418300 -0.003011300     0.000042878  0.091900545 -0.022569140
     1.745590500  4.283315300 17.444787800     0.000026738  0.000009700  0.057318655

 POSITION                                       TOTAL-FORCE (eV/Angst)
 -----------------------------------------------------------------------------------
      2.30121      4.58436      3.69949         0.000613      0.000422      0.000745
      9.31178     12.41385     12.05986        -0.000365      0.000196      0.000026
      3.64456      2.89442      6.68989         0.000545     -0.000160     -0.000167
      7.24834     11.94154     16.63765        -0.000395     -0.000200     -0.000238
      6.00295     13.50294     13.86849        -0.000610      0.000411      0.000082
      5.47063      5.55658      1.91327        -0.000145     -0.000358     -0.000257
      9.31243     14.41612     15.08698        -0.000949     -0.000384      0.000439
      6.01699     13.12057     10.61004        -0.000023     -0.000007     -0.000271
      7.05740      3.76142      9.22502        -0.000129      0.000075     -0.000152
      5.28533      5.78625      5.27219         0.001009     -0.000150     -0.000012
      2.41870      6.67265      0.78285        -0.000293      0.000086      0.000097
      6.94038     10.00286      6.93137         0.000738     -0.000118     -0.000520
      4.22531      8.97127     12.17770        -0.000518      0.000203     -0.000505
      6.23096     11.64258      3.65943         0.000258      0.000076      0.000143
      8.57871      8.29086     16.63341        -0.000791     -0.000355     -0.000183
      7.33089      9.92279     13.86804        -0.000176      0.000011      0.000042
      6.74537      1.88624      1.88715        -0.000460      0.000092     -0.000039
      4.25630     10.94037     15.00576        -0.000277     -0.000095      0.000130
      7.04068      9.94777     10.59368         0.000080     -0.000159     -0.000200
      3.71963     10.16797      8.71047         0.000473     -0.000257     -0.000028
      6.69025      1.58082      5.23508         0.000304      0.000106      0.000060
      3.69211      2.90215      0.74221        -0.001134     -0.000096     -0.000005
      7.46703      8.25692      3.69877         0.000445     -0.000089      0.000397
      5.51647      5.12840     12.08133        -0.000185     -0.000069     -0.000195
      2.33749      6.70474      7.01732         0.001207     -0.000287      0.000141
      3.56474      4.57165     16.61909        -0.000530      0.000083     -0.000123
      2.25101      6.19508     13.88330        -0.000874     -0.000643     -0.000336
      4.25560      9.24396      1.93735         0.000523      0.000107      0.000113
      5.43958      7.20975     14.95807        -0.000714      0.000100      0.000096
      2.37025      6.48480     10.62655         0.000706      0.000428      0.000378
      5.44692      7.08723      8.90723         0.000753     -0.000384     -0.000603
      3.99333      9.26382      5.22422         0.000610     -0.000030     -0.000175
      7.55133     10.08918      0.81683        -0.000235     -0.000316      0.000789
      7.40435      5.94773      8.77535        -0.000180      0.000691     -0.000367
      2.67492      8.96696      7.07858        -0.000740      0.000871      0.000491
      5.81718      9.33862      8.78385        -0.000864      0.000737      0.000340
      4.84632     13.09530     16.53160         0.000011      0.000098      0.000010
      5.47506     11.27099     12.50725        -0.000093      0.000074     -0.000101
      8.68011     10.62096      3.34090        -0.000067     -0.000022      0.000145
      1.71711      3.86522     11.80196        -0.000006     -0.000016     -0.000208
      4.63580      3.19558      4.48744         0.000111      0.000013      0.000566
      6.20063      9.45174     16.89787         0.001573     -0.000809      0.000412
      7.45313      5.77316     16.80520         0.001149      0.000728     -0.000711
      6.60144      7.52601     12.65619         0.000221     -0.000175      0.000149
      3.59022      6.87260      3.38328        -0.000578     -0.000428     -0.000393
 -----------------------------------------------------------------------------------
    total drift:                                0.004870      0.005166      0.020210
```

Strain 3 reversed is ε₃ = −1%.

```
point 1
DAV:  10    -0.730145020725E+03    0.40840E-06   -0.18326E-05  2008   0.158E-02
   1 F= -.73014502E+03 E0= -.73014502E+03  d E =-.562088E-54
  in kB       2.90204     3.36535     9.46733    -0.05696    -0.08744    -0.12873
  largest force 253.0 meV/Å
point 2
DAV:  14    -0.730168876473E+03   -0.80002E-06   -0.67178E-06  1488   0.150E-02
   1 F= -.73016888E+03 E0= -.73016888E+03  d E =-.699587E-25
  in kB       0.56141     1.11919     2.82211    -0.05387    -0.07377    -0.17428
  largest force 21.0 meV/Å
point 3
DAV:   8    -0.730169205618E+03   -0.65869E-06   -0.10697E-05  1744   0.142E-02
   1 F= -.73016921E+03 E0= -.73016921E+03  d E =-.231039E-20
  in kB       0.56235     1.03174     2.70791    -0.06047    -0.05108    -0.19204
  largest force 9.2 meV/Å
point 4
DAV:   8    -0.730168973322E+03    0.13696E-05   -0.21406E-05  2112   0.188E-02
   1 F= -.73016897E+03 E0= -.73016897E+03  d E =-.901096E-55
  in kB       0.48697     0.88897     2.59393    -0.03933    -0.05183    -0.21749
  largest force 12.3 meV/Å
point 5
DAV:  14    -0.730169233381E+03    0.11677E-06   -0.34462E-07  1056   0.131E-02
   1 F= -.73016923E+03 E0= -.73016923E+03  d E =-.190597E-52
  in kB       0.61950     1.06763     2.77169    -0.05215    -0.05688    -0.20694
  largest force 4.2 meV/Å
point 6
DAV:  14    -0.730169243330E+03   -0.31869E-08   -0.24629E-07  1056   0.441E-03
   1 F= -.73016924E+03 E0= -.73016924E+03  d E =-.829213E-52
  in kB       0.55163     1.00786     2.68863    -0.04679    -0.05798    -0.20925
  largest force 7.9 meV/Å
point 7
DAV:  14    -0.730169245967E+03   -0.10026E-06   -0.27241E-07  1056   0.625E-03
   1 F= -.73016925E+03 E0= -.73016925E+03  d E =-.199803E-51
  in kB       0.52386     0.99034     2.65379    -0.05340    -0.05856    -0.20835
  largest force 4.3 meV/Å
point 8
DAV:  14    -0.730169254434E+03   -0.30070E-06   -0.19050E-07  1056   0.446E-03
   1 F= -.73016925E+03 E0= -.73016925E+03  d E =-.233140E-51
  in kB       0.52045     0.98092     2.66357    -0.04873    -0.06189    -0.20879
  largest force 1.9 meV/Å
point 9
DAV:  14    -0.730169254600E+03   -0.63301E-09   -0.10840E-08  1032   0.788E-04
   1 F= -.73016925E+03 E0= -.73016925E+03  d E =-.248901E-51
  in kB       0.53106     0.99202     2.67453    -0.04877    -0.06177    -0.20862
  largest force 1.6 meV/Å
```

The last point's cell, positions and forces are:

```
  volume of cell :     1166.91
      direct lattice vectors                 reciprocal lattice vectors
     6.271286400 -0.003644300 -0.002866800     0.159432323 -0.036765914 -0.007065975
     2.508719000 10.879418300 -0.002951700     0.000042879  0.091900545 -0.023025082
     1.745590500  4.283315300 17.099346400     0.000026737  0.000009700  0.058476608

 POSITION                                       TOTAL-FORCE (eV/Angst)
 -----------------------------------------------------------------------------------
      2.31496      4.57846      3.68347        -0.000051      0.000189      0.000196
      9.28480     12.38462     11.78397        -0.000139     -0.000437     -0.000070
      3.65774      2.89308      6.64947         0.000249     -0.000162      0.000199
      7.26718     11.94101     16.30756         0.000266     -0.000023     -0.000010
      6.01748     13.49268     13.56563         0.000230     -0.000183     -0.000032
      5.49196      5.56545      1.91939         0.000188      0.000125     -0.000301
      9.33243     14.40735     14.73991         0.000198     -0.000096     -0.000369
      5.97205     13.10775     10.32232        -0.000254     -0.000098     -0.000233
      6.99092      3.74312      8.96773        -0.000432      0.000159      0.000408
      5.32192      5.76798      5.25346        -0.000234      0.000360     -0.000039
      2.42847      6.66090      0.79898         0.000146      0.000011     -0.000133
      6.95831     10.04687      6.76527        -0.000316      0.000076     -0.000095
      4.21168      8.95534     11.90006        -0.000084     -0.000038     -0.000292
      6.24111     11.64951      3.61799         0.000042      0.000167     -0.000331
      8.60025      8.29432     16.31357         0.000316      0.000181      0.000059
      7.31406      9.90455     13.59456        -0.000173     -0.000205      0.000113
      6.77131      1.88922      1.87946         0.000271      0.000040     -0.000314
      4.24894     10.94250     14.70467        -0.000167      0.000054      0.000053
      7.06175      9.94518     10.36244        -0.000037      0.000151      0.000252
      3.72313     10.22656      8.55661        -0.000082     -0.000003      0.000253
      6.70589      1.58093      5.21263        -0.000011      0.000182     -0.000301
      3.71864      2.90884      0.76770         0.000328      0.000160      0.000206
      7.47588      8.25959      3.66121        -0.000043      0.000258      0.000008
      5.48504      5.12177     11.80979        -0.000126     -0.000254      0.000445
      2.32356      6.73083      6.82731         0.000207      0.000316     -0.000143
      3.58219      4.58231     16.27864         0.000164     -0.000011     -0.000167
      2.24531      6.20340     13.59382        -0.000118      0.000309      0.000423
      4.25471      9.23806      1.89698         0.000211      0.000004     -0.000206
      5.42787      7.19969     14.65921        -0.000244     -0.000017      0.000127
      2.34584      6.45164     10.36276         0.000449     -0.001035     -0.000078
      5.41682      7.11082      8.70915         0.000078      0.000405      0.001041
      4.03842      9.27548      5.14831         0.000385      0.000235     -0.000012
      7.55150     10.09618      0.80533         0.000184      0.000135     -0.000119
      7.34370      5.92035      8.52809        -0.001445     -0.000392     -0.000476
      2.66998      8.98492      6.96334         0.000101      0.000102     -0.000047
      5.79771      9.35587      8.57583        -0.000123      0.000121     -0.000129
      4.86953     13.10223     16.21888         0.000149     -0.000018     -0.000013
      5.46021     11.26132     12.22461         0.000052     -0.000025      0.000037
      8.68675     10.62568      3.31282        -0.000075      0.000020      0.000019
      1.67529      3.84098     11.55173         0.000098     -0.000015      0.000029
      4.65973      3.19632      4.45064        -0.000669     -0.000081     -0.000196
      6.21839      9.45178     16.56269         0.000126     -0.000058      0.000256
      7.47129      5.78621     16.45439         0.000314     -0.000169     -0.000049
      6.58217      7.51798     12.35461        -0.000083     -0.000270      0.000049
      3.59403      6.86713      3.37160         0.000153     -0.000168     -0.000018
 -----------------------------------------------------------------------------------
    total drift:                               -0.004236     -0.004920      0.001929
```

Strain 4 is ε₄ = 1.5%.

```
point 1
DAV:  10    -0.730161564047E+03    0.86579E-06   -0.13920E-05  2184   0.140E-02
   1 F= -.73016156E+03 E0= -.73016156E+03  d E =-.389225E-21
  in kB      -0.13310     0.13813     0.11942     0.03579    -3.58813    -0.30155
  largest force 93.5 meV/Å
point 2
DAV:  12    -0.730174802212E+03    0.49479E-06   -0.11773E-05  1808   0.176E-02
   1 F= -.73017480E+03 E0= -.73017480E+03  d E =-.152363E-54
  in kB       0.12224     0.65173     0.21741    -0.08870    -1.21996     0.13083
  largest force 19.0 meV/Å
point 3
DAV:  12    -0.730162343316E+03    0.14573E-06   -0.17403E-05  2088   0.187E-02
   1 F= -.73016234E+03 E0= -.73016234E+03  d E =-.170051E-53
  in kB      -0.02035     0.78370    -0.16912    -0.16696     0.91997    -0.07002
  largest force 51.8 meV/Å
point 4
DAV:  12    -0.730174276442E+03   -0.12271E-05   -0.16186E-05  2136   0.163E-02
   1 F= -.73017428E+03 E0= -.73017428E+03  d E =-.458581E-51
  in kB       0.03017     0.58583     0.01483    -0.11933    -0.63738    -0.00471
  largest force 21.3 meV/Å
point 5
DAV:  15    -0.730175116076E+03    0.41127E-06   -0.20005E-06  1064   0.109E-02
   1 F= -.73017512E+03 E0= -.73017512E+03  d E =-.404945E-50
  in kB      -0.07048     0.42990    -0.06564    -0.10159    -1.08076     0.07149
  largest force 4.4 meV/Å
point 6
DAV:  14    -0.730175159141E+03   -0.37537E-07   -0.27284E-07  1056   0.433E-03
   1 F= -.73017516E+03 E0= -.73017516E+03  d E =-.217768E-50
  in kB       0.01528     0.48823    -0.01715    -0.07693    -1.11515     0.06432
  largest force 12.9 meV/Å
point 7
DAV:  14    -0.730175208183E+03   -0.58368E-07   -0.56006E-07  1056   0.661E-03
   1 F= -.73017521E+03 E0= -.73017521E+03  d E =-.342108E-50
  in kB      -0.06041     0.42577    -0.06748    -0.07709    -1.12631     0.06854
  largest force 5.5 meV/Å
point 8
DAV:  14    -0.730175223843E+03   -0.25073E-07   -0.26492E-07  1056   0.448E-03
   1 F= -.73017522E+03 E0= -.73017522E+03  d E =-.262982E-50
  in kB      -0.05875     0.41667    -0.06440    -0.06882    -1.13415     0.06606
  largest force 3.9 meV/Å
point 9
DAV:  14    -0.730175224611E+03   -0.19126E-06   -0.38714E-07  1032   0.490E-03
   1 F= -.73017522E+03 E0= -.73017522E+03  d E =-.264396E-50
  in kB      -0.09193     0.38126    -0.10330    -0.06762    -1.13879     0.06420
  largest force 2.6 meV/Å
point 10
DAV:  14    -0.730175224612E+03   -0.33397E-08   -0.77519E-09  1032   0.706E-04
   1 F= -.73017522E+03 E0= -.73017522E+03  d E =-.261757E-50
  in kB      -0.07681     0.39638    -0.08862    -0.06753    -1.13882     0.06421
  largest force 1.3 meV/Å
```

The last point's cell, positions and forces are:

```
  volume of cell :     1178.63
      direct lattice vectors                 reciprocal lattice vectors
     6.271286400 -0.003666000 -0.002923100     0.159432323 -0.036715514 -0.006719948
     2.508719000 10.879395900  0.078614100     0.000042878  0.092076685 -0.023485407
     1.745590500  4.412855800 17.304192000     0.000026737 -0.000424513  0.057895026

 POSITION                                       TOTAL-FORCE (eV/Angst)
 -----------------------------------------------------------------------------------
      2.30998      4.57034      3.73879        -0.000065      0.000284      0.000458
      9.28822     12.51558     12.03345        -0.000147     -0.000053     -0.000131
      3.65819      2.85346      6.69833        -0.000067      0.000230      0.000129
      7.26653     12.06076     16.56264        -0.000146     -0.000191      0.000348
      6.01342     13.61703     13.82198        -0.000022     -0.000027      0.000114
      5.48382      5.54107      1.96846        -0.000317     -0.000164      0.000298
      9.33055     14.53550     15.01197         0.000082     -0.000097     -0.000143
      5.98167     13.26491     10.57753        -0.000197     -0.000135      0.000107
      6.98404      3.85793      9.16498         0.000288     -0.000270      0.000044
      5.30134      5.75482      5.32305        -0.000225      0.000529      0.000005
      2.43004      6.65565      0.84818        -0.000321      0.000069      0.000119
      6.95145     10.05621      6.88795         0.000172     -0.000303      0.000339
      4.21168      9.09509     12.10341        -0.000224     -0.000079      0.000020
      6.24869     11.63714      3.71320         0.000119      0.000256      0.000094
      8.59525      8.42211     16.53363        -0.000129      0.000019     -0.000092
      7.32517     10.04079     13.79479        -0.000181      0.000206     -0.000143
      6.77610      1.87445      1.87970         0.000059     -0.000030     -0.000276
      4.25992     11.06039     14.94551        -0.000222     -0.000065     -0.000054
      7.03180     10.08683     10.53054        -0.000416     -0.000345      0.000137
      3.70698     10.28307      8.67073        -0.000027     -0.000218      0.000377
      6.71311      1.56524      5.21868         0.000245      0.000413     -0.000123
      3.71602      2.88784      0.77849        -0.000140      0.000047     -0.000083
      7.48115      8.24425      3.74394        -0.000111      0.000529     -0.000100
      5.48608      5.26354     12.00801        -0.000223     -0.000028     -0.000233
      2.33107      6.75815      6.97802        -0.000285     -0.000180     -0.000225
      3.58204      4.69802     16.47079         0.000046     -0.000134     -0.000270
      2.24920      6.33802     13.78998        -0.000216      0.000103     -0.000092
      4.26301      9.22774      1.97788         0.000048     -0.000102      0.000103
      5.43588      7.33844     14.86727        -0.000036     -0.000046      0.000053
      2.33874      6.58638     10.54493         0.000098     -0.000048      0.000293
      5.41651      7.20395      8.86849        -0.000138     -0.000733     -0.000259
      4.03079      9.26380      5.24356         0.000095      0.000461     -0.000229
      7.55947     10.08298      0.87931         0.000155      0.000110     -0.000194
      7.35061      6.03015      8.70735         0.001292     -0.000082      0.000032
      2.67836      9.01653      7.07970         0.001131      0.000126      0.000023
      5.79935      9.45220      8.73777        -0.000345     -0.000514     -0.000657
      4.86656     13.21909     16.47260        -0.000099      0.000076      0.000052
      5.46456     11.39401     12.44956         0.000012      0.000032      0.000064
      8.69347     10.61125      3.39537        -0.000015     -0.000049     -0.000077
      1.67484      3.97745     11.73833         0.000084      0.000151      0.000124
      4.65199      3.17844      4.50014         0.000040      0.000345     -0.000008
      6.21265      9.57273     16.80981         0.000026     -0.000020      0.000030
      7.47539      5.90710     16.66269         0.000226      0.000022     -0.000108
      6.58607      7.65530     12.55991         0.000058     -0.000148      0.000214
      3.59914      6.85642      3.43572         0.000037      0.000052     -0.000076
 -----------------------------------------------------------------------------------
    total drift:                               -0.005860      0.005963     -0.009783
```

Strain 4 reversed is ε₄ = −1.5%.

```
point 1
DAV:  10    -0.730162102828E+03    0.10941E-05   -0.15218E-05  2056   0.139E-02
   1 F= -.73016210E+03 E0= -.73016210E+03  d E =-.166712E-28
  in kB      -0.03218    -0.15419    -0.07507     0.04032     3.54730     0.35005
  largest force 98.2 meV/Å
point 2
DAV:  12    -0.730174287623E+03   -0.10232E-05   -0.12762E-05  1856   0.156E-02
   1 F= -.73017429E+03 E0= -.73017429E+03  d E =-.638359E-56
  in kB      -0.08726    -0.47875    -0.09413     0.13572     1.24546    -0.10545
  largest force 13.3 meV/Å
point 3
DAV:  12    -0.730172363986E+03   -0.14863E-05   -0.49349E-06  1360   0.142E-02
   1 F= -.73017236E+03 E0= -.73017236E+03  d E =-.165528E-53
  in kB      -0.18382    -0.81385    -0.13154     0.15677     0.33852    -0.00653
  largest force 16.7 meV/Å
point 4
DAV:  12    -0.730174534869E+03   -0.16990E-06   -0.16767E-06  1128   0.107E-02
   1 F= -.73017453E+03 E0= -.73017453E+03  d E =-.113397E-52
  in kB      -0.07511    -0.56434    -0.07376     0.12877     1.03162    -0.06683
  largest force 7.0 meV/Å
point 5
DAV:  14    -0.730174504367E+03   -0.55159E-07   -0.10692E-06  1056   0.105E-02
   1 F= -.73017450E+03 E0= -.73017450E+03  d E =-.727719E-52
  in kB      -0.16130    -0.68563    -0.17436     0.09911     1.04723    -0.04979
  largest force 7.3 meV/Å
point 6
DAV:  14    -0.730174599301E+03   -0.20411E-06   -0.11826E-06  1056   0.766E-03
   1 F= -.73017460E+03 E0= -.73017460E+03  d E =-.655984E-52
  in kB      -0.20775    -0.70421    -0.21843     0.11326     1.09736    -0.06531
  largest force 4.9 meV/Å
point 7
DAV:  14    -0.730174618169E+03   -0.20770E-06   -0.39567E-07  1056   0.448E-03
   1 F= -.73017462E+03 E0= -.73017462E+03  d E =-.149228E-51
  in kB      -0.23922    -0.74915    -0.25827     0.11053     1.11099    -0.06957
  largest force 4.5 meV/Å
point 8
DAV:  14    -0.730174618835E+03   -0.26639E-06   -0.17981E-07  1032   0.367E-03
   1 F= -.73017462E+03 E0= -.73017462E+03  d E =-.123685E-51
  in kB      -0.25101    -0.75652    -0.27969     0.10422     1.11717    -0.06828
  largest force 2.6 meV/Å
point 9
DAV:  14    -0.730174634032E+03    0.92405E-08   -0.14234E-07  1008   0.406E-03
   1 F= -.73017463E+03 E0= -.73017463E+03  d E =-.134832E-51
  in kB      -0.23507    -0.74425    -0.27280     0.10473     1.14283    -0.07634
  largest force 1.3 meV/Å
point 10
DAV:  14    -0.730174634161E+03   -0.21100E-09   -0.92584E-09  1008   0.648E-04
   1 F= -.73017463E+03 E0= -.73017463E+03  d E =-.135108E-51
  in kB      -0.24459    -0.75303    -0.28195     0.10485     1.14319    -0.07638
  largest force 1.1 meV/Å
```

The last point's cell, positions and forces are:

```
  volume of cell :     1178.63
      direct lattice vectors                 reciprocal lattice vectors
     6.271286400 -0.003622600 -0.002868500     0.159432323 -0.036820449 -0.007271468
     2.508719000 10.879440700 -0.084577100     0.000042879  0.091734743 -0.022106821
     1.745590500  4.153774800 17.239942200     0.000026738  0.000443913  0.057895172

 POSITION                                       TOTAL-FORCE (eV/Angst)
 -----------------------------------------------------------------------------------
      2.31013      4.59549      3.64951         0.000362     -0.000554     -0.000176
      9.30802     12.28340     11.81108        -0.000540      0.000130      0.000130
      3.65419      2.94032      6.65130        -0.000037      0.000144      0.000127
      7.24937     11.82293     16.38234         0.000073     -0.000160      0.000006
      6.00537     13.37948     13.60996         0.000116     -0.000014      0.000182
      5.48031      5.58159      1.86372         0.000283     -0.000121      0.000326
      9.31345     14.28751     14.81982        -0.000054     -0.000151      0.000010
      6.00579     12.96032     10.35031        -0.000223      0.000176      0.000133
      7.06180      3.64573      9.02401        -0.000434      0.000449      0.000264
      5.31024      5.80534      5.20219         0.000268     -0.000294     -0.000039
      2.41827      6.67898      0.73569         0.000269     -0.000374     -0.000053
      6.93948      9.98652      6.81031         0.000257     -0.000085     -0.000677
      4.22388      8.83126     11.97442        -0.000175      0.000238      0.000260
      6.22618     11.65913      3.57141         0.000158     -0.000358      0.000176
      8.58406      8.16340     16.41131         0.000232     -0.000062      0.000026
      7.31829      9.78511     13.66766        -0.000143      0.000125     -0.000013
      6.74107      1.90417      1.88757        -0.000032     -0.000067      0.000274
      4.24555     10.82387     14.76632        -0.000077      0.000104      0.000288
      7.06658      9.80392     10.42440        -0.000336      0.000730     -0.000303
      3.72849     10.10018      8.59766        -0.000168      0.000122      0.000300
      6.68746      1.60016      5.23125         0.000207     -0.000953     -0.000071
      3.69480      2.92455      0.73070         0.000178      0.000056      0.000230
      7.46436      8.27526      3.61944         0.000090     -0.000497     -0.000267
      5.51580      4.98429     11.88284        -0.000437      0.000575      0.000050
      2.32956      6.67314      6.85828        -0.000280     -0.000026      0.000363
      3.56479      4.45746     16.42672         0.000112     -0.000139      0.000334
      2.24585      6.05818     13.68475        -0.000020      0.000142      0.000013
      4.24870      9.25721      1.85555         0.000063     -0.000262     -0.000017
      5.43134      7.06990     14.74941        -0.000163      0.000571     -0.000055
      2.37624      6.34924     10.43870        -0.000563      0.000756     -0.000139
      5.44567      6.98633      8.74416        -0.000372      0.000419     -0.000272
      4.00042      9.27874      5.13030         0.000255     -0.000663     -0.000187
      7.54366     10.10535      0.74705         0.000128     -0.000499      0.000005
      7.39956      5.83641      8.58743        -0.000437      0.000571     -0.000343
      2.66004      8.93221      6.95819         0.000206      0.000186     -0.000339
      5.80982      9.23525      8.62339         0.000563     -0.000165     -0.000876
      4.84981     12.97970     16.28132        -0.000043     -0.000041      0.000066
      5.46963     11.13798     12.28263         0.000135      0.000125      0.000128
      8.67564     10.63909      3.25988        -0.000026     -0.000040     -0.000008
      1.71843      3.72774     11.60814        -0.000103      0.000264      0.000169
      4.64723      3.21750      4.44467         0.000341     -0.000376     -0.000537
      6.20796      9.33121     16.64992         0.000250      0.000036     -0.000026
      7.44849      5.65266     16.59665         0.000003     -0.000063      0.000432
      6.59665      7.38682     12.44984        -0.000001      0.000218      0.000203
      3.58843      6.88636      3.31888         0.000111     -0.000173     -0.000095
 -----------------------------------------------------------------------------------
    total drift:                                0.000176     -0.008186      0.009262
```

Strain 5 is ε₅ = 1.5%.

```
point 1
DAV:  10    -0.730159934125E+03    0.53010E-06   -0.57116E-06  1504   0.194E-02
   1 F= -.73015993E+03 E0= -.73015993E+03  d E =-.322788E-34
  in kB      -0.07689    -0.18616     0.22915    -0.00582    -0.35185    -3.92098
  largest force 161.6 meV/Å
point 2
DAV:  12    -0.730174723396E+03    0.66284E-06   -0.37236E-06  1264   0.135E-02
   1 F= -.73017472E+03 E0= -.73017472E+03  d E =-.220191E-54
  in kB       0.03566    -0.04563     0.28792    -0.05059     0.10703    -1.13134
  largest force 17.7 meV/Å
point 3
DAV:   8    -0.730174722248E+03   -0.17942E-06   -0.99619E-06  1832   0.162E-02
   1 F= -.73017472E+03 E0= -.73017472E+03  d E =-.580127E-53
  in kB      -0.08727    -0.11234     0.07207    -0.02665     0.22406    -1.28514
  largest force 14.7 meV/Å
point 4
DAV:   8    -0.730174526402E+03    0.14564E-06   -0.20661E-06  1248   0.108E-02
   1 F= -.73017453E+03 E0= -.73017453E+03  d E =-.437595E-52
  in kB      -0.11447    -0.09506     0.04560    -0.02127     0.31408    -1.32984
  largest force 4.6 meV/Å
point 5
DAV:  14    -0.730174729924E+03   -0.14653E-06   -0.60470E-07  1056   0.117E-02
   1 F= -.73017473E+03 E0= -.73017473E+03  d E =-.136851E-51
  in kB      -0.03948    -0.07730     0.12786    -0.02903     0.22861    -1.28116
  largest force 4.0 meV/Å
point 6
DAV:  14    -0.730174708362E+03    0.68467E-07   -0.24033E-07  1056   0.496E-03
   1 F= -.73017471E+03 E0= -.73017471E+03  d E =-.321150E-51
  in kB      -0.03723    -0.05176     0.15108    -0.02936     0.26451    -1.27059
  largest force 8.7 meV/Å
point 7
DAV:  14    -0.730174763484E+03   -0.70817E-07   -0.35306E-07  1056   0.488E-03
   1 F= -.73017476E+03 E0= -.73017476E+03  d E =-.492940E-51
  in kB      -0.06306    -0.08109     0.14461    -0.02842     0.21585    -1.24045
  largest force 13.3 meV/Å
point 8
DAV:  14    -0.730174780127E+03    0.27474E-07   -0.26507E-07  1056   0.416E-03
   1 F= -.73017478E+03 E0= -.73017478E+03  d E =-.268726E-51
  in kB      -0.05576    -0.09069     0.11794    -0.03702     0.20550    -1.24221
  largest force 7.7 meV/Å
point 9
DAV:  14    -0.730174818877E+03   -0.62646E-07   -0.22235E-07  1032   0.264E-03
   1 F= -.73017482E+03 E0= -.73017482E+03  d E =-.323319E-51
  in kB      -0.05252    -0.08100     0.13190    -0.03507     0.20560    -1.23129
  largest force 2.2 meV/Å
point 10
DAV:  14    -0.730174818877E+03   -0.37107E-09   -0.11347E-08  1008   0.125E-03
   1 F= -.73017482E+03 E0= -.73017482E+03  d E =-.327819E-51
  in kB      -0.05386    -0.08135     0.13031    -0.03537     0.20566    -1.23112
  largest force 1.9 meV/Å
```

The last point's cell, positions and forces are:

```
  volume of cell :     1178.63
      direct lattice vectors                 reciprocal lattice vectors
     6.271264700 -0.003644300  0.044138800     0.159493759 -0.036765913 -0.008191518
     2.508696600 10.879418300  0.015833900     0.000213852  0.091900545 -0.022796435
     1.875131000  4.283315300 17.285159000    -0.000407474  0.000009700  0.057894898

 POSITION                                       TOTAL-FORCE (eV/Angst)
 -----------------------------------------------------------------------------------
      2.32911      4.59030      3.72590        -0.000448      0.000803     -0.000376
      9.39355     12.39253     12.00788        -0.000012     -0.000432     -0.000009
      3.67809      2.90709      6.70368        -0.000754      0.000332     -0.000595
      7.38099     11.93997     16.50688         0.000135      0.000148     -0.000190
      6.11907     13.49099     13.75341         0.000071      0.000044      0.000003
      5.49143      5.56408      1.94037        -0.000015      0.000903     -0.000387
      9.43961     14.41060     14.99323         0.000017      0.000042      0.000140
      6.08814     13.10772     10.50486         0.000412     -0.000839     -0.000328
      7.11323      3.74429      9.16422         0.000371     -0.000308      0.000012
      5.33637      5.78440      5.28303         0.000146      0.000344     -0.000254
      2.42766      6.66960      0.82293         0.000113      0.000452      0.000094
      7.00596     10.02710      6.90274         0.000253      0.000054      0.000640
      4.31323      8.95439     12.08572         0.000050     -0.000233      0.000284
      6.25526     11.65236      3.69857        -0.000251      0.000020      0.000086
      8.71232      8.29173     16.51590         0.000016      0.000255     -0.000078
      7.42511      9.91145     13.77272         0.000065     -0.000200      0.000023
      6.76036      1.89475      1.92167        -0.000197      0.000537      0.000060
      4.36100     10.93932     14.89919         0.000035      0.000174      0.000081
      7.12835      9.93663     10.51879         0.000236     -0.000864      0.000171
      3.78252     10.18127      8.66616         0.000585     -0.001078      0.001069
      6.72138      1.59321      5.26233        -0.000677      0.000410      0.000220
      3.70251      2.90915      0.79490        -0.000032      0.000562      0.000127
      7.49482      8.26709      3.75500         0.000049      0.000404      0.000539
      5.59561      5.12088     12.00633         0.000546     -0.000745     -0.000055
      2.39399      6.72303      6.93190        -0.000043      0.000222     -0.000277
      3.69637      4.57926     16.45555        -0.000112      0.000208     -0.000341
      2.35173      6.19754     13.74487         0.000263     -0.000314     -0.000130
      4.26650      9.24649      1.93222         0.000034      0.000409      0.000068
      5.54054      7.20481     14.86436         0.000318     -0.000520      0.000112
      2.44671      6.46371     10.50350         0.000434     -0.000737      0.000027
      5.50661      7.08312      8.85515         0.000588     -0.001303     -0.000336
      4.05802      9.28483      5.19811         0.000114      0.000824     -0.000058
      7.55624     10.09279      0.87860        -0.000072      0.000217      0.000326
      7.45551      5.92670      8.71451        -0.000583     -0.000219     -0.000179
      2.73050      8.98258      7.03941        -0.000522      0.000220     -0.000064
      5.86840      9.33274      8.73196         0.000822      0.000370     -0.000063
      4.98206     13.09864     16.40952        -0.000090      0.000164      0.000094
      5.56266     11.26057     12.40909         0.000118     -0.000062     -0.000054
      8.70258     10.63001      3.39169        -0.000051      0.000221      0.000101
      1.78905      3.84748     11.69457         0.001743     -0.000807      0.000238
      4.67107      3.20443      4.49995        -0.001098      0.000485      0.000487
      6.33248      9.45173     16.77464        -0.000938      0.000190     -0.000617
      7.58602      5.77979     16.68311        -0.001217      0.000234      0.000064
      6.68957      7.51865     12.55928        -0.000285     -0.001430      0.000013
      3.61396      6.87696      3.40679        -0.000136      0.000842     -0.000688
 -----------------------------------------------------------------------------------
    total drift:                                0.009044      0.006391      0.010095
```

Strain 5 reversed is ε₅ = −1.5%.

```
point 1
DAV:  10    -0.730159495661E+03    0.81035E-06   -0.22341E-06  1304   0.123E-02
   1 F= -.73015950E+03 E0= -.73015950E+03  d E =-.465122E-43
  in kB       0.00367     0.02903    -0.21533    -0.01517     0.30245     3.96657
  largest force 149.2 meV/Å
point 2
DAV:  12    -0.730174671969E+03   -0.13214E-05   -0.32859E-06  1336   0.147E-02
   1 F= -.73017467E+03 E0= -.73017467E+03  d E =-.382309E-24
  in kB      -0.04529    -0.07573    -0.31299     0.10638    -0.11257     1.11306
  largest force 13.8 meV/Å
point 3
DAV:   8    -0.730174666211E+03   -0.17340E-05   -0.11178E-05  1904   0.158E-02
   1 F= -.73017467E+03 E0= -.73017467E+03  d E =-.237707E-55
  in kB      -0.11280    -0.14917    -0.38158     0.09800    -0.16515     1.28428
  largest force 7.0 meV/Å
point 4
DAV:   8    -0.730174132489E+03   -0.19794E-05   -0.19915E-05  2272   0.184E-02
   1 F= -.73017413E+03 E0= -.73017413E+03  d E =-.479185E-53
  in kB      -0.18538    -0.24949    -0.48175     0.11346    -0.28793     1.36130
  largest force 6.5 meV/Å
point 5
DAV:  14    -0.730174606570E+03    0.17651E-07   -0.29320E-07  1056   0.609E-03
   1 F= -.73017461E+03 E0= -.73017461E+03  d E =-.168079E-52
  in kB      -0.04103    -0.08438    -0.33675     0.10448    -0.19232     1.29025
  largest force 3.8 meV/Å
point 6
DAV:  14    -0.730174648231E+03   -0.67834E-07   -0.53658E-07  1056   0.502E-03
   1 F= -.73017465E+03 E0= -.73017465E+03  d E =-.220558E-52
  in kB      -0.13776    -0.18982    -0.46273     0.10815    -0.16802     1.25849
  largest force 5.8 meV/Å
point 7
DAV:  14    -0.730174716563E+03   -0.89472E-07   -0.13731E-07  1056   0.394E-03
   1 F= -.73017472E+03 E0= -.73017472E+03  d E =-.236070E-52
  in kB      -0.14489    -0.19697    -0.47589     0.10582    -0.15756     1.22526
  largest force 5.5 meV/Å
point 8
DAV:  14    -0.730174786254E+03   -0.73160E-07   -0.61454E-07  1056   0.709E-03
   1 F= -.73017479E+03 E0= -.73017479E+03  d E =-.361017E-52
  in kB      -0.09355    -0.14391    -0.39661     0.11244    -0.13473     1.17978
  largest force 5.9 meV/Å
point 9
DAV:  14    -0.730174770755E+03   -0.18704E-06   -0.21170E-07  1008   0.488E-03
   1 F= -.73017477E+03 E0= -.73017477E+03  d E =-.266285E-52
  in kB      -0.13918    -0.18874    -0.46132     0.10644    -0.13260     1.19904
  largest force 5.0 meV/Å
point 10
DAV:  14    -0.730174770720E+03    0.19063E-08   -0.73294E-09  1008   0.548E-04
   1 F= -.73017477E+03 E0= -.73017477E+03  d E =-.269856E-52
  in kB      -0.13489    -0.18488    -0.45690     0.10655    -0.13266     1.19878
  largest force 2.7 meV/Å
```

The last point's cell, positions and forces are:

```
  volume of cell :     1178.63
      direct lattice vectors                 reciprocal lattice vectors
     6.271308100 -0.003644300 -0.049930400     0.159388824 -0.036765914 -0.005799899
     2.508741400 10.879418300 -0.021796900    -0.000128090  0.091900545 -0.022795792
     1.616050000  4.283315300 17.258975200     0.000460952  0.000009700  0.057895299

 POSITION                                       TOTAL-FORCE (eV/Angst)
 -----------------------------------------------------------------------------------
      2.28878      4.57376      3.66446         0.000435     -0.001547      0.000310
      9.20129     12.40754     11.83435        -0.000611     -0.000183     -0.000459
      3.63058      2.88208      6.64368         0.001914     -0.000307      0.000165
      7.13013     11.94006     16.43847         0.000209      0.000070      0.000404
      5.89682     13.50526     13.68005        -0.000091      0.000097      0.000085
      5.46886      5.55350      1.89186         0.000255     -0.000499      0.000451
      9.20050     14.41012     14.83885        -0.000031      0.000001     -0.000350
      5.89933     13.11879     10.42431        -0.000498      0.000520     -0.000371
      6.93704      3.76328      9.02380        -0.001489      0.000799      0.000403
      5.27569      5.77058      5.24230        -0.000487      0.000183      0.000470
      2.41676      6.66178      0.76234        -0.000050     -0.000689      0.000122
      6.89993     10.02954      6.79139         0.000407     -0.000538     -0.001838
      4.12155      8.97295     11.99031        -0.000074      0.000213     -0.000368
      6.21866     11.63975      3.58443         0.000577      0.000333      0.000091
      8.46135      8.29081     16.42915         0.000700     -0.000077      0.000456
      7.21487      9.91424     13.69136         0.000414      0.000384     -0.000305
      6.75206      1.88143      1.84481         0.000658     -0.000627      0.000011
      4.14016     10.94405     14.81220         0.000184     -0.000211     -0.000209
      6.97519      9.95726     10.43969         0.000325      0.000837     -0.000206
      3.66537     10.21162      8.60047         0.000342      0.002064     -0.001705
      6.67879      1.56958      5.18652         0.000651     -0.000986     -0.000058
      3.70264      2.89966      0.71388         0.000896     -0.000362      0.000396
      7.45138      8.24966      3.61126        -0.000110     -0.000308     -0.000099
      5.40544      5.12795     11.88144        -0.000683      0.000648      0.000464
      2.27167      6.71483      6.90768        -0.000478      0.000070      0.000574
      3.44566      4.57375     16.44248         0.000311     -0.000602      0.000116
      2.13846      6.19757     13.73265        -0.000020      0.000348      0.000950
      4.24203      9.23474      1.89909        -0.000268     -0.000891      0.000048
      5.32156      7.20281     14.75057         0.000036      0.000817      0.000380
      2.27359      6.47301     10.48535        -0.001166      0.000550      0.000648
      5.36487      7.11876      8.75534        -0.001387      0.001385      0.000141
      3.98014      9.25641      5.17176         0.000253     -0.001327     -0.000960
      7.54329     10.09187      0.74821         0.000218     -0.000194      0.000018
      7.30051      5.94444      8.58625        -0.001198     -0.000310      0.000120
      2.62013      8.97163      6.99871         0.000183      0.000145      0.000045
      5.75533      9.36643      8.62388        -0.000026      0.000138      0.000185
      4.73006     13.09701     16.34573         0.000056      0.000014     -0.000151
      5.36984     11.27223     12.32349         0.000038      0.000008      0.000081
      8.66594     10.61748      3.26285        -0.000098     -0.000038     -0.000044
      1.60358      3.85913     11.65309        -0.000380      0.000190      0.000289
      4.62685      3.18757      4.44363         0.000162     -0.000470      0.000252
      6.08256      9.44871     16.68594        -0.000157     -0.000077     -0.000208
      7.33311      5.77606     16.57478         0.000115     -0.000085     -0.000338
      6.49065      7.52511     12.45078        -0.000055      0.000289      0.000099
      3.57253      6.86198      3.34937         0.000016      0.000225     -0.000106
 -----------------------------------------------------------------------------------
    total drift:                                0.007643     -0.001348     -0.002739
```

Strain 6 is ε₆ = 1.5%.

```
point 1
DAV:  10    -0.730154367269E+03    0.18264E-05   -0.29578E-06  1376   0.223E-02
   1 F= -.73015437E+03 E0= -.73015437E+03  d E =-.632336E-31
  in kB       2.05683    -0.83225     0.00434    -4.90974    -0.02869     0.03050
  largest force 110.0 meV/Å
point 2
DAV:  11    -0.730172315319E+03   -0.15023E-06   -0.13605E-05  1704   0.139E-02
   1 F= -.73017232E+03 E0= -.73017232E+03  d E =-.838403E-57
  in kB       0.15676     1.25007     0.05704    -1.49019    -0.10312    -0.07345
  largest force 11.4 meV/Å
point 3
DAV:   7    -0.730172439348E+03   -0.19110E-05   -0.89665E-06  1720   0.182E-02
   1 F= -.73017244E+03 E0= -.73017244E+03  d E =-.222222E-54
  in kB       0.10215     1.10627     0.00072    -1.58282    -0.10209    -0.05555
  largest force 6.5 meV/Å
point 4
DAV:   7    -0.730172438900E+03   -0.14022E-05   -0.90734E-06  1616   0.133E-02
   1 F= -.73017244E+03 E0= -.73017244E+03  d E =-.112471E-53
  in kB       0.10222     1.06261    -0.01402    -1.63609    -0.10867    -0.05071
  largest force 3.5 meV/Å
point 5
DAV:  14    -0.730172425977E+03   -0.70439E-07   -0.15801E-07  1056   0.323E-03
   1 F= -.73017243E+03 E0= -.73017243E+03  d E =-.361873E-53
  in kB       0.10646     1.07024    -0.00129    -1.65126    -0.12350    -0.04885
  largest force 2.7 meV/Å
point 6
DAV:  14    -0.730172446869E+03    0.98153E-08   -0.23422E-07  1056   0.408E-03
   1 F= -.73017245E+03 E0= -.73017245E+03  d E =-.568781E-53
  in kB       0.10505     1.09313     0.01383    -1.62311    -0.11835    -0.05201
  largest force 1.9 meV/Å
point 7
DAV:  14    -0.730172446859E+03   -0.93132E-09   -0.81641E-09  1056   0.614E-04
   1 F= -.73017245E+03 E0= -.73017245E+03  d E =-.669014E-53
  in kB       0.10272     1.09105     0.01135    -1.62314    -0.11792    -0.05179
  largest force 1.6 meV/Å
```

The last point's cell, positions and forces are:

```
  volume of cell :     1178.63
      direct lattice vectors                 reciprocal lattice vectors
     6.271259100  0.043390300 -0.002895800     0.159717050 -0.037963791 -0.006995315
     2.590314600 10.898233700 -0.002981500    -0.000646411  0.091905392 -0.022794831
     1.777715400  4.296407200 17.272067100     0.000026666  0.000009500  0.057891842

 POSITION                                       TOTAL-FORCE (eV/Angst)
 -----------------------------------------------------------------------------------
      2.34206      4.61874      3.69645        -0.000112      0.000264      0.000244
      9.39052     12.48441     11.91371         0.000102      0.000276     -0.000199
      3.66706      2.94322      6.68228        -0.000266      0.000041      0.000037
      7.34883     11.97827     16.47004         0.000210      0.000037      0.000412
      6.10638     13.52919     13.71105        -0.000035     -0.000041      0.000049
      5.52873      5.58190      1.91515         0.000287      0.000202     -0.000016
      9.41925     14.49321     14.92054        -0.000210      0.000362      0.000223
      6.09820     13.13893     10.45832        -0.000108     -0.000550     -0.000433
      7.05941      3.81590      9.08388         0.000005      0.000241     -0.000550
      5.35871      5.80617      5.26516         0.000244     -0.000431      0.000112
      2.47062      6.69844      0.79233        -0.000004      0.000095      0.000403
      7.01730     10.09732      6.84903         0.000134      0.000234      0.000138
      4.28130      9.00625     12.02985        -0.000410      0.000190     -0.000364
      6.31946     11.70848      3.64965        -0.000255     -0.000089      0.000554
      8.65501      8.33486     16.47052        -0.000005      0.000006      0.000256
      7.40010      9.94916     13.72706         0.000107      0.000208      0.000349
      6.76658      1.93062      1.89090         0.000138      0.000044      0.000583
      4.33300     10.98079     14.85341         0.000112     -0.000094      0.000148
      7.12577      9.97378     10.47533         0.000139      0.000024     -0.000802
      3.78739     10.24606      8.62598        -0.000542      0.000082     -0.000661
      6.71188      1.61581      5.23659         0.000152     -0.000584      0.000588
      3.71586      2.94527      0.75466        -0.000085      0.000350      0.000438
      7.53590      8.33053      3.68993        -0.000026      0.000076      0.000479
      5.53577      5.17634     11.94109        -0.000067      0.000414     -0.000105
      2.39061      6.74688      6.92303        -0.000452     -0.000497      0.000476
      3.60739      4.58228     16.45306         0.000057     -0.000116      0.000278
      2.29741      6.19112     13.73671         0.000182      0.000105      0.000010
      4.33041      9.25858      1.92306         0.000087     -0.000082      0.000319
      5.48297      7.25539     14.80807        -0.000050     -0.000371     -0.000187
      2.41421      6.47203     10.49282        -0.000321      0.000240     -0.000640
      5.48776      7.15350      8.79401         0.000076      0.000445     -0.000161
      4.09281      9.28234      5.19043         0.000247      0.000493      0.000162
      7.62493     10.16120      0.81808        -0.000016     -0.000038      0.000340
      7.43451      5.99373      8.64483         0.000682     -0.001064     -0.000190
      2.74292      9.00474      7.02457         0.000023      0.000510     -0.001543
      5.87532      9.39903      8.67145         0.000238     -0.000567     -0.000271
      4.95222     13.13378     16.37578        -0.000078     -0.000147     -0.000193
      5.54954     11.30042     12.36093         0.000082      0.000510     -0.000159
      8.76362     10.68945      3.33328         0.000268      0.000007      0.000005
      1.72640      3.86502     11.66644         0.000360     -0.000074      0.000187
      4.66738      3.23408      4.48096        -0.000902     -0.000660      0.000403
      6.28006      9.49735     16.73148        -0.000116     -0.000072     -0.000620
      7.50082      5.83495     16.63227        -0.000227     -0.000272     -0.000374
      6.64458      7.56576     12.50431         0.000475      0.000509      0.000298
      3.64797      6.89759      3.38065        -0.000117     -0.000216     -0.000027
 -----------------------------------------------------------------------------------
    total drift:                                0.014996     -0.010564      0.006316
```

Strain 6 reversed is ε₆ = −1.5%.

```
point 1
DAV:  10    -0.730154483200E+03   -0.43208E-06   -0.17741E-05  1888   0.183E-02
   1 F= -.73015448E+03 E0= -.73015448E+03  d E =-.420696E-33
  in kB      -2.11794     0.84023    -0.15474     4.87468    -0.02310     0.02026
  largest force 103.4 meV/Å
point 2
DAV:  11    -0.730171629947E+03    0.25279E-06   -0.68272E-06  1640   0.137E-02
   1 F= -.73017163E+03 E0= -.73017163E+03  d E =-.147408E-53
  in kB      -0.14545    -1.18163    -0.22308     1.58694     0.09476     0.09563
  largest force 18.5 meV/Å
point 3
DAV:   8    -0.730171764305E+03    0.17590E-05   -0.31453E-06  1440   0.122E-02
   1 F= -.73017176E+03 E0= -.73017176E+03  d E =-.110958E-47
  in kB      -0.36291    -1.29086    -0.31282     1.73254     0.09913     0.08032
  largest force 13.4 meV/Å
point 4
DAV:   8    -0.730171743547E+03    0.24850E-06   -0.23432E-06  1296   0.114E-02
   1 F= -.73017174E+03 E0= -.73017174E+03  d E =-.277131E-47
  in kB      -0.38591    -1.24132    -0.23621     1.79896     0.10094     0.07105
  largest force 7.4 meV/Å
point 5
DAV:  14    -0.730171806022E+03   -0.11911E-06   -0.61918E-07  1056   0.602E-03
   1 F= -.73017181E+03 E0= -.73017181E+03  d E =-.241642E-47
  in kB      -0.36429    -1.23198    -0.23154     1.77416     0.08472     0.07682
  largest force 5.9 meV/Å
point 6
DAV:  14    -0.730171821251E+03   -0.26997E-06   -0.11833E-06  1056   0.590E-03
   1 F= -.73017182E+03 E0= -.73017182E+03  d E =-.133592E-47
  in kB      -0.34148    -1.25295    -0.27741     1.73662     0.09978     0.07794
  largest force 5.5 meV/Å
point 7
DAV:  14    -0.730171826852E+03   -0.25499E-06   -0.25235E-07  1056   0.610E-03
   1 F= -.73017183E+03 E0= -.73017183E+03  d E =-.178814E-47
  in kB      -0.34653    -1.25609    -0.25443     1.74565     0.10655     0.08046
  largest force 2.9 meV/Å
point 8
DAV:  14    -0.730171847512E+03   -0.45117E-06   -0.36609E-07  1056   0.113E-02
   1 F= -.73017185E+03 E0= -.73017185E+03  d E =-.131787E-47
  in kB      -0.33019    -1.22721    -0.22481     1.73751     0.09883     0.08823
  largest force 3.2 meV/Å
point 9
DAV:  14    -0.730171845741E+03   -0.27688E-06   -0.23829E-07  1056   0.455E-03
   1 F= -.73017185E+03 E0= -.73017185E+03  d E =-.130245E-47
  in kB      -0.33492    -1.23249    -0.24445     1.74262     0.10002     0.08302
  largest force 2.6 meV/Å
point 10
DAV:  14    -0.730171845878E+03    0.29686E-08   -0.14599E-08  1008   0.103E-03
   1 F= -.73017185E+03 E0= -.73017185E+03  d E =-.129928E-47
  in kB      -0.34323    -1.24055    -0.25270     1.74264     0.10000     0.08281
  largest force 1.4 meV/Å
```

The last point's cell, positions and forces are:

```
  volume of cell :     1178.63
      direct lattice vectors                 reciprocal lattice vectors
     6.271313700 -0.050678900 -0.002895800     0.159165532 -0.035572173 -0.006995314
     2.427123400 10.860602900 -0.002981500     0.000732173  0.091906036 -0.022794832
     1.713465600  4.270223400 17.272067100     0.000026812  0.000009901  0.057891842

 POSITION                                       TOTAL-FORCE (eV/Angst)
 -----------------------------------------------------------------------------------
      2.27425      4.54837      3.69331         0.000117     -0.000183     -0.000385
      9.20574     12.31454     11.92691         0.000020     -0.000219      0.000241
      3.64159      2.84964      6.66529         0.000098      0.000099     -0.000056
      7.15955     11.90207     16.47444         0.000231      0.000219     -0.000323
      5.90916     13.46634     13.72205         0.000184     -0.000106      0.000357
      5.42905      5.53776      1.91596        -0.000058     -0.000017      0.000023
      9.21928     14.32734     14.91031         0.000387     -0.000260     -0.000875
      5.89227     13.08484     10.47104        -0.000256     -0.000000      0.000684
      6.99710      3.69027      9.10431        -0.000643     -0.000453      0.000729
      5.25215      5.75254      5.25888        -0.000334      0.000391     -0.000118
      2.37101      6.63469      0.79251         0.000095      0.000024     -0.000135
      6.88582      9.95651      6.84738        -0.000424     -0.000788     -0.000038
      4.15419      8.92069     12.04583        -0.000002     -0.000239      0.000037
      6.15270     11.58764      3.63296        -0.000177      0.000065     -0.000346
      8.51564      8.24826     16.47470         0.000252      0.000311      0.000016
      7.23972      9.87491     13.73786         0.000125      0.000239     -0.000086
      6.74436      1.84714      1.87449         0.000166      0.000302      0.000131
      4.16677     10.90294     14.85685         0.000121      0.000006     -0.000018
      6.97893      9.91651     10.48321        -0.000290      0.000197     -0.000364
      3.66091     10.14216      8.64322        -0.000504     -0.000671      0.000488
      6.68584      1.54888      5.21227        -0.000054      0.000117     -0.000170
      3.68722      2.86512      0.75398         0.000393      0.000237      0.000081
      7.40857      8.18943      3.67689        -0.000108      0.000097     -0.000338
      5.46783      5.07065     11.94589        -0.000119     -0.000109      0.000898
      2.27946      6.69203      6.91531         0.000340     -0.000557     -0.000186
      3.53185      4.57090     16.44412         0.000213      0.000106     -0.000241
      2.19209      6.20372     13.74318         0.000025      0.000125     -0.000300
      4.17579      9.22460      1.90700        -0.000083      0.000307     -0.000025
      5.37728      7.15194     14.80580         0.000189      0.000060     -0.000026
      2.31425      6.46309     10.49999         0.000062     -0.000180      0.000347
      5.39102      7.03964      8.81756         0.000193     -0.000043      0.000652
      3.94450      9.26271      5.17846        -0.000179      0.000045     -0.000158
      7.47179     10.02522      0.80856        -0.000011      0.000160      0.000006
      7.33599      5.87518      8.65902         0.000159      0.000637     -0.001187
      2.60729      8.95161      7.01241         0.000152     -0.000390      0.000191
      5.74743      9.29123      8.68716        -0.000302      0.000737      0.000024
      4.75703     13.06284     16.37933         0.000020     -0.000011     -0.000053
      5.38445     11.23028     12.37140         0.000007      0.000069      0.000006
      8.60263     10.56041      3.32071        -0.000024      0.000067     -0.000010
      1.67000      3.83856     11.68210        -0.000010     -0.000431      0.000166
      4.62951      3.16134      4.46241        -0.000049      0.000143      0.000226
      6.13163      9.40440     16.72805         0.000033     -0.000150      0.000094
      7.41550      5.72226     16.62535         0.000033      0.000146      0.000135
      6.53618      7.47551     12.50572        -0.000017     -0.000198     -0.000249
      3.53759      6.84398      3.37490         0.000030      0.000099      0.000156
 -----------------------------------------------------------------------------------
    total drift:                                0.018772      0.005989      0.010614
```

### From the stresses to their changes

With a finite basis, VASP's normal stresses carry an offset, which its energies don't, and which falls as one over the volume. It can be read from any strain that changes the volume, provided that both its cells settled and stayed in the same state. Between the two signs, Simpson's rule gives the work per volume as (σ₊ + 4σ₀ + σ₋)·ε/3, and the excess of that over the rise in energy per volume, divided by the change in relative volume, is the offset.

| strain | work (MPa) | rise in energy (MPa) | change in relative volume | offset (GPa) |
| --- | --- | --- | --- | --- |
| 1 | 0.20 | -0.64 | 0.020 | 0.042 |
| 2 | 0.21 | -0.59 | 0.020 | 0.040 |
| 3 | 0.16 | -0.58 | 0.020 | 0.037 |

Their median, 0.040 GPa, times the unstrained volume over the cell's own, is taken off every normal stress from here on. The values span 0.005 GPa. That leaves the unstrained cell with a stress of -0.025 -0.027 -0.029 0.002 -0.003 -0.001 GPa.

Strain 1. Less the offset, the relaxed stress is 0.208 0.101 0.045 -0.003 -0.004 -0.016 GPa, and the opposite strain's -0.289 -0.156 -0.098 0.011 0.002 0.015. Half their difference is 0.249 0.128 0.071 -0.007 -0.003 -0.015 GPa. From the first points, with the atoms clamped, it is 0.864 0.399 0.295 0.004 0.003 -0.141 GPa. The atoms relaxed away from where the strain put them. Taking half the difference between the two signs, the root mean square and the largest shift of each element are, in mÅ: Cl 16.9 and 24.0; Zn 13.3 and 16.0; Dy 7.6 and 11.4; Bi 9.1 and 15.7.

Strain 2. Less the offset, the relaxed stress is 0.097 0.464 0.086 -0.040 -0.003 -0.076 GPa, and the opposite strain's -0.154 -0.536 -0.130 0.036 0.006 0.076. Half their difference is 0.125 0.500 0.108 -0.038 -0.005 -0.076 GPa. From the first points, with the atoms clamped, it is 0.399 1.109 0.340 -0.009 0.007 0.054 GPa. The atoms relaxed away from where the strain put them. Taking half the difference between the two signs, the root mean square and the largest shift of each element are, in mÅ: Cl 25.6 and 44.5; Zn 27.9 and 44.6; Dy 16.5 and 24.4; Bi 20.4 and 36.0.

Strain 3. Less the offset, the relaxed stress is 0.041 0.079 0.231 -0.013 -0.021 -0.008 GPa, and the opposite strain's -0.093 -0.140 -0.308 0.006 0.021 0.005. Half their difference is 0.067 0.109 0.269 -0.010 -0.021 -0.006 GPa. From the first points, with the atoms clamped, it is 0.296 0.340 0.924 -0.006 -0.015 -0.007 GPa. The atoms relaxed away from where the strain put them. Taking half the difference between the two signs, the root mean square and the largest shift of each element are, in mÅ: Cl 26.4 and 51.1; Zn 32.6 and 49.8; Dy 18.1 and 19.8; Bi 23.6 and 28.9.

Strain 4. Less the offset, the relaxed stress is -0.032 -0.080 -0.031 0.114 -0.006 0.007 GPa, and the opposite strain's -0.016 0.035 -0.012 -0.114 0.008 -0.010. Half their difference is -0.008 -0.057 -0.010 0.114 -0.007 0.009 GPa. From the first points, with the atoms clamped, it is 0.005 -0.015 -0.010 0.357 0.033 0.000 GPa. The atoms relaxed away from where the strain put them. Taking half the difference between the two signs, the root mean square and the largest shift of each element are, in mÅ: Cl 44.1 and 93.5; Zn 37.3 and 45.6; Dy 32.0 and 41.6; Bi 40.4 and 56.4.

Strain 5. Less the offset, the relaxed stress is -0.035 -0.032 -0.053 -0.021 0.123 0.004 GPa, and the opposite strain's -0.026 -0.021 0.006 0.013 -0.120 -0.011. Half their difference is -0.004 -0.005 -0.029 -0.017 0.121 0.007 GPa. From the first points, with the atoms clamped, it is 0.004 0.011 -0.022 0.033 0.394 0.000 GPa. The atoms relaxed away from where the strain put them. Taking half the difference between the two signs, the root mean square and the largest shift of each element are, in mÅ: Cl 18.0 and 29.2; Zn 16.5 and 21.6; Dy 7.4 and 9.1; Bi 9.4 and 15.7.

Strain 6. Less the offset, the relaxed stress is -0.050 -0.149 -0.041 0.012 0.005 0.162 GPa, and the opposite strain's -0.006 0.084 -0.015 -0.010 -0.008 -0.174. Half their difference is -0.022 -0.117 -0.013 0.011 0.007 0.168 GPa. From the first points, with the atoms clamped, it is -0.209 0.084 -0.008 0.000 -0.001 0.489 GPa. The atoms relaxed away from where the strain put them. Taking half the difference between the two signs, the root mean square and the largest shift of each element are, in mÅ: Cl 18.1 and 28.7; Zn 11.2 and 14.3; Dy 6.1 and 8.2; Bi 6.4 and 10.7.

### Checks

The energies give a second estimate of each strain's stiffness, ε·Cε/|ε|², which owes nothing to the stresses. It can be much noisier, since the number of plane waves changes in steps with the cell, and so is only a check against gross errors. The sag is the work done on a cell, by the trapezoid rule, less its rise in energy, as a mean over the two signs. It is near zero if the response is linear, and large if the atoms or electrons fell into another state.

| strain | stiffness from the stresses (GPa) | from the energies (GPa) | mean sag (meV/atom) | largest shift of an atom (mÅ) | largest stress that the fit misses (GPa) |
| --- | --- | --- | --- | --- | --- |
| 1 | 24.9 | 25.1 | -0.002 | 26.6 | 0.002 |
| 2 | 50.0 | 50.7 | -0.006 | 57.8 | 0.002 |
| 3 | 26.9 | 27.4 | -0.003 | 58.9 | 0.002 |
| 4 | 7.6 | 7.9 | -0.005 | 94.3 | 0.005 |
| 5 | 8.1 | 8.0 | 0.001 | 33.3 | 0.005 |
| 6 | 11.2 | 11.2 | 0.000 | 32.4 | 0.001 |

To test the k-mesh, strain 1's relaxed cells were calculated again on a 4×3×2 mesh, without relaxing further. Less the offset, the stress came out, in GPa, as:

```
strain 1          0.2069 0.0999 0.0405 -0.0038 -0.0032 -0.0158
strain 1 reversed -0.2878 -0.1541 -0.1000 0.0104 0.0028 0.0146
```

Divided by the strain's smallest component, 1%, the change in half their difference moves a constant by at most 0.14 GPa.

To test the strain's size, strain 6 was repeated at half of it.

For ε₆ = 0.75%, the points were:

```
point 1
DAV:   8    -0.730174748069E+03    0.22258E-05   -0.22446E-05  2288   0.461E-02
   1 F= -.73017475E+03 E0= -.73017475E+03  d E =-.895146E-37
  in kB       0.91609    -0.50531    -0.06511    -2.44894    -0.02610     0.02558
  largest force 54.6 meV/Å
point 2
DAV:  11    -0.730179179397E+03    0.30706E-06   -0.23590E-06  1168   0.923E-03
   1 F= -.73017918E+03 E0= -.73017918E+03  d E =-.247731E-21
  in kB       0.00560     0.54637    -0.03230    -0.73870    -0.05128    -0.03107
  largest force 6.3 meV/Å
point 3
DAV:   8    -0.730179223324E+03    0.88780E-06   -0.27121E-06  1376   0.119E-02
   1 F= -.73017922E+03 E0= -.73017922E+03  d E =-.185186E-56
  in kB       0.00428     0.52564     0.00286    -0.81935    -0.06895    -0.00628
  largest force 9.9 meV/Å
point 4
DAV:   8    -0.730179190538E+03    0.40549E-07   -0.20330E-06  1112   0.126E-02
   1 F= -.73017919E+03 E0= -.73017919E+03  d E =-.484524E-55
  in kB      -0.01888     0.47893    -0.01260    -0.86886    -0.06290    -0.00199
  largest force 4.2 meV/Å
point 5
DAV:  14    -0.730179216772E+03   -0.10974E-06   -0.41320E-07  1056   0.532E-03
   1 F= -.73017922E+03 E0= -.73017922E+03  d E =-.692096E-54
  in kB       0.01044     0.49614     0.00410    -0.85855    -0.05378    -0.00938
  largest force 5.0 meV/Å
point 6
DAV:  14    -0.730179243640E+03   -0.12435E-07   -0.22665E-07  1056   0.360E-03
   1 F= -.73017924E+03 E0= -.73017924E+03  d E =-.542694E-53
  in kB      -0.02543     0.48133    -0.03050    -0.82344    -0.06712    -0.00943
  largest force 3.5 meV/Å
point 7
DAV:  14    -0.730179256406E+03   -0.97345E-07   -0.18963E-07  1056   0.289E-03
   1 F= -.73017926E+03 E0= -.73017926E+03  d E =-.750572E-53
  in kB      -0.02020     0.49433    -0.02611    -0.82024    -0.05976    -0.01142
  largest force 1.8 meV/Å
point 8
DAV:  14    -0.730179256512E+03   -0.53769E-08   -0.93269E-09  1056   0.608E-04
   1 F= -.73017926E+03 E0= -.73017926E+03  d E =-.911170E-53
  in kB      -0.02669     0.48833    -0.03224    -0.82022    -0.05979    -0.01150
  largest force 1.5 meV/Å
```

For ε₆ = −0.75%, the points were:

```
point 1
DAV:  10    -0.730174662164E+03    0.54527E-06   -0.36399E-06  1440   0.139E-02
   1 F= -.73017466E+03 E0= -.73017466E+03  d E =-.360629E-32
  in kB      -1.18944     0.30083    -0.16501     2.44664    -0.02400     0.02309
  largest force 52.2 meV/Å
point 2
DAV:  11    -0.730178950552E+03    0.23881E-06   -0.19097E-06  1152   0.115E-02
   1 F= -.73017895E+03 E0= -.73017895E+03  d E =-.131871E-55
  in kB      -0.20407    -0.71554    -0.20482     0.79184     0.04582     0.05688
  largest force 11.3 meV/Å
point 3
DAV:   8    -0.730178959340E+03    0.23854E-06   -0.25227E-06  1336   0.121E-02
   1 F= -.73017896E+03 E0= -.73017896E+03  d E =-.246181E-52
  in kB      -0.27583    -0.74220    -0.24624     0.87371     0.03835     0.04979
  largest force 10.4 meV/Å
point 4
DAV:   7    -0.730178957084E+03   -0.11634E-05   -0.10112E-05  1568   0.144E-02
   1 F= -.73017896E+03 E0= -.73017896E+03  d E =-.460572E-51
  in kB      -0.29251    -0.72991    -0.20976     0.90657     0.02314     0.05015
  largest force 3.8 meV/Å
point 5
DAV:  14    -0.730178985058E+03    0.18874E-07   -0.37171E-07  1056   0.508E-03
   1 F= -.73017899E+03 E0= -.73017899E+03  d E =-.277838E-50
  in kB      -0.25059    -0.65683    -0.14846     0.89624     0.02140     0.05147
  largest force 8.1 meV/Å
point 6
DAV:  14    -0.730178991715E+03   -0.14539E-06   -0.25441E-07  1056   0.961E-03
   1 F= -.73017899E+03 E0= -.73017899E+03  d E =-.371884E-50
  in kB      -0.26461    -0.71502    -0.20567     0.86963     0.03891     0.05043
  largest force 3.1 meV/Å
point 7
DAV:  14    -0.730178998875E+03   -0.45773E-07   -0.15297E-07  1056   0.331E-03
   1 F= -.73017900E+03 E0= -.73017900E+03  d E =-.510054E-50
  in kB      -0.25979    -0.72520    -0.20018     0.86306     0.03819     0.05579
  largest force 2.8 meV/Å
point 8
DAV:  14    -0.730178999046E+03    0.57553E-08   -0.57344E-09  1032   0.545E-04
   1 F= -.73017900E+03 E0= -.73017900E+03  d E =-.539303E-50
  in kB      -0.26162    -0.72754    -0.20196     0.86291     0.03834     0.05567
  largest force 2.8 meV/Å
```

Less the offset, the relaxed stress is -0.037 -0.089 -0.037 0.006 0.001 0.082 GPa, and the opposite strain's -0.014 0.033 -0.020 -0.004 -0.006 -0.086. Half their difference is -0.012 -0.061 -0.008 0.005 0.003 0.084 GPa. Doubled, that is -0.023 -0.122 -0.017 0.010 0.007 0.168 GPa, against the whole strain's -0.022 -0.117 -0.013 0.011 0.007 0.168. The difference has a part of 0.0033 GPa that is common to the three normal stresses, and at most 0.0021 GPa besides. The first is read as noise in the pressure, which any strain would have, and over a normal strain of 1% it is 0.33 GPa in a constant. The second holds noise as well as any curvature, and over the whole strain's smallest component, 1.5%, it is 0.14 GPa.

### The tensor

A least-squares fit of a tensor with the crystal's symmetry to all these stresses has 15 to spare. It leaves at most 0.49 GPa unexplained in a constant, and a standard deviation of 0.19 GPa. With the atoms relaxed it is, in GPa:

```
    24.9     12.7      6.9     -0.6     -0.3     -1.5
    12.7     50.0     10.9     -3.8     -0.4     -7.7
     6.9     10.9     26.9     -0.7     -2.0     -0.8
    -0.6     -3.8     -0.7      7.6     -0.8      0.7
    -0.3     -0.4     -2.0     -0.8      8.1      0.5
    -1.5     -7.7     -0.8      0.7      0.5     11.2
```

With the atoms clamped it is:

```
    86.4     39.9     29.6      0.3      0.3    -14.0
    39.9    110.9     34.0     -1.0      0.7      5.5
    29.6     34.0     92.4     -0.6     -1.5     -0.6
     0.3     -1.0     -0.6     23.8      2.2      0.0
     0.3      0.7     -1.5      2.2     26.3      0.0
   -14.0      5.5     -0.6      0.0      0.0     32.6
```

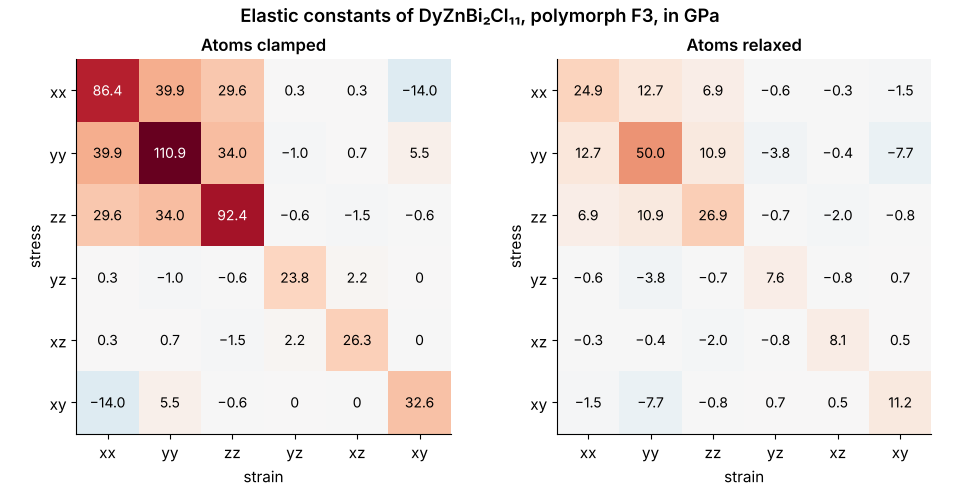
The elastic constants of polymorph F3 in GPa, with the atoms carried along by the strain (left) and after they relax (right). The atoms' own relaxation lowers the six diagonal constants by 55 to 71%.

The error bar of a constant is taken as the root of the summed squares of the fit's scatter, the change with the mesh and the change with the size of the strain, which is √(0.19² + 0.14² + 0.14²) = 0.27 GPa. A constant with an index of 1, 2 or 3 also has the noise in the pressure, which makes √(0.27² + 0.33²) = 0.43 GPa. It covers those alone, as far as the runs here test them. It leaves out the cutoff, the Fourier grids, the limit on forces, the stress left in the unstrained cell, the functional's error and the effect of temperature.

A crystal is mechanically stable if every strain costs energy, which needs all six eigenvalues to be positive in Kelvin's form, where each shear's row and column is multiplied by √2. They are 13.1, 15.5, 17.9, 19.6, 25.9 and 63.6 GPa. It is mechanically stable, since the tensor's least eigenvalue is 13.1 GPa, for a strain in the proportions ε₁ = −0.13, ε₂ = 0.1, ε₃ = 0.14, ε₄ = 1, ε₅ = 0.73, ε₆ = −0.06. This tests uniform strains only. The atoms relax within each strained cell's own size and symmetry, so an unstable vibration need not show.

### A polycrystal's moduli

The compliance is the tensor's inverse. In 1/TPa it is:

```
   47.81   -10.76    -8.14    -2.37    -1.03    -1.41
  -10.76    27.80    -7.72    10.83    -0.82    16.54
   -8.14    -7.72    43.00     1.10    10.27    -3.82
   -2.37    10.83     1.10   138.45    14.43    -1.41
   -1.03    -0.82    10.27    14.43   127.69    -6.05
   -1.41    16.54    -3.82    -1.41    -6.05   100.39
```

Voigt's bound gives every grain the same strain. With A = C₁₁ + C₂₂ + C₃₃ = 101.8, B = C₁₂ + C₁₃ + C₂₃ = 30.5 and D = C₄₄ + C₅₅ + C₆₆ = 26.9 GPa, the bulk modulus is (A + 2B)/9 = 18.1 GPa and the shear modulus (A − B + 3D)/15 = 10.1 GPa. Reuss's bound gives every grain the same stress. The same sums of the compliance are A′ = 118.62, B′ = -26.63 and D′ = 366.52 per TPa, so the bulk modulus is 1/(A′ + 2B′) = 15.3 GPa and the shear modulus 15/(4A′ − 4B′ + 3D′) = 8.9 GPa.

Hill's means of the two bounds are K = 16.7 GPa and G = 9.5 GPa. Young's modulus is then 9KG/(3K + G) = 24.0 GPa, and Poisson's ratio (3K − 2G)/(6K + 2G) = 0.260. The universal index of anisotropy comes from the ratios of the bounds, as 5 × 10.138/8.926 + 18.083/15.299 − 6 = 0.86, where an isotropic solid has 0.

Pugh's ratio K/G is 1.75. The larger it is, the more easily the crystal shears for its resistance to compression.

### How it depends on direction

Written with four indices, C_ijkl is the entry of Voigt's matrix, and S_ijkl is that of the compliance above, halved for each of its two pairs of indices that is a shear. Along a unit vector n, Young's modulus is 1/(S_ijkl n_i n_j n_k n_l), and the linear compressibility, by which a pressure shortens that direction, is S_ijkk n_i n_j. The shear modulus and Poisson's ratio also depend on a second direction at right angles, so the table has their ranges. The squares of the three sound speeds are the eigenvalues of C_ijkl n_j n_l over the density. The directions are those of the conventional cell.

| direction | Young's modulus (GPa) | linear compressibility (1/TPa) | shear modulus (GPa) | Poisson's ratio | sound speeds (km/s) |
| --- | --- | --- | --- | --- | --- |
| [1 0 0] | 20.9 | 28.90 | 7.8 to 10.1 | 0.16 to 0.23 | 1.35, 1.59, 2.39 |
| [0 1 0] | 27.9 | 12.78 | 6.9 to 11.8 | 0.22 to 0.42 | 1.26, 1.60, 3.21 |
| [0 0 1] | 20.8 | 29.40 | 7.3 to 8.6 | 0.11 to 0.28 | 1.29, 1.41, 2.42 |
| [1 1 0] | 21.9 | 22.57 | 6.7 to 11.4 | 0.18 to 0.33 | 1.24, 1.69, 2.62 |
| [1 −1 0] | 47.1 | 7.91 | 7.5 to 8.9 | 0.21 to 0.41 | 1.32, 1.43, 3.57 |
| [1 0 1] | 18.2 | 32.52 | 7.4 to 9.7 | 0.08 to 0.33 | 1.30, 1.49, 2.27 |
| [1 0 −1] | 24.2 | 25.77 | 6.8 to 8.8 | 0.16 to 0.22 | 1.25, 1.46, 2.54 |
| [0 1 1] | 17.2 | 26.74 | 9.7 to 10.3 | 0.18 to 0.36 | 1.48, 1.65, 2.41 |
| [0 1 −1] | 22.2 | 21.54 | 7.0 to 10.7 | 0.17 to 0.35 | 1.28, 1.68, 2.57 |
| [1 1 1] | 17.0 | 30.17 | 9.0 to 9.7 | 0.15 to 0.34 | 1.48, 1.56, 2.28 |
| [1 1 −1] | 22.0 | 21.33 | 7.7 to 9.7 | 0.17 to 0.36 | 1.34, 1.57, 2.54 |
| [1 −1 1] | 20.4 | 23.32 | 7.6 to 11.4 | 0.21 to 0.32 | 1.34, 1.72, 2.56 |
| [1 −1 −1] | 19.1 | 22.95 | 8.5 to 11.9 | 0.17 to 0.39 | 1.39, 1.73, 2.60 |

Over all directions, given as Cartesian unit vectors, Young's modulus runs from 16.9 GPa along (0.34, 0.61, 0.71) to 49.6 GPa along (-0.32, 0.94, -0.12), and the linear compressibility runs from 7.14 per TPa along (-0.21, 0.96, -0.18) to 34.51 per TPa along (0.74, 0.28, 0.61). The shear modulus runs from 6.6 to 13.7 GPa, and Poisson's ratio from 0.06 to 0.50.

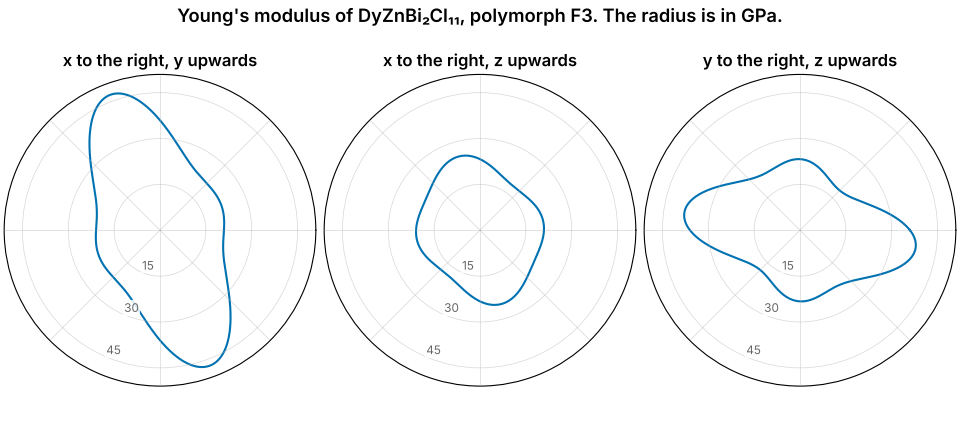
Young's modulus of polymorph F3 along each direction in the three Cartesian planes. An isotropic solid would give three equal circles. Over all directions, in these planes or not, it runs from 16.9 to 49.6 GPa.

### Sound and the Debye temperature

With the standard atomic masses, the cell's 3107.37 u in 1178.70 Å³ make a density ρ of 4.378 g/cm³. In a polycrystal the longitudinal speed is √((K + 4G/3)/ρ) = 2.592 km/s and the transverse √(G/ρ) = 1.476 km/s. With these as v_l and v_t, Debye's mean speed is v = [(2/v_t³ + 1/v_l³)/3]^(−1/3) = 1.640 km/s. Averaging the single crystal's own 1/v³ over directions gives 1.607 km/s instead. With 45 atoms in the cell, Debye's wave number is k_D = (6π² N/V)^(1/3) = 1.3125 per Å, and the Debye temperature is ħ k_D v/k_B = 164 K. It governs the lattice's heat capacity at low temperatures, and ignores the optical branches.

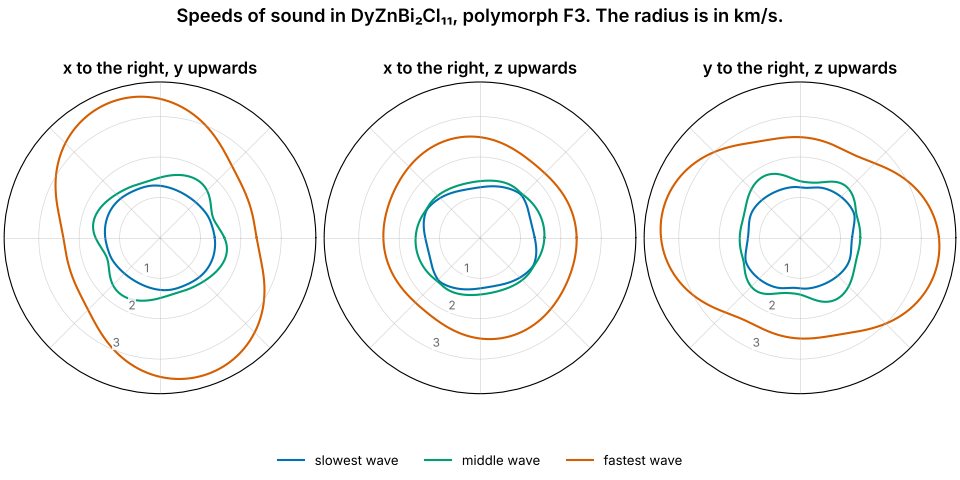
The phase speeds of the three sound waves of polymorph F3 along each direction in the three Cartesian planes. In these planes the slowest falls to 1.24 km/s, and the fastest reaches 3.57 km/s.

For error bars, the working above was repeated on 1,000 tensors. In each, every independent constant was shifted by a Gaussian draw with a standard deviation of 0.27 GPa. The noise in the pressure, 0.33 GPa, was drawn once for all the constants whose indices are both at most 3, and separately for each that has one such index. Half the range that holds the middle 68% of the results gives K = 16.7 ± 0.4 GPa, G = 9.5 ± 0.1 GPa, a Young's modulus of 24.0 ± 0.3 GPa, a Poisson's ratio of 0.260 ± 0.005, a longitudinal speed of 2.59 ± 0.02 km/s, a transverse speed of 1.48 ± 0.01 km/s and a Debye temperature of 164 ± 1 K. These leave out the uncertainty of Hill's mean itself, which the bounds put within ±1.4 GPa for K and ±0.6 GPa for G.

### Films

A film that is held to a substrate has an equal strain e in its plane and no stress on its faces. Its energy per volume is M e², where M is the plane's biaxial modulus, and its strain along the normal is proportional to e. The tensor gives these for the low-index planes:

| plane | biaxial modulus (GPa) | normal strain over e | energy at a misfit of 2% (meV/atom) |
| --- | --- | --- | --- |
| (1 0 0) | 33.3 | -0.75 | 2.2 |
| (0 1 0) | 26.7 | -0.50 | 1.7 |
| (0 0 1) | 43.2 | -0.65 | 2.8 |
| (1 1 0) | 42.4 | -0.75 | 2.8 |
| (1 0 1) | 33.6 | -0.74 | 2.2 |
| (1 0 −1) | 33.4 | -0.78 | 2.2 |
| (1 −1 0) | 29.2 | -0.56 | 1.9 |
| (0 1 1) | 25.8 | -0.70 | 1.7 |
| (0 1 −1) | 25.0 | -0.70 | 1.6 |
| (1 1 1) | 47.7 | -0.65 | 3.1 |
| (1 1 −1) | 38.7 | -0.83 | 2.5 |
| (1 −1 1) | 28.8 | -0.61 | 1.9 |
| (1 −1 −1) | 28.8 | -0.61 | 1.9 |

### How far to trust it

These are the constants of a perfect crystal at 0 K without vibrations. Warming usually softens a crystal, and pores soften a polycrystal much more. No error bar here covers the functional's own error. The cell has no centre of inversion, so a strain may polarise it. These constants are at zero electric field, and the sound speeds leave out the stiffening that such a polarisation would bring.

## Compression and biaxial strain of DyZnBi2Cl11, polymorph F3

The elastic constants hold for small strains. These calculations go further, to see how the crystal stiffens under pressure, which of its bonds give way, and what it would cost to hold it to a substrate. They also follow its gap.

This polymorph has several orderings, and the values are for one of them: F3-18, 45 atoms in P1, standing for 66% of the weight at 300 K.

### The set-up

The settings and the unstrained structure are those of the elastic constants: VASP with plane waves up to 600 eV and r²SCAN+rVV10, in a cell of 45 atoms with a 3×2×1 k-mesh. There is no spin polarisation or spin–orbit coupling. The 4f electrons of Dy are frozen in the core, as in the trivalent ion, so any moment of theirs, its coupling to strain and any change of valence are left out. Normal stresses first have the finite basis's offset taken off, which the strained cells put at 0.040 GPa, with tension positive, times the unstrained volume over the cell's own. The unstrained cell keeps a stress of -0.025 -0.027 -0.029 0.002 -0.003 -0.001 GPa, with tension positive and in the order xx, yy, zz, yz, xz, xy. All pressures, stresses and energies here are counted from the unstrained cell's. A gap is the least over the k-mesh and the two k-points at which an earlier k-mesh had its band edges, so an edge that moved elsewhere, or to another k-point that was equivalent before the strain, would be missed. The k-points are in the calculated cell's reciprocal vectors. A relaxation starts from a guess in the open learned potential PET-OMat, as far as that stays near the start, and DFT takes it to forces under 10 meV/Å, or 20 after eight points. One that doesn't get there may end by repeating its best geometry. For each point the listings have VASP's last cycle, its energy in eV and its stress, and then the largest force. The stress is in kbar, in the order xx, yy, zz, xy, yz, zx, and is positive in compression, so a tenth of the mean of the first three is a pressure in GPa. The unstrained cell's last point was:

```
DAV:  14    -0.730181441456E+03   -0.38322E-07   -0.73685E-09   984   0.156E-03
   1 F= -.73018144E+03 E0= -.73018144E+03  d E =-.464958E-52
  in kB      -0.15288    -0.13389    -0.11053     0.00930    -0.02443     0.02518
```

The levels, in eV, are:

```
on the mesh  k = 0.0000 0.5000 0.0000  highest filled 0.4954  lowest empty 4.6319
on the mesh  k = 0.3333 0.5000 0.0000  highest filled 0.3941  lowest empty 4.3186
at an edge   k = 0.0000 0.5000 0.0000  highest filled 0.4953  lowest empty 4.6320
at an edge   k = 0.5000 0.5000 0.0000  highest filled 0.3469  lowest empty 4.2218
```

The gap is 4.2218 − 0.4954 = 3.7264 eV.

### Under pressure

At each pressure the cell and the atoms relax to the least enthalpy, E + PV. The cell keeps its atoms and whatever symmetry it has, so a transition that needs a larger or less symmetric one would not show. Space groups are those found within 0.01 Å.

At a target of 0.50 GPa the points were:

```
point 1
DAV:  10    -0.730138670672E+03    0.62273E-06   -0.15092E-05  2072   0.184E-02
   1 F= -.73013867E+03 E0= -.73013867E+03  d E =-.735320E-82
  in kB       4.27116     4.32358     4.46602     0.01895    -0.04460     0.03596
  largest force 17.0 meV/Å
point 2
DAV:   9    -0.730127534327E+03    0.21145E-05   -0.93108E-06  1720   0.239E-02
   1 F= -.73012753E+03 E0= -.73012753E+03  d E =-.258131E-40
  in kB       4.68528     4.74376     4.70569     0.00968    -0.03075     0.02784
  largest force 4.7 meV/Å
```

The last point's cell, positions and forces are:

```
  volume of cell :     1145.61
      direct lattice vectors                 reciprocal lattice vectors
     6.191923723 -0.016106457 -0.012812500     0.161391293 -0.036596366 -0.006867007
     2.455338835 10.832058448 -0.020921818     0.000192431  0.092230618 -0.022945812
     1.687569955  4.240953317 17.060650907     0.000121440  0.000085620  0.058581115

 POSITION                                       TOTAL-FORCE (eV/Angst)
 -----------------------------------------------------------------------------------
      2.25480      4.54318      3.67988        -0.000911     -0.001343      0.000568
      9.10139     12.29235     11.72812        -0.000073     -0.000595     -0.000890
      3.60475      2.88686      6.65369         0.000398     -0.000489      0.001621
      7.14341     11.85904     16.25358        -0.000384      0.000041      0.000266
      5.89864     13.41608     13.50693         0.000162     -0.000764      0.000518
      5.42103      5.52640      1.90911         0.000242     -0.000595      0.000556
      9.14051     14.31061     14.68041        -0.000218     -0.000501     -0.000711
      5.85903     13.01449     10.25296        -0.001153     -0.000583     -0.000481
      6.84852      3.68052      8.90932        -0.000908     -0.002466     -0.002125
      5.25932      5.74731      5.24922         0.002505     -0.001908      0.002263
      2.36702      6.62551      0.78859         0.000493      0.000106      0.000463
      6.84373     10.01849      6.72958         0.000539      0.001752      0.000568
      4.09836      8.88722     11.84696        -0.000898      0.000101      0.000494
      6.11820     11.59577      3.59638        -0.000402      0.000129      0.000010
      8.46966      8.22155     16.25807        -0.000068     -0.000307      0.000594
      7.18979      9.82530     13.55534        -0.000701      0.000098      0.000725
      6.68861      1.88003      1.87629         0.000129     -0.000052      0.001080
      4.13921     10.86367     14.65189        -0.000698      0.000650      0.000501
      6.96989      9.86372     10.33356        -0.001499      0.000683     -0.001102
      3.64959     10.20933      8.52571         0.000925      0.001530     -0.000324
      6.63739      1.56105      5.21723         0.000463      0.001048      0.000501
      3.64910      2.88520      0.76343         0.000258     -0.000647      0.000421
      7.33903      8.21565      3.63710        -0.000236      0.000006     -0.000224
      5.35736      5.05994     11.75494        -0.000505     -0.001003     -0.000404
      2.26267      6.69482      6.78616        -0.000545     -0.001592     -0.000515
      3.52059      4.53474     16.24592         0.000041     -0.000738      0.000173
      2.19628      6.13677     13.54330        -0.000250     -0.000323     -0.000090
      4.19444      9.18995      1.87846         0.000271     -0.000098     -0.000160
      5.31180      7.13252     14.61032        -0.000395     -0.000736      0.000836
      2.28579      6.39901     10.30919         0.000669     -0.001340      0.002174
      5.29599      7.06987      8.66960         0.000544     -0.000538      0.000315
      3.98686      9.22471      5.12679         0.000163      0.000910     -0.000943
      7.42070     10.04255      0.78825        -0.000062      0.000392     -0.001025
      7.20240      5.85169      8.46415        -0.001222      0.001013     -0.002872
      2.61653      8.94392      6.93895        -0.000561      0.001689      0.003249
      5.70700      9.30772      8.54165         0.001551      0.004134     -0.001733
      4.74626     13.01710     16.17080         0.000126     -0.000718     -0.000229
      5.35412     11.18704     12.17182         0.000453     -0.000396      0.000864
      8.56362     10.57305      3.29113         0.000521     -0.000089      0.000234
      1.63012      3.80500     11.50315         0.001540      0.000305     -0.000264
      4.60097      3.18154      4.44971         0.002115      0.000826     -0.000980
      6.08629      9.37678     16.50749        -0.001518      0.000267     -0.002139
      7.32805      5.72466     16.41070        -0.001355     -0.000497     -0.000019
      6.46460      7.45133     12.29990         0.001503      0.000242     -0.000824
      3.53459      6.83288      3.35996        -0.001050      0.002396     -0.000939
 -----------------------------------------------------------------------------------
    total drift:                                0.004767      0.003354      0.003293
```

The levels, in eV, are:

```
on the mesh  k = 0.0000 0.5000 0.0000  highest filled 0.7688  lowest empty 4.9038
on the mesh  k = 0.3333 0.5000 0.0000  highest filled 0.6614  lowest empty 4.5862
at an edge   k = 0.0000 0.5000 0.0000  highest filled 0.7687  lowest empty 4.9038
at an edge   k = 0.5000 0.5000 0.0000  highest filled 0.6058  lowest empty 4.4860
```

The gap is 4.4860 − 0.7688 = 3.7172 eV.

At a target of 1.50 GPa the points were:

```
point 1
DAV:  10    -0.729881282498E+03    0.16104E-05   -0.22862E-06  1288   0.200E-02
   1 F= -.72988128E+03 E0= -.72988128E+03  d E =-.303930E-23
  in kB      13.52964    13.65030    13.90202     0.03479    -0.10541     0.08678
  largest force 31.7 meV/Å
point 2
DAV:  12    -0.729822907539E+03   -0.53107E-07   -0.31188E-06  1200   0.190E-02
   1 F= -.72982291E+03 E0= -.72982291E+03  d E =-.339955E-49
  in kB      14.76332    14.80861    14.80698     0.01063    -0.05720     0.04289
  largest force 7.3 meV/Å
```

The last point's cell, positions and forces are:

```
  volume of cell :     1096.52
      direct lattice vectors                 reciprocal lattice vectors
     6.076418089 -0.027680202 -0.021042103     0.164380540 -0.036520579 -0.006853637
     2.389028978 10.762268125 -0.048790252     0.000342221  0.092736224 -0.023166835
     1.624647886  4.173151549 16.729013933     0.000207759  0.000224529  0.059700200

 POSITION                                       TOTAL-FORCE (eV/Angst)
 -----------------------------------------------------------------------------------
      2.17895      4.49147      3.64908        -0.001181     -0.001454      0.001205
      8.84523     12.13789     11.43859        -0.000878      0.001077     -0.001062
      3.52596      2.88050      6.59145         0.000102      0.000764     -0.000086
      7.00666     11.73090     15.91440        -0.000318     -0.000287      0.000624
      5.76556     13.28263     13.19026         0.000004     -0.000485      0.000125
      5.33604      5.47849      1.90113         0.000074     -0.000761      0.000948
      8.90722     14.16316     14.31800         0.000015      0.000237     -0.001537
      5.70025     12.86703      9.94050        -0.000461     -0.000562      0.000274
      6.61806      3.57061      8.63159        -0.000417     -0.004036     -0.002133
      5.20393      5.69449      5.22761         0.002722     -0.004335      0.004157
      2.29371      6.57062      0.78641         0.001807     -0.000276      0.001391
      6.71372     10.03375      6.55917         0.001646      0.004207      0.002318
      3.94496      8.76621     11.55744        -0.001159     -0.000130     -0.001195
      5.95988     11.52399      3.51847        -0.000923      0.001326      0.000085
      8.31980      8.11480     15.92661        -0.001094     -0.000201      0.001216
      7.02127      9.68915     13.27752        -0.001101     -0.000342      0.001023
      0.51147      1.90140      1.88845        -0.000734      0.000403      0.001612
      4.00042     10.73957     14.33558        -0.000713     -0.000102      0.001039
      6.86890      9.73256     10.10439        -0.002075      0.000380     -0.002352
      3.57251     10.24922      8.36238         0.001669      0.000263     -0.002928
      6.55121      1.54810      5.19858        -0.001612      0.003871      0.001381
      3.57242      2.85836      0.78112         0.001176     -0.000117      0.000091
      7.15460      8.16277      3.57239         0.000209     -0.001635     -0.000675
      5.16678      4.96039     11.46345         0.000012     -0.002435     -0.001553
      2.19295      6.67781      6.60179        -0.002757     -0.001856     -0.000108
      3.46606      4.46302     15.93022        -0.000441     -0.000467      0.000243
      2.14295      6.03715     13.23861        -0.002058      0.000135     -0.000677
      4.12011      9.11316      1.82918         0.000013     -0.000737      0.000120
      5.15920      7.02337     14.30524         0.000534     -0.000647      0.001596
      2.19035      6.28297     10.02162         0.002042     -0.000899      0.005379
      5.11829      7.03434      8.47782         0.001530      0.001436      0.001252
      3.95335      9.16238      5.04367        -0.001367      0.000692     -0.000300
      7.24832      9.97227      0.75536        -0.000464      0.002255     -0.002012
      6.95495      5.72583      8.17319         0.006663     -0.001558     -0.000336
      2.55172      8.91385      6.82874         0.000616     -0.002973      0.001346
      5.57347      9.25326      8.32389        -0.000583      0.006282     -0.001162
      4.61486     12.88879     15.84229         0.000522     -0.000661     -0.000461
      5.21298     11.06257     11.87068         0.000294      0.000925     -0.002373
      8.40416     10.50551      3.24118         0.000330     -0.000722      0.001115
      1.55490      3.73123     11.24394         0.002423     -0.000545     -0.005592
      4.53822      3.16421      4.39030         0.002373      0.000953      0.002262
      5.93148      9.26173     16.16201        -0.000840     -0.001141     -0.000128
      7.15667      5.64162     16.07112        -0.003087     -0.001034      0.001606
      6.29920      7.34267     11.98013         0.001622     -0.000481     -0.003615
      3.45144      6.78248      3.33542        -0.004138      0.005674     -0.002120
 -----------------------------------------------------------------------------------
    total drift:                               -0.002593      0.003013      0.001950
```

The levels, in eV, are:

```
on the mesh  k = 0.0000 0.5000 0.0000  highest filled 1.2054  lowest empty 5.3233
on the mesh  k = 0.3333 0.5000 0.0000  highest filled 1.0963  lowest empty 5.0169
at an edge   k = 0.0000 0.5000 0.0000  highest filled 1.2053  lowest empty 5.3232
at an edge   k = 0.5000 0.5000 0.0000  highest filled 1.0339  lowest empty 4.9117
```

The gap is 4.9117 − 1.2054 = 3.7063 eV.

At a target of 3.00 GPa the points were:

```
point 1
DAV:  10    -0.729147856112E+03    0.13316E-05   -0.26398E-06  1336   0.204E-02
   1 F= -.72914786E+03 E0= -.72914786E+03  d E =-.196254E-62
  in kB      27.89837    27.79575    28.82659     0.13992    -0.11992     0.38368
  largest force 101.1 meV/Å
point 2
DAV:  12    -0.729043435233E+03   -0.68619E-06   -0.83880E-06  1728   0.189E-02
   1 F= -.72904344E+03 E0= -.72904344E+03  d E =-.572766E-25
  in kB      30.13063    29.96571    29.92617     0.01867    -0.00005     0.30062
  largest force 87.3 meV/Å
point 3
DAV:  11    -0.728970890871E+03   -0.47457E-06   -0.34204E-06  1360   0.122E-02
   1 F= -.72897089E+03 E0= -.72897089E+03  d E =-.438709E-59
  in kB      31.66662    31.19795    31.90869    -0.07775     0.14131     1.07787
  largest force 299.5 meV/Å
point 4
DAV:  10    -0.729052657915E+03    0.15240E-05   -0.11049E-05  2000   0.190E-02
   1 F= -.72905266E+03 E0= -.72905266E+03  d E =-.583414E-52
  in kB      30.02518    30.14153    29.72557    -0.04132     0.05307    -0.06925
  largest force 84.8 meV/Å
point 5
DAV:  10    -0.729061842737E+03    0.11129E-05   -0.12283E-05  2048   0.131E-02
   1 F= -.72906184E+03 E0= -.72906184E+03  d E =-.216812E-52
  in kB      29.80536    29.82046    29.71933    -0.03151     0.02910     0.02241
  largest force 30.0 meV/Å
point 6
DAV:   9    -0.729065674633E+03    0.28913E-06   -0.15050E-05  1680   0.213E-02
   1 F= -.72906567E+03 E0= -.72906567E+03  d E =-.510130E-52
  in kB      29.71732    29.69706    29.79036     0.00887     0.06098     0.08415
  largest force 34.0 meV/Å
point 7
DAV:   8    -0.729066966015E+03    0.13455E-05   -0.25131E-06  1240   0.139E-02
   1 F= -.72906697E+03 E0= -.72906697E+03  d E =-.663544E-52
  in kB      29.76264    29.76629    29.79912     0.01534    -0.00056     0.02517
  largest force 11.9 meV/Å
point 8
DAV:  10    -0.729071501576E+03   -0.51478E-06   -0.76065E-06  1456   0.136E-02
   1 F= -.72907150E+03 E0= -.72907150E+03  d E =-.189231E-51
  in kB      29.63813    29.66707    29.67364     0.01968    -0.01903     0.01138
  largest force 12.8 meV/Å
point 9
DAV:   7    -0.729071300136E+03   -0.43652E-06   -0.27705E-06  1216   0.131E-02
   1 F= -.72907130E+03 E0= -.72907130E+03  d E =-.140879E-51
  in kB      29.72041    29.72629    29.77322     0.01387    -0.01598     0.02958
  largest force 7.4 meV/Å
```

The last point's cell, positions and forces are:

```
  volume of cell :     1041.03
      direct lattice vectors                 reciprocal lattice vectors
     5.970362967 -0.035022372 -0.033561485     0.167242658 -0.036466860 -0.006658555
     2.333569017 10.710156991 -0.044079481     0.000411996  0.093180993 -0.023945688
     1.554963542  4.166207935 16.238916469     0.000346764  0.000177567  0.061501703

 POSITION                                       TOTAL-FORCE (eV/Angst)
 -----------------------------------------------------------------------------------
      2.11148      4.44467      3.61016        -0.000810     -0.001071      0.000496
      8.60800     12.09450     11.07699        -0.000329      0.000248     -0.000236
      3.42218      2.82296      6.42705        -0.000289     -0.001261      0.000864
      6.87817     11.66931     15.48231        -0.000168      0.000231     -0.000217
      5.63271     13.21980     12.80503        -0.000220      0.000433     -0.000128
      5.24382      5.44095      1.95433        -0.000189      0.000133     -0.000112
      8.68024     14.11222     13.85218        -0.000047      0.000134      0.000211
      5.57413     12.83242      9.56949         0.000826     -0.000416     -0.000730
      6.37965      3.49553      8.25710         0.000353     -0.001870      0.000839
      5.29965      5.53803      5.32156         0.000205     -0.000201     -0.001329
      2.22445      6.52811      0.83650        -0.000378     -0.000176     -0.000943
      6.67102     10.02905      6.31421         0.001085     -0.000028     -0.000187
      3.78866      8.72768     11.17432         0.000118      0.000191      0.000089
      5.81152     11.46354      3.42674        -0.000925     -0.001218      0.000799
      8.17653      8.08016     15.48266        -0.000045     -0.000086      0.000050
      6.83939      9.62770     12.89583        -0.000054      0.000642     -0.000135
      0.52256      1.89475      1.89515        -0.000141      0.000081      0.000206
      3.85253     10.68422     13.93136        -0.000258      0.000220     -0.000120
      6.79337      9.72257      9.79422        -0.000076      0.000872      0.000223
      3.53787     10.38432      8.13618        -0.001296     -0.000346      0.000253
      6.46909      1.55505      5.13925         0.000325     -0.000182      0.001475
      3.51381      2.83937      0.81768        -0.000086      0.000215     -0.000180
      6.97183      8.10471      3.50456        -0.001008      0.001072      0.001215
      4.96156      4.93666     11.07285         0.000238      0.000535      0.000438
      2.27188      6.65148      6.40868         0.000443     -0.000388      0.002207
      3.40223      4.46334     15.47874        -0.000017      0.000212      0.000045
      2.07649      6.02617     12.80828         0.000107      0.000362      0.000388
      4.05050      9.03996      1.81246         0.000096     -0.000068      0.000659
      5.01555      6.99666     13.86829        -0.000306      0.000228      0.000245
      1.98808      6.20395      9.56531         0.001474      0.001664      0.001162
      4.97002      7.11499      8.31416        -0.000028      0.000997      0.001368
      3.94602      9.12496      4.95834        -0.000221      0.000471      0.000839
      7.10284      9.91909      0.75406         0.000392      0.000128      0.000168
      6.47883      5.58855      7.45963        -0.000850     -0.000177     -0.001252
      2.55449      8.86619      6.75490         0.000563     -0.001617      0.001419
      5.47505      9.30202      8.03950         0.000066     -0.000275      0.000703
      4.49945     12.84331     15.38045        -0.000342      0.000350      0.000143
      5.05673     11.03193     11.47843         0.000069      0.000190      0.000391
      8.26112     10.45323      3.21267         0.000068      0.000158      0.000266
      1.47166      3.76943     10.80951         0.002010      0.004557     -0.003323
      4.48746      3.11143      4.24618        -0.000281     -0.007294     -0.001229
      5.79963      9.20226     15.66068         0.001285     -0.000425     -0.001733
      6.97445      5.61583     15.54430        -0.001059     -0.000028     -0.001261
      6.13793      7.30064     11.48240         0.003169      0.004280     -0.001744
      3.30476      6.76107      3.29550        -0.003470     -0.001478     -0.002305
 -----------------------------------------------------------------------------------
    total drift:                                0.007517     -0.004578     -0.003784
```

The levels, in eV, are:

```
on the mesh  k = 0.0000 0.5000 0.0000  highest filled 1.7632  lowest empty 5.6774
on the mesh  k = 0.3333 0.5000 0.0000  highest filled 1.6262  lowest empty 5.5649
at an edge   k = 0.0000 0.5000 0.0000  highest filled 1.7632  lowest empty 5.6772
at an edge   k = 0.5000 0.5000 0.0000  highest filled 1.5868  lowest empty 5.4607
```

The gap is 5.4607 − 1.7632 = 3.6975 eV.

Together, the points are:

| pressure (GPa) | volume (Å³/atom) | energy (meV/atom) | a, b, c (Å) | space group | gap (eV) | Bi–Cl (Å) | Dy–Cl (Å) | Zn–Cl (Å) |
| --- | --- | --- | --- | --- | --- | --- | --- | --- |
| 0.000 | 26.193 | 0.00 | 6.2713, 11.1649, 17.8807 | P1 | 3.726 | 2.8004 | 2.7420 | 2.2716 |
| 0.486 | 25.458 | 1.20 | 6.1920, 11.1069, 17.6607 | P1 | 3.717 | 2.7945 | 2.7355 | 2.2681 |
| 1.496 | 24.367 | 7.97 | 6.0765, 11.0243, 17.3180 | P1 | 3.706 | 2.7843 | 2.7244 | 2.2632 |
| 2.993 | 23.134 | 24.67 | 5.9706, 10.9615, 16.8368 | P1 | 3.697 | 2.7752 | 2.7100 | 2.2900 |

By 1.50 GPa the crystal's lengths have changed by -2.38% on average, and its mean bond lengths by -0.58% for Bi–Cl, -0.64% for Dy–Cl and -0.37% for Zn–Cl. The columns of bonds follow the same pairs of atoms at every pressure, those that at rest are within 1.2 times an atom's nearest distance and under 1 Å longer than the sum of the covalent radii, or else under 1.1 times that sum, counting only a cation's distances to anions. No kind of bond shortens nearly as much as the cell, so the volume is lost largely by bending or from the spaces between the polyhedra.

The Birch–Murnaghan equation of third order is P = (3K/2)(x⁷ − x⁵)[1 + (3/4)(K′ − 4)(x² − 1)], with x = (V₀/V)^(1/3). With V₀ held at 26.193 Å³/atom, a fit to 3 points gives K = 15.0 GPa and K′ = 9.31. It returns the pressures 0.000 0.486 1.496 GPa, and misses none by more than 0.000. A single crystal under pressure has the same stress everywhere, so K should equal Reuss's bound from the elastic tensor, which is 15.3 GPa.

The parabola through the three points nearest to zero pressure gives the gap a slope of -21.6 meV/GPa. Against the logarithm of the volume the slope, which is the gap's deformation potential, is +0.35 eV.

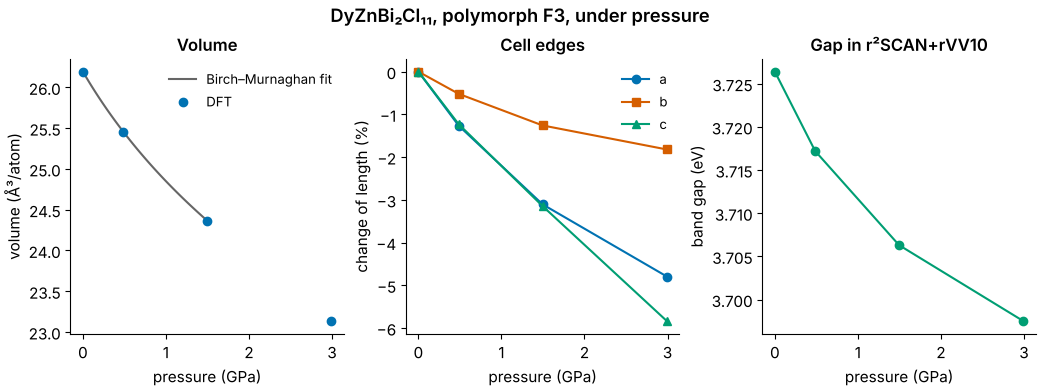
The volume of polymorph F3 against pressure (left), and the change in its cell's edges (middle) and its gap in DFT (right). That is the conventional P1 cell of these runs, whose a, b and c at rest are 6.27, 11.16 and 17.88 Å. At 2.99 GPa the volume is 11.7% smaller than at rest.

### As a strained film

The (0 0 1) planes are the lattice's most widely spaced, with the normal (0.00, 0.00, 1.00), and are the one orientation tried for a film. That plane is stretched or squeezed equally in all directions, as a substrate would hold it, with a positive misfit for a stretch, while the atoms, the thickness and the tilt of the cell's third axis relax. The cell is bulk crystal, with no surface or interface.

At a misfit of -2.0% the points were:

```
point 1
DAV:  10    -0.730036737649E+03    0.15348E-05   -0.35834E-06  1304   0.207E-02
   1 F= -.73003674E+03 E0= -.73003674E+03  d E =-.715695E-40
  in kB       7.02636    11.12787    -1.28309    -1.62533    -0.04035     0.13288
  largest force 23.0 meV/Å
point 2
DAV:  11    -0.730038978418E+03    0.15130E-05   -0.33665E-06  1184   0.240E-02
   1 F= -.73003898E+03 E0= -.73003898E+03  d E =-.120627E-30
  in kB       7.36099    11.85690    -0.11113    -1.76943    -0.01698     0.00892
  largest force 7.6 meV/Å
point 3
DAV:   9    -0.730038414621E+03   -0.16405E-05   -0.10552E-05  1688   0.230E-02
   1 F= -.73003841E+03 E0= -.73003841E+03  d E =-.468594E-29
  in kB       7.42112    11.91125    -0.06320    -1.76467    -0.02317     0.00560
  largest force 6.6 meV/Å
point 4
DAV:   9    -0.730038966701E+03   -0.11074E-05   -0.60627E-06  1408   0.156E-02
   1 F= -.73003897E+03 E0= -.73003897E+03  d E =-.946717E-28
  in kB       7.43950    11.90121    -0.08958    -1.76393    -0.02564     0.01305
  largest force 5.4 meV/Å
```

The last point's cell, positions and forces are:

```
  volume of cell :     1147.43
      direct lattice vectors                 reciprocal lattice vectors
     6.145861729 -0.003571545  0.000154846     0.162689472 -0.037548167 -0.007149170
     2.458527626 10.661829938 -0.049741246     0.000054995  0.093676882 -0.022070437
     1.719324155  4.119533918 17.489442761    -0.000001284  0.000266756  0.057114644

 POSITION                                       TOTAL-FORCE (eV/Angst)
 -----------------------------------------------------------------------------------
      2.23204      4.47937      3.74163         0.000675      0.000799      0.000185
      9.10546     12.07037     12.04514        -0.000030      0.001463      0.001129
      3.59627      2.89937      6.78515         0.000646     -0.000171     -0.000090
      7.13551     11.64281     16.64268        -0.000587      0.000004      0.000049
      5.88394     13.18565     13.83092        -0.000766      0.000461     -0.001080
      5.38984      5.42956      1.89996        -0.000144      0.000059     -0.000527
      9.07222     14.06098     15.10971        -0.000434      0.000291      0.002875
      5.93669     12.74418     10.53135         0.000339     -0.000864      0.001266
      6.88425      3.55000      9.17882        -0.000003      0.001684     -0.000364
      5.24414      5.74021      5.29891         0.000404     -0.000748     -0.001667
      2.34313      6.53870      0.76943         0.000420      0.000016     -0.000091
      6.79686      9.84907      6.94152         0.000361      0.001108      0.001350
      4.11209      8.68694     12.16365        -0.000052      0.000314      0.001047
      6.08347     11.42917      3.67580         0.000815     -0.001531      0.000413
      8.45193      8.04572     16.63237        -0.000799     -0.000793     -0.000525
      7.22284      9.64969     13.88176        -0.000016      0.000203     -0.001076
      6.60500      1.90826      1.92709         0.000360     -0.000617      0.000117
      4.16623     10.61374     15.00558         0.000394     -0.000402      0.000232
      6.95583      9.61776     10.60631        -0.000785     -0.001217      0.000881
      3.64626     10.00355      8.71182        -0.000614     -0.001563     -0.000095
      6.61172      1.56953      5.32110         0.000690     -0.000256     -0.002124
      3.55810      2.83652      0.75645        -0.000341      0.000163     -0.001023
      7.29625      8.10881      3.70337         0.001339     -0.000201     -0.000523
      5.36641      4.91646     12.05355         0.000962      0.000166     -0.000357
      2.28030      6.53028      6.96564        -0.002090      0.001928     -0.000399
      3.51920      4.40564     16.67688        -0.000851     -0.000653      0.000014
      2.25938      5.93359     13.83940         0.000133     -0.001338     -0.003418
      4.21236      9.07647      1.92586         0.000877     -0.000279      0.002281
      5.33683      6.96478     14.98162         0.000880     -0.000577      0.000022
      2.31772      6.28731     10.55486        -0.001585      0.001874     -0.001064
      5.28504      6.87326      8.85162        -0.000735      0.003106     -0.002248
      3.95897      9.07625      5.22228        -0.001221     -0.000827      0.000569
      7.37949      9.88482      0.82065         0.001210     -0.000882      0.000794
      7.23012      5.72074      8.70292        -0.003542     -0.000957      0.000188
      2.63521      8.78459      7.07246        -0.001462      0.000101      0.000971
      5.71060      9.11027      8.78270        -0.000789      0.000421     -0.000413
      4.71908     12.74933     16.53440         0.000632      0.000372     -0.000195
      5.38948     10.96570     12.48414        -0.000048     -0.000116     -0.000872
      8.54002     10.44580      3.34642         0.000297      0.000083      0.000545
      1.70817      3.72548     11.74991        -0.003581     -0.001960     -0.001799
      4.56714      3.17380      4.56501         0.001362      0.000742      0.005148
      6.06236      9.18378     16.91601         0.003941      0.000460      0.000315
      7.26817      5.58026     16.88212         0.003219      0.000524     -0.000367
      6.49303      7.28466     12.65797        -0.000107     -0.000483     -0.002008
      3.54848      6.75519      3.38244         0.000626      0.000094      0.001936
 -----------------------------------------------------------------------------------
    total drift:                                0.002562     -0.005581      0.009798
```

The levels, in eV, are:

```
on the mesh  k = 0.0000 0.5000 0.0000  highest filled 0.7977  lowest empty 4.8837
on the mesh  k = 0.3333 0.5000 0.0000  highest filled 0.6665  lowest empty 4.6260
at an edge   k = 0.0000 0.5000 0.0000  highest filled 0.7978  lowest empty 4.8839
at an edge   k = 0.5000 0.5000 0.0000  highest filled 0.6013  lowest empty 4.5236
```

The gap is 4.5236 − 0.7978 = 3.7258 eV.

At a misfit of +2.0% the points were:

```
point 1
DAV:  10    -0.730064141464E+03    0.20486E-06   -0.99934E-06  1808   0.142E-02
   1 F= -.73006414E+03 E0= -.73006414E+03  d E =-.275703E-72
  in kB      -5.59523    -9.12102     1.07899     1.36767    -0.07581     0.03412
  largest force 23.7 meV/Å
point 2
DAV:  11    -0.730068952486E+03   -0.14894E-05   -0.34932E-06  1264   0.210E-02
   1 F= -.73006895E+03 E0= -.73006895E+03  d E =-.279130E-27
  in kB      -5.73840    -9.76959    -0.02086     1.59301    -0.02939     0.04003
  largest force 9.5 meV/Å
point 3
DAV:   9    -0.730069160769E+03   -0.21008E-05   -0.12745E-05  1720   0.229E-02
   1 F= -.73006916E+03 E0= -.73006916E+03  d E =-.257256E-53
  in kB      -5.70171    -9.82158    -0.15442     1.60831    -0.02342     0.03697
  largest force 6.9 meV/Å
point 4
DAV:  10    -0.730069227513E+03    0.18263E-06   -0.25333E-06  1112   0.114E-02
   1 F= -.73006923E+03 E0= -.73006923E+03  d E =-.105983E-51
  in kB      -5.70608    -9.75171    -0.08687     1.58679    -0.03011     0.03270
  largest force 5.8 meV/Å
```

The last point's cell, positions and forces are:

```
  volume of cell :     1211.29
      direct lattice vectors                 reciprocal lattice vectors
     6.396695635 -0.003714750 -0.007308069     0.156302038 -0.036013424 -0.006794821
     2.558979658 11.097001776  0.048964904     0.000025521  0.090212313 -0.023517003
     1.768369099  4.452199751 17.080763380     0.000066801 -0.000274017  0.058609901

 POSITION                                       TOTAL-FORCE (eV/Angst)
 -----------------------------------------------------------------------------------
      2.37477      4.69386      3.65538        -0.000153      0.000147      0.000050
      9.49208     12.73524     11.82429         0.000272     -0.000420     -0.001308
      3.68020      2.86364      6.56765        -0.000730      0.001354      0.000231
      7.37863     12.24715     16.33392        -0.000072     -0.000052     -0.000042
      6.14608     13.81212     13.62079         0.000094     -0.000433      0.000125
      5.57610      5.69666      1.94319        -0.000047      0.000338      0.000381
      9.58709     14.78190     14.72545        -0.000560      0.000104     -0.000490
      6.04429     13.47898     10.40814         0.000159      0.000693     -0.000537
      7.15902      3.95695      9.02759         0.000253     -0.001709     -0.001004
      5.35023      5.79109      5.25127         0.000657      0.000335      0.000526
      2.51288      6.79717      0.82040        -0.000291      0.000378     -0.000135
      7.08962     10.19840      6.76756        -0.000418     -0.000202     -0.001637
      4.32844      9.24746     11.94066        -0.000557     -0.000155      0.000198
      6.38610     11.85165      3.60055        -0.000173      0.001568     -0.000480
      8.72432      8.54546     16.34660         0.000321      0.000708      0.000651
      7.42104     10.18800     13.60351        -0.000591     -0.000701      0.000739
      0.51466      1.87058      1.85858        -0.000212      0.000467      0.000393
      4.34413     11.27930     14.73167        -0.000946      0.000197     -0.000043
      7.13580     10.27831     10.36036         0.001127      0.002162      0.000592
      3.78625     10.38096      8.57254         0.000481      0.001567      0.001131
      6.76326      1.58620      5.14701         0.000074      0.001790      0.000678
      3.85331      2.99114      0.77487        -0.000574     -0.000237      0.000903
      7.65273      8.40419      3.66029        -0.000741      0.000254     -0.000381
      5.64406      5.34614     11.85419        -0.000475     -0.001844      0.000145
      2.37383      6.90800      6.88146         0.001430     -0.001801     -0.000269
      3.61936      4.76051     16.23927         0.000020      0.000211     -0.000150
      2.24870      6.48229     13.64827        -0.000461      0.000493      0.000336
      4.29655      9.40961      1.91428        -0.000147      0.000808     -0.000550
      5.54017      7.45299     14.66601        -0.000405     -0.000699     -0.000184
      2.39173      6.66475     10.44325         0.002324     -0.002853      0.001361
      5.57999      7.32234      8.76593         0.000453     -0.001439      0.003997
      4.06504      9.47366      5.16154         0.000896      0.001116     -0.000947
      7.72937     10.29515      0.79702        -0.001102      0.000808     -0.000461
      7.52289      6.14421      8.60856         0.001189      0.000358      0.000581
      2.69905      9.17015      6.97719         0.001005      0.001118     -0.001614
      5.89665      9.57979      8.59123         0.001219     -0.000354      0.000618
      4.99696     13.45497     16.23991        -0.000745     -0.000419      0.000168
      5.55124     11.57437     12.26253        -0.000162     -0.000449      0.001221
      8.82631     10.79721      3.31495         0.000345      0.000676     -0.000556
      1.68669      3.98175     11.62085         0.002623      0.000482     -0.000277
      4.71370      3.20476      4.39450         0.002107      0.002051     -0.003276
      6.35366      9.72974     16.57737        -0.003201     -0.002575     -0.000317
      7.65371      5.99527     16.41881        -0.004562     -0.003506     -0.000296
      6.69452      7.76865     12.37446        -0.000341     -0.001641      0.003214
      3.64152      6.97611      3.38625         0.000618      0.001306     -0.003288
 -----------------------------------------------------------------------------------
    total drift:                                0.002742     -0.007943     -0.006433
```

The levels, in eV, are:

```
on the mesh  k = 0.0000 0.0000 0.0000  highest filled 0.2113  lowest empty 4.0779
on the mesh  k = 0.3333 0.5000 0.0000  highest filled 0.1363  lowest empty 3.9969
at an edge   k = 0.0000 0.5000 0.0000  highest filled 0.2048  lowest empty 4.3095
at an edge   k = 0.5000 0.5000 0.0000  highest filled 0.1083  lowest empty 3.9106
```

The gap is 3.9106 − 0.2113 = 3.6993 eV.

The stress that the unstrained cell keeps does work on any strain, which would favour one sign. So the strain energy is the energy less V₀ σ₀:ε, where ε is the whole strain of the relaxed cell. Together, the points are:

| misfit (%) | energy (meV/atom) | strain energy (meV/atom) | from the elastic tensor (meV/atom) | mean tension in the plane (GPa) | strain along the normal (%) | space group | gap (eV) |
| --- | --- | --- | --- | --- | --- | --- | --- |
| -2.0 | 3.17 | 3.07 | 2.82 | -0.982 | 1.36 | P1 | 3.726 |
| 0.0 | 0.00 | 0.00 | 0.00 | 0.000 | 0.00 | P1 | 3.726 |
| 2.0 | 2.49 | 2.60 | 2.82 | 0.760 | -1.23 | P1 | 3.699 |

The elastic tensor gives this plane a biaxial modulus M of 43.2 GPa, an energy of M e² per volume, and a strain along the normal of -0.65 e. The strain energies depart from that as the response stops being linear.

A strain can split a band edge or change which band it is, so the gap's slope is given for each side, from the unstrained point and the nearest other. For each 1% by which the misfit rises it is 0 meV when squeezed and -14 meV when stretched.

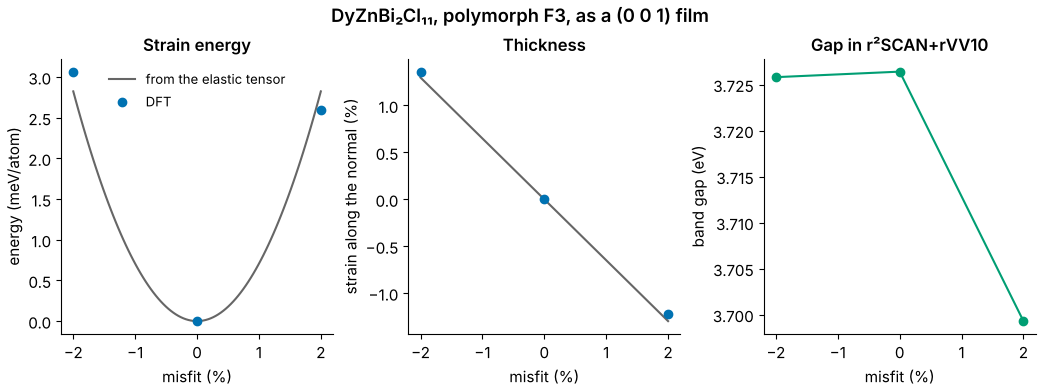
The strain energy of polymorph F3 when its (0 0 1) plane is stretched or squeezed equally in all directions (left), and its strain along the normal (middle) and its gap in DFT (right). The grey lines are what the elastic tensor predicts.

Between 1.50 and 2.99 GPa an atom of Zn moves by 0.57 Å, so the structure has rearranged, and any fits, slopes and changes of lengths use only the points before that.

### How far to trust it

These runs follow this polymorph alone, in its own cell and symmetry, so they would miss most transitions. These gaps are those of r²SCAN+rVV10, which are usually too small, so their changes mean more than their sizes.

## Ideal strength of DyZnBi2Cl11, polymorph F3

The ideal strength is the highest stress that a perfect crystal bears before it gives way. A real one fails at its flaws far sooner, but the ideal strength sets the limit, and shows which bonds go first and whether shear or tension is the easier way to fail.

This polymorph has several orderings, and the values are for one of them: F3-18, 45 atoms in P1, standing for 66% of the weight at 300 K.

The settings and the unstrained structure are those of the elastic constants: VASP with plane waves up to 600 eV and r²SCAN+rVV10, in a cell of 45 atoms with a 3×2×1 k-mesh. There is no spin polarisation or spin–orbit coupling. The 4f electrons of Dy are frozen in the core, as in the trivalent ion, so any moment of theirs, its coupling to strain and any change of valence are left out. A load is applied in steps, each to the last one's relaxed cell. One strain is imposed, and the other five and the atoms relax until those stresses match the unstrained cell's, to forces under 10 meV/Å, or 20 after eight points. A relaxation starts from a guess in the open learned potential PET-OMat, where that stays near the start. That guess could break a bond too soon, so where the stress falls by over 3% straight after its highest, the step is done again without it. A load ends once its stress has fallen by about 2% from its highest, or after twelve steps, or at a step that doesn't settle. So only the first peak is found, which may be a slip or a change of structure rather than a fracture. The first pull is across the most widely spaced planes. The shear slides the most widely spaced planes along their shortest repeat, in one sense only. The cell keeps whatever symmetry the load leaves it, so a weaker way of failing that breaks that symmetry, or needs a larger cell, would be missed. The numbers of k-points and of points in the Fourier grids stay as they were, so along a stretch the k-mesh gets finer and the grids coarser.

For each point the listings have VASP's last cycle, its energy in eV and its stress, and then the largest force. The stress is in kbar, in the order xx, yy, zz, xy, yz, zx, and is positive in compression. In the tables it is multiplied by −0.1 and resolved on the load. It is the true stress, and the strain is the engineering one. Normal stresses first have the finite basis's offset taken off, which is 0.040 GPa, with tension positive, times the unstrained volume over the cell's own. The unstrained cell keeps a stress of -0.025 -0.027 -0.029 0.002 -0.003 -0.001 GPa, with tension positive and in the order xx, yy, zz, yz, xz, xy. Indices are the conventional cell's, and Cartesian directions refer to the frame that has x along a and y in the plane of a and b. The unstrained cell's last point was:

```
DAV:  14    -0.730181441456E+03   -0.38322E-07   -0.73685E-09   984   0.156E-03
   1 F= -.73018144E+03 E0= -.73018144E+03  d E =-.464958E-52
  in kB      -0.15288    -0.13389    -0.11053     0.00930    -0.02443     0.02518
```

Gaps are followed on the k-mesh alone, whose points are in the calculated cell's reciprocal vectors, so the true one may be smaller.

The levels, in eV, are:

```
on the mesh  k = 0.0000 0.5000 0.0000  highest filled 0.4954  lowest empty 4.6319
on the mesh  k = 0.3333 0.5000 0.0000  highest filled 0.3941  lowest empty 4.3186
```

The gap is 4.3186 − 0.4954 = 3.8232 eV.

### The pull across (0 0 1)

In Cartesian axes the pull is along (0.00, 0.00, 1.00). Each step adds a strain of 4% to the last cell. At step 3 the stress fell when the relaxation started from the guess, so that run is set aside, and from that step on the listings are of runs without one.

Step 1:

```
point 1
DAV:  10    -0.730060839985E+03    0.77177E-06   -0.35025E-06  1448   0.126E-02
   1 F= -.73006084E+03 E0= -.73006084E+03  d E =-.582491E-31
  in kB       0.52674     0.58989    -8.05485     0.06118     0.01260     0.08502
  largest force 29.0 meV/Å
point 2
DAV:  12    -0.730067295157E+03    0.77483E-06   -0.55328E-06  1408   0.174E-02
   1 F= -.73006730E+03 E0= -.73006730E+03  d E =-.725168E-58
  in kB      -0.01218    -0.02122    -7.75838     0.00982     0.00856     0.02373
  largest force 8.2 meV/Å
point 3
DAV:   7    -0.730067970913E+03    0.18707E-05   -0.20305E-05  2352   0.472E-02
   1 F= -.73006797E+03 E0= -.73006797E+03  d E =-.956316E-53
  in kB      -0.25301    -0.26586    -7.81532     0.01600     0.02218     0.03967
  largest force 9.3 meV/Å
point 4
DAV:  14    -0.730052645835E+03   -0.30302E-06   -0.29052E-06  1240   0.143E-02
   1 F= -.73005265E+03 E0= -.73005265E+03  d E =-.641039E-48
  in kB      -0.81207    -0.63080    -6.52085    -0.03364    -0.18323    -0.00281
  largest force 62.0 meV/Å
point 5
DAV:  12    -0.730068203820E+03    0.35629E-06   -0.17275E-05  2344   0.270E-02
   1 F= -.73006820E+03 E0= -.73006820E+03  d E =-.464104E-48
  in kB       0.05589     0.07096    -7.25072     0.00597    -0.02295     0.02352
  largest force 11.9 meV/Å
point 6
DAV:   8    -0.730068430426E+03   -0.54166E-06   -0.49542E-06  1432   0.128E-02
   1 F= -.73006843E+03 E0= -.73006843E+03  d E =-.840118E-48
  in kB      -0.36967    -0.34392    -7.67371     0.00089    -0.06385     0.00572
  largest force 7.6 meV/Å
point 7
DAV:  11    -0.730065723432E+03    0.21557E-06   -0.29626E-06  1304   0.151E-02
   1 F= -.73006572E+03 E0= -.73006572E+03  d E =-.499689E-48
  in kB      -0.22126    -0.16693    -7.96157     0.01809    -0.01398     0.02877
  largest force 18.2 meV/Å
point 8
DAV:  15    -0.730068247301E+03   -0.34914E-06   -0.32367E-06  1128   0.965E-03
   1 F= -.73006825E+03 E0= -.73006825E+03  d E =-.288091E-47
  in kB      -0.26492    -0.23103    -7.71638     0.00865    -0.03521     0.01757
  largest force 5.1 meV/Å
```

The last point's cell, positions and forces are:

```
  volume of cell :     1211.48
      direct lattice vectors                 reciprocal lattice vectors
     6.234630224 -0.010970258  0.030103355     0.160366038 -0.036782598 -0.007522732
     2.481244146 10.812474437  0.026105832     0.000269218  0.092477241 -0.022056569
     1.825670333  4.282690086 17.978447831    -0.000268910 -0.000072693  0.055666778

 POSITION                                       TOTAL-FORCE (eV/Angst)
 -----------------------------------------------------------------------------------
      2.28122      4.55920      3.76378        -0.000007      0.000403     -0.000241
      9.33142     12.37710     12.55407        -0.000487      0.000453      0.001361
      3.63581      2.89064      6.78560         0.001102      0.000284     -0.001721
      7.26087     11.90116     17.17225         0.000058     -0.000216      0.000216
      6.00169     13.45152     14.36130        -0.000350     -0.000138      0.001131
      5.42223      5.51133      1.93637        -0.000215     -0.000032      0.000176
      9.27032     14.37392     15.67184         0.000063     -0.000606      0.000073
      6.10280     13.07601     11.08359        -0.000578      0.000357      0.001448
      7.14080      3.73964      9.65674         0.000715      0.000960      0.001767
      5.24926      5.79546      5.34162        -0.000608      0.001055     -0.001641
      2.38945      6.66337      0.79286        -0.000069      0.000207     -0.000353
      6.90197      9.88843      7.23462        -0.000109      0.000223      0.000333
      4.25851      8.93395     12.64461         0.000470     -0.000885      0.000820
      6.18744     11.57354      3.78155         0.000323     -0.000175     -0.000506
      8.59344      8.26094     17.15081         0.000117     -0.000165      0.000221
      7.38094      9.91157     14.31232        -0.000183     -0.000073      0.000962
      6.68283      1.88633      1.93718        -0.000224     -0.000314     -0.000216
      4.29880     10.86510     15.49794        -0.000164     -0.000270      0.000645
      7.00528      9.88772     10.97325        -0.000595     -0.000811      0.000076
      3.71293     10.05255      8.97513        -0.000947     -0.001877     -0.000692
      6.67636      1.58573      5.31302        -0.000270     -0.000377     -0.001159
      3.61899      2.86605      0.75235         0.000066     -0.000013     -0.000215
      7.41809      8.20714      3.81259         0.000274      0.000176     -0.000728
      5.56575      5.11464     12.52956        -0.000023     -0.000170      0.000726
      2.39889      6.61935      7.32242        -0.000251      0.000249     -0.000038
      3.61222      4.54694     17.14207        -0.000077     -0.000013      0.000009
      2.33531      6.15806     14.30054        -0.000733     -0.000287      0.001572
      4.27161      9.21197      2.06817        -0.000081     -0.000141      0.000131
      5.50273      7.19235     15.46330        -0.000249     -0.000653      0.000060
      2.42851      6.50554     11.00761        -0.000199      0.000077      0.000897
      5.48072      7.00095      9.24539        -0.000411      0.000370     -0.000325
      3.93292      9.19717      5.38440        -0.000922     -0.000220     -0.000109
      7.51701     10.00062      0.89775        -0.000035      0.000361     -0.000276
      7.47358      5.92925      9.16928         0.000587      0.003314     -0.000832
      2.69454      8.89030      7.29321        -0.000777     -0.001165      0.000438
      5.82381      9.25827      9.13711         0.000323     -0.000141     -0.000696
      4.84220     13.02371     17.00098         0.000097     -0.000299      0.000061
      5.51232     11.22582     12.96180         0.000044      0.000665     -0.000240
      8.64281     10.55896      3.46133        -0.000118     -0.000613     -0.000133
      1.81637      3.90134     12.19032         0.002443      0.002227      0.000268
      4.60958      3.19174      4.57681        -0.001595     -0.001795     -0.000558
      6.21519      9.41945     17.45453         0.001627      0.000575     -0.001110
      7.46682      5.74310     17.39773         0.001056      0.000901      0.000437
      6.65186      7.50315     13.15176         0.002247      0.003294     -0.000710
      3.58500      6.85421      3.44618        -0.001336     -0.004701     -0.001330
 -----------------------------------------------------------------------------------
    total drift:                               -0.007277      0.000847      0.004614
```

The levels, in eV, are:

```
on the mesh  k = 0.0000 0.0000 0.0000  highest filled 0.2775  lowest empty 4.1747
on the mesh  k = 0.3333 0.5000 0.0000  highest filled 0.1701  lowest empty 4.0777
```

The gap is 4.0777 − 0.2775 = 3.8002 eV.

Step 2:

```
point 1
DAV:   9    -0.729766633471E+03    0.21566E-05   -0.90407E-06  1592   0.477E-02
   1 F= -.72976663E+03 E0= -.72976663E+03  d E =-.319850E-20
  in kB       0.56788     0.58733   -13.24010     0.04879     0.07494     0.04077
  largest force 26.6 meV/Å
point 2
DAV:  12    -0.729776519317E+03   -0.20047E-05   -0.21137E-06  1240   0.189E-02
   1 F= -.72977652E+03 E0= -.72977652E+03  d E =-.307091E-47
  in kB       0.02101     0.04156   -12.57829     0.01777    -0.00902     0.03990
  largest force 14.5 meV/Å
point 3
DAV:  11    -0.729779217662E+03   -0.19679E-05   -0.81885E-06  1672   0.126E-02
   1 F= -.72977922E+03 E0= -.72977922E+03  d E =-.258629E-46
  in kB      -0.29413    -0.23763   -11.90327    -0.00801     0.01156     0.04860
  largest force 27.2 meV/Å
point 4
DAV:  11    -0.729780385871E+03    0.89534E-06   -0.33838E-06  1272   0.954E-03
   1 F= -.72978039E+03 E0= -.72978039E+03  d E =-.459597E-46
  in kB      -0.22853    -0.21320   -11.88853    -0.00500    -0.00665     0.03182
  largest force 10.5 meV/Å
point 5
DAV:  11    -0.729780657401E+03    0.19892E-05   -0.36284E-06  1296   0.128E-02
   1 F= -.72978066E+03 E0= -.72978066E+03  d E =-.572200E-46
  in kB      -0.03851     0.00279   -12.00393     0.01583    -0.06269    -0.00834
  largest force 7.4 meV/Å
```

The last point's cell, positions and forces are:

```
  volume of cell :     1251.05
      direct lattice vectors                 reciprocal lattice vectors
     6.201961367 -0.009600689  0.080179575     0.161289152 -0.036816592 -0.008263349
     2.470086715 10.794832534  0.117294366     0.000425734  0.092776611 -0.021821860
     1.964207647  4.398817775 18.740090705    -0.000692741 -0.000423170  0.053533473

 POSITION                                       TOTAL-FORCE (eV/Angst)
 -----------------------------------------------------------------------------------
      2.21454      4.51679      3.79674        -0.000043     -0.000141      0.000406
      9.44726     12.52799     13.32726        -0.001738     -0.000518      0.000534
      3.53572      2.83803      6.83832         0.001036      0.001236      0.000306
      7.34483     11.99499     17.97603        -0.000556     -0.000083     -0.000425
      6.09427     13.54743     15.13264        -0.001050      0.001503     -0.000444
      5.35841      5.47413      1.99368         0.000964      0.000303      0.001500
      9.32164     14.51750     16.52508        -0.001047     -0.000505      0.001332
      6.29077     13.23366     11.84698        -0.000228      0.000335      0.000391
      7.30955      3.87519     10.34033        -0.000907      0.000781     -0.001141
      5.13987      5.76967      5.44376         0.000624      0.001152     -0.001667
      2.35914      6.67569      0.81301         0.001027     -0.001350      0.001081
      6.92325      9.85413      7.71144        -0.001192      0.001266     -0.002551
      4.38005      9.05511     13.35700        -0.001044      0.000819      0.001028
      6.12733     11.52570      3.93425         0.000427      0.001283     -0.000277
      8.67409      8.35805     17.93816         0.001129     -0.000414     -0.000833
      7.51642     10.05445     14.98228        -0.000999      0.000323      0.000381
      6.61542      1.85543      2.00992         0.000300     -0.000142     -0.000335
      4.42227     10.93086     16.23338        -0.000485      0.000507      0.000220
      7.01495     10.02050     11.54695         0.001931      0.001839      0.000923
      3.77305     10.06436      9.35660        -0.000331      0.000907     -0.001588
      6.60535      1.57047      5.40019         0.001179      0.001042     -0.001290
      3.54887      2.83392      0.77093         0.001136     -0.001414     -0.001172
      7.35214      8.17199      3.97372         0.001051     -0.000279      0.000128
      5.69360      5.25068     13.22368        -0.000604     -0.002048      0.000863
      2.56880      6.63442      7.86285        -0.000140     -0.001288     -0.001062
      3.72113      4.61632     17.88999         0.000316     -0.000002      0.000348
      2.49708      6.26514     14.94087        -0.001503      0.000661      0.001859
      4.28381      9.18735      2.28077         0.000995      0.000403     -0.000003
      5.64474      7.32193     16.20392        -0.000970      0.000238      0.002151
      2.56843      6.66758     11.62484        -0.001444      0.000727     -0.000827
      5.60868      7.06868      9.85686        -0.001144     -0.002713     -0.000592
      3.84527      9.15389      5.62349         0.000197     -0.000122     -0.001177
      7.49962      9.93948      1.02156        -0.000597      0.001790     -0.000458
      7.63419      6.06823      9.80939         0.000991      0.000317      0.002356
      2.78286      8.91091      7.64159         0.004427     -0.001739      0.000590
      5.89737      9.33186      9.68846         0.000605     -0.002743      0.006881
      4.91274     13.09572     17.70918        -0.000970      0.000022     -0.001941
      5.63297     11.34606     13.65688        -0.000780     -0.002240      0.001282
      8.59249     10.51128      3.66079         0.001049     -0.001246      0.000113
      1.99004      4.07510     12.81325         0.001391      0.003988      0.000872
      4.53343      3.15590      4.64724        -0.000827     -0.002481     -0.003052
      6.29836      9.51612     18.26344        -0.002689      0.000928     -0.000943
      7.55576      5.82423     18.23938        -0.002931     -0.002254     -0.000420
      6.77604      7.62956     13.88544         0.004458      0.002032     -0.001497
      3.53618      6.81555      3.53075        -0.001012     -0.000681     -0.001850
 -----------------------------------------------------------------------------------
    total drift:                               -0.000913      0.004736     -0.010841
```

The levels, in eV, are:

```
on the mesh  k = 0.0000 0.0000 0.0000  highest filled 0.0129  lowest empty 3.8768
on the mesh  k = 0.3333 0.5000 0.0000  highest filled -0.0890  lowest empty 3.8012
```

The gap is 3.8012 − 0.0129 = 3.7883 eV.

Step 3:

```
point 1
DAV:   9    -0.728966030196E+03    0.16974E-05   -0.77343E-06  1680   0.300E-02
   1 F= -.72896603E+03 E0= -.72896603E+03  d E =-.364115E-37
  in kB      -9.70160   -10.66195   -39.29118     0.03342     0.07859     0.63685
  largest force 847.9 meV/Å
point 2
DAV:  15    -0.729319618589E+03   -0.55828E-07   -0.26823E-06  1256   0.102E-02
   1 F= -.72931962E+03 E0= -.72931962E+03  d E =-.184267E-33
  in kB       0.57925     1.03431   -15.48189     0.11504     0.38425     0.08667
  largest force 192.7 meV/Å
point 3
DAV:  15    -0.729333359093E+03   -0.87115E-06   -0.70231E-06  1408   0.151E-02
   1 F= -.72933336E+03 E0= -.72933336E+03  d E =-.680971E-49
  in kB       0.90727     0.78063   -16.04269    -0.32892    -0.10603     0.11348
  largest force 154.0 meV/Å
point 4
DAV:  13    -0.729358415304E+03   -0.15422E-05   -0.26982E-06  1304   0.125E-02
   1 F= -.72935842E+03 E0= -.72935842E+03  d E =-.793869E-36
  in kB      -0.40590    -0.59034   -16.42781     0.11263     0.00467    -0.24740
  largest force 106.6 meV/Å
point 5
DAV:  11    -0.729366045857E+03   -0.47723E-07   -0.35968E-06  1464   0.181E-02
   1 F= -.72936605E+03 E0= -.72936605E+03  d E =-.266529E-31
  in kB      -0.44904    -0.40854   -15.03567     0.16247     0.07687     0.26803
  largest force 100.5 meV/Å
point 6
DAV:  12    -0.729373847804E+03   -0.11249E-05   -0.91546E-06  1768   0.229E-02
   1 F= -.72937385E+03 E0= -.72937385E+03  d E =-.793429E-37
  in kB      -0.00036     0.28034   -14.14524     0.07817     0.07009     0.03080
  largest force 74.6 meV/Å
point 7
DAV:  13    -0.729375712678E+03   -0.45911E-08   -0.52412E-06  1408   0.193E-02
   1 F= -.72937571E+03 E0= -.72937571E+03  d E =-.177898E-34
  in kB       0.30255     0.18313   -12.37273    -0.12397    -0.08593     0.03888
  largest force 145.2 meV/Å
point 8
DAV:  14    -0.729378493547E+03    0.61478E-06   -0.24311E-06  1152   0.133E-02
   1 F= -.72937849E+03 E0= -.72937849E+03  d E =-.766634E-39
  in kB       0.04968     0.06451   -14.62460    -0.06185    -0.06468    -0.18526
  largest force 68.0 meV/Å
point 9
DAV:  13    -0.729382523653E+03    0.15490E-05   -0.12942E-05  2224   0.183E-02
   1 F= -.72938252E+03 E0= -.72938252E+03  d E =-.222339E-34
  in kB      -0.13531    -0.25189   -14.07048     0.02411    -0.09410     0.03081
  largest force 67.7 meV/Å
point 10
DAV:  13    -0.729386835452E+03   -0.17379E-06   -0.15854E-05  2320   0.155E-02
   1 F= -.72938684E+03 E0= -.72938684E+03  d E =-.776304E-36
  in kB      -0.17897    -0.15798   -12.63979     0.05707    -0.09125     0.04218
  largest force 61.7 meV/Å
point 11
DAV:  11    -0.729390306681E+03   -0.43743E-06   -0.44044E-06  1448   0.126E-02
   1 F= -.72939031E+03 E0= -.72939031E+03  d E =-.934391E-39
  in kB      -0.00052     0.03592   -11.64344     0.03782    -0.15250     0.04142
  largest force 69.1 meV/Å
point 12
DAV:  12    -0.729392388520E+03    0.13102E-05   -0.17096E-06  1200   0.890E-03
   1 F= -.72939239E+03 E0= -.72939239E+03  d E =-.101897E-38
  in kB      -0.01551     0.02013   -12.00888     0.01910    -0.10591    -0.10599
  largest force 39.4 meV/Å
point 13
DAV:  12    -0.729393306797E+03    0.12296E-05   -0.23017E-06  1176   0.151E-02
   1 F= -.72939331E+03 E0= -.72939331E+03  d E =-.172137E-36
  in kB      -0.16685    -0.16054   -12.57141     0.02691    -0.14007    -0.09619
  largest force 27.2 meV/Å
point 14
DAV:  12    -0.729393789707E+03    0.25151E-06   -0.34398E-06  1264   0.136E-02
   1 F= -.72939379E+03 E0= -.72939379E+03  d E =-.126828E-35
  in kB      -0.19672    -0.35457   -12.02345     0.02437    -0.20828     0.04299
  largest force 54.3 meV/Å
point 15
DAV:  11    -0.729394576292E+03    0.27868E-06   -0.65725E-06  1448   0.129E-02
   1 F= -.72939458E+03 E0= -.72939458E+03  d E =-.858711E-36
  in kB      -0.05449    -0.06909   -11.87982     0.02531    -0.15096    -0.00151
  largest force 14.7 meV/Å
```

The last point's cell, positions and forces are:

```
  volume of cell :     1302.47
      direct lattice vectors                 reciprocal lattice vectors
     6.193782901  0.018032386  0.132055466     0.161742509 -0.037231510 -0.008531380
     2.513004794 10.838966494  0.340931002     0.000213480  0.092924290 -0.022701793
     2.133435653  4.780088984 19.586198811    -0.001094228 -0.001366480  0.051509043

 POSITION                                       TOTAL-FORCE (eV/Angst)
 -----------------------------------------------------------------------------------
      2.06792      4.34776      3.76101         0.001703      0.000754      0.001315
      9.65147     12.98190     14.25307        -0.001430     -0.002301     -0.001022
      3.45768      2.89562      6.88367        -0.000085      0.003830      0.002402
      7.47907     12.30992     18.90249        -0.001015      0.000233     -0.000690
      6.27188     13.90877     16.05053        -0.001499     -0.002162      0.001946
      5.29866      5.37371      2.00415         0.000260      0.000461      0.007693
      9.46969     14.96256     17.56399         0.001695     -0.003780      0.003067
      6.53576     13.67738     12.76829        -0.000998     -0.000375      0.001164
      7.50856      4.32289     11.09335        -0.002916     -0.001184     -0.005809
      4.82539      5.92804      5.43475        -0.000740     -0.002834     -0.002564
      2.28080      6.60180      0.73521        -0.003213     -0.001397     -0.010290
      7.07673     10.22928      8.45385         0.002946      0.002224     -0.002034
      4.57106      9.43730     14.16031        -0.000519     -0.000334     -0.000064
      6.22725     11.54251      4.26988        -0.000263      0.001641      0.003306
      8.83379      8.64147     18.81391         0.001391     -0.001346     -0.000606
      7.69854     10.43143     15.81679        -0.002581     -0.000610     -0.001458
      6.61660      1.72230      2.10950        -0.001362     -0.004790      0.000836
      4.59053     11.25487     17.03720        -0.000556     -0.004581     -0.002371
      7.14798     10.46332     12.31765         0.001552     -0.001903     -0.001912
      3.93059     10.44304     10.02808        -0.002052     -0.002964     -0.000425
      6.56979      1.74258      5.54553        -0.001795     -0.002213     -0.004790
      3.51884      2.74446      0.77069         0.000177      0.000345     -0.003136
      7.46377      8.24358      4.47750         0.010069     -0.003437     -0.003994
      5.87304      5.64039     14.00817         0.000875     -0.000295     -0.001908
      2.81169      7.02035      8.60149         0.000731      0.001910     -0.000806
      3.87091      4.82465     18.70956        -0.001149     -0.001451     -0.000429
      2.68942      6.58120     15.67531        -0.000665      0.002608      0.002138
      4.37734      9.13722      2.75951        -0.003522     -0.000890      0.003422
      5.82573      7.66993     17.02616        -0.002208     -0.002094      0.006892
      2.76300      7.06939     12.38078         0.001950      0.000674      0.000157
      5.80816      7.48496     10.65966        -0.001339      0.002814      0.000897
      3.91562      9.46185      6.21920         0.006408      0.003587     -0.002979
      7.58786      9.82224      1.25579        -0.000886     -0.006856     -0.003799
      7.85108      6.53004     10.59144         0.004899     -0.001775     -0.003664
      2.96993      9.30293      8.27220        -0.002326      0.003218      0.014161
      6.05626      9.74982     10.44494         0.000668     -0.003191     -0.004582
      5.05525     13.39429     18.53059        -0.001126      0.003951     -0.001417
      5.81647     11.72570     14.48870        -0.001744      0.002962      0.006656
      8.74495     10.54749      4.20511         0.001462      0.004027      0.000544
      2.18266      4.46300     13.50434         0.002318      0.000623      0.000350
      4.45093      3.17224      4.69198         0.003125      0.004344      0.000530
      6.48981      9.77499     19.07812        -0.002495     -0.001484     -0.006070
      7.71648      6.03537     19.21270         0.000884      0.005377      0.002735
      6.96350      7.99766     14.71592         0.000828      0.001327     -0.000269
      3.33298      6.68367      3.40537        -0.005456      0.007335      0.006874
 -----------------------------------------------------------------------------------
    total drift:                                0.005556      0.006394     -0.005119
```

The levels, in eV, are:

```
on the mesh  k = 0.0000 0.0000 0.0000  highest filled -0.3122  lowest empty 3.5450
on the mesh  k = 0.3333 0.5000 0.0000  highest filled -0.3914  lowest empty 3.4587
```

The gap is 3.4587 − (-0.3122) = 3.7709 eV.

Step 4:

```
point 1
DAV:   9    -0.728563929028E+03   -0.18379E-05   -0.11781E-05  1592   0.627E-02
   1 F= -.72856393E+03 E0= -.72856393E+03  d E =-.452378E-20
  in kB      -9.49753    -9.93959   -38.36680     0.09067     0.23602     0.31791
  largest force 870.4 meV/Å
point 2
DAV:  16    -0.728935268384E+03    0.11979E-05   -0.29487E-06  1480   0.112E-02
   1 F= -.72893527E+03 E0= -.72893527E+03  d E =-.951978E-22
  in kB      -0.12269     0.13116   -17.82925     0.03556     0.32520     0.12118
  largest force 141.0 meV/Å
point 3
DAV:  12    -0.728990200344E+03    0.60772E-06   -0.16321E-05  2280   0.221E-02
   1 F= -.72899020E+03 E0= -.72899020E+03  d E =-.274072E-25
  in kB       0.17922    -0.19721   -14.63242    -0.08598     0.12479     0.18887
  largest force 108.7 meV/Å
point 4
DAV:  13    -0.729012039401E+03   -0.10252E-05   -0.40872E-06  1448   0.166E-02
   1 F= -.72901204E+03 E0= -.72901204E+03  d E =-.270884E-13
  in kB      -0.23627    -0.63587   -13.06651     0.02566    -0.10455    -0.00216
  largest force 84.6 meV/Å
point 5
DAV:  12    -0.729016460108E+03   -0.13401E-05   -0.74404E-06  1576   0.332E-02
   1 F= -.72901646E+03 E0= -.72901646E+03  d E =-.577704E-14
  in kB      -0.24065    -0.02993   -11.97163    -0.00497     0.02153    -0.16686
  largest force 110.9 meV/Å
point 6
DAV:  12    -0.729014006247E+03   -0.40358E-06   -0.52566E-06  1440   0.149E-02
   1 F= -.72901401E+03 E0= -.72901401E+03  d E =-.337137E-13
  in kB       0.06506     0.20023   -11.70553     0.30789    -0.12860     0.11148
  largest force 153.0 meV/Å
point 7
DAV:  13    -0.729021360048E+03    0.10448E-06   -0.57247E-06  1408   0.135E-02
   1 F= -.72902136E+03 E0= -.72902136E+03  d E =-.181028E-13
  in kB       0.00004     0.02479   -12.14989    -0.03693    -0.06578    -0.03142
  largest force 17.1 meV/Å
point 8
DAV:  12    -0.729023297471E+03    0.12548E-05   -0.96913E-06  1856   0.261E-02
   1 F= -.72902330E+03 E0= -.72902330E+03  d E =-.433908E-14
  in kB      -0.10217    -0.20159   -12.56076     0.04215    -0.08655     0.09863
  largest force 32.2 meV/Å
point 9
DAV:  11    -0.729023332020E+03    0.14760E-05   -0.21160E-06  1192   0.130E-02
   1 F= -.72902333E+03 E0= -.72902333E+03  d E =-.142362E-13
  in kB       0.05702     0.04745   -12.39323     0.05050    -0.13133     0.01559
  largest force 27.6 meV/Å
point 10
DAV:  10    -0.729023923652E+03   -0.10411E-06   -0.68288E-06  1416   0.137E-02
   1 F= -.72902392E+03 E0= -.72902392E+03  d E =-.417254E-14
  in kB      -0.00477     0.04529   -12.50774    -0.00139    -0.05393    -0.02223
  largest force 9.5 meV/Å
```

The last point's cell, positions and forces are:

```
  volume of cell :     1343.52
      direct lattice vectors                 reciprocal lattice vectors
     6.180128061  0.034092685  0.162760555     0.162241418 -0.037758861 -0.008512135
     2.534706048 10.786008135  0.466031111     0.000081176  0.093674596 -0.022703877
     2.223051584  4.947951246 20.422846629    -0.001294841 -0.001836650  0.049550691

 POSITION                                       TOTAL-FORCE (eV/Angst)
 -----------------------------------------------------------------------------------
      2.05167      4.33214      3.76483         0.001222     -0.001840      0.000940
      9.74511     13.11365     15.02568         0.001297      0.002226     -0.000066
      3.48267      3.10159      6.97353        -0.000964      0.002276      0.003083
      7.51916     12.35199     19.67691        -0.001342      0.003428     -0.000402
      6.33553     13.99732     16.83164         0.000903     -0.003270      0.007868
      5.22364      5.31873      1.98196         0.000276      0.000629     -0.004698
      9.53844     15.11905     18.45124         0.000006      0.002434      0.002331
      6.66790     13.79712     13.53952         0.000588      0.002546     -0.003559
      7.60375      4.50119     11.74533         0.001977      0.000134      0.003954
      4.71680      6.06850      5.33566        -0.001924      0.004515     -0.002133
      2.22287      6.39512      0.57923        -0.000821      0.000452     -0.000525
      7.15989     10.42188      9.12567        -0.001162     -0.003347      0.001648
      4.66082      9.55219     14.85474        -0.001241     -0.000692      0.000117
      6.31442     11.47810      4.69781        -0.001653     -0.000685     -0.000597
      8.88390      8.62350     19.65390        -0.001273     -0.003517     -0.000568
      7.79255     10.54010     16.54304         0.000772     -0.000568      0.000651
      6.52706      1.54630      2.25053         0.001396      0.000480     -0.000887
      4.66788     11.29841     17.74298         0.000761     -0.001382     -0.001487
      7.21793     10.59941     13.00469        -0.000368     -0.001458     -0.003932
      4.02094     10.60419     10.64937        -0.002301     -0.003272      0.003476
      6.60484      1.94413      5.73937         0.003978      0.004392      0.004225
      3.44770      2.65293      0.76224         0.001144      0.000498     -0.003242
      7.60008      8.24229      4.85849        -0.001793      0.001210      0.000708
      5.95147      5.77552     14.69213         0.000367      0.000180      0.000473
      2.91672      7.18237      9.23471         0.000073     -0.004214      0.000258
      3.91641      4.86887     19.49090        -0.002046      0.002969     -0.000050
      2.80362      6.68215     16.31939         0.001008     -0.002589     -0.001329
      4.43902      9.14715      3.13933         0.001461      0.001759     -0.000759
      5.90425      7.76806     17.77614        -0.000145     -0.001806     -0.007238
      2.83684      7.24075     13.02644        -0.001080     -0.000033     -0.002707
      5.88693      7.64595     11.28860        -0.001564     -0.004963      0.004554
      3.95393      9.58563      6.80958        -0.001879     -0.000933     -0.008646
      7.60515      9.51144      1.26781        -0.000471      0.000052     -0.001808
      7.93820      6.70909     11.25729         0.000668      0.000200      0.004614
      3.05458      9.45891      8.90399        -0.001782      0.001532      0.001301
      6.14114      9.91101     11.12010        -0.000573      0.001666     -0.005126
      5.09349     13.40660     19.26981         0.003017     -0.004302     -0.001070
      5.90825     11.83010     15.22075        -0.003989      0.002008      0.006804
      2.70095     10.50809      4.58749         0.004281     -0.005744      0.004557
      2.28521      4.63218     14.13496         0.000007      0.000198     -0.000987
      4.44252      3.24067      4.75654         0.000725      0.003546     -0.005079
      6.54403      9.78968     19.85837         0.002959      0.005167      0.007469
      7.76134      6.02394     20.14538         0.000856      0.002317     -0.004180
      7.03863      8.11646     15.46441        -0.002467      0.001055      0.002505
      3.24111      6.69713      3.30529         0.001098     -0.003253     -0.000461
 -----------------------------------------------------------------------------------
    total drift:                                0.003371     -0.003878      0.004610
```

The levels, in eV, are:

```
on the mesh  k = 0.0000 0.5000 0.0000  highest filled -0.4951  lowest empty 3.4356
on the mesh  k = 0.3333 0.5000 0.0000  highest filled -0.5623  lowest empty 3.2000
```

The gap is 3.2000 − (-0.4951) = 3.6951 eV.

Step 5:

```
point 1
DAV:  11    -0.728164479466E+03   -0.15274E-05   -0.17975E-06  1360   0.123E-02
   1 F= -.72816448E+03 E0= -.72816448E+03  d E =-.591464E-18
  in kB      -9.15071    -9.40880   -37.94565    -0.00069    -0.04601     0.16562
  largest force 895.2 meV/Å
point 2
DAV:  15    -0.728526094996E+03    0.93701E-06   -0.99575E-06  2064   0.141E-02
   1 F= -.72852609E+03 E0= -.72852609E+03  d E =-.129248-137
  in kB       0.10168     0.19544   -17.77516     0.01227     0.18890     0.06922
  largest force 155.1 meV/Å
point 3
DAV:  15    -0.728569424214E+03   -0.17182E-05   -0.11735E-05  2128   0.158E-02
   1 F= -.72856942E+03 E0= -.72856942E+03  d E =-.582711-151
  in kB       0.17835    -0.01474   -15.47751    -0.10017     0.31593     0.18506
  largest force 148.7 meV/Å
point 4
DAV:  15    -0.728575850896E+03   -0.11696E-05   -0.12860E-05  2144   0.119E-02
   1 F= -.72857585E+03 E0= -.72857585E+03  d E =-.158420-105
  in kB      -0.37614    -0.56243   -13.88127    -0.08614    -0.03944     0.08580
  largest force 191.6 meV/Å
point 5
DAV:  11    -0.728579339589E+03    0.21678E-05   -0.15409E-05  2064   0.188E-02
   1 F= -.72857934E+03 E0= -.72857934E+03  d E =-.830151-111
  in kB      -0.29258    -0.48465   -13.67275     0.10235    -0.31081    -0.10085
  largest force 176.7 meV/Å
point 6
DAV:  14    -0.728591233714E+03   -0.53828E-06   -0.10535E-05  1736   0.145E-02
   1 F= -.72859123E+03 E0= -.72859123E+03  d E =-.881877-130
  in kB       0.20086     0.52068   -14.41691    -0.02751    -0.08535    -0.13496
  largest force 109.4 meV/Å
point 7
DAV:  15    -0.728595774215E+03   -0.89310E-06   -0.29469E-06  1144   0.751E-03
   1 F= -.72859577E+03 E0= -.72859577E+03  d E =-.658702-116
  in kB      -0.02430    -0.12976   -13.94124     0.05901    -0.00781     0.07122
  largest force 68.1 meV/Å
point 8
DAV:  12    -0.728598261943E+03    0.19802E-05   -0.20585E-05  2096   0.135E-02
   1 F= -.72859826E+03 E0= -.72859826E+03  d E =-.285957-117
  in kB      -0.10916    -0.11094   -13.96314    -0.09662    -0.09297    -0.00905
  largest force 56.4 meV/Å
point 9
DAV:  11    -0.728600092108E+03    0.10831E-05   -0.29743E-06  1208   0.145E-02
   1 F= -.72860009E+03 E0= -.72860009E+03  d E =-.718771-119
  in kB      -0.04501     0.04363   -13.65098     0.00837    -0.16384    -0.05411
  largest force 20.5 meV/Å
point 10
DAV:  12    -0.728601942720E+03   -0.11637E-05   -0.58213E-06  1488   0.175E-02
   1 F= -.72860194E+03 E0= -.72860194E+03  d E =-.322756-118
  in kB      -0.00440     0.03473   -13.39586     0.00271    -0.09921    -0.00948
  largest force 30.2 meV/Å
point 11
DAV:  13    -0.728602985104E+03   -0.92704E-06   -0.96902E-06  1952   0.113E-02
   1 F= -.72860299E+03 E0= -.72860299E+03  d E =-.410470-120
  in kB      -0.04530    -0.05179   -13.31954     0.01226    -0.10856     0.01757
  largest force 26.3 meV/Å
point 12
DAV:  12    -0.728603236796E+03    0.13583E-05   -0.13703E-06  1152   0.843E-03
   1 F= -.72860324E+03 E0= -.72860324E+03  d E =-.384266-119
  in kB       0.03121     0.07367   -13.30796     0.01367    -0.08814     0.03341
  largest force 17.9 meV/Å
```

The last point's cell, positions and forces are:

```
  volume of cell :     1391.09
      direct lattice vectors                 reciprocal lattice vectors
     6.197479581  0.037573512  0.161185318     0.161783371 -0.038004825 -0.007576147
     2.544734200 10.714855235  0.591260134     0.000019453  0.094581647 -0.022795642
     2.201973108  5.130083705 21.287165184    -0.001225556 -0.002339275  0.047667189

 POSITION                                       TOTAL-FORCE (eV/Angst)
 -----------------------------------------------------------------------------------
      2.17531      4.48379      3.74728        -0.001123     -0.001277     -0.000367
      9.70913     13.23182     15.82171         0.001074      0.001197      0.000941
      3.68375      3.32690      7.03268         0.004622      0.001443     -0.007171
      7.50583     12.40203     20.48890         0.000615     -0.000139     -0.000543
      6.26085     14.08526     17.66812        -0.000402      0.000858     -0.003932
      5.28395      5.16085      1.86665         0.002334      0.001705      0.007798
      9.52364     15.22243     19.47286        -0.000314     -0.001409     -0.003337
      6.63864     13.93019     14.35769        -0.000597     -0.002482      0.001046
      7.55420      4.67590     12.40475         0.002048      0.001722      0.005489
      4.94573      6.06907      5.13937        -0.002713     -0.000209     -0.001784
      2.25037      6.11951      0.46994        -0.000526     -0.002948     -0.003026
      7.06434     10.58697      9.80113        -0.002962     -0.001647      0.004177
      4.59231      9.68023     15.59307         0.000579     -0.001687     -0.000551
      6.49315     11.32950      5.26926         0.000360      0.000902     -0.000456
      8.85736      8.51299     20.41886        -0.001793      0.001339     -0.000707
      7.75195     10.65015     17.27917        -0.000337      0.001042     -0.001891
      6.45279      1.43721      2.37256        -0.000472      0.001334     -0.000956
      4.62303     11.35699     18.51074        -0.000965      0.001188     -0.002618
      7.10047     10.75283     13.69346        -0.005458     -0.001743     -0.006752
      3.92643     10.76245     11.27378        -0.000944     -0.003257     -0.002222
      6.82261      2.15192      5.72370         0.001463      0.002235      0.003045
      3.40733      2.54188      0.69178        -0.000119      0.001789     -0.000955
      7.88932      8.11637      4.99484        -0.002295      0.002513      0.003592
      5.88724      5.90786     15.39037         0.000513      0.001133      0.000924
      2.82617      7.34848      9.90138        -0.002933     -0.000267     -0.000249
      3.88864      4.95837     20.28791         0.000935     -0.001770     -0.000543
      2.72835      6.78111     16.98788        -0.000586     -0.001207     -0.000965
      4.64002      9.22499      3.46906         0.002399      0.005550      0.000481
      5.82909      7.86731     18.49953         0.000453     -0.001711     -0.003058
      2.73745      7.42576     13.69604         0.000672      0.000738      0.001881
      5.79916      7.80211     11.94512         0.001851      0.000575      0.001496
      3.76394      9.69111      7.39043         0.003080     -0.003153      0.005877
      7.81386      9.14338      1.38006        -0.002005      0.002342     -0.001008
      7.86031      6.88877     11.92720        -0.000895     -0.000862     -0.001713
      2.93291      9.61655      9.54557         0.001132     -0.005307      0.004202
      6.03931     10.07216     11.80177         0.016864      0.002950      0.005227
      5.07854     13.40385     20.09214        -0.001355      0.002225      0.001372
      5.84675     11.94844     15.99839        -0.001184      0.001184      0.001205
      2.86958     10.44687      4.97457        -0.003140      0.000608     -0.007366
      2.21966      4.82770     14.79664        -0.000133      0.000138     -0.005613
      4.55683      3.25797      4.77718        -0.006499      0.000213      0.007898
      6.53786      9.79727     20.65343        -0.000677     -0.003694     -0.005338
      7.77488      6.02217     21.10382        -0.000310      0.001487      0.003181
      6.95029      8.24289     16.20943         0.000284      0.000518      0.001707
      3.39952      6.75220      3.18050        -0.000541     -0.004161      0.001579
 -----------------------------------------------------------------------------------
    total drift:                                0.005247      0.008180      0.004754
```

The levels, in eV, are:

```
on the mesh  k = 0.0000 0.5000 0.0000  highest filled -0.6973  lowest empty 3.0154
on the mesh  k = 0.3333 0.5000 0.0000  highest filled -0.7906  lowest empty 2.8480
```

The gap is 2.8480 − (-0.6973) = 3.5453 eV.

Step 6:

```
point 1
DAV:  11    -0.727698733391E+03    0.20165E-05   -0.12766E-06  1368   0.106E-02
   1 F= -.72769873E+03 E0= -.72769873E+03  d E =-.248770E-14
  in kB      -8.56711    -9.08511   -37.93037    -0.14371    -0.63835     0.18481
  largest force 936.1 meV/Å
point 2
DAV:  17    -0.728057650274E+03    0.39217E-06   -0.24499E-06  1472   0.117E-02
   1 F= -.72805765E+03 E0= -.72805765E+03  d E =-.213778-111
  in kB       0.27833     0.25577   -18.13151     0.00247     0.17351     0.08799
  largest force 188.8 meV/Å
point 3
DAV:  16    -0.728095440092E+03    0.16645E-06   -0.15548E-06  1344   0.931E-03
   1 F= -.72809544E+03 E0= -.72809544E+03  d E =-.127853-109
  in kB       0.26445    -0.02116   -16.38161    -0.02942     0.28858     0.15015
  largest force 140.3 meV/Å
point 4
DAV:  20    -0.728100604820E+03   -0.18691E-05   -0.54431E-06  1592   0.126E-02
   1 F= -.72810060E+03 E0= -.72810060E+03  d E =-.171253E-68
  in kB      -0.29187    -0.35989   -15.26043    -0.05337    -0.01514     0.16581
  largest force 196.5 meV/Å
point 5
DAV:  11    -0.728105105233E+03   -0.19919E-05   -0.18594E-05  2504   0.221E-02
   1 F= -.72810511E+03 E0= -.72810511E+03  d E =-.156531E-67
  in kB      -0.24825    -0.26212   -15.85013     0.03898    -0.29228    -0.16971
  largest force 144.5 meV/Å
point 6
DAV:  13    -0.728115310620E+03    0.15485E-05   -0.54460E-06  1352   0.155E-02
   1 F= -.72811531E+03 E0= -.72811531E+03  d E =-.822258E-73
  in kB       0.18747     0.20644   -15.64683     0.02668     0.02647    -0.10502
  largest force 73.0 meV/Å
point 7
DAV:  13    -0.728117747451E+03    0.14519E-05   -0.24548E-06  1192   0.972E-03
   1 F= -.72811775E+03 E0= -.72811775E+03  d E =-.567757E-68
  in kB       0.00510    -0.05694   -15.29653    -0.01225     0.02193     0.03022
  largest force 41.6 meV/Å
point 8
DAV:  11    -0.728118323528E+03    0.99364E-06   -0.19276E-06  1152   0.107E-02
   1 F= -.72811832E+03 E0= -.72811832E+03  d E =-.191511E-69
  in kB      -0.00926     0.06017   -15.53160     0.00854    -0.09813    -0.03788
  largest force 24.1 meV/Å
point 9
DAV:  15    -0.728118841446E+03    0.55722E-06   -0.62371E-06  1400   0.142E-02
   1 F= -.72811884E+03 E0= -.72811884E+03  d E =-.699305E-67
  in kB       0.06950     0.07349   -15.36736     0.02448    -0.06716    -0.05931
  largest force 14.7 meV/Å
```

The last point's cell, positions and forces are:

```
  volume of cell :     1434.26
      direct lattice vectors                 reciprocal lattice vectors
     6.198442417  0.018189814  0.197976805     0.161697798 -0.037813984 -0.008014384
     2.514430392 10.615458508  0.644475870     0.000424946  0.095441703 -0.022073650
     2.294234401  5.114348158 22.157505759    -0.001457126 -0.002438162  0.045845079

 POSITION                                       TOTAL-FORCE (eV/Angst)
 -----------------------------------------------------------------------------------
      2.25487      4.44259      3.74035         0.000484      0.001324     -0.000345
      9.70730     13.21862     16.62756         0.003228      0.000886     -0.000410
      3.75022      3.41855      7.14707        -0.001598      0.001432      0.006651
      7.59833     12.25576     21.24130        -0.000643     -0.000474      0.000567
      6.25211     14.03041     18.49192         0.002240      0.001853     -0.003336
      5.30322      5.02651      1.77886        -0.002503      0.000945     -0.004681
      7.13175      4.59497     19.89068         0.002008      0.001591      0.002840
      6.67298     13.88188     15.14177        -0.002627      0.002029      0.002064
      7.63001      4.67048     13.05450        -0.004358     -0.002126     -0.011604
      5.09406      5.94418      5.04539        -0.001899      0.001595     -0.002989
      4.57514     11.05549     22.54040         0.001897      0.000168     -0.003055
      7.03646     10.52315     10.37393        -0.002176     -0.000343      0.003409
      4.58613      9.66466     16.33010         0.000565      0.001937      0.000536
      6.55583     11.09510      5.74156        -0.002860     -0.003723      0.003106
      8.94053      8.28185     21.19898         0.000041      0.001701     -0.000892
      7.77481     10.64659     17.96163        -0.003010      0.000696     -0.000887
      6.38633      1.31668      2.64520        -0.000745      0.001815      0.008990
      4.63163     11.29131     19.27190        -0.002428     -0.001429      0.011369
      6.99078     10.72995     14.30218         0.002894      0.001071      0.005221
      3.90386     10.69474     11.76798        -0.001033     -0.001660     -0.000610
      6.90414      2.17187      5.88654         0.001230     -0.000280     -0.001208
      3.39750      2.40712      0.59752        -0.003643     -0.001499      0.000652
      8.02866      7.91907      5.15680        -0.000524     -0.001400     -0.000710
      5.90521      5.92825     16.03560         0.000802     -0.000312     -0.001001
      2.83431      7.31042     10.44912        -0.000884     -0.001403      0.001536
      6.55112     15.44660     21.85370         0.000887      0.001169      0.000995
      2.73497      6.77895     17.60218        -0.002527     -0.000706     -0.003631
      4.70564      9.16372      3.69928         0.001048      0.001778      0.001684
      5.85054      7.85227     19.18678        -0.002165      0.000639      0.006297
      2.73339      7.49239     14.27742         0.000427     -0.000151     -0.000226
      5.80450      7.74780     12.51566         0.002795      0.000102      0.001143
      3.59649      9.62509      7.80409        -0.000668      0.001339     -0.003788
      7.86067      8.85584      1.49068         0.002498     -0.002472      0.000230
      7.88551      6.88823     12.54119         0.003952      0.002379      0.002078
      2.89517      9.56643     10.03552        -0.000941     -0.003389     -0.003328
      6.01033     10.02790     12.38951        -0.003264     -0.001161     -0.010241
      5.16334     13.25994     20.91073        -0.002566     -0.000830      0.007557
      5.81898     11.94034     16.77353         0.002990     -0.000553     -0.006306
      2.93804     10.29198      5.28609         0.003513      0.000364      0.000691
      2.24951      4.92252     15.40518         0.003696      0.000475      0.014219
      4.60883      3.14624      4.90408         0.003426     -0.000169     -0.013366
      6.64440      9.64434     21.46364        -0.001412      0.001454      0.000816
      7.95383      5.87735     22.15742        -0.002007     -0.003212     -0.005441
      6.93989      8.25707     16.90943         0.003234     -0.000020     -0.003798
      3.47244      6.68327      3.16696         0.002626     -0.001431     -0.000799
 -----------------------------------------------------------------------------------
    total drift:                               -0.000554     -0.002198     -0.001620
```

The levels, in eV, are:

```
on the mesh  k = 0.0000 0.5000 0.0000  highest filled -0.8405  lowest empty 2.6455
on the mesh  k = 0.3333 0.5000 0.0000  highest filled -0.9221  lowest empty 2.5264
```

The gap is 2.5264 − (-0.8405) = 3.3669 eV.

Step 7:

```
point 1
DAV:  15    -0.727127524263E+03    0.21166E-05   -0.16565E-06  1344   0.132E-02
   1 F= -.72712752E+03 E0= -.72712752E+03  d E =-.722116E-87
  in kB      -8.05244    -8.89999   -39.16565    -0.31538    -1.09277     0.09454
  largest force 922.5 meV/Å
point 2
DAV:  19    -0.727484831290E+03    0.14085E-05   -0.26510E-06  1496   0.131E-02
   1 F= -.72748483E+03 E0= -.72748483E+03  d E =-.574691E-27
  in kB       0.10001     0.01633   -20.25516    -0.04689     0.18901     0.07767
  largest force 181.2 meV/Å
point 3
DAV:  13    -0.727538945839E+03    0.42630E-06   -0.13324E-05  2272   0.205E-02
   1 F= -.72753895E+03 E0= -.72753895E+03  d E =-.908029E-36
  in kB       0.00089    -0.25123   -17.39020     0.00510     0.27874    -0.02305
  largest force 187.0 meV/Å
point 4
DAV:  13    -0.727573151532E+03    0.18941E-06   -0.59195E-06  1624   0.207E-02
   1 F= -.72757315E+03 E0= -.72757315E+03  d E =-.826416E-29
  in kB      -0.52355    -0.83061   -14.48267    -0.08742     0.18474     0.29938
  largest force 251.0 meV/Å
point 5
DAV:  17    -0.727619325065E+03   -0.13513E-05   -0.24594E-06  1304   0.187E-02
   1 F= -.72761933E+03 E0= -.72761933E+03  d E =-.383577E-40
  in kB      -0.77783    -0.93873   -12.76839     0.11310    -0.04514     0.08842
  largest force 201.2 meV/Å
point 6
DAV:  13    -0.727669960910E+03    0.19750E-06   -0.62665E-06  1616   0.256E-02
   1 F= -.72766996E+03 E0= -.72766996E+03  d E =-.192096-156
  in kB       0.29771     0.31134   -10.08126     0.35889    -0.34580    -0.47024
  largest force 243.5 meV/Å
point 7
DAV:  20    -0.727709198326E+03    0.15242E-05   -0.12745E-06  1240   0.113E-02
   1 F= -.72770920E+03 E0= -.72770920E+03  d E =-.339957-127
  in kB       1.09768     1.57804   -10.83671    -0.01394    -0.14741    -0.28258
  largest force 326.2 meV/Å
point 8
DAV:  13    -0.727758179184E+03    0.11758E-05   -0.15298E-05  2312   0.350E-02
   1 F= -.72775818E+03 E0= -.72775818E+03  d E =-.528813-125
  in kB      -0.80825    -0.95504    -9.69603     0.29109    -0.01580     0.07919
  largest force 231.9 meV/Å
point 9
DAV:  14    -0.727786646336E+03    0.96479E-06   -0.54125E-06  1648   0.218E-02
   1 F= -.72778665E+03 E0= -.72778665E+03  d E =-.220786-103
  in kB      -0.85274    -0.92554    -9.80367     0.30927    -0.09289     0.37600
  largest force 159.7 meV/Å
point 10
DAV:  14    -0.727808142184E+03   -0.89339E-06   -0.15181E-05  2264   0.134E-02
   1 F= -.72780814E+03 E0= -.72780814E+03  d E =-.161122E-71
  in kB       0.65987     0.38294    -9.91126    -0.13546    -0.26286    -0.38207
  largest force 152.7 meV/Å
point 11
DAV:  17    -0.727800596686E+03   -0.12623E-05   -0.44643E-06  1552   0.168E-02
   1 F= -.72780060E+03 E0= -.72780060E+03  d E =-.293188E-85
  in kB       0.22582     0.26447    -7.66356     0.34595     0.60093     0.37997
  largest force 253.5 meV/Å
point 12
DAV:  18    -0.727820842809E+03    0.12927E-05   -0.13099E-06  1296   0.117E-02
   1 F= -.72782084E+03 E0= -.72782084E+03  d E =-.267060E-87
  in kB       0.14394     0.47627    -9.73587    -0.15258     0.03462     0.32324
  largest force 91.3 meV/Å
point 13
DAV:  14    -0.727829804223E+03    0.20425E-05   -0.35214E-06  1296   0.120E-02
   1 F= -.72782980E+03 E0= -.72782980E+03  d E =-.780834E-90
  in kB      -0.17500    -0.15943    -9.25944     0.09361     0.15719     0.12304
  largest force 64.7 meV/Å
point 14
DAV:  12    -0.727833142495E+03    0.70439E-06   -0.55081E-06  1400   0.151E-02
   1 F= -.72783314E+03 E0= -.72783314E+03  d E =-.106654E-93
  in kB      -0.06433    -0.22391    -9.08435     0.06947    -0.08665     0.03569
  largest force 151.6 meV/Å
point 15
DAV:  12    -0.727838605036E+03   -0.11106E-05   -0.29606E-06  1280   0.133E-02
   1 F= -.72783861E+03 E0= -.72783861E+03  d E =-.662116E-98
  in kB       0.34108     0.33393    -9.64833    -0.06225     0.13715    -0.20797
  largest force 131.4 meV/Å
point 16
DAV:  15    -0.727842483028E+03   -0.18042E-05   -0.26336E-06  1224   0.114E-02
   1 F= -.72784248E+03 E0= -.72784248E+03  d E =-.105241-106
  in kB       0.01859     0.18975    -9.08312    -0.05517    -0.20530     0.21859
  largest force 113.8 meV/Å
point 17
DAV:  11    -0.727848331484E+03    0.86913E-06   -0.80207E-06  1720   0.150E-02
   1 F= -.72784833E+03 E0= -.72784833E+03  d E =-.542061E-99
  in kB      -0.05049     0.14353    -9.25737     0.07558     0.05269     0.04631
  largest force 68.6 meV/Å
point 18
DAV:  16    -0.727852742555E+03    0.46343E-06   -0.11426E-06  1152   0.823E-03
   1 F= -.72785274E+03 E0= -.72785274E+03  d E =-.102694-103
  in kB      -0.15103    -0.09001    -9.28353    -0.04568     0.05764    -0.03297
  largest force 70.0 meV/Å
```

The last point's cell, positions and forces are:

```
  volume of cell :     1466.85
      direct lattice vectors                 reciprocal lattice vectors
     6.212396635  0.063342098  0.243702341     0.161712252 -0.039716284 -0.008637319
     2.601033945 10.438330038  0.700144507    -0.000153977  0.097271661 -0.021357307
     2.476635243  5.068080567 23.064671215    -0.001703985 -0.002533106  0.044095930

 POSITION                                       TOTAL-FORCE (eV/Angst)
 -----------------------------------------------------------------------------------
      2.39260      4.11597      4.05611        -0.002835     -0.002398      0.001217
      9.88360     13.91718     18.19799         0.001590      0.010377     -0.007575
      3.73633      3.25999      7.64702        -0.006080      0.002435      0.012426
      7.85113     12.05340     22.38068        -0.002031      0.009169     -0.000576
      6.63575     14.18147     20.05227        -0.002729     -0.003630      0.028303
      5.40071      4.76434      1.90752        -0.002252      0.001274     -0.011081
      7.54655      5.05311     21.23173         0.004901     -0.014458     -0.011511
      6.85599     13.75072     16.33459        -0.038688      0.022634      0.030924
      7.82981      4.39020     13.45738         0.011869      0.025577      0.030286
      5.25362      5.67456      5.35425         0.025056     -0.007959      0.035115
      2.38089      5.96417      0.76441        -0.015378      0.004760     -0.026040
      7.14336      9.91883     10.17610         0.006103     -0.004939     -0.006112
      4.82354     10.32987     17.02222         0.006116      0.003259     -0.013146
      6.67201     10.68178      6.21559         0.004577      0.000518     -0.002761
      9.13520      8.35198     22.03450        -0.003915     -0.005439      0.009410
      7.95263     10.90514     18.72845         0.020501     -0.011312      0.000846
      6.47751      1.37718      3.22934         0.007054     -0.030451     -0.008048
      4.73768     11.36369     20.54893         0.008060     -0.000743      0.020780
      6.91407     10.26901     14.12460        -0.015840     -0.036473     -0.029059
      3.99022     10.20778     11.65377         0.003596     -0.005240     -0.004033
      6.91979      1.90458      6.51231        -0.006424     -0.008835     -0.003618
      3.42964      2.27506      0.68584         0.012193      0.000817     -0.007306
      8.10344      7.60344      5.45486         0.004603      0.000210     -0.007761
      6.03855      6.51936     16.06871         0.016945     -0.006858      0.006861
      2.98269      6.70583     10.43787         0.000982     -0.001157     -0.011830
      6.97751     15.06765     23.45609        -0.063948     -0.013023     -0.011751
      2.87731      7.03141     17.71496        -0.007614     -0.008192     -0.015411
      4.77662      8.87591      3.98543        -0.003804      0.002650      0.008153
      6.05619      8.04400     19.50146        -0.008136     -0.006679      0.020163
      2.93158      7.43901     14.13734         0.003031     -0.007573     -0.002391
      5.93687      7.20483     12.27229         0.008263     -0.013894     -0.009296
      3.96462      8.96993      7.92146        -0.000089      0.003916     -0.017479
      7.74953      8.97279      1.85623         0.040138      0.025273     -0.018626
      8.04198      6.52277     12.60908        -0.001782      0.001055     -0.001358
      2.99856      8.96093     10.05903        -0.000982     -0.001332      0.003426
      6.10674      9.50742     12.23519         0.008546      0.013272      0.068243
      5.42329     13.26778     22.25711         0.012111      0.019729      0.001800
      5.82733     12.39735     18.29913         0.004111      0.043301     -0.047303
      3.05239      9.90500      5.66891         0.003236      0.004913      0.000516
      2.26951      5.28843     15.65351        -0.003269     -0.032888      0.004137
      4.68090      2.87778      5.45717        -0.008347      0.022563      0.004950
      6.86130      9.58010     22.55692        -0.009786     -0.002487     -0.008225
      5.88919      0.96773      0.48375        -0.000036      0.001244      0.013219
      7.03033      8.75078     17.30007         0.004919     -0.009623     -0.020561
      3.59240      6.36909      3.52219        -0.014536      0.016637      0.002082
 -----------------------------------------------------------------------------------
    total drift:                                0.007297     -0.005287     -0.006226
```

The levels, in eV, are:

```
on the mesh  k = 0.0000 0.5000 0.0000  highest filled -0.4955  lowest empty 2.3962
on the mesh  k = 0.3333 0.5000 0.0000  highest filled -0.5470  lowest empty 2.2537
```

The gap is 2.2537 − (-0.4955) = 2.7492 eV.

The table follows the longest of each kind of bond that the unstrained crystal has, which are the contacts within 1.2 times an atom's nearest distance and under 1 Å longer than the sum of the covalent radii, or else under 1.1 times that sum, counting only a cation's distances to anions. Together, the steps are:

| strain (%) | stress (GPa) | energy (meV/atom) | volume (Å³/atom) | space group | gap on the mesh (eV) | longest Bi–Cl (Å) | longest Dy–Cl (Å) | longest Zn–Cl (Å) |
| --- | --- | --- | --- | --- | --- | --- | --- | --- |
| 0.00 | -0.029 | 0.00 | 26.193 | P1 | 3.823 | 3.107 | 3.062 | 2.292 |
| 4.00 | 0.733 | 2.52 | 26.922 | P1 | 3.800 | 3.284 | 3.328 | 2.296 |
| 8.17 | 1.163 | 8.91 | 27.801 | P1 | 3.788 | 3.442 | 3.604 | 2.297 |
| 12.52 | 1.152 | 17.49 | 28.944 | P1 | 3.771 | 3.997 | 4.117 | 2.312 |
| 17.06 | 1.216 | 25.72 | 29.856 | P1 | 3.695 | 4.597 | 4.622 | 2.305 |
| 21.78 | 1.297 | 35.07 | 30.913 | P1 | 3.545 | 5.147 | 5.076 | 2.311 |
| 26.67 | 1.504 | 45.84 | 31.872 | P1 | 3.367 | 5.493 | 5.373 | 2.340 |
| 31.76 | 0.896 | 51.75 | 32.597 | P1 | 2.749 | 5.735 | 5.175 | 2.346 |

At step 7 the atoms were still moving when the relaxation stopped, with a force of 70 meV/Å, so that row is no relaxed state. In the relaxed steps the other five stresses stay within 0.015 GPa of the unstrained cell's. The first step's rise in stress over its strain is 19.0 GPa, where the elastic tensor, calculated separately, gives 23.2 for a very small one. The work of a step is the mean of stress times volume at its two ends, times its logarithmic strain, summed over the components. Up to step 6 that comes to 45.7 meV per atom, against a rise in energy of 45.8.

The stress was at its highest in the last relaxed step, and the next step did not settle, so that stress, 1.50 GPa at a strain of 26.7%, is only a lower bound on this path's strength.

### The shear on (0 0 −1) along [1 0 0]

In Cartesian axes the plane's normal is (0.00, 0.00, -1.00), and the side that it faces slides along (1.00, 0.00, 0.00). Each step adds a strain of 5.3% to the last cell. At step 3 the stress fell when the relaxation started from the guess, so that run is set aside, and from that step on the listings are of runs without one.

Step 1:

```
point 1
DAV:   9    -0.730103848571E+03    0.17480E-05   -0.12695E-05  1592   0.422E-02
   1 F= -.73010385E+03 E0= -.73010385E+03  d E =-.730291E-44
  in kB      -0.11191    -0.13604    -0.08715     0.01540    -0.03632     3.65187
  largest force 17.8 meV/Å
point 2
DAV:   8    -0.730104409134E+03    0.74124E-06   -0.21383E-05  2320   0.239E-02
   1 F= -.73010441E+03 E0= -.73010441E+03  d E =-.460771E-26
  in kB      -0.01237    -0.03087    -0.00573     0.01016    -0.01627     3.81783
  largest force 7.8 meV/Å
```

The last point's cell, positions and forces are:

```
  volume of cell :     1179.12
      direct lattice vectors                 reciprocal lattice vectors
     6.293938187  0.016133015 -0.002906496     0.158979076 -0.037206451  0.001452952
     2.552118777 10.904078039 -0.021636561    -0.000245609  0.091721160 -0.022745797
     0.840742607  4.263410907 17.182888450     0.000026582  0.000109201  0.058169037

 POSITION                                       TOTAL-FORCE (eV/Angst)
 -----------------------------------------------------------------------------------
      2.17140      4.56028      3.62835         0.000130     -0.000288      0.000918
      8.71732     12.46203     11.76074        -0.000672      0.000673     -0.001386
      3.41808      2.86115      6.63972         0.001578     -0.000694      0.002149
      6.42243     11.93765     16.45002         0.000046      0.000415     -0.000879
      5.30872     13.52977     13.65492        -0.000757      0.000357     -0.001409
      5.42183      5.55466      1.96384         0.000909     -0.001109     -0.000332
      8.57924     14.43193     14.78549        -0.000520     -0.000051     -0.001285
      5.43622     13.14429     10.39252        -0.000933     -0.000425     -0.001423
      6.51241      3.81623      8.95741        -0.002472     -0.002024     -0.002522
      5.09428      5.75788      5.30799         0.000749     -0.000805      0.001685
      2.41428      6.66586      0.73450        -0.000438      0.000419     -0.000263
      6.63389     10.06471      6.79365        -0.000960      0.001608      0.000787
      3.60764      9.00671     11.89093        -0.001436      0.000132     -0.000313
      6.13847     11.65769      3.57358        -0.000267      0.000528      0.000918
      7.74840      8.28284     16.46314        -0.000284     -0.000163     -0.000251
      6.62632      9.92142     13.70382        -0.000598      0.000278     -0.000179
      0.41951      1.85690      1.92944         0.000099      0.000180      0.000268
      3.50918     10.95763     14.71650        -0.000666      0.000570     -0.000618
      6.56149     10.00074     10.46453        -0.002586      0.000238     -0.001084
      3.33311     10.29435      8.55365        -0.000141      0.001534     -0.000714
      6.50935      1.54323      5.25763         0.000632      0.000305      0.001579
      3.70939      2.90624      0.70361        -0.000128     -0.000240      0.000116
      7.35387      8.25925      3.59774        -0.000429      0.000374     -0.000088
      4.88416      5.14478     11.79305        -0.001213     -0.000516     -0.000463
      1.96412      6.72691      6.89265        -0.000881      0.000366      0.000148
      2.70336      4.54195     16.44107         0.000137     -0.000517     -0.000728
      1.51645      6.18116     13.70348        -0.000839     -0.000551     -0.000843
      4.19566      9.22998      1.95102         0.000301      0.000183     -0.000320
      4.68460      7.20566     14.66307        -0.000905     -0.000433     -0.000331
      1.79217      6.48166     10.46026        -0.001399     -0.000605      0.001090
      4.99282      7.19610      8.71890        -0.000927      0.000536     -0.000814
      3.77909      9.22697      5.21366        -0.001007      0.000140     -0.000457
      7.56612     10.12801      0.76044        -0.000471      0.000743     -0.001152
      6.91551      5.99686      8.54954         0.002025      0.001947      0.007261
      2.32524      8.97990      6.98230         0.001002     -0.000293      0.002057
      5.42054      9.44155      8.59538         0.006742     -0.001892     -0.002846
      4.02877     13.09531     16.29521        -0.000047     -0.000392     -0.000138
      4.84571     11.29937     12.27434        -0.000711     -0.000455     -0.000581
      8.58960     10.63187      3.30442         0.000735      0.000175      0.000091
      1.06903      3.86364     11.57044         0.000308      0.000903     -0.003066
      4.48114      3.17277      4.47334         0.004398     -0.000776      0.006124
      5.36780      9.44173     16.64167         0.001784     -0.001309      0.000994
      6.61019      5.76742     16.54485        -0.000114     -0.000601      0.001497
      5.94580      7.54123     12.40861         0.000891     -0.000967     -0.005768
      3.45832      6.85160      3.35346        -0.000667      0.002502      0.002567
 -----------------------------------------------------------------------------------
    total drift:                                0.031987     -0.008013      0.019360
```

The levels, in eV, are:

```
on the mesh  k = 0.0000 0.0000 0.0000  highest filled 0.4916  lowest empty 4.4131
on the mesh  k = 0.3333 0.5000 0.0000  highest filled 0.3787  lowest empty 4.3188
```

The gap is 4.3188 − 0.4916 = 3.8272 eV.

Step 2:

```
point 1
DAV:  10    -0.729902989657E+03   -0.25133E-06   -0.58873E-06  1496   0.166E-02
   1 F= -.72990299E+03 E0= -.72990299E+03  d E =-.144778E-29
  in kB       0.26723    -0.00865     0.15492     0.03867    -0.00813     6.07459
  largest force 20.1 meV/Å
point 2
DAV:  10    -0.729904848541E+03    0.62915E-07   -0.12469E-06  1224   0.106E-02
   1 F= -.72990485E+03 E0= -.72990485E+03  d E =-.710387E-25
  in kB      -0.04219    -0.05490    -0.04798     0.00284    -0.00823     6.01610
  largest force 16.2 meV/Å
point 3
DAV:   7    -0.729905174618E+03    0.19236E-05   -0.75988E-06  1568   0.252E-02
   1 F= -.72990517E+03 E0= -.72990517E+03  d E =-.336837E-23
  in kB      -0.16537    -0.16890    -0.14596     0.00633    -0.02319     5.97388
  largest force 6.7 meV/Å
```

The last point's cell, positions and forces are:

```
  volume of cell :     1189.58
      direct lattice vectors                 reciprocal lattice vectors
     6.373703722  0.057860542 -0.002996455     0.157245058 -0.038088857  0.009868670
     2.657814477 10.956894484 -0.060049653    -0.000839868  0.091346631 -0.022594908
    -0.048601021  4.216648734 17.048862436     0.000024679  0.000315048  0.058577090

 POSITION                                       TOTAL-FORCE (eV/Angst)
 -----------------------------------------------------------------------------------
      2.07451      4.55423      3.51771         0.001113      0.000178     -0.000447
      8.29802     12.56294     11.52188        -0.000076     -0.000003     -0.000005
      3.18712      2.83507      6.54951         0.000600     -0.000525     -0.002032
      5.64875     11.92721     16.39297         0.000158     -0.000649      0.000391
      4.69614     13.55819     13.56076         0.000582     -0.000390      0.000061
      5.39584      5.55928      1.99789        -0.000710     -0.000561      0.000597
      7.97415     14.47685     14.57824        -0.000040      0.000286      0.000717
      5.00031     13.19872     10.30085        -0.000377      0.000563      0.001331
      6.13699      3.90382      8.79538         0.000382      0.000288      0.002140
      4.92248      5.73999      5.32401        -0.001187     -0.001060     -0.001606
      2.45419      6.68940      0.64827         0.000930      0.000049     -0.000428
      6.41946     10.14276      6.71863         0.000436     -0.000301     -0.000252
      3.09528      9.05214     11.68740        -0.000397     -0.000198      0.000089
      6.13798     11.70504      3.45276         0.000700     -0.000066      0.000143
      6.96523      8.26474     16.42619         0.000647     -0.000343      0.000271
      6.00681      9.93687     13.64245         0.000227     -0.000177     -0.000169
      0.31817      1.81297      1.97531        -0.000279     -0.000926      0.000059
      2.83618     10.97696     14.50902         0.000301     -0.000222      0.000070
      6.15389     10.06883     10.41809        -0.000866     -0.000158      0.001880
      3.03594     10.41544      8.43702        -0.000195     -0.001061     -0.001537
      6.34269      1.51547      5.27771        -0.000798     -0.000681     -0.001099
      3.74990      2.92359      0.62423         0.000955      0.000889     -0.000819
      7.33538      8.29387      3.47359         0.001199     -0.000393     -0.000602
      4.37050      5.17663     11.58579        -0.000034      0.000932     -0.000118
      1.64560      6.76394      6.86548         0.001302     -0.001325     -0.001130
      1.83517      4.47413     16.41384         0.000122     -0.000155      0.000047
      0.80693      6.14655     13.65288         0.000216      0.000243      0.000639
      4.18040      9.23829      1.98209        -0.000123     -0.000701      0.000693
      4.00860      7.20634     14.45720        -0.000055      0.000144     -0.000748
      1.26752      6.49128     10.42374        -0.000504     -0.001192      0.001321
      4.65997      7.31163      8.59378         0.000659     -0.000467      0.000646
      3.57308      9.19581      5.22295        -0.001380     -0.000270     -0.000595
      7.69219     10.19980      0.67068         0.000969      0.000089     -0.000447
      6.57169      6.08885      8.43755        -0.005924      0.003184      0.000311
      2.02993      9.01286      6.93594        -0.000082      0.003230     -0.000124
      5.12545      9.55469      8.47324        -0.000573      0.003216     -0.002718
      3.26935     13.08774     16.14811        -0.000081     -0.000199     -0.000292
      4.31121     11.33997     12.13548         0.000060      0.000341      0.000681
      8.58896     10.67381      3.25519         0.000423     -0.000340     -0.000251
      0.48403      3.86176     11.44659        -0.001194      0.000412      0.001025
      4.34647      3.15686      4.43602         0.000506      0.000013      0.001023
      4.58842      9.42596     16.49723         0.000646     -0.000473     -0.000334
      5.82377      5.74736     16.41037         0.001036     -0.000582     -0.000580
      5.39250      7.56895     12.27464         0.000496     -0.000456      0.001345
      3.36224      6.84802      3.30695         0.000210     -0.000184      0.000852
 -----------------------------------------------------------------------------------
    total drift:                               -0.006065      0.011580     -0.013364
```

The levels, in eV, are:

```
on the mesh  k = 0.0000 0.0000 0.0000  highest filled 0.4183  lowest empty 4.3367
on the mesh  k = 0.3333 0.5000 0.0000  highest filled 0.3055  lowest empty 4.2519
```

The gap is 4.2519 − 0.4183 = 3.8336 eV.

Step 3:

```
point 1
DAV:   9    -0.729400671343E+03    0.21098E-05   -0.97986E-06  1592   0.518E-02
   1 F= -.72940067E+03 E0= -.72940067E+03  d E =-.155345E-48
  in kB       2.14045     1.38360     0.33511    -0.58758     0.84264    19.47595
  largest force 573.5 meV/Å
point 2
DAV:  12    -0.729644146953E+03   -0.17049E-05   -0.29265E-06  1256   0.187E-02
   1 F= -.72964415E+03 E0= -.72964415E+03  d E =-.260425E-35
  in kB       1.74352     0.61260     0.52655     0.25336    -0.34284     7.87527
  largest force 59.7 meV/Å
point 3
DAV:  11    -0.729662500801E+03   -0.73294E-06   -0.31643E-06  1280   0.216E-02
   1 F= -.72966250E+03 E0= -.72966250E+03  d E =-.496428E-20
  in kB       0.23555    -0.10430     0.12399     0.04331     0.00615     5.77675
  largest force 32.2 meV/Å
point 4
DAV:  10    -0.729665552223E+03   -0.30242E-06   -0.32162E-06  1360   0.137E-02
   1 F= -.72966555E+03 E0= -.72966555E+03  d E =-.317184E-55
  in kB      -0.33905    -0.16485    -0.29003     0.01902    -0.04757     5.41316
  largest force 13.4 meV/Å
point 5
DAV:  10    -0.729666164136E+03   -0.17125E-06   -0.16336E-05  2072   0.348E-02
   1 F= -.72966616E+03 E0= -.72966616E+03  d E =-.290279E-53
  in kB      -0.25332    -0.21468    -0.24634     0.00445    -0.01244     5.52423
  largest force 7.0 meV/Å
```

The last point's cell, positions and forces are:

```
  volume of cell :     1206.85
      direct lattice vectors                 reciprocal lattice vectors
     6.504119152  0.118184481 -0.003512627     0.154471260 -0.039224158  0.018161717
     2.818263216 11.034438961 -0.138978599    -0.001661350  0.090769914 -0.022212417
    -0.938050881  4.104494986 16.842970703     0.000018507  0.000740801  0.059192453

 POSITION                                       TOTAL-FORCE (eV/Angst)
 -----------------------------------------------------------------------------------
      1.99448      4.55161      3.33190        -0.000202      0.000240      0.000602
      8.03698     12.66314     11.16248         0.001241     -0.001521      0.000272
      2.94222      2.81068      6.39340        -0.002107      0.001654     -0.000929
      4.90496     11.86562     16.27406        -0.000008      0.000204     -0.000141
      4.15676     13.54497     13.41260        -0.000959      0.001119      0.000615
      5.37583      5.56316      2.00755        -0.001317      0.000037     -0.003604
      7.49569     14.51274     14.22762         0.001671     -0.001769      0.002858
      4.68831     13.25401     10.17622         0.000838     -0.000026      0.000600
      5.90556      3.98147      8.60272         0.001991     -0.000582      0.000951
      4.75166      5.72622      5.29118        -0.003144     -0.000520     -0.003978
      2.53130      6.73237      0.49801        -0.000335      0.000711     -0.000026
      6.28102     10.22044      6.60179         0.001563      0.000818     -0.001147
      2.69268      9.06747     11.37660         0.000033      0.000226     -0.001212
      6.19804     11.78186      3.23504        -0.000569      0.000286     -0.000170
      6.21027      8.19812     16.33415        -0.000344      0.000882      0.000094
      5.45253      9.92696     13.52348        -0.001097      0.000834      0.000609
      6.65706      1.87913      2.01779        -0.001264      0.000378     -0.000707
      2.22339     10.95940     14.17808         0.001951     -0.000273      0.001503
      5.83861     10.12846     10.31948         0.002063     -0.001196     -0.001513
      2.82234     10.53498      8.26009        -0.001549     -0.001110     -0.000406
      6.15777      1.48230      5.27700        -0.001394      0.001543     -0.000647
      3.80996      2.95493      0.48651         0.000013      0.001540     -0.001372
      7.38124      8.35280      3.27127        -0.000219     -0.000250     -0.000389
      3.96173      5.19741     11.28749         0.000634     -0.002602      0.000008
      1.36906      6.80392      6.82997         0.003796      0.001530     -0.003296
      0.94533      4.33859     16.35397        -0.000639      0.001100      0.001144
      0.11579      6.06472     13.56969        -0.000895      0.000976     -0.001017
      4.17972      9.25840      1.99005        -0.003561      0.000330     -0.003688
      3.39463      7.17286     14.14308         0.000707     -0.000295      0.001603
      0.79435      6.46338     10.37887         0.002087     -0.001999     -0.002949
      4.43383      7.41449      8.42512        -0.000161     -0.000975      0.001013
      3.36929      9.16766      5.18057        -0.001012     -0.000691     -0.001059
      7.90925     10.29967      0.50268         0.002287      0.000552     -0.000923
      6.34289      6.17806      8.31662        -0.002464      0.002169      0.006007
      1.77398      9.05143      6.86248        -0.001587     -0.000256      0.002530
      4.91236      9.65830      8.30881        -0.002977     -0.001439      0.002330
      2.55710     13.03749     15.88284        -0.002673      0.002778     -0.001499
      3.86530     11.35775     11.91663         0.001852     -0.001195      0.003191
      8.64269     10.73515      3.14632        -0.000346      0.000157     -0.001368
     -0.06212      3.81901     11.29626         0.000545      0.002457     -0.001764
      4.21546      3.14155      4.34801        -0.001250     -0.001915      0.003347
      3.84207      9.36461     16.25388         0.001903     -0.000743      0.000108
      5.07973      5.68269     16.19475         0.000686     -0.001845     -0.002038
      4.93497      7.57576     12.07805         0.000425      0.001759      0.003890
      3.27926      6.84916      3.21335         0.005789     -0.003078      0.002565
 -----------------------------------------------------------------------------------
    total drift:                               -0.001794      0.001409      0.022762
```

The levels, in eV, are:

```
on the mesh  k = 0.0000 0.0000 0.0000  highest filled 0.2988  lowest empty 4.2242
on the mesh  k = 0.3333 0.5000 0.0000  highest filled 0.2037  lowest empty 4.1489
```

The gap is 4.1489 − 0.2988 = 3.8501 eV.

The table follows the longest of each kind of bond that the unstrained crystal has, which are the contacts within 1.2 times an atom's nearest distance and under 1 Å longer than the sum of the covalent radii, or else under 1.1 times that sum, counting only a cation's distances to anions. Together, the steps are:

| strain (%) | stress (GPa) | energy (meV/atom) | volume (Å³/atom) | space group | gap on the mesh (eV) | longest Bi–Cl (Å) | longest Dy–Cl (Å) | longest Zn–Cl (Å) |
| --- | --- | --- | --- | --- | --- | --- | --- | --- |
| 0.00 | 0.003 | 0.00 | 26.193 | P1 | 3.823 | 3.107 | 3.062 | 2.292 |
| 5.35 | 0.382 | 1.71 | 26.203 | P1 | 3.827 | 3.117 | 3.038 | 2.303 |
| 10.80 | 0.597 | 6.14 | 26.435 | P1 | 3.834 | 3.110 | 3.031 | 2.313 |
| 16.40 | 0.552 | 11.45 | 26.819 | P1 | 3.850 | 3.087 | 3.046 | 2.321 |

In the relaxed steps the other five stresses stay within 0.014 GPa of the unstrained cell's. The first step's rise in stress over its strain is 7.1 GPa, where the elastic tensor, calculated separately, gives 7.8 for a very small one. The work of a step is the mean of stress times volume at its two ends, times its logarithmic strain, summed over the components. Up to step 2 that comes to 6.0 meV per atom, against a rise in energy of 6.1.

The highest stress is 0.60 GPa, at step 2, so the peak lies at a strain between 5.4 and 16.4%. If the curve bends downwards, no step rises by more than the one before it, so the peak is at most 2 × 0.597 − 0.382 = 0.81 GPa. The strength is then 0.60 to 0.81 GPa. At step 3 the bond that has stretched most in proportion, which need not be the longest, is Dy–Cl, from 2.93 Å at rest to 2.99.

### All the loads

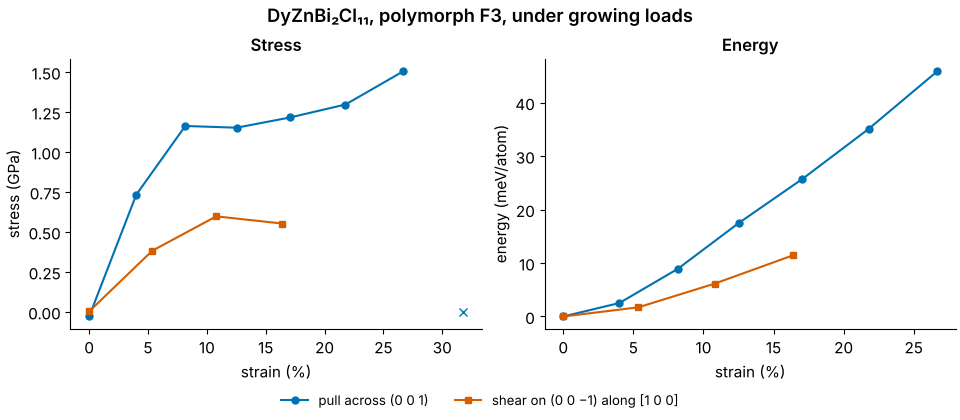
The stress (left) and the energy (right) of polymorph F3 along each load, with the other strains and the atoms relaxed at every step. A curve's peak, which lies near its highest point, is its ideal strength. A curve that ends without a peak gives only a lower bound on its strength. A cross at zero stress marks the strain of a further step, which isn't drawn since its atoms didn't settle.

The pull across (0 0 1) passes a shallow first maximum of 1.16 GPa near 8.2%, and then dips by 0.01 GPa before it rises again. Unless that dip is noise, the crystal first gives way there. In the pull across (0 0 1), the atoms were still moving when the last step stopped, with a force of 70 meV/Å. These strengths are for a perfect crystal at 0 K, with its symmetry kept, and along these loads alone. The weakest direction may be another, and vibrations and flaws would lower them all. Their ranges come from the steps' size alone, and leave out the k-mesh and the functional's error.

## Vibrations at the zone centre, in DFT: polymorph F3 of DyZnBi2Cl11

Polymorph F3 of DyZnBi2Cl11 has several orderings, and each that is calculated stands for those nearest to it. At 300 K, ordering F3-18 (P1) stands for 66% and ordering F3-1 (P1) stands for 31% of the polymorph. Orderings that stand for the other 3% weren't taken further.

### Ordering F3-18 (P1)

#### The relaxed cell

Frequencies are curvatures of the energy at its minimum, and a low one moves a lot with a small error in the structure. So the cell and the atoms were relaxed again with the settings that give the forces: r²SCAN+rVV10 in our DFT code, with projector-augmented waves up to 500 eV and a mesh of 4×2×2 k-points through Γ. All the runs here are without spin polarisation or spin–orbit coupling. Our DFT code's steps follow, between which the energy can also shift slightly as the basis follows the cell. The aim was forces under 0.004 eV/Å and stresses under 0.01 GPa.

| Step | Energy above the lowest (meV/atom) | Largest force component (eV/Å) | Pressure (GPa) |
| --- | --- | --- | --- |
| 1 | 0.041 | 0.0182 | -0.085 |
| 2 | 0.020 | 0.0236 | 0.062 |
| 3 | 0.007 | 0.0115 | 0.009 |
| 4 | 0.003 | 0.0073 | -0.004 |
| 5 | 0.000 | 0.0036 | 0.002 |
| 6 | 0.008 | 0.0036 | 0.002 |

The volume went from 26.287 to 26.215 Å³ per atom. The total energy at rest is -3204.9182 eV per atom, which compares only with runs of the same build and settings. The space group is P1 and the point group 1. The gap on this mesh is 3.73 eV. The primitive cell that it returned, averaged over that symmetry, has these vectors, as rows in Å. They fix the Cartesian axes x, y and z of every tensor below:

```
 6.2756  -0.0017  -0.0009
 2.5138  10.8836   0.0024
 1.7537   4.2924  17.2714
```

| Atom | Fractional coordinates in the primitive cell |
| --- | --- |
| Cl1 | 0.17359 0.33719 0.21369 |
| Cl2 | 0.94363 0.86818 0.69080 |
| Cl3 | 0.42899 0.11379 0.38588 |
| Cl4 | 0.60333 0.72202 0.95392 |
| Cl5 | 0.36608 0.92779 0.79486 |
| Cl6 | 0.65582 0.46748 0.11103 |
| Cl7 | 0.85285 0.98488 0.86385 |
| Cl8 | 0.40018 0.96742 0.60668 |
| Cl9 | 0.91869 0.13802 0.52744 |
| Cl10 | 0.59582 0.41077 0.30458 |
| Cl11 | 0.13602 0.59479 0.04585 |
| Cl12 | 0.69092 0.76513 0.39660 |
| Cl13 | 0.25884 0.54974 0.69739 |
| Cl14 | 0.54074 0.98737 0.21080 |
| Cl15 | 0.94919 0.38696 0.95401 |
| Cl16 | 0.70687 0.59835 0.79522 |
| Cl17 | 0.99474 0.13070 0.10905 |
| Cl18 | 0.17226 0.66743 0.86029 |
| Cl19 | 0.68358 0.67620 0.60678 |
| Cl20 | 0.15760 0.73966 0.49975 |
| Cl21 | 0.97251 0.02633 0.30231 |
| Cl22 | 0.47896 0.25016 0.04378 |
| Cl23 | 0.86201 0.67522 0.21326 |
| Cl24 | 0.60512 0.19915 0.69216 |
| Cl25 | 0.07639 0.45961 0.40087 |
| Cl26 | 0.28630 0.04614 0.95233 |
| Cl27 | 0.03365 0.25693 0.79575 |
| Cl28 | 0.32482 0.80575 0.11063 |
| Cl29 | 0.49764 0.32509 0.85757 |
| Cl30 | 0.06528 0.35512 0.60803 |
| Cl31 | 0.54465 0.45166 0.51035 |
| Cl32 | 0.26253 0.73402 0.30001 |
| Cl33 | 0.82758 0.90945 0.04723 |
| Zn1 | 0.89830 0.34855 0.50146 |
| Zn2 | 0.04629 0.66504 0.40613 |
| Zn3 | 0.52101 0.66123 0.50272 |
| Dy1 | 0.17907 0.83065 0.94857 |
| Dy2 | 0.37096 0.75396 0.71635 |
| Dy3 | 0.97058 0.90058 0.19265 |
| Bi1 | 0.04677 0.08798 0.67664 |
| Bi2 | 0.59212 0.19174 0.25847 |
| Bi3 | 0.52580 0.48754 0.96869 |
| Bi4 | 0.86135 0.15256 0.96275 |
| Bi5 | 0.68641 0.40679 0.72430 |
| Bi6 | 0.29656 0.55421 0.19547 |

The PAW data set of Dy is a trivalent one, with the 4f shell in the core. That fixes the shell's number of electrons, and leaves it with no bands and no magnetic moment in this calculation. So transitions from or to 4f levels are in none of the results, and nor is any coupling of those transitions to the vibrations.

#### Displaced cells and force constants

Each atom that symmetry doesn't relate to an earlier one was moved by 0.015 Å, in as many directions as its site's symmetry needs, and in both senses unless symmetry turns one into the other. That takes 270 cells, where there would be 270 without symmetry. Our DFT code returned these energies in eV (at zero smearing) and forces along x, y and z in eV/Å, with the shifts in Å:

```
at rest; energy -144221.319781
Cl1 0.00006 -0.00066 -0.00016
Cl2 0.00011 0.00007 -0.00022
Cl3 -0.00025 -0.00047 -0.00063
Cl4 0.00027 -0.00118 0.00015
Cl5 -0.00115 -0.00058 0.00095
Cl6 0.00074 -0.00037 -0.00180
Cl7 -0.00074 0.00140 0.00001
Cl8 0.00014 0.00089 0.00096
Cl9 -0.00019 0.00039 -0.00055
Cl10 -0.00022 -0.00021 0.00018
Cl11 0.00068 -0.00053 -0.00117
Cl12 0.00045 -0.00070 0.00058
Cl13 -0.00072 -0.00115 0.00005
Cl14 0.00067 -0.00241 -0.00127
Cl15 0.00035 0.00031 0.00016
Cl16 0.00020 -0.00081 0.00027
Cl17 0.00010 0.00073 -0.00109
Cl18 0.00060 -0.00107 -0.00110
Cl19 0.00052 0.00081 0.00147
Cl20 0.00003 -0.00136 -0.00047
Cl21 -0.00008 0.00018 -0.00111
Cl22 -0.00013 -0.00031 -0.00036
Cl23 -0.00018 0.00002 -0.00119
Cl24 -0.00074 0.00035 0.00046
Cl25 0.00049 0.00076 0.00004
Cl26 -0.00055 0.00113 -0.00038
Cl27 -0.00024 0.00056 0.00006
Cl28 -0.00027 0.00030 -0.00076
Cl29 0.00028 0.00048 -0.00021
Cl30 0.00050 0.00201 -0.00006
Cl31 -0.00086 -0.00087 0.00142
Cl32 -0.00032 0.00129 0.00039
Cl33 0.00002 0.00060 -0.00001
Zn1 -0.00008 -0.00102 -0.00095
Zn2 -0.00025 0.00069 -0.00043
Zn3 -0.00053 0.00127 -0.00152
Dy1 0.00069 0.00153 0.00020
Dy2 -0.00042 0.00122 -0.00074
Dy3 -0.00126 -0.00181 0.00121
Bi1 0.00125 -0.00189 -0.00037
Bi2 0.00072 0.00081 0.00236
Bi3 -0.00113 0.00227 0.00209
Bi4 0.00077 -0.00361 0.00243
Bi5 0.00015 0.00069 -0.00220
Bi6 0.00055 0.00023 0.00330

Cl1 moved by 0.01500 0.00000 0.00000; energy -144221.319194
Cl1 -0.07871 -0.02466 -0.00675
Cl2 0.00013 0.00005 -0.00016
Cl3 -0.00246 -0.00050 0.00135
Cl4 0.00017 -0.00149 0.00008
Cl5 -0.00115 -0.00063 0.00109
Cl6 0.00566 0.00017 -0.00292
Cl7 -0.00072 0.00149 0.00008
Cl8 0.00007 0.00090 0.00111
Cl9 -0.00014 0.00046 -0.00038
Cl10 0.00705 0.00250 0.00235
Cl11 -0.00027 -0.00210 -0.00003
Cl12 0.00047 -0.00095 0.00080
Cl13 -0.00070 -0.00118 0.00015
Cl14 -0.00080 -0.00274 -0.00206
Cl15 0.00033 0.00056 0.00007
Cl16 0.00021 -0.00083 0.00050
Cl17 0.00092 0.00212 -0.00125
Cl18 0.00057 -0.00119 -0.00073
Cl19 0.00053 0.00081 0.00174
Cl20 0.00010 -0.00152 -0.00021
Cl21 0.00812 -0.00788 0.00048
Cl22 -0.00007 -0.00077 -0.00117
Cl23 -0.00220 -0.00291 -0.00078
Cl24 -0.00076 0.00044 0.00052
Cl25 0.00063 0.00003 -0.00026
Cl26 -0.00085 0.00143 -0.00072
Cl27 -0.00025 0.00060 0.00022
Cl28 -0.00038 0.00388 -0.00351
Cl29 0.00025 0.00058 0.00005
Cl30 0.00050 0.00208 -0.00007
Cl31 -0.00075 -0.00104 0.00148
Cl32 -0.00078 0.00155 0.00142
Cl33 -0.00008 0.00083 -0.00041
Zn1 -0.00047 -0.00122 -0.00066
Zn2 0.00033 0.00206 -0.00123
Zn3 -0.00068 0.00156 -0.00199
Dy1 0.00125 0.00274 0.00077
Dy2 -0.00036 0.00131 -0.00125
Dy3 0.00109 -0.00026 0.00386
Bi1 0.00127 -0.00204 -0.00078
Bi2 0.03044 -0.00836 0.00746
Bi3 -0.00017 0.00231 0.00115
Bi4 0.00123 -0.00463 0.00202
Bi5 0.00014 0.00070 -0.00265
Bi6 0.03127 0.03574 0.00121

Cl1 moved by -0.01500 0.00000 0.00000; energy -144221.319202
Cl1 0.07686 0.02303 0.00597
Cl2 0.00009 0.00008 -0.00028
Cl3 0.00190 -0.00041 -0.00259
Cl4 0.00036 -0.00086 0.00022
Cl5 -0.00116 -0.00054 0.00081
Cl6 -0.00418 -0.00082 -0.00080
Cl7 -0.00076 0.00131 -0.00007
Cl8 0.00021 0.00087 0.00082
Cl9 -0.00024 0.00033 -0.00071
Cl10 -0.00746 -0.00277 -0.00188
Cl11 0.00161 0.00100 -0.00226
Cl12 0.00044 -0.00046 0.00035
Cl13 -0.00075 -0.00111 -0.00005
Cl14 0.00212 -0.00211 -0.00050
Cl15 0.00036 0.00007 0.00026
Cl16 0.00019 -0.00079 0.00005
Cl17 -0.00075 -0.00070 -0.00097
Cl18 0.00063 -0.00094 -0.00146
Cl19 0.00051 0.00082 0.00120
Cl20 -0.00004 -0.00120 -0.00073
Cl21 -0.00818 0.00805 -0.00268
Cl22 -0.00021 0.00014 0.00046
Cl23 0.00181 0.00299 -0.00159
Cl24 -0.00071 0.00026 0.00039
Cl25 0.00036 0.00148 0.00032
Cl26 -0.00025 0.00083 -0.00004
Cl27 -0.00024 0.00051 -0.00010
Cl28 -0.00014 -0.00336 0.00202
Cl29 0.00031 0.00038 -0.00048
Cl30 0.00049 0.00194 -0.00005
Cl31 -0.00098 -0.00071 0.00135
Cl32 0.00015 0.00098 -0.00067
Cl33 0.00013 0.00037 0.00039
Zn1 0.00030 -0.00083 -0.00123
Zn2 -0.00084 -0.00067 0.00038
Zn3 -0.00039 0.00099 -0.00105
Dy1 0.00012 0.00033 -0.00039
Dy2 -0.00048 0.00114 -0.00023
Dy3 -0.00362 -0.00326 -0.00138
Bi1 0.00122 -0.00175 0.00003
Bi2 -0.02738 0.00902 -0.00221
Bi3 -0.00207 0.00224 0.00303
Bi4 0.00032 -0.00259 0.00286
Bi5 0.00015 0.00068 -0.00176
Bi6 -0.02983 -0.03399 0.00524

Cl1 moved by 0.00338 0.01462 0.00000; energy -144221.319172
Cl1 -0.04195 -0.07373 0.00797
Cl2 0.00008 0.00024 -0.00039
Cl3 -0.00202 0.00096 -0.00490
Cl4 0.00024 -0.00195 -0.00028
Cl5 -0.00121 -0.00040 0.00024
Cl6 0.00357 -0.00420 -0.00567
Cl7 -0.00099 0.00213 -0.00024
Cl8 0.00035 0.00099 0.00045
Cl9 -0.00042 0.00015 -0.00130
Cl10 0.00588 -0.00770 0.00446
Cl11 0.00132 0.00123 -0.00506
Cl12 0.00027 -0.00046 0.00059
Cl13 -0.00073 -0.00121 -0.00005
Cl14 -0.00122 -0.00034 -0.00039
Cl15 0.00078 -0.00039 -0.00010
Cl16 0.00018 -0.00096 -0.00010
Cl17 0.00116 0.00401 0.00191
Cl18 0.00072 -0.00125 -0.00210
Cl19 0.00054 0.00080 0.00123
Cl20 0.00011 -0.00100 0.00014
Cl21 -0.00494 0.01243 -0.00156
Cl22 -0.00206 -0.00028 0.00240
Cl23 -0.00089 0.00315 -0.00122
Cl24 -0.00068 0.00010 0.00030
Cl25 0.00009 0.00086 0.00157
Cl26 -0.00143 0.00294 -0.00119
Cl27 -0.00037 0.00050 -0.00008
Cl28 -0.00191 0.01486 -0.00847
Cl29 0.00027 0.00011 -0.00028
Cl30 0.00049 0.00186 -0.00016
Cl31 -0.00086 -0.00090 0.00141
Cl32 -0.00192 0.00767 0.00546
Cl33 -0.00039 0.00199 0.00010
Zn1 0.00012 -0.00009 -0.00106
Zn2 0.00114 0.00048 -0.00237
Zn3 -0.00067 0.00113 -0.00138
Dy1 0.00181 0.00072 0.00438
Dy2 -0.00057 0.00088 0.00040
Dy3 0.00251 -0.01343 -0.00464
Bi1 0.00133 -0.00179 0.00128
Bi2 0.01083 -0.00155 0.00720
Bi3 -0.00089 0.00609 0.00391
Bi4 0.00185 -0.00596 -0.00002
Bi5 0.00023 0.00106 -0.00170
Bi6 0.03025 0.05025 -0.00071

Cl1 moved by -0.00338 -0.01462 0.00000; energy -144221.319212
Cl1 0.03963 0.06873 -0.00766
Cl2 0.00013 -0.00010 -0.00005
Cl3 0.00155 -0.00188 0.00367
Cl4 0.00030 -0.00042 0.00058
Cl5 -0.00110 -0.00076 0.00166
Cl6 -0.00204 0.00337 0.00204
Cl7 -0.00049 0.00068 0.00024
Cl8 -0.00006 0.00078 0.00147
Cl9 0.00004 0.00064 0.00019
Cl10 -0.00623 0.00722 -0.00404
Cl11 0.00004 -0.00226 0.00262
Cl12 0.00064 -0.00096 0.00057
Cl13 -0.00072 -0.00108 0.00015
Cl14 0.00262 -0.00449 -0.00213
Cl15 -0.00008 0.00102 0.00043
Cl16 0.00022 -0.00066 0.00064
Cl17 -0.00102 -0.00258 -0.00412
Cl18 0.00048 -0.00090 -0.00011
Cl19 0.00049 0.00082 0.00171
Cl20 -0.00006 -0.00172 -0.00107
Cl21 0.00464 -0.01201 -0.00066
Cl22 0.00179 -0.00033 -0.00311
Cl23 0.00053 -0.00303 -0.00116
Cl24 -0.00079 0.00060 0.00061
Cl25 0.00089 0.00066 -0.00147
Cl26 0.00033 -0.00067 0.00042
Cl27 -0.00012 0.00061 0.00020
Cl28 0.00136 -0.01402 0.00681
Cl29 0.00028 0.00085 -0.00014
Cl30 0.00051 0.00217 0.00003
Cl31 -0.00086 -0.00086 0.00142
Cl32 0.00126 -0.00502 -0.00461
Cl33 0.00043 -0.00078 -0.00012
Zn1 -0.00028 -0.00195 -0.00082
Zn2 -0.00163 0.00092 0.00148
Zn3 -0.00039 0.00142 -0.00166
Dy1 -0.00043 0.00235 -0.00393
Dy2 -0.00027 0.00156 -0.00186
Dy3 -0.00500 0.00972 0.00699
Bi1 0.00116 -0.00200 -0.00200
Bi2 -0.00930 0.00288 -0.00244
Bi3 -0.00137 -0.00152 0.00025
Bi4 -0.00030 -0.00128 0.00488
Bi5 0.00007 0.00032 -0.00270
Bi6 -0.02682 -0.04607 0.00681

Cl1 moved by 0.00147 0.00360 0.01449; energy -144221.319601
Cl1 -0.01938 -0.00991 -0.02010
Cl2 0.00012 -0.00005 -0.00010
Cl3 0.00247 -0.00301 0.00161
Cl4 0.00021 -0.00152 0.00019
Cl5 -0.00112 -0.00066 0.00131
Cl6 0.00066 -0.00283 -0.00168
Cl7 -0.00067 0.00150 0.00023
Cl8 0.00005 0.00087 0.00121
Cl9 -0.00010 0.00028 -0.00010
Cl10 0.00417 0.00191 0.00097
Cl11 -0.00068 -0.00484 0.00183
Cl12 0.00038 -0.00061 0.00062
Cl13 -0.00068 -0.00117 0.00021
Cl14 0.00004 -0.00303 -0.00160
Cl15 0.00015 0.00045 0.00004
Cl16 0.00022 -0.00079 0.00061
Cl17 0.00076 0.00204 -0.00097
Cl18 0.00057 -0.00112 -0.00058
Cl19 0.00053 0.00085 0.00185
Cl20 0.00015 -0.00121 -0.00035
Cl21 0.00109 -0.00106 -0.00074
Cl22 -0.00261 0.00166 0.00302
Cl23 0.00003 0.00000 -0.00133
Cl24 -0.00076 0.00051 0.00059
Cl25 0.00041 0.00218 0.00198
Cl26 -0.00106 0.00151 -0.00061
Cl27 -0.00024 0.00057 0.00047
Cl28 -0.00043 0.00278 -0.00249
Cl29 0.00014 0.00054 0.00043
Cl30 0.00044 0.00198 0.00052
Cl31 -0.00092 -0.00080 0.00161
Cl32 -0.00037 0.00078 -0.00013
Cl33 -0.00001 0.00074 -0.00040
Zn1 0.00017 -0.00067 -0.00189
Zn2 -0.00052 -0.00012 -0.00014
Zn3 -0.00061 0.00114 -0.00192
Dy1 0.00110 0.00268 0.00026
Dy2 -0.00034 0.00133 -0.00152
Dy3 -0.00068 -0.00209 0.00192
Bi1 0.00124 -0.00181 -0.00137
Bi2 0.00585 0.00077 0.00743
Bi3 -0.00014 0.00262 0.00049
Bi4 0.00211 -0.00489 0.00194
Bi5 0.00029 0.00059 -0.00324
Bi6 0.00794 0.01191 0.00991

Cl1 moved by -0.00147 -0.00360 -0.01449; energy -144221.319609
Cl1 0.01961 0.00888 0.02006
Cl2 0.00009 0.00019 -0.00034
Cl3 -0.00292 0.00199 -0.00278
Cl4 0.00033 -0.00083 0.00011
Cl5 -0.00119 -0.00051 0.00059
Cl6 0.00082 0.00210 -0.00191
Cl7 -0.00082 0.00131 -0.00022
Cl8 0.00023 0.00090 0.00071
Cl9 -0.00028 0.00050 -0.00100
Cl10 -0.00450 -0.00230 -0.00060
Cl11 0.00205 0.00388 -0.00426
Cl12 0.00053 -0.00080 0.00053
Cl13 -0.00077 -0.00112 -0.00010
Cl14 0.00132 -0.00180 -0.00093
Cl15 0.00055 0.00017 0.00029
Cl16 0.00019 -0.00082 -0.00007
Cl17 -0.00059 -0.00063 -0.00121
Cl18 0.00063 -0.00101 -0.00163
Cl19 0.00051 0.00078 0.00109
Cl20 -0.00010 -0.00150 -0.00059
Cl21 -0.00130 0.00147 -0.00149
Cl22 0.00243 -0.00236 -0.00385
Cl23 -0.00038 0.00006 -0.00104
Cl24 -0.00071 0.00019 0.00031
Cl25 0.00057 -0.00060 -0.00184
Cl26 -0.00003 0.00075 -0.00014
Cl27 -0.00025 0.00054 -0.00035
Cl28 -0.00010 -0.00222 0.00102
Cl29 0.00042 0.00042 -0.00086
Cl30 0.00055 0.00204 -0.00065
Cl31 -0.00080 -0.00095 0.00122
Cl32 -0.00027 0.00177 0.00088
Cl33 0.00006 0.00046 0.00039
Zn1 -0.00033 -0.00136 0.00000
Zn2 0.00001 0.00149 -0.00070
Zn3 -0.00045 0.00140 -0.00112
Dy1 0.00026 0.00037 0.00013
Dy2 -0.00049 0.00112 0.00006
Dy3 -0.00186 -0.00152 0.00047
Bi1 0.00125 -0.00198 0.00063
Bi2 -0.00449 0.00082 -0.00282
Bi3 -0.00214 0.00193 0.00370
Bi4 -0.00061 -0.00231 0.00291
Bi5 0.00000 0.00079 -0.00116
Bi6 -0.00703 -0.01171 -0.00345

Cl2 moved by 0.01500 0.00000 0.00000; energy -144221.319050
Cl1 0.00008 -0.00070 -0.00014
Cl2 -0.09822 -0.02459 -0.00254
Cl3 -0.00023 -0.00048 -0.00059
Cl4 0.00026 -0.00115 0.00033
Cl5 0.00491 0.00190 0.00337
Cl6 0.00073 -0.00033 -0.00167
Cl7 -0.00127 0.00050 -0.00140
Cl8 0.01684 0.00507 -0.00415
Cl9 -0.00107 -0.00165 -0.00014
Cl10 -0.00018 -0.00025 0.00024
Cl11 0.00071 -0.00048 -0.00097
Cl12 0.00044 -0.00068 0.00055
Cl13 -0.00179 -0.00264 -0.00017
Cl14 0.00068 -0.00242 -0.00126
Cl15 0.00024 -0.00008 0.00043
Cl16 0.00470 -0.00308 0.00275
Cl17 0.00005 0.00071 -0.00116
Cl18 0.00053 -0.00195 0.00192
Cl19 0.00250 0.00142 0.00120
Cl20 0.00011 -0.00129 -0.00055
Cl21 -0.00005 0.00016 -0.00108
Cl22 -0.00008 -0.00044 -0.00032
Cl23 -0.00019 0.00008 -0.00118
Cl24 -0.00226 -0.00287 0.00025
Cl25 0.00046 0.00066 -0.00011
Cl26 -0.00071 0.00122 -0.00028
Cl27 -0.00062 0.00157 0.00087
Cl28 -0.00029 0.00033 -0.00071
Cl29 0.00023 0.00042 -0.00016
Cl30 0.00025 0.00498 -0.00206
Cl31 -0.00095 -0.00081 0.00140
Cl32 -0.00033 0.00132 0.00051
Cl33 -0.00004 0.00054 -0.00018
Zn1 0.00068 0.00023 0.00003
Zn2 -0.00039 0.00051 -0.00053
Zn3 -0.00025 0.00126 -0.00154
Dy1 0.00149 0.00087 -0.00010
Dy2 0.03972 -0.01116 0.00264
Dy3 -0.00125 -0.00184 0.00116
Bi1 0.03125 0.03200 -0.00246
Bi2 0.00064 0.00090 0.00225
Bi3 -0.00109 0.00238 0.00158
Bi4 0.00122 -0.00232 0.00258
Bi5 0.00195 0.00207 -0.00168
Bi6 0.00054 0.00016 0.00308

Cl2 moved by -0.01500 0.00000 0.00000; energy -144221.319062
Cl1 0.00004 -0.00063 -0.00018
Cl2 0.09524 0.02485 0.00183
Cl3 -0.00027 -0.00046 -0.00066
Cl4 0.00028 -0.00120 -0.00003
Cl5 -0.00719 -0.00295 -0.00135
Cl6 0.00075 -0.00042 -0.00192
Cl7 -0.00023 0.00228 0.00136
Cl8 -0.01639 -0.00307 0.00580
Cl9 0.00069 0.00239 -0.00093
Cl10 -0.00025 -0.00017 0.00013
Cl11 0.00064 -0.00057 -0.00136
Cl12 0.00047 -0.00073 0.00059
Cl13 0.00031 0.00035 0.00027
Cl14 0.00067 -0.00240 -0.00127
Cl15 0.00045 0.00070 -0.00010
Cl16 -0.00427 0.00130 -0.00209
Cl17 0.00014 0.00075 -0.00101
Cl18 0.00064 -0.00018 -0.00413
Cl19 -0.00151 0.00014 0.00167
Cl20 -0.00006 -0.00143 -0.00039
Cl21 -0.00012 0.00020 -0.00115
Cl22 -0.00018 -0.00019 -0.00039
Cl23 -0.00017 -0.00003 -0.00120
Cl24 0.00077 0.00358 0.00066
Cl25 0.00052 0.00086 0.00019
Cl26 -0.00039 0.00105 -0.00048
Cl27 0.00014 -0.00050 -0.00078
Cl28 -0.00026 0.00028 -0.00081
Cl29 0.00032 0.00053 -0.00027
Cl30 0.00076 -0.00105 0.00198
Cl31 -0.00077 -0.00096 0.00143
Cl32 -0.00031 0.00125 0.00027
Cl33 0.00009 0.00067 0.00016
Zn1 -0.00086 -0.00225 -0.00194
Zn2 -0.00012 0.00088 -0.00033
Zn3 -0.00079 0.00131 -0.00147
Dy1 -0.00010 0.00219 0.00049
Dy2 -0.03771 0.01227 -0.00361
Dy3 -0.00127 -0.00178 0.00125
Bi1 -0.02853 -0.03461 0.00161
Bi2 0.00080 0.00071 0.00246
Bi3 -0.00116 0.00218 0.00256
Bi4 0.00031 -0.00488 0.00229
Bi5 -0.00167 -0.00059 -0.00270
Bi6 0.00057 0.00031 0.00351

Cl2 moved by 0.00338 0.01462 0.00000; energy -144221.319068
Cl1 0.00005 -0.00049 -0.00032
Cl2 -0.04703 -0.08767 0.01037
Cl3 -0.00012 -0.00046 -0.00105
Cl4 0.00033 -0.00145 0.00015
Cl5 0.00191 -0.00387 0.00292
Cl6 0.00064 -0.00052 -0.00261
Cl7 -0.00013 0.00254 0.00348
Cl8 0.00615 -0.00556 -0.00054
Cl9 -0.00043 0.00257 -0.00382
Cl10 -0.00041 -0.00007 -0.00024
Cl11 0.00056 -0.00059 -0.00204
Cl12 0.00036 -0.00044 0.00093
Cl13 -0.00502 0.00814 -0.00068
Cl14 0.00068 -0.00253 -0.00134
Cl15 -0.00013 0.00139 0.00034
Cl16 0.00079 0.00638 -0.00287
Cl17 0.00018 0.00077 -0.00096
Cl18 -0.00223 -0.00026 -0.00714
Cl19 0.00193 0.00407 0.00467
Cl20 0.00036 -0.00013 0.00043
Cl21 -0.00008 0.00007 -0.00119
Cl22 -0.00020 0.00048 -0.00044
Cl23 -0.00014 -0.00003 -0.00125
Cl24 -0.00094 0.00325 0.00127
Cl25 0.00093 0.00170 -0.00107
Cl26 -0.00067 0.00081 -0.00033
Cl27 -0.00237 0.00615 0.00314
Cl28 -0.00022 0.00024 -0.00093
Cl29 -0.00022 0.00135 0.00047
Cl30 -0.00107 0.01541 -0.00631
Cl31 -0.00153 0.00080 0.00133
Cl32 -0.00027 0.00140 0.00047
Cl33 0.00015 0.00043 0.00028
Zn1 0.00207 -0.00158 0.00251
Zn2 -0.00078 -0.00099 -0.00085
Zn3 -0.00060 -0.00055 -0.00307
Dy1 0.00076 0.00447 0.00077
Dy2 0.00443 0.00355 0.00078
Dy3 -0.00135 -0.00160 0.00124
Bi1 0.03475 0.05669 -0.00492
Bi2 0.00066 0.00081 0.00306
Bi3 0.00003 0.00016 0.00484
Bi4 0.00117 -0.00445 0.00059
Bi5 0.00648 -0.01043 -0.00464
Bi6 0.00058 0.00009 0.00458

Cl2 moved by -0.00338 -0.01462 0.00000; energy -144221.319088
Cl1 0.00007 -0.00083 0.00000
Cl2 0.04480 0.08362 -0.01028
Cl3 -0.00038 -0.00049 -0.00021
Cl4 0.00021 -0.00089 0.00016
Cl5 -0.00419 0.00267 -0.00100
Cl6 0.00085 -0.00023 -0.00099
Cl7 -0.00136 0.00027 -0.00341
Cl8 -0.00584 0.00721 0.00245
Cl9 0.00004 -0.00175 0.00263
Cl10 -0.00003 -0.00036 0.00060
Cl11 0.00080 -0.00046 -0.00031
Cl12 0.00054 -0.00096 0.00023
Cl13 0.00368 -0.01057 0.00081
Cl14 0.00067 -0.00229 -0.00120
Cl15 0.00082 -0.00076 -0.00001
Cl16 -0.00050 -0.00802 0.00344
Cl17 0.00002 0.00070 -0.00121
Cl18 0.00342 -0.00184 0.00491
Cl19 -0.00099 -0.00248 -0.00177
Cl20 -0.00031 -0.00258 -0.00137
Cl21 -0.00008 0.00029 -0.00104
Cl22 -0.00006 -0.00110 -0.00027
Cl23 -0.00022 0.00007 -0.00112
Cl24 -0.00053 -0.00250 -0.00035
Cl25 0.00006 -0.00018 0.00113
Cl26 -0.00043 0.00145 -0.00044
Cl27 0.00188 -0.00500 -0.00295
Cl28 -0.00032 0.00037 -0.00060
Cl29 0.00077 -0.00039 -0.00087
Cl30 0.00205 -0.01117 0.00607
Cl31 -0.00020 -0.00255 0.00149
Cl32 -0.00037 0.00117 0.00030
Cl33 -0.00010 0.00077 -0.00029
Zn1 -0.00222 -0.00044 -0.00436
Zn2 0.00028 0.00236 -0.00001
Zn3 -0.00046 0.00308 0.00004
Dy1 0.00062 -0.00139 -0.00033
Dy2 -0.00525 -0.00123 -0.00222
Dy3 -0.00116 -0.00201 0.00118
Bi1 -0.02981 -0.05612 0.00371
Bi2 0.00077 0.00081 0.00165
Bi3 -0.00228 0.00436 -0.00065
Bi4 0.00037 -0.00274 0.00425
Bi5 -0.00617 0.01176 0.00017
Bi6 0.00052 0.00037 0.00204

Cl2 moved by 0.00147 0.00360 0.01449; energy -144221.319577
Cl1 0.00011 -0.00081 -0.00004
Cl2 -0.01730 -0.01129 -0.02344
Cl3 -0.00041 -0.00052 -0.00020
Cl4 0.00048 -0.00135 0.00019
Cl5 0.00274 0.00097 0.00246
Cl6 0.00072 -0.00027 -0.00136
Cl7 0.00012 0.00504 0.00498
Cl8 -0.00406 -0.00302 0.00135
Cl9 -0.00180 -0.00429 0.00070
Cl10 -0.00008 -0.00032 0.00045
Cl11 0.00077 -0.00062 -0.00069
Cl12 0.00043 -0.00070 0.00072
Cl13 -0.00183 0.00052 -0.00055
Cl14 0.00064 -0.00228 -0.00111
Cl15 0.00057 0.00061 0.00004
Cl16 -0.00007 -0.00044 0.00012
Cl17 0.00016 0.00067 -0.00054
Cl18 0.00361 -0.00436 0.00404
Cl19 0.00157 0.00183 0.00150
Cl20 0.00020 -0.00055 0.00043
Cl21 -0.00003 0.00023 -0.00087
Cl22 -0.00032 -0.00031 -0.00022
Cl23 -0.00021 0.00003 -0.00103
Cl24 -0.00058 0.00020 0.00043
Cl25 0.00041 0.00059 0.00006
Cl26 -0.00054 0.00130 -0.00029
Cl27 -0.00056 0.00095 -0.00034
Cl28 -0.00026 0.00026 -0.00042
Cl29 0.00026 0.00060 -0.00066
Cl30 0.00025 0.00480 -0.00182
Cl31 -0.00097 -0.00088 0.00134
Cl32 -0.00034 0.00133 0.00097
Cl33 0.00009 0.00070 0.00062
Zn1 0.00067 0.00059 0.00001
Zn2 -0.00055 0.00036 -0.00114
Zn3 0.00002 0.00092 -0.00170
Dy1 0.00016 0.00184 -0.00105
Dy2 0.00666 -0.00067 0.00525
Dy3 -0.00132 -0.00177 0.00031
Bi1 0.00941 0.01192 0.00568
Bi2 0.00075 0.00087 0.00154
Bi3 -0.00184 0.00285 0.00186
Bi4 0.00048 -0.00524 0.00174
Bi5 0.00125 -0.00053 -0.00166
Bi6 0.00051 0.00022 0.00236

Cl2 moved by -0.00147 -0.00360 -0.01449; energy -144221.319582
Cl1 0.00000 -0.00052 -0.00028
Cl2 0.01777 0.01156 0.02303
Cl3 -0.00008 -0.00042 -0.00106
Cl4 0.00006 -0.00100 0.00011
Cl5 -0.00496 -0.00211 -0.00052
Cl6 0.00077 -0.00048 -0.00224
Cl7 -0.00159 -0.00210 -0.00478
Cl8 0.00431 0.00482 0.00062
Cl9 0.00144 0.00516 -0.00185
Cl10 -0.00036 -0.00010 -0.00009
Cl11 0.00059 -0.00044 -0.00165
Cl12 0.00048 -0.00071 0.00043
Cl13 0.00039 -0.00281 0.00067
Cl14 0.00071 -0.00254 -0.00143
Cl15 0.00013 0.00003 0.00028
Cl16 0.00045 -0.00115 0.00040
Cl17 0.00003 0.00079 -0.00163
Cl18 -0.00234 0.00212 -0.00613
Cl19 -0.00058 -0.00024 0.00143
Cl20 -0.00015 -0.00220 -0.00141
Cl21 -0.00013 0.00013 -0.00136
Cl22 0.00006 -0.00031 -0.00050
Cl23 -0.00016 0.00001 -0.00134
Cl24 -0.00089 0.00051 0.00049
Cl25 0.00058 0.00093 0.00001
Cl26 -0.00056 0.00096 -0.00047
Cl27 0.00008 0.00013 0.00044
Cl28 -0.00028 0.00035 -0.00110
Cl29 0.00030 0.00036 0.00023
Cl30 0.00075 -0.00081 0.00173
Cl31 -0.00076 -0.00087 0.00150
Cl32 -0.00030 0.00124 -0.00020
Cl33 -0.00004 0.00051 -0.00063
Zn1 -0.00085 -0.00265 -0.00192
Zn2 0.00005 0.00103 0.00029
Zn3 -0.00109 0.00163 -0.00134
Dy1 0.00122 0.00124 0.00147
Dy2 -0.00767 0.00314 -0.00685
Dy3 -0.00120 -0.00184 0.00211
Bi1 -0.00707 -0.01593 -0.00661
Bi2 0.00068 0.00074 0.00318
Bi3 -0.00043 0.00169 0.00233
Bi4 0.00104 -0.00200 0.00312
Bi5 -0.00098 0.00192 -0.00276
Bi6 0.00060 0.00024 0.00426

Cl3 moved by 0.01500 0.00000 0.00000; energy -144221.319463
Cl1 -0.00213 -0.00198 0.00318
Cl2 0.00013 0.00019 -0.00042
Cl3 -0.04215 -0.00829 0.06126
Cl4 0.00021 -0.00094 -0.00009
Cl5 -0.00119 -0.00053 0.00027
Cl6 0.00037 0.00048 -0.00292
Cl7 -0.00077 0.00122 -0.00049
Cl8 0.00070 0.00095 0.00010
Cl9 0.00035 0.00016 -0.00158
Cl10 -0.00002 0.00403 -0.00189
Cl11 0.00056 -0.00063 -0.00140
Cl12 0.00023 -0.00108 0.00083
Cl13 -0.00076 -0.00102 -0.00008
Cl14 -0.00052 -0.00450 -0.00028
Cl15 0.00037 0.00030 0.00000
Cl16 0.00013 -0.00080 -0.00018
Cl17 0.00028 -0.00003 -0.00224
Cl18 0.00058 -0.00099 -0.00164
Cl19 0.00052 0.00093 0.00122
Cl20 0.00004 -0.00127 -0.00026
Cl21 0.00761 -0.00291 -0.00476
Cl22 -0.00001 -0.00023 -0.00116
Cl23 -0.00032 0.00016 -0.00103
Cl24 -0.00060 -0.00006 0.00023
Cl25 0.00029 0.00008 0.00032
Cl26 -0.00049 0.00093 -0.00059
Cl27 -0.00028 0.00050 -0.00052
Cl28 -0.00025 0.00011 -0.00081
Cl29 0.00034 0.00047 -0.00098
Cl30 0.00059 0.00185 -0.00041
Cl31 -0.00083 -0.00096 0.00145
Cl32 -0.00050 0.00092 0.00111
Cl33 0.00001 0.00055 -0.00032
Zn1 -0.00058 -0.00020 -0.00067
Zn2 0.00029 0.00106 -0.00134
Zn3 -0.00045 0.00095 -0.00144
Dy1 0.00072 0.00159 0.00106
Dy2 -0.00050 0.00057 0.00046
Dy3 -0.00086 -0.00040 0.00133
Bi1 0.00086 -0.00129 0.00136
Bi2 0.03543 0.01036 -0.05716
Bi3 -0.00091 0.00197 0.00373
Bi4 0.00083 -0.00319 0.00426
Bi5 0.00008 0.00088 -0.00103
Bi6 0.00258 0.00010 0.00349

Cl3 moved by -0.01500 0.00000 0.00000; energy -144221.319470
Cl1 0.00224 0.00068 -0.00350
Cl2 0.00008 -0.00006 -0.00001
Cl3 0.04174 0.00724 -0.06110
Cl4 0.00032 -0.00142 0.00040
Cl5 -0.00112 -0.00063 0.00164
Cl6 0.00112 -0.00124 -0.00067
Cl7 -0.00071 0.00159 0.00050
Cl8 -0.00042 0.00082 0.00184
Cl9 -0.00075 0.00063 0.00052
Cl10 -0.00042 -0.00444 0.00221
Cl11 0.00080 -0.00042 -0.00094
Cl12 0.00067 -0.00032 0.00032
Cl13 -0.00069 -0.00128 0.00019
Cl14 0.00186 -0.00030 -0.00223
Cl15 0.00033 0.00033 0.00033
Cl16 0.00028 -0.00082 0.00073
Cl17 -0.00009 0.00150 0.00007
Cl18 0.00062 -0.00115 -0.00056
Cl19 0.00051 0.00070 0.00172
Cl20 0.00001 -0.00145 -0.00068
Cl21 -0.00772 0.00316 0.00232
Cl22 -0.00026 -0.00040 0.00045
Cl23 -0.00004 -0.00011 -0.00134
Cl24 -0.00087 0.00076 0.00068
Cl25 0.00070 0.00145 -0.00025
Cl26 -0.00061 0.00133 -0.00017
Cl27 -0.00021 0.00061 0.00065
Cl28 -0.00029 0.00050 -0.00072
Cl29 0.00022 0.00049 0.00057
Cl30 0.00040 0.00218 0.00028
Cl31 -0.00089 -0.00079 0.00138
Cl32 -0.00014 0.00165 -0.00034
Cl33 0.00004 0.00066 0.00030
Zn1 0.00042 -0.00185 -0.00123
Zn2 -0.00078 0.00031 0.00049
Zn3 -0.00062 0.00161 -0.00160
Dy1 0.00065 0.00147 -0.00066
Dy2 -0.00033 0.00189 -0.00194
Dy3 -0.00164 -0.00321 0.00110
Bi1 0.00164 -0.00251 -0.00212
Bi2 -0.03412 -0.00860 0.06063
Bi3 -0.00136 0.00258 0.00043
Bi4 0.00071 -0.00402 0.00058
Bi5 0.00021 0.00050 -0.00339
Bi6 -0.00149 0.00038 0.00311

Cl3 moved by 0.00338 0.01462 0.00000; energy -144221.319580
Cl1 -0.00048 0.00045 -0.00229
Cl2 0.00010 0.00011 -0.00031
Cl3 -0.01719 -0.02309 0.03249
Cl4 0.00022 -0.00102 0.00001
Cl5 -0.00118 -0.00054 0.00063
Cl6 0.00055 -0.00014 -0.00262
Cl7 -0.00077 0.00135 -0.00017
Cl8 0.00038 0.00098 0.00051
Cl9 -0.00011 0.00022 -0.00079
Cl10 0.00213 0.00548 -0.00581
Cl11 0.00064 -0.00035 -0.00187
Cl12 -0.00052 0.00133 0.00032
Cl13 -0.00074 -0.00107 -0.00003
Cl14 -0.00191 -0.00262 0.00329
Cl15 0.00039 0.00014 0.00007
Cl16 0.00017 -0.00079 -0.00001
Cl17 0.00025 0.00007 -0.00129
Cl18 0.00060 -0.00099 -0.00148
Cl19 0.00053 0.00085 0.00120
Cl20 -0.00003 -0.00128 -0.00040
Cl21 0.00045 -0.00043 0.00188
Cl22 -0.00004 -0.00045 -0.00075
Cl23 -0.00027 0.00094 -0.00113
Cl24 -0.00067 0.00015 0.00034
Cl25 0.00035 0.00178 0.00030
Cl26 -0.00051 0.00107 -0.00048
Cl27 -0.00027 0.00052 -0.00019
Cl28 -0.00035 0.00085 -0.00080
Cl29 0.00032 0.00040 -0.00061
Cl30 0.00055 0.00186 -0.00015
Cl31 -0.00089 -0.00070 0.00139
Cl32 -0.00051 0.00162 0.00070
Cl33 -0.00018 0.00072 0.00027
Zn1 -0.00008 -0.00055 -0.00151
Zn2 0.00046 -0.00033 -0.00076
Zn3 -0.00077 0.00066 -0.00090
Dy1 0.00078 0.00118 0.00062
Dy2 -0.00049 0.00096 -0.00003
Dy3 -0.00026 -0.00332 -0.00004
Bi1 0.00114 -0.00158 0.00052
Bi2 0.01634 0.01786 -0.02966
Bi3 -0.00109 0.00240 0.00332
Bi4 0.00076 -0.00316 0.00295
Bi5 0.00013 0.00072 -0.00163
Bi6 0.00206 -0.00227 0.00488

Cl3 moved by -0.00338 -0.01462 0.00000; energy -144221.319593
Cl1 0.00059 -0.00181 0.00196
Cl2 0.00011 0.00002 -0.00012
Cl3 0.01681 0.02245 -0.03379
Cl4 0.00032 -0.00134 0.00029
Cl5 -0.00113 -0.00062 0.00128
Cl6 0.00094 -0.00063 -0.00096
Cl7 -0.00071 0.00146 0.00019
Cl8 -0.00011 0.00079 0.00143
Cl9 -0.00027 0.00058 -0.00030
Cl10 -0.00245 -0.00573 0.00601
Cl11 0.00072 -0.00071 -0.00047
Cl12 0.00146 -0.00283 0.00084
Cl13 -0.00071 -0.00122 0.00014
Cl14 0.00327 -0.00222 -0.00590
Cl15 0.00030 0.00048 0.00026
Cl16 0.00023 -0.00082 0.00056
Cl17 -0.00006 0.00140 -0.00087
Cl18 0.00060 -0.00115 -0.00071
Cl19 0.00050 0.00077 0.00174
Cl20 0.00008 -0.00144 -0.00054
Cl21 -0.00067 0.00084 -0.00412
Cl22 -0.00022 -0.00018 0.00004
Cl23 -0.00009 -0.00089 -0.00124
Cl24 -0.00081 0.00056 0.00058
Cl25 0.00063 -0.00024 -0.00023
Cl26 -0.00059 0.00120 -0.00028
Cl27 -0.00022 0.00060 0.00032
Cl28 -0.00019 -0.00025 -0.00072
Cl29 0.00023 0.00056 0.00020
Cl30 0.00045 0.00217 0.00003
Cl31 -0.00083 -0.00105 0.00144
Cl32 -0.00013 0.00096 0.00007
Cl33 0.00023 0.00049 -0.00028
Zn1 -0.00009 -0.00150 -0.00038
Zn2 -0.00097 0.00171 -0.00009
Zn3 -0.00029 0.00190 -0.00215
Dy1 0.00059 0.00188 -0.00023
Dy2 -0.00034 0.00150 -0.00146
Dy3 -0.00226 -0.00032 0.00246
Bi1 0.00137 -0.00223 -0.00129
Bi2 -0.01511 -0.01669 0.03464
Bi3 -0.00118 0.00215 0.00082
Bi4 0.00077 -0.00406 0.00187
Bi5 0.00017 0.00066 -0.00279
Bi6 -0.00094 0.00277 0.00175

Cl3 moved by 0.00147 0.00360 0.01449; energy -144221.318889
Cl1 0.00172 -0.00510 0.00259
Cl2 0.00014 -0.00034 0.00028
Cl3 0.05120 0.01221 -0.12984
Cl4 0.00035 -0.00168 0.00074
Cl5 -0.00094 -0.00089 0.00269
Cl6 0.00142 -0.00201 0.00037
Cl7 -0.00062 0.00180 0.00137
Cl8 -0.00062 0.00058 0.00314
Cl9 -0.00011 0.00116 0.00268
Cl10 -0.00057 -0.00389 -0.00358
Cl11 0.00061 -0.00080 -0.00046
Cl12 0.00101 -0.00061 -0.00007
Cl13 -0.00062 -0.00138 0.00040
Cl14 -0.00098 0.00271 0.00293
Cl15 0.00028 0.00036 0.00055
Cl16 0.00037 -0.00078 0.00141
Cl17 -0.00031 0.00238 0.00129
Cl18 0.00063 -0.00121 0.00030
Cl19 0.00051 0.00067 0.00208
Cl20 -0.00012 -0.00164 -0.00103
Cl21 -0.00323 0.00435 -0.00287
Cl22 -0.00051 -0.00051 0.00131
Cl23 -0.00012 0.00010 -0.00153
Cl24 -0.00100 0.00135 0.00105
Cl25 0.00110 0.00200 -0.00076
Cl26 -0.00069 0.00151 0.00015
Cl27 -0.00017 0.00077 0.00163
Cl28 -0.00023 0.00036 -0.00041
Cl29 0.00015 0.00052 0.00171
Cl30 0.00038 0.00260 0.00090
Cl31 -0.00093 -0.00053 0.00126
Cl32 -0.00007 0.00147 -0.00157
Cl33 -0.00019 0.00083 0.00108
Zn1 0.00009 -0.00370 -0.00118
Zn2 -0.00139 0.00014 0.00179
Zn3 -0.00080 0.00163 -0.00159
Dy1 0.00070 0.00145 -0.00230
Dy2 -0.00030 0.00258 -0.00351
Dy3 0.00032 -0.00454 0.00224
Bi1 0.00134 -0.00273 -0.00594
Bi2 -0.04801 -0.01334 0.12534
Bi3 -0.00143 0.00277 -0.00194
Bi4 0.00064 -0.00428 -0.00222
Bi5 0.00034 0.00004 -0.00525
Bi6 0.00064 0.00363 0.00475

Cl3 moved by -0.00147 -0.00360 -0.01449; energy -144221.318886
Cl1 -0.00163 0.00382 -0.00298
Cl2 0.00007 0.00047 -0.00072
Cl3 -0.05505 -0.01442 0.13449
Cl4 0.00018 -0.00067 -0.00043
Cl5 -0.00137 -0.00027 -0.00078
Cl6 0.00006 0.00128 -0.00398
Cl7 -0.00086 0.00101 -0.00136
Cl8 0.00089 0.00118 -0.00116
Cl9 -0.00029 -0.00036 -0.00374
Cl10 0.00012 0.00344 0.00401
Cl11 0.00075 -0.00026 -0.00186
Cl12 -0.00011 -0.00078 0.00121
Cl13 -0.00083 -0.00091 -0.00030
Cl14 0.00238 -0.00764 -0.00562
Cl15 0.00042 0.00027 -0.00022
Cl16 0.00004 -0.00084 -0.00086
Cl17 0.00052 -0.00094 -0.00346
Cl18 0.00057 -0.00093 -0.00250
Cl19 0.00052 0.00096 0.00085
Cl20 0.00017 -0.00107 0.00008
Cl21 0.00309 -0.00401 0.00072
Cl22 0.00024 -0.00012 -0.00203
Cl23 -0.00024 -0.00005 -0.00085
Cl24 -0.00048 -0.00064 -0.00014
Cl25 -0.00011 -0.00046 0.00083
Cl26 -0.00041 0.00076 -0.00091
Cl27 -0.00032 0.00034 -0.00150
Cl28 -0.00032 0.00025 -0.00110
Cl29 0.00041 0.00044 -0.00213
Cl30 0.00061 0.00142 -0.00103
Cl31 -0.00079 -0.00121 0.00156
Cl32 -0.00057 0.00111 0.00235
Cl33 0.00024 0.00038 -0.00109
Zn1 -0.00026 0.00163 -0.00069
Zn2 0.00090 0.00123 -0.00264
Zn3 -0.00027 0.00091 -0.00142
Dy1 0.00067 0.00162 0.00269
Dy2 -0.00054 -0.00012 0.00204
Dy3 -0.00285 0.00091 0.00012
Bi1 0.00116 -0.00107 0.00517
Bi2 0.05281 0.01632 -0.12645
Bi3 -0.00084 0.00177 0.00611
Bi4 0.00089 -0.00293 0.00706
Bi5 -0.00004 0.00133 0.00083
Bi6 0.00046 -0.00317 0.00181

Cl4 moved by 0.01500 0.00000 0.00000; energy -144221.319093
Cl1 -0.00004 -0.00067 -0.00021
Cl2 0.00010 0.00013 -0.00002
Cl3 -0.00030 -0.00051 -0.00052
Cl4 -0.09156 -0.00861 0.00030
Cl5 -0.00041 -0.00219 0.00510
Cl6 -0.00082 -0.00151 0.00030
Cl7 0.00463 0.00081 0.00276
Cl8 0.00018 0.00100 0.00114
Cl9 -0.00015 0.00037 -0.00041
Cl10 -0.00026 -0.00031 0.00038
Cl11 0.00834 0.00188 -0.00296
Cl12 0.00046 -0.00070 0.00054
Cl13 -0.00083 -0.00101 0.00018
Cl14 0.00063 -0.00262 -0.00153
Cl15 -0.00163 -0.00226 0.00035
Cl16 -0.00075 -0.00224 -0.00120
Cl17 0.00017 0.00085 -0.00114
Cl18 0.00897 0.00196 0.00181
Cl19 0.00041 0.00078 0.00127
Cl20 0.00002 -0.00136 -0.00048
Cl21 -0.00005 0.00011 -0.00116
Cl22 0.00033 0.00211 -0.00195
Cl23 -0.00028 0.00028 -0.00129
Cl24 -0.00087 -0.00042 0.00052
Cl25 0.00049 0.00076 0.00007
Cl26 -0.00124 -0.00083 -0.00045
Cl27 -0.00017 0.00043 0.00006
Cl28 0.00079 -0.00173 -0.00523
Cl29 0.00014 0.00099 0.00063
Cl30 0.00052 0.00192 -0.00002
Cl31 -0.00086 -0.00090 0.00143
Cl32 -0.00023 0.00143 0.00028
Cl33 0.00325 0.00140 -0.00086
Zn1 -0.00009 -0.00093 -0.00102
Zn2 -0.00030 0.00066 -0.00043
Zn3 -0.00046 0.00131 -0.00147
Dy1 0.04653 -0.01634 -0.00103
Dy2 0.00072 0.00025 -0.00085
Dy3 -0.00156 -0.00186 0.00138
Bi1 0.00092 -0.00164 -0.00097
Bi2 0.00092 0.00163 0.00225
Bi3 0.01979 0.02784 0.00118
Bi4 0.00178 -0.00194 0.00256
Bi5 0.00086 0.00265 -0.00230
Bi6 0.00194 -0.00097 0.00301

Cl4 moved by -0.01500 0.00000 0.00000; energy -144221.319068
Cl1 0.00015 -0.00066 -0.00011
Cl2 0.00012 0.00001 -0.00042
Cl3 -0.00019 -0.00043 -0.00073
Cl4 0.09551 0.00512 0.00006
Cl5 -0.00185 0.00102 -0.00319
Cl6 0.00233 0.00082 -0.00399
Cl7 -0.00613 0.00216 -0.00287
Cl8 0.00010 0.00078 0.00078
Cl9 -0.00023 0.00042 -0.00069
Cl10 -0.00016 -0.00012 -0.00002
Cl11 -0.00699 -0.00309 0.00081
Cl12 0.00044 -0.00071 0.00061
Cl13 -0.00062 -0.00128 -0.00008
Cl14 0.00071 -0.00219 -0.00101
Cl15 0.00233 0.00286 -0.00002
Cl16 0.00117 0.00067 0.00182
Cl17 0.00003 0.00063 -0.00102
Cl18 -0.00781 -0.00424 -0.00420
Cl19 0.00063 0.00084 0.00168
Cl20 0.00004 -0.00135 -0.00046
Cl21 -0.00012 0.00026 -0.00107
Cl22 -0.00061 -0.00257 0.00117
Cl23 -0.00007 -0.00024 -0.00108
Cl24 -0.00061 0.00113 0.00039
Cl25 0.00050 0.00076 0.00001
Cl26 0.00015 0.00312 -0.00031
Cl27 -0.00032 0.00069 0.00006
Cl28 -0.00130 0.00234 0.00372
Cl29 0.00041 0.00002 -0.00101
Cl30 0.00047 0.00210 -0.00010
Cl31 -0.00086 -0.00085 0.00140
Cl32 -0.00041 0.00115 0.00050
Cl33 -0.00319 -0.00007 0.00094
Zn1 -0.00008 -0.00111 -0.00087
Zn2 -0.00020 0.00071 -0.00043
Zn3 -0.00060 0.00124 -0.00157
Dy1 -0.04855 0.02117 0.00134
Dy2 -0.00159 0.00220 -0.00060
Dy3 -0.00097 -0.00176 0.00100
Bi1 0.00156 -0.00215 0.00026
Bi2 0.00052 -0.00003 0.00248
Bi3 -0.02208 -0.02412 0.00313
Bi4 -0.00020 -0.00542 0.00225
Bi5 -0.00056 -0.00129 -0.00214
Bi6 -0.00088 0.00145 0.00358

Cl4 moved by 0.00338 0.01462 0.00000; energy -144221.319162
Cl1 -0.00027 -0.00135 -0.00032
Cl2 0.00013 -0.00020 -0.00028
Cl3 -0.00003 -0.00038 -0.00116
Cl4 -0.02675 -0.07692 0.00333
Cl5 -0.00483 0.00090 -0.00594
Cl6 0.00196 0.00232 -0.00863
Cl7 0.00088 0.00866 -0.00318
Cl8 0.00016 0.00068 0.00032
Cl9 -0.00048 0.00064 -0.00148
Cl10 -0.00002 -0.00045 -0.00020
Cl11 0.00367 -0.00360 -0.00209
Cl12 0.00044 -0.00068 0.00058
Cl13 -0.00081 -0.00174 0.00018
Cl14 -0.00003 -0.00142 -0.00159
Cl15 -0.00105 0.00247 0.00033
Cl16 0.00092 0.00208 0.00582
Cl17 0.00007 0.00229 -0.00092
Cl18 0.00395 -0.00352 0.00037
Cl19 0.00070 0.00049 0.00180
Cl20 0.00004 -0.00135 -0.00042
Cl21 -0.00027 0.00073 -0.00100
Cl22 -0.00065 0.01751 -0.00733
Cl23 0.00005 -0.00070 -0.00112
Cl24 -0.00117 0.00194 0.00093
Cl25 0.00051 0.00075 -0.00003
Cl26 -0.00472 0.00851 -0.00002
Cl27 -0.00063 0.00160 0.00031
Cl28 -0.00383 0.00178 0.00598
Cl29 -0.00054 0.00496 0.00459
Cl30 0.00029 0.00281 0.00005
Cl31 -0.00089 -0.00079 0.00140
Cl32 -0.00043 0.00097 0.00082
Cl33 0.00167 0.00647 0.00324
Zn1 -0.00013 -0.00146 -0.00076
Zn2 -0.00006 0.00074 -0.00051
Zn3 -0.00066 0.00125 -0.00158
Dy1 0.00173 0.00392 0.00054
Dy2 -0.00047 0.00489 -0.00021
Dy3 -0.00002 -0.00406 -0.00088
Bi1 0.00319 -0.00428 0.00271
Bi2 0.00096 -0.00001 0.00429
Bi3 0.01846 0.03541 0.00532
Bi4 0.00791 -0.01615 -0.00138
Bi5 0.00153 -0.00052 -0.00547
Bi6 -0.00045 0.00483 0.00357

Cl4 moved by -0.00338 -0.01462 0.00000; energy -144221.319176
Cl1 0.00039 0.00004 0.00000
Cl2 0.00008 0.00034 -0.00016
Cl3 -0.00047 -0.00057 -0.00009
Cl4 0.02882 0.07792 -0.00340
Cl5 0.00253 -0.00211 0.00788
Cl6 -0.00046 -0.00311 0.00517
Cl7 -0.00222 -0.00581 0.00316
Cl8 0.00012 0.00109 0.00161
Cl9 0.00010 0.00014 0.00039
Cl10 -0.00042 0.00004 0.00057
Cl11 -0.00235 0.00260 -0.00025
Cl12 0.00047 -0.00073 0.00057
Cl13 -0.00064 -0.00053 -0.00007
Cl14 0.00138 -0.00341 -0.00094
Cl15 0.00176 -0.00186 -0.00001
Cl16 -0.00051 -0.00372 -0.00539
Cl17 0.00013 -0.00084 -0.00124
Cl18 -0.00279 0.00142 -0.00258
Cl19 0.00033 0.00114 0.00114
Cl20 0.00001 -0.00137 -0.00052
Cl21 0.00011 -0.00038 -0.00123
Cl22 0.00036 -0.01847 0.00679
Cl23 -0.00041 0.00075 -0.00126
Cl24 -0.00030 -0.00125 -0.00003
Cl25 0.00048 0.00077 0.00011
Cl26 0.00353 -0.00616 -0.00074
Cl27 0.00015 -0.00048 -0.00021
Cl28 0.00329 -0.00121 -0.00752
Cl29 0.00110 -0.00406 -0.00511
Cl30 0.00071 0.00121 -0.00018
Cl31 -0.00084 -0.00096 0.00143
Cl32 -0.00021 0.00161 -0.00004
Cl33 -0.00150 -0.00520 -0.00320
Zn1 -0.00004 -0.00058 -0.00113
Zn2 -0.00044 0.00064 -0.00035
Zn3 -0.00040 0.00130 -0.00147
Dy1 -0.00034 -0.00079 -0.00016
Dy2 -0.00037 -0.00246 -0.00131
Dy3 -0.00251 0.00049 0.00328
Bi1 -0.00071 0.00052 -0.00346
Bi2 0.00047 0.00162 0.00039
Bi3 -0.02226 -0.03408 -0.00093
Bi4 -0.00642 0.00904 0.00629
Bi5 -0.00125 0.00186 0.00110
Bi6 0.00156 -0.00439 0.00308

Cl4 moved by 0.00147 0.00360 0.01449; energy -144221.319485
Cl1 -0.00010 -0.00124 -0.00005
Cl2 0.00028 -0.00004 -0.00019
Cl3 -0.00043 -0.00053 -0.00012
Cl4 -0.01054 -0.01723 -0.03554
Cl5 0.00278 -0.00486 0.00689
Cl6 -0.00062 -0.00667 0.00356
Cl7 -0.00169 0.00219 -0.00117
Cl8 0.00010 0.00086 0.00130
Cl9 -0.00003 0.00028 0.00019
Cl10 0.00000 -0.00040 0.00068
Cl11 -0.00049 -0.00267 -0.00036
Cl12 0.00029 -0.00075 0.00099
Cl13 -0.00073 -0.00105 0.00018
Cl14 0.00027 -0.00212 -0.00144
Cl15 0.00036 0.00039 0.00010
Cl16 0.00123 0.00586 0.00733
Cl17 -0.00001 0.00127 -0.00169
Cl18 0.00500 0.00029 0.00072
Cl19 0.00063 0.00094 0.00221
Cl20 0.00019 -0.00125 -0.00008
Cl21 0.00002 0.00028 -0.00095
Cl22 -0.00008 0.00404 -0.00256
Cl23 -0.00047 0.00014 -0.00117
Cl24 -0.00041 0.00119 0.00051
Cl25 0.00031 0.00057 0.00046
Cl26 -0.00140 0.00242 -0.00056
Cl27 -0.00039 0.00083 -0.00038
Cl28 -0.00613 0.00579 0.00810
Cl29 0.00013 0.00097 -0.00042
Cl30 0.00039 0.00190 0.00034
Cl31 -0.00084 -0.00090 0.00166
Cl32 -0.00048 0.00130 0.00124
Cl33 0.00190 0.00283 -0.00006
Zn1 -0.00002 -0.00076 -0.00176
Zn2 -0.00005 0.00068 -0.00128
Zn3 -0.00068 0.00128 -0.00235
Dy1 0.00338 0.00110 0.00594
Dy2 -0.00062 0.00164 -0.00185
Dy3 0.00013 -0.00334 0.00081
Bi1 0.00029 -0.00137 -0.00125
Bi2 0.00092 0.00159 0.00177
Bi3 0.00390 0.01099 0.00820
Bi4 0.00235 -0.00587 0.00321
Bi5 -0.00023 -0.00165 -0.00245
Bi6 0.00155 0.00112 0.00128

Cl4 moved by -0.00147 -0.00360 -0.01449; energy -144221.319488
Cl1 0.00021 -0.00009 -0.00027
Cl2 -0.00007 0.00018 -0.00025
Cl3 -0.00007 -0.00041 -0.00113
Cl4 0.01090 0.01486 0.03579
Cl5 -0.00517 0.00383 -0.00511
Cl6 0.00210 0.00579 -0.00706
Cl7 0.00023 0.00060 0.00121
Cl8 0.00018 0.00091 0.00063
Cl9 -0.00035 0.00051 -0.00129
Cl10 -0.00044 -0.00002 -0.00032
Cl11 0.00187 0.00161 -0.00199
Cl12 0.00061 -0.00066 0.00016
Cl13 -0.00071 -0.00123 -0.00007
Cl14 0.00107 -0.00269 -0.00110
Cl15 0.00032 0.00024 0.00022
Cl16 -0.00083 -0.00775 -0.00708
Cl17 0.00021 0.00019 -0.00049
Cl18 -0.00389 -0.00245 -0.00295
Cl19 0.00040 0.00069 0.00072
Cl20 -0.00014 -0.00147 -0.00085
Cl21 -0.00018 0.00009 -0.00128
Cl22 -0.00019 -0.00463 0.00182
Cl23 0.00010 -0.00009 -0.00121
Cl24 -0.00108 -0.00051 0.00040
Cl25 0.00067 0.00095 -0.00038
Cl26 0.00029 -0.00016 -0.00021
Cl27 -0.00010 0.00028 0.00051
Cl28 0.00540 -0.00499 -0.00936
Cl29 0.00042 0.00001 0.00002
Cl30 0.00060 0.00212 -0.00046
Cl31 -0.00089 -0.00085 0.00117
Cl32 -0.00017 0.00128 -0.00046
Cl33 -0.00179 -0.00156 0.00005
Zn1 -0.00015 -0.00128 -0.00013
Zn2 -0.00045 0.00070 0.00042
Zn3 -0.00038 0.00126 -0.00069
Dy1 -0.00170 0.00185 -0.00552
Dy2 -0.00022 0.00078 0.00034
Dy3 -0.00263 -0.00028 0.00161
Bi1 0.00221 -0.00241 0.00051
Bi2 0.00052 0.00003 0.00295
Bi3 -0.00603 -0.00630 -0.00390
Bi4 -0.00079 -0.00135 0.00164
Bi5 0.00055 0.00308 -0.00198
Bi6 -0.00044 -0.00064 0.00534

Cl5 moved by 0.01500 0.00000 0.00000; energy -144221.319376
Cl1 0.00006 -0.00072 -0.00011
Cl2 0.00613 0.00176 0.00266
Cl3 -0.00028 -0.00049 -0.00040
Cl4 0.00097 -0.00514 0.00520
Cl5 -0.05285 -0.01645 -0.00473
Cl6 0.00061 -0.00055 -0.00136
Cl7 0.01444 -0.00360 -0.00566
Cl8 -0.00190 0.00056 -0.00259
Cl9 0.00083 0.00019 0.00270
Cl10 -0.00014 -0.00023 0.00035
Cl11 0.00057 -0.00020 -0.00113
Cl12 0.00045 -0.00075 0.00061
Cl13 -0.00071 -0.00193 -0.00007
Cl14 0.00067 -0.00239 -0.00122
Cl15 0.00031 0.00018 0.00023
Cl16 0.00003 -0.00330 -0.00010
Cl17 -0.00002 0.00075 -0.00095
Cl18 0.00323 0.00752 -0.00498
Cl19 0.00017 0.00096 0.00168
Cl20 0.00000 -0.00142 -0.00047
Cl21 -0.00004 0.00020 -0.00100
Cl22 -0.00016 -0.00052 -0.00016
Cl23 -0.00021 0.00006 -0.00115
Cl24 0.00230 0.00034 -0.00077
Cl25 0.00038 0.00054 0.00022
Cl26 -0.00206 0.00223 0.00081
Cl27 -0.00030 0.00042 -0.00009
Cl28 -0.00048 0.00026 -0.00083
Cl29 0.00016 0.00025 -0.00041
Cl30 0.00046 0.00018 0.00025
Cl31 -0.00077 -0.00111 0.00137
Cl32 -0.00033 0.00128 0.00053
Cl33 -0.00002 0.00044 -0.00006
Zn1 -0.00004 0.00001 -0.00130
Zn2 -0.00022 0.00088 -0.00056
Zn3 -0.00047 0.00153 -0.00149
Dy1 0.00964 0.00282 -0.00766
Dy2 0.00790 0.01781 0.00857
Dy3 -0.00122 -0.00175 0.00099
Bi1 0.00845 -0.00432 0.00458
Bi2 0.00070 0.00086 0.00188
Bi3 0.00032 0.00373 0.00195
Bi4 0.00221 -0.00291 0.00287
Bi5 0.00052 0.00185 -0.00104
Bi6 0.00074 0.00017 0.00284

Cl5 moved by -0.01500 0.00000 0.00000; energy -144221.319409
Cl1 0.00005 -0.00060 -0.00021
Cl2 -0.00598 -0.00170 -0.00322
Cl3 -0.00022 -0.00045 -0.00086
Cl4 -0.00046 0.00275 -0.00485
Cl5 0.05095 0.01496 0.00640
Cl6 0.00088 -0.00021 -0.00224
Cl7 -0.01619 0.00663 0.00599
Cl8 0.00216 0.00121 0.00462
Cl9 -0.00122 0.00059 -0.00384
Cl10 -0.00029 -0.00019 0.00001
Cl11 0.00079 -0.00085 -0.00122
Cl12 0.00045 -0.00066 0.00055
Cl13 -0.00072 -0.00030 0.00017
Cl14 0.00068 -0.00244 -0.00132
Cl15 0.00039 0.00045 0.00009
Cl16 0.00036 0.00167 0.00064
Cl17 0.00022 0.00071 -0.00122
Cl18 -0.00201 -0.00976 0.00281
Cl19 0.00086 0.00067 0.00126
Cl20 0.00005 -0.00129 -0.00047
Cl21 -0.00012 0.00016 -0.00123
Cl22 -0.00010 -0.00011 -0.00055
Cl23 -0.00015 -0.00001 -0.00123
Cl24 -0.00375 0.00040 0.00167
Cl25 0.00060 0.00099 -0.00015
Cl26 0.00095 -0.00002 -0.00163
Cl27 -0.00019 0.00069 0.00021
Cl28 -0.00006 0.00034 -0.00069
Cl29 0.00039 0.00071 -0.00001
Cl30 0.00054 0.00386 -0.00038
Cl31 -0.00095 -0.00063 0.00146
Cl32 -0.00031 0.00129 0.00024
Cl33 0.00007 0.00075 0.00004
Zn1 -0.00012 -0.00206 -0.00058
Zn2 -0.00028 0.00050 -0.00030
Zn3 -0.00059 0.00102 -0.00156
Dy1 -0.00831 0.00025 0.00839
Dy2 -0.00851 -0.01531 -0.00999
Dy3 -0.00129 -0.00186 0.00143
Bi1 -0.00620 0.00078 -0.00570
Bi2 0.00074 0.00076 0.00283
Bi3 -0.00257 0.00081 0.00224
Bi4 -0.00069 -0.00432 0.00197
Bi5 -0.00021 -0.00050 -0.00338
Bi6 0.00037 0.00029 0.00378

Cl5 moved by 0.00338 0.01462 0.00000; energy -144221.319153
Cl1 0.00001 -0.00049 -0.00027
Cl2 0.00381 -0.00335 0.00271
Cl3 -0.00021 -0.00045 -0.00090
Cl4 -0.00113 -0.00017 -0.00340
Cl5 -0.02773 -0.07823 -0.02259
Cl6 0.00071 -0.00041 -0.00257
Cl7 -0.00237 0.00109 0.00324
Cl8 0.00007 -0.00380 0.00300
Cl9 -0.00159 0.00091 -0.00587
Cl10 -0.00036 0.00001 -0.00009
Cl11 0.00045 -0.00079 -0.00175
Cl12 0.00036 -0.00062 0.00093
Cl13 0.00126 0.00653 -0.00063
Cl14 0.00067 -0.00246 -0.00128
Cl15 0.00028 0.00162 0.00011
Cl16 -0.00119 0.00460 -0.00004
Cl17 -0.00008 0.00088 -0.00051
Cl18 0.00976 0.01221 -0.01042
Cl19 -0.00096 0.00250 0.00391
Cl20 0.00011 -0.00110 -0.00015
Cl21 -0.00012 0.00011 -0.00112
Cl22 -0.00031 0.00076 -0.00044
Cl23 -0.00016 -0.00014 -0.00120
Cl24 -0.00044 0.00632 0.00030
Cl25 0.00066 0.00122 -0.00019
Cl26 -0.00214 0.00611 0.00751
Cl27 -0.00264 0.00365 -0.00078
Cl28 -0.00028 0.00003 -0.00091
Cl29 -0.00012 0.00131 -0.00027
Cl30 0.00084 0.00403 -0.00026
Cl31 -0.00105 0.00006 0.00147
Cl32 -0.00030 0.00125 0.00042
Cl33 0.00032 0.00030 0.00010
Zn1 -0.00017 -0.00295 -0.00026
Zn2 -0.00028 0.00009 -0.00073
Zn3 -0.00103 0.00043 -0.00281
Dy1 0.00360 0.01186 -0.00477
Dy2 0.00949 0.04072 0.02226
Dy3 -0.00126 -0.00132 0.00094
Bi1 0.00728 0.00246 0.00701
Bi2 0.00080 0.00049 0.00277
Bi3 0.00015 -0.00025 0.00499
Bi4 0.00254 -0.00695 0.00108
Bi5 0.00212 -0.00842 -0.00280
Bi6 0.00062 0.00034 0.00426

Cl5 moved by -0.00338 -0.01462 0.00000; energy -144221.319163
Cl1 0.00010 -0.00083 -0.00006
Cl2 -0.00364 0.00350 -0.00314
Cl3 -0.00029 -0.00049 -0.00036
Cl4 0.00167 -0.00212 0.00371
Cl5 0.02630 0.07988 0.02594
Cl6 0.00078 -0.00033 -0.00103
Cl7 0.00101 0.00161 -0.00327
Cl8 0.00021 0.00561 -0.00102
Cl9 0.00122 -0.00012 0.00477
Cl10 -0.00008 -0.00044 0.00045
Cl11 0.00090 -0.00024 -0.00061
Cl12 0.00056 -0.00078 0.00021
Cl13 -0.00273 -0.00889 0.00076
Cl14 0.00068 -0.00236 -0.00126
Cl15 0.00041 -0.00101 0.00022
Cl16 0.00162 -0.00629 0.00061
Cl17 0.00028 0.00058 -0.00166
Cl18 -0.00888 -0.01471 0.00847
Cl19 0.00203 -0.00090 -0.00101
Cl20 -0.00006 -0.00162 -0.00079
Cl21 -0.00004 0.00024 -0.00111
Cl22 0.00005 -0.00138 -0.00028
Cl23 -0.00021 0.00019 -0.00118
Cl24 -0.00095 -0.00555 0.00056
Cl25 0.00032 0.00030 0.00026
Cl26 0.00103 -0.00381 -0.00811
Cl27 0.00211 -0.00246 0.00092
Cl28 -0.00027 0.00058 -0.00063
Cl29 0.00067 -0.00036 -0.00012
Cl30 0.00015 -0.00004 0.00015
Cl31 -0.00067 -0.00181 0.00135
Cl32 -0.00034 0.00133 0.00034
Cl33 -0.00026 0.00089 -0.00013
Zn1 0.00000 0.00092 -0.00163
Zn2 -0.00022 0.00129 -0.00012
Zn3 -0.00002 0.00212 -0.00020
Dy1 -0.00229 -0.00879 0.00540
Dy2 -0.01098 -0.04088 -0.02571
Dy3 -0.00125 -0.00229 0.00150
Bi1 -0.00479 -0.00616 -0.00781
Bi2 0.00064 0.00112 0.00196
Bi3 -0.00243 0.00475 -0.00085
Bi4 -0.00099 -0.00020 0.00377
Bi5 -0.00182 0.00984 -0.00164
Bi6 0.00049 0.00013 0.00237

Cl5 moved by 0.00147 0.00360 0.01449; energy -144221.319093
Cl1 0.00018 -0.00136 0.00035
Cl2 0.00352 0.00071 0.00153
Cl3 -0.00090 -0.00064 0.00117
Cl4 0.00400 -0.00897 0.00710
Cl5 -0.01481 -0.04258 -0.08348
Cl6 0.00047 -0.00063 -0.00080
Cl7 -0.00684 0.00568 0.00106
Cl8 0.00254 0.00169 0.02068
Cl9 0.00101 -0.00070 0.00307
Cl10 0.00036 -0.00054 0.00122
Cl11 0.00094 -0.00295 0.00053
Cl12 0.00010 -0.00082 0.00151
Cl13 0.00146 0.00589 -0.00090
Cl14 0.00052 -0.00178 -0.00061
Cl15 0.00056 0.00077 -0.00022
Cl16 -0.00113 0.00025 -0.00283
Cl17 -0.00023 0.00098 0.00030
Cl18 -0.00093 -0.00596 -0.00559
Cl19 -0.00022 0.00225 0.00272
Cl20 0.00037 -0.00101 0.00042
Cl21 0.00006 0.00043 -0.00023
Cl22 -0.00048 -0.00005 -0.00020
Cl23 -0.00028 -0.00002 -0.00064
Cl24 0.00164 -0.00322 -0.00060
Cl25 0.00006 0.00026 0.00099
Cl26 -0.00237 0.01157 0.00970
Cl27 -0.00151 0.00191 -0.00312
Cl28 -0.00017 0.00013 0.00135
Cl29 0.00035 0.00076 -0.00342
Cl30 0.00059 0.00004 0.00009
Cl31 -0.00077 -0.00104 0.00176
Cl32 -0.00044 0.00132 0.00208
Cl33 -0.00105 0.00263 0.00135
Zn1 0.00033 0.00090 -0.00257
Zn2 0.00000 0.00061 -0.00249
Zn3 -0.00062 0.00105 -0.00332
Dy1 0.00165 0.00371 0.00114
Dy2 0.00698 0.02828 0.03232
Dy3 -0.00109 -0.00208 -0.00229
Bi1 0.00002 0.00398 0.01053
Bi2 0.00095 0.00079 -0.00076
Bi3 -0.00072 0.00620 0.00420
Bi4 0.00325 -0.00915 0.00356
Bi5 0.00224 -0.00032 0.00389
Bi6 0.00040 0.00103 -0.00053

Cl5 moved by -0.00147 -0.00360 -0.01449; energy -144221.319066
Cl1 -0.00007 0.00003 -0.00066
Cl2 -0.00338 -0.00058 -0.00198
Cl3 0.00040 -0.00031 -0.00241
Cl4 -0.00337 0.00643 -0.00663
Cl5 0.01371 0.04327 0.08624
Cl6 0.00102 -0.00013 -0.00279
Cl7 0.00539 -0.00289 -0.00114
Cl8 -0.00228 0.00001 -0.01956
Cl9 -0.00139 0.00149 -0.00415
Cl10 -0.00079 0.00011 -0.00086
Cl11 0.00042 0.00184 -0.00285
Cl12 0.00080 -0.00059 -0.00035
Cl13 -0.00295 -0.00826 0.00100
Cl14 0.00083 -0.00304 -0.00192
Cl15 0.00014 -0.00014 0.00054
Cl16 0.00153 -0.00183 0.00338
Cl17 0.00042 0.00049 -0.00246
Cl18 0.00218 0.00393 0.00329
Cl19 0.00126 -0.00062 0.00022
Cl20 -0.00031 -0.00171 -0.00136
Cl21 -0.00022 -0.00007 -0.00199
Cl22 0.00022 -0.00057 -0.00052
Cl23 -0.00008 0.00006 -0.00173
Cl24 -0.00314 0.00389 0.00151
Cl25 0.00092 0.00126 -0.00091
Cl26 0.00124 -0.00897 -0.01011
Cl27 0.00103 -0.00082 0.00323
Cl28 -0.00037 0.00048 -0.00285
Cl29 0.00021 0.00020 0.00297
Cl30 0.00040 0.00396 -0.00020
Cl31 -0.00096 -0.00071 0.00108
Cl32 -0.00020 0.00126 -0.00129
Cl33 0.00108 -0.00139 -0.00136
Zn1 -0.00049 -0.00293 0.00066
Zn2 -0.00050 0.00077 0.00162
Zn3 -0.00044 0.00151 0.00026
Dy1 -0.00065 -0.00077 0.00020
Dy2 -0.00828 -0.02795 -0.03474
Dy3 -0.00142 -0.00154 0.00468
Bi1 0.00208 -0.00750 -0.01171
Bi2 0.00048 0.00083 0.00546
Bi3 -0.00153 -0.00161 0.00003
Bi4 -0.00167 0.00191 0.00135
Bi5 -0.00196 0.00174 -0.00828
Bi6 0.00070 -0.00056 0.00712

Cl6 moved by 0.01500 0.00000 0.00000; energy -144221.319230
Cl1 0.00497 0.00106 -0.00112
Cl2 0.00010 -0.00004 -0.00022
Cl3 -0.00062 -0.00059 0.00014
Cl4 -0.00131 0.00040 -0.00147
Cl5 -0.00129 -0.00059 0.00068
Cl6 -0.07410 0.01409 -0.00790
Cl7 -0.00071 0.00112 -0.00018
Cl8 0.00017 0.00080 0.00091
Cl9 -0.00023 0.00048 -0.00072
Cl10 -0.00219 0.00070 0.00278
Cl11 0.01307 -0.00426 0.00236
Cl12 0.00058 -0.00066 0.00032
Cl13 -0.00078 -0.00108 0.00001
Cl14 0.00063 -0.00340 -0.00139
Cl15 0.00129 -0.00447 -0.00618
Cl16 0.00002 -0.00090 0.00068
Cl17 0.00005 -0.00086 -0.00078
Cl18 0.00091 -0.00165 -0.00054
Cl19 0.00054 0.00081 0.00130
Cl20 -0.00009 -0.00143 -0.00082
Cl21 0.00034 -0.00041 -0.00102
Cl22 0.00108 0.00444 0.00253
Cl23 0.00650 -0.00388 -0.00022
Cl24 -0.00078 0.00041 0.00048
Cl25 0.00071 0.00110 -0.00028
Cl26 -0.00058 0.00101 -0.00037
Cl27 -0.00043 0.00039 -0.00049
Cl28 -0.00054 0.00013 0.00008
Cl29 0.00027 0.00153 0.00045
Cl30 0.00049 0.00209 -0.00028
Cl31 -0.00086 -0.00072 0.00137
Cl32 -0.00002 -0.00149 -0.00127
Cl33 -0.00011 -0.00009 0.00051
Zn1 -0.00026 -0.00128 -0.00064
Zn2 -0.00066 0.00048 0.00062
Zn3 -0.00048 0.00108 -0.00111
Dy1 0.00213 0.00204 -0.00045
Dy2 -0.00042 0.00156 -0.00067
Dy3 -0.00067 0.00129 -0.00057
Bi1 0.00138 -0.00182 0.00010
Bi2 0.00268 0.00385 -0.00060
Bi3 0.01871 0.00515 0.02966
Bi4 0.00238 -0.00100 0.00286
Bi5 0.00054 0.00040 -0.00205
Bi6 0.02757 -0.01582 -0.01652

Cl6 moved by -0.01500 0.00000 0.00000; energy -144221.319202
Cl1 -0.00486 -0.00243 0.00091
Cl2 0.00012 0.00017 -0.00022
Cl3 0.00013 -0.00036 -0.00140
Cl4 0.00185 -0.00281 0.00182
Cl5 -0.00102 -0.00058 0.00122
Cl6 0.07663 -0.01578 0.00399
Cl7 -0.00078 0.00168 0.00019
Cl8 0.00011 0.00097 0.00102
Cl9 -0.00015 0.00030 -0.00037
Cl10 0.00174 -0.00115 -0.00244
Cl11 -0.01186 0.00343 -0.00496
Cl12 0.00032 -0.00075 0.00084
Cl13 -0.00067 -0.00121 0.00010
Cl14 0.00071 -0.00142 -0.00115
Cl15 -0.00059 0.00502 0.00643
Cl16 0.00038 -0.00072 -0.00012
Cl17 0.00014 0.00231 -0.00140
Cl18 0.00031 -0.00053 -0.00165
Cl19 0.00050 0.00082 0.00165
Cl20 0.00015 -0.00128 -0.00011
Cl21 -0.00051 0.00077 -0.00121
Cl22 -0.00133 -0.00511 -0.00327
Cl23 -0.00687 0.00398 -0.00215
Cl24 -0.00069 0.00029 0.00044
Cl25 0.00027 0.00042 0.00036
Cl26 -0.00052 0.00126 -0.00039
Cl27 -0.00006 0.00072 0.00061
Cl28 0.00000 0.00048 -0.00162
Cl29 0.00027 -0.00054 -0.00084
Cl30 0.00050 0.00194 0.00017
Cl31 -0.00086 -0.00103 0.00147
Cl32 -0.00062 0.00410 0.00207
Cl33 0.00016 0.00131 -0.00053
Zn1 0.00009 -0.00076 -0.00127
Zn2 0.00016 0.00089 -0.00150
Zn3 -0.00059 0.00146 -0.00195
Dy1 -0.00078 0.00101 0.00090
Dy2 -0.00041 0.00089 -0.00082
Dy3 -0.00185 -0.00492 0.00300
Bi1 0.00112 -0.00196 -0.00086
Bi2 -0.00123 -0.00222 0.00534
Bi3 -0.02094 -0.00065 -0.02617
Bi4 -0.00081 -0.00622 0.00201
Bi5 -0.00023 0.00097 -0.00239
Bi6 -0.02744 0.01722 0.02423

Cl6 moved by 0.00338 0.01462 0.00000; energy -144221.319509
Cl1 0.00163 -0.00418 -0.00195
Cl2 0.00015 -0.00012 -0.00008
Cl3 0.00050 -0.00044 -0.00219
Cl4 -0.00123 0.00219 -0.00720
Cl5 -0.00135 -0.00059 0.00066
Cl6 -0.00160 -0.03659 -0.01890
Cl7 -0.00081 0.00185 -0.00016
Cl8 0.00009 0.00088 0.00106
Cl9 -0.00013 0.00023 -0.00018
Cl10 0.00007 -0.00196 0.00187
Cl11 0.00063 -0.00101 -0.00378
Cl12 0.00023 -0.00072 0.00108
Cl13 -0.00067 -0.00127 0.00026
Cl14 0.00051 -0.00134 -0.00114
Cl15 -0.00104 0.00233 0.00363
Cl16 0.00012 -0.00102 0.00133
Cl17 -0.00020 0.00281 -0.00220
Cl18 0.00140 -0.00274 -0.00038
Cl19 0.00058 0.00084 0.00216
Cl20 0.00021 -0.00119 0.00001
Cl21 -0.00059 0.00101 -0.00107
Cl22 0.00522 0.01024 0.00646
Cl23 -0.00372 0.00632 -0.00077
Cl24 -0.00082 0.00066 0.00066
Cl25 0.00020 0.00046 0.00068
Cl26 -0.00077 0.00225 -0.00052
Cl27 -0.00024 0.00080 0.00049
Cl28 -0.00201 0.00209 -0.00071
Cl29 0.00000 0.00165 0.00140
Cl30 0.00041 0.00208 0.00055
Cl31 -0.00084 -0.00090 0.00171
Cl32 -0.00022 0.00288 0.00159
Cl33 -0.00021 0.00141 -0.00093
Zn1 0.00001 -0.00061 -0.00194
Zn2 -0.00001 0.00053 -0.00178
Zn3 -0.00064 0.00129 -0.00243
Dy1 0.00196 0.00074 0.00229
Dy2 -0.00038 0.00172 -0.00164
Dy3 -0.00141 -0.00632 0.00243
Bi1 0.00142 -0.00207 -0.00088
Bi2 0.00095 0.00219 0.00354
Bi3 0.00212 0.01128 0.00801
Bi4 0.00273 -0.00725 0.00243
Bi5 0.00054 0.00053 -0.00403
Bi6 -0.00276 0.00902 0.01056

Cl6 moved by -0.00338 -0.01462 0.00000; energy -144221.319513
Cl1 -0.00154 0.00283 0.00164
Cl2 0.00006 0.00025 -0.00036
Cl3 -0.00101 -0.00050 0.00098
Cl4 0.00176 -0.00449 0.00737
Cl5 -0.00096 -0.00058 0.00125
Cl6 0.00326 0.03621 0.01545
Cl7 -0.00067 0.00095 0.00017
Cl8 0.00019 0.00089 0.00087
Cl9 -0.00025 0.00056 -0.00091
Cl10 -0.00052 0.00153 -0.00152
Cl11 0.00080 -0.00009 0.00143
Cl12 0.00068 -0.00069 0.00008
Cl13 -0.00078 -0.00102 -0.00015
Cl14 0.00084 -0.00350 -0.00140
Cl15 0.00175 -0.00169 -0.00335
Cl16 0.00028 -0.00060 -0.00077
Cl17 0.00041 -0.00140 0.00002
Cl18 -0.00019 0.00058 -0.00180
Cl19 0.00046 0.00079 0.00079
Cl20 -0.00015 -0.00153 -0.00095
Cl21 0.00044 -0.00067 -0.00116
Cl22 -0.00572 -0.01120 -0.00739
Cl23 0.00342 -0.00623 -0.00157
Cl24 -0.00066 0.00005 0.00026
Cl25 0.00079 0.00107 -0.00060
Cl26 -0.00034 0.00000 -0.00025
Cl27 -0.00025 0.00032 -0.00037
Cl28 0.00141 -0.00139 -0.00080
Cl29 0.00055 -0.00065 -0.00179
Cl30 0.00058 0.00195 -0.00066
Cl31 -0.00088 -0.00085 0.00112
Cl32 -0.00041 -0.00033 -0.00083
Cl33 0.00025 -0.00021 0.00091
Zn1 -0.00017 -0.00143 0.00004
Zn2 -0.00050 0.00085 0.00092
Zn3 -0.00042 0.00126 -0.00062
Dy1 -0.00058 0.00236 -0.00187
Dy2 -0.00046 0.00073 0.00014
Dy3 -0.00109 0.00272 -0.00002
Bi1 0.00107 -0.00172 0.00012
Bi2 0.00046 -0.00060 0.00124
Bi3 -0.00434 -0.00671 -0.00386
Bi4 -0.00120 0.00003 0.00246
Bi5 -0.00023 0.00084 -0.00040
Bi6 0.00384 -0.00864 -0.00385

Cl6 moved by 0.00147 0.00360 0.01449; energy -144221.319049
Cl1 -0.00037 -0.00506 0.00046
Cl2 0.00024 -0.00081 0.00045
Cl3 -0.00116 -0.00104 0.00143
Cl4 0.00190 -0.00754 0.00517
Cl5 -0.00078 -0.00144 0.00203
Cl6 -0.00768 -0.02434 -0.09199
Cl7 -0.00087 0.00100 -0.00049
Cl8 -0.00024 0.00074 0.00206
Cl9 0.00024 -0.00009 0.00178
Cl10 -0.00186 -0.00051 0.01416
Cl11 0.00405 -0.00372 -0.00489
Cl12 -0.00014 -0.00082 0.00214
Cl13 -0.00056 -0.00120 0.00087
Cl14 0.00041 -0.00314 -0.00229
Cl15 -0.00300 0.00670 0.00636
Cl16 0.00001 -0.00100 0.00429
Cl17 -0.00033 0.00254 -0.00525
Cl18 0.00338 -0.00622 0.00212
Cl19 0.00070 0.00110 0.00410
Cl20 0.00062 -0.00090 0.00094
Cl21 0.00058 -0.00066 -0.00153
Cl22 0.00346 0.00830 0.00098
Cl23 -0.00770 0.01093 -0.00143
Cl24 -0.00095 0.00155 0.00133
Cl25 -0.00021 0.00019 0.00189
Cl26 -0.00066 0.00177 -0.00106
Cl27 -0.00029 0.00124 0.00096
Cl28 -0.00067 0.00186 -0.00420
Cl29 -0.00060 0.00617 0.00556
Cl30 0.00023 0.00209 0.00216
Cl31 -0.00075 -0.00078 0.00259
Cl32 -0.00041 0.00448 0.00273
Cl33 0.00003 0.00163 -0.00332
Zn1 -0.00002 -0.00007 -0.00466
Zn2 0.00009 0.00012 -0.00374
Zn3 -0.00098 0.00120 -0.00480
Dy1 -0.00032 0.00495 0.00556
Dy2 -0.00031 0.00252 -0.00569
Dy3 -0.00279 -0.00803 0.00713
Bi1 0.00128 -0.00157 -0.00439
Bi2 0.00064 0.00805 0.00244
Bi3 0.01186 0.00780 0.03539
Bi4 0.00279 -0.00945 0.00760
Bi5 0.00155 -0.00062 -0.00859
Bi6 -0.00039 0.00209 0.02361

Cl6 moved by -0.00147 -0.00360 -0.01449; energy -144221.319088
Cl1 0.00048 0.00370 -0.00080
Cl2 -0.00003 0.00096 -0.00089
Cl3 0.00067 0.00010 -0.00271
Cl4 -0.00138 0.00532 -0.00494
Cl5 -0.00153 0.00029 -0.00013
Cl6 0.01150 0.02369 0.09095
Cl7 -0.00061 0.00181 0.00052
Cl8 0.00052 0.00104 -0.00014
Cl9 -0.00062 0.00088 -0.00289
Cl10 0.00137 0.00012 -0.01323
Cl11 -0.00268 0.00264 0.00266
Cl12 0.00105 -0.00059 -0.00100
Cl13 -0.00089 -0.00109 -0.00077
Cl14 0.00094 -0.00167 -0.00024
Cl15 0.00382 -0.00625 -0.00625
Cl16 0.00041 -0.00060 -0.00382
Cl17 0.00053 -0.00106 0.00311
Cl18 -0.00224 0.00419 -0.00437
Cl19 0.00033 0.00052 -0.00118
Cl20 -0.00057 -0.00182 -0.00189
Cl21 -0.00075 0.00103 -0.00070
Cl22 -0.00380 -0.00902 -0.00165
Cl23 0.00732 -0.01081 -0.00093
Cl24 -0.00052 -0.00086 -0.00043
Cl25 0.00120 0.00134 -0.00182
Cl26 -0.00044 0.00049 0.00030
Cl27 -0.00020 -0.00014 -0.00084
Cl28 0.00015 -0.00127 0.00268
Cl29 0.00116 -0.00533 -0.00608
Cl30 0.00076 0.00193 -0.00229
Cl31 -0.00097 -0.00096 0.00023
Cl32 -0.00022 -0.00192 -0.00198
Cl33 0.00002 -0.00044 0.00334
Zn1 -0.00015 -0.00197 0.00279
Zn2 -0.00059 0.00125 0.00290
Zn3 -0.00008 0.00135 0.00178
Dy1 0.00170 -0.00188 -0.00526
Dy2 -0.00053 -0.00010 0.00426
Dy3 0.00026 0.00442 -0.00473
Bi1 0.00122 -0.00222 0.00367
Bi2 0.00079 -0.00652 0.00237
Bi3 -0.01556 -0.00376 -0.03452
Bi4 -0.00127 0.00227 -0.00285
Bi5 -0.00127 0.00201 0.00424
Bi6 0.00070 -0.00105 -0.01646

Cl7 moved by 0.01500 0.00000 0.00000; energy -144221.319263
Cl1 0.00008 -0.00093 -0.00002
Cl2 -0.00041 0.00083 0.00053
Cl3 -0.00028 -0.00050 -0.00049
Cl4 0.00563 -0.00086 -0.00146
Cl5 0.01430 -0.00597 -0.00577
Cl6 0.00078 -0.00046 -0.00191
Cl7 -0.06854 0.00937 -0.02389
Cl8 -0.00012 0.00120 0.00065
Cl9 -0.00022 0.00038 -0.00043
Cl10 -0.00007 -0.00036 0.00035
Cl11 0.00051 -0.00225 0.00006
Cl12 0.00041 -0.00073 0.00068
Cl13 -0.00075 -0.00154 -0.00002
Cl14 0.00071 -0.00233 -0.00122
Cl15 0.00040 -0.00079 0.00017
Cl16 0.00016 -0.00151 -0.00004
Cl17 -0.00013 0.00086 -0.00196
Cl18 0.00071 -0.00310 -0.00225
Cl19 0.00058 0.00069 0.00146
Cl20 0.00007 -0.00134 -0.00036
Cl21 -0.00001 0.00008 -0.00118
Cl22 -0.00021 0.00023 -0.00032
Cl23 -0.00020 0.00021 -0.00117
Cl24 -0.00051 -0.00168 0.00293
Cl25 0.00043 0.00069 0.00019
Cl26 0.00840 0.00580 0.00365
Cl27 0.00097 0.00530 -0.00213
Cl28 -0.00037 0.00062 0.00072
Cl29 0.00019 -0.00105 -0.00041
Cl30 0.00048 0.00197 0.00005
Cl31 -0.00086 -0.00100 0.00155
Cl32 -0.00043 0.00138 0.00067
Cl33 -0.00282 0.00135 -0.00196
Zn1 -0.00001 -0.00096 -0.00129
Zn2 -0.00020 0.00072 -0.00069
Zn3 -0.00051 0.00140 -0.00166
Dy1 0.02752 -0.01528 0.02228
Dy2 0.00060 0.00234 0.00076
Dy3 -0.00085 -0.00226 0.00138
Bi1 0.00518 -0.00233 -0.00325
Bi2 0.00055 0.00104 0.00216
Bi3 -0.00178 0.00373 0.00304
Bi4 0.00900 0.00368 0.01080
Bi5 0.00126 0.00274 -0.00239
Bi6 0.00036 0.00063 0.00221

Cl7 moved by -0.01500 0.00000 0.00000; energy -144221.319292
Cl1 0.00003 -0.00041 -0.00030
Cl2 0.00063 -0.00067 -0.00096
Cl3 -0.00022 -0.00045 -0.00076
Cl4 -0.00512 -0.00156 0.00179
Cl5 -0.01633 0.00458 0.00739
Cl6 0.00071 -0.00029 -0.00168
Cl7 0.06576 -0.00548 0.02302
Cl8 0.00040 0.00059 0.00128
Cl9 -0.00015 0.00040 -0.00066
Cl10 -0.00036 -0.00007 0.00002
Cl11 0.00084 0.00117 -0.00237
Cl12 0.00050 -0.00068 0.00048
Cl13 -0.00069 -0.00076 0.00012
Cl14 0.00064 -0.00249 -0.00132
Cl15 0.00029 0.00136 0.00016
Cl16 0.00025 -0.00011 0.00058
Cl17 0.00031 0.00060 -0.00026
Cl18 0.00048 0.00096 0.00004
Cl19 0.00045 0.00094 0.00148
Cl20 -0.00002 -0.00138 -0.00057
Cl21 -0.00016 0.00028 -0.00105
Cl22 -0.00003 -0.00088 -0.00040
Cl23 -0.00016 -0.00016 -0.00120
Cl24 -0.00096 0.00240 -0.00205
Cl25 0.00056 0.00083 -0.00011
Cl26 -0.00941 -0.00340 -0.00425
Cl27 -0.00145 -0.00416 0.00224
Cl28 -0.00017 -0.00001 -0.00222
Cl29 0.00036 0.00204 -0.00003
Cl30 0.00052 0.00204 -0.00017
Cl31 -0.00086 -0.00075 0.00128
Cl32 -0.00022 0.00120 0.00011
Cl33 0.00286 -0.00014 0.00183
Zn1 -0.00016 -0.00108 -0.00061
Zn2 -0.00030 0.00066 -0.00018
Zn3 -0.00056 0.00115 -0.00138
Dy1 -0.02509 0.01729 -0.02071
Dy2 -0.00142 0.00013 -0.00221
Dy3 -0.00166 -0.00138 0.00103
Bi1 -0.00267 -0.00147 0.00237
Bi2 0.00088 0.00058 0.00256
Bi3 -0.00050 0.00088 0.00113
Bi4 -0.00754 -0.01081 -0.00583
Bi5 -0.00100 -0.00135 -0.00202
Bi6 0.00074 -0.00015 0.00438

Cl7 moved by 0.00338 0.01462 0.00000; energy -144221.319440
Cl1 0.00015 -0.00001 -0.00021
Cl2 -0.00088 0.00156 0.00327
Cl3 -0.00044 -0.00049 -0.00017
Cl4 0.00076 0.00625 -0.00116
Cl5 -0.00275 -0.00083 0.00410
Cl6 0.00047 0.00012 -0.00233
Cl7 -0.00896 -0.04605 -0.00178
Cl8 0.00021 0.00045 0.00138
Cl9 -0.00010 0.00011 -0.00012
Cl10 -0.00030 0.00019 0.00012
Cl11 0.00047 0.00134 -0.00241
Cl12 0.00040 -0.00074 0.00077
Cl13 -0.00100 0.00037 0.00011
Cl14 0.00073 -0.00260 -0.00121
Cl15 0.00100 0.00929 -0.00035
Cl16 -0.00041 0.00043 0.00009
Cl17 0.00203 -0.00081 0.00690
Cl18 -0.00288 0.00579 -0.00094
Cl19 0.00045 0.00131 0.00175
Cl20 0.00009 -0.00127 -0.00031
Cl21 -0.00032 0.00005 -0.00032
Cl22 -0.00315 0.00413 0.00040
Cl23 -0.00029 -0.00036 -0.00118
Cl24 -0.00119 0.00018 -0.00127
Cl25 0.00045 0.00073 0.00013
Cl26 0.00331 -0.00176 0.00168
Cl27 0.00465 0.01106 -0.00621
Cl28 -0.00017 -0.00025 -0.00254
Cl29 0.00031 0.00213 -0.00064
Cl30 0.00044 0.00140 -0.00024
Cl31 -0.00087 -0.00084 0.00146
Cl32 -0.00022 0.00116 0.00046
Cl33 -0.00008 -0.00300 -0.00307
Zn1 0.00007 -0.00069 -0.00107
Zn2 -0.00032 0.00065 -0.00073
Zn3 -0.00053 0.00117 -0.00190
Dy1 -0.00157 0.01157 -0.00224
Dy2 0.00083 -0.00157 -0.00312
Dy3 -0.00061 0.00196 0.00077
Bi1 0.00149 0.00377 -0.00298
Bi2 0.00136 -0.00016 0.00114
Bi3 0.00176 -0.00814 0.00466
Bi4 0.00267 0.00462 0.00459
Bi5 0.00222 -0.00155 0.00020
Bi6 0.00072 -0.00066 0.00451

Cl7 moved by -0.00338 -0.01462 0.00000; energy -144221.319411
Cl1 -0.00003 -0.00131 -0.00010
Cl2 0.00109 -0.00144 -0.00378
Cl3 -0.00007 -0.00045 -0.00107
Cl4 -0.00035 -0.00869 0.00152
Cl5 0.00033 -0.00024 -0.00216
Cl6 0.00101 -0.00086 -0.00126
Cl7 0.00686 0.04773 0.00124
Cl8 0.00006 0.00134 0.00055
Cl9 -0.00027 0.00067 -0.00095
Cl10 -0.00013 -0.00061 0.00025
Cl11 0.00088 -0.00237 0.00007
Cl12 0.00051 -0.00067 0.00039
Cl13 -0.00044 -0.00264 -0.00001
Cl14 0.00062 -0.00222 -0.00133
Cl15 -0.00027 -0.00855 0.00065
Cl16 0.00081 -0.00204 0.00044
Cl17 -0.00180 0.00224 -0.00892
Cl18 0.00418 -0.00807 -0.00127
Cl19 0.00059 0.00032 0.00119
Cl20 -0.00004 -0.00145 -0.00063
Cl21 0.00015 0.00031 -0.00189
Cl22 0.00283 -0.00473 -0.00109
Cl23 -0.00007 0.00041 -0.00120
Cl24 -0.00029 0.00048 0.00218
Cl25 0.00053 0.00079 -0.00005
Cl26 -0.00435 0.00399 -0.00243
Cl27 -0.00491 -0.00961 0.00611
Cl28 -0.00037 0.00086 0.00102
Cl29 0.00024 -0.00114 0.00020
Cl30 0.00055 0.00260 0.00012
Cl31 -0.00085 -0.00091 0.00138
Cl32 -0.00042 0.00142 0.00032
Cl33 0.00011 0.00419 0.00290
Zn1 -0.00024 -0.00133 -0.00083
Zn2 -0.00018 0.00073 -0.00014
Zn3 -0.00053 0.00138 -0.00115
Dy1 0.00313 -0.00855 0.00279
Dy2 -0.00168 0.00393 0.00167
Dy3 -0.00188 -0.00552 0.00164
Bi1 0.00105 -0.00755 0.00206
Bi2 0.00008 0.00177 0.00354
Bi3 -0.00402 0.01265 -0.00049
Bi4 -0.00092 -0.01094 0.00100
Bi5 -0.00190 0.00296 -0.00458
Bi6 0.00040 0.00111 0.00209

Cl7 moved by 0.00147 0.00360 0.01449; energy -144221.319224
Cl1 0.00015 -0.00076 0.00011
Cl2 -0.00147 0.00410 0.00467
Cl3 -0.00077 -0.00054 0.00091
Cl4 0.00337 -0.00306 -0.00078
Cl5 -0.00651 0.00364 0.00203
Cl6 0.00050 -0.00038 -0.00240
Cl7 -0.02875 -0.00623 -0.07312
Cl8 -0.00111 0.00272 0.00168
Cl9 0.00057 -0.00024 0.00221
Cl10 0.00020 -0.00009 0.00093
Cl11 0.00077 -0.00105 -0.00092
Cl12 0.00011 -0.00092 0.00152
Cl13 -0.00075 -0.00061 -0.00024
Cl14 0.00037 -0.00144 -0.00042
Cl15 0.00152 0.00746 -0.00080
Cl16 -0.00028 -0.00072 -0.00155
Cl17 0.00143 0.00051 0.00400
Cl18 -0.00090 0.00098 -0.00474
Cl19 0.00049 0.00138 0.00209
Cl20 0.00038 -0.00113 0.00037
Cl21 -0.00016 0.00081 0.00018
Cl22 -0.00223 0.00222 -0.00016
Cl23 -0.00006 -0.00096 -0.00038
Cl24 0.00052 -0.00393 0.00361
Cl25 0.00003 0.00017 0.00117
Cl26 0.00358 0.00229 0.00123
Cl27 -0.00158 -0.00314 -0.00155
Cl28 -0.00004 -0.00037 -0.00038
Cl29 0.00028 0.00002 -0.00336
Cl30 0.00075 -0.00009 0.00089
Cl31 -0.00074 -0.00134 0.00201
Cl32 -0.00024 0.00093 0.00200
Cl33 0.00310 0.00304 0.02609
Zn1 0.00014 0.00029 -0.00317
Zn2 -0.00008 0.00087 -0.00246
Zn3 -0.00049 0.00163 -0.00320
Dy1 0.01826 -0.00730 0.02981
Dy2 0.00055 -0.00376 0.00060
Dy3 -0.00242 -0.00104 -0.00375
Bi1 0.00489 0.00100 -0.01234
Bi2 0.00122 -0.00054 -0.00044
Bi3 0.00118 -0.00014 0.00681
Bi4 0.00457 0.00055 0.01877
Bi5 -0.00031 0.00397 0.00095
Bi6 -0.00003 0.00116 0.00149

Cl7 moved by -0.00147 -0.00360 -0.01449; energy -144221.319226
Cl1 -0.00004 -0.00055 -0.00044
Cl2 0.00172 -0.00415 -0.00531
Cl3 0.00028 -0.00040 -0.00218
Cl4 -0.00280 0.00077 0.00108
Cl5 0.00419 -0.00481 -0.00004
Cl6 0.00099 -0.00037 -0.00121
Cl7 0.02618 0.00873 0.07124
Cl8 0.00143 -0.00101 0.00024
Cl9 -0.00097 0.00104 -0.00337
Cl10 -0.00064 -0.00033 -0.00058
Cl11 0.00059 0.00001 -0.00144
Cl12 0.00080 -0.00049 -0.00038
Cl13 -0.00069 -0.00169 0.00036
Cl14 0.00097 -0.00338 -0.00212
Cl15 -0.00080 -0.00676 0.00111
Cl16 0.00068 -0.00089 0.00212
Cl17 -0.00122 0.00095 -0.00615
Cl18 0.00208 -0.00308 0.00259
Cl19 0.00054 0.00023 0.00086
Cl20 -0.00033 -0.00159 -0.00131
Cl21 0.00000 -0.00044 -0.00242
Cl22 0.00195 -0.00284 -0.00056
Cl23 -0.00030 0.00099 -0.00200
Cl24 -0.00204 0.00475 -0.00279
Cl25 0.00096 0.00136 -0.00110
Cl26 -0.00462 -0.00004 -0.00199
Cl27 0.00107 0.00419 0.00177
Cl28 -0.00050 0.00097 -0.00118
Cl29 0.00027 0.00091 0.00298
Cl30 0.00024 0.00417 -0.00101
Cl31 -0.00099 -0.00040 0.00082
Cl32 -0.00039 0.00164 -0.00123
Cl33 -0.00302 -0.00187 -0.02514
Zn1 -0.00031 -0.00236 0.00129
Zn2 -0.00042 0.00051 0.00161
Zn3 -0.00058 0.00091 0.00016
Dy1 -0.01610 0.00969 -0.02906
Dy2 -0.00141 0.00624 -0.00216
Dy3 -0.00012 -0.00259 0.00619
Bi1 -0.00246 -0.00481 0.01171
Bi2 0.00021 0.00215 0.00518
Bi3 -0.00343 0.00462 -0.00264
Bi4 -0.00273 -0.00668 -0.01323
Bi5 0.00059 -0.00262 -0.00546
Bi6 0.00113 -0.00070 0.00517

Cl8 moved by 0.01500 0.00000 0.00000; energy -144221.319328
Cl1 -0.00001 -0.00043 -0.00030
Cl2 0.01661 0.00232 -0.00666
Cl3 0.00031 -0.00035 -0.00149
Cl4 0.00030 -0.00116 0.00010
Cl5 -0.00318 -0.00019 0.00348
Cl6 0.00078 -0.00043 -0.00218
Cl7 -0.00100 0.00154 -0.00132
Cl8 -0.06040 0.01813 0.03374
Cl9 0.00650 -0.00486 0.00351
Cl10 -0.00026 0.00000 0.00006
Cl11 0.00073 -0.00060 -0.00139
Cl12 0.00064 -0.00088 0.00040
Cl13 -0.00070 -0.00215 0.00008
Cl14 0.00073 -0.00257 -0.00145
Cl15 0.00048 0.00005 -0.00004
Cl16 -0.00020 -0.00080 0.00034
Cl17 0.00003 0.00076 -0.00163
Cl18 0.00056 -0.00113 -0.00072
Cl19 0.00094 -0.00653 0.00196
Cl20 0.00007 -0.00142 -0.00044
Cl21 -0.00007 0.00006 -0.00134
Cl22 -0.00001 -0.00041 -0.00056
Cl23 -0.00014 -0.00001 -0.00130
Cl24 0.00682 -0.00329 0.00057
Cl25 0.00042 0.00049 0.00023
Cl26 -0.00057 0.00132 -0.00042
Cl27 0.00030 -0.00202 -0.00151
Cl28 -0.00026 0.00035 -0.00098
Cl29 0.00018 0.00029 -0.00017
Cl30 0.00004 0.00096 0.00129
Cl31 -0.00077 -0.00187 0.00145
Cl32 -0.00031 0.00121 0.00019
Cl33 -0.00005 0.00072 -0.00046
Zn1 0.00030 -0.00025 -0.00153
Zn2 -0.00053 0.00118 -0.00018
Zn3 0.00027 0.00267 -0.00072
Dy1 0.00133 0.00119 0.00010
Dy2 0.00831 0.01187 -0.01460
Dy3 -0.00131 -0.00173 0.00195
Bi1 0.02288 -0.01650 -0.01846
Bi2 0.00029 0.00059 0.00350
Bi3 -0.00130 0.00263 0.00269
Bi4 0.00074 -0.00340 0.00405
Bi5 0.00000 0.00450 -0.00371
Bi6 0.00050 0.00014 0.00385

Cl8 moved by -0.01500 0.00000 0.00000; energy -144221.319318
Cl1 0.00013 -0.00089 -0.00002
Cl2 -0.01662 -0.00231 0.00654
Cl3 -0.00081 -0.00060 0.00024
Cl4 0.00023 -0.00119 0.00020
Cl5 0.00088 -0.00099 -0.00171
Cl6 0.00071 -0.00032 -0.00142
Cl7 -0.00048 0.00126 0.00134
Cl8 0.06185 -0.01753 -0.03278
Cl9 -0.00704 0.00584 -0.00474
Cl10 -0.00018 -0.00042 0.00030
Cl11 0.00063 -0.00046 -0.00095
Cl12 0.00027 -0.00053 0.00075
Cl13 -0.00075 -0.00010 0.00003
Cl14 0.00062 -0.00225 -0.00109
Cl15 0.00022 0.00057 0.00037
Cl16 0.00060 -0.00080 0.00021
Cl17 0.00016 0.00070 -0.00055
Cl18 0.00065 -0.00101 -0.00152
Cl19 0.00004 0.00813 0.00098
Cl20 -0.00002 -0.00129 -0.00049
Cl21 -0.00010 0.00029 -0.00089
Cl22 -0.00025 -0.00022 -0.00015
Cl23 -0.00022 0.00005 -0.00108
Cl24 -0.00831 0.00402 0.00035
Cl25 0.00057 0.00103 -0.00016
Cl26 -0.00053 0.00094 -0.00034
Cl27 -0.00079 0.00316 0.00166
Cl28 -0.00028 0.00026 -0.00054
Cl29 0.00037 0.00067 -0.00025
Cl30 0.00095 0.00308 -0.00142
Cl31 -0.00096 0.00013 0.00138
Cl32 -0.00033 0.00137 0.00059
Cl33 0.00010 0.00048 0.00044
Zn1 -0.00048 -0.00180 -0.00036
Zn2 0.00003 0.00019 -0.00069
Zn3 -0.00131 -0.00014 -0.00233
Dy1 0.00003 0.00188 0.00033
Dy2 -0.00897 -0.00944 0.01318
Dy3 -0.00121 -0.00188 0.00046
Bi1 -0.02131 0.01381 0.01859
Bi2 0.00114 0.00103 0.00122
Bi3 -0.00096 0.00191 0.00148
Bi4 0.00079 -0.00381 0.00080
Bi5 0.00032 -0.00316 -0.00071
Bi6 0.00061 0.00032 0.00277

Cl8 moved by 0.00338 0.01462 0.00000; energy -144221.319437
Cl1 0.00006 -0.00051 -0.00023
Cl2 0.00778 -0.00671 -0.00425
Cl3 -0.00006 -0.00036 -0.00115
Cl4 0.00038 -0.00140 0.00017
Cl5 -0.00192 -0.00513 0.00350
Cl6 0.00067 -0.00037 -0.00203
Cl7 -0.00050 0.00092 0.00169
Cl8 0.00405 -0.04873 0.01482
Cl9 -0.00398 0.00256 -0.00278
Cl10 -0.00034 -0.00003 0.00000
Cl11 0.00053 -0.00057 -0.00168
Cl12 0.00036 -0.00057 0.00113
Cl13 -0.00035 0.00351 0.00061
Cl14 0.00069 -0.00254 -0.00128
Cl15 0.00020 0.00095 0.00022
Cl16 -0.00211 0.00344 -0.00057
Cl17 0.00016 0.00071 -0.00090
Cl18 0.00195 -0.00210 -0.00567
Cl19 -0.00401 0.01466 0.00205
Cl20 0.00049 -0.00028 0.00055
Cl21 -0.00004 0.00001 -0.00111
Cl22 -0.00020 0.00009 -0.00035
Cl23 -0.00019 0.00002 -0.00113
Cl24 -0.00725 0.01130 0.00215
Cl25 0.00076 0.00154 -0.00025
Cl26 -0.00059 0.00089 -0.00037
Cl27 -0.00074 0.00330 0.00152
Cl28 -0.00024 0.00026 -0.00073
Cl29 0.00031 0.00127 -0.00002
Cl30 0.00010 0.00288 -0.00005
Cl31 -0.00113 0.00077 0.00145
Cl32 -0.00032 0.00137 0.00076
Cl33 0.00012 0.00055 0.00031
Zn1 0.00014 -0.00322 0.00030
Zn2 -0.00047 -0.00055 -0.00152
Zn3 -0.00116 -0.00113 -0.00385
Dy1 0.00063 0.00361 0.00032
Dy2 0.00479 0.02208 -0.01500
Dy3 -0.00135 -0.00150 0.00084
Bi1 0.00117 0.01330 0.00413
Bi2 0.00055 0.00077 0.00286
Bi3 -0.00065 0.00105 0.00337
Bi4 0.00083 -0.00434 0.00105
Bi5 0.00020 -0.01168 -0.00261
Bi6 0.00071 -0.00009 0.00371

Cl8 moved by -0.00338 -0.01462 0.00000; energy -144221.319403
Cl1 0.00006 -0.00082 -0.00008
Cl2 -0.00762 0.00685 0.00380
Cl3 -0.00044 -0.00058 -0.00010
Cl4 0.00015 -0.00094 0.00014
Cl5 -0.00036 0.00395 -0.00174
Cl6 0.00082 -0.00037 -0.00156
Cl7 -0.00098 0.00189 -0.00167
Cl8 -0.00315 0.05181 -0.01457
Cl9 0.00358 -0.00183 0.00166
Cl10 -0.00009 -0.00039 0.00036
Cl11 0.00083 -0.00049 -0.00065
Cl12 0.00055 -0.00084 0.00002
Cl13 -0.00109 -0.00581 -0.00050
Cl14 0.00066 -0.00227 -0.00125
Cl15 0.00050 -0.00033 0.00010
Cl16 0.00254 -0.00508 0.00112
Cl17 0.00003 0.00075 -0.00127
Cl18 -0.00078 -0.00003 0.00354
Cl19 0.00521 -0.01341 0.00089
Cl20 -0.00045 -0.00245 -0.00150
Cl21 -0.00012 0.00035 -0.00112
Cl22 -0.00006 -0.00072 -0.00037
Cl23 -0.00017 0.00002 -0.00125
Cl24 0.00582 -0.01052 -0.00122
Cl25 0.00023 -0.00002 0.00032
Cl26 -0.00051 0.00137 -0.00039
Cl27 0.00027 -0.00222 -0.00140
Cl28 -0.00030 0.00035 -0.00079
Cl29 0.00024 -0.00031 -0.00040
Cl30 0.00087 0.00113 -0.00006
Cl31 -0.00060 -0.00253 0.00138
Cl32 -0.00032 0.00120 0.00002
Cl33 -0.00007 0.00066 -0.00033
Zn1 -0.00029 0.00120 -0.00219
Zn2 -0.00002 0.00193 0.00066
Zn3 0.00011 0.00366 0.00082
Dy1 0.00073 -0.00058 0.00010
Dy2 -0.00595 -0.02088 0.01498
Dy3 -0.00117 -0.00211 0.00157
Bi1 0.00091 -0.01673 -0.00458
Bi2 0.00089 0.00085 0.00184
Bi3 -0.00162 0.00350 0.00078
Bi4 0.00070 -0.00287 0.00380
Bi5 0.00009 0.01309 -0.00183
Bi6 0.00039 0.00056 0.00289

Cl8 moved by 0.00147 0.00360 0.01449; energy -144221.319275
Cl1 0.00020 -0.00115 0.00018
Cl2 -0.00207 -0.00188 -0.00058
Cl3 -0.00101 -0.00070 0.00147
Cl4 0.00047 -0.00192 0.00064
Cl5 -0.00495 0.00112 0.02188
Cl6 0.00067 -0.00027 -0.00080
Cl7 -0.00100 0.00177 0.00098
Cl8 0.03110 -0.00357 -0.07358
Cl9 0.00437 -0.00452 -0.00063
Cl10 0.00008 -0.00061 0.00074
Cl11 0.00072 -0.00081 -0.00014
Cl12 0.00038 -0.00069 0.00075
Cl13 -0.00151 -0.00265 -0.00123
Cl14 0.00058 -0.00202 -0.00087
Cl15 0.00030 0.00044 0.00033
Cl16 0.00085 -0.00104 0.00039
Cl17 0.00013 0.00069 -0.00003
Cl18 0.00052 -0.00117 -0.00046
Cl19 -0.00077 0.00624 -0.00130
Cl20 0.00045 -0.00059 0.00028
Cl21 -0.00003 0.00041 -0.00058
Cl22 -0.00034 -0.00033 0.00009
Cl23 -0.00025 0.00007 -0.00089
Cl24 -0.00603 0.00552 0.00098
Cl25 0.00044 0.00074 0.00009
Cl26 -0.00083 0.00184 0.00014
Cl27 -0.00050 0.00165 0.00043
Cl28 -0.00029 0.00022 0.00008
Cl29 0.00050 0.00062 -0.00052
Cl30 0.00092 0.00217 -0.00204
Cl31 -0.00080 -0.00092 0.00114
Cl32 -0.00035 0.00139 0.00124
Cl33 -0.00009 0.00078 0.00085
Zn1 0.00059 0.00109 -0.00020
Zn2 -0.00026 0.00021 -0.00161
Zn3 -0.00024 -0.00032 -0.00180
Dy1 0.00189 0.00225 -0.00342
Dy2 -0.00771 -0.01501 0.02907
Dy3 -0.00119 -0.00199 -0.00068
Bi1 -0.01563 0.01535 0.02716
Bi2 0.00117 0.00104 0.00003
Bi3 -0.00112 0.00287 0.00058
Bi4 0.00107 -0.00455 0.00063
Bi5 -0.00094 -0.00227 -0.00004
Bi6 0.00052 0.00050 0.00122

Cl8 moved by -0.00147 -0.00360 -0.01449; energy -144221.319246
Cl1 -0.00008 -0.00017 -0.00050
Cl2 0.00233 0.00201 0.00008
Cl3 0.00053 -0.00023 -0.00279
Cl4 0.00007 -0.00044 -0.00034
Cl5 0.00257 -0.00226 -0.01919
Cl6 0.00082 -0.00048 -0.00281
Cl7 -0.00049 0.00103 -0.00099
Cl8 -0.02968 0.00536 0.07419
Cl9 -0.00477 0.00533 -0.00043
Cl10 -0.00051 0.00020 -0.00039
Cl11 0.00064 -0.00025 -0.00221
Cl12 0.00053 -0.00072 0.00041
Cl13 0.00006 0.00036 0.00133
Cl14 0.00077 -0.00280 -0.00167
Cl15 0.00040 0.00019 -0.00001
Cl16 -0.00045 -0.00056 0.00014
Cl17 0.00007 0.00078 -0.00216
Cl18 0.00069 -0.00097 -0.00179
Cl19 0.00181 -0.00462 0.00430
Cl20 -0.00041 -0.00214 -0.00123
Cl21 -0.00014 -0.00005 -0.00165
Cl22 0.00008 -0.00030 -0.00081
Cl23 -0.00011 -0.00002 -0.00149
Cl24 0.00455 -0.00481 -0.00005
Cl25 0.00054 0.00078 -0.00001
Cl26 -0.00028 0.00043 -0.00091
Cl27 0.00002 -0.00056 -0.00033
Cl28 -0.00025 0.00039 -0.00161
Cl29 0.00005 0.00034 0.00009
Cl30 0.00008 0.00184 0.00193
Cl31 -0.00092 -0.00083 0.00169
Cl32 -0.00029 0.00118 -0.00047
Cl33 0.00013 0.00043 -0.00087
Zn1 -0.00076 -0.00313 -0.00171
Zn2 -0.00024 0.00118 0.00076
Zn3 -0.00083 0.00290 -0.00125
Dy1 -0.00049 0.00083 0.00383
Dy2 0.00661 0.01665 -0.03010
Dy3 -0.00132 -0.00162 0.00311
Bi1 0.01727 -0.01846 -0.02773
Bi2 0.00025 0.00057 0.00471
Bi3 -0.00114 0.00168 0.00363
Bi4 0.00047 -0.00267 0.00426
Bi5 0.00123 0.00368 -0.00439
Bi6 0.00059 -0.00004 0.00541

Cl9 moved by 0.01500 0.00000 0.00000; energy -144221.319550
Cl1 0.00011 -0.00091 -0.00001
Cl2 -0.00077 0.00003 -0.00179
Cl3 0.00030 -0.00052 -0.00059
Cl4 0.00031 -0.00148 0.00039
Cl5 -0.00013 -0.00225 0.00250
Cl6 0.00071 -0.00030 -0.00137
Cl7 -0.00078 0.00150 0.00078
Cl8 0.00698 -0.00465 0.00644
Cl9 -0.03067 -0.01850 -0.01608
Cl10 0.00011 -0.00038 0.00059
Cl11 0.00070 -0.00058 -0.00073
Cl12 0.00026 -0.00078 0.00064
Cl13 -0.00077 -0.00104 -0.00006
Cl14 0.00067 -0.00220 -0.00109
Cl15 0.00026 0.00046 0.00031
Cl16 0.00025 -0.00117 0.00016
Cl17 0.00015 0.00068 -0.00056
Cl18 0.00052 -0.00121 -0.00088
Cl19 0.00036 0.00019 0.00075
Cl20 0.00037 -0.00170 -0.00043
Cl21 0.00010 0.00035 -0.00072
Cl22 -0.00024 -0.00027 -0.00015
Cl23 -0.00017 0.00002 -0.00112
Cl24 -0.00039 -0.00280 -0.00460
Cl25 0.00087 0.00255 -0.00119
Cl26 -0.00060 0.00122 -0.00022
Cl27 -0.00069 0.00188 0.00115
Cl28 -0.00030 0.00023 -0.00043
Cl29 0.00012 0.00027 -0.00019
Cl30 0.00196 0.00958 0.00553
Cl31 0.00108 -0.00662 0.00116
Cl32 -0.00025 0.00142 0.00052
Cl33 0.00004 0.00060 0.00044
Zn1 0.00451 0.01771 -0.00274
Zn2 -0.00038 0.00026 -0.00078
Zn3 0.00027 0.00288 -0.00101
Dy1 0.00078 0.00183 -0.00100
Dy2 0.00041 0.00268 -0.00061
Dy3 -0.00124 -0.00203 0.00034
Bi1 0.01191 0.00166 0.01245
Bi2 0.00055 0.00070 0.00109
Bi3 -0.00102 0.00242 0.00148
Bi4 0.00092 -0.00396 0.00123
Bi5 0.00248 0.00163 -0.00199
Bi6 0.00035 0.00057 0.00241

Cl9 moved by -0.01500 0.00000 0.00000; energy -144221.319554
Cl1 0.00001 -0.00041 -0.00031
Cl2 0.00099 0.00010 0.00136
Cl3 -0.00080 -0.00043 -0.00069
Cl4 0.00023 -0.00087 -0.00009
Cl5 -0.00218 0.00111 -0.00061
Cl6 0.00078 -0.00044 -0.00223
Cl7 -0.00070 0.00131 -0.00077
Cl8 -0.00655 0.00624 -0.00435
Cl9 0.03060 0.01977 0.01447
Cl10 -0.00055 -0.00004 -0.00023
Cl11 0.00066 -0.00047 -0.00161
Cl12 0.00064 -0.00063 0.00051
Cl13 -0.00068 -0.00126 0.00017
Cl14 0.00068 -0.00263 -0.00145
Cl15 0.00043 0.00016 0.00002
Cl16 0.00016 -0.00045 0.00039
Cl17 0.00004 0.00078 -0.00161
Cl18 0.00068 -0.00093 -0.00132
Cl19 0.00068 0.00143 0.00219
Cl20 -0.00032 -0.00103 -0.00050
Cl21 -0.00026 0.00000 -0.00151
Cl22 -0.00002 -0.00036 -0.00057
Cl23 -0.00019 0.00002 -0.00125
Cl24 -0.00108 0.00353 0.00555
Cl25 0.00012 -0.00104 0.00125
Cl26 -0.00050 0.00104 -0.00054
Cl27 0.00021 -0.00078 -0.00103
Cl28 -0.00024 0.00037 -0.00109
Cl29 0.00043 0.00069 -0.00024
Cl30 -0.00100 -0.00549 -0.00564
Cl31 -0.00278 0.00487 0.00168
Cl32 -0.00039 0.00115 0.00026
Cl33 0.00001 0.00061 -0.00046
Zn1 -0.00505 -0.02010 0.00092
Zn2 -0.00012 0.00113 -0.00008
Zn3 -0.00133 -0.00033 -0.00203
Dy1 0.00059 0.00123 0.00141
Dy2 -0.00125 -0.00024 -0.00088
Dy3 -0.00127 -0.00158 0.00208
Bi1 -0.00948 -0.00549 -0.01292
Bi2 0.00089 0.00091 0.00363
Bi3 -0.00125 0.00213 0.00269
Bi4 0.00061 -0.00326 0.00363
Bi5 -0.00220 -0.00024 -0.00242
Bi6 0.00075 -0.00011 0.00420

Cl9 moved by 0.00338 0.01462 0.00000; energy -144221.318782
Cl1 0.00013 -0.00097 -0.00018
Cl2 -0.00205 0.00263 -0.00572
Cl3 -0.00036 -0.00061 0.00020
Cl4 0.00025 -0.00099 0.00002
Cl5 -0.00113 -0.00037 0.00006
Cl6 0.00083 -0.00054 -0.00216
Cl7 -0.00076 0.00114 -0.00040
Cl8 -0.00355 0.00309 -0.00310
Cl9 -0.02637 -0.13227 -0.00112
Cl10 -0.00032 -0.00068 -0.00018
Cl11 0.00065 -0.00049 -0.00158
Cl12 0.00041 -0.00009 0.00039
Cl13 -0.00028 0.00040 0.00048
Cl14 0.00066 -0.00230 -0.00128
Cl15 0.00033 0.00030 0.00011
Cl16 0.00010 -0.00012 0.00018
Cl17 0.00010 0.00084 -0.00119
Cl18 0.00043 -0.00077 -0.00185
Cl19 0.00048 0.00193 0.00257
Cl20 -0.00047 -0.00011 -0.00027
Cl21 -0.00006 0.00046 -0.00102
Cl22 -0.00006 -0.00024 -0.00035
Cl23 -0.00011 0.00012 -0.00145
Cl24 -0.00127 -0.00108 0.00242
Cl25 0.00164 0.00617 -0.00118
Cl26 -0.00051 0.00094 -0.00045
Cl27 -0.00016 -0.00070 0.00031
Cl28 -0.00029 0.00036 -0.00106
Cl29 0.00007 0.00039 0.00063
Cl30 0.00870 0.01511 0.01403
Cl31 -0.00383 0.00952 0.00105
Cl32 -0.00012 0.00178 -0.00057
Cl33 0.00004 0.00056 -0.00023
Zn1 0.01600 0.09053 -0.02159
Zn2 -0.00047 -0.00187 -0.00027
Zn3 -0.00141 -0.00231 -0.00194
Dy1 0.00067 0.00160 0.00130
Dy2 0.00077 -0.00341 0.00073
Dy3 -0.00112 -0.00259 0.00171
Bi1 0.00952 0.01356 0.01754
Bi2 0.00083 0.00155 0.00135
Bi3 -0.00107 0.00178 0.00262
Bi4 0.00067 -0.00321 0.00251
Bi5 0.00208 0.00028 -0.00578
Bi6 0.00041 0.00068 0.00470

Cl9 moved by -0.00338 -0.01462 0.00000; energy -144221.318809
Cl1 -0.00002 -0.00034 -0.00014
Cl2 0.00228 -0.00258 0.00542
Cl3 -0.00014 -0.00033 -0.00147
Cl4 0.00028 -0.00136 0.00027
Cl5 -0.00120 -0.00073 0.00181
Cl6 0.00066 -0.00020 -0.00145
Cl7 -0.00072 0.00166 0.00039
Cl8 0.00383 -0.00127 0.00504
Cl9 0.02481 0.12578 0.00151
Cl10 -0.00012 0.00026 0.00054
Cl11 0.00071 -0.00056 -0.00076
Cl12 0.00050 -0.00133 0.00077
Cl13 -0.00115 -0.00269 -0.00037
Cl14 0.00069 -0.00252 -0.00127
Cl15 0.00037 0.00033 0.00021
Cl16 0.00031 -0.00150 0.00037
Cl17 0.00009 0.00062 -0.00099
Cl18 0.00077 -0.00137 -0.00034
Cl19 0.00056 -0.00030 0.00037
Cl20 0.00052 -0.00262 -0.00067
Cl21 -0.00011 -0.00011 -0.00122
Cl22 -0.00020 -0.00039 -0.00037
Cl23 -0.00025 -0.00008 -0.00092
Cl24 -0.00022 0.00174 -0.00153
Cl25 -0.00064 -0.00457 0.00123
Cl26 -0.00059 0.00132 -0.00032
Cl27 -0.00032 0.00177 -0.00021
Cl28 -0.00025 0.00025 -0.00046
Cl29 0.00049 0.00056 -0.00106
Cl30 -0.00745 -0.01072 -0.01387
Cl31 0.00203 -0.01110 0.00176
Cl32 -0.00052 0.00080 0.00134
Cl33 0.00001 0.00065 0.00020
Zn1 -0.01509 -0.08563 0.01793
Zn2 -0.00002 0.00327 -0.00058
Zn3 0.00033 0.00488 -0.00111
Dy1 0.00070 0.00145 -0.00087
Dy2 -0.00164 0.00585 -0.00223
Dy3 -0.00140 -0.00101 0.00072
Bi1 -0.00705 -0.01762 -0.01829
Bi2 0.00061 0.00005 0.00340
Bi3 -0.00120 0.00277 0.00157
Bi4 0.00086 -0.00401 0.00238
Bi5 -0.00179 0.00115 0.00136
Bi6 0.00069 -0.00022 0.00192

Cl9 moved by 0.00147 0.00360 0.01449; energy -144221.319262
Cl1 0.00023 -0.00152 0.00047
Cl2 -0.00009 -0.00259 0.00040
Cl3 -0.00126 -0.00052 0.00288
Cl4 0.00040 -0.00211 0.00110
Cl5 0.00210 -0.00667 0.00563
Cl6 0.00060 -0.00002 0.00039
Cl7 -0.00064 0.00173 0.00264
Cl8 0.00350 -0.00193 0.00043
Cl9 -0.02315 -0.02999 -0.06192
Cl10 0.00077 -0.00083 0.00184
Cl11 0.00067 -0.00066 0.00079
Cl12 0.00075 -0.00113 0.00014
Cl13 -0.00099 -0.00087 -0.00031
Cl14 0.00054 -0.00150 -0.00052
Cl15 0.00006 0.00080 0.00071
Cl16 0.00013 -0.00073 0.00042
Cl17 0.00029 0.00053 0.00109
Cl18 0.00053 -0.00171 -0.00011
Cl19 0.00037 0.00018 -0.00065
Cl20 -0.00013 -0.00210 -0.00099
Cl21 -0.00003 0.00088 0.00005
Cl22 -0.00055 -0.00022 0.00070
Cl23 -0.00023 -0.00016 -0.00068
Cl24 -0.00353 0.00510 0.00644
Cl25 -0.00223 -0.00494 0.00175
Cl26 -0.00074 0.00139 0.00020
Cl27 -0.00135 0.00478 0.00288
Cl28 -0.00035 -0.00002 0.00070
Cl29 0.00033 0.00104 0.00077
Cl30 0.00492 0.00984 0.00177
Cl31 -0.00052 -0.00393 -0.00039
Cl32 -0.00050 0.00090 0.00166
Cl33 0.00002 0.00052 0.00178
Zn1 0.00529 0.02114 0.00367
Zn2 0.00013 0.00346 -0.00012
Zn3 0.00037 0.00303 0.00050
Dy1 0.00103 0.00248 -0.00448
Dy2 -0.00021 0.00437 0.00218
Dy3 -0.00125 -0.00210 -0.00219
Bi1 0.01220 0.00748 0.03684
Bi2 0.00069 0.00057 -0.00291
Bi3 -0.00093 0.00230 -0.00142
Bi4 0.00099 -0.00462 -0.00255
Bi5 0.00146 -0.00303 -0.00020
Bi6 0.00030 0.00136 -0.00137

Cl9 moved by -0.00147 -0.00360 -0.01449; energy -144221.319292
Cl1 -0.00012 0.00020 -0.00079
Cl2 0.00029 0.00271 -0.00083
Cl3 0.00077 -0.00043 -0.00416
Cl4 0.00013 -0.00026 -0.00079
Cl5 -0.00433 0.00539 -0.00364
Cl6 0.00089 -0.00073 -0.00398
Cl7 -0.00085 0.00108 -0.00260
Cl8 -0.00322 0.00371 0.00143
Cl9 0.02160 0.03098 0.05766
Cl10 -0.00120 0.00042 -0.00148
Cl11 0.00069 -0.00040 -0.00312
Cl12 0.00016 -0.00029 0.00102
Cl13 -0.00046 -0.00143 0.00041
Cl14 0.00080 -0.00332 -0.00202
Cl15 0.00063 -0.00017 -0.00038
Cl16 0.00027 -0.00089 0.00011
Cl17 -0.00009 0.00093 -0.00326
Cl18 0.00066 -0.00044 -0.00210
Cl19 0.00066 0.00144 0.00357
Cl20 0.00019 -0.00063 0.00006
Cl21 -0.00014 -0.00053 -0.00229
Cl22 0.00029 -0.00040 -0.00142
Cl23 -0.00013 0.00020 -0.00169
Cl24 0.00194 -0.00430 -0.00536
Cl25 0.00321 0.00642 -0.00166
Cl26 -0.00036 0.00087 -0.00096
Cl27 0.00085 -0.00360 -0.00273
Cl28 -0.00019 0.00063 -0.00221
Cl29 0.00023 -0.00007 -0.00121
Cl30 -0.00386 -0.00574 -0.00195
Cl31 -0.00117 0.00205 0.00323
Cl32 -0.00014 0.00167 -0.00086
Cl33 0.00002 0.00069 -0.00179
Zn1 -0.00551 -0.02352 -0.00564
Zn2 -0.00062 -0.00205 -0.00075
Zn3 -0.00142 -0.00043 -0.00355
Dy1 0.00035 0.00060 0.00485
Dy2 -0.00062 -0.00189 -0.00359
Dy3 -0.00127 -0.00150 0.00459
Bi1 -0.00855 -0.01116 -0.03461
Bi2 0.00075 0.00104 0.00764
Bi3 -0.00134 0.00225 0.00560
Bi4 0.00055 -0.00261 0.00739
Bi5 -0.00116 0.00441 -0.00413
Bi6 0.00081 -0.00090 0.00796

Cl10 moved by 0.01500 0.00000 0.00000; energy -144221.319471
Cl1 0.00728 0.00381 0.00238
Cl2 0.00014 -0.00014 -0.00003
Cl3 -0.00004 0.00182 -0.00157
Cl4 0.00022 -0.00096 0.00033
Cl5 -0.00108 -0.00074 0.00158
Cl6 -0.00120 0.00037 -0.00342
Cl7 -0.00059 0.00128 0.00046
Cl8 0.00010 0.00076 0.00130
Cl9 0.00014 0.00021 0.00048
Cl10 -0.04112 -0.01102 -0.02337
Cl11 0.00186 0.00002 0.00513
Cl12 0.00055 -0.00057 0.00039
Cl13 -0.00067 -0.00106 0.00028
Cl14 0.00106 -0.00386 -0.00179
Cl15 0.00016 0.00064 0.00022
Cl16 0.00023 -0.00067 0.00065
Cl17 0.00026 0.00066 -0.00127
Cl18 0.00026 -0.00091 0.00002
Cl19 0.00055 0.00100 0.00193
Cl20 -0.00003 -0.00116 -0.00051
Cl21 -0.00138 0.00040 -0.00250
Cl22 -0.00016 -0.00024 -0.00040
Cl23 0.00535 -0.00092 -0.00361
Cl24 -0.00071 0.00052 0.00068
Cl25 0.00690 0.00096 -0.00276
Cl26 -0.00045 0.00071 -0.00011
Cl27 -0.00017 0.00056 0.00060
Cl28 -0.00050 -0.00411 0.00074
Cl29 0.00024 0.00042 0.00029
Cl30 0.00051 0.00204 0.00043
Cl31 -0.00038 -0.00010 0.00218
Cl32 -0.00024 0.00084 -0.00036
Cl33 0.00013 0.00027 0.00001
Zn1 -0.00160 -0.00154 -0.00264
Zn2 -0.00028 -0.00008 0.00009
Zn3 -0.00076 0.00027 -0.00172
Dy1 0.00079 0.00283 -0.00190
Dy2 -0.00024 0.00129 -0.00189
Dy3 -0.00203 -0.00014 0.00331
Bi1 0.00096 -0.00164 -0.00220
Bi2 0.01065 0.01581 0.01099
Bi3 0.00057 0.00083 0.00169
Bi4 0.00053 -0.00334 0.00178
Bi5 0.00011 0.00041 -0.00352
Bi6 0.01407 -0.00555 0.01763

Cl10 moved by -0.01500 0.00000 0.00000; energy -144221.319475
Cl1 -0.00724 -0.00526 -0.00287
Cl2 0.00007 0.00027 -0.00041
Cl3 -0.00044 -0.00278 0.00032
Cl4 0.00032 -0.00140 -0.00003
Cl5 -0.00123 -0.00042 0.00032
Cl6 0.00272 -0.00113 -0.00010
Cl7 -0.00089 0.00152 -0.00044
Cl8 0.00018 0.00101 0.00062
Cl9 -0.00052 0.00057 -0.00158
Cl10 0.04116 0.01017 0.02458
Cl11 -0.00051 -0.00108 -0.00754
Cl12 0.00035 -0.00083 0.00076
Cl13 -0.00077 -0.00123 -0.00017
Cl14 0.00030 -0.00082 -0.00071
Cl15 0.00054 -0.00001 0.00011
Cl16 0.00017 -0.00095 -0.00011
Cl17 -0.00007 0.00081 -0.00089
Cl18 0.00095 -0.00122 -0.00223
Cl19 0.00048 0.00063 0.00101
Cl20 0.00008 -0.00156 -0.00042
Cl21 0.00120 -0.00006 0.00026
Cl22 -0.00010 -0.00039 -0.00031
Cl23 -0.00568 0.00102 0.00122
Cl24 -0.00076 0.00018 0.00023
Cl25 -0.00600 0.00066 0.00300
Cl26 -0.00065 0.00156 -0.00065
Cl27 -0.00032 0.00055 -0.00047
Cl28 -0.00004 0.00478 -0.00228
Cl29 0.00031 0.00054 -0.00071
Cl30 0.00048 0.00198 -0.00055
Cl31 -0.00135 -0.00164 0.00065
Cl32 -0.00040 0.00175 0.00113
Cl33 -0.00009 0.00095 -0.00002
Zn1 0.00142 -0.00049 0.00072
Zn2 -0.00022 0.00145 -0.00094
Zn3 -0.00031 0.00227 -0.00132
Dy1 0.00058 0.00022 0.00231
Dy2 -0.00059 0.00115 0.00042
Dy3 -0.00043 -0.00351 -0.00092
Bi1 0.00153 -0.00215 0.00145
Bi2 -0.00908 -0.01435 -0.00632
Bi3 -0.00286 0.00373 0.00247
Bi4 0.00100 -0.00388 0.00306
Bi5 0.00018 0.00097 -0.00089
Bi6 -0.01350 0.00645 -0.01181

Cl10 moved by 0.00338 0.01462 0.00000; energy -144221.319380
Cl1 0.00421 -0.00768 0.00429
Cl2 0.00008 0.00018 -0.00032
Cl3 0.00386 0.00461 -0.00605
Cl4 0.00017 -0.00135 0.00007
Cl5 -0.00116 -0.00039 0.00071
Cl6 0.00122 -0.00215 -0.00205
Cl7 -0.00085 0.00180 0.00013
Cl8 0.00034 0.00099 0.00058
Cl9 -0.00028 -0.00007 -0.00083
Cl10 -0.01943 -0.04979 -0.01475
Cl11 -0.00053 -0.00085 -0.00853
Cl12 0.00022 -0.00020 0.00044
Cl13 -0.00067 -0.00115 0.00006
Cl14 0.00252 0.01770 0.00373
Cl15 0.00076 -0.00059 0.00011
Cl16 0.00022 -0.00085 0.00010
Cl17 -0.00016 0.00160 0.00080
Cl18 0.00089 -0.00090 -0.00217
Cl19 0.00057 0.00094 0.00148
Cl20 0.00004 -0.00090 -0.00018
Cl21 -0.00327 0.00284 -0.00138
Cl22 -0.00045 -0.00134 0.00082
Cl23 -0.00106 0.00844 -0.00183
Cl24 -0.00064 0.00010 0.00044
Cl25 0.00018 0.00052 0.00188
Cl26 -0.00064 0.00176 -0.00028
Cl27 -0.00024 0.00039 0.00024
Cl28 0.00030 0.00390 -0.00086
Cl29 0.00027 0.00009 -0.00005
Cl30 0.00052 0.00174 0.00030
Cl31 -0.00073 -0.00030 0.00291
Cl32 -0.00296 0.00615 -0.00090
Cl33 -0.00034 0.00139 0.00079
Zn1 -0.00023 0.00074 -0.00225
Zn2 0.00067 -0.00100 -0.00171
Zn3 -0.00079 0.00009 -0.00158
Dy1 0.00054 -0.00101 0.00121
Dy2 -0.00060 0.00066 -0.00004
Dy3 0.00388 -0.01220 -0.00029
Bi1 0.00117 -0.00146 0.00035
Bi2 0.00459 0.01892 0.01331
Bi3 -0.00222 0.00531 0.00347
Bi4 0.00073 -0.00367 -0.00010
Bi5 0.00012 0.00099 -0.00257
Bi6 0.00919 0.00602 0.01048

Cl10 moved by -0.00338 -0.01462 0.00000; energy -144221.319375
Cl1 -0.00419 0.00639 -0.00462
Cl2 0.00014 -0.00004 -0.00012
Cl3 -0.00448 -0.00573 0.00493
Cl4 0.00037 -0.00100 0.00024
Cl5 -0.00115 -0.00077 0.00120
Cl6 0.00030 0.00142 -0.00146
Cl7 -0.00063 0.00100 -0.00012
Cl8 -0.00006 0.00078 0.00135
Cl9 -0.00010 0.00087 -0.00028
Cl10 0.01979 0.05180 0.01604
Cl11 0.00190 -0.00020 0.00624
Cl12 0.00069 -0.00122 0.00072
Cl13 -0.00078 -0.00114 0.00005
Cl14 -0.00123 -0.02291 -0.00637
Cl15 -0.00006 0.00123 0.00022
Cl16 0.00018 -0.00076 0.00044
Cl17 0.00036 -0.00014 -0.00300
Cl18 0.00031 -0.00124 -0.00001
Cl19 0.00046 0.00068 0.00147
Cl20 0.00002 -0.00183 -0.00075
Cl21 0.00313 -0.00248 -0.00084
Cl22 0.00019 0.00073 -0.00155
Cl23 0.00086 -0.00838 -0.00063
Cl24 -0.00084 0.00060 0.00047
Cl25 0.00085 0.00097 -0.00183
Cl26 -0.00046 0.00050 -0.00048
Cl27 -0.00025 0.00072 -0.00013
Cl28 -0.00084 -0.00341 -0.00064
Cl29 0.00028 0.00088 -0.00037
Cl30 0.00048 0.00228 -0.00043
Cl31 -0.00099 -0.00147 -0.00007
Cl32 0.00224 -0.00344 0.00168
Cl33 0.00040 -0.00019 -0.00083
Zn1 0.00007 -0.00280 0.00039
Zn2 -0.00116 0.00243 0.00082
Zn3 -0.00027 0.00248 -0.00148
Dy1 0.00083 0.00410 -0.00081
Dy2 -0.00023 0.00179 -0.00145
Dy3 -0.00647 0.00868 0.00277
Bi1 0.00133 -0.00234 -0.00109
Bi2 -0.00368 -0.01955 -0.00949
Bi3 -0.00005 -0.00081 0.00067
Bi4 0.00080 -0.00356 0.00499
Bi5 0.00017 0.00039 -0.00184
Bi6 -0.00822 -0.00533 -0.00400

Cl10 moved by 0.00147 0.00360 0.01449; energy -144221.319284
Cl1 0.00340 0.00152 0.00069
Cl2 0.00015 -0.00034 0.00014
Cl3 -0.00119 -0.00448 -0.00428
Cl4 0.00043 -0.00163 0.00072
Cl5 -0.00099 -0.00085 0.00202
Cl6 0.00328 0.00031 0.01096
Cl7 -0.00060 0.00140 0.00083
Cl8 0.00007 0.00076 0.00150
Cl9 0.00020 -0.00018 0.00116
Cl10 -0.02935 -0.02293 -0.05994
Cl11 0.00148 -0.00025 0.00249
Cl12 0.00042 -0.00006 0.00021
Cl13 -0.00059 -0.00102 0.00051
Cl14 0.00181 0.00399 0.00018
Cl15 0.00003 0.00100 0.00057
Cl16 0.00024 -0.00063 0.00134
Cl17 0.00013 0.00078 -0.00088
Cl18 0.00062 -0.00141 0.00051
Cl19 0.00061 0.00120 0.00252
Cl20 0.00005 -0.00080 -0.00037
Cl21 -0.00249 0.00079 -0.00293
Cl22 -0.00023 -0.00004 0.00012
Cl23 0.00407 -0.00297 -0.00279
Cl24 -0.00069 0.00068 0.00092
Cl25 -0.00082 0.00309 0.00298
Cl26 -0.00055 0.00098 -0.00010
Cl27 -0.00014 0.00057 0.00123
Cl28 -0.00048 -0.00197 -0.00006
Cl29 0.00010 0.00088 0.00148
Cl30 0.00047 0.00184 0.00152
Cl31 -0.00071 0.00129 0.00480
Cl32 -0.00151 0.00339 -0.00212
Cl33 -0.00006 0.00046 0.00026
Zn1 -0.00134 0.00011 -0.00511
Zn2 -0.00039 -0.00245 0.00030
Zn3 -0.00102 -0.00079 -0.00211
Dy1 0.00063 0.00261 -0.00178
Dy2 -0.00024 0.00126 -0.00295
Dy3 0.00085 -0.00235 0.00366
Bi1 0.00088 -0.00116 -0.00355
Bi2 0.00956 0.02566 0.02254
Bi3 -0.00175 0.00081 -0.00213
Bi4 0.00079 -0.00404 0.00060
Bi5 0.00032 0.00019 -0.00548
Bi6 0.01456 -0.00521 0.02979

Cl10 moved by -0.00147 -0.00360 -0.01449; energy -144221.319274
Cl1 -0.00337 -0.00287 -0.00102
Cl2 0.00006 0.00048 -0.00057
Cl3 0.00070 0.00358 0.00300
Cl4 0.00010 -0.00071 -0.00042
Cl5 -0.00132 -0.00032 -0.00011
Cl6 -0.00183 -0.00106 -0.01509
Cl7 -0.00088 0.00141 -0.00081
Cl8 0.00021 0.00101 0.00043
Cl9 -0.00057 0.00096 -0.00224
Cl10 0.03014 0.02277 0.06144
Cl11 -0.00013 -0.00081 -0.00480
Cl12 0.00049 -0.00134 0.00093
Cl13 -0.00086 -0.00126 -0.00040
Cl14 -0.00048 -0.00879 -0.00273
Cl15 0.00066 -0.00038 -0.00024
Cl16 0.00016 -0.00098 -0.00079
Cl17 0.00006 0.00068 -0.00128
Cl18 0.00057 -0.00072 -0.00270
Cl19 0.00043 0.00044 0.00043
Cl20 0.00000 -0.00190 -0.00057
Cl21 0.00233 -0.00043 0.00070
Cl22 -0.00003 -0.00059 -0.00083
Cl23 -0.00447 0.00300 0.00043
Cl24 -0.00078 0.00002 0.00000
Cl25 0.00182 -0.00152 -0.00289
Cl26 -0.00055 0.00128 -0.00065
Cl27 -0.00035 0.00054 -0.00109
Cl28 -0.00006 0.00257 -0.00146
Cl29 0.00045 0.00008 -0.00189
Cl30 0.00053 0.00218 -0.00163
Cl31 -0.00100 -0.00297 -0.00184
Cl32 0.00087 -0.00080 0.00286
Cl33 0.00011 0.00075 -0.00027
Zn1 0.00114 -0.00215 0.00317
Zn2 -0.00011 0.00379 -0.00115
Zn3 -0.00005 0.00330 -0.00092
Dy1 0.00074 0.00045 0.00216
Dy2 -0.00059 0.00118 0.00146
Dy3 -0.00335 -0.00127 -0.00124
Bi1 0.00161 -0.00262 0.00278
Bi2 -0.00837 -0.02505 -0.01782
Bi3 -0.00047 0.00374 0.00629
Bi4 0.00074 -0.00317 0.00421
Bi5 -0.00003 0.00119 0.00104
Bi6 -0.01431 0.00633 -0.02390

Cl11 moved by 0.01500 0.00000 0.00000; energy -144221.319287
Cl1 -0.00088 0.00022 -0.00170
Cl2 0.00014 -0.00006 -0.00010
Cl3 -0.00037 -0.00048 -0.00069
Cl4 0.00795 0.00019 -0.00225
Cl5 -0.00127 -0.00078 0.00129
Cl6 0.01328 -0.00344 0.00127
Cl7 -0.00090 0.00123 0.00016
Cl8 0.00019 0.00072 0.00104
Cl9 -0.00017 0.00035 -0.00055
Cl10 0.00095 -0.00171 0.00126
Cl11 -0.06678 -0.00301 -0.00003
Cl12 0.00052 -0.00070 0.00033
Cl13 -0.00079 -0.00082 0.00013
Cl14 0.00076 -0.00279 -0.00136
Cl15 0.00778 -0.00233 0.00099
Cl16 0.00019 -0.00045 -0.00106
Cl17 -0.00012 0.00017 -0.00084
Cl18 -0.00143 -0.00111 0.00271
Cl19 0.00040 0.00094 0.00131
Cl20 0.00001 -0.00135 -0.00048
Cl21 -0.00019 0.00024 -0.00124
Cl22 -0.00065 -0.00055 0.00039
Cl23 -0.00020 -0.00265 -0.00532
Cl24 -0.00068 0.00005 0.00032
Cl25 0.00052 0.00082 -0.00005
Cl26 -0.00062 0.00025 -0.00035
Cl27 -0.00026 0.00042 0.00010
Cl28 0.00182 0.00661 0.00257
Cl29 0.00033 -0.00102 -0.00163
Cl30 0.00056 0.00190 -0.00016
Cl31 -0.00086 -0.00083 0.00139
Cl32 -0.00059 0.00213 0.00077
Cl33 0.00008 -0.00336 0.00040
Zn1 -0.00013 -0.00101 -0.00089
Zn2 0.00001 0.00068 -0.00032
Zn3 -0.00058 0.00119 -0.00134
Dy1 0.00943 0.01343 -0.00886
Dy2 0.00056 0.00089 -0.00166
Dy3 0.00023 -0.00036 0.00164
Bi1 0.00107 -0.00141 -0.00043
Bi2 0.00180 0.00142 0.00256
Bi3 0.01366 -0.00600 -0.00886
Bi4 0.00166 -0.00024 0.00101
Bi5 -0.00002 0.00084 -0.00110
Bi6 0.01356 0.00179 0.01961

Cl11 moved by -0.01500 0.00000 0.00000; energy -144221.319270
Cl1 0.00100 -0.00153 0.00136
Cl2 0.00007 0.00020 -0.00034
Cl3 -0.00013 -0.00046 -0.00056
Cl4 -0.00738 -0.00245 0.00240
Cl5 -0.00104 -0.00038 0.00063
Cl6 -0.01165 0.00250 -0.00465
Cl7 -0.00057 0.00157 -0.00015
Cl8 0.00009 0.00105 0.00089
Cl9 -0.00021 0.00043 -0.00055
Cl10 -0.00142 0.00133 -0.00092
Cl11 0.06735 0.00262 -0.00224
Cl12 0.00039 -0.00071 0.00082
Cl13 -0.00066 -0.00147 -0.00002
Cl14 0.00058 -0.00203 -0.00117
Cl15 -0.00704 0.00286 -0.00068
Cl16 0.00021 -0.00116 0.00159
Cl17 0.00031 0.00129 -0.00132
Cl18 0.00264 -0.00101 -0.00481
Cl19 0.00064 0.00068 0.00162
Cl20 0.00004 -0.00137 -0.00046
Cl21 0.00002 0.00012 -0.00099
Cl22 0.00038 -0.00007 -0.00109
Cl23 -0.00016 0.00273 0.00299
Cl24 -0.00080 0.00064 0.00059
Cl25 0.00047 0.00071 0.00012
Cl26 -0.00049 0.00199 -0.00042
Cl27 -0.00023 0.00069 0.00001
Cl28 -0.00236 -0.00593 -0.00406
Cl29 0.00022 0.00196 0.00118
Cl30 0.00043 0.00212 0.00003
Cl31 -0.00087 -0.00092 0.00144
Cl32 -0.00005 0.00043 -0.00001
Cl33 -0.00002 0.00458 -0.00041
Zn1 -0.00003 -0.00103 -0.00099
Zn2 -0.00052 0.00070 -0.00053
Zn3 -0.00049 0.00136 -0.00170
Dy1 -0.00820 -0.01029 0.00917
Dy2 -0.00138 0.00155 0.00019
Dy3 -0.00276 -0.00324 0.00077
Bi1 0.00143 -0.00237 -0.00030
Bi2 -0.00037 0.00018 0.00213
Bi3 -0.01524 0.00989 0.01241
Bi4 -0.00013 -0.00692 0.00383
Bi5 0.00031 0.00054 -0.00328
Bi6 -0.01240 -0.00137 -0.01252

Cl11 moved by 0.00338 0.01462 0.00000; energy -144221.319358
Cl1 -0.00166 0.00161 -0.00521
Cl2 0.00016 -0.00003 -0.00027
Cl3 -0.00038 -0.00027 -0.00095
Cl4 0.00443 -0.00454 -0.00187
Cl5 -0.00086 -0.00097 -0.00136
Cl6 -0.00024 -0.00060 -0.00405
Cl7 -0.00246 0.00361 -0.00089
Cl8 0.00008 0.00082 0.00071
Cl9 -0.00024 0.00044 -0.00069
Cl10 0.00056 -0.00095 0.00074
Cl11 -0.01747 -0.05380 -0.00176
Cl12 0.00040 -0.00071 0.00074
Cl13 -0.00072 -0.00142 0.00006
Cl14 0.00060 -0.00147 -0.00095
Cl15 -0.00335 0.00927 0.00138
Cl16 0.00019 -0.00129 0.00194
Cl17 0.00003 0.00187 -0.00135
Cl18 0.00019 -0.00399 -0.00123
Cl19 0.00062 0.00074 0.00174
Cl20 0.00006 -0.00133 -0.00035
Cl21 -0.00028 0.00101 -0.00092
Cl22 -0.00169 0.00151 0.00057
Cl23 -0.00055 0.00036 0.00115
Cl24 -0.00080 0.00088 0.00057
Cl25 0.00046 0.00064 0.00010
Cl26 -0.00028 0.00520 0.00032
Cl27 -0.00029 0.00109 0.00026
Cl28 0.00684 0.01170 0.00763
Cl29 0.00033 0.00188 0.00124
Cl30 0.00042 0.00224 0.00006
Cl31 -0.00085 -0.00087 0.00146
Cl32 -0.00035 0.00104 0.00085
Cl33 -0.00132 0.00733 -0.00023
Zn1 -0.00013 -0.00108 -0.00103
Zn2 -0.00012 0.00076 -0.00077
Zn3 -0.00059 0.00129 -0.00176
Dy1 0.00692 0.01808 -0.00922
Dy2 -0.00078 0.00266 -0.00052
Dy3 0.00025 -0.00400 -0.00104
Bi1 0.00169 -0.00269 0.00048
Bi2 0.00214 -0.00108 0.00313
Bi3 0.00324 0.00738 0.00118
Bi4 0.00126 -0.01292 0.00287
Bi5 0.00040 0.00009 -0.00369
Bi6 0.00416 0.01056 0.01092

Cl11 moved by -0.00338 -0.01462 0.00000; energy -144221.319376
Cl1 0.00178 -0.00298 0.00500
Cl2 0.00005 0.00017 -0.00017
Cl3 -0.00012 -0.00067 -0.00030
Cl4 -0.00385 0.00218 0.00217
Cl5 -0.00144 -0.00019 0.00321
Cl6 0.00165 -0.00009 0.00048
Cl7 0.00095 -0.00078 0.00089
Cl8 0.00020 0.00095 0.00121
Cl9 -0.00014 0.00036 -0.00042
Cl10 -0.00105 0.00063 -0.00043
Cl11 0.01825 0.05137 0.00022
Cl12 0.00052 -0.00070 0.00040
Cl13 -0.00072 -0.00087 0.00005
Cl14 0.00075 -0.00333 -0.00158
Cl15 0.00397 -0.00874 -0.00111
Cl16 0.00021 -0.00033 -0.00140
Cl17 0.00017 -0.00040 -0.00080
Cl18 0.00102 0.00185 -0.00092
Cl19 0.00042 0.00088 0.00119
Cl20 -0.00002 -0.00139 -0.00059
Cl21 0.00011 -0.00065 -0.00130
Cl22 0.00148 -0.00218 -0.00131
Cl23 0.00018 -0.00035 -0.00350
Cl24 -0.00068 -0.00018 0.00033
Cl25 0.00053 0.00089 -0.00004
Cl26 -0.00081 -0.00291 -0.00108
Cl27 -0.00021 0.00003 -0.00015
Cl28 -0.00711 -0.01074 -0.00892
Cl29 0.00022 -0.00090 -0.00166
Cl30 0.00057 0.00178 -0.00020
Cl31 -0.00087 -0.00088 0.00137
Cl32 -0.00028 0.00149 -0.00010
Cl33 0.00132 -0.00597 0.00023
Zn1 -0.00004 -0.00097 -0.00084
Zn2 -0.00038 0.00062 -0.00006
Zn3 -0.00047 0.00126 -0.00127
Dy1 -0.00516 -0.01388 0.00858
Dy2 -0.00006 -0.00019 -0.00093
Dy3 -0.00275 0.00042 0.00339
Bi1 0.00082 -0.00111 -0.00118
Bi2 -0.00072 0.00262 0.00156
Bi3 -0.00547 -0.00289 0.00288
Bi4 0.00027 0.00568 0.00197
Bi5 -0.00009 0.00128 -0.00070
Bi6 -0.00299 -0.01019 -0.00418

Cl11 moved by 0.00147 0.00360 0.01449; energy -144221.319174
Cl1 0.00067 -0.00415 0.00249
Cl2 0.00031 -0.00086 0.00046
Cl3 -0.00051 -0.00107 0.00018
Cl4 -0.00022 -0.00243 0.00069
Cl5 -0.00105 -0.00126 0.00226
Cl6 0.00457 -0.00396 -0.00557
Cl7 0.00001 0.00042 0.00032
Cl8 -0.00008 0.00040 0.00208
Cl9 0.00023 -0.00011 0.00147
Cl10 0.00623 -0.00932 0.00563
Cl11 -0.00628 -0.01495 -0.07849
Cl12 -0.00008 -0.00075 0.00189
Cl13 -0.00072 -0.00052 0.00093
Cl14 0.00066 -0.00340 -0.00209
Cl15 -0.00526 0.00903 0.00044
Cl16 -0.00009 -0.00034 0.00242
Cl17 -0.00018 0.00183 -0.00444
Cl18 -0.00344 -0.00128 0.02149
Cl19 0.00047 0.00134 0.00362
Cl20 0.00056 -0.00093 0.00087
Cl21 0.00009 -0.00022 -0.00163
Cl22 0.00048 0.00054 -0.00249
Cl23 -0.00182 0.00470 0.00302
Cl24 -0.00072 0.00093 0.00096
Cl25 -0.00003 0.00034 0.00154
Cl26 -0.00134 -0.00121 -0.00156
Cl27 -0.00014 0.00083 0.00058
Cl28 0.00394 0.00895 -0.00031
Cl29 0.00016 0.00179 0.00123
Cl30 0.00039 0.00186 0.00169
Cl31 -0.00079 -0.00080 0.00234
Cl32 -0.00111 0.00559 0.00360
Cl33 0.00011 0.00224 -0.00361
Zn1 -0.00007 -0.00020 -0.00418
Zn2 0.00042 0.00034 -0.00339
Zn3 -0.00096 0.00119 -0.00430
Dy1 -0.00056 0.00385 0.01222
Dy2 0.00106 0.00196 -0.00602
Dy3 -0.00032 -0.00549 0.00573
Bi1 0.00094 -0.00078 -0.00407
Bi2 0.00087 0.00725 0.00450
Bi3 0.00076 0.00091 0.01791
Bi4 -0.00054 -0.00784 0.00733
Bi5 0.00057 -0.00080 -0.00564
Bi6 0.00281 0.00640 0.01788

Cl11 moved by -0.00147 -0.00360 -0.01449; energy -144221.319214
Cl1 -0.00056 0.00276 -0.00276
Cl2 -0.00010 0.00101 -0.00090
Cl3 0.00001 0.00012 -0.00143
Cl4 0.00073 0.00009 -0.00036
Cl5 -0.00127 0.00010 -0.00030
Cl6 -0.00310 0.00321 0.00187
Cl7 -0.00148 0.00236 -0.00029
Cl8 0.00036 0.00138 -0.00015
Cl9 -0.00060 0.00089 -0.00254
Cl10 -0.00650 0.00867 -0.00514
Cl11 0.00615 0.01362 0.07536
Cl12 0.00098 -0.00066 -0.00073
Cl13 -0.00072 -0.00178 -0.00081
Cl14 0.00069 -0.00144 -0.00047
Cl15 0.00596 -0.00848 -0.00013
Cl16 0.00050 -0.00127 -0.00186
Cl17 0.00037 -0.00036 0.00223
Cl18 0.00472 -0.00079 -0.02453
Cl19 0.00056 0.00029 -0.00066
Cl20 -0.00050 -0.00178 -0.00179
Cl21 -0.00026 0.00058 -0.00061
Cl22 -0.00075 -0.00113 0.00176
Cl23 0.00139 -0.00453 -0.00523
Cl24 -0.00076 -0.00022 -0.00005
Cl25 0.00102 0.00118 -0.00145
Cl26 0.00023 0.00346 0.00080
Cl27 -0.00034 0.00028 -0.00044
Cl28 -0.00440 -0.00824 -0.00126
Cl29 0.00039 -0.00082 -0.00162
Cl30 0.00060 0.00216 -0.00179
Cl31 -0.00093 -0.00094 0.00050
Cl32 0.00046 -0.00291 -0.00277
Cl33 -0.00006 -0.00108 0.00357
Zn1 -0.00009 -0.00183 0.00225
Zn2 -0.00090 0.00103 0.00250
Zn3 -0.00010 0.00135 0.00123
Dy1 0.00204 -0.00042 -0.01204
Dy2 -0.00192 0.00047 0.00452
Dy3 -0.00220 0.00187 -0.00321
Bi1 0.00155 -0.00301 0.00327
Bi2 0.00059 -0.00553 0.00028
Bi3 -0.00255 0.00326 -0.01395
Bi4 0.00209 0.00064 -0.00247
Bi5 -0.00027 0.00218 0.00117
Bi6 -0.00103 -0.00573 -0.00958

Cl12 moved by 0.01500 0.00000 0.00000; energy -144221.318856
Cl1 0.00007 -0.00086 -0.00019
Cl2 0.00009 -0.00002 -0.00022
Cl3 -0.00047 -0.00144 0.00022
Cl4 0.00028 -0.00120 -0.00001
Cl5 -0.00115 -0.00068 0.00061
Cl6 0.00087 -0.00063 -0.00237
Cl7 -0.00079 0.00136 -0.00034
Cl8 0.00033 0.00075 0.00090
Cl9 -0.00038 0.00039 -0.00023
Cl10 -0.00012 -0.00047 0.00020
Cl11 0.00075 -0.00061 -0.00171
Cl12 -0.12461 0.03000 0.02505
Cl13 -0.00066 -0.00114 -0.00006
Cl14 0.00051 -0.00220 -0.00090
Cl15 0.00041 0.00031 0.00003
Cl16 0.00024 -0.00076 -0.00048
Cl17 0.00001 0.00089 -0.00156
Cl18 0.00062 -0.00109 -0.00160
Cl19 0.00144 0.00111 -0.00189
Cl20 0.02889 -0.00097 0.00438
Cl21 0.00090 0.00231 -0.00245
Cl22 -0.00008 -0.00029 -0.00062
Cl23 0.00038 -0.00068 -0.00241
Cl24 -0.00079 0.00050 0.00030
Cl25 0.00238 -0.00732 0.00163
Cl26 -0.00054 0.00117 -0.00052
Cl27 -0.00041 0.00071 -0.00031
Cl28 -0.00036 0.00030 -0.00129
Cl29 0.00034 0.00049 -0.00085
Cl30 0.00039 0.00212 0.00021
Cl31 -0.00019 0.00433 -0.00174
Cl32 0.01212 0.00012 -0.00012
Cl33 0.00001 0.00072 -0.00041
Zn1 0.00291 -0.00132 -0.00338
Zn2 0.06381 -0.03782 0.00158
Zn3 0.01215 0.01223 -0.02626
Dy1 0.00071 0.00154 0.00114
Dy2 -0.00121 0.00191 0.00030
Dy3 -0.00139 -0.00264 0.00321
Bi1 0.00115 -0.00179 -0.00018
Bi2 0.00135 0.00068 0.00163
Bi3 -0.00119 0.00245 0.00331
Bi4 0.00084 -0.00374 0.00348
Bi5 0.00027 -0.00015 -0.00076
Bi6 0.00013 0.00145 0.00465

Cl12 moved by -0.01500 0.00000 0.00000; energy -144221.318865
Cl1 0.00004 -0.00047 -0.00013
Cl2 0.00012 0.00016 -0.00021
Cl3 -0.00003 0.00049 -0.00147
Cl4 0.00026 -0.00116 0.00031
Cl5 -0.00115 -0.00048 0.00129
Cl6 0.00062 -0.00012 -0.00123
Cl7 -0.00069 0.00145 0.00035
Cl8 -0.00004 0.00103 0.00103
Cl9 0.00000 0.00040 -0.00088
Cl10 -0.00032 0.00005 0.00017
Cl11 0.00061 -0.00045 -0.00064
Cl12 0.12105 -0.02772 -0.02574
Cl13 -0.00078 -0.00115 0.00016
Cl14 0.00084 -0.00263 -0.00162
Cl15 0.00029 0.00032 0.00030
Cl16 0.00017 -0.00086 0.00101
Cl17 0.00018 0.00057 -0.00062
Cl18 0.00057 -0.00105 -0.00061
Cl19 -0.00039 0.00050 0.00473
Cl20 -0.02880 -0.00169 -0.00500
Cl21 -0.00104 -0.00189 0.00019
Cl22 -0.00018 -0.00034 -0.00010
Cl23 -0.00076 0.00072 0.00004
Cl24 -0.00069 0.00021 0.00061
Cl25 -0.00138 0.00881 -0.00155
Cl26 -0.00056 0.00110 -0.00024
Cl27 -0.00008 0.00041 0.00043
Cl28 -0.00019 0.00030 -0.00024
Cl29 0.00022 0.00047 0.00042
Cl30 0.00061 0.00191 -0.00034
Cl31 -0.00151 -0.00610 0.00458
Cl32 -0.01279 0.00233 0.00062
Cl33 0.00003 0.00049 0.00039
Zn1 -0.00308 -0.00074 0.00150
Zn2 -0.05954 0.03609 -0.00204
Zn3 -0.01357 -0.01015 0.02466
Dy1 0.00067 0.00152 -0.00073
Dy2 0.00035 0.00055 -0.00176
Dy3 -0.00113 -0.00099 -0.00075
Bi1 0.00135 -0.00201 -0.00056
Bi2 0.00010 0.00093 0.00308
Bi3 -0.00107 0.00210 0.00088
Bi4 0.00070 -0.00348 0.00139
Bi5 0.00002 0.00151 -0.00363
Bi6 0.00098 -0.00094 0.00198

Cl12 moved by 0.00338 0.01462 0.00000; energy -144221.319458
Cl1 -0.00018 -0.00040 -0.00012
Cl2 0.00013 0.00030 -0.00028
Cl3 -0.00068 0.00151 -0.00086
Cl4 0.00028 -0.00116 0.00006
Cl5 -0.00120 -0.00051 0.00074
Cl6 0.00082 -0.00045 -0.00204
Cl7 -0.00078 0.00136 -0.00028
Cl8 0.00001 0.00103 0.00094
Cl9 -0.00031 0.00103 -0.00105
Cl10 -0.00007 0.00021 0.00070
Cl11 0.00070 -0.00055 -0.00134
Cl12 0.00103 -0.04404 0.03962
Cl13 -0.00075 -0.00136 0.00002
Cl14 0.00042 -0.00100 -0.00294
Cl15 0.00037 0.00033 0.00007
Cl16 0.00019 -0.00093 0.00001
Cl17 0.00004 0.00085 -0.00163
Cl18 0.00060 -0.00108 -0.00135
Cl19 0.00132 -0.00048 0.00100
Cl20 0.00353 -0.00294 0.00076
Cl21 0.00127 0.00263 -0.00295
Cl22 -0.00008 -0.00021 -0.00061
Cl23 -0.00039 -0.00029 -0.00008
Cl24 -0.00096 0.00041 0.00017
Cl25 -0.00292 0.00929 -0.00009
Cl26 -0.00054 0.00113 -0.00048
Cl27 -0.00025 0.00061 -0.00034
Cl28 -0.00024 0.00010 -0.00104
Cl29 0.00031 0.00049 -0.00067
Cl30 0.00052 0.00227 -0.00093
Cl31 0.00168 0.00562 -0.00295
Cl32 0.00289 0.00009 0.00080
Cl33 0.00003 0.00060 -0.00035
Zn1 0.00061 -0.00320 0.00047
Zn2 -0.02382 0.01494 -0.00569
Zn3 0.01558 0.01570 -0.03236
Dy1 0.00069 0.00160 0.00077
Dy2 -0.00055 0.00139 -0.00062
Dy3 -0.00218 -0.00164 0.00394
Bi1 0.00160 -0.00292 0.00036
Bi2 0.00115 -0.00141 0.00245
Bi3 -0.00115 0.00225 0.00271
Bi4 0.00083 -0.00365 0.00346
Bi5 0.00009 0.00128 -0.00093
Bi6 0.00036 0.00123 0.00292

Cl12 moved by -0.00338 -0.01462 0.00000; energy -144221.319478
Cl1 0.00029 -0.00092 -0.00020
Cl2 0.00008 -0.00017 -0.00016
Cl3 0.00016 -0.00238 -0.00041
Cl4 0.00026 -0.00119 0.00024
Cl5 -0.00111 -0.00065 0.00116
Cl6 0.00067 -0.00029 -0.00156
Cl7 -0.00070 0.00144 0.00029
Cl8 0.00027 0.00074 0.00099
Cl9 -0.00007 -0.00024 -0.00005
Cl10 -0.00036 -0.00062 -0.00034
Cl11 0.00066 -0.00050 -0.00100
Cl12 0.00012 0.04194 -0.03913
Cl13 -0.00070 -0.00092 0.00008
Cl14 0.00093 -0.00380 0.00037
Cl15 0.00032 0.00030 0.00025
Cl16 0.00021 -0.00068 0.00052
Cl17 0.00016 0.00061 -0.00055
Cl18 0.00060 -0.00105 -0.00085
Cl19 -0.00029 0.00210 0.00186
Cl20 -0.00351 0.00020 -0.00174
Cl21 -0.00138 -0.00220 0.00065
Cl22 -0.00018 -0.00041 -0.00012
Cl23 0.00003 0.00034 -0.00230
Cl24 -0.00052 0.00029 0.00074
Cl25 0.00398 -0.00789 0.00016
Cl26 -0.00056 0.00114 -0.00028
Cl27 -0.00024 0.00051 0.00046
Cl28 -0.00030 0.00050 -0.00048
Cl29 0.00024 0.00047 0.00024
Cl30 0.00047 0.00175 0.00081
Cl31 -0.00346 -0.00750 0.00586
Cl32 -0.00357 0.00250 0.00000
Cl33 0.00002 0.00061 0.00033
Zn1 -0.00078 0.00116 -0.00236
Zn2 0.02344 -0.01313 0.00484
Zn3 -0.01694 -0.01280 0.03006
Dy1 0.00068 0.00147 -0.00036
Dy2 -0.00030 0.00107 -0.00083
Dy3 -0.00037 -0.00194 -0.00148
Bi1 0.00090 -0.00086 -0.00110
Bi2 0.00029 0.00299 0.00227
Bi3 -0.00111 0.00230 0.00147
Bi4 0.00071 -0.00356 0.00140
Bi5 0.00021 0.00008 -0.00347
Bi6 0.00075 -0.00079 0.00369

Cl12 moved by 0.00147 0.00360 0.01449; energy -144221.319265
Cl1 0.00021 -0.00064 -0.00012
Cl2 0.00009 0.00048 -0.00018
Cl3 -0.00011 -0.00035 -0.00123
Cl4 0.00024 -0.00116 0.00053
Cl5 -0.00114 -0.00022 0.00172
Cl6 0.00052 0.00015 -0.00043
Cl7 -0.00066 0.00156 0.00082
Cl8 -0.00005 0.00151 0.00099
Cl9 -0.00017 0.00035 -0.00106
Cl10 -0.00035 -0.00022 0.00000
Cl11 0.00045 -0.00032 0.00004
Cl12 0.02108 0.02385 -0.08002
Cl13 -0.00077 -0.00157 0.00061
Cl14 0.00137 -0.00438 0.00146
Cl15 0.00019 0.00028 0.00050
Cl16 0.00012 -0.00113 0.00236
Cl17 0.00019 0.00031 0.00015
Cl18 0.00054 -0.00101 0.00015
Cl19 -0.00008 0.00120 0.01768
Cl20 0.00205 -0.00189 0.00278
Cl21 -0.00079 -0.00177 -0.00018
Cl22 -0.00027 -0.00048 0.00034
Cl23 -0.00192 0.00299 0.00357
Cl24 -0.00084 0.00004 0.00051
Cl25 0.00032 0.00340 -0.00251
Cl26 -0.00058 0.00110 -0.00006
Cl27 0.00014 0.00015 0.00101
Cl28 -0.00035 0.00036 0.00012
Cl29 0.00016 0.00040 0.00133
Cl30 0.00047 0.00175 -0.00031
Cl31 -0.00191 -0.00422 0.00247
Cl32 -0.00073 0.00290 0.00478
Cl33 -0.00001 0.00038 0.00102
Zn1 -0.00180 -0.00046 0.00118
Zn2 0.00866 -0.00588 0.00569
Zn3 -0.02963 -0.01765 0.04657
Dy1 0.00071 0.00141 -0.00195
Dy2 0.00155 -0.00117 -0.00399
Dy3 -0.00031 0.00000 -0.00320
Bi1 0.00154 -0.00240 -0.00072
Bi2 0.00011 0.00216 0.00235
Bi3 -0.00094 0.00204 -0.00097
Bi4 0.00063 -0.00327 -0.00026
Bi5 0.00011 0.00363 -0.00510
Bi6 0.00194 -0.00218 0.00155

Cl12 moved by -0.00147 -0.00360 -0.01449; energy -144221.319258
Cl1 -0.00010 -0.00068 -0.00020
Cl2 0.00012 -0.00034 -0.00026
Cl3 -0.00039 -0.00059 -0.00001
Cl4 0.00030 -0.00119 -0.00024
Cl5 -0.00117 -0.00094 0.00017
Cl6 0.00097 -0.00090 -0.00317
Cl7 -0.00083 0.00125 -0.00081
Cl8 0.00033 0.00026 0.00093
Cl9 -0.00021 0.00044 -0.00004
Cl10 -0.00008 -0.00020 0.00037
Cl11 0.00091 -0.00074 -0.00239
Cl12 -0.01775 -0.02421 0.07937
Cl13 -0.00069 -0.00072 -0.00051
Cl14 -0.00006 -0.00036 -0.00410
Cl15 0.00050 0.00034 -0.00017
Cl16 0.00028 -0.00049 -0.00181
Cl17 0.00000 0.00115 -0.00233
Cl18 0.00066 -0.00113 -0.00236
Cl19 0.00113 0.00043 -0.01438
Cl20 -0.00196 -0.00084 -0.00371
Cl21 0.00064 0.00216 -0.00204
Cl22 0.00001 -0.00015 -0.00107
Cl23 0.00162 -0.00306 -0.00612
Cl24 -0.00064 0.00066 0.00040
Cl25 0.00064 -0.00181 0.00259
Cl26 -0.00052 0.00116 -0.00071
Cl27 -0.00063 0.00096 -0.00089
Cl28 -0.00018 0.00025 -0.00164
Cl29 0.00039 0.00056 -0.00176
Cl30 0.00052 0.00227 0.00018
Cl31 0.00016 0.00251 0.00035
Cl32 0.00002 -0.00034 -0.00402
Cl33 0.00005 0.00083 -0.00104
Zn1 0.00165 -0.00160 -0.00307
Zn2 -0.00965 0.00747 -0.00677
Zn3 0.02670 0.01892 -0.04774
Dy1 0.00066 0.00166 0.00237
Dy2 -0.00236 0.00360 0.00253
Dy3 -0.00224 -0.00363 0.00569
Bi1 0.00095 -0.00140 0.00001
Bi2 0.00133 -0.00059 0.00235
Bi3 -0.00132 0.00251 0.00516
Bi4 0.00091 -0.00395 0.00513
Bi5 0.00020 -0.00223 0.00071
Bi6 -0.00086 0.00267 0.00505

Cl13 moved by 0.01500 0.00000 0.00000; energy -144221.319143
Cl1 0.00008 -0.00067 -0.00011
Cl2 -0.00093 -0.00416 -0.00021
Cl3 -0.00028 -0.00048 -0.00052
Cl4 0.00016 -0.00124 0.00016
Cl5 -0.00114 0.00144 0.00272
Cl6 0.00069 -0.00030 -0.00164
Cl7 -0.00077 0.00111 0.00005
Cl8 0.00017 0.00124 0.00007
Cl9 -0.00024 0.00084 -0.00094
Cl10 -0.00017 -0.00016 0.00030
Cl11 0.00062 -0.00051 -0.00117
Cl12 0.00052 -0.00074 0.00054
Cl13 -0.08479 -0.02400 -0.00828
Cl14 0.00067 -0.00236 -0.00119
Cl15 0.00017 0.00059 0.00047
Cl16 0.00737 0.00021 0.00113
Cl17 0.00013 0.00068 -0.00067
Cl18 -0.00047 -0.00246 -0.00236
Cl19 0.01164 0.00442 -0.00527
Cl20 0.00038 -0.00136 0.00142
Cl21 -0.00003 0.00015 -0.00096
Cl22 -0.00023 0.00003 -0.00018
Cl23 -0.00019 -0.00001 -0.00109
Cl24 -0.00264 -0.00059 -0.00021
Cl25 0.00048 0.00089 0.00012
Cl26 -0.00076 0.00057 0.00034
Cl27 0.00842 -0.00574 0.00606
Cl28 -0.00029 0.00020 -0.00051
Cl29 0.00020 -0.00019 0.00138
Cl30 0.00444 0.00310 -0.00058
Cl31 -0.00108 -0.00088 0.00111
Cl32 -0.00033 0.00135 0.00093
Cl33 0.00004 0.00039 0.00022
Zn1 0.00014 -0.00124 -0.00109
Zn2 -0.00080 0.00019 -0.00130
Zn3 0.00162 0.00157 -0.00158
Dy1 0.00116 0.00314 -0.00008
Dy2 0.02565 0.03516 0.00378
Dy3 -0.00131 -0.00159 0.00057
Bi1 0.00331 0.00057 0.00171
Bi2 0.00067 0.00074 0.00202
Bi3 -0.00052 0.00143 0.00219
Bi4 0.00179 -0.00374 0.00030
Bi5 0.02581 -0.00773 -0.00052
Bi6 0.00061 0.00015 0.00287

Cl13 moved by -0.01500 0.00000 0.00000; energy -144221.319176
Cl1 0.00003 -0.00065 -0.00020
Cl2 0.00117 0.00429 -0.00023
Cl3 -0.00022 -0.00046 -0.00074
Cl4 0.00037 -0.00112 0.00014
Cl5 -0.00115 -0.00265 -0.00083
Cl6 0.00080 -0.00044 -0.00196
Cl7 -0.00071 0.00168 -0.00003
Cl8 0.00012 0.00049 0.00188
Cl9 -0.00015 -0.00007 -0.00017
Cl10 -0.00027 -0.00026 0.00006
Cl11 0.00074 -0.00054 -0.00117
Cl12 0.00039 -0.00067 0.00062
Cl13 0.08111 0.02167 0.00804
Cl14 0.00068 -0.00245 -0.00135
Cl15 0.00052 0.00004 -0.00014
Cl16 -0.00699 -0.00172 -0.00046
Cl17 0.00007 0.00078 -0.00150
Cl18 0.00165 0.00027 0.00008
Cl19 -0.01040 -0.00263 0.00797
Cl20 -0.00031 -0.00136 -0.00232
Cl21 -0.00013 0.00021 -0.00127
Cl22 -0.00003 -0.00065 -0.00054
Cl23 -0.00017 0.00005 -0.00129
Cl24 0.00112 0.00128 0.00112
Cl25 0.00050 0.00064 -0.00005
Cl26 -0.00034 0.00169 -0.00110
Cl27 -0.00880 0.00671 -0.00580
Cl28 -0.00026 0.00041 -0.00101
Cl29 0.00031 0.00117 -0.00182
Cl30 -0.00347 0.00082 0.00039
Cl31 -0.00066 -0.00086 0.00172
Cl32 -0.00031 0.00122 -0.00015
Cl33 0.00001 0.00081 -0.00023
Zn1 -0.00028 -0.00080 -0.00077
Zn2 0.00030 0.00118 0.00043
Zn3 -0.00265 0.00099 -0.00151
Dy1 0.00021 -0.00005 0.00050
Dy2 -0.02632 -0.03156 -0.00507
Dy3 -0.00121 -0.00202 0.00184
Bi1 -0.00082 -0.00429 -0.00244
Bi2 0.00076 0.00087 0.00269
Bi3 -0.00173 0.00312 0.00198
Bi4 -0.00023 -0.00348 0.00452
Bi5 -0.02374 0.00802 -0.00357
Bi6 0.00049 0.00031 0.00374

Cl13 moved by 0.00338 0.01462 0.00000; energy -144221.319123
Cl1 0.00003 -0.00072 -0.00015
Cl2 -0.00161 0.00889 -0.00080
Cl3 -0.00013 -0.00043 -0.00086
Cl4 0.00038 -0.00183 0.00039
Cl5 -0.00196 0.00785 0.00667
Cl6 0.00080 -0.00050 -0.00179
Cl7 -0.00112 0.00294 0.00021
Cl8 -0.00085 0.00589 -0.00190
Cl9 -0.00010 0.00202 -0.00075
Cl10 -0.00012 -0.00023 0.00033
Cl11 0.00099 -0.00088 -0.00047
Cl12 0.00047 -0.00093 0.00020
Cl13 -0.04286 -0.07955 -0.00767
Cl14 0.00067 -0.00238 -0.00135
Cl15 0.00077 -0.00043 0.00004
Cl16 0.00507 -0.00657 0.00218
Cl17 -0.00010 0.00084 -0.00180
Cl18 0.00102 0.00232 0.00720
Cl19 0.00834 -0.00059 -0.00397
Cl20 -0.00027 -0.00226 -0.00221
Cl21 -0.00010 0.00020 -0.00128
Cl22 -0.00013 -0.00111 -0.00096
Cl23 -0.00017 0.00006 -0.00123
Cl24 -0.00283 0.00269 0.00089
Cl25 0.00023 0.00033 0.00060
Cl26 -0.00090 0.00303 -0.00045
Cl27 -0.00459 0.00941 -0.00647
Cl28 -0.00027 0.00044 -0.00069
Cl29 -0.00314 0.00216 -0.00582
Cl30 0.00281 0.00912 0.00416
Cl31 -0.00146 -0.00119 0.00263
Cl32 -0.00033 0.00120 0.00013
Cl33 -0.00008 0.00139 -0.00014
Zn1 -0.00064 -0.00214 -0.00274
Zn2 -0.00009 0.00183 0.00007
Zn3 0.00046 0.00390 -0.00049
Dy1 0.00088 -0.00099 -0.00271
Dy2 0.03013 0.04918 0.00262
Dy3 -0.00124 -0.00218 0.00168
Bi1 0.00375 -0.01504 -0.00040
Bi2 0.00063 0.00073 0.00282
Bi3 -0.00180 0.00644 0.00150
Bi4 0.00145 -0.00579 0.00668
Bi5 0.00770 0.00241 0.00329
Bi6 0.00033 0.00043 0.00283

Cl13 moved by -0.00338 -0.01462 0.00000; energy -144221.319182
Cl1 0.00009 -0.00061 -0.00017
Cl2 0.00177 -0.00859 0.00036
Cl3 -0.00037 -0.00052 -0.00039
Cl4 0.00016 -0.00053 -0.00009
Cl5 -0.00037 -0.00886 -0.00465
Cl6 0.00069 -0.00025 -0.00181
Cl7 -0.00036 -0.00012 -0.00019
Cl8 0.00112 -0.00406 0.00377
Cl9 -0.00029 -0.00123 -0.00036
Cl10 -0.00031 -0.00019 0.00003
Cl11 0.00038 -0.00018 -0.00186
Cl12 0.00044 -0.00047 0.00096
Cl13 0.03908 0.07368 0.00709
Cl14 0.00067 -0.00244 -0.00119
Cl15 -0.00007 0.00105 0.00028
Cl16 -0.00461 0.00489 -0.00161
Cl17 0.00029 0.00062 -0.00037
Cl18 0.00018 -0.00444 -0.00930
Cl19 -0.00724 0.00215 0.00686
Cl20 0.00033 -0.00047 0.00129
Cl21 -0.00007 0.00016 -0.00094
Cl22 -0.00013 0.00048 0.00024
Cl23 -0.00019 -0.00001 -0.00115
Cl24 0.00142 -0.00199 0.00004
Cl25 0.00075 0.00120 -0.00052
Cl26 -0.00020 -0.00075 -0.00031
Cl27 0.00396 -0.00828 0.00657
Cl28 -0.00027 0.00017 -0.00083
Cl29 0.00371 -0.00119 0.00543
Cl30 -0.00196 -0.00518 -0.00437
Cl31 -0.00027 -0.00055 0.00019
Cl32 -0.00031 0.00137 0.00066
Cl33 0.00012 -0.00017 0.00013
Zn1 0.00048 0.00007 0.00086
Zn2 -0.00041 -0.00046 -0.00094
Zn3 -0.00149 -0.00135 -0.00259
Dy1 0.00050 0.00405 0.00307
Dy2 -0.02867 -0.04299 -0.00351
Dy3 -0.00128 -0.00143 0.00072
Bi1 -0.00124 0.01113 -0.00034
Bi2 0.00081 0.00088 0.00190
Bi3 -0.00047 -0.00187 0.00269
Bi4 0.00008 -0.00145 -0.00180
Bi5 -0.00723 -0.00129 -0.00763
Bi6 0.00077 0.00003 0.00377

Cl13 moved by 0.00147 0.00360 0.01449; energy -144221.319486
Cl1 0.00015 -0.00080 0.00002
Cl2 -0.00057 0.00134 -0.00078
Cl3 -0.00035 -0.00052 -0.00030
Cl4 0.00041 -0.00125 0.00030
Cl5 -0.00146 0.00088 0.00163
Cl6 0.00072 -0.00019 -0.00102
Cl7 -0.00091 0.00184 -0.00026
Cl8 -0.00008 0.00268 -0.00120
Cl9 -0.00028 0.00125 -0.00107
Cl10 0.00002 -0.00026 0.00067
Cl11 0.00082 -0.00063 -0.00013
Cl12 0.00035 -0.00077 0.00106
Cl13 -0.02226 -0.02671 -0.03163
Cl14 0.00066 -0.00233 -0.00107
Cl15 0.00054 0.00005 0.00010
Cl16 0.00425 -0.00145 0.00145
Cl17 0.00013 0.00062 -0.00053
Cl18 0.00174 0.00635 0.00788
Cl19 -0.00475 -0.00228 0.00196
Cl20 0.00105 -0.00209 0.00424
Cl21 0.00002 0.00009 -0.00081
Cl22 -0.00018 -0.00056 -0.00004
Cl23 -0.00026 0.00013 -0.00092
Cl24 -0.00178 0.00037 0.00029
Cl25 0.00033 0.00090 0.00040
Cl26 -0.00033 0.00158 -0.00042
Cl27 -0.00116 0.00153 -0.00108
Cl28 -0.00028 0.00032 -0.00017
Cl29 0.00417 -0.00333 0.00304
Cl30 0.00335 0.00554 0.00082
Cl31 -0.00207 0.00042 0.00295
Cl32 -0.00037 0.00145 0.00144
Cl33 -0.00008 0.00068 0.00038
Zn1 0.00063 -0.00202 -0.00123
Zn2 -0.00060 -0.00011 -0.00192
Zn3 0.00087 0.00170 -0.00356
Dy1 0.00029 -0.00045 -0.00103
Dy2 0.01200 0.02134 0.00829
Dy3 -0.00129 -0.00162 -0.00006
Bi1 0.00230 -0.00491 0.00119
Bi2 0.00059 0.00089 0.00154
Bi3 -0.00189 0.00320 0.00020
Bi4 -0.00009 -0.00324 0.00226
Bi5 0.00517 0.00041 0.00563
Bi6 0.00047 -0.00006 0.00150

Cl13 moved by -0.00147 -0.00360 -0.01449; energy -144221.319494
Cl1 -0.00003 -0.00053 -0.00034
Cl2 0.00079 -0.00123 0.00034
Cl3 -0.00015 -0.00042 -0.00095
Cl4 0.00012 -0.00111 0.00000
Cl5 -0.00084 -0.00209 0.00025
Cl6 0.00077 -0.00056 -0.00259
Cl7 -0.00058 0.00097 0.00027
Cl8 0.00036 -0.00089 0.00311
Cl9 -0.00010 -0.00048 -0.00002
Cl10 -0.00046 -0.00017 -0.00031
Cl11 0.00054 -0.00043 -0.00221
Cl12 0.00055 -0.00064 0.00010
Cl13 0.02075 0.02394 0.03188
Cl14 0.00069 -0.00250 -0.00147
Cl15 0.00016 0.00058 0.00022
Cl16 -0.00376 -0.00015 -0.00087
Cl17 0.00007 0.00084 -0.00165
Cl18 -0.00052 -0.00823 -0.00981
Cl19 0.00579 0.00393 0.00103
Cl20 -0.00103 -0.00057 -0.00533
Cl21 -0.00019 0.00027 -0.00142
Cl22 -0.00008 -0.00007 -0.00068
Cl23 -0.00010 -0.00008 -0.00145
Cl24 0.00032 0.00034 0.00062
Cl25 0.00066 0.00063 -0.00033
Cl26 -0.00077 0.00069 -0.00035
Cl27 0.00062 -0.00036 0.00115
Cl28 -0.00026 0.00029 -0.00135
Cl29 -0.00356 0.00419 -0.00336
Cl30 -0.00245 -0.00160 -0.00095
Cl31 0.00038 -0.00221 -0.00018
Cl32 -0.00027 0.00112 -0.00067
Cl33 0.00013 0.00053 -0.00040
Zn1 -0.00081 -0.00001 -0.00067
Zn2 0.00010 0.00150 0.00107
Zn3 -0.00195 0.00083 0.00052
Dy1 0.00107 0.00350 0.00145
Dy2 -0.01268 -0.01853 -0.00994
Dy3 -0.00122 -0.00200 0.00248
Bi1 0.00019 0.00111 -0.00198
Bi2 0.00084 0.00073 0.00318
Bi3 -0.00037 0.00136 0.00399
Bi4 0.00161 -0.00398 0.00262
Bi5 -0.00497 0.00096 -0.01014
Bi6 0.00063 0.00053 0.00513

Cl14 moved by 0.01500 0.00000 0.00000; energy -144221.319107
Cl1 -0.00141 -0.00229 -0.00026
Cl2 0.00011 0.00007 -0.00026
Cl3 -0.00143 -0.00286 -0.00168
Cl4 0.00023 -0.00190 -0.00008
Cl5 -0.00116 -0.00059 0.00079
Cl6 0.00071 -0.00054 -0.00202
Cl7 -0.00071 0.00145 -0.00033
Cl8 0.00020 0.00089 0.00085
Cl9 -0.00020 0.00038 -0.00068
Cl10 0.00018 0.00150 0.00086
Cl11 0.00077 -0.00064 -0.00116
Cl12 0.00029 -0.00092 0.00138
Cl13 -0.00073 -0.00114 0.00003
Cl14 -0.09126 -0.01150 -0.00383
Cl15 0.00025 0.00055 0.00007
Cl16 0.00018 -0.00084 0.00025
Cl17 0.00622 0.00332 -0.00378
Cl18 0.00063 -0.00117 -0.00119
Cl19 0.00052 0.00081 0.00142
Cl20 -0.00004 -0.00134 -0.00045
Cl21 0.01224 0.00500 0.00325
Cl22 -0.00069 -0.00118 0.00067
Cl23 -0.00045 -0.00306 -0.00096
Cl24 -0.00073 0.00033 0.00043
Cl25 0.00056 0.00095 -0.00001
Cl26 -0.00059 0.00122 -0.00064
Cl27 -0.00026 0.00058 -0.00006
Cl28 0.00480 -0.00136 -0.00307
Cl29 0.00017 0.00050 -0.00017
Cl30 0.00050 0.00202 -0.00011
Cl31 -0.00084 -0.00086 0.00144
Cl32 0.00253 0.00199 0.00091
Cl33 0.00048 -0.00060 -0.00353
Zn1 -0.00016 -0.00092 -0.00092
Zn2 0.00000 0.00077 -0.00049
Zn3 -0.00055 0.00117 -0.00145
Dy1 0.00048 0.00189 0.00088
Dy2 -0.00045 0.00123 -0.00054
Dy3 0.04646 -0.01732 -0.00097
Bi1 0.00120 -0.00187 0.00001
Bi2 0.01947 0.02440 0.00945
Bi3 -0.00057 0.00372 0.00192
Bi4 0.00179 -0.00468 0.00318
Bi5 0.00022 0.00068 -0.00212
Bi6 0.00102 0.00216 0.00296

Cl14 moved by -0.01500 0.00000 0.00000; energy -144221.319104
Cl1 0.00152 0.00097 -0.00005
Cl2 0.00010 0.00006 -0.00018
Cl3 0.00095 0.00190 0.00038
Cl4 0.00031 -0.00047 0.00038
Cl5 -0.00115 -0.00058 0.00110
Cl6 0.00079 -0.00022 -0.00156
Cl7 -0.00077 0.00135 0.00033
Cl8 0.00009 0.00089 0.00107
Cl9 -0.00018 0.00041 -0.00043
Cl10 -0.00059 -0.00215 -0.00052
Cl11 0.00059 -0.00043 -0.00116
Cl12 0.00061 -0.00048 -0.00024
Cl13 -0.00072 -0.00115 0.00007
Cl14 0.08901 0.00771 0.00149
Cl15 0.00044 0.00008 0.00026
Cl16 0.00023 -0.00078 0.00029
Cl17 -0.00601 -0.00176 0.00145
Cl18 0.00057 -0.00097 -0.00101
Cl19 0.00051 0.00082 0.00151
Cl20 0.00010 -0.00138 -0.00048
Cl21 -0.01232 -0.00441 -0.00524
Cl22 0.00041 0.00053 -0.00134
Cl23 0.00006 0.00308 -0.00141
Cl24 -0.00074 0.00036 0.00048
Cl25 0.00042 0.00056 0.00009
Cl26 -0.00051 0.00104 -0.00012
Cl27 -0.00023 0.00053 0.00018
Cl28 -0.00531 0.00178 0.00141
Cl29 0.00038 0.00046 -0.00026
Cl30 0.00050 0.00201 -0.00002
Cl31 -0.00088 -0.00089 0.00138
Cl32 -0.00321 0.00048 -0.00003
Cl33 -0.00046 0.00182 0.00350
Zn1 0.00000 -0.00112 -0.00096
Zn2 -0.00047 0.00061 -0.00041
Zn3 -0.00052 0.00138 -0.00159
Dy1 0.00091 0.00118 -0.00043
Dy2 -0.00039 0.00122 -0.00092
Dy3 -0.04539 0.01217 0.00294
Bi1 0.00129 -0.00192 -0.00073
Bi2 -0.01810 -0.02215 -0.00446
Bi3 -0.00168 0.00085 0.00224
Bi4 -0.00023 -0.00254 0.00172
Bi5 0.00008 0.00070 -0.00228
Bi6 0.00003 -0.00155 0.00356

Cl14 moved by 0.00338 0.01462 0.00000; energy -144221.319199
Cl1 -0.00058 0.00111 -0.00131
Cl2 0.00009 -0.00005 -0.00006
Cl3 -0.00259 -0.00076 0.00455
Cl4 0.00005 -0.00030 0.00015
Cl5 -0.00113 -0.00063 0.00157
Cl6 -0.00023 0.00088 -0.00284
Cl7 -0.00066 0.00121 0.00096
Cl8 0.00000 0.00079 0.00137
Cl9 0.00002 0.00045 0.00031
Cl10 -0.00161 0.02104 0.00183
Cl11 0.00033 0.00046 -0.00239
Cl12 0.00063 0.00060 -0.00162
Cl13 -0.00068 -0.00112 0.00013
Cl14 -0.02958 -0.07114 -0.01857
Cl15 0.00027 -0.00033 0.00018
Cl16 0.00026 -0.00072 0.00036
Cl17 0.00261 -0.00091 -0.00216
Cl18 0.00057 -0.00068 -0.00093
Cl19 0.00055 0.00083 0.00122
Cl20 -0.00008 -0.00137 -0.00081
Cl21 0.00513 -0.00585 -0.00125
Cl22 0.00039 0.00113 -0.00312
Cl23 -0.00521 0.00949 -0.00091
Cl24 -0.00075 0.00051 0.00064
Cl25 0.00085 0.00192 0.00000
Cl26 -0.00047 0.00074 -0.00032
Cl27 -0.00021 0.00051 0.00058
Cl28 0.00170 0.00734 0.00244
Cl29 0.00038 0.00027 -0.00006
Cl30 0.00051 0.00206 0.00040
Cl31 -0.00080 -0.00022 0.00169
Cl32 0.00123 0.00501 -0.00318
Cl33 -0.00307 0.00168 0.00529
Zn1 -0.00036 -0.00133 -0.00184
Zn2 -0.00016 -0.00057 0.00104
Zn3 -0.00125 0.00039 -0.00077
Dy1 0.00148 -0.00012 -0.00222
Dy2 -0.00045 0.00143 -0.00126
Dy3 0.00224 0.00171 0.00284
Bi1 0.00119 -0.00184 -0.00219
Bi2 0.02119 0.03593 0.00853
Bi3 -0.00105 0.00175 0.00325
Bi4 0.00097 -0.00041 0.00110
Bi5 0.00006 0.00045 -0.00290
Bi6 0.00823 -0.01135 0.01026

Cl14 moved by -0.00338 -0.01462 0.00000; energy -144221.319279
Cl1 0.00069 -0.00244 0.00098
Cl2 0.00012 0.00018 -0.00037
Cl3 0.00204 -0.00022 -0.00572
Cl4 0.00048 -0.00205 0.00015
Cl5 -0.00118 -0.00053 0.00034
Cl6 0.00172 -0.00164 -0.00080
Cl7 -0.00083 0.00160 -0.00094
Cl8 0.00028 0.00098 0.00056
Cl9 -0.00040 0.00033 -0.00140
Cl10 0.00118 -0.02107 -0.00141
Cl11 0.00103 -0.00152 0.00002
Cl12 0.00028 -0.00200 0.00279
Cl13 -0.00077 -0.00117 -0.00002
Cl14 0.02980 0.06364 0.01495
Cl15 0.00043 0.00094 0.00015
Cl16 0.00015 -0.00090 0.00018
Cl17 -0.00238 0.00235 0.00000
Cl18 0.00063 -0.00145 -0.00127
Cl19 0.00049 0.00080 0.00172
Cl20 0.00014 -0.00134 -0.00013
Cl21 -0.00525 0.00609 -0.00098
Cl22 -0.00066 -0.00175 0.00235
Cl23 0.00498 -0.00957 -0.00148
Cl24 -0.00072 0.00019 0.00028
Cl25 0.00013 -0.00039 0.00008
Cl26 -0.00063 0.00153 -0.00044
Cl27 -0.00028 0.00060 -0.00044
Cl28 -0.00238 -0.00676 -0.00402
Cl29 0.00018 0.00068 -0.00036
Cl30 0.00048 0.00196 -0.00051
Cl31 -0.00092 -0.00152 0.00114
Cl32 -0.00198 -0.00247 0.00399
Cl33 0.00311 -0.00043 -0.00529
Zn1 0.00020 -0.00071 -0.00008
Zn2 -0.00034 0.00192 -0.00191
Zn3 0.00018 0.00215 -0.00227
Dy1 -0.00010 0.00316 0.00262
Dy2 -0.00039 0.00102 -0.00022
Dy3 -0.00483 -0.00542 -0.00043
Bi1 0.00131 -0.00194 0.00143
Bi2 -0.01851 -0.03152 -0.00283
Bi3 -0.00121 0.00284 0.00095
Bi4 0.00057 -0.00679 0.00368
Bi5 0.00024 0.00092 -0.00152
Bi6 -0.00709 0.01175 -0.00353

Cl14 moved by 0.00147 0.00360 0.01449; energy -144221.319443
Cl1 -0.00092 0.00074 -0.00096
Cl2 0.00011 -0.00003 -0.00001
Cl3 0.00008 0.00378 0.00377
Cl4 -0.00004 -0.00125 0.00006
Cl5 -0.00110 -0.00061 0.00175
Cl6 0.00039 0.00009 -0.00311
Cl7 -0.00067 0.00141 0.00106
Cl8 -0.00006 0.00089 0.00147
Cl9 0.00004 0.00036 0.00040
Cl10 -0.00106 0.01020 0.00085
Cl11 0.00051 0.00004 -0.00234
Cl12 0.00084 -0.00214 0.00328
Cl13 -0.00063 -0.00123 0.00029
Cl14 -0.01317 -0.03584 -0.03466
Cl15 0.00030 -0.00028 0.00021
Cl16 0.00026 -0.00078 0.00075
Cl17 -0.00160 -0.00104 0.00045
Cl18 0.00064 -0.00084 -0.00070
Cl19 0.00051 0.00089 0.00223
Cl20 0.00009 -0.00138 -0.00051
Cl21 0.00682 -0.00007 -0.00037
Cl22 -0.00062 -0.00343 0.00231
Cl23 -0.00186 0.00354 -0.00166
Cl24 -0.00079 0.00058 0.00071
Cl25 0.00069 0.00106 0.00009
Cl26 -0.00071 0.00113 -0.00034
Cl27 -0.00018 0.00049 0.00087
Cl28 0.00190 0.00426 0.00046
Cl29 0.00024 0.00023 0.00061
Cl30 0.00046 0.00205 0.00061
Cl31 -0.00085 -0.00086 0.00178
Cl32 -0.00098 0.00200 -0.00163
Cl33 -0.00489 0.00432 0.00723
Zn1 -0.00031 -0.00108 -0.00187
Zn2 -0.00120 0.00056 0.00042
Zn3 -0.00025 0.00114 -0.00237
Dy1 0.00175 -0.00006 -0.00141
Dy2 -0.00032 0.00126 -0.00196
Dy3 -0.00016 -0.00049 0.00818
Bi1 0.00125 -0.00194 -0.00258
Bi2 0.01055 0.01502 0.01006
Bi3 -0.00052 0.00399 0.00262
Bi4 0.00133 -0.00180 -0.00055
Bi5 0.00017 0.00073 -0.00380
Bi6 0.00397 -0.00560 0.00827

Cl14 moved by -0.00147 -0.00360 -0.01449; energy -144221.319497
Cl1 0.00103 -0.00207 0.00064
Cl2 0.00010 0.00017 -0.00043
Cl3 -0.00056 -0.00456 -0.00488
Cl4 0.00058 -0.00110 0.00024
Cl5 -0.00121 -0.00055 0.00015
Cl6 0.00110 -0.00083 -0.00048
Cl7 -0.00081 0.00140 -0.00105
Cl8 0.00034 0.00089 0.00046
Cl9 -0.00042 0.00042 -0.00150
Cl10 0.00063 -0.01059 -0.00048
Cl11 0.00085 -0.00110 0.00001
Cl12 0.00008 0.00068 -0.00205
Cl13 -0.00081 -0.00106 -0.00018
Cl14 0.01431 0.03018 0.03213
Cl15 0.00040 0.00090 0.00011
Cl16 0.00014 -0.00084 -0.00021
Cl17 0.00178 0.00250 -0.00260
Cl18 0.00056 -0.00130 -0.00151
Cl19 0.00052 0.00074 0.00070
Cl20 -0.00003 -0.00133 -0.00044
Cl21 -0.00686 0.00045 -0.00183
Cl22 0.00036 0.00287 -0.00308
Cl23 0.00149 -0.00346 -0.00070
Cl24 -0.00069 0.00012 0.00020
Cl25 0.00030 0.00047 -0.00002
Cl26 -0.00039 0.00114 -0.00042
Cl27 -0.00030 0.00062 -0.00074
Cl28 -0.00254 -0.00370 -0.00198
Cl29 0.00032 0.00073 -0.00104
Cl30 0.00053 0.00197 -0.00073
Cl31 -0.00087 -0.00089 0.00105
Cl32 0.00034 0.00060 0.00239
Cl33 0.00510 -0.00324 -0.00745
Zn1 0.00014 -0.00096 -0.00002
Zn2 0.00071 0.00081 -0.00127
Zn3 -0.00081 0.00140 -0.00066
Dy1 -0.00040 0.00314 0.00181
Dy2 -0.00051 0.00119 0.00049
Dy3 -0.00259 -0.00307 -0.00582
Bi1 0.00125 -0.00185 0.00185
Bi2 -0.00887 -0.01270 -0.00534
Bi3 -0.00175 0.00055 0.00155
Bi4 0.00019 -0.00543 0.00540
Bi5 0.00013 0.00065 -0.00060
Bi6 -0.00286 0.00605 -0.00167

Cl15 moved by 0.01500 0.00000 0.00000; energy -144221.319072
Cl1 0.00004 -0.00022 -0.00047
Cl2 0.00000 -0.00039 0.00014
Cl3 -0.00023 -0.00043 -0.00071
Cl4 -0.00169 -0.00214 0.00061
Cl5 -0.00119 -0.00063 0.00118
Cl6 0.00171 -0.00202 -0.00500
Cl7 -0.00069 0.00208 0.00106
Cl8 0.00027 0.00070 0.00095
Cl9 -0.00027 0.00039 -0.00084
Cl10 -0.00040 0.00025 -0.00024
Cl11 0.00805 -0.00590 -0.00629
Cl12 0.00052 -0.00069 0.00041
Cl13 -0.00089 -0.00068 0.00015
Cl14 0.00058 -0.00247 -0.00129
Cl15 -0.09443 -0.00196 0.00783
Cl16 0.00071 -0.00205 0.00276
Cl17 -0.00089 -0.00129 0.00067
Cl18 0.00403 -0.00255 0.00152
Cl19 0.00053 0.00095 0.00134
Cl20 -0.00003 -0.00139 -0.00060
Cl21 -0.00019 0.00019 -0.00093
Cl22 0.00665 0.00260 -0.00156
Cl23 -0.00028 -0.00071 -0.00183
Cl24 -0.00082 0.00014 0.00044
Cl25 0.00057 0.00084 -0.00020
Cl26 -0.00248 -0.00116 -0.00022
Cl27 -0.00147 -0.00050 -0.00204
Cl28 -0.00026 -0.00002 -0.00084
Cl29 0.00451 0.00162 0.00080
Cl30 0.00045 0.00187 -0.00047
Cl31 -0.00088 -0.00085 0.00130
Cl32 -0.00028 0.00105 0.00016
Cl33 0.00001 0.00132 -0.00098
Zn1 -0.00002 -0.00107 -0.00051
Zn2 -0.00027 0.00071 -0.00009
Zn3 -0.00053 0.00121 -0.00122
Dy1 0.00237 0.00439 -0.00102
Dy2 0.00010 0.00082 -0.00159
Dy3 -0.00062 0.00036 0.00121
Bi1 0.00146 -0.00023 0.00005
Bi2 0.00107 0.00003 0.00225
Bi3 0.04979 -0.01514 -0.00061
Bi4 0.02207 0.02298 -0.00005
Bi5 0.00180 -0.00015 -0.00117
Bi6 0.00154 0.00015 0.00592

Cl15 moved by -0.01500 0.00000 0.00000; energy -144221.319044
Cl1 0.00008 -0.00111 0.00016
Cl2 0.00021 0.00054 -0.00058
Cl3 -0.00027 -0.00051 -0.00054
Cl4 0.00227 -0.00017 -0.00032
Cl5 -0.00112 -0.00052 0.00071
Cl6 -0.00018 0.00128 0.00144
Cl7 -0.00081 0.00082 -0.00101
Cl8 0.00001 0.00108 0.00098
Cl9 -0.00010 0.00039 -0.00026
Cl10 -0.00002 -0.00068 0.00061
Cl11 -0.00677 0.00503 0.00411
Cl12 0.00039 -0.00072 0.00075
Cl13 -0.00055 -0.00162 -0.00004
Cl14 0.00077 -0.00236 -0.00125
Cl15 0.09862 0.00144 -0.00802
Cl16 -0.00027 0.00043 -0.00222
Cl17 0.00110 0.00283 -0.00291
Cl18 -0.00283 0.00052 -0.00381
Cl19 0.00050 0.00068 0.00160
Cl20 0.00008 -0.00133 -0.00033
Cl21 0.00002 0.00016 -0.00131
Cl22 -0.00686 -0.00339 0.00097
Cl23 -0.00008 0.00078 -0.00055
Cl24 -0.00065 0.00056 0.00047
Cl25 0.00042 0.00068 0.00027
Cl26 0.00140 0.00338 -0.00054
Cl27 0.00101 0.00167 0.00225
Cl28 -0.00028 0.00065 -0.00067
Cl29 -0.00394 -0.00075 -0.00137
Cl30 0.00055 0.00215 0.00035
Cl31 -0.00084 -0.00090 0.00153
Cl32 -0.00037 0.00153 0.00062
Cl33 0.00002 0.00000 0.00091
Zn1 -0.00014 -0.00097 -0.00139
Zn2 -0.00023 0.00067 -0.00078
Zn3 -0.00053 0.00133 -0.00182
Dy1 -0.00097 -0.00143 0.00144
Dy2 -0.00096 0.00162 0.00015
Dy3 -0.00189 -0.00400 0.00123
Bi1 0.00103 -0.00357 -0.00081
Bi2 0.00036 0.00160 0.00246
Bi3 -0.05552 0.02145 0.00514
Bi4 -0.02064 -0.03108 0.00497
Bi5 -0.00155 0.00153 -0.00323
Bi6 -0.00048 0.00031 0.00062

Cl15 moved by 0.00338 0.01462 0.00000; energy -144221.319283
Cl1 0.00029 -0.00132 0.00007
Cl2 -0.00029 0.00112 -0.00010
Cl3 -0.00026 -0.00063 -0.00056
Cl4 -0.00272 0.00137 -0.00009
Cl5 -0.00129 0.00074 0.00113
Cl6 -0.00366 0.00232 0.00371
Cl7 -0.00177 0.01062 0.00518
Cl8 -0.00008 0.00154 0.00094
Cl9 -0.00006 0.00035 -0.00013
Cl10 0.00006 -0.00109 0.00099
Cl11 -0.00009 0.00782 0.00436
Cl12 0.00046 -0.00068 0.00050
Cl13 -0.00049 -0.00184 -0.00002
Cl14 0.00088 -0.00310 -0.00172
Cl15 -0.02239 -0.06287 0.00310
Cl16 -0.00283 0.00031 -0.00491
Cl17 0.00081 0.00512 -0.00702
Cl18 0.00129 0.00453 -0.00444
Cl19 0.00044 0.00056 0.00096
Cl20 0.00001 -0.00135 -0.00046
Cl21 0.00020 -0.00041 -0.00177
Cl22 0.00407 -0.00672 -0.00141
Cl23 -0.00115 0.00251 -0.00170
Cl24 -0.00087 -0.00037 0.00053
Cl25 0.00044 0.00074 0.00020
Cl26 -0.00165 0.00226 -0.00012
Cl27 0.00077 0.00329 0.00594
Cl28 -0.00074 0.00203 -0.00094
Cl29 0.00214 -0.00114 0.00098
Cl30 0.00064 0.00186 0.00041
Cl31 -0.00082 -0.00099 0.00148
Cl32 -0.00050 0.00211 0.00047
Cl33 -0.00060 0.01180 -0.00728
Zn1 -0.00020 -0.00083 -0.00135
Zn2 -0.00023 0.00065 -0.00050
Zn3 -0.00040 0.00139 -0.00135
Dy1 0.00505 -0.00781 0.00065
Dy2 0.00016 -0.00074 0.00159
Dy3 -0.00032 -0.00339 0.00547
Bi1 0.00170 -0.00307 -0.00282
Bi2 0.00019 0.00360 0.00245
Bi3 0.00528 0.00768 -0.00082
Bi4 0.01681 0.02033 0.00193
Bi5 -0.00040 0.00469 -0.00250
Bi6 0.00212 -0.00299 -0.00106

Cl15 moved by -0.00338 -0.01462 0.00000; energy -144221.319257
Cl1 -0.00018 0.00000 -0.00039
Cl2 0.00051 -0.00100 -0.00034
Cl3 -0.00024 -0.00031 -0.00069
Cl4 0.00316 -0.00366 0.00040
Cl5 -0.00101 -0.00192 0.00075
Cl6 0.00516 -0.00310 -0.00731
Cl7 0.00029 -0.00798 -0.00529
Cl8 0.00037 0.00023 0.00099
Cl9 -0.00032 0.00044 -0.00097
Cl10 -0.00049 0.00067 -0.00064
Cl11 0.00162 -0.00890 -0.00671
Cl12 0.00045 -0.00073 0.00065
Cl13 -0.00096 -0.00045 0.00013
Cl14 0.00046 -0.00171 -0.00081
Cl15 0.02446 0.06622 -0.00301
Cl16 0.00324 -0.00195 0.00544
Cl17 -0.00061 -0.00372 0.00500
Cl18 0.00001 -0.00666 0.00222
Cl19 0.00059 0.00107 0.00198
Cl20 0.00004 -0.00136 -0.00047
Cl21 -0.00037 0.00077 -0.00045
Cl22 -0.00440 0.00618 0.00072
Cl23 0.00080 -0.00249 -0.00067
Cl24 -0.00060 0.00109 0.00039
Cl25 0.00055 0.00079 -0.00013
Cl26 0.00056 -0.00003 -0.00064
Cl27 -0.00125 -0.00222 -0.00594
Cl28 0.00020 -0.00144 -0.00057
Cl29 -0.00162 0.00212 -0.00142
Cl30 0.00035 0.00217 -0.00054
Cl31 -0.00090 -0.00076 0.00135
Cl32 -0.00014 0.00045 0.00031
Cl33 0.00065 -0.01084 0.00744
Zn1 0.00004 -0.00121 -0.00054
Zn2 -0.00027 0.00073 -0.00036
Zn3 -0.00066 0.00115 -0.00169
Dy1 -0.00372 0.01100 -0.00025
Dy2 -0.00100 0.00322 -0.00309
Dy3 -0.00221 -0.00022 -0.00312
Bi1 0.00080 -0.00072 0.00211
Bi2 0.00125 -0.00201 0.00227
Bi3 -0.00765 -0.00293 0.00505
Bi4 -0.01662 -0.03011 0.00306
Bi5 0.00069 -0.00334 -0.00194
Bi6 -0.00102 0.00350 0.00772

Cl15 moved by 0.00147 0.00360 0.01449; energy -144221.319535
Cl1 0.00002 -0.00105 -0.00017
Cl2 0.00025 0.00042 -0.00035
Cl3 -0.00041 -0.00056 -0.00020
Cl4 -0.00037 -0.00047 0.00000
Cl5 -0.00112 -0.00033 0.00064
Cl6 -0.00649 0.00517 0.00525
Cl7 -0.00099 0.00324 0.00052
Cl8 -0.00011 0.00114 0.00112
Cl9 -0.00002 0.00030 0.00009
Cl10 -0.00011 -0.00047 0.00078
Cl11 0.00163 0.00235 -0.00010
Cl12 0.00033 -0.00076 0.00091
Cl13 -0.00038 -0.00149 0.00000
Cl14 0.00063 -0.00255 -0.00133
Cl15 -0.00199 -0.01437 -0.03053
Cl16 0.00356 -0.00476 0.00520
Cl17 -0.00110 -0.00518 0.00262
Cl18 0.00009 -0.00015 -0.00245
Cl19 0.00061 0.00081 0.00195
Cl20 0.00015 -0.00129 -0.00019
Cl21 -0.00002 0.00007 -0.00100
Cl22 -0.00079 -0.00297 -0.00031
Cl23 -0.00115 0.00101 -0.00143
Cl24 -0.00067 0.00055 0.00060
Cl25 0.00034 0.00061 0.00046
Cl26 -0.00075 0.00145 -0.00043
Cl27 0.00079 0.00674 0.00757
Cl28 -0.00038 0.00074 -0.00112
Cl29 0.00235 0.00100 0.00095
Cl30 0.00057 0.00201 0.00061
Cl31 -0.00082 -0.00092 0.00165
Cl32 -0.00034 0.00162 0.00089
Cl33 -0.00013 0.00400 -0.00271
Zn1 -0.00013 -0.00083 -0.00178
Zn2 -0.00016 0.00067 -0.00110
Zn3 -0.00062 0.00133 -0.00219
Dy1 0.00172 -0.00083 0.00106
Dy2 -0.00129 0.00149 0.00006
Dy3 -0.00063 -0.00124 0.00241
Bi1 0.00116 -0.00342 -0.00178
Bi2 0.00081 0.00165 0.00159
Bi3 -0.00052 0.00403 0.00650
Bi4 0.00440 0.00165 0.00769
Bi5 -0.00097 0.00138 -0.00381
Bi6 0.00306 -0.00181 0.00183

Cl15 moved by -0.00147 -0.00360 -0.01449; energy -144221.319527
Cl1 0.00009 -0.00028 -0.00015
Cl2 -0.00005 -0.00029 -0.00009
Cl3 -0.00009 -0.00038 -0.00106
Cl4 0.00089 -0.00188 0.00030
Cl5 -0.00118 -0.00083 0.00126
Cl6 0.00778 -0.00575 -0.00862
Cl7 -0.00049 -0.00040 -0.00048
Cl8 0.00039 0.00063 0.00080
Cl9 -0.00036 0.00049 -0.00120
Cl10 -0.00033 0.00005 -0.00042
Cl11 -0.00020 -0.00340 -0.00227
Cl12 0.00058 -0.00065 0.00024
Cl13 -0.00107 -0.00080 0.00011
Cl14 0.00072 -0.00227 -0.00121
Cl15 0.00248 0.01503 0.03094
Cl16 -0.00322 0.00326 -0.00477
Cl17 0.00129 0.00653 -0.00471
Cl18 0.00112 -0.00200 0.00027
Cl19 0.00042 0.00082 0.00099
Cl20 -0.00010 -0.00143 -0.00075
Cl21 -0.00015 0.00029 -0.00123
Cl22 0.00053 0.00235 -0.00042
Cl23 0.00077 -0.00095 -0.00096
Cl24 -0.00081 0.00015 0.00032
Cl25 0.00065 0.00091 -0.00038
Cl26 -0.00036 0.00080 -0.00034
Cl27 -0.00128 -0.00588 -0.00773
Cl28 -0.00017 -0.00013 -0.00041
Cl29 -0.00184 -0.00007 -0.00140
Cl30 0.00043 0.00201 -0.00073
Cl31 -0.00091 -0.00083 0.00119
Cl32 -0.00030 0.00096 -0.00011
Cl33 0.00018 -0.00278 0.00269
Zn1 -0.00003 -0.00121 -0.00011
Zn2 -0.00034 0.00070 0.00024
Zn3 -0.00044 0.00122 -0.00086
Dy1 -0.00032 0.00391 -0.00065
Dy2 0.00046 0.00095 -0.00155
Dy3 -0.00188 -0.00238 0.00002
Bi1 0.00135 -0.00033 0.00104
Bi2 0.00062 -0.00003 0.00313
Bi3 -0.00145 0.00043 -0.00236
Bi4 -0.00276 -0.00877 -0.00278
Bi5 0.00127 -0.00002 -0.00060
Bi6 -0.00190 0.00225 0.00480

Cl16 moved by 0.01500 0.00000 0.00000; energy -144221.319245
Cl1 0.00007 -0.00068 -0.00014
Cl2 0.00460 -0.00029 -0.00085
Cl3 -0.00032 -0.00049 -0.00045
Cl4 -0.00070 -0.00024 0.00106
Cl5 -0.00132 -0.00198 -0.00006
Cl6 0.00056 -0.00042 -0.00198
Cl7 -0.00079 0.00079 -0.00033
Cl8 -0.00025 -0.00138 0.00223
Cl9 -0.00015 0.00028 -0.00060
Cl10 -0.00019 -0.00020 0.00022
Cl11 0.00068 -0.00054 -0.00147
Cl12 0.00049 -0.00072 0.00050
Cl13 0.00645 0.00211 0.00258
Cl14 0.00065 -0.00235 -0.00122
Cl15 0.00083 -0.00293 0.00444
Cl16 -0.07152 0.00290 -0.02919
Cl17 0.00004 0.00047 -0.00083
Cl18 0.01333 -0.00427 -0.00543
Cl19 -0.00133 0.00144 0.00179
Cl20 -0.00008 -0.00132 -0.00038
Cl21 -0.00008 0.00022 -0.00102
Cl22 -0.00009 -0.00003 -0.00045
Cl23 -0.00020 -0.00002 -0.00115
Cl24 -0.00044 -0.00054 0.00023
Cl25 0.00047 0.00071 0.00012
Cl26 -0.00052 0.00086 -0.00044
Cl27 -0.00066 -0.00139 -0.00089
Cl28 -0.00034 0.00030 -0.00065
Cl29 0.00156 0.00482 -0.00155
Cl30 0.00031 0.00239 0.00021
Cl31 -0.00088 -0.00101 0.00137
Cl32 -0.00032 0.00127 0.00052
Cl33 0.00007 0.00034 0.00007
Zn1 -0.00013 -0.00084 -0.00110
Zn2 -0.00031 0.00070 -0.00061
Zn3 -0.00024 0.00147 -0.00135
Dy1 0.00176 0.00239 0.00146
Dy2 0.03117 -0.01727 0.02126
Dy3 -0.00121 -0.00169 0.00093
Bi1 0.00047 0.00009 0.00057
Bi2 0.00078 0.00073 0.00203
Bi3 0.00423 0.00236 -0.00264
Bi4 0.00170 -0.00181 0.00242
Bi5 0.01123 0.01546 0.00756
Bi6 0.00062 0.00032 0.00320

Cl16 moved by -0.01500 0.00000 0.00000; energy -144221.319234
Cl1 0.00004 -0.00064 -0.00018
Cl2 -0.00437 0.00047 0.00041
Cl3 -0.00017 -0.00046 -0.00081
Cl4 0.00122 -0.00215 -0.00079
Cl5 -0.00098 0.00083 0.00197
Cl6 0.00093 -0.00034 -0.00163
Cl7 -0.00069 0.00202 0.00034
Cl8 0.00055 0.00321 -0.00033
Cl9 -0.00024 0.00051 -0.00050
Cl10 -0.00024 -0.00023 0.00014
Cl11 0.00069 -0.00053 -0.00086
Cl12 0.00042 -0.00069 0.00066
Cl13 -0.00792 -0.00451 -0.00262
Cl14 0.00070 -0.00247 -0.00132
Cl15 -0.00015 0.00352 -0.00408
Cl16 0.07303 -0.00564 0.03068
Cl17 0.00015 0.00099 -0.00134
Cl18 -0.01225 0.00235 0.00345
Cl19 0.00239 0.00019 0.00123
Cl20 0.00013 -0.00140 -0.00056
Cl21 -0.00009 0.00014 -0.00121
Cl22 -0.00018 -0.00058 -0.00027
Cl23 -0.00016 0.00007 -0.00122
Cl24 -0.00102 0.00137 0.00069
Cl25 0.00052 0.00081 -0.00004
Cl26 -0.00058 0.00141 -0.00032
Cl27 0.00017 0.00246 0.00101
Cl28 -0.00021 0.00031 -0.00087
Cl29 -0.00102 -0.00391 0.00114
Cl30 0.00066 0.00165 -0.00032
Cl31 -0.00084 -0.00074 0.00146
Cl32 -0.00033 0.00130 0.00025
Cl33 -0.00002 0.00087 -0.00008
Zn1 -0.00004 -0.00121 -0.00079
Zn2 -0.00019 0.00068 -0.00024
Zn3 -0.00084 0.00108 -0.00169
Dy1 -0.00040 0.00066 -0.00108
Dy2 -0.03319 0.02089 -0.02392
Dy3 -0.00130 -0.00192 0.00148
Bi1 0.00207 -0.00395 -0.00132
Bi2 0.00066 0.00088 0.00268
Bi3 -0.00649 0.00219 0.00700
Bi4 -0.00015 -0.00541 0.00243
Bi5 -0.01078 -0.01425 -0.01206
Bi6 0.00049 0.00016 0.00341

Cl16 moved by 0.00338 0.01462 0.00000; energy -144221.319302
Cl1 0.00004 -0.00081 -0.00010
Cl2 -0.00097 0.00771 -0.00172
Cl3 -0.00025 -0.00046 -0.00057
Cl4 -0.00137 0.00228 0.00663
Cl5 -0.00365 0.00515 0.00053
Cl6 0.00061 -0.00058 -0.00200
Cl7 -0.00144 0.00266 -0.00025
Cl8 0.00005 0.00461 -0.00005
Cl9 -0.00053 0.00114 -0.00064
Cl10 -0.00007 -0.00028 0.00037
Cl11 0.00103 -0.00110 -0.00067
Cl12 0.00051 -0.00085 0.00026
Cl13 0.00181 -0.00633 0.00137
Cl14 0.00064 -0.00230 -0.00125
Cl15 -0.00074 0.00102 -0.00314
Cl16 -0.01148 -0.06179 -0.00884
Cl17 0.00001 0.00091 -0.00148
Cl18 0.00006 -0.00049 0.00254
Cl19 -0.00021 -0.00190 -0.00129
Cl20 -0.00003 -0.00164 -0.00055
Cl21 -0.00007 0.00024 -0.00112
Cl22 -0.00026 -0.00074 -0.00064
Cl23 -0.00017 0.00003 -0.00115
Cl24 0.00160 0.01739 0.00265
Cl25 0.00034 0.00045 0.00047
Cl26 -0.00057 0.00239 -0.00039
Cl27 -0.00127 0.00235 -0.00062
Cl28 -0.00050 0.00050 -0.00025
Cl29 0.00500 0.00804 -0.00510
Cl30 -0.00154 0.00457 0.00177
Cl31 -0.00089 -0.00173 0.00189
Cl32 -0.00034 0.00126 0.00053
Cl33 -0.00005 0.00122 0.00001
Zn1 -0.00030 -0.00150 -0.00247
Zn2 -0.00027 0.00124 -0.00044
Zn3 0.00034 0.00264 -0.00070
Dy1 0.00219 -0.00176 -0.00182
Dy2 -0.00205 0.00818 -0.00307
Dy3 -0.00117 -0.00221 0.00109
Bi1 0.00654 -0.01378 0.00036
Bi2 0.00068 0.00076 0.00232
Bi3 0.00033 0.00966 -0.00101
Bi4 0.00182 -0.00543 0.00484
Bi5 0.00623 0.01868 0.01123
Bi6 0.00036 0.00063 0.00249

Cl16 moved by -0.00338 -0.01462 0.00000; energy -144221.319313
Cl1 0.00007 -0.00051 -0.00022
Cl2 0.00127 -0.00751 0.00124
Cl3 -0.00024 -0.00048 -0.00070
Cl4 0.00190 -0.00459 -0.00620
Cl5 0.00127 -0.00622 0.00138
Cl6 0.00087 -0.00018 -0.00163
Cl7 -0.00004 0.00014 0.00029
Cl8 0.00023 -0.00288 0.00198
Cl9 0.00015 -0.00035 -0.00047
Cl10 -0.00036 -0.00014 -0.00002
Cl11 0.00034 0.00002 -0.00168
Cl12 0.00040 -0.00056 0.00089
Cl13 -0.00330 0.00407 -0.00125
Cl14 0.00071 -0.00252 -0.00129
Cl15 0.00146 -0.00035 0.00349
Cl16 0.01281 0.06230 0.01030
Cl17 0.00019 0.00056 -0.00069
Cl18 0.00125 -0.00173 -0.00476
Cl19 0.00126 0.00354 0.00433
Cl20 0.00008 -0.00108 -0.00039
Cl21 -0.00010 0.00012 -0.00111
Cl22 -0.00001 0.00016 -0.00008
Cl23 -0.00019 0.00002 -0.00123
Cl24 -0.00314 -0.01696 -0.00176
Cl25 0.00065 0.00108 -0.00040
Cl26 -0.00053 -0.00013 -0.00037
Cl27 0.00078 -0.00127 0.00075
Cl28 -0.00005 0.00011 -0.00127
Cl29 -0.00465 -0.00734 0.00483
Cl30 0.00257 -0.00056 -0.00193
Cl31 -0.00083 -0.00001 0.00093
Cl32 -0.00030 0.00132 0.00024
Cl33 0.00010 -0.00001 -0.00002
Zn1 0.00013 -0.00054 0.00061
Zn2 -0.00023 0.00013 -0.00041
Zn3 -0.00141 -0.00012 -0.00235
Dy1 -0.00081 0.00488 0.00221
Dy2 0.00106 -0.00567 0.00143
Dy3 -0.00134 -0.00140 0.00133
Bi1 -0.00409 0.01005 -0.00109
Bi2 0.00076 0.00085 0.00241
Bi3 -0.00265 -0.00516 0.00540
Bi4 -0.00030 -0.00183 -0.00004
Bi5 -0.00648 -0.01909 -0.01686
Bi6 0.00074 -0.00015 0.00416

Cl16 moved by 0.00147 0.00360 0.01449; energy -144221.319199
Cl1 0.00027 -0.00112 0.00028
Cl2 0.00235 -0.00177 -0.00008
Cl3 -0.00070 -0.00065 0.00063
Cl4 -0.00166 0.00574 0.00780
Cl5 -0.00212 0.00051 -0.00222
Cl6 0.00110 0.00054 0.00197
Cl7 -0.00122 0.00158 -0.00186
Cl8 0.00016 0.00084 0.00111
Cl9 -0.00038 0.00050 -0.00038
Cl10 0.00019 -0.00049 0.00133
Cl11 -0.00054 0.00131 0.00075
Cl12 -0.00025 -0.00083 0.00267
Cl13 0.00096 -0.00057 0.00114
Cl14 0.00065 -0.00229 -0.00080
Cl15 0.00254 -0.00542 0.00575
Cl16 -0.03423 -0.01841 -0.07225
Cl17 -0.00006 0.00019 -0.00063
Cl18 -0.00152 0.00234 -0.00093
Cl19 0.00500 0.00262 0.01930
Cl20 0.00062 -0.00104 0.00047
Cl21 0.00012 0.00008 -0.00052
Cl22 0.00007 -0.00430 0.00030
Cl23 -0.00046 0.00051 -0.00065
Cl24 0.00145 0.01128 0.00162
Cl25 0.00013 0.00062 0.00098
Cl26 -0.00041 0.00121 -0.00074
Cl27 -0.00170 0.00049 -0.00323
Cl28 -0.00058 0.00064 0.00023
Cl29 -0.00065 -0.00245 -0.00411
Cl30 -0.00045 0.00271 0.00076
Cl31 -0.00084 -0.00041 0.00215
Cl32 -0.00044 0.00152 0.00198
Cl33 0.00004 0.00073 0.00006
Zn1 0.00038 -0.00128 -0.00277
Zn2 0.00030 0.00024 -0.00255
Zn3 -0.00243 0.00029 -0.00469
Dy1 0.00200 -0.00215 0.00195
Dy2 0.01770 -0.00883 0.02354
Dy3 -0.00113 -0.00181 -0.00086
Bi1 0.00422 -0.00361 0.00215
Bi2 0.00067 0.00150 -0.00014
Bi3 0.00087 0.00606 -0.00628
Bi4 0.00047 -0.00035 0.00596
Bi5 0.00823 0.01451 0.02158
Bi6 0.00123 -0.00076 -0.00077

Cl16 moved by -0.00147 -0.00360 -0.01449; energy -144221.319192
Cl1 -0.00015 -0.00021 -0.00059
Cl2 -0.00215 0.00185 -0.00036
Cl3 0.00019 -0.00030 -0.00187
Cl4 0.00215 -0.00782 -0.00722
Cl5 -0.00018 -0.00170 0.00409
Cl6 0.00041 -0.00127 -0.00548
Cl7 -0.00027 0.00122 0.00185
Cl8 0.00011 0.00089 0.00084
Cl9 0.00001 0.00028 -0.00070
Cl10 -0.00062 0.00006 -0.00096
Cl11 0.00186 -0.00231 -0.00306
Cl12 0.00116 -0.00058 -0.00153
Cl13 -0.00245 -0.00170 -0.00104
Cl14 0.00070 -0.00253 -0.00174
Cl15 -0.00177 0.00589 -0.00529
Cl16 0.03574 0.01737 0.07349
Cl17 0.00025 0.00127 -0.00154
Cl18 0.00278 -0.00448 -0.00135
Cl19 -0.00409 -0.00096 -0.01704
Cl20 -0.00057 -0.00168 -0.00139
Cl21 -0.00028 0.00028 -0.00171
Cl22 -0.00033 0.00358 -0.00101
Cl23 0.00009 -0.00046 -0.00172
Cl24 -0.00296 -0.01069 -0.00074
Cl25 0.00085 0.00089 -0.00089
Cl26 -0.00069 0.00105 -0.00003
Cl27 0.00122 0.00066 0.00333
Cl28 0.00003 -0.00003 -0.00174
Cl29 0.00123 0.00348 0.00363
Cl30 0.00145 0.00132 -0.00086
Cl31 -0.00089 -0.00134 0.00068
Cl32 -0.00020 0.00105 -0.00119
Cl33 0.00001 0.00049 -0.00009
Zn1 -0.00055 -0.00075 0.00085
Zn2 -0.00081 0.00114 0.00167
Zn3 0.00139 0.00228 0.00162
Dy1 -0.00061 0.00520 -0.00147
Dy2 -0.01915 0.01186 -0.02513
Dy3 -0.00138 -0.00181 0.00326
Bi1 -0.00174 -0.00011 -0.00289
Bi2 0.00077 0.00012 0.00483
Bi3 -0.00318 -0.00149 0.01054
Bi4 0.00106 -0.00682 -0.00101
Bi5 -0.00831 -0.01440 -0.02639
Bi6 -0.00011 0.00121 0.00733

Cl17 moved by 0.01500 0.00000 0.00000; energy -144221.319443
Cl1 0.00090 0.00028 0.00023
Cl2 0.00006 0.00016 -0.00017
Cl3 -0.00006 -0.00035 -0.00110
Cl4 0.00033 -0.00122 0.00004
Cl5 -0.00128 -0.00074 0.00067
Cl6 0.00070 -0.00068 -0.00216
Cl7 -0.00096 0.00343 0.00090
Cl8 0.00008 0.00097 0.00098
Cl9 -0.00013 0.00038 -0.00035
Cl10 -0.00005 -0.00052 0.00028
Cl11 0.00046 -0.00055 -0.00143
Cl12 0.00037 -0.00075 0.00070
Cl13 -0.00069 -0.00136 0.00013
Cl14 0.00677 -0.00130 -0.00387
Cl15 -0.00065 0.00126 -0.00120
Cl16 0.00015 -0.00089 0.00014
Cl17 -0.04528 -0.02122 -0.00795
Cl18 0.00052 -0.00097 -0.00134
Cl19 0.00052 0.00077 0.00160
Cl20 0.00008 -0.00136 -0.00038
Cl21 -0.00151 -0.00026 0.00103
Cl22 0.01208 -0.00358 0.00272
Cl23 -0.00006 -0.00024 -0.00114
Cl24 -0.00077 0.00040 0.00054
Cl25 0.00045 0.00074 0.00019
Cl26 0.00013 -0.00287 -0.00587
Cl27 -0.00045 0.00037 0.00137
Cl28 -0.00037 -0.00224 -0.00063
Cl29 0.00090 -0.00050 0.00071
Cl30 0.00053 0.00206 0.00023
Cl31 -0.00085 -0.00091 0.00150
Cl32 -0.00088 0.00167 -0.00001
Cl33 0.00194 0.00793 0.00348
Zn1 -0.00012 -0.00099 -0.00126
Zn2 -0.00028 0.00075 -0.00053
Zn3 -0.00055 0.00132 -0.00175
Dy1 0.00289 0.00213 0.00073
Dy2 -0.00032 0.00133 -0.00067
Dy3 0.00706 0.01503 -0.00738
Bi1 0.00142 -0.00226 -0.00092
Bi2 0.00269 0.00099 0.00203
Bi3 0.00038 0.00287 0.00281
Bi4 0.01310 -0.00045 0.01697
Bi5 0.00006 0.00120 -0.00289
Bi6 0.00072 0.00016 0.00303

Cl17 moved by -0.01500 0.00000 0.00000; energy -144221.319440
Cl1 -0.00077 -0.00157 -0.00054
Cl2 0.00015 -0.00002 -0.00027
Cl3 -0.00044 -0.00059 -0.00014
Cl4 0.00020 -0.00112 0.00026
Cl5 -0.00103 -0.00042 0.00123
Cl6 0.00079 -0.00007 -0.00143
Cl7 -0.00053 -0.00060 -0.00088
Cl8 0.00020 0.00081 0.00095
Cl9 -0.00025 0.00040 -0.00074
Cl10 -0.00038 0.00010 0.00008
Cl11 0.00089 -0.00050 -0.00091
Cl12 0.00054 -0.00066 0.00046
Cl13 -0.00075 -0.00094 -0.00002
Cl14 -0.00546 -0.00360 0.00145
Cl15 0.00134 -0.00066 0.00156
Cl16 0.00026 -0.00073 0.00040
Cl17 0.04547 0.02261 0.00634
Cl18 0.00068 -0.00116 -0.00086
Cl19 0.00051 0.00086 0.00134
Cl20 -0.00002 -0.00135 -0.00055
Cl21 0.00132 0.00062 -0.00331
Cl22 -0.01249 0.00317 -0.00369
Cl23 -0.00029 0.00035 -0.00123
Cl24 -0.00070 0.00030 0.00037
Cl25 0.00054 0.00078 -0.00011
Cl26 -0.00124 0.00509 0.00507
Cl27 -0.00003 0.00074 -0.00124
Cl28 -0.00018 0.00283 -0.00089
Cl29 -0.00034 0.00145 -0.00112
Cl30 0.00047 0.00197 -0.00035
Cl31 -0.00087 -0.00084 0.00133
Cl32 0.00023 0.00091 0.00079
Cl33 -0.00189 -0.00683 -0.00353
Zn1 -0.00005 -0.00105 -0.00063
Zn2 -0.00022 0.00063 -0.00033
Zn3 -0.00051 0.00123 -0.00130
Dy1 -0.00150 0.00092 -0.00032
Dy2 -0.00052 0.00111 -0.00080
Dy3 -0.00934 -0.01858 0.00974
Bi1 0.00108 -0.00153 0.00017
Bi2 -0.00131 0.00065 0.00276
Bi3 -0.00266 0.00165 0.00138
Bi4 -0.01153 -0.00678 -0.01252
Bi5 0.00024 0.00018 -0.00152
Bi6 0.00039 0.00027 0.00358

Cl17 moved by 0.00338 0.01462 0.00000; energy -144221.319147
Cl1 0.00164 0.00255 0.00041
Cl2 0.00007 0.00013 -0.00027
Cl3 -0.00096 -0.00094 0.00115
Cl4 0.00039 0.00036 0.00027
Cl5 -0.00116 -0.00046 0.00110
Cl6 -0.00082 0.00205 -0.00054
Cl7 -0.00067 0.00035 0.00038
Cl8 0.00016 0.00088 0.00093
Cl9 -0.00022 0.00051 -0.00072
Cl10 -0.00025 0.00060 0.00004
Cl11 0.00008 0.00073 -0.00040
Cl12 0.00059 -0.00063 0.00015
Cl13 -0.00076 -0.00108 -0.00006
Cl14 0.00451 -0.00434 -0.00336
Cl15 -0.00189 0.00546 -0.00715
Cl16 -0.00007 -0.00059 -0.00034
Cl17 -0.03106 -0.08002 0.01406
Cl18 0.00057 -0.00045 -0.00108
Cl19 0.00049 0.00079 0.00099
Cl20 -0.00011 -0.00148 -0.00088
Cl21 -0.00028 -0.00324 -0.00188
Cl22 -0.00063 0.00104 -0.00377
Cl23 0.00117 0.00613 -0.00047
Cl24 -0.00073 0.00017 0.00038
Cl25 0.00072 0.00119 -0.00033
Cl26 -0.00160 0.00093 0.00273
Cl27 -0.00030 0.00040 -0.00003
Cl28 -0.00182 0.00570 -0.00025
Cl29 0.00051 0.00033 -0.00058
Cl30 0.00055 0.00198 -0.00035
Cl31 -0.00090 -0.00075 0.00125
Cl32 -0.00177 0.00302 -0.00162
Cl33 0.00692 0.01194 0.00869
Zn1 -0.00012 -0.00129 -0.00047
Zn2 -0.00064 0.00045 0.00091
Zn3 -0.00049 0.00113 -0.00077
Dy1 0.00215 0.00007 -0.00288
Dy2 -0.00032 0.00099 -0.00028
Dy3 0.01095 0.04162 -0.02590
Bi1 0.00123 -0.00185 -0.00018
Bi2 0.00262 0.00280 -0.00160
Bi3 0.00101 -0.00291 0.00276
Bi4 0.00892 0.01134 0.01845
Bi5 0.00007 0.00089 -0.00122
Bi6 0.00226 -0.00651 0.00273

Cl17 moved by -0.00338 -0.01462 0.00000; energy -144221.319111
Cl1 -0.00148 -0.00382 -0.00070
Cl2 0.00014 0.00001 -0.00016
Cl3 0.00045 -0.00001 -0.00238
Cl4 0.00014 -0.00271 0.00002
Cl5 -0.00114 -0.00069 0.00082
Cl6 0.00228 -0.00275 -0.00309
Cl7 -0.00082 0.00255 -0.00033
Cl8 0.00012 0.00090 0.00100
Cl9 -0.00015 0.00028 -0.00036
Cl10 -0.00018 -0.00103 0.00032
Cl11 0.00128 -0.00179 -0.00197
Cl12 0.00031 -0.00078 0.00102
Cl13 -0.00068 -0.00122 0.00017
Cl14 -0.00319 -0.00046 0.00082
Cl15 0.00258 -0.00474 0.00729
Cl16 0.00047 -0.00103 0.00088
Cl17 0.03213 0.08401 -0.01779
Cl18 0.00063 -0.00168 -0.00113
Cl19 0.00055 0.00083 0.00196
Cl20 0.00017 -0.00123 -0.00004
Cl21 0.00010 0.00362 -0.00036
Cl22 0.00047 -0.00175 0.00305
Cl23 -0.00155 -0.00612 -0.00193
Cl24 -0.00075 0.00053 0.00054
Cl25 0.00027 0.00032 0.00042
Cl26 0.00051 0.00140 -0.00347
Cl27 -0.00019 0.00070 0.00020
Cl28 0.00132 -0.00519 -0.00129
Cl29 0.00006 0.00059 0.00019
Cl30 0.00044 0.00204 0.00025
Cl31 -0.00083 -0.00100 0.00159
Cl32 0.00116 -0.00048 0.00243
Cl33 -0.00713 -0.01110 -0.00893
Zn1 -0.00005 -0.00074 -0.00145
Zn2 0.00014 0.00093 -0.00180
Zn3 -0.00057 0.00142 -0.00230
Dy1 -0.00078 0.00292 0.00335
Dy2 -0.00051 0.00144 -0.00121
Dy3 -0.01416 -0.04764 0.03042
Bi1 0.00127 -0.00195 -0.00061
Bi2 -0.00115 -0.00117 0.00629
Bi3 -0.00324 0.00751 0.00147
Bi4 -0.00748 -0.01841 -0.01391
Bi5 0.00022 0.00052 -0.00324
Bi6 -0.00116 0.00699 0.00391

Cl17 moved by 0.00147 0.00360 0.01449; energy -144221.319183
Cl1 0.00035 0.00321 -0.00061
Cl2 0.00003 0.00022 0.00028
Cl3 -0.00154 -0.00054 0.00227
Cl4 0.00024 -0.00064 -0.00045
Cl5 -0.00103 -0.00003 0.00221
Cl6 0.00066 -0.00096 -0.00541
Cl7 -0.00154 0.00916 0.00327
Cl8 -0.00038 0.00119 0.00200
Cl9 0.00031 0.00021 0.00158
Cl10 -0.00040 0.00190 -0.00012
Cl11 0.00075 -0.00054 -0.00425
Cl12 0.00003 -0.00112 0.00186
Cl13 -0.00034 -0.00194 0.00075
Cl14 -0.00062 -0.00334 -0.00001
Cl15 0.00148 -0.00471 0.00336
Cl16 0.00038 -0.00120 0.00066
Cl17 -0.01591 -0.00259 -0.07907
Cl18 0.00031 -0.00049 -0.00153
Cl19 0.00054 0.00081 0.00325
Cl20 0.00053 -0.00129 0.00054
Cl21 -0.00235 -0.00107 0.01532
Cl22 0.00340 -0.00340 -0.00102
Cl23 -0.00179 -0.00541 -0.00175
Cl24 -0.00095 0.00076 0.00104
Cl25 0.00005 0.00015 0.00122
Cl26 -0.00349 0.00758 0.00706
Cl27 -0.00044 0.00003 0.00472
Cl28 0.00038 0.00002 -0.00451
Cl29 0.00243 -0.00347 0.00347
Cl30 0.00053 0.00208 0.00192
Cl31 -0.00074 -0.00119 0.00220
Cl32 0.00000 0.00001 0.00163
Cl33 0.00405 0.00906 -0.00099
Zn1 -0.00020 -0.00072 -0.00352
Zn2 -0.00021 0.00136 -0.00246
Zn3 -0.00074 0.00177 -0.00422
Dy1 0.00267 -0.00323 0.00481
Dy2 -0.00017 0.00095 -0.00261
Dy3 -0.00129 -0.00090 0.01783
Bi1 0.00145 -0.00276 -0.00571
Bi2 0.00628 -0.00680 -0.00024
Bi3 -0.00176 0.00528 0.00792
Bi4 0.01010 0.00066 0.02583
Bi5 -0.00019 0.00241 -0.00701
Bi6 -0.00090 -0.00050 0.00849

Cl17 moved by -0.00147 -0.00360 -0.01449; energy -144221.319196
Cl1 -0.00022 -0.00448 0.00031
Cl2 0.00019 -0.00009 -0.00072
Cl3 0.00102 -0.00041 -0.00350
Cl4 0.00030 -0.00173 0.00076
Cl5 -0.00128 -0.00114 -0.00030
Cl6 0.00083 0.00022 0.00183
Cl7 0.00007 -0.00652 -0.00331
Cl8 0.00066 0.00058 -0.00008
Cl9 -0.00069 0.00058 -0.00270
Cl10 -0.00003 -0.00233 0.00047
Cl11 0.00061 -0.00051 0.00194
Cl12 0.00088 -0.00029 -0.00072
Cl13 -0.00112 -0.00034 -0.00065
Cl14 0.00201 -0.00151 -0.00256
Cl15 -0.00079 0.00542 -0.00310
Cl16 0.00002 -0.00041 -0.00011
Cl17 0.01737 0.00493 0.07921
Cl18 0.00089 -0.00165 -0.00066
Cl19 0.00050 0.00082 -0.00032
Cl20 -0.00048 -0.00143 -0.00149
Cl21 0.00214 0.00132 -0.01699
Cl22 -0.00367 0.00276 0.00039
Cl23 0.00144 0.00549 -0.00062
Cl24 -0.00053 -0.00007 -0.00013
Cl25 0.00094 0.00138 -0.00116
Cl26 0.00252 -0.00551 -0.00806
Cl27 -0.00003 0.00109 -0.00468
Cl28 -0.00093 0.00067 0.00300
Cl29 -0.00194 0.00451 -0.00396
Cl30 0.00046 0.00194 -0.00206
Cl31 -0.00098 -0.00055 0.00063
Cl32 -0.00066 0.00259 -0.00089
Cl33 -0.00409 -0.00795 0.00103
Zn1 0.00004 -0.00132 0.00165
Zn2 -0.00029 0.00002 0.00163
Zn3 -0.00033 0.00077 0.00120
Dy1 -0.00131 0.00631 -0.00452
Dy2 -0.00067 0.00150 0.00113
Dy3 -0.00131 -0.00306 -0.01535
Bi1 0.00104 -0.00101 0.00501
Bi2 -0.00484 0.00846 0.00503
Bi3 -0.00050 -0.00072 -0.00384
Bi4 -0.00973 -0.00818 -0.02355
Bi5 0.00049 -0.00106 0.00265
Bi6 0.00200 0.00091 -0.00187

Cl18 moved by 0.01500 0.00000 0.00000; energy -144221.319372
Cl1 0.00003 -0.00053 -0.00022
Cl2 0.00006 -0.00281 0.00357
Cl3 -0.00027 -0.00046 -0.00059
Cl4 0.00869 0.00040 0.00360
Cl5 0.00146 0.00842 -0.00317
Cl6 0.00105 0.00038 0.00091
Cl7 -0.00062 -0.00224 -0.00064
Cl8 0.00010 0.00229 0.00053
Cl9 -0.00027 0.00024 -0.00057
Cl10 -0.00056 0.00016 0.00015
Cl11 -0.00136 -0.00048 -0.00526
Cl12 0.00048 -0.00071 0.00052
Cl13 -0.00178 -0.00046 0.00117
Cl14 0.00071 -0.00245 -0.00122
Cl15 0.00377 0.00016 -0.00068
Cl16 0.01306 -0.00448 -0.00250
Cl17 0.00002 0.00072 -0.00138
Cl18 -0.05527 -0.01729 0.00155
Cl19 0.00082 0.00030 0.00117
Cl20 0.00001 -0.00138 -0.00049
Cl21 -0.00004 0.00015 -0.00113
Cl22 -0.00032 -0.00239 0.00026
Cl23 -0.00021 0.00004 -0.00127
Cl24 -0.00080 0.00034 0.00048
Cl25 0.00049 0.00075 0.00004
Cl26 -0.00051 0.00047 -0.00042
Cl27 -0.00041 0.00035 0.00003
Cl28 -0.00031 0.00018 -0.00088
Cl29 0.00016 0.00058 -0.00013
Cl30 0.00051 0.00189 0.00003
Cl31 -0.00089 -0.00091 0.00143
Cl32 -0.00029 0.00114 0.00029
Cl33 -0.00027 0.00079 0.00004
Zn1 -0.00010 -0.00099 -0.00093
Zn2 -0.00031 0.00071 -0.00037
Zn3 -0.00036 0.00140 -0.00138
Dy1 0.00935 0.01561 0.00945
Dy2 0.01191 0.00292 -0.01664
Dy3 -0.00136 -0.00170 0.00119
Bi1 0.00321 -0.00102 -0.00023
Bi2 0.00072 0.00082 0.00208
Bi3 0.00529 0.00057 0.00536
Bi4 0.00085 -0.00245 0.00383
Bi5 0.00128 0.00137 -0.00209
Bi6 0.00228 -0.00042 0.00449

Cl18 moved by -0.01500 0.00000 0.00000; energy -144221.319355
Cl1 0.00009 -0.00079 -0.00010
Cl2 0.00017 0.00297 -0.00404
Cl3 -0.00023 -0.00048 -0.00066
Cl4 -0.00808 -0.00265 -0.00314
Cl5 -0.00378 -0.00949 0.00503
Cl6 0.00045 -0.00112 -0.00448
Cl7 -0.00085 0.00506 0.00065
Cl8 0.00019 -0.00053 0.00141
Cl9 -0.00011 0.00055 -0.00053
Cl10 0.00013 -0.00059 0.00021
Cl11 0.00273 -0.00057 0.00281
Cl12 0.00043 -0.00070 0.00064
Cl13 0.00034 -0.00180 -0.00103
Cl14 0.00064 -0.00237 -0.00132
Cl15 -0.00308 0.00042 0.00102
Cl16 -0.01253 0.00264 0.00279
Cl17 0.00018 0.00074 -0.00079
Cl18 0.05616 0.01536 -0.00339
Cl19 0.00021 0.00135 0.00179
Cl20 0.00004 -0.00134 -0.00045
Cl21 -0.00012 0.00021 -0.00109
Cl22 0.00005 0.00173 -0.00097
Cl23 -0.00015 0.00001 -0.00111
Cl24 -0.00067 0.00034 0.00043
Cl25 0.00050 0.00078 0.00003
Cl26 -0.00060 0.00174 -0.00033
Cl27 -0.00008 0.00076 0.00009
Cl28 -0.00023 0.00043 -0.00065
Cl29 0.00039 0.00038 -0.00029
Cl30 0.00048 0.00213 -0.00015
Cl31 -0.00084 -0.00084 0.00140
Cl32 -0.00035 0.00143 0.00049
Cl33 0.00033 0.00041 -0.00005
Zn1 -0.00007 -0.00105 -0.00097
Zn2 -0.00019 0.00066 -0.00049
Zn3 -0.00071 0.00115 -0.00166
Dy1 -0.00816 -0.01251 -0.00902
Dy2 -0.01271 -0.00048 0.01465
Dy3 -0.00115 -0.00191 0.00122
Bi1 -0.00074 -0.00276 -0.00052
Bi2 0.00071 0.00079 0.00263
Bi3 -0.00731 0.00374 -0.00089
Bi4 0.00067 -0.00472 0.00103
Bi5 -0.00097 0.00004 -0.00232
Bi6 -0.00115 0.00088 0.00212

Cl18 moved by 0.00338 0.01462 0.00000; energy -144221.319216
Cl1 -0.00007 -0.00078 -0.00018
Cl2 -0.00077 0.00037 -0.00278
Cl3 -0.00018 -0.00040 -0.00078
Cl4 0.00520 -0.00401 0.00277
Cl5 0.00801 0.01314 -0.00881
Cl6 0.00027 -0.00173 -0.00599
Cl7 -0.00272 0.00803 0.00026
Cl8 0.00007 0.00015 0.00104
Cl9 -0.00035 0.00069 -0.00126
Cl10 -0.00014 0.00001 -0.00022
Cl11 0.00017 -0.00343 -0.00162
Cl12 0.00044 -0.00072 0.00063
Cl13 -0.00229 0.00268 0.00681
Cl14 0.00058 -0.00201 -0.00111
Cl15 -0.00041 0.00618 -0.00040
Cl16 -0.00020 -0.00020 0.00310
Cl17 0.00017 0.00132 -0.00072
Cl18 -0.02824 -0.07026 -0.01402
Cl19 0.00093 0.00013 0.00120
Cl20 0.00008 -0.00137 -0.00031
Cl21 -0.00015 0.00039 -0.00101
Cl22 0.00009 0.00230 -0.00078
Cl23 0.00004 -0.00053 -0.00115
Cl24 -0.00066 0.00188 0.00062
Cl25 0.00050 0.00079 0.00002
Cl26 0.00032 0.00630 -0.00108
Cl27 -0.00088 0.00167 -0.00029
Cl28 -0.00004 -0.00018 0.00144
Cl29 -0.00108 0.00236 -0.00029
Cl30 0.00043 0.00269 -0.00002
Cl31 -0.00098 -0.00071 0.00150
Cl32 -0.00038 0.00104 0.00060
Cl33 -0.00122 0.00254 0.00126
Zn1 -0.00007 -0.00149 -0.00086
Zn2 -0.00022 0.00068 -0.00055
Zn3 -0.00040 0.00136 -0.00180
Dy1 0.00943 0.03361 0.01995
Dy2 0.00464 0.01307 -0.01007
Dy3 -0.00104 -0.00219 -0.00014
Bi1 0.00302 -0.00404 0.00270
Bi2 0.00069 -0.00015 0.00270
Bi3 0.00384 0.00390 0.00800
Bi4 0.00201 -0.01207 0.00132
Bi5 0.00195 -0.00326 -0.00357
Bi6 -0.00037 0.00228 0.00387

Cl18 moved by -0.00338 -0.01462 0.00000; energy -144221.319255
Cl1 0.00019 -0.00055 -0.00014
Cl2 0.00098 -0.00030 0.00235
Cl3 -0.00032 -0.00054 -0.00046
Cl4 -0.00462 0.00165 -0.00247
Cl5 -0.01001 -0.01393 0.01045
Cl6 0.00122 0.00099 0.00242
Cl7 0.00119 -0.00510 -0.00027
Cl8 0.00021 0.00156 0.00091
Cl9 -0.00003 0.00009 0.00017
Cl10 -0.00029 -0.00043 0.00058
Cl11 0.00119 0.00237 -0.00078
Cl12 0.00047 -0.00069 0.00053
Cl13 0.00085 -0.00500 -0.00684
Cl14 0.00076 -0.00280 -0.00142
Cl15 0.00104 -0.00564 0.00077
Cl16 0.00050 -0.00133 -0.00256
Cl17 0.00002 0.00014 -0.00144
Cl18 0.02870 0.06601 0.01061
Cl19 0.00010 0.00153 0.00176
Cl20 -0.00003 -0.00134 -0.00062
Cl21 -0.00001 -0.00003 -0.00121
Cl22 -0.00036 -0.00291 0.00005
Cl23 -0.00040 0.00058 -0.00122
Cl24 -0.00081 -0.00118 0.00029
Cl25 0.00048 0.00074 0.00006
Cl26 -0.00141 -0.00401 0.00030
Cl27 0.00039 -0.00055 0.00039
Cl28 -0.00049 0.00078 -0.00292
Cl29 0.00168 -0.00147 -0.00016
Cl30 0.00057 0.00133 -0.00010
Cl31 -0.00074 -0.00103 0.00133
Cl32 -0.00027 0.00153 0.00019
Cl33 0.00124 -0.00131 -0.00126
Zn1 -0.00009 -0.00054 -0.00104
Zn2 -0.00028 0.00069 -0.00032
Zn3 -0.00067 0.00119 -0.00126
Dy1 -0.00751 -0.02862 -0.01787
Dy2 -0.00543 -0.01071 0.00844
Dy3 -0.00147 -0.00143 0.00252
Bi1 -0.00052 0.00032 -0.00341
Bi2 0.00075 0.00176 0.00199
Bi3 -0.00613 0.00057 -0.00378
Bi4 -0.00047 0.00484 0.00354
Bi5 -0.00167 0.00458 -0.00081
Bi6 0.00148 -0.00179 0.00273

Cl18 moved by 0.00147 0.00360 0.01449; energy -144221.319064
Cl1 0.00038 -0.00176 0.00059
Cl2 0.00277 -0.00654 0.00568
Cl3 -0.00075 -0.00071 0.00085
Cl4 0.00478 -0.00102 0.00229
Cl5 -0.00261 -0.00541 -0.00349
Cl6 0.00118 -0.00011 0.00030
Cl7 -0.00233 0.00326 -0.00362
Cl8 0.00050 -0.00384 0.00273
Cl9 -0.00002 -0.00033 0.00045
Cl10 0.00088 -0.00147 0.00190
Cl11 0.00412 -0.00225 0.02184
Cl12 -0.00002 -0.00084 0.00192
Cl13 -0.00231 0.00814 0.00850
Cl14 0.00057 -0.00212 -0.00087
Cl15 0.00289 -0.00210 -0.00068
Cl16 -0.00365 0.00379 0.00040
Cl17 -0.00012 0.00096 -0.00145
Cl18 -0.00718 -0.03214 -0.08922
Cl19 -0.00078 0.00353 0.00434
Cl20 0.00052 -0.00094 0.00081
Cl21 0.00016 0.00014 -0.00055
Cl22 -0.00039 -0.00190 -0.00045
Cl23 -0.00039 0.00081 -0.00047
Cl24 -0.00039 0.00044 0.00017
Cl25 0.00003 0.00042 0.00122
Cl26 0.00131 0.00687 -0.00185
Cl27 -0.00109 0.00155 -0.00280
Cl28 -0.00028 0.00055 0.00084
Cl29 -0.00007 0.00141 -0.00378
Cl30 0.00066 0.00169 0.00053
Cl31 -0.00093 -0.00052 0.00218
Cl32 -0.00054 0.00189 0.00244
Cl33 -0.00092 0.00219 0.00052
Zn1 0.00028 -0.00047 -0.00297
Zn2 0.00003 0.00031 -0.00304
Zn3 -0.00090 0.00107 -0.00458
Dy1 0.00786 0.02257 0.02959
Dy2 -0.00529 0.00328 0.01241
Dy3 -0.00114 -0.00296 -0.00088
Bi1 0.00092 0.00324 0.00154
Bi2 0.00058 0.00212 0.00008
Bi3 -0.00129 0.00764 0.01194
Bi4 0.00221 -0.00518 0.00721
Bi5 0.00241 -0.00534 0.00123
Bi6 -0.00164 0.00009 -0.00382

Cl18 moved by -0.00147 -0.00360 -0.01449; energy -144221.319106
Cl1 -0.00026 0.00042 -0.00091
Cl2 -0.00263 0.00683 -0.00627
Cl3 0.00026 -0.00023 -0.00211
Cl4 -0.00416 -0.00134 -0.00198
Cl5 0.00026 0.00415 0.00550
Cl6 0.00032 -0.00066 -0.00395
Cl7 0.00084 -0.00050 0.00362
Cl8 -0.00023 0.00569 -0.00083
Cl9 -0.00036 0.00113 -0.00154
Cl10 -0.00130 0.00103 -0.00154
Cl11 -0.00272 0.00117 -0.02338
Cl12 0.00093 -0.00056 -0.00077
Cl13 0.00090 -0.01071 -0.00869
Cl14 0.00078 -0.00270 -0.00168
Cl15 -0.00219 0.00278 0.00099
Cl16 0.00401 -0.00540 0.00024
Cl17 0.00031 0.00051 -0.00074
Cl18 0.00685 0.02828 0.08672
Cl19 0.00182 -0.00194 -0.00142
Cl20 -0.00047 -0.00178 -0.00175
Cl21 -0.00032 0.00022 -0.00169
Cl22 0.00013 0.00131 -0.00028
Cl23 0.00003 -0.00076 -0.00190
Cl24 -0.00108 0.00027 0.00074
Cl25 0.00095 0.00110 -0.00114
Cl26 -0.00238 -0.00451 0.00107
Cl27 0.00061 -0.00044 0.00295
Cl28 -0.00027 0.00005 -0.00237
Cl29 0.00061 -0.00044 0.00338
Cl30 0.00033 0.00234 -0.00065
Cl31 -0.00079 -0.00123 0.00065
Cl32 -0.00010 0.00069 -0.00167
Cl33 0.00096 -0.00097 -0.00054
Zn1 -0.00045 -0.00157 0.00108
Zn2 -0.00053 0.00107 0.00219
Zn3 -0.00016 0.00148 0.00155
Dy1 -0.00597 -0.01763 -0.02803
Dy2 0.00526 -0.00061 -0.01537
Dy3 -0.00137 -0.00067 0.00332
Bi1 0.00157 -0.00707 -0.00234
Bi2 0.00085 -0.00050 0.00465
Bi3 -0.00069 -0.00331 -0.00747
Bi4 -0.00065 -0.00211 -0.00235
Bi5 -0.00215 0.00672 -0.00573
Bi6 0.00267 0.00039 0.01041

Cl19 moved by 0.01500 0.00000 0.00000; energy -144221.319215
Cl1 0.00007 -0.00064 -0.00016
Cl2 0.00214 0.00113 0.00045
Cl3 -0.00024 -0.00046 -0.00063
Cl4 0.00016 -0.00096 0.00023
Cl5 -0.00149 -0.00202 0.00058
Cl6 0.00076 -0.00032 -0.00163
Cl7 -0.00068 0.00132 0.00000
Cl8 0.00061 -0.00395 0.00078
Cl9 -0.00035 0.00039 -0.00068
Cl10 -0.00018 -0.00017 0.00026
Cl11 0.00056 -0.00040 -0.00123
Cl12 0.00135 -0.00009 -0.00026
Cl13 0.01018 0.00424 -0.00775
Cl14 0.00068 -0.00238 -0.00128
Cl15 0.00036 0.00023 0.00028
Cl16 -0.00168 -0.00114 0.00522
Cl17 0.00010 0.00070 -0.00106
Cl18 0.00090 -0.00072 -0.00256
Cl19 -0.07587 -0.01054 -0.02054
Cl20 0.01261 -0.00042 0.00158
Cl21 -0.00005 0.00018 -0.00110
Cl22 -0.00008 -0.00045 -0.00023
Cl23 -0.00017 0.00002 -0.00118
Cl24 -0.00085 -0.00065 0.00024
Cl25 0.00054 0.00083 0.00000
Cl26 -0.00053 0.00099 -0.00043
Cl27 -0.00004 0.00073 0.00007
Cl28 -0.00028 0.00031 -0.00073
Cl29 -0.00016 0.00050 0.00056
Cl30 0.00063 -0.00001 0.00007
Cl31 -0.00063 0.00278 0.00358
Cl32 -0.00032 0.00132 0.00062
Cl33 0.00005 0.00056 -0.00001
Zn1 0.00087 -0.00082 -0.00020
Zn2 -0.00128 -0.00004 -0.00084
Zn3 0.02974 0.01334 0.03673
Dy1 0.00076 0.00178 0.00066
Dy2 0.01683 -0.00719 -0.01285
Dy3 -0.00135 -0.00174 0.00118
Bi1 0.00049 -0.00101 -0.00050
Bi2 0.00067 0.00073 0.00231
Bi3 -0.00057 0.00206 0.00114
Bi4 0.00062 -0.00332 0.00242
Bi5 0.00454 0.00519 -0.00634
Bi6 0.00057 0.00013 0.00320

Cl19 moved by -0.01500 0.00000 0.00000; energy -144221.319196
Cl1 0.00004 -0.00069 -0.00016
Cl2 -0.00188 -0.00094 -0.00086
Cl3 -0.00026 -0.00049 -0.00062
Cl4 0.00038 -0.00139 0.00007
Cl5 -0.00081 0.00088 0.00132
Cl6 0.00073 -0.00043 -0.00197
Cl7 -0.00081 0.00149 0.00002
Cl8 -0.00029 0.00572 0.00114
Cl9 -0.00003 0.00040 -0.00042
Cl10 -0.00025 -0.00026 0.00010
Cl11 0.00080 -0.00066 -0.00110
Cl12 -0.00049 -0.00133 0.00149
Cl13 -0.01186 -0.00668 0.00811
Cl14 0.00067 -0.00244 -0.00126
Cl15 0.00033 0.00039 0.00005
Cl16 0.00204 -0.00048 -0.00472
Cl17 0.00009 0.00077 -0.00111
Cl18 0.00029 -0.00142 0.00037
Cl19 0.07772 0.01237 0.02450
Cl20 -0.01249 -0.00228 -0.00274
Cl21 -0.00012 0.00018 -0.00113
Cl22 -0.00018 -0.00017 -0.00049
Cl23 -0.00019 0.00003 -0.00119
Cl24 -0.00062 0.00137 0.00067
Cl25 0.00045 0.00070 0.00007
Cl26 -0.00057 0.00128 -0.00033
Cl27 -0.00047 0.00039 0.00004
Cl28 -0.00027 0.00030 -0.00079
Cl29 0.00073 0.00046 -0.00101
Cl30 0.00036 0.00401 -0.00020
Cl31 -0.00108 -0.00452 -0.00076
Cl32 -0.00033 0.00125 0.00016
Cl33 0.00000 0.00065 -0.00001
Zn1 -0.00101 -0.00124 -0.00168
Zn2 0.00081 0.00143 0.00001
Zn3 -0.03124 -0.01136 -0.04156
Dy1 0.00061 0.00128 -0.00027
Dy2 -0.01799 0.01011 0.01204
Dy3 -0.00116 -0.00188 0.00122
Bi1 0.00200 -0.00281 -0.00023
Bi2 0.00076 0.00089 0.00240
Bi3 -0.00169 0.00250 0.00302
Bi4 0.00092 -0.00390 0.00243
Bi5 -0.00418 -0.00380 0.00195
Bi6 0.00053 0.00033 0.00340

Cl19 moved by 0.00338 0.01462 0.00000; energy -144221.319412
Cl1 0.00006 -0.00067 -0.00012
Cl2 0.00122 0.00346 0.00015
Cl3 -0.00014 -0.00046 -0.00079
Cl4 0.00022 -0.00145 0.00037
Cl5 -0.00109 0.00075 0.00188
Cl6 0.00074 -0.00033 -0.00147
Cl7 -0.00084 0.00190 0.00047
Cl8 -0.00699 0.01566 0.00325
Cl9 -0.00083 0.00165 -0.00148
Cl10 -0.00003 -0.00011 0.00054
Cl11 0.00078 -0.00059 -0.00063
Cl12 0.00094 -0.00192 0.00114
Cl13 0.00516 -0.00206 -0.00467
Cl14 0.00067 -0.00239 -0.00119
Cl15 0.00048 0.00001 0.00024
Cl16 0.00039 -0.00375 0.00380
Cl17 0.00005 0.00071 -0.00107
Cl18 0.00016 -0.00158 0.00153
Cl19 -0.02759 -0.04503 -0.02744
Cl20 0.00166 -0.00241 -0.00031
Cl21 -0.00009 0.00011 -0.00110
Cl22 -0.00032 -0.00071 -0.00068
Cl23 -0.00020 0.00003 -0.00111
Cl24 -0.00172 0.00414 0.00123
Cl25 0.00031 0.00066 0.00029
Cl26 -0.00061 0.00167 -0.00035
Cl27 -0.00231 0.00269 -0.00098
Cl28 -0.00028 0.00032 -0.00054
Cl29 0.00161 0.00044 -0.00472
Cl30 0.00001 0.00500 -0.00118
Cl31 0.00240 0.00905 0.00611
Cl32 -0.00032 0.00125 0.00059
Cl33 0.00001 0.00082 0.00017
Zn1 0.00196 -0.00356 -0.00086
Zn2 -0.00004 0.00123 -0.00064
Zn3 0.01731 0.01268 0.02433
Dy1 0.00069 0.00071 -0.00121
Dy2 -0.00119 0.00812 -0.00084
Dy3 -0.00123 -0.00176 0.00087
Bi1 0.00566 -0.00912 -0.00149
Bi2 0.00058 0.00059 0.00250
Bi3 -0.00089 0.00431 0.00096
Bi4 0.00128 -0.00450 0.00309
Bi5 0.00195 0.00419 -0.00111
Bi6 0.00042 0.00024 0.00243

Cl19 moved by -0.00338 -0.01462 0.00000; energy -144221.319385
Cl1 0.00006 -0.00066 -0.00020
Cl2 -0.00094 -0.00327 -0.00055
Cl3 -0.00036 -0.00049 -0.00046
Cl4 0.00032 -0.00091 -0.00007
Cl5 -0.00122 -0.00194 0.00002
Cl6 0.00074 -0.00041 -0.00212
Cl7 -0.00063 0.00090 -0.00045
Cl8 0.00707 -0.01353 -0.00128
Cl9 0.00045 -0.00086 0.00036
Cl10 -0.00041 -0.00031 -0.00018
Cl11 0.00058 -0.00046 -0.00169
Cl12 -0.00006 0.00052 0.00013
Cl13 -0.00666 -0.00019 0.00479
Cl14 0.00068 -0.00243 -0.00134
Cl15 0.00021 0.00062 0.00009
Cl16 0.00000 0.00212 -0.00336
Cl17 0.00014 0.00075 -0.00108
Cl18 0.00104 -0.00056 -0.00372
Cl19 0.02934 0.04657 0.03054
Cl20 -0.00156 -0.00028 -0.00058
Cl21 -0.00007 0.00025 -0.00112
Cl22 0.00006 0.00009 -0.00002
Cl23 -0.00016 0.00002 -0.00126
Cl24 0.00021 -0.00346 -0.00034
Cl25 0.00069 0.00088 -0.00022
Cl26 -0.00049 0.00059 -0.00041
Cl27 0.00188 -0.00160 0.00113
Cl28 -0.00026 0.00028 -0.00097
Cl29 -0.00109 0.00052 0.00439
Cl30 0.00100 -0.00102 0.00106
Cl31 -0.00423 -0.01097 -0.00340
Cl32 -0.00032 0.00133 0.00021
Cl33 0.00004 0.00039 -0.00018
Zn1 -0.00213 0.00151 -0.00101
Zn2 -0.00044 0.00010 -0.00025
Zn3 -0.01871 -0.00994 -0.02809
Dy1 0.00068 0.00236 0.00161
Dy2 0.00029 -0.00556 -0.00048
Dy3 -0.00128 -0.00185 0.00150
Bi1 -0.00313 0.00534 0.00074
Bi2 0.00085 0.00104 0.00220
Bi3 -0.00138 0.00021 0.00319
Bi4 0.00024 -0.00271 0.00173
Bi5 -0.00171 -0.00318 -0.00303
Bi6 0.00069 0.00021 0.00416

Cl19 moved by 0.00147 0.00360 0.01449; energy -144221.318896
Cl1 0.00032 -0.00096 0.00028
Cl2 0.00024 0.00423 -0.00086
Cl3 -0.00047 -0.00068 0.00003
Cl4 0.00005 -0.00086 0.00088
Cl5 -0.00095 0.00209 0.00181
Cl6 0.00058 0.00035 0.00077
Cl7 -0.00078 0.00180 0.00067
Cl8 -0.00108 0.00471 -0.00148
Cl9 -0.00105 0.00196 -0.00313
Cl10 0.00028 -0.00028 0.00130
Cl11 0.00055 -0.00023 0.00104
Cl12 -0.00255 -0.00065 0.01673
Cl13 -0.00518 -0.00504 0.00059
Cl14 0.00063 -0.00264 -0.00042
Cl15 0.00026 -0.00025 0.00080
Cl16 0.00045 -0.00444 0.02058
Cl17 0.00021 0.00022 0.00081
Cl18 0.00021 -0.00139 0.00245
Cl19 -0.02945 -0.03414 -0.11185
Cl20 0.00210 -0.00004 0.00458
Cl21 0.00010 -0.00041 -0.00022
Cl22 -0.00029 -0.00099 0.00082
Cl23 -0.00069 0.00067 -0.00008
Cl24 -0.00141 -0.00164 -0.00056
Cl25 0.00045 0.00229 -0.00005
Cl26 -0.00060 0.00123 0.00008
Cl27 0.00068 -0.00036 0.00050
Cl28 -0.00037 0.00031 0.00081
Cl29 -0.00016 0.00004 0.00208
Cl30 0.00022 0.00400 -0.00312
Cl31 0.00224 0.01107 0.00499
Cl32 -0.00061 0.00176 0.00271
Cl33 -0.00004 0.00042 0.00140
Zn1 0.00310 -0.00504 0.00136
Zn2 0.00294 -0.00270 -0.00328
Zn3 0.03578 0.01715 0.04924
Dy1 0.00087 0.00045 -0.00299
Dy2 -0.00842 0.00769 0.01422
Dy3 -0.00081 -0.00080 -0.00347
Bi1 0.00176 -0.00618 0.00379
Bi2 0.00036 0.00156 0.00027
Bi3 -0.00050 0.00278 -0.00450
Bi4 0.00041 -0.00275 -0.00074
Bi5 -0.00037 0.00687 0.00243
Bi6 0.00102 -0.00117 -0.00132

Cl19 moved by -0.00147 -0.00360 -0.01449; energy -144221.318829
Cl1 -0.00021 -0.00037 -0.00059
Cl2 -0.00001 -0.00401 0.00040
Cl3 -0.00003 -0.00027 -0.00127
Cl4 0.00048 -0.00149 -0.00058
Cl5 -0.00135 -0.00323 0.00010
Cl6 0.00091 -0.00110 -0.00436
Cl7 -0.00071 0.00101 -0.00066
Cl8 0.00140 -0.00301 0.00335
Cl9 0.00067 -0.00117 0.00203
Cl10 -0.00071 -0.00014 -0.00093
Cl11 0.00081 -0.00082 -0.00337
Cl12 0.00351 -0.00072 -0.01600
Cl13 0.00376 0.00274 -0.00056
Cl14 0.00072 -0.00218 -0.00212
Cl15 0.00044 0.00086 -0.00047
Cl16 -0.00003 0.00274 -0.01930
Cl17 -0.00002 0.00125 -0.00298
Cl18 0.00100 -0.00075 -0.00464
Cl19 0.03472 0.03682 0.11776
Cl20 -0.00206 -0.00268 -0.00554
Cl21 -0.00027 0.00077 -0.00201
Cl22 0.00003 0.00036 -0.00154
Cl23 0.00033 -0.00063 -0.00230
Cl24 -0.00006 0.00235 0.00148
Cl25 0.00054 -0.00077 0.00013
Cl26 -0.00050 0.00103 -0.00084
Cl27 -0.00118 0.00149 -0.00040
Cl28 -0.00017 0.00030 -0.00233
Cl29 0.00072 0.00091 -0.00254
Cl30 0.00077 0.00006 0.00299
Cl31 -0.00406 -0.01298 -0.00219
Cl32 -0.00003 0.00082 -0.00193
Cl33 0.00009 0.00079 -0.00142
Zn1 -0.00327 0.00300 -0.00327
Zn2 -0.00347 0.00408 0.00238
Zn3 -0.04027 -0.01606 -0.05635
Dy1 0.00051 0.00260 0.00340
Dy2 0.00677 -0.00460 -0.01480
Dy3 -0.00172 -0.00282 0.00589
Bi1 0.00072 0.00235 -0.00450
Bi2 0.00107 0.00005 0.00443
Bi3 -0.00174 0.00180 0.00862
Bi4 0.00113 -0.00446 0.00562
Bi5 0.00066 -0.00558 -0.00671
Bi6 0.00008 0.00164 0.00792

Cl20 moved by 0.01500 0.00000 0.00000; energy -144221.318801
Cl1 0.00013 -0.00059 -0.00006
Cl2 0.00019 0.00039 -0.00013
Cl3 -0.00023 -0.00053 -0.00077
Cl4 0.00026 -0.00116 0.00032
Cl5 -0.00118 -0.00049 0.00128
Cl6 0.00062 -0.00016 -0.00122
Cl7 -0.00069 0.00146 0.00035
Cl8 0.00019 0.00137 0.00129
Cl9 0.00016 -0.00019 -0.00061
Cl10 -0.00027 -0.00019 0.00021
Cl11 0.00067 -0.00048 -0.00062
Cl12 0.02925 -0.00376 0.00032
Cl13 -0.00039 -0.00154 0.00118
Cl14 0.00060 -0.00251 -0.00118
Cl15 0.00030 0.00031 0.00030
Cl16 0.00009 -0.00084 0.00091
Cl17 0.00015 0.00058 -0.00053
Cl18 0.00058 -0.00101 -0.00060
Cl19 0.01306 -0.00045 0.00280
Cl20 -0.13177 0.02435 -0.02616
Cl21 0.00029 0.00005 -0.00082
Cl22 -0.00019 -0.00035 -0.00007
Cl23 -0.00019 0.00005 -0.00104
Cl24 -0.00070 0.00023 0.00056
Cl25 0.00228 0.00364 0.00115
Cl26 -0.00055 0.00110 -0.00023
Cl27 -0.00006 0.00037 0.00045
Cl28 -0.00023 0.00034 -0.00013
Cl29 0.00027 0.00044 0.00046
Cl30 0.00081 0.00215 -0.00036
Cl31 0.00575 -0.01041 0.00132
Cl32 0.00004 0.00209 0.00270
Cl33 0.00002 0.00053 0.00041
Zn1 -0.00363 -0.00096 0.00097
Zn2 0.00932 0.01761 0.01469
Zn3 0.07444 -0.03051 0.00353
Dy1 0.00065 0.00149 -0.00074
Dy2 -0.00014 0.00053 -0.00226
Dy3 -0.00175 -0.00137 0.00015
Bi1 0.00128 -0.00235 -0.00057
Bi2 0.00047 0.00113 0.00225
Bi3 -0.00110 0.00214 0.00082
Bi4 0.00067 -0.00349 0.00128
Bi5 -0.00019 0.00172 -0.00361
Bi6 0.00073 -0.00073 0.00200

Cl20 moved by -0.01500 0.00000 0.00000; energy -144221.318828
Cl1 -0.00001 -0.00074 -0.00026
Cl2 0.00002 -0.00025 -0.00032
Cl3 -0.00026 -0.00041 -0.00049
Cl4 0.00028 -0.00119 -0.00001
Cl5 -0.00113 -0.00067 0.00062
Cl6 0.00086 -0.00058 -0.00237
Cl7 -0.00079 0.00134 -0.00034
Cl8 0.00010 0.00042 0.00064
Cl9 -0.00054 0.00098 -0.00050
Cl10 -0.00016 -0.00023 0.00015
Cl11 0.00069 -0.00057 -0.00171
Cl12 -0.02844 0.00234 0.00051
Cl13 -0.00108 -0.00076 -0.00108
Cl14 0.00074 -0.00231 -0.00136
Cl15 0.00040 0.00031 0.00003
Cl16 0.00031 -0.00078 -0.00036
Cl17 0.00005 0.00088 -0.00164
Cl18 0.00061 -0.00113 -0.00159
Cl19 -0.01205 0.00204 0.00043
Cl20 0.12623 -0.02344 0.02591
Cl21 -0.00045 0.00031 -0.00141
Cl22 -0.00007 -0.00027 -0.00065
Cl23 -0.00017 -0.00001 -0.00134
Cl24 -0.00078 0.00047 0.00035
Cl25 -0.00127 -0.00212 -0.00108
Cl26 -0.00054 0.00116 -0.00053
Cl27 -0.00043 0.00074 -0.00033
Cl28 -0.00031 0.00027 -0.00137
Cl29 0.00029 0.00052 -0.00088
Cl30 0.00018 0.00188 0.00023
Cl31 -0.00746 0.00857 0.00152
Cl32 -0.00068 0.00050 -0.00181
Cl33 0.00002 0.00068 -0.00042
Zn1 0.00348 -0.00109 -0.00285
Zn2 -0.01000 -0.01690 -0.01649
Zn3 -0.06963 0.03024 -0.00634
Dy1 0.00072 0.00157 0.00113
Dy2 -0.00069 0.00189 0.00075
Dy3 -0.00078 -0.00223 0.00226
Bi1 0.00122 -0.00145 -0.00017
Bi2 0.00096 0.00048 0.00247
Bi3 -0.00116 0.00241 0.00334
Bi4 0.00087 -0.00373 0.00357
Bi5 0.00049 -0.00032 -0.00081
Bi6 0.00037 0.00117 0.00460

Cl20 moved by 0.00338 0.01462 0.00000; energy -144221.319366
Cl1 -0.00009 -0.00024 -0.00008
Cl2 0.00019 0.00136 0.00034
Cl3 -0.00016 -0.00042 -0.00097
Cl4 0.00026 -0.00117 0.00030
Cl5 -0.00122 -0.00029 0.00132
Cl6 0.00064 -0.00014 -0.00125
Cl7 -0.00071 0.00150 0.00029
Cl8 0.00009 0.00211 0.00157
Cl9 -0.00044 0.00160 -0.00160
Cl10 -0.00004 0.00022 0.00062
Cl11 0.00069 -0.00049 -0.00062
Cl12 0.00729 -0.00304 0.00041
Cl13 -0.00065 -0.00213 -0.00024
Cl14 0.00068 -0.00245 -0.00127
Cl15 0.00031 0.00033 0.00027
Cl16 0.00021 -0.00110 0.00080
Cl17 0.00010 0.00057 -0.00086
Cl18 0.00058 -0.00106 -0.00056
Cl19 0.00424 -0.00075 0.00328
Cl20 -0.00510 -0.05412 -0.04276
Cl21 -0.00043 0.00027 -0.00157
Cl22 -0.00018 -0.00033 -0.00017
Cl23 -0.00018 -0.00011 -0.00099
Cl24 -0.00101 0.00043 0.00026
Cl25 0.00302 0.00529 0.00239
Cl26 -0.00054 0.00111 -0.00026
Cl27 -0.00003 0.00039 0.00025
Cl28 -0.00018 0.00028 -0.00003
Cl29 0.00032 0.00045 0.00015
Cl30 0.00040 0.00257 -0.00138
Cl31 -0.00701 0.00750 0.00049
Cl32 0.00032 0.00102 0.00580
Cl33 0.00003 0.00052 0.00030
Zn1 0.00090 -0.00322 0.00104
Zn2 0.01863 0.03292 0.03193
Zn3 -0.02123 0.01322 0.00187
Dy1 0.00063 0.00150 -0.00073
Dy2 -0.00094 0.00047 -0.00401
Dy3 -0.00193 -0.00045 0.00070
Bi1 0.00184 -0.00446 0.00020
Bi2 0.00097 -0.00029 0.00271
Bi3 -0.00112 0.00218 0.00098
Bi4 0.00073 -0.00354 0.00174
Bi5 -0.00044 0.00262 -0.00224
Bi6 0.00058 -0.00059 0.00157

Cl20 moved by -0.00338 -0.01462 0.00000; energy -144221.319402
Cl1 0.00020 -0.00108 -0.00025
Cl2 0.00002 -0.00121 -0.00075
Cl3 -0.00034 -0.00052 -0.00029
Cl4 0.00027 -0.00119 0.00000
Cl5 -0.00108 -0.00088 0.00059
Cl6 0.00084 -0.00061 -0.00235
Cl7 -0.00077 0.00131 -0.00028
Cl8 0.00020 -0.00030 0.00038
Cl9 0.00006 -0.00080 0.00050
Cl10 -0.00040 -0.00063 -0.00026
Cl11 0.00068 -0.00057 -0.00171
Cl12 -0.00640 0.00163 0.00077
Cl13 -0.00081 -0.00016 0.00033
Cl14 0.00067 -0.00237 -0.00127
Cl15 0.00039 0.00030 0.00006
Cl16 0.00019 -0.00052 -0.00026
Cl17 0.00009 0.00089 -0.00131
Cl18 0.00062 -0.00108 -0.00163
Cl19 -0.00322 0.00236 -0.00037
Cl20 0.00649 0.05184 0.04385
Cl21 0.00026 0.00009 -0.00067
Cl22 -0.00008 -0.00030 -0.00055
Cl23 -0.00018 0.00017 -0.00138
Cl24 -0.00046 0.00028 0.00065
Cl25 -0.00208 -0.00389 -0.00237
Cl26 -0.00056 0.00116 -0.00050
Cl27 -0.00046 0.00073 -0.00012
Cl28 -0.00036 0.00033 -0.00149
Cl29 0.00023 0.00052 -0.00057
Cl30 0.00060 0.00145 0.00126
Cl31 0.00538 -0.00935 0.00235
Cl32 -0.00097 0.00159 -0.00498
Cl33 0.00002 0.00068 -0.00031
Zn1 -0.00106 0.00116 -0.00294
Zn2 -0.02022 -0.03224 -0.03477
Zn3 0.01994 -0.01024 -0.00492
Dy1 0.00074 0.00156 0.00112
Dy2 0.00008 0.00200 0.00249
Dy3 -0.00059 -0.00314 0.00169
Bi1 0.00066 0.00063 -0.00095
Bi2 0.00046 0.00191 0.00201
Bi3 -0.00115 0.00237 0.00319
Bi4 0.00081 -0.00368 0.00310
Bi5 0.00075 -0.00125 -0.00216
Bi6 0.00053 0.00103 0.00503

Cl20 moved by 0.00147 0.00360 0.01449; energy -144221.319086
Cl1 0.00028 -0.00002 -0.00017
Cl2 0.00005 0.00133 0.00064
Cl3 -0.00003 -0.00044 -0.00129
Cl4 0.00025 -0.00112 0.00057
Cl5 -0.00117 -0.00019 0.00187
Cl6 0.00038 0.00025 -0.00032
Cl7 -0.00063 0.00157 0.00089
Cl8 0.00016 0.00223 0.00163
Cl9 -0.00020 0.00086 -0.00140
Cl10 -0.00022 0.00018 0.00033
Cl11 0.00067 -0.00039 0.00030
Cl12 0.00783 -0.00121 0.00326
Cl13 0.00114 -0.00360 0.00524
Cl14 0.00069 -0.00277 -0.00121
Cl15 0.00021 0.00035 0.00048
Cl16 0.00029 -0.00099 0.00138
Cl17 0.00018 0.00025 0.00011
Cl18 0.00057 -0.00091 0.00030
Cl19 0.00407 0.00002 0.00692
Cl20 -0.03048 -0.04913 -0.07926
Cl21 0.00016 -0.00056 -0.00090
Cl22 -0.00027 -0.00037 0.00030
Cl23 -0.00011 0.00035 -0.00063
Cl24 -0.00095 0.00033 0.00040
Cl25 0.00299 0.00378 0.00061
Cl26 -0.00053 0.00102 0.00000
Cl27 0.00019 0.00009 0.00104
Cl28 -0.00006 0.00049 0.00134
Cl29 0.00042 0.00031 0.00130
Cl30 0.00042 0.00207 -0.00095
Cl31 -0.00093 -0.00084 -0.00055
Cl32 -0.00044 0.00484 0.01749
Cl33 0.00005 0.00038 0.00103
Zn1 -0.00123 -0.00212 0.00197
Zn2 0.02646 0.03996 0.04575
Zn3 -0.00757 0.00707 0.00430
Dy1 0.00051 0.00142 -0.00239
Dy2 -0.00096 -0.00100 -0.00522
Dy3 -0.00304 0.00082 -0.00188
Bi1 0.00180 -0.00363 -0.00062
Bi2 0.00040 0.00087 0.00273
Bi3 -0.00112 0.00186 -0.00095
Bi4 0.00053 -0.00328 -0.00031
Bi5 -0.00130 0.00360 -0.00418
Bi6 0.00054 -0.00372 0.00005

Cl20 moved by -0.00147 -0.00360 -0.01449; energy -144221.319088
Cl1 -0.00017 -0.00132 -0.00014
Cl2 0.00016 -0.00115 -0.00104
Cl3 -0.00047 -0.00050 0.00005
Cl4 0.00028 -0.00123 -0.00027
Cl5 -0.00114 -0.00097 0.00004
Cl6 0.00111 -0.00100 -0.00327
Cl7 -0.00085 0.00124 -0.00087
Cl8 0.00013 -0.00042 0.00031
Cl9 -0.00018 -0.00006 0.00028
Cl10 -0.00021 -0.00061 0.00004
Cl11 0.00068 -0.00066 -0.00262
Cl12 -0.00707 -0.00018 -0.00212
Cl13 -0.00254 0.00122 -0.00498
Cl14 0.00066 -0.00205 -0.00132
Cl15 0.00049 0.00027 -0.00015
Cl16 0.00012 -0.00063 -0.00083
Cl17 0.00001 0.00121 -0.00227
Cl18 0.00063 -0.00123 -0.00249
Cl19 -0.00301 0.00159 -0.00396
Cl20 0.03373 0.04917 0.08157
Cl21 -0.00033 0.00091 -0.00132
Cl22 0.00001 -0.00026 -0.00101
Cl23 -0.00025 -0.00030 -0.00174
Cl24 -0.00053 0.00037 0.00050
Cl25 -0.00202 -0.00225 -0.00056
Cl26 -0.00057 0.00125 -0.00076
Cl27 -0.00067 0.00102 -0.00092
Cl28 -0.00048 0.00011 -0.00287
Cl29 0.00013 0.00065 -0.00171
Cl30 0.00057 0.00196 0.00081
Cl31 -0.00086 -0.00083 0.00337
Cl32 -0.00015 -0.00235 -0.01715
Cl33 0.00000 0.00083 -0.00104
Zn1 0.00108 0.00005 -0.00384
Zn2 -0.02954 -0.04151 -0.04964
Zn3 0.00601 -0.00431 -0.00725
Dy1 0.00086 0.00164 0.00278
Dy2 0.00009 0.00343 0.00368
Dy3 0.00054 -0.00444 0.00426
Bi1 0.00070 -0.00020 -0.00011
Bi2 0.00104 0.00075 0.00197
Bi3 -0.00115 0.00270 0.00510
Bi4 0.00100 -0.00394 0.00514
Bi5 0.00156 -0.00219 -0.00022
Bi6 0.00058 0.00421 0.00654

Cl21 moved by 0.01500 0.00000 0.00000; energy -144221.319302
Cl1 0.00817 -0.00742 0.00193
Cl2 0.00014 0.00006 -0.00017
Cl3 0.00739 -0.00160 -0.00433
Cl4 0.00030 -0.00138 0.00030
Cl5 -0.00112 -0.00063 0.00111
Cl6 0.00117 -0.00099 -0.00101
Cl7 -0.00067 0.00115 -0.00002
Cl8 0.00016 0.00092 0.00101
Cl9 -0.00001 0.00038 -0.00050
Cl10 -0.00150 -0.00318 -0.00144
Cl11 0.00058 -0.00070 -0.00094
Cl12 0.00142 0.00042 -0.00054
Cl13 -0.00067 -0.00117 0.00017
Cl14 0.01288 0.00003 0.00383
Cl15 0.00024 0.00063 0.00016
Cl16 0.00021 -0.00080 0.00048
Cl17 -0.00131 0.00085 -0.00324
Cl18 0.00064 -0.00115 -0.00084
Cl19 0.00055 0.00079 0.00166
Cl20 0.00039 -0.00180 -0.00014
Cl21 -0.06361 0.01442 -0.03133
Cl22 -0.00045 -0.00012 0.00022
Cl23 -0.00027 -0.00124 -0.00115
Cl24 -0.00076 0.00041 0.00050
Cl25 0.00029 0.00021 0.00003
Cl26 -0.00054 0.00106 -0.00039
Cl27 -0.00021 0.00059 0.00007
Cl28 -0.00062 0.00002 -0.00062
Cl29 0.00013 0.00070 0.00000
Cl30 0.00050 0.00205 -0.00001
Cl31 -0.00075 -0.00104 0.00135
Cl32 0.00019 -0.00628 -0.00063
Cl33 0.00001 0.00042 -0.00047
Zn1 -0.00017 -0.00112 -0.00081
Zn2 0.00082 0.00235 -0.00125
Zn3 -0.00120 0.00174 -0.00162
Dy1 0.00049 0.00197 -0.00025
Dy2 -0.00044 0.00117 -0.00118
Dy3 0.00825 0.01025 0.01614
Bi1 0.00114 -0.00189 -0.00070
Bi2 0.02608 -0.01531 0.01917
Bi3 -0.00107 0.00212 0.00072
Bi4 0.00149 -0.00367 0.00332
Bi5 0.00017 0.00069 -0.00253
Bi6 0.00155 0.00609 0.00392

Cl21 moved by -0.01500 0.00000 0.00000; energy -144221.319297
Cl1 -0.00813 0.00618 -0.00228
Cl2 0.00007 0.00008 -0.00027
Cl3 -0.00794 0.00079 0.00317
Cl4 0.00023 -0.00097 0.00000
Cl5 -0.00119 -0.00053 0.00080
Cl6 0.00032 0.00025 -0.00260
Cl7 -0.00082 0.00166 0.00004
Cl8 0.00013 0.00085 0.00092
Cl9 -0.00037 0.00041 -0.00059
Cl10 0.00108 0.00280 0.00181
Cl11 0.00078 -0.00035 -0.00141
Cl12 -0.00053 -0.00185 0.00170
Cl13 -0.00077 -0.00112 -0.00006
Cl14 -0.01167 -0.00496 -0.00660
Cl15 0.00045 -0.00001 0.00017
Cl16 0.00020 -0.00082 0.00006
Cl17 0.00151 0.00059 0.00119
Cl18 0.00056 -0.00099 -0.00137
Cl19 0.00048 0.00083 0.00128
Cl20 -0.00034 -0.00092 -0.00079
Cl21 0.06494 -0.01545 0.02987
Cl22 0.00019 -0.00051 -0.00095
Cl23 -0.00009 0.00133 -0.00124
Cl24 -0.00072 0.00029 0.00041
Cl25 0.00070 0.00132 0.00004
Cl26 -0.00056 0.00121 -0.00037
Cl27 -0.00028 0.00052 0.00006
Cl28 0.00006 0.00060 -0.00090
Cl29 0.00042 0.00026 -0.00042
Cl30 0.00049 0.00197 -0.00011
Cl31 -0.00098 -0.00070 0.00148
Cl32 -0.00088 0.00884 0.00140
Cl33 0.00005 0.00079 0.00049
Zn1 0.00001 -0.00092 -0.00109
Zn2 -0.00130 -0.00100 0.00039
Zn3 0.00013 0.00080 -0.00140
Dy1 0.00089 0.00108 0.00065
Dy2 -0.00040 0.00127 -0.00029
Dy3 -0.01058 -0.01389 -0.01381
Bi1 0.00136 -0.00190 -0.00005
Bi2 -0.02602 0.01827 -0.01515
Bi3 -0.00120 0.00243 0.00347
Bi4 0.00003 -0.00354 0.00150
Bi5 0.00012 0.00068 -0.00188
Bi6 -0.00044 -0.00569 0.00272

Cl21 moved by 0.00338 0.01462 0.00000; energy -144221.319426
Cl1 -0.00584 0.01185 -0.00367
Cl2 0.00010 -0.00004 -0.00013
Cl3 -0.00147 -0.00071 0.00305
Cl4 0.00020 -0.00065 0.00014
Cl5 -0.00113 -0.00066 0.00126
Cl6 0.00027 0.00045 -0.00266
Cl7 -0.00082 0.00124 0.00066
Cl8 0.00003 0.00075 0.00125
Cl9 0.00002 0.00063 0.00009
Cl10 -0.00030 0.00170 -0.00026
Cl11 0.00072 0.00024 -0.00173
Cl12 0.00268 0.00147 -0.00232
Cl13 -0.00074 -0.00113 -0.00001
Cl14 0.00799 -0.00887 0.00092
Cl15 0.00034 -0.00021 0.00019
Cl16 0.00024 -0.00076 0.00020
Cl17 -0.00064 -0.00256 -0.00186
Cl18 0.00058 -0.00087 -0.00113
Cl19 0.00053 0.00074 0.00094
Cl20 -0.00002 -0.00134 -0.00115
Cl21 0.00025 -0.04860 -0.01911
Cl22 0.00017 -0.00068 -0.00096
Cl23 0.00012 0.00457 -0.00170
Cl24 -0.00078 0.00053 0.00056
Cl25 0.00080 0.00188 -0.00019
Cl26 -0.00042 0.00090 -0.00037
Cl27 -0.00027 0.00060 0.00027
Cl28 -0.00242 0.00408 -0.00012
Cl29 0.00035 0.00036 -0.00028
Cl30 0.00052 0.00219 0.00007
Cl31 -0.00091 -0.00012 0.00124
Cl32 -0.00437 0.01445 0.00069
Cl33 0.00119 0.00026 0.00462
Zn1 -0.00004 -0.00197 -0.00118
Zn2 -0.00059 -0.00136 0.00189
Zn3 -0.00099 0.00072 0.00016
Dy1 0.00120 0.00039 -0.00107
Dy2 -0.00050 0.00165 -0.00073
Dy3 0.00363 0.02010 0.01765
Bi1 0.00115 -0.00199 -0.00172
Bi2 -0.00013 0.01272 -0.00076
Bi3 -0.00117 0.00215 0.00351
Bi4 0.00081 -0.00148 0.00162
Bi5 0.00013 0.00036 -0.00219
Bi6 -0.00048 -0.01297 0.00429

Cl21 moved by -0.00338 -0.01462 0.00000; energy -144221.319414
Cl1 0.00600 -0.01312 0.00333
Cl2 0.00011 0.00018 -0.00031
Cl3 0.00100 -0.00027 -0.00427
Cl4 0.00033 -0.00171 0.00016
Cl5 -0.00118 -0.00050 0.00064
Cl6 0.00122 -0.00121 -0.00094
Cl7 -0.00066 0.00157 -0.00066
Cl8 0.00025 0.00102 0.00067
Cl9 -0.00040 0.00015 -0.00119
Cl10 -0.00016 -0.00218 0.00059
Cl11 0.00065 -0.00130 -0.00061
Cl12 -0.00184 -0.00293 0.00354
Cl13 -0.00071 -0.00116 0.00012
Cl14 -0.00670 0.00406 -0.00346
Cl15 0.00036 0.00083 0.00013
Cl16 0.00016 -0.00086 0.00034
Cl17 0.00086 0.00404 -0.00020
Cl18 0.00062 -0.00126 -0.00108
Cl19 0.00051 0.00089 0.00200
Cl20 0.00007 -0.00137 0.00022
Cl21 0.00014 0.05036 0.01844
Cl22 -0.00043 0.00006 0.00024
Cl23 -0.00048 -0.00453 -0.00067
Cl24 -0.00069 0.00017 0.00035
Cl25 0.00018 -0.00036 0.00027
Cl26 -0.00068 0.00137 -0.00039
Cl27 -0.00022 0.00051 -0.00015
Cl28 0.00190 -0.00349 -0.00141
Cl29 0.00020 0.00060 -0.00014
Cl30 0.00048 0.00183 -0.00020
Cl31 -0.00081 -0.00163 0.00159
Cl32 0.00388 -0.01222 0.00007
Cl33 -0.00116 0.00095 -0.00471
Zn1 -0.00012 -0.00006 -0.00071
Zn2 0.00010 0.00272 -0.00277
Zn3 -0.00007 0.00182 -0.00321
Dy1 0.00016 0.00268 0.00150
Dy2 -0.00034 0.00080 -0.00073
Dy3 -0.00645 -0.02495 -0.01674
Bi1 0.00134 -0.00180 0.00098
Bi2 0.00123 -0.01082 0.00535
Bi3 -0.00110 0.00241 0.00067
Bi4 0.00070 -0.00578 0.00321
Bi5 0.00017 0.00102 -0.00222
Bi6 0.00159 0.01348 0.00233

Cl21 moved by 0.00147 0.00360 0.01449; energy -144221.319201
Cl1 0.00052 0.00124 -0.00049
Cl2 0.00014 -0.00004 0.00007
Cl3 -0.00365 0.00320 -0.00229
Cl4 0.00021 -0.00093 0.00029
Cl5 -0.00104 -0.00063 0.00191
Cl6 0.00074 -0.00017 -0.00239
Cl7 -0.00082 0.00214 0.00127
Cl8 -0.00010 0.00091 0.00158
Cl9 0.00026 0.00046 0.00075
Cl10 -0.00163 0.00017 -0.00169
Cl11 0.00057 -0.00014 -0.00184
Cl12 -0.00022 -0.00161 0.00123
Cl13 -0.00058 -0.00134 0.00038
Cl14 0.00705 -0.00496 0.00008
Cl15 0.00053 -0.00050 0.00044
Cl16 0.00030 -0.00082 0.00086
Cl17 0.00194 -0.00129 0.01463
Cl18 0.00058 -0.00092 -0.00055
Cl19 0.00053 0.00080 0.00224
Cl20 0.00032 -0.00189 -0.00031
Cl21 -0.03195 -0.02211 -0.06981
Cl22 0.00014 -0.00086 -0.00025
Cl23 0.00051 0.00395 -0.00267
Cl24 -0.00085 0.00074 0.00081
Cl25 0.00068 0.00094 -0.00019
Cl26 -0.00064 0.00159 0.00011
Cl27 -0.00019 0.00053 0.00134
Cl28 -0.00216 0.00279 -0.00033
Cl29 0.00047 -0.00001 0.00100
Cl30 0.00050 0.00221 0.00068
Cl31 -0.00081 -0.00107 0.00163
Cl32 -0.00142 0.00326 -0.00248
Cl33 0.00067 0.00044 0.00323
Zn1 -0.00038 -0.00179 -0.00154
Zn2 -0.00098 0.00200 0.00074
Zn3 -0.00084 0.00162 -0.00251
Dy1 0.00116 0.00011 -0.00132
Dy2 -0.00034 0.00141 -0.00231
Dy3 0.00889 0.02566 0.03768
Bi1 0.00107 -0.00217 -0.00355
Bi2 0.02141 -0.00934 0.02230
Bi3 -0.00137 0.00299 0.00202
Bi4 -0.00097 -0.00314 -0.00280
Bi5 0.00009 0.00082 -0.00427
Bi6 0.00164 -0.00423 0.00631

Cl21 moved by -0.00147 -0.00360 -0.01449; energy -144221.319219
Cl1 -0.00030 -0.00273 0.00021
Cl2 0.00007 0.00018 -0.00051
Cl3 0.00314 -0.00411 0.00099
Cl4 0.00032 -0.00143 0.00001
Cl5 -0.00127 -0.00053 -0.00001
Cl6 0.00076 -0.00058 -0.00118
Cl7 -0.00066 0.00066 -0.00127
Cl8 0.00039 0.00086 0.00035
Cl9 -0.00063 0.00033 -0.00184
Cl10 0.00118 -0.00062 0.00203
Cl11 0.00079 -0.00093 -0.00049
Cl12 0.00113 0.00019 -0.00009
Cl13 -0.00087 -0.00095 -0.00028
Cl14 -0.00580 0.00017 -0.00261
Cl15 0.00017 0.00113 -0.00012
Cl16 0.00010 -0.00079 -0.00031
Cl17 -0.00176 0.00280 -0.01727
Cl18 0.00062 -0.00122 -0.00165
Cl19 0.00050 0.00083 0.00070
Cl20 -0.00026 -0.00084 -0.00062
Cl21 0.03263 0.02455 0.06977
Cl22 -0.00041 0.00024 -0.00045
Cl23 -0.00089 -0.00398 0.00032
Cl24 -0.00063 -0.00004 0.00010
Cl25 0.00031 0.00058 0.00026
Cl26 -0.00046 0.00067 -0.00088
Cl27 -0.00029 0.00059 -0.00123
Cl28 0.00165 -0.00221 -0.00120
Cl29 0.00008 0.00098 -0.00142
Cl30 0.00049 0.00181 -0.00080
Cl31 -0.00092 -0.00068 0.00120
Cl32 0.00078 -0.00067 0.00326
Cl33 -0.00062 0.00078 -0.00327
Zn1 0.00021 -0.00025 -0.00035
Zn2 0.00049 -0.00060 -0.00160
Zn3 -0.00023 0.00093 -0.00053
Dy1 0.00021 0.00298 0.00172
Dy2 -0.00049 0.00104 0.00084
Dy3 -0.01206 -0.03154 -0.03728
Bi1 0.00142 -0.00162 0.00280
Bi2 -0.02018 0.01118 -0.01728
Bi3 -0.00089 0.00155 0.00212
Bi4 0.00253 -0.00409 0.00768
Bi5 0.00020 0.00056 -0.00014
Bi6 -0.00052 0.00484 0.00027

Cl22 moved by 0.01500 0.00000 0.00000; energy -144221.319358
Cl1 0.00013 -0.00265 -0.00227
Cl2 0.00016 -0.00002 -0.00040
Cl3 -0.00012 -0.00041 -0.00105
Cl4 0.00073 -0.00188 0.00032
Cl5 -0.00118 -0.00077 0.00064
Cl6 0.00195 0.00498 0.00052
Cl7 -0.00083 -0.00168 -0.00141
Cl8 0.00026 0.00079 0.00076
Cl9 -0.00030 0.00049 -0.00100
Cl10 -0.00025 -0.00053 0.00016
Cl11 0.00016 -0.00202 -0.00010
Cl12 0.00050 -0.00066 0.00042
Cl13 -0.00082 -0.00112 0.00001
Cl14 0.00013 -0.00173 -0.00189
Cl15 0.00710 0.00316 -0.00197
Cl16 0.00025 -0.00095 0.00052
Cl17 0.01246 -0.00279 0.00228
Cl18 0.00043 -0.00081 -0.00141
Cl19 0.00057 0.00061 0.00135
Cl20 -0.00003 -0.00140 -0.00060
Cl21 -0.00040 0.00057 -0.00089
Cl22 -0.05651 -0.01038 0.02316
Cl23 -0.00020 -0.00019 -0.00109
Cl24 -0.00077 0.00059 0.00045
Cl25 0.00057 0.00079 -0.00020
Cl26 0.00805 -0.00181 0.00068
Cl27 -0.00031 0.00115 -0.00246
Cl28 -0.00041 -0.00031 -0.00017
Cl29 -0.00133 0.00048 0.00153
Cl30 0.00022 0.00232 -0.00035
Cl31 -0.00088 -0.00083 0.00131
Cl32 -0.00026 0.00119 0.00032
Cl33 -0.00037 0.00048 0.00100
Zn1 -0.00008 -0.00118 -0.00050
Zn2 -0.00021 0.00073 -0.00020
Zn3 -0.00056 0.00123 -0.00121
Dy1 0.00099 0.00428 -0.00161
Dy2 -0.00070 0.00179 -0.00026
Dy3 -0.00004 -0.00156 -0.00003
Bi1 0.00129 -0.00189 0.00113
Bi2 0.00240 0.00067 0.00490
Bi3 0.01039 0.01905 -0.01058
Bi4 0.01434 -0.01019 -0.01022
Bi5 0.00172 -0.00006 -0.00270
Bi6 0.00177 0.00247 0.00310

Cl22 moved by -0.01500 0.00000 0.00000; energy -144221.319365
Cl1 -0.00001 0.00134 0.00198
Cl2 0.00006 0.00015 -0.00004
Cl3 -0.00037 -0.00053 -0.00022
Cl4 -0.00021 -0.00061 -0.00002
Cl5 -0.00112 -0.00040 0.00126
Cl6 -0.00046 -0.00568 -0.00410
Cl7 -0.00066 0.00443 0.00139
Cl8 0.00002 0.00099 0.00116
Cl9 -0.00008 0.00030 -0.00010
Cl10 -0.00018 0.00010 0.00020
Cl11 0.00119 0.00100 -0.00222
Cl12 0.00041 -0.00075 0.00074
Cl13 -0.00063 -0.00117 0.00010
Cl14 0.00123 -0.00307 -0.00066
Cl15 -0.00640 -0.00242 0.00216
Cl16 0.00015 -0.00067 0.00004
Cl17 -0.01211 0.00401 -0.00423
Cl18 0.00079 -0.00135 -0.00078
Cl19 0.00047 0.00102 0.00159
Cl20 0.00009 -0.00132 -0.00034
Cl21 0.00023 -0.00020 -0.00133
Cl22 0.05550 0.01038 -0.02327
Cl23 -0.00016 0.00023 -0.00128
Cl24 -0.00071 0.00011 0.00046
Cl25 0.00042 0.00074 0.00028
Cl26 -0.00910 0.00397 -0.00146
Cl27 -0.00018 -0.00003 0.00255
Cl28 -0.00012 0.00092 -0.00136
Cl29 0.00185 0.00048 -0.00184
Cl30 0.00077 0.00171 0.00022
Cl31 -0.00085 -0.00092 0.00152
Cl32 -0.00037 0.00138 0.00046
Cl33 0.00041 0.00072 -0.00101
Zn1 -0.00009 -0.00086 -0.00139
Zn2 -0.00029 0.00065 -0.00066
Zn3 -0.00051 0.00132 -0.00183
Dy1 0.00035 -0.00115 0.00201
Dy2 -0.00014 0.00066 -0.00122
Dy3 -0.00246 -0.00203 0.00243
Bi1 0.00121 -0.00190 -0.00186
Bi2 -0.00098 0.00092 -0.00014
Bi3 -0.01278 -0.01427 0.01461
Bi4 -0.01208 0.00237 0.01437
Bi5 -0.00139 0.00142 -0.00172
Bi6 -0.00069 -0.00199 0.00352

Cl22 moved by 0.00338 0.01462 0.00000; energy -144221.319301
Cl1 -0.00037 -0.00100 0.00141
Cl2 -0.00001 0.00087 -0.00045
Cl3 -0.00013 -0.00061 -0.00089
Cl4 0.00268 0.01626 0.00000
Cl5 -0.00136 0.00050 0.00088
Cl6 0.00579 0.01064 0.00470
Cl7 -0.00022 0.00506 0.00113
Cl8 0.00008 0.00129 0.00080
Cl9 -0.00017 0.00048 -0.00058
Cl10 -0.00015 -0.00135 0.00071
Cl11 0.00033 0.00105 -0.00053
Cl12 0.00049 -0.00060 0.00035
Cl13 -0.00041 -0.00202 -0.00002
Cl14 -0.00028 -0.00064 -0.00487
Cl15 0.00483 -0.00620 -0.00151
Cl16 0.00048 -0.00135 -0.00358
Cl17 -0.00047 0.00216 -0.00366
Cl18 -0.00146 0.00208 -0.00337
Cl19 0.00039 0.00039 0.00087
Cl20 -0.00003 -0.00137 -0.00055
Cl21 0.00004 -0.00014 -0.00153
Cl22 -0.02336 -0.06047 0.02074
Cl23 -0.00050 0.00167 -0.00114
Cl24 -0.00094 -0.00006 0.00043
Cl25 0.00048 0.00080 0.00013
Cl26 -0.00446 0.01278 0.00121
Cl27 -0.00014 -0.00030 0.00350
Cl28 -0.00094 0.00177 -0.00050
Cl29 -0.00027 -0.00180 0.00067
Cl30 0.00056 0.00225 0.00038
Cl31 -0.00084 -0.00092 0.00141
Cl32 -0.00038 0.00194 0.00038
Cl33 -0.00149 0.00272 0.00096
Zn1 -0.00022 -0.00104 -0.00111
Zn2 -0.00020 0.00059 -0.00035
Zn3 -0.00044 0.00135 -0.00113
Dy1 0.00395 -0.00962 -0.00030
Dy2 0.00000 0.00007 0.00206
Dy3 -0.00035 -0.00563 0.00325
Bi1 0.00139 -0.00346 -0.00094
Bi2 0.00083 0.00504 0.00440
Bi3 0.00388 0.02699 -0.01639
Bi4 0.01086 -0.00219 -0.00363
Bi5 -0.00032 0.00420 -0.00285
Bi6 0.00288 -0.00217 -0.00046

Cl22 moved by -0.00338 -0.01462 0.00000; energy -144221.319323
Cl1 0.00048 -0.00036 -0.00172
Cl2 0.00022 -0.00073 0.00001
Cl3 -0.00036 -0.00033 -0.00038
Cl4 -0.00210 -0.01838 0.00031
Cl5 -0.00095 -0.00165 0.00101
Cl6 -0.00407 -0.01105 -0.00808
Cl7 -0.00126 -0.00218 -0.00109
Cl8 0.00020 0.00048 0.00112
Cl9 -0.00021 0.00031 -0.00052
Cl10 -0.00028 0.00090 -0.00034
Cl11 0.00103 -0.00207 -0.00180
Cl12 0.00042 -0.00080 0.00080
Cl13 -0.00103 -0.00028 0.00013
Cl14 0.00163 -0.00421 0.00241
Cl15 -0.00405 0.00679 0.00183
Cl16 -0.00007 -0.00027 0.00406
Cl17 0.00058 -0.00061 0.00149
Cl18 0.00263 -0.00418 0.00114
Cl19 0.00064 0.00123 0.00207
Cl20 0.00008 -0.00134 -0.00039
Cl21 -0.00021 0.00051 -0.00070
Cl22 0.02212 0.05749 -0.02014
Cl23 0.00014 -0.00162 -0.00123
Cl24 -0.00054 0.00076 0.00048
Cl25 0.00051 0.00072 -0.00005
Cl26 0.00320 -0.01061 -0.00204
Cl27 -0.00035 0.00140 -0.00337
Cl28 0.00040 -0.00116 -0.00101
Cl29 0.00079 0.00274 -0.00098
Cl30 0.00043 0.00178 -0.00050
Cl31 -0.00089 -0.00083 0.00142
Cl32 -0.00026 0.00064 0.00040
Cl33 0.00160 -0.00157 -0.00098
Zn1 0.00006 -0.00100 -0.00078
Zn2 -0.00030 0.00079 -0.00051
Zn3 -0.00062 0.00120 -0.00191
Dy1 -0.00254 0.01263 0.00071
Dy2 -0.00083 0.00237 -0.00350
Dy3 -0.00218 0.00196 -0.00084
Bi1 0.00111 -0.00035 0.00021
Bi2 0.00062 -0.00343 0.00039
Bi3 -0.00546 -0.02035 0.01903
Bi4 -0.00922 -0.00524 0.00836
Bi5 0.00064 -0.00277 -0.00158
Bi6 -0.00174 0.00267 0.00703

Cl22 moved by 0.00147 0.00360 0.01449; energy -144221.319371
Cl1 -0.00086 0.00213 0.00298
Cl2 0.00011 0.00017 -0.00012
Cl3 -0.00100 -0.00072 0.00112
Cl4 -0.00064 -0.00365 -0.00027
Cl5 -0.00102 -0.00045 0.00110
Cl6 0.00486 0.00881 -0.00066
Cl7 -0.00058 0.00290 0.00024
Cl8 -0.00007 0.00104 0.00138
Cl9 0.00001 0.00038 0.00048
Cl10 -0.00024 0.00070 0.00049
Cl11 0.00129 0.00056 -0.00337
Cl12 0.00022 -0.00086 0.00129
Cl13 -0.00048 -0.00199 0.00049
Cl14 0.00140 -0.00492 0.00116
Cl15 0.00051 -0.00192 0.00004
Cl16 0.00018 -0.00120 0.00009
Cl17 0.00359 -0.00317 -0.00161
Cl18 0.00069 -0.00085 -0.00167
Cl19 0.00061 0.00035 0.00258
Cl20 0.00029 -0.00124 0.00010
Cl21 0.00051 -0.00062 -0.00099
Cl22 0.01394 -0.00018 -0.05752
Cl23 -0.00032 0.00041 -0.00133
Cl24 -0.00105 0.00103 0.00093
Cl25 0.00022 0.00054 0.00086
Cl26 -0.00499 0.00816 0.00001
Cl27 -0.00051 0.00046 0.00159
Cl28 -0.00019 0.00072 -0.00204
Cl29 -0.00396 -0.00128 0.01834
Cl30 0.00007 0.00268 0.00147
Cl31 -0.00081 -0.00096 0.00193
Cl32 -0.00035 0.00130 0.00104
Cl33 0.00035 0.00058 -0.00196
Zn1 -0.00017 -0.00089 -0.00268
Zn2 -0.00023 0.00067 -0.00159
Zn3 -0.00066 0.00145 -0.00302
Dy1 -0.00074 -0.00127 0.00315
Dy2 -0.00042 0.00162 -0.00103
Dy3 -0.00163 0.00041 0.00205
Bi1 0.00144 -0.00296 -0.00216
Bi2 -0.00009 0.00109 -0.00275
Bi3 -0.00698 -0.01022 0.02190
Bi4 -0.00636 0.00273 0.02054
Bi5 0.00235 0.00185 -0.00589
Bi6 0.00170 -0.00339 0.00329

Cl22 moved by -0.00147 -0.00360 -0.01449; energy -144221.319381
Cl1 0.00092 -0.00336 -0.00319
Cl2 0.00010 -0.00004 -0.00031
Cl3 0.00048 -0.00023 -0.00233
Cl4 0.00116 0.00117 0.00057
Cl5 -0.00129 -0.00072 0.00082
Cl6 -0.00327 -0.00942 -0.00297
Cl7 -0.00091 -0.00009 -0.00022
Cl8 0.00035 0.00073 0.00056
Cl9 -0.00039 0.00040 -0.00156
Cl10 -0.00019 -0.00109 -0.00013
Cl11 0.00007 -0.00161 0.00100
Cl12 0.00069 -0.00055 -0.00013
Cl13 -0.00097 -0.00029 -0.00039
Cl14 -0.00003 0.00003 -0.00365
Cl15 0.00019 0.00258 0.00030
Cl16 0.00022 -0.00040 0.00050
Cl17 -0.00338 0.00462 -0.00062
Cl18 0.00052 -0.00131 -0.00051
Cl19 0.00042 0.00129 0.00037
Cl20 -0.00024 -0.00147 -0.00103
Cl21 -0.00066 0.00096 -0.00124
Cl22 -0.01491 -0.00041 0.05744
Cl23 -0.00004 -0.00037 -0.00105
Cl24 -0.00042 -0.00034 -0.00002
Cl25 0.00077 0.00098 -0.00078
Cl26 0.00391 -0.00598 -0.00079
Cl27 0.00003 0.00064 -0.00145
Cl28 -0.00035 -0.00011 0.00050
Cl29 0.00460 0.00230 -0.01953
Cl30 0.00093 0.00132 -0.00159
Cl31 -0.00091 -0.00079 0.00090
Cl32 -0.00029 0.00127 -0.00027
Cl33 -0.00031 0.00063 0.00192
Zn1 0.00000 -0.00114 0.00078
Zn2 -0.00027 0.00070 0.00073
Zn3 -0.00041 0.00109 -0.00003
Dy1 0.00209 0.00436 -0.00272
Dy2 -0.00042 0.00082 -0.00049
Dy3 -0.00090 -0.00401 0.00040
Bi1 0.00105 -0.00081 0.00137
Bi2 0.00152 0.00052 0.00741
Bi3 0.00481 0.01510 -0.01753
Bi4 0.00844 -0.01033 -0.01586
Bi5 -0.00212 -0.00049 0.00147
Bi6 -0.00060 0.00382 0.00337

Cl23 moved by 0.01500 0.00000 0.00000; energy -144221.319151
Cl1 -0.00197 -0.00093 0.00033
Cl2 0.00009 0.00012 -0.00026
Cl3 -0.00039 -0.00054 -0.00053
Cl4 0.00016 -0.00091 -0.00020
Cl5 -0.00118 -0.00055 0.00085
Cl6 0.00747 -0.00564 -0.00905
Cl7 -0.00076 0.00130 0.00016
Cl8 0.00018 0.00087 0.00089
Cl9 -0.00018 0.00046 -0.00062
Cl10 0.00530 -0.00254 0.00465
Cl11 0.00064 -0.00090 -0.00274
Cl12 0.00103 -0.00106 -0.00124
Cl13 -0.00073 -0.00113 -0.00003
Cl14 0.00043 -0.00758 -0.00169
Cl15 0.00025 -0.00068 -0.00058
Cl16 0.00018 -0.00079 -0.00002
Cl17 0.00022 0.00208 -0.00309
Cl18 0.00056 -0.00084 -0.00138
Cl19 0.00053 0.00079 0.00094
Cl20 0.00002 -0.00135 -0.00040
Cl21 -0.00016 0.00049 -0.00048
Cl22 -0.00015 -0.00064 -0.00042
Cl23 -0.08430 -0.01567 0.00526
Cl24 -0.00073 0.00029 0.00041
Cl25 0.00048 0.00074 0.00035
Cl26 -0.00064 0.00106 -0.00045
Cl27 -0.00029 0.00048 -0.00001
Cl28 0.00571 0.00171 -0.00216
Cl29 0.00036 0.00028 -0.00054
Cl30 0.00053 0.00204 -0.00025
Cl31 -0.00083 -0.00065 0.00132
Cl32 0.01189 0.00558 0.00740
Cl33 -0.00115 -0.00086 0.00114
Zn1 -0.00027 -0.00135 -0.00070
Zn2 0.00201 0.00096 -0.00027
Zn3 -0.00117 0.00089 -0.00070
Dy1 0.00138 0.00078 0.00004
Dy2 -0.00050 0.00123 -0.00026
Dy3 0.02136 0.02715 -0.00263
Bi1 0.00123 -0.00192 -0.00018
Bi2 0.00246 0.00398 0.00272
Bi3 0.00057 0.00249 0.00498
Bi4 0.00147 -0.00118 0.00265
Bi5 0.00008 0.00069 -0.00165
Bi6 0.02884 -0.00874 -0.00158

Cl23 moved by -0.01500 0.00000 0.00000; energy -144221.319169
Cl1 0.00204 -0.00039 -0.00064
Cl2 0.00012 0.00002 -0.00018
Cl3 -0.00012 -0.00041 -0.00072
Cl4 0.00037 -0.00144 0.00050
Cl5 -0.00113 -0.00061 0.00106
Cl6 -0.00591 0.00478 0.00528
Cl7 -0.00072 0.00151 -0.00014
Cl8 0.00010 0.00091 0.00103
Cl9 -0.00019 0.00032 -0.00048
Cl10 -0.00573 0.00199 -0.00420
Cl11 0.00068 -0.00015 0.00040
Cl12 -0.00010 -0.00036 0.00236
Cl13 -0.00072 -0.00116 0.00013
Cl14 0.00094 0.00276 -0.00084
Cl15 0.00045 0.00128 0.00090
Cl16 0.00022 -0.00082 0.00056
Cl17 -0.00001 -0.00066 0.00096
Cl18 0.00063 -0.00130 -0.00083
Cl19 0.00051 0.00084 0.00200
Cl20 0.00004 -0.00136 -0.00054
Cl21 0.00001 -0.00017 -0.00178
Cl22 -0.00011 0.00000 -0.00030
Cl23 0.08141 0.01593 -0.00740
Cl24 -0.00075 0.00041 0.00050
Cl25 0.00051 0.00079 -0.00029
Cl26 -0.00046 0.00121 -0.00031
Cl27 -0.00020 0.00063 0.00014
Cl28 -0.00626 -0.00101 0.00052
Cl29 0.00020 0.00068 0.00012
Cl30 0.00047 0.00199 0.00013
Cl31 -0.00090 -0.00109 0.00151
Cl32 -0.01229 -0.00281 -0.00636
Cl33 0.00117 0.00201 -0.00107
Zn1 0.00009 -0.00070 -0.00118
Zn2 -0.00247 0.00043 -0.00055
Zn3 0.00010 0.00166 -0.00234
Dy1 0.00002 0.00227 0.00037
Dy2 -0.00033 0.00121 -0.00120
Dy3 -0.02374 -0.02978 0.00488
Bi1 0.00127 -0.00187 -0.00057
Bi2 -0.00102 -0.00229 0.00200
Bi3 -0.00279 0.00206 -0.00074
Bi4 0.00007 -0.00600 0.00218
Bi5 0.00022 0.00069 -0.00275
Bi6 -0.02567 0.00801 0.00789

Cl23 moved by 0.00338 0.01462 0.00000; energy -144221.319208
Cl1 -0.00322 0.00299 -0.00073
Cl2 0.00016 0.00002 -0.00021
Cl3 -0.00015 0.00040 -0.00075
Cl4 0.00050 -0.00190 0.00036
Cl5 -0.00113 -0.00074 0.00093
Cl6 -0.00163 0.00562 0.00619
Cl7 -0.00057 0.00095 -0.00086
Cl8 0.00012 0.00089 0.00100
Cl9 -0.00019 0.00051 -0.00077
Cl10 0.00002 0.00791 -0.00389
Cl11 -0.00194 0.00036 0.00315
Cl12 -0.00010 -0.00094 0.00334
Cl13 -0.00075 -0.00110 0.00013
Cl14 -0.00241 0.00674 -0.00006
Cl15 -0.00040 0.00277 0.00040
Cl16 0.00015 -0.00079 0.00070
Cl17 -0.00017 0.00730 -0.00863
Cl18 0.00061 -0.00158 -0.00023
Cl19 0.00051 0.00081 0.00200
Cl20 0.00006 -0.00151 -0.00009
Cl21 -0.00136 0.00512 0.00199
Cl22 -0.00034 0.00131 -0.00038
Cl23 -0.03526 -0.07091 0.00471
Cl24 -0.00076 0.00044 0.00044
Cl25 0.00032 0.00047 -0.00208
Cl26 -0.00054 0.00081 -0.00058
Cl27 -0.00019 0.00073 -0.00042
Cl28 0.00431 -0.00443 -0.00239
Cl29 0.00003 0.00132 -0.00009
Cl30 0.00050 0.00207 -0.00051
Cl31 -0.00075 -0.00141 0.00134
Cl32 0.00844 0.00007 0.00572
Cl33 0.00101 0.00391 -0.00771
Zn1 -0.00057 -0.00134 0.00006
Zn2 0.00040 0.00321 -0.00178
Zn3 -0.00023 0.00227 -0.00257
Dy1 -0.00009 0.00505 0.00067
Dy2 -0.00027 0.00134 -0.00142
Dy3 0.02368 0.03819 -0.00149
Bi1 0.00124 -0.00202 0.00011
Bi2 0.00290 -0.01142 0.00155
Bi3 -0.00093 -0.00057 -0.00326
Bi4 0.00140 -0.00671 0.00655
Bi5 0.00023 0.00053 -0.00224
Bi6 0.00738 0.00326 0.00180

Cl23 moved by -0.00338 -0.01462 0.00000; energy -144221.319227
Cl1 0.00344 -0.00440 0.00040
Cl2 0.00006 0.00012 -0.00023
Cl3 -0.00035 -0.00134 -0.00049
Cl4 0.00004 -0.00045 -0.00006
Cl5 -0.00118 -0.00042 0.00098
Cl6 0.00301 -0.00635 -0.00974
Cl7 -0.00091 0.00184 0.00086
Cl8 0.00016 0.00088 0.00093
Cl9 -0.00019 0.00028 -0.00033
Cl10 -0.00057 -0.00833 0.00424
Cl11 0.00330 -0.00140 -0.00550
Cl12 0.00100 -0.00048 -0.00217
Cl13 -0.00069 -0.00119 -0.00003
Cl14 0.00368 -0.01138 -0.00246
Cl15 0.00109 -0.00212 -0.00007
Cl16 0.00025 -0.00083 -0.00016
Cl17 0.00035 -0.00571 0.00630
Cl18 0.00059 -0.00056 -0.00197
Cl19 0.00052 0.00081 0.00093
Cl20 0.00000 -0.00121 -0.00085
Cl21 0.00118 -0.00470 -0.00416
Cl22 0.00007 -0.00192 -0.00034
Cl23 0.03291 0.06774 -0.00647
Cl24 -0.00072 0.00026 0.00047
Cl25 0.00067 0.00107 0.00215
Cl26 -0.00056 0.00145 -0.00018
Cl27 -0.00030 0.00038 0.00054
Cl28 -0.00480 0.00498 0.00085
Cl29 0.00052 -0.00035 -0.00034
Cl30 0.00049 0.00195 0.00038
Cl31 -0.00097 -0.00034 0.00149
Cl32 -0.00900 0.00244 -0.00487
Cl33 -0.00096 -0.00270 0.00759
Zn1 0.00040 -0.00071 -0.00194
Zn2 -0.00088 -0.00182 0.00096
Zn3 -0.00084 0.00028 -0.00046
Dy1 0.00146 -0.00196 -0.00028
Dy2 -0.00057 0.00111 -0.00006
Dy3 -0.02428 -0.03848 0.00336
Bi1 0.00126 -0.00178 -0.00084
Bi2 -0.00147 0.01291 0.00313
Bi3 -0.00134 0.00507 0.00739
Bi4 0.00016 -0.00050 -0.00162
Bi5 0.00007 0.00085 -0.00216
Bi6 -0.00612 -0.00302 0.00481

Cl23 moved by 0.00147 0.00360 0.01449; energy -144221.319532
Cl1 -0.00045 0.00012 -0.00043
Cl2 0.00013 -0.00001 -0.00004
Cl3 -0.00008 -0.00024 -0.00102
Cl4 0.00022 -0.00125 0.00019
Cl5 -0.00111 -0.00063 0.00149
Cl6 0.00136 0.00106 -0.00051
Cl7 -0.00068 0.00130 0.00061
Cl8 0.00003 0.00097 0.00126
Cl9 -0.00013 0.00015 -0.00004
Cl10 -0.00225 0.00164 -0.00201
Cl11 -0.00391 0.00284 0.00346
Cl12 -0.00086 0.00064 0.00589
Cl13 -0.00064 -0.00120 0.00034
Cl14 0.00014 -0.00017 -0.00155
Cl15 -0.00045 0.00051 0.00011
Cl16 0.00022 -0.00077 0.00089
Cl17 0.00009 0.00309 -0.00374
Cl18 0.00053 -0.00113 -0.00019
Cl19 0.00052 0.00089 0.00267
Cl20 0.00018 -0.00124 0.00013
Cl21 -0.00036 0.00088 -0.00171
Cl22 -0.00009 0.00010 -0.00052
Cl23 -0.00598 -0.01356 -0.02921
Cl24 -0.00076 0.00047 0.00063
Cl25 0.00054 -0.00111 0.00290
Cl26 -0.00068 0.00099 -0.00032
Cl27 -0.00018 0.00050 0.00075
Cl28 -0.00159 -0.00123 -0.00061
Cl29 0.00027 0.00058 0.00056
Cl30 0.00044 0.00191 0.00071
Cl31 -0.00083 -0.00128 0.00169
Cl32 0.01068 0.00429 0.00400
Cl33 -0.00130 -0.00551 0.00547
Zn1 0.00040 -0.00037 -0.00191
Zn2 -0.00102 0.00102 -0.00304
Zn3 -0.00010 0.00217 -0.00346
Dy1 0.00113 0.00215 -0.00113
Dy2 -0.00020 0.00101 -0.00216
Dy3 0.00239 0.00260 0.00847
Bi1 0.00127 -0.00176 -0.00167
Bi2 0.00092 -0.00219 0.00287
Bi3 0.00026 0.00069 0.00061
Bi4 0.00176 -0.00174 0.00254
Bi5 0.00018 0.00085 -0.00377
Bi6 0.00003 0.00198 0.01079

Cl23 moved by -0.00147 -0.00360 -0.01449; energy -144221.319567
Cl1 0.00057 -0.00144 0.00011
Cl2 0.00008 0.00015 -0.00039
Cl3 -0.00042 -0.00070 -0.00024
Cl4 0.00032 -0.00110 0.00011
Cl5 -0.00120 -0.00053 0.00042
Cl6 0.00007 -0.00180 -0.00304
Cl7 -0.00080 0.00151 -0.00059
Cl8 0.00025 0.00080 0.00067
Cl9 -0.00025 0.00064 -0.00106
Cl10 0.00180 -0.00205 0.00233
Cl11 0.00541 -0.00403 -0.00599
Cl12 0.00172 -0.00197 -0.00456
Cl13 -0.00081 -0.00110 -0.00023
Cl14 0.00122 -0.00466 -0.00099
Cl15 0.00116 0.00012 0.00022
Cl16 0.00018 -0.00084 -0.00034
Cl17 0.00011 -0.00165 0.00160
Cl18 0.00067 -0.00101 -0.00202
Cl19 0.00051 0.00074 0.00028
Cl20 -0.00012 -0.00148 -0.00106
Cl21 0.00019 -0.00053 -0.00054
Cl22 -0.00017 -0.00072 -0.00020
Cl23 0.00564 0.01367 0.02685
Cl24 -0.00072 0.00023 0.00028
Cl25 0.00047 0.00259 -0.00275
Cl26 -0.00042 0.00127 -0.00044
Cl27 -0.00031 0.00061 -0.00063
Cl28 0.00104 0.00185 -0.00090
Cl29 0.00028 0.00038 -0.00098
Cl30 0.00056 0.00211 -0.00083
Cl31 -0.00089 -0.00047 0.00114
Cl32 -0.01110 -0.00164 -0.00320
Cl33 0.00136 0.00686 -0.00560
Zn1 -0.00055 -0.00167 0.00001
Zn2 0.00052 0.00036 0.00219
Zn3 -0.00095 0.00039 0.00041
Dy1 0.00024 0.00090 0.00152
Dy2 -0.00064 0.00143 0.00068
Dy3 -0.00504 -0.00642 -0.00609
Bi1 0.00122 -0.00203 0.00092
Bi2 0.00050 0.00381 0.00185
Bi3 -0.00257 0.00387 0.00354
Bi4 -0.00024 -0.00549 0.00229
Bi5 0.00012 0.00053 -0.00065
Bi6 0.00096 -0.00149 -0.00411

Cl24 moved by 0.01500 0.00000 0.00000; energy -144221.319208
Cl1 0.00003 -0.00060 -0.00020
Cl2 -0.00143 0.00019 0.00006
Cl3 -0.00011 -0.00043 -0.00092
Cl4 0.00014 -0.00160 0.00061
Cl5 0.00187 -0.00107 0.00328
Cl6 0.00070 -0.00045 -0.00200
Cl7 -0.00053 0.00089 0.00144
Cl8 0.00775 -0.00769 -0.00323
Cl9 0.00014 -0.00022 -0.00328
Cl10 -0.00019 -0.00012 0.00020
Cl11 0.00074 -0.00061 -0.00113
Cl12 0.00041 -0.00092 0.00053
Cl13 -0.00261 -0.00288 -0.00041
Cl14 0.00068 -0.00243 -0.00132
Cl15 0.00026 0.00020 0.00027
Cl16 0.00050 0.00147 0.00191
Cl17 0.00006 0.00075 -0.00130
Cl18 0.00053 -0.00098 -0.00075
Cl19 0.00041 -0.00018 0.00104
Cl20 0.00007 -0.00165 -0.00062
Cl21 -0.00010 0.00014 -0.00122
Cl22 -0.00016 -0.00051 -0.00063
Cl23 -0.00017 0.00000 -0.00120
Cl24 -0.07617 -0.01521 -0.00177
Cl25 0.00038 0.00069 0.00016
Cl26 -0.00059 0.00139 -0.00028
Cl27 0.00487 0.00248 0.00210
Cl28 -0.00028 0.00034 -0.00077
Cl29 -0.00110 -0.00185 -0.00202
Cl30 0.00628 0.00400 -0.00091
Cl31 -0.00107 -0.00190 0.00213
Cl32 -0.00031 0.00124 0.00034
Cl33 0.00004 0.00075 -0.00001
Zn1 0.00089 -0.00205 -0.00147
Zn2 -0.00028 0.00101 -0.00027
Zn3 -0.00014 0.00286 -0.00097
Dy1 0.00110 0.00111 -0.00035
Dy2 0.00180 0.00391 -0.00264
Dy3 -0.00127 -0.00181 0.00139
Bi1 0.03200 -0.00952 -0.00045
Bi2 0.00063 0.00066 0.00280
Bi3 -0.00051 0.00410 0.00216
Bi4 0.00141 -0.00392 0.00318
Bi5 0.02285 0.03014 0.00323
Bi6 0.00048 0.00027 0.00330

Cl24 moved by -0.01500 0.00000 0.00000; energy -144221.319241
Cl1 0.00008 -0.00072 -0.00012
Cl2 0.00159 -0.00008 -0.00049
Cl3 -0.00038 -0.00051 -0.00034
Cl4 0.00040 -0.00077 -0.00031
Cl5 -0.00418 -0.00019 -0.00128
Cl6 0.00079 -0.00030 -0.00161
Cl7 -0.00098 0.00192 -0.00142
Cl8 -0.00737 0.00922 0.00507
Cl9 -0.00056 0.00101 0.00216
Cl10 -0.00024 -0.00031 0.00016
Cl11 0.00062 -0.00045 -0.00121
Cl12 0.00050 -0.00049 0.00062
Cl13 0.00115 0.00061 0.00052
Cl14 0.00067 -0.00239 -0.00122
Cl15 0.00044 0.00043 0.00005
Cl16 -0.00008 -0.00325 -0.00142
Cl17 0.00013 0.00071 -0.00087
Cl18 0.00066 -0.00117 -0.00143
Cl19 0.00064 0.00176 0.00193
Cl20 -0.00001 -0.00107 -0.00032
Cl21 -0.00007 0.00022 -0.00101
Cl22 -0.00011 -0.00011 -0.00009
Cl23 -0.00019 0.00004 -0.00117
Cl24 0.07236 0.01626 0.00276
Cl25 0.00060 0.00083 -0.00009
Cl26 -0.00052 0.00088 -0.00048
Cl27 -0.00535 -0.00123 -0.00186
Cl28 -0.00026 0.00027 -0.00075
Cl29 0.00164 0.00276 0.00153
Cl30 -0.00532 0.00015 0.00066
Cl31 -0.00066 0.00013 0.00073
Cl32 -0.00033 0.00133 0.00043
Cl33 0.00001 0.00046 -0.00001
Zn1 -0.00102 0.00002 -0.00042
Zn2 -0.00022 0.00036 -0.00058
Zn3 -0.00092 -0.00030 -0.00208
Dy1 0.00029 0.00195 0.00072
Dy2 -0.00266 -0.00133 0.00109
Dy3 -0.00124 -0.00181 0.00103
Bi1 -0.02725 0.00468 -0.00049
Bi2 0.00080 0.00096 0.00193
Bi3 -0.00176 0.00047 0.00206
Bi4 0.00015 -0.00330 0.00168
Bi5 -0.02247 -0.02786 -0.00739
Bi6 0.00062 0.00020 0.00332

Cl24 moved by 0.00338 0.01462 0.00000; energy -144221.319234
Cl1 0.00014 -0.00093 0.00005
Cl2 -0.00333 0.00365 -0.00089
Cl3 -0.00062 -0.00058 0.00039
Cl4 -0.00052 0.00051 0.00075
Cl5 -0.00055 0.00526 -0.00359
Cl6 0.00079 -0.00010 -0.00070
Cl7 -0.00268 0.00161 -0.00393
Cl8 -0.00178 0.01075 0.00269
Cl9 -0.00320 -0.00042 0.00406
Cl10 -0.00004 -0.00048 0.00058
Cl11 0.00040 0.00005 -0.00069
Cl12 0.00058 -0.00073 0.00023
Cl13 -0.00206 0.00102 -0.00058
Cl14 0.00066 -0.00225 -0.00109
Cl15 0.00012 -0.00040 0.00058
Cl16 -0.00066 0.01729 0.00758
Cl17 0.00014 0.00054 -0.00067
Cl18 0.00058 0.00049 -0.00131
Cl19 -0.00050 0.00465 -0.00157
Cl20 -0.00008 -0.00132 -0.00054
Cl21 -0.00003 0.00034 -0.00079
Cl22 0.00010 -0.00083 0.00037
Cl23 -0.00024 0.00012 -0.00109
Cl24 -0.03367 -0.06797 -0.01227
Cl25 0.00030 0.00020 0.00023
Cl26 -0.00040 0.00028 -0.00034
Cl27 0.00435 -0.00470 0.00238
Cl28 -0.00039 0.00035 -0.00054
Cl29 0.00021 0.00254 0.00546
Cl30 0.00363 -0.00139 -0.00226
Cl31 -0.00055 -0.00068 -0.00094
Cl32 -0.00034 0.00132 0.00066
Cl33 -0.00001 0.00011 -0.00029
Zn1 0.00035 0.00266 -0.00121
Zn2 -0.00030 0.00105 -0.00057
Zn3 0.00026 0.00152 -0.00031
Dy1 0.00151 -0.00032 0.00266
Dy2 0.00407 -0.01084 0.00501
Dy3 -0.00116 -0.00191 0.00067
Bi1 0.01160 -0.00413 -0.00024
Bi2 0.00088 0.00110 0.00067
Bi3 -0.00036 0.00099 -0.00253
Bi4 0.00031 0.00027 0.00148
Bi5 0.02178 0.04114 0.00032
Bi6 0.00072 0.00019 0.00209

Cl24 moved by -0.00338 -0.01462 0.00000; energy -144221.319246
Cl1 -0.00003 -0.00040 -0.00037
Cl2 0.00363 -0.00361 0.00045
Cl3 0.00012 -0.00036 -0.00163
Cl4 0.00105 -0.00285 -0.00044
Cl5 -0.00185 -0.00643 0.00551
Cl6 0.00070 -0.00065 -0.00288
Cl7 0.00119 0.00121 0.00393
Cl8 0.00193 -0.00891 -0.00075
Cl9 0.00281 0.00125 -0.00517
Cl10 -0.00039 0.00006 -0.00021
Cl11 0.00095 -0.00110 -0.00163
Cl12 0.00032 -0.00068 0.00092
Cl13 0.00061 -0.00329 0.00068
Cl14 0.00069 -0.00256 -0.00145
Cl15 0.00057 0.00102 -0.00025
Cl16 0.00106 -0.01856 -0.00688
Cl17 0.00006 0.00091 -0.00150
Cl18 0.00061 -0.00261 -0.00088
Cl19 0.00152 -0.00297 0.00446
Cl20 0.00014 -0.00140 -0.00040
Cl21 -0.00014 0.00002 -0.00143
Cl22 -0.00036 0.00019 -0.00107
Cl23 -0.00012 -0.00007 -0.00128
Cl24 0.03051 0.06553 0.01225
Cl25 0.00068 0.00131 -0.00015
Cl26 -0.00069 0.00198 -0.00042
Cl27 -0.00478 0.00571 -0.00223
Cl28 -0.00015 0.00026 -0.00098
Cl29 0.00033 -0.00156 -0.00577
Cl30 -0.00257 0.00539 0.00210
Cl31 -0.00118 -0.00108 0.00373
Cl32 -0.00030 0.00126 0.00012
Cl33 0.00006 0.00110 0.00027
Zn1 -0.00049 -0.00467 -0.00072
Zn2 -0.00020 0.00034 -0.00029
Zn3 -0.00131 0.00105 -0.00271
Dy1 -0.00013 0.00336 -0.00225
Dy2 -0.00488 0.01316 -0.00640
Dy3 -0.00135 -0.00171 0.00174
Bi1 -0.00902 0.00004 -0.00051
Bi2 0.00056 0.00052 0.00402
Bi3 -0.00189 0.00357 0.00663
Bi4 0.00121 -0.00745 0.00338
Bi5 -0.01989 -0.03658 -0.00403
Bi6 0.00039 0.00028 0.00450

Cl24 moved by 0.00147 0.00360 0.01449; energy -144221.319513
Cl1 0.00014 -0.00089 0.00007
Cl2 -0.00101 0.00181 -0.00059
Cl3 -0.00055 -0.00056 0.00024
Cl4 0.00014 -0.00031 0.00025
Cl5 -0.00204 0.00099 -0.00106
Cl6 0.00077 -0.00011 -0.00070
Cl7 0.00122 -0.00087 0.00265
Cl8 0.00008 0.00461 0.00132
Cl9 -0.00573 0.00319 0.00598
Cl10 0.00004 -0.00034 0.00073
Cl11 0.00049 -0.00024 -0.00057
Cl12 0.00033 -0.00097 0.00062
Cl13 -0.00177 -0.00011 -0.00036
Cl14 0.00065 -0.00219 -0.00101
Cl15 0.00028 0.00020 0.00039
Cl16 -0.00022 0.00593 0.00277
Cl17 0.00019 0.00059 -0.00039
Cl18 0.00062 -0.00052 -0.00147
Cl19 0.00006 0.00255 -0.00050
Cl20 0.00011 -0.00158 -0.00050
Cl21 -0.00003 0.00031 -0.00072
Cl22 -0.00008 -0.00047 0.00029
Cl23 -0.00024 0.00004 -0.00098
Cl24 -0.01411 -0.02870 -0.02891
Cl25 0.00021 0.00027 0.00044
Cl26 -0.00032 0.00075 -0.00043
Cl27 0.00375 0.00046 0.00154
Cl28 -0.00032 0.00025 -0.00033
Cl29 0.00159 0.00687 0.00592
Cl30 0.00013 -0.00064 -0.00067
Cl31 -0.00098 -0.00378 0.00376
Cl32 -0.00034 0.00127 0.00093
Cl33 0.00005 0.00039 0.00046
Zn1 0.00117 0.00098 -0.00230
Zn2 -0.00020 0.00120 -0.00088
Zn3 0.00019 0.00281 -0.00055
Dy1 0.00011 0.00146 0.00111
Dy2 0.00133 -0.00381 0.00209
Dy3 -0.00126 -0.00177 0.00005
Bi1 0.00622 -0.00379 0.00475
Bi2 0.00077 0.00083 0.00074
Bi3 -0.00126 0.00043 -0.00073
Bi4 0.00006 -0.00238 0.00068
Bi5 0.00914 0.01561 0.00420
Bi6 0.00064 0.00025 0.00169

Cl24 moved by -0.00147 -0.00360 -0.01449; energy -144221.319500
Cl1 -0.00002 -0.00043 -0.00038
Cl2 0.00123 -0.00169 0.00016
Cl3 0.00005 -0.00038 -0.00149
Cl4 0.00040 -0.00203 0.00005
Cl5 -0.00027 -0.00213 0.00294
Cl6 0.00072 -0.00063 -0.00289
Cl7 -0.00265 0.00361 -0.00257
Cl8 0.00013 -0.00280 0.00063
Cl9 0.00552 -0.00253 -0.00731
Cl10 -0.00047 -0.00009 -0.00037
Cl11 0.00087 -0.00081 -0.00177
Cl12 0.00057 -0.00044 0.00053
Cl13 0.00033 -0.00217 0.00047
Cl14 0.00070 -0.00263 -0.00153
Cl15 0.00042 0.00042 -0.00007
Cl16 0.00062 -0.00757 -0.00223
Cl17 0.00001 0.00087 -0.00178
Cl18 0.00058 -0.00161 -0.00074
Cl19 0.00098 -0.00090 0.00344
Cl20 -0.00005 -0.00113 -0.00044
Cl21 -0.00014 0.00005 -0.00151
Cl22 -0.00018 -0.00015 -0.00100
Cl23 -0.00012 0.00001 -0.00140
Cl24 0.01241 0.02878 0.02994
Cl25 0.00078 0.00126 -0.00036
Cl26 -0.00077 0.00151 -0.00034
Cl27 -0.00417 0.00070 -0.00139
Cl28 -0.00022 0.00036 -0.00119
Cl29 -0.00102 -0.00567 -0.00612
Cl30 0.00086 0.00466 0.00058
Cl31 -0.00074 0.00210 -0.00098
Cl32 -0.00030 0.00131 -0.00016
Cl33 0.00000 0.00082 -0.00047
Zn1 -0.00134 -0.00303 0.00040
Zn2 -0.00030 0.00017 0.00002
Zn3 -0.00125 -0.00028 -0.00250
Dy1 0.00126 0.00160 -0.00068
Dy2 -0.00218 0.00623 -0.00356
Dy3 -0.00125 -0.00184 0.00237
Bi1 -0.00388 0.00001 -0.00556
Bi2 0.00067 0.00078 0.00397
Bi3 -0.00102 0.00409 0.00490
Bi4 0.00146 -0.00481 0.00419
Bi5 -0.00866 -0.01377 -0.00871
Bi6 0.00047 0.00021 0.00492

Cl25 moved by 0.01500 0.00000 0.00000; energy -144221.319412
Cl1 0.00020 -0.00111 -0.00015
Cl2 0.00008 0.00052 -0.00041
Cl3 -0.00045 -0.00057 0.00005
Cl4 0.00026 -0.00116 -0.00004
Cl5 -0.00126 -0.00038 0.00047
Cl6 0.00096 -0.00073 -0.00246
Cl7 -0.00080 0.00138 -0.00046
Cl8 0.00006 0.00118 0.00085
Cl9 0.00019 0.00147 -0.00366
Cl10 0.00629 -0.00209 -0.00147
Cl11 0.00071 -0.00057 -0.00171
Cl12 0.00236 -0.00469 0.00120
Cl13 -0.00073 -0.00141 -0.00005
Cl14 0.00074 -0.00206 -0.00116
Cl15 0.00042 0.00024 0.00001
Cl16 0.00017 -0.00096 -0.00006
Cl17 0.00005 0.00097 -0.00160
Cl18 0.00059 -0.00106 -0.00158
Cl19 0.00056 0.00061 0.00147
Cl20 0.00180 0.00085 0.00140
Cl21 -0.00029 0.00055 -0.00099
Cl22 -0.00006 -0.00035 -0.00064
Cl23 -0.00020 -0.00016 -0.00110
Cl24 -0.00085 0.00018 0.00021
Cl25 -0.04971 -0.02228 0.04571
Cl26 -0.00054 0.00119 -0.00055
Cl27 -0.00019 0.00053 -0.00064
Cl28 -0.00037 0.00023 -0.00152
Cl29 0.00034 0.00043 -0.00089
Cl30 0.00057 0.00248 -0.00232
Cl31 0.01296 -0.00530 -0.00258
Cl32 0.00230 0.00736 -0.00652
Cl33 0.00001 0.00073 -0.00051
Zn1 0.02212 0.01545 -0.03418
Zn2 0.00130 0.00465 -0.00132
Zn3 -0.00174 0.00406 -0.00193
Dy1 0.00075 0.00145 0.00134
Dy2 -0.00042 0.00104 -0.00039
Dy3 -0.00003 -0.00322 0.00261
Bi1 0.00183 -0.00278 0.00162
Bi2 0.00112 0.00087 0.00153
Bi3 -0.00112 0.00253 0.00332
Bi4 0.00079 -0.00369 0.00376
Bi5 -0.00012 0.00143 -0.00074
Bi6 -0.00066 0.00220 0.00609

Cl25 moved by -0.01500 0.00000 0.00000; energy -144221.319395
Cl1 -0.00008 -0.00022 -0.00017
Cl2 0.00013 -0.00038 -0.00002
Cl3 -0.00005 -0.00038 -0.00130
Cl4 0.00027 -0.00119 0.00034
Cl5 -0.00104 -0.00078 0.00143
Cl6 0.00053 -0.00002 -0.00114
Cl7 -0.00068 0.00143 0.00048
Cl8 0.00022 0.00059 0.00108
Cl9 -0.00056 -0.00070 0.00259
Cl10 -0.00662 0.00157 0.00167
Cl11 0.00065 -0.00048 -0.00063
Cl12 -0.00140 0.00326 -0.00006
Cl13 -0.00071 -0.00088 0.00016
Cl14 0.00060 -0.00277 -0.00137
Cl15 0.00027 0.00039 0.00031
Cl16 0.00023 -0.00065 0.00060
Cl17 0.00014 0.00049 -0.00057
Cl18 0.00060 -0.00108 -0.00062
Cl19 0.00047 0.00102 0.00147
Cl20 -0.00175 -0.00356 -0.00232
Cl21 0.00012 -0.00019 -0.00123
Cl22 -0.00020 -0.00028 -0.00008
Cl23 -0.00017 0.00020 -0.00126
Cl24 -0.00063 0.00052 0.00070
Cl25 0.05105 0.02489 -0.04715
Cl26 -0.00056 0.00107 -0.00021
Cl27 -0.00030 0.00058 0.00075
Cl28 -0.00017 0.00038 -0.00001
Cl29 0.00022 0.00053 0.00046
Cl30 0.00042 0.00154 0.00213
Cl31 -0.01476 0.00365 0.00562
Cl32 -0.00294 -0.00471 0.00723
Cl33 0.00004 0.00048 0.00050
Zn1 -0.02260 -0.01825 0.03385
Zn2 -0.00191 -0.00360 0.00040
Zn3 0.00065 -0.00154 -0.00109
Dy1 0.00062 0.00161 -0.00094
Dy2 -0.00042 0.00140 -0.00108
Dy3 -0.00247 -0.00038 -0.00020
Bi1 0.00066 -0.00103 -0.00235
Bi2 0.00032 0.00076 0.00318
Bi3 -0.00114 0.00202 0.00086
Bi4 0.00074 -0.00353 0.00111
Bi5 0.00041 -0.00004 -0.00367
Bi6 0.00176 -0.00175 0.00057

Cl25 moved by 0.00338 0.01462 0.00000; energy -144221.318889
Cl1 -0.00062 -0.00050 0.00124
Cl2 0.00000 0.00113 -0.00066
Cl3 -0.00095 0.00065 0.00053
Cl4 0.00027 -0.00118 -0.00008
Cl5 -0.00139 -0.00002 0.00024
Cl6 0.00113 -0.00083 -0.00246
Cl7 -0.00082 0.00138 -0.00069
Cl8 -0.00014 0.00179 0.00073
Cl9 0.00163 0.00554 -0.00833
Cl10 0.00135 -0.00087 0.00221
Cl11 0.00074 -0.00068 -0.00168
Cl12 -0.00705 0.00890 0.00156
Cl13 -0.00061 -0.00167 0.00027
Cl14 0.00088 -0.00122 -0.00124
Cl15 0.00045 0.00025 -0.00002
Cl16 0.00015 -0.00115 0.00014
Cl17 0.00007 0.00123 -0.00193
Cl18 0.00058 -0.00104 -0.00156
Cl19 0.00059 0.00064 0.00303
Cl20 0.00325 0.00313 0.00175
Cl21 -0.00067 0.00151 -0.00116
Cl22 -0.00009 -0.00028 -0.00066
Cl23 -0.00021 -0.00031 -0.00296
Cl24 -0.00083 -0.00022 0.00004
Cl25 -0.03402 -0.11628 0.02616
Cl26 -0.00055 0.00122 -0.00061
Cl27 0.00003 0.00028 -0.00099
Cl28 -0.00040 -0.00029 -0.00191
Cl29 0.00037 0.00042 -0.00104
Cl30 0.00137 0.00063 -0.00510
Cl31 0.00415 -0.00600 0.00005
Cl32 0.00489 0.01004 -0.01107
Cl33 0.00002 0.00079 -0.00084
Zn1 0.01321 0.01335 -0.01768
Zn2 0.01005 0.07454 0.00888
Zn3 -0.00083 0.00587 -0.00609
Dy1 0.00076 0.00149 0.00178
Dy2 -0.00006 -0.00005 -0.00122
Dy3 0.00033 -0.00426 0.00464
Bi1 0.00285 -0.00347 0.00451
Bi2 0.00180 -0.00193 0.00091
Bi3 -0.00114 0.00258 0.00319
Bi4 0.00082 -0.00385 0.00432
Bi5 -0.00100 0.00302 -0.00072
Bi6 -0.00035 0.00572 0.00453

Cl25 moved by -0.00338 -0.01462 0.00000; energy -144221.318897
Cl1 0.00073 -0.00083 -0.00158
Cl2 0.00021 -0.00099 0.00023
Cl3 0.00047 -0.00163 -0.00180
Cl4 0.00027 -0.00117 0.00038
Cl5 -0.00091 -0.00114 0.00167
Cl6 0.00036 0.00009 -0.00114
Cl7 -0.00066 0.00142 0.00070
Cl8 0.00042 -0.00002 0.00119
Cl9 -0.00204 -0.00489 0.00736
Cl10 -0.00184 0.00047 -0.00184
Cl11 0.00062 -0.00038 -0.00066
Cl12 0.00781 -0.01012 -0.00040
Cl13 -0.00085 -0.00063 -0.00016
Cl14 0.00047 -0.00360 -0.00130
Cl15 0.00025 0.00037 0.00034
Cl16 0.00026 -0.00047 0.00040
Cl17 0.00012 0.00024 -0.00024
Cl18 0.00062 -0.00110 -0.00064
Cl19 0.00044 0.00098 -0.00010
Cl20 -0.00316 -0.00574 -0.00265
Cl21 0.00051 -0.00115 -0.00107
Cl22 -0.00017 -0.00034 -0.00006
Cl23 -0.00016 0.00035 0.00058
Cl24 -0.00065 0.00093 0.00087
Cl25 0.03467 0.11103 -0.02718
Cl26 -0.00055 0.00104 -0.00016
Cl27 -0.00051 0.00084 0.00110
Cl28 -0.00014 0.00089 0.00038
Cl29 0.00018 0.00054 0.00061
Cl30 -0.00037 0.00343 0.00488
Cl31 -0.00582 0.00424 0.00274
Cl32 -0.00537 -0.00725 0.01163
Cl33 0.00003 0.00041 0.00082
Zn1 -0.01399 -0.01543 0.01678
Zn2 -0.00963 -0.06675 -0.00940
Zn3 -0.00024 -0.00328 0.00305
Dy1 0.00061 0.00158 -0.00137
Dy2 -0.00078 0.00251 -0.00025
Dy3 -0.00283 0.00065 -0.00222
Bi1 -0.00037 -0.00036 -0.00529
Bi2 -0.00037 0.00352 0.00383
Bi3 -0.00113 0.00197 0.00100
Bi4 0.00071 -0.00337 0.00055
Bi5 0.00129 -0.00164 -0.00366
Bi6 0.00147 -0.00525 0.00208

Cl25 moved by 0.00147 0.00360 0.01449; energy -144221.319231
Cl1 -0.00038 0.00089 0.00170
Cl2 -0.00007 -0.00071 -0.00004
Cl3 -0.00016 0.00000 -0.00118
Cl4 0.00030 -0.00125 0.00052
Cl5 -0.00104 -0.00069 0.00174
Cl6 0.00054 0.00020 -0.00029
Cl7 -0.00062 0.00145 0.00092
Cl8 0.00025 0.00080 0.00101
Cl9 -0.00090 0.00083 -0.00059
Cl10 -0.00231 0.00200 0.00319
Cl11 0.00062 -0.00048 0.00016
Cl12 0.00025 0.00096 -0.00175
Cl13 -0.00061 -0.00075 0.00032
Cl14 0.00068 -0.00213 -0.00119
Cl15 0.00015 0.00051 0.00050
Cl16 0.00026 -0.00049 0.00104
Cl17 0.00023 0.00046 -0.00004
Cl18 0.00060 -0.00108 -0.00006
Cl19 0.00051 0.00102 0.00170
Cl20 0.00198 0.00195 0.00012
Cl21 -0.00024 0.00029 -0.00128
Cl22 -0.00035 -0.00016 0.00036
Cl23 0.00011 -0.00220 0.00167
Cl24 -0.00064 0.00036 0.00069
Cl25 0.03554 -0.01156 -0.07708
Cl26 -0.00058 0.00101 -0.00003
Cl27 -0.00046 0.00032 0.00210
Cl28 -0.00024 -0.00011 0.00012
Cl29 0.00009 0.00052 0.00151
Cl30 -0.00009 -0.00031 0.01556
Cl31 -0.00422 0.00028 0.00447
Cl32 -0.00279 -0.00256 0.00322
Cl33 -0.00003 0.00020 0.00102
Zn1 -0.03175 -0.01810 0.04488
Zn2 0.00186 0.02807 0.00753
Zn3 -0.00135 -0.00023 -0.00031
Dy1 0.00065 0.00182 -0.00192
Dy2 -0.00052 0.00082 -0.00211
Dy3 -0.00143 0.00013 0.00005
Bi1 0.00175 0.00154 -0.00162
Bi2 0.00091 -0.00179 0.00246
Bi3 -0.00112 0.00164 -0.00083
Bi4 0.00083 -0.00339 -0.00063
Bi5 0.00180 -0.00056 -0.00566
Bi6 0.00197 0.00048 -0.00198

Cl25 moved by -0.00147 -0.00360 -0.01449; energy -144221.319227
Cl1 0.00050 -0.00229 -0.00210
Cl2 0.00028 0.00084 -0.00041
Cl3 -0.00034 -0.00096 -0.00006
Cl4 0.00024 -0.00110 -0.00022
Cl5 -0.00127 -0.00047 0.00014
Cl6 0.00095 -0.00096 -0.00333
Cl7 -0.00086 0.00135 -0.00092
Cl8 0.00003 0.00098 0.00091
Cl9 0.00052 0.00001 -0.00057
Cl10 0.00192 -0.00247 -0.00287
Cl11 0.00074 -0.00058 -0.00251
Cl12 0.00068 -0.00243 0.00290
Cl13 -0.00084 -0.00154 -0.00022
Cl14 0.00066 -0.00269 -0.00135
Cl15 0.00055 0.00011 -0.00018
Cl16 0.00014 -0.00113 -0.00051
Cl17 -0.00004 0.00101 -0.00214
Cl18 0.00060 -0.00105 -0.00216
Cl19 0.00053 0.00060 0.00122
Cl20 -0.00190 -0.00465 -0.00103
Cl21 0.00008 0.00006 -0.00094
Cl22 0.00009 -0.00046 -0.00109
Cl23 -0.00049 0.00232 -0.00414
Cl24 -0.00083 0.00034 0.00021
Cl25 -0.03292 0.01419 0.07598
Cl26 -0.00052 0.00126 -0.00074
Cl27 -0.00003 0.00079 -0.00199
Cl28 -0.00030 0.00074 -0.00164
Cl29 0.00047 0.00044 -0.00195
Cl30 0.00110 0.00428 -0.01535
Cl31 0.00251 -0.00205 -0.00164
Cl32 0.00214 0.00515 -0.00236
Cl33 0.00008 0.00102 -0.00105
Zn1 0.02989 0.01484 -0.04540
Zn2 -0.00239 -0.02652 -0.00888
Zn3 0.00029 0.00281 -0.00272
Dy1 0.00073 0.00125 0.00235
Dy2 -0.00032 0.00162 0.00066
Dy3 -0.00110 -0.00377 0.00235
Bi1 0.00076 -0.00532 0.00094
Bi2 0.00052 0.00346 0.00224
Bi3 -0.00115 0.00292 0.00505
Bi4 0.00070 -0.00383 0.00552
Bi5 -0.00149 0.00194 0.00129
Bi6 -0.00090 -0.00005 0.00868

Cl26 moved by 0.01500 0.00000 0.00000; energy -144221.319029
Cl1 -0.00024 -0.00149 -0.00045
Cl2 -0.00005 -0.00002 -0.00018
Cl3 -0.00019 -0.00044 -0.00079
Cl4 -0.00044 -0.00524 0.00035
Cl5 -0.00265 -0.00182 -0.00040
Cl6 0.00071 -0.00058 -0.00185
Cl7 0.00815 0.00321 0.00280
Cl8 0.00012 0.00085 0.00069
Cl9 -0.00024 0.00044 -0.00075
Cl10 -0.00012 -0.00033 0.00020
Cl11 0.00061 -0.00023 -0.00205
Cl12 0.00046 -0.00070 0.00054
Cl13 -0.00093 -0.00145 0.00038
Cl14 0.00064 -0.00232 -0.00145
Cl15 -0.00157 -0.00037 0.00033
Cl16 0.00024 -0.00083 0.00042
Cl17 0.00080 -0.00051 -0.00396
Cl18 0.00064 -0.00017 0.00060
Cl19 0.00054 0.00075 0.00143
Cl20 0.00002 -0.00135 -0.00045
Cl21 -0.00008 0.00031 -0.00124
Cl22 0.00840 -0.00612 -0.00431
Cl23 -0.00027 0.00005 -0.00132
Cl24 -0.00077 0.00050 0.00065
Cl25 0.00050 0.00076 0.00000
Cl26 -0.09922 -0.00936 0.00172
Cl27 0.00055 -0.00066 0.00246
Cl28 -0.00155 -0.00077 0.00031
Cl29 0.00369 -0.00075 0.00180
Cl30 0.00051 0.00214 -0.00001
Cl31 -0.00087 -0.00085 0.00140
Cl32 -0.00040 0.00124 0.00051
Cl33 0.00617 0.00208 -0.00215
Zn1 -0.00012 -0.00112 -0.00087
Zn2 -0.00019 0.00070 -0.00043
Zn3 -0.00052 0.00127 -0.00148
Dy1 0.02527 0.03344 -0.00008
Dy2 0.00014 0.00268 -0.00089
Dy3 -0.00028 -0.00269 0.00122
Bi1 0.00211 -0.00236 0.00012
Bi2 0.00080 0.00076 0.00299
Bi3 0.00119 0.00705 0.00058
Bi4 0.04644 -0.01852 0.00314
Bi5 0.00092 0.00049 -0.00290
Bi6 0.00107 0.00233 0.00336

Cl26 moved by -0.01500 0.00000 0.00000; energy -144221.319028
Cl1 0.00036 0.00018 0.00014
Cl2 0.00027 0.00015 -0.00026
Cl3 -0.00031 -0.00050 -0.00046
Cl4 0.00095 0.00290 -0.00005
Cl5 0.00036 0.00074 0.00241
Cl6 0.00078 -0.00015 -0.00173
Cl7 -0.00966 -0.00055 -0.00294
Cl8 0.00016 0.00092 0.00124
Cl9 -0.00014 0.00034 -0.00034
Cl10 -0.00032 -0.00009 0.00016
Cl11 0.00074 -0.00079 -0.00030
Cl12 0.00044 -0.00071 0.00061
Cl13 -0.00051 -0.00083 -0.00027
Cl14 0.00071 -0.00250 -0.00108
Cl15 0.00231 0.00101 0.00000
Cl16 0.00017 -0.00078 0.00012
Cl17 -0.00057 0.00197 0.00178
Cl18 0.00055 -0.00193 -0.00278
Cl19 0.00050 0.00088 0.00151
Cl20 0.00003 -0.00137 -0.00049
Cl21 -0.00009 0.00005 -0.00099
Cl22 -0.00874 0.00570 0.00371
Cl23 -0.00009 -0.00001 -0.00105
Cl24 -0.00070 0.00019 0.00025
Cl25 0.00049 0.00077 0.00007
Cl26 0.10166 0.01081 -0.00269
Cl27 -0.00100 0.00177 -0.00235
Cl28 0.00103 0.00145 -0.00194
Cl29 -0.00313 0.00179 -0.00233
Cl30 0.00049 0.00188 -0.00012
Cl31 -0.00085 -0.00090 0.00143
Cl32 -0.00023 0.00134 0.00026
Cl33 -0.00614 -0.00097 0.00227
Zn1 -0.00005 -0.00092 -0.00102
Zn2 -0.00031 0.00068 -0.00043
Zn3 -0.00054 0.00128 -0.00157
Dy1 -0.02405 -0.03146 0.00046
Dy2 -0.00097 -0.00027 -0.00059
Dy3 -0.00227 -0.00093 0.00119
Bi1 0.00036 -0.00142 -0.00087
Bi2 0.00062 0.00085 0.00171
Bi3 -0.00347 -0.00261 0.00361
Bi4 -0.04818 0.01302 0.00192
Bi5 -0.00068 0.00090 -0.00146
Bi6 0.00003 -0.00190 0.00326

Cl26 moved by 0.00338 0.01462 0.00000; energy -144221.319157
Cl1 0.00028 0.00088 -0.00030
Cl2 0.00015 -0.00029 0.00004
Cl3 -0.00043 -0.00048 -0.00026
Cl4 -0.00179 0.00562 -0.00024
Cl5 -0.00039 0.00382 0.00964
Cl6 0.00061 0.00073 -0.00144
Cl7 0.00571 -0.00205 0.00232
Cl8 0.00032 0.00060 0.00166
Cl9 -0.00011 0.00019 -0.00029
Cl10 -0.00061 0.00048 -0.00010
Cl11 -0.00018 0.00375 -0.00465
Cl12 0.00049 -0.00072 0.00054
Cl13 -0.00131 0.00079 0.00013
Cl14 0.00075 -0.00281 -0.00122
Cl15 -0.00234 0.00183 0.00034
Cl16 -0.00005 0.00050 0.00008
Cl17 -0.00363 0.00110 0.00510
Cl18 0.00000 0.00437 0.00371
Cl19 0.00038 0.00137 0.00143
Cl20 0.00000 -0.00138 -0.00058
Cl21 -0.00015 -0.00001 -0.00062
Cl22 -0.00091 0.01069 0.00310
Cl23 -0.00028 -0.00027 -0.00128
Cl24 -0.00050 -0.00052 0.00031
Cl25 0.00055 0.00084 -0.00012
Cl26 -0.03197 -0.07843 -0.00338
Cl27 -0.00365 0.00239 -0.00457
Cl28 0.00072 0.00469 -0.00965
Cl29 0.00122 0.00486 -0.00437
Cl30 0.00057 0.00137 -0.00071
Cl31 -0.00088 -0.00086 0.00134
Cl32 -0.00006 0.00115 -0.00017
Cl33 0.00458 -0.00276 -0.00212
Zn1 0.00007 -0.00079 -0.00065
Zn2 -0.00044 0.00066 -0.00018
Zn3 -0.00049 0.00118 -0.00142
Dy1 0.02729 0.04461 -0.00057
Dy2 -0.00009 -0.00126 -0.00299
Dy3 -0.00163 0.00240 0.00139
Bi1 0.00015 0.00125 -0.00154
Bi2 0.00139 -0.00028 0.00082
Bi3 -0.00019 -0.00949 0.00396
Bi4 0.00476 0.00435 0.00095
Bi5 0.00112 -0.00121 0.00109
Bi6 0.00098 -0.00285 0.00545

Cl26 moved by -0.00338 -0.01462 0.00000; energy -144221.319107
Cl1 -0.00017 -0.00222 -0.00001
Cl2 0.00006 0.00043 -0.00048
Cl3 -0.00007 -0.00046 -0.00100
Cl4 0.00237 -0.00811 0.00055
Cl5 -0.00191 -0.00502 -0.00789
Cl6 0.00088 -0.00148 -0.00215
Cl7 -0.00726 0.00492 -0.00235
Cl8 -0.00004 0.00118 0.00026
Cl9 -0.00027 0.00059 -0.00081
Cl10 0.00018 -0.00092 0.00047
Cl11 0.00155 -0.00488 0.00240
Cl12 0.00042 -0.00069 0.00061
Cl13 -0.00013 -0.00310 -0.00003
Cl14 0.00059 -0.00201 -0.00132
Cl15 0.00295 -0.00117 -0.00001
Cl16 0.00046 -0.00213 0.00046
Cl17 0.00382 0.00034 -0.00727
Cl18 0.00121 -0.00662 -0.00602
Cl19 0.00065 0.00025 0.00151
Cl20 0.00006 -0.00134 -0.00036
Cl21 -0.00001 0.00037 -0.00161
Cl22 0.00085 -0.01134 -0.00380
Cl23 -0.00008 0.00033 -0.00110
Cl24 -0.00098 0.00123 0.00060
Cl25 0.00043 0.00068 0.00020
Cl26 0.03300 0.08437 0.00269
Cl27 0.00317 -0.00130 0.00469
Cl28 -0.00126 -0.00412 0.00828
Cl29 -0.00056 -0.00388 0.00393
Cl30 0.00042 0.00266 0.00059
Cl31 -0.00084 -0.00088 0.00150
Cl32 -0.00058 0.00143 0.00095
Cl33 -0.00458 0.00401 0.00214
Zn1 -0.00024 -0.00125 -0.00124
Zn2 -0.00006 0.00072 -0.00068
Zn3 -0.00058 0.00137 -0.00162
Dy1 -0.02805 -0.04522 0.00090
Dy2 -0.00076 0.00370 0.00156
Dy3 -0.00089 -0.00605 0.00104
Bi1 0.00236 -0.00506 0.00080
Bi2 0.00004 0.00192 0.00391
Bi3 -0.00205 0.01421 0.00018
Bi4 -0.00338 -0.01141 0.00395
Bi5 -0.00082 0.00262 -0.00554
Bi6 0.00012 0.00332 0.00112

Cl26 moved by 0.00147 0.00360 0.01449; energy -144221.319449
Cl1 -0.00023 -0.00105 -0.00023
Cl2 0.00020 0.00001 -0.00008
Cl3 -0.00049 -0.00053 0.00002
Cl4 -0.00035 0.00071 -0.00020
Cl5 0.00015 0.00776 0.01081
Cl6 0.00072 -0.00025 -0.00236
Cl7 0.00501 0.00176 0.00163
Cl8 0.00014 0.00083 0.00165
Cl9 -0.00002 0.00024 0.00010
Cl10 -0.00004 0.00000 0.00035
Cl11 0.00050 0.00123 -0.00342
Cl12 0.00033 -0.00078 0.00092
Cl13 -0.00019 -0.00091 0.00004
Cl14 0.00044 -0.00239 -0.00123
Cl15 -0.00024 0.00088 0.00010
Cl16 0.00009 -0.00048 -0.00012
Cl17 -0.00616 0.00515 0.00749
Cl18 0.00041 -0.00034 -0.00110
Cl19 0.00044 0.00099 0.00192
Cl20 0.00016 -0.00128 -0.00015
Cl21 -0.00010 0.00015 -0.00050
Cl22 0.00110 0.00353 0.00027
Cl23 -0.00028 -0.00023 -0.00110
Cl24 -0.00059 0.00016 0.00037
Cl25 0.00035 0.00060 0.00041
Cl26 -0.01074 -0.02270 -0.03895
Cl27 0.00349 -0.00287 0.00384
Cl28 -0.00123 -0.00615 0.00531
Cl29 -0.00045 0.00073 -0.00163
Cl30 0.00060 0.00175 0.00036
Cl31 -0.00084 -0.00093 0.00162
Cl32 -0.00038 0.00112 0.00096
Cl33 -0.00126 -0.00119 0.00018
Zn1 -0.00005 -0.00078 -0.00167
Zn2 -0.00016 0.00074 -0.00112
Zn3 -0.00058 0.00134 -0.00224
Dy1 0.00852 0.01400 0.00559
Dy2 -0.00070 -0.00076 -0.00123
Dy3 -0.00079 -0.00014 0.00013
Bi1 0.00042 -0.00082 -0.00218
Bi2 0.00140 0.00008 0.00098
Bi3 -0.00071 -0.00086 0.00409
Bi4 0.00235 -0.00148 0.00783
Bi5 -0.00142 0.00127 -0.00121
Bi6 0.00121 0.00188 0.00377

Cl26 moved by -0.00147 -0.00360 -0.01449; energy -144221.319454
Cl1 0.00034 -0.00029 -0.00009
Cl2 0.00001 0.00013 -0.00036
Cl3 -0.00001 -0.00041 -0.00127
Cl4 0.00088 -0.00307 0.00050
Cl5 -0.00247 -0.00924 -0.00924
Cl6 0.00077 -0.00050 -0.00124
Cl7 -0.00657 0.00101 -0.00164
Cl8 0.00014 0.00094 0.00028
Cl9 -0.00036 0.00054 -0.00119
Cl10 -0.00039 -0.00042 0.00001
Cl11 0.00086 -0.00229 0.00109
Cl12 0.00058 -0.00063 0.00023
Cl13 -0.00127 -0.00138 0.00007
Cl14 0.00090 -0.00244 -0.00131
Cl15 0.00092 -0.00025 0.00023
Cl16 0.00032 -0.00114 0.00067
Cl17 0.00617 -0.00352 -0.00937
Cl18 0.00079 -0.00177 -0.00107
Cl19 0.00060 0.00063 0.00102
Cl20 -0.00011 -0.00144 -0.00079
Cl21 -0.00006 0.00021 -0.00172
Cl22 -0.00127 -0.00414 -0.00100
Cl23 -0.00009 0.00028 -0.00128
Cl24 -0.00089 0.00054 0.00054
Cl25 0.00064 0.00093 -0.00034
Cl26 0.00958 0.02523 0.03811
Cl27 -0.00405 0.00408 -0.00381
Cl28 0.00067 0.00662 -0.00672
Cl29 0.00101 0.00021 0.00124
Cl30 0.00039 0.00228 -0.00048
Cl31 -0.00089 -0.00082 0.00121
Cl32 -0.00026 0.00146 -0.00018
Cl33 0.00131 0.00240 -0.00021
Zn1 -0.00012 -0.00126 -0.00023
Zn2 -0.00034 0.00064 0.00026
Zn3 -0.00048 0.00121 -0.00080
Dy1 -0.00711 -0.01096 -0.00507
Dy2 -0.00012 0.00322 -0.00026
Dy3 -0.00173 -0.00345 0.00230
Bi1 0.00208 -0.00298 0.00144
Bi2 0.00005 0.00153 0.00373
Bi3 -0.00153 0.00543 0.00008
Bi4 -0.00055 -0.00581 -0.00297
Bi5 0.00173 0.00011 -0.00322
Bi6 -0.00009 -0.00140 0.00285

Cl27 moved by 0.01500 0.00000 0.00000; energy -144221.319210
Cl1 0.00005 -0.00079 -0.00012
Cl2 -0.00027 -0.00201 0.00001
Cl3 -0.00028 -0.00049 -0.00055
Cl4 0.00034 -0.00159 0.00010
Cl5 -0.00121 -0.00302 0.00025
Cl6 0.00056 -0.00033 -0.00183
Cl7 0.00047 0.00601 -0.00263
Cl8 0.00068 0.00025 0.00080
Cl9 -0.00064 0.00058 -0.00168
Cl10 -0.00014 -0.00022 0.00028
Cl11 0.00066 -0.00056 -0.00105
Cl12 0.00029 -0.00067 0.00098
Cl13 0.00786 -0.00748 -0.00016
Cl14 0.00066 -0.00237 -0.00122
Cl15 -0.00089 0.00161 0.00101
Cl16 -0.00021 -0.00176 -0.00095
Cl17 -0.00012 0.00072 -0.00129
Cl18 0.00043 -0.00168 -0.00180
Cl19 0.00073 -0.00137 0.00295
Cl20 0.00021 -0.00118 -0.00009
Cl21 -0.00004 0.00015 -0.00106
Cl22 -0.00018 -0.00020 -0.00067
Cl23 -0.00023 0.00009 -0.00114
Cl24 0.00435 0.00382 0.00310
Cl25 0.00055 0.00103 -0.00026
Cl26 0.00022 -0.00257 0.00439
Cl27 -0.07573 0.01916 -0.02201
Cl28 -0.00035 0.00006 -0.00034
Cl29 0.01568 -0.00295 -0.00356
Cl30 -0.00159 0.00224 -0.00292
Cl31 -0.00118 -0.00037 0.00179
Cl32 -0.00034 0.00135 0.00070
Cl33 0.00000 0.00099 -0.00013
Zn1 0.00093 -0.00140 -0.00044
Zn2 -0.00022 0.00022 -0.00093
Zn3 -0.00084 0.00096 -0.00285
Dy1 0.00183 0.00367 0.00004
Dy2 0.00052 0.00606 0.00091
Dy3 -0.00116 -0.00190 0.00079
Bi1 0.00611 0.00497 0.00649
Bi2 0.00067 0.00087 0.00219
Bi3 0.00032 0.00242 0.00346
Bi4 0.00853 -0.00362 -0.00593
Bi5 0.03237 -0.01905 0.02243
Bi6 0.00061 0.00038 0.00294

Cl27 moved by -0.01500 0.00000 0.00000; energy -144221.319208
Cl1 0.00006 -0.00054 -0.00020
Cl2 0.00049 0.00217 -0.00045
Cl3 -0.00021 -0.00045 -0.00071
Cl4 0.00019 -0.00076 0.00020
Cl5 -0.00110 0.00183 0.00166
Cl6 0.00093 -0.00042 -0.00176
Cl7 -0.00194 -0.00323 0.00265
Cl8 -0.00042 0.00154 0.00113
Cl9 0.00027 0.00020 0.00061
Cl10 -0.00029 -0.00020 0.00008
Cl11 0.00070 -0.00049 -0.00128
Cl12 0.00062 -0.00074 0.00017
Cl13 -0.00935 0.00527 0.00026
Cl14 0.00069 -0.00245 -0.00132
Cl15 0.00159 -0.00103 -0.00072
Cl16 0.00062 0.00016 0.00151
Cl17 0.00030 0.00074 -0.00091
Cl18 0.00076 -0.00045 -0.00039
Cl19 0.00030 0.00303 -0.00003
Cl20 -0.00016 -0.00154 -0.00085
Cl21 -0.00012 0.00021 -0.00117
Cl22 -0.00006 -0.00045 -0.00005
Cl23 -0.00013 -0.00004 -0.00124
Cl24 -0.00587 -0.00319 -0.00231
Cl25 0.00044 0.00050 0.00033
Cl26 -0.00133 0.00479 -0.00509
Cl27 0.07692 -0.01952 0.02305
Cl28 -0.00019 0.00054 -0.00118
Cl29 -0.01529 0.00416 0.00340
Cl30 0.00258 0.00177 0.00286
Cl31 -0.00054 -0.00138 0.00103
Cl32 -0.00030 0.00123 0.00007
Cl33 0.00004 0.00025 0.00010
Zn1 -0.00110 -0.00063 -0.00144
Zn2 -0.00028 0.00116 0.00008
Zn3 -0.00022 0.00159 -0.00018
Dy1 -0.00042 -0.00062 0.00036
Dy2 -0.00136 -0.00365 -0.00239
Dy3 -0.00135 -0.00172 0.00164
Bi1 -0.00356 -0.00881 -0.00730
Bi2 0.00077 0.00075 0.00253
Bi3 -0.00260 0.00211 0.00067
Bi4 -0.00700 -0.00359 0.01109
Bi5 -0.03357 0.02180 -0.02818
Bi6 0.00050 0.00009 0.00367

Cl27 moved by 0.00338 0.01462 0.00000; energy -144221.319512
Cl1 0.00010 -0.00076 -0.00013
Cl2 0.00102 0.00490 -0.00117
Cl3 -0.00031 -0.00050 -0.00039
Cl4 0.00015 -0.00021 0.00016
Cl5 -0.00129 0.00192 0.00142
Cl6 0.00054 -0.00009 -0.00116
Cl7 0.00404 0.01154 -0.00694
Cl8 -0.00223 0.00405 0.00146
Cl9 0.00099 -0.00109 0.00362
Cl10 -0.00019 -0.00038 0.00026
Cl11 0.00054 0.00002 -0.00099
Cl12 0.00056 -0.00068 0.00024
Cl13 -0.00480 0.00767 -0.00099
Cl14 0.00069 -0.00245 -0.00131
Cl15 -0.00098 0.00363 0.00615
Cl16 -0.00180 0.00126 -0.00047
Cl17 -0.00013 0.00062 -0.00164
Cl18 0.00036 -0.00005 -0.00052
Cl19 0.00073 0.00241 0.00034
Cl20 -0.00011 -0.00144 -0.00081
Cl21 -0.00004 0.00021 -0.00115
Cl22 0.00044 -0.00128 -0.00034
Cl23 -0.00026 0.00023 -0.00128
Cl24 0.00220 -0.00449 0.00215
Cl25 0.00048 0.00055 -0.00019
Cl26 -0.00155 0.00243 -0.00321
Cl27 0.00158 -0.03762 0.00951
Cl28 -0.00030 0.00054 -0.00099
Cl29 0.00043 -0.00007 0.00274
Cl30 0.00013 -0.00001 -0.00250
Cl31 -0.00070 -0.00144 0.00097
Cl32 -0.00032 0.00135 0.00017
Cl33 -0.00006 0.00087 -0.00079
Zn1 0.00029 0.00125 -0.00049
Zn2 -0.00026 0.00091 -0.00002
Zn3 -0.00036 0.00129 -0.00032
Dy1 0.00231 -0.00097 0.00130
Dy2 -0.00047 -0.00612 -0.00027
Dy3 -0.00118 -0.00208 0.00183
Bi1 0.00099 -0.00355 -0.00273
Bi2 0.00072 0.00116 0.00200
Bi3 0.00028 0.00063 0.00009
Bi4 0.00113 0.00260 0.00249
Bi5 -0.00412 0.01333 -0.00924
Bi6 0.00076 -0.00008 0.00309

Cl27 moved by -0.00338 -0.01462 0.00000; energy -144221.319494
Cl1 0.00001 -0.00057 -0.00019
Cl2 -0.00083 -0.00484 0.00076
Cl3 -0.00019 -0.00044 -0.00088
Cl4 0.00038 -0.00216 0.00014
Cl5 -0.00100 -0.00315 0.00049
Cl6 0.00095 -0.00066 -0.00244
Cl7 -0.00573 -0.00908 0.00719
Cl8 0.00256 -0.00234 0.00046
Cl9 -0.00140 0.00190 -0.00482
Cl10 -0.00024 -0.00004 0.00010
Cl11 0.00082 -0.00108 -0.00135
Cl12 0.00035 -0.00073 0.00091
Cl13 0.00345 -0.00995 0.00106
Cl14 0.00065 -0.00237 -0.00123
Cl15 0.00168 -0.00295 -0.00570
Cl16 0.00214 -0.00280 0.00100
Cl17 0.00031 0.00085 -0.00057
Cl18 0.00083 -0.00209 -0.00167
Cl19 0.00031 -0.00081 0.00262
Cl20 0.00016 -0.00127 -0.00013
Cl21 -0.00012 0.00015 -0.00109
Cl22 -0.00068 0.00062 -0.00039
Cl23 -0.00010 -0.00018 -0.00110
Cl24 -0.00371 0.00518 -0.00126
Cl25 0.00051 0.00098 0.00026
Cl26 0.00046 -0.00015 0.00248
Cl27 -0.00170 0.03937 -0.00946
Cl28 -0.00024 0.00007 -0.00053
Cl29 0.00021 0.00097 -0.00315
Cl30 0.00086 0.00403 0.00244
Cl31 -0.00103 -0.00030 0.00186
Cl32 -0.00032 0.00122 0.00060
Cl33 0.00011 0.00038 0.00077
Zn1 -0.00046 -0.00333 -0.00140
Zn2 -0.00024 0.00046 -0.00083
Zn3 -0.00070 0.00125 -0.00272
Dy1 -0.00095 0.00402 -0.00093
Dy2 -0.00036 0.00863 -0.00121
Dy3 -0.00133 -0.00155 0.00060
Bi1 0.00145 -0.00042 0.00178
Bi2 0.00072 0.00046 0.00274
Bi3 -0.00254 0.00397 0.00408
Bi4 0.00039 -0.00986 0.00252
Bi5 0.00423 -0.01194 0.00468
Bi6 0.00035 0.00055 0.00353

Cl27 moved by 0.00147 0.00360 0.01449; energy -144221.319326
Cl1 0.00022 -0.00087 0.00029
Cl2 0.00110 0.00398 -0.00161
Cl3 -0.00083 -0.00060 0.00110
Cl4 0.00024 -0.00069 -0.00037
Cl5 -0.00134 -0.00086 -0.00193
Cl6 0.00015 0.00025 -0.00083
Cl7 -0.00158 -0.00144 -0.00195
Cl8 -0.00194 0.00343 0.00116
Cl9 0.00112 0.00005 0.00311
Cl10 0.00031 -0.00019 0.00130
Cl11 0.00069 -0.00020 -0.00067
Cl12 0.00011 -0.00101 0.00159
Cl13 0.00436 -0.00709 0.00003
Cl14 0.00056 -0.00188 -0.00059
Cl15 -0.00212 0.00768 0.00808
Cl16 -0.00121 -0.00082 -0.00303
Cl17 0.00131 0.00029 0.00349
Cl18 0.00051 -0.00117 -0.00380
Cl19 0.00059 0.00005 0.00198
Cl20 0.00038 -0.00127 0.00039
Cl21 -0.00007 0.00039 0.00012
Cl22 -0.00244 0.00346 0.00042
Cl23 -0.00028 -0.00039 -0.00039
Cl24 0.00207 0.00118 0.00180
Cl25 -0.00018 -0.00016 0.00230
Cl26 0.00159 -0.00390 0.00404
Cl27 -0.02442 0.00620 -0.06206
Cl28 -0.00018 -0.00033 0.00018
Cl29 -0.00251 0.00379 -0.00283
Cl30 0.00366 0.00158 0.01696
Cl31 -0.00051 -0.00140 0.00211
Cl32 -0.00037 0.00115 0.00220
Cl33 0.00024 -0.00365 0.00232
Zn1 -0.00152 -0.00056 -0.00426
Zn2 0.00003 0.00131 -0.00267
Zn3 -0.00046 0.00206 -0.00341
Dy1 0.00010 0.00456 0.00344
Dy2 0.00153 0.00243 0.00462
Dy3 -0.00133 -0.00028 -0.00309
Bi1 0.00262 -0.00686 0.00568
Bi2 0.00106 0.00010 -0.00109
Bi3 0.00110 -0.00257 0.00466
Bi4 0.00259 -0.00044 -0.00467
Bi5 0.01439 -0.00568 0.02575
Bi6 0.00063 0.00037 0.00015

Cl27 moved by -0.00147 -0.00360 -0.01449; energy -144221.319318
Cl1 -0.00011 -0.00046 -0.00060
Cl2 -0.00092 -0.00391 0.00120
Cl3 0.00033 -0.00034 -0.00234
Cl4 0.00029 -0.00165 0.00066
Cl5 -0.00097 -0.00029 0.00382
Cl6 0.00133 -0.00099 -0.00278
Cl7 0.00012 0.00431 0.00186
Cl8 0.00226 -0.00170 0.00076
Cl9 -0.00153 0.00075 -0.00426
Cl10 -0.00074 -0.00023 -0.00093
Cl11 0.00068 -0.00086 -0.00168
Cl12 0.00079 -0.00040 -0.00042
Cl13 -0.00578 0.00468 0.00008
Cl14 0.00078 -0.00293 -0.00194
Cl15 0.00278 -0.00678 -0.00747
Cl16 0.00163 -0.00081 0.00357
Cl17 -0.00108 0.00117 -0.00557
Cl18 0.00069 -0.00097 0.00157
Cl19 0.00044 0.00155 0.00100
Cl20 -0.00032 -0.00144 -0.00131
Cl21 -0.00010 -0.00003 -0.00234
Cl22 0.00212 -0.00400 -0.00113
Cl23 -0.00009 0.00042 -0.00197
Cl24 -0.00364 -0.00043 -0.00090
Cl25 0.00116 0.00169 -0.00223
Cl26 -0.00263 0.00604 -0.00469
Cl27 0.02478 -0.00535 0.06267
Cl28 -0.00036 0.00093 -0.00171
Cl29 0.00313 -0.00285 0.00231
Cl30 -0.00268 0.00251 -0.01777
Cl31 -0.00122 -0.00034 0.00073
Cl32 -0.00027 0.00142 -0.00141
Cl33 -0.00019 0.00475 -0.00229
Zn1 0.00138 -0.00148 0.00235
Zn2 -0.00053 0.00005 0.00179
Zn3 -0.00061 0.00049 0.00033
Dy1 0.00128 -0.00147 -0.00295
Dy2 -0.00236 0.00011 -0.00609
Dy3 -0.00118 -0.00330 0.00546
Bi1 -0.00021 0.00267 -0.00679
Bi2 0.00038 0.00150 0.00578
Bi3 -0.00333 0.00709 -0.00038
Bi4 -0.00117 -0.00682 0.00984
Bi5 -0.01482 0.00760 -0.03027
Bi6 0.00047 0.00010 0.00645

Cl28 moved by 0.01500 0.00000 0.00000; energy -144221.319238
Cl1 -0.00005 -0.00227 0.00009
Cl2 0.00009 0.00012 -0.00022
Cl3 -0.00023 -0.00056 -0.00056
Cl4 0.00130 -0.00509 -0.00498
Cl5 -0.00137 -0.00054 0.00106
Cl6 0.00047 -0.00209 -0.00178
Cl7 -0.00084 0.00152 0.00022
Cl8 0.00015 0.00091 0.00093
Cl9 -0.00022 0.00038 -0.00062
Cl10 -0.00046 0.00044 -0.00018
Cl11 0.00277 0.00611 0.00126
Cl12 0.00037 -0.00066 0.00049
Cl13 -0.00074 -0.00114 0.00004
Cl14 0.00575 -0.00146 0.00030
Cl15 0.00036 -0.00017 0.00017
Cl16 0.00014 -0.00102 0.00002
Cl17 0.00000 -0.00086 -0.00001
Cl18 0.00056 -0.00082 -0.00116
Cl19 0.00051 0.00081 0.00137
Cl20 0.00007 -0.00127 -0.00028
Cl21 -0.00042 -0.00194 -0.00251
Cl22 -0.00028 -0.00096 -0.00010
Cl23 0.00579 0.00327 -0.00391
Cl24 -0.00075 0.00023 0.00044
Cl25 0.00039 0.00065 0.00011
Cl26 -0.00185 0.00242 -0.00154
Cl27 -0.00032 0.00054 0.00016
Cl28 -0.07205 0.00442 0.02129
Cl29 0.00035 0.00029 -0.00024
Cl30 0.00051 0.00199 -0.00009
Cl31 -0.00086 -0.00087 0.00139
Cl32 -0.00226 0.00198 0.00086
Cl33 0.01840 -0.00521 0.00636
Zn1 -0.00004 -0.00097 -0.00092
Zn2 0.00023 0.00076 -0.00075
Zn3 -0.00062 0.00127 -0.00139
Dy1 0.00730 0.00133 0.00434
Dy2 -0.00034 0.00108 -0.00057
Dy3 0.02492 -0.01741 -0.01671
Bi1 0.00130 -0.00191 -0.00033
Bi2 -0.00025 0.00196 0.00167
Bi3 0.00021 0.00422 0.00244
Bi4 0.00221 -0.00216 0.00065
Bi5 0.00018 0.00095 -0.00211
Bi6 0.00963 0.01173 -0.00473

Cl28 moved by -0.01500 0.00000 0.00000; energy -144221.319240
Cl1 0.00019 0.00104 -0.00042
Cl2 0.00012 0.00002 -0.00022
Cl3 -0.00027 -0.00038 -0.00069
Cl4 -0.00079 0.00270 0.00523
Cl5 -0.00094 -0.00062 0.00084
Cl6 0.00102 0.00130 -0.00183
Cl7 -0.00063 0.00127 -0.00021
Cl8 0.00013 0.00086 0.00100
Cl9 -0.00016 0.00041 -0.00048
Cl10 -0.00001 -0.00083 0.00052
Cl11 -0.00142 -0.00723 -0.00363
Cl12 0.00054 -0.00075 0.00067
Cl13 -0.00071 -0.00115 0.00006
Cl14 -0.00437 -0.00330 -0.00281
Cl15 0.00034 0.00080 0.00015
Cl16 0.00027 -0.00059 0.00052
Cl17 0.00020 0.00232 -0.00217
Cl18 0.00064 -0.00131 -0.00104
Cl19 0.00052 0.00082 0.00157
Cl20 -0.00001 -0.00144 -0.00066
Cl21 0.00027 0.00234 0.00030
Cl22 0.00001 0.00034 -0.00061
Cl23 -0.00619 -0.00332 0.00167
Cl24 -0.00073 0.00047 0.00047
Cl25 0.00060 0.00087 -0.00004
Cl26 0.00073 -0.00020 0.00082
Cl27 -0.00016 0.00057 -0.00005
Cl28 0.07269 -0.00484 -0.02340
Cl29 0.00021 0.00067 -0.00018
Cl30 0.00048 0.00204 -0.00004
Cl31 -0.00086 -0.00088 0.00144
Cl32 0.00164 0.00059 -0.00017
Cl33 -0.01867 0.00668 -0.00668
Zn1 -0.00013 -0.00107 -0.00097
Zn2 -0.00073 0.00062 -0.00011
Zn3 -0.00044 0.00128 -0.00165
Dy1 -0.00596 0.00173 -0.00418
Dy2 -0.00049 0.00136 -0.00091
Dy3 -0.02843 0.01482 0.02015
Bi1 0.00119 -0.00188 -0.00041
Bi2 0.00172 -0.00043 0.00304
Bi3 -0.00245 0.00032 0.00173
Bi4 -0.00069 -0.00508 0.00422
Bi5 0.00011 0.00043 -0.00230
Bi6 -0.00837 -0.01136 0.01142

Cl28 moved by 0.00338 0.01462 0.00000; energy -144221.319330
Cl1 0.00352 0.01249 -0.00133
Cl2 0.00013 0.00001 -0.00025
Cl3 -0.00043 0.00010 -0.00068
Cl4 -0.00147 -0.00007 0.00415
Cl5 -0.00124 -0.00084 0.00088
Cl6 0.00051 0.00100 -0.00065
Cl7 -0.00045 0.00079 -0.00049
Cl8 0.00018 0.00084 0.00088
Cl9 -0.00026 0.00046 -0.00090
Cl10 -0.00456 0.00457 -0.00288
Cl11 0.00713 0.01061 0.00488
Cl12 0.00043 -0.00089 0.00066
Cl13 -0.00083 -0.00099 0.00004
Cl14 0.00034 0.00524 0.00145
Cl15 0.00002 0.00201 0.00018
Cl16 0.00018 -0.00066 0.00051
Cl17 -0.00244 0.00646 -0.00243
Cl18 0.00047 -0.00145 -0.00073
Cl19 0.00052 0.00083 0.00145
Cl20 0.00007 -0.00138 -0.00023
Cl21 -0.00044 0.00353 0.00016
Cl22 -0.00076 0.00114 -0.00023
Cl23 0.00247 -0.00423 -0.00226
Cl24 -0.00071 0.00036 0.00039
Cl25 0.00040 0.00016 -0.00022
Cl26 -0.00193 0.00610 -0.00821
Cl27 -0.00050 0.00084 -0.00060
Cl28 -0.01170 -0.05909 0.00391
Cl29 0.00016 0.00113 -0.00037
Cl30 0.00049 0.00203 -0.00044
Cl31 -0.00081 -0.00111 0.00127
Cl32 -0.00096 -0.00108 0.00302
Cl33 -0.00151 -0.00012 -0.00312
Zn1 -0.00011 -0.00118 -0.00016
Zn2 0.00047 0.00165 -0.00108
Zn3 -0.00055 0.00160 -0.00162
Dy1 0.00204 0.00982 0.00298
Dy2 -0.00037 0.00137 -0.00099
Dy3 -0.00255 0.00537 0.00339
Bi1 0.00124 -0.00177 0.00042
Bi2 0.00384 -0.01020 0.00164
Bi3 0.00041 -0.00081 -0.00081
Bi4 0.00318 -0.00730 0.00541
Bi5 0.00036 0.00022 -0.00173
Bi6 0.00600 0.01244 -0.00528

Cl28 moved by -0.00338 -0.01462 0.00000; energy -144221.319314
Cl1 -0.00349 -0.01402 0.00101
Cl2 0.00008 0.00013 -0.00019
Cl3 -0.00007 -0.00105 -0.00056
Cl4 0.00202 -0.00223 -0.00387
Cl5 -0.00107 -0.00032 0.00104
Cl6 0.00098 -0.00180 -0.00296
Cl7 -0.00102 0.00199 0.00051
Cl8 0.00010 0.00094 0.00105
Cl9 -0.00011 0.00033 -0.00019
Cl10 0.00421 -0.00503 0.00330
Cl11 -0.00605 -0.01201 -0.00744
Cl12 0.00047 -0.00052 0.00049
Cl13 -0.00062 -0.00130 0.00007
Cl14 0.00111 -0.00998 -0.00392
Cl15 0.00067 -0.00140 0.00014
Cl16 0.00022 -0.00095 0.00004
Cl17 0.00255 -0.00487 0.00023
Cl18 0.00073 -0.00066 -0.00146
Cl19 0.00052 0.00080 0.00149
Cl20 -0.00002 -0.00134 -0.00071
Cl21 0.00028 -0.00321 -0.00240
Cl22 0.00050 -0.00177 -0.00050
Cl23 -0.00288 0.00431 -0.00013
Cl24 -0.00077 0.00034 0.00053
Cl25 0.00059 0.00136 0.00030
Cl26 0.00082 -0.00381 0.00730
Cl27 0.00001 0.00027 0.00072
Cl28 0.01189 0.06123 -0.00604
Cl29 0.00039 -0.00017 -0.00005
Cl30 0.00050 0.00199 0.00033
Cl31 -0.00091 -0.00064 0.00156
Cl32 0.00034 0.00366 -0.00233
Cl33 0.00171 0.00123 0.00314
Zn1 -0.00006 -0.00086 -0.00175
Zn2 -0.00098 -0.00029 0.00023
Zn3 -0.00052 0.00095 -0.00143
Dy1 -0.00074 -0.00680 -0.00279
Dy2 -0.00046 0.00107 -0.00050
Dy3 -0.00012 -0.00894 -0.00080
Bi1 0.00125 -0.00201 -0.00119
Bi2 -0.00243 0.01187 0.00305
Bi3 -0.00269 0.00532 0.00502
Bi4 -0.00163 0.00016 -0.00053
Bi5 -0.00006 0.00115 -0.00269
Bi6 -0.00525 -0.01316 0.01286

Cl28 moved by 0.00147 0.00360 0.01449; energy -144221.319285
Cl1 -0.00175 -0.00437 -0.00019
Cl2 0.00015 -0.00012 0.00015
Cl3 -0.00034 -0.00036 -0.00029
Cl4 -0.00435 0.00650 0.00805
Cl5 -0.00125 -0.00076 0.00306
Cl6 0.00149 -0.00024 -0.00498
Cl7 0.00073 -0.00080 0.00066
Cl8 -0.00006 0.00096 0.00178
Cl9 0.00011 0.00004 0.00087
Cl10 0.00013 0.00057 0.00005
Cl11 0.00555 0.00993 -0.00123
Cl12 -0.00006 -0.00091 0.00156
Cl13 -0.00051 -0.00110 0.00061
Cl14 -0.00137 0.00326 0.00000
Cl15 0.00019 0.00055 -0.00013
Cl16 0.00030 -0.00031 0.00117
Cl17 -0.00039 0.00253 -0.00525
Cl18 0.00046 0.00100 0.00006
Cl19 0.00055 0.00102 0.00297
Cl20 0.00064 -0.00077 0.00150
Cl21 -0.00005 0.00153 -0.00059
Cl22 0.00028 0.00013 -0.00166
Cl23 -0.00055 -0.00220 -0.00097
Cl24 -0.00074 0.00057 0.00081
Cl25 -0.00027 -0.00036 0.00117
Cl26 0.00014 -0.00664 0.00578
Cl27 0.00009 0.00031 0.00089
Cl28 0.01593 -0.01445 -0.06585
Cl29 0.00012 0.00049 0.00043
Cl30 0.00044 0.00182 0.00115
Cl31 -0.00073 -0.00120 0.00200
Cl32 -0.00528 -0.00129 0.01888
Cl33 0.00701 -0.00461 -0.00068
Zn1 0.00003 -0.00034 -0.00291
Zn2 0.00223 0.00155 -0.00385
Zn3 -0.00111 0.00168 -0.00376
Dy1 -0.00167 0.00212 -0.00528
Dy2 -0.00024 0.00057 -0.00365
Dy3 -0.01472 0.00850 0.02506
Bi1 0.00092 -0.00134 -0.00367
Bi2 0.00046 -0.00216 0.00263
Bi3 -0.00024 -0.00230 0.00420
Bi4 -0.00004 0.00035 0.00544
Bi5 -0.00003 0.00059 -0.00448
Bi6 -0.00220 0.00005 0.01849

Cl28 moved by -0.00147 -0.00360 -0.01449; energy -144221.319305
Cl1 0.00189 0.00315 -0.00013
Cl2 0.00006 0.00026 -0.00059
Cl3 -0.00016 -0.00058 -0.00098
Cl4 0.00505 -0.00907 -0.00800
Cl5 -0.00105 -0.00040 -0.00118
Cl6 0.00000 -0.00050 0.00142
Cl7 -0.00225 0.00366 -0.00066
Cl8 0.00034 0.00082 0.00013
Cl9 -0.00049 0.00075 -0.00198
Cl10 -0.00061 -0.00096 0.00028
Cl11 -0.00428 -0.01113 -0.00107
Cl12 0.00097 -0.00050 -0.00042
Cl13 -0.00094 -0.00120 -0.00050
Cl14 0.00272 -0.00797 -0.00250
Cl15 0.00051 0.00008 0.00046
Cl16 0.00010 -0.00132 -0.00063
Cl17 0.00060 -0.00110 0.00310
Cl18 0.00074 -0.00319 -0.00227
Cl19 0.00049 0.00061 -0.00004
Cl20 -0.00058 -0.00194 -0.00242
Cl21 -0.00012 -0.00117 -0.00164
Cl22 -0.00055 -0.00076 0.00097
Cl23 0.00021 0.00223 -0.00142
Cl24 -0.00073 0.00013 0.00010
Cl25 0.00125 0.00187 -0.00110
Cl26 -0.00124 0.00908 -0.00665
Cl27 -0.00058 0.00081 -0.00076
Cl28 -0.01522 0.01490 0.06435
Cl29 0.00044 0.00048 -0.00085
Cl30 0.00055 0.00220 -0.00128
Cl31 -0.00100 -0.00055 0.00082
Cl32 0.00450 0.00383 -0.01743
Cl33 -0.00697 0.00583 0.00075
Zn1 -0.00019 -0.00171 0.00104
Zn2 -0.00269 -0.00016 0.00299
Zn3 0.00004 0.00087 0.00073
Dy1 0.00275 0.00081 0.00494
Dy2 -0.00060 0.00188 0.00220
Dy3 0.01135 -0.01151 -0.02225
Bi1 0.00158 -0.00246 0.00296
Bi2 0.00100 0.00371 0.00209
Bi3 -0.00203 0.00689 -0.00011
Bi4 0.00159 -0.00759 -0.00066
Bi5 0.00033 0.00079 0.00007
Bi6 0.00325 0.00012 -0.01191

Cl29 moved by 0.01500 0.00000 0.00000; energy -144221.319294
Cl1 0.00003 -0.00066 -0.00030
Cl2 0.00006 -0.00043 -0.00011
Cl3 -0.00019 -0.00044 -0.00078
Cl4 0.00013 -0.00200 0.00022
Cl5 -0.00127 -0.00096 0.00113
Cl6 0.00074 -0.00066 -0.00265
Cl7 -0.00083 0.00146 0.00000
Cl8 0.00005 0.00094 0.00119
Cl9 -0.00034 0.00022 -0.00044
Cl10 -0.00025 -0.00021 0.00000
Cl11 0.00074 -0.00049 -0.00131
Cl12 0.00051 -0.00068 0.00045
Cl13 -0.00077 -0.00463 0.00491
Cl14 0.00057 -0.00228 -0.00133
Cl15 0.00458 0.00129 0.00172
Cl16 0.00150 0.00388 -0.00201
Cl17 0.00072 0.00082 0.00111
Cl18 0.00048 -0.00245 -0.00110
Cl19 0.00007 0.00229 0.00069
Cl20 0.00002 -0.00131 -0.00033
Cl21 -0.00023 0.00029 -0.00092
Cl22 -0.00170 -0.00049 -0.00461
Cl23 -0.00010 -0.00025 -0.00113
Cl24 -0.00211 0.00062 0.00190
Cl25 0.00056 0.00085 -0.00019
Cl26 0.00285 0.00123 -0.00151
Cl27 0.01531 -0.00301 -0.00372
Cl28 -0.00020 0.00017 -0.00090
Cl29 -0.06530 -0.00753 0.03052
Cl30 0.00183 0.00028 -0.00170
Cl31 -0.00097 -0.00085 0.00127
Cl32 -0.00028 0.00123 0.00029
Cl33 -0.00004 -0.00091 0.00067
Zn1 0.00027 -0.00070 -0.00031
Zn2 -0.00037 0.00055 -0.00033
Zn3 -0.00015 0.00120 -0.00127
Dy1 0.00077 0.00248 0.00090
Dy2 0.00140 0.00242 -0.00146
Dy3 -0.00116 -0.00127 0.00072
Bi1 0.00241 -0.00058 -0.00068
Bi2 0.00104 0.00047 0.00295
Bi3 0.00423 0.01052 0.00797
Bi4 0.00944 -0.00756 0.00653
Bi5 0.02570 0.00646 -0.03994
Bi6 0.00025 0.00071 0.00388

Cl29 moved by -0.01500 0.00000 0.00000; energy -144221.319288
Cl1 0.00009 -0.00067 -0.00001
Cl2 0.00015 0.00057 -0.00033
Cl3 -0.00031 -0.00051 -0.00047
Cl4 0.00040 -0.00037 0.00008
Cl5 -0.00104 -0.00020 0.00077
Cl6 0.00074 -0.00009 -0.00097
Cl7 -0.00066 0.00135 0.00000
Cl8 0.00024 0.00083 0.00073
Cl9 -0.00004 0.00057 -0.00067
Cl10 -0.00018 -0.00022 0.00036
Cl11 0.00063 -0.00058 -0.00103
Cl12 0.00039 -0.00073 0.00071
Cl13 -0.00067 0.00238 -0.00484
Cl14 0.00077 -0.00253 -0.00120
Cl15 -0.00387 -0.00061 -0.00129
Cl16 -0.00108 -0.00543 0.00251
Cl17 -0.00052 0.00065 -0.00325
Cl18 0.00071 0.00033 -0.00111
Cl19 0.00097 -0.00068 0.00226
Cl20 0.00004 -0.00141 -0.00061
Cl21 0.00006 0.00007 -0.00130
Cl22 0.00148 -0.00013 0.00384
Cl23 -0.00026 0.00029 -0.00124
Cl24 0.00063 0.00010 -0.00096
Cl25 0.00043 0.00067 0.00027
Cl26 -0.00397 0.00098 0.00076
Cl27 -0.01566 0.00391 0.00355
Cl28 -0.00034 0.00044 -0.00062
Cl29 0.06539 0.00872 -0.03014
Cl30 -0.00086 0.00378 0.00160
Cl31 -0.00076 -0.00090 0.00157
Cl32 -0.00036 0.00135 0.00049
Cl33 0.00008 0.00210 -0.00067
Zn1 -0.00044 -0.00135 -0.00159
Zn2 -0.00012 0.00083 -0.00054
Zn3 -0.00092 0.00135 -0.00178
Dy1 0.00060 0.00061 -0.00049
Dy2 -0.00226 0.00003 0.00000
Dy3 -0.00135 -0.00233 0.00167
Bi1 0.00009 -0.00321 -0.00003
Bi2 0.00040 0.00114 0.00175
Bi3 -0.00656 -0.00593 -0.00371
Bi4 -0.00760 0.00008 -0.00132
Bi5 -0.02532 -0.00501 0.03451
Bi6 0.00085 -0.00023 0.00273

Cl29 moved by 0.00338 0.01462 0.00000; energy -144221.319464
Cl1 0.00014 -0.00106 -0.00004
Cl2 0.00004 0.00084 -0.00029
Cl3 -0.00025 -0.00054 -0.00059
Cl4 0.00072 0.00308 -0.00050
Cl5 -0.00140 0.00022 0.00107
Cl6 0.00177 0.00049 0.00353
Cl7 -0.00224 0.00336 -0.00078
Cl8 -0.00007 0.00173 0.00096
Cl9 -0.00043 0.00032 0.00007
Cl10 -0.00028 -0.00060 0.00065
Cl11 -0.00077 0.00122 -0.00015
Cl12 0.00047 -0.00069 0.00047
Cl13 -0.00140 -0.00012 -0.00305
Cl14 0.00067 -0.00259 -0.00149
Cl15 0.00246 -0.00137 0.00139
Cl16 0.00485 0.00708 -0.00542
Cl17 -0.00071 0.00084 -0.00454
Cl18 0.00067 0.00053 -0.00066
Cl19 0.00044 0.00108 0.00088
Cl20 -0.00002 -0.00137 -0.00059
Cl21 0.00010 0.00003 -0.00155
Cl22 -0.00048 -0.00262 -0.00257
Cl23 -0.00036 0.00084 -0.00127
Cl24 -0.00329 0.00295 0.00663
Cl25 0.00046 0.00073 0.00006
Cl26 -0.00105 0.00577 -0.00138
Cl27 -0.00028 0.00009 0.00287
Cl28 -0.00044 0.00097 -0.00094
Cl29 -0.02246 -0.03883 0.01508
Cl30 0.00155 0.00073 -0.00092
Cl31 -0.00085 -0.00107 0.00140
Cl32 -0.00036 0.00158 0.00034
Cl33 0.00030 0.00223 -0.00096
Zn1 0.00014 -0.00053 -0.00101
Zn2 -0.00025 0.00069 -0.00036
Zn3 -0.00041 0.00140 -0.00117
Dy1 0.00183 -0.00299 0.00071
Dy2 0.00091 -0.00100 0.00049
Dy3 -0.00136 -0.00348 0.00267
Bi1 0.00306 -0.00389 -0.00176
Bi2 0.00049 0.00239 0.00256
Bi3 0.00079 0.01037 0.00358
Bi4 0.00482 -0.00252 0.00740
Bi5 0.01065 0.01489 -0.02261
Bi6 0.00181 -0.00120 0.00177

Cl29 moved by -0.00338 -0.01462 0.00000; energy -144221.319451
Cl1 -0.00003 -0.00027 -0.00027
Cl2 0.00017 -0.00070 -0.00015
Cl3 -0.00025 -0.00040 -0.00065
Cl4 -0.00017 -0.00536 0.00078
Cl5 -0.00090 -0.00138 0.00081
Cl6 -0.00025 -0.00122 -0.00703
Cl7 0.00081 -0.00062 0.00079
Cl8 0.00035 0.00004 0.00096
Cl9 0.00006 0.00048 -0.00117
Cl10 -0.00015 0.00017 -0.00028
Cl11 0.00210 -0.00225 -0.00217
Cl12 0.00043 -0.00072 0.00070
Cl13 -0.00006 -0.00220 0.00312
Cl14 0.00068 -0.00223 -0.00105
Cl15 -0.00174 0.00200 -0.00107
Cl16 -0.00425 -0.00843 0.00578
Cl17 0.00091 0.00062 0.00238
Cl18 0.00052 -0.00262 -0.00156
Cl19 0.00060 0.00050 0.00209
Cl20 0.00007 -0.00134 -0.00033
Cl21 -0.00026 0.00033 -0.00068
Cl22 0.00023 0.00201 0.00181
Cl23 -0.00001 -0.00079 -0.00110
Cl24 0.00182 -0.00230 -0.00584
Cl25 0.00052 0.00079 0.00003
Cl26 -0.00011 -0.00360 0.00068
Cl27 -0.00032 0.00109 -0.00276
Cl28 -0.00010 -0.00036 -0.00058
Cl29 0.02280 0.03932 -0.01576
Cl30 -0.00060 0.00336 0.00086
Cl31 -0.00088 -0.00068 0.00144
Cl32 -0.00028 0.00100 0.00045
Cl33 -0.00026 -0.00101 0.00093
Zn1 -0.00031 -0.00152 -0.00092
Zn2 -0.00025 0.00068 -0.00053
Zn3 -0.00065 0.00115 -0.00190
Dy1 -0.00046 0.00605 -0.00028
Dy2 -0.00173 0.00348 -0.00192
Dy3 -0.00115 -0.00013 -0.00028
Bi1 -0.00058 0.00004 0.00105
Bi2 0.00095 -0.00076 0.00212
Bi3 -0.00291 -0.00541 0.00105
Bi4 -0.00335 -0.00470 -0.00252
Bi5 -0.01032 -0.01373 0.01813
Bi6 -0.00068 0.00165 0.00480

Cl29 moved by 0.00147 0.00360 0.01449; energy -144221.319099
Cl1 0.00033 -0.00089 0.00051
Cl2 0.00014 0.00088 -0.00084
Cl3 -0.00099 -0.00071 0.00143
Cl4 0.00118 0.00450 -0.00147
Cl5 -0.00141 -0.00043 -0.00217
Cl6 0.00164 0.00127 0.00492
Cl7 -0.00131 0.00153 -0.00325
Cl8 0.00012 0.00128 0.00063
Cl9 -0.00023 0.00119 0.00039
Cl10 0.00024 -0.00026 0.00191
Cl11 -0.00104 0.00166 0.00021
Cl12 -0.00015 -0.00101 0.00222
Cl13 0.00063 -0.00691 0.00396
Cl14 0.00071 -0.00231 -0.00054
Cl15 0.00213 0.00089 0.00137
Cl16 0.00006 -0.00335 -0.00375
Cl17 0.00081 0.00018 0.00191
Cl18 0.00069 -0.00084 -0.00456
Cl19 0.00123 -0.00371 0.00467
Cl20 0.00066 -0.00115 0.00089
Cl21 0.00016 0.00003 0.00000
Cl22 0.00134 -0.00047 0.01795
Cl23 -0.00054 0.00041 -0.00045
Cl24 -0.00311 0.00687 0.00664
Cl25 -0.00016 0.00009 0.00199
Cl26 0.00148 -0.00227 -0.00119
Cl27 -0.00297 0.00398 -0.00248
Cl28 -0.00034 0.00032 -0.00014
Cl29 0.02018 -0.00139 -0.09565
Cl30 -0.00368 0.00797 0.00534
Cl31 -0.00073 -0.00104 0.00272
Cl32 -0.00043 0.00144 0.00261
Cl33 -0.00009 -0.00093 0.00044
Zn1 -0.00071 -0.00156 -0.00536
Zn2 0.00013 0.00083 -0.00343
Zn3 -0.00111 0.00181 -0.00512
Dy1 0.00232 0.00150 0.00513
Dy2 -0.00065 0.00457 0.00472
Dy3 -0.00127 -0.00062 -0.00206
Bi1 0.00333 -0.00813 0.00284
Bi2 0.00077 0.00130 -0.00215
Bi3 -0.00188 -0.00314 0.00610
Bi4 -0.00271 0.00202 0.00960
Bi5 -0.01674 -0.00369 0.04500
Bi6 0.00200 -0.00169 -0.00151

Cl29 moved by -0.00147 -0.00360 -0.01449; energy -144221.319094
Cl1 -0.00022 -0.00044 -0.00083
Cl2 0.00007 -0.00075 0.00041
Cl3 0.00050 -0.00023 -0.00268
Cl4 -0.00062 -0.00676 0.00174
Cl5 -0.00089 -0.00073 0.00409
Cl6 -0.00011 -0.00200 -0.00841
Cl7 -0.00019 0.00130 0.00325
Cl8 0.00016 0.00049 0.00131
Cl9 -0.00015 -0.00042 -0.00148
Cl10 -0.00068 -0.00016 -0.00155
Cl11 0.00237 -0.00269 -0.00254
Cl12 0.00106 -0.00040 -0.00107
Cl13 -0.00212 0.00474 -0.00397
Cl14 0.00064 -0.00252 -0.00200
Cl15 -0.00137 -0.00026 -0.00103
Cl16 0.00031 0.00167 0.00438
Cl17 -0.00061 0.00129 -0.00410
Cl18 0.00051 -0.00132 0.00235
Cl19 -0.00020 0.00540 -0.00176
Cl20 -0.00061 -0.00156 -0.00183
Cl21 -0.00032 0.00033 -0.00223
Cl22 -0.00161 -0.00019 -0.01794
Cl23 0.00018 -0.00036 -0.00193
Cl24 0.00169 -0.00637 -0.00598
Cl25 0.00115 0.00144 -0.00192
Cl26 -0.00256 0.00456 0.00041
Cl27 0.00242 -0.00287 0.00273
Cl28 -0.00020 0.00030 -0.00139
Cl29 -0.02168 0.00146 0.09699
Cl30 0.00473 -0.00402 -0.00552
Cl31 -0.00100 -0.00071 0.00011
Cl32 -0.00021 0.00114 -0.00184
Cl33 0.00014 0.00215 -0.00047
Zn1 0.00055 -0.00047 0.00348
Zn2 -0.00063 0.00055 0.00258
Zn3 0.00005 0.00073 0.00209
Dy1 -0.00092 0.00151 -0.00470
Dy2 -0.00020 -0.00213 -0.00626
Dy3 -0.00125 -0.00301 0.00450
Bi1 -0.00086 0.00435 -0.00365
Bi2 0.00066 0.00033 0.00686
Bi3 -0.00025 0.00818 -0.00154
Bi4 0.00448 -0.00939 -0.00448
Bi5 0.01868 0.00571 -0.05230
Bi6 -0.00087 0.00213 0.00812

Cl30 moved by 0.01500 0.00000 0.00000; energy -144221.319285
Cl1 0.00006 -0.00068 -0.00021
Cl2 -0.00014 -0.00144 -0.00007
Cl3 -0.00015 -0.00044 -0.00076
Cl4 0.00029 -0.00140 0.00010
Cl5 -0.00120 -0.00021 0.00096
Cl6 0.00073 -0.00046 -0.00205
Cl7 -0.00076 0.00135 0.00028
Cl8 -0.00031 0.00058 0.00151
Cl9 0.00131 0.00832 0.00184
Cl10 -0.00020 -0.00019 0.00014
Cl11 0.00074 -0.00062 -0.00125
Cl12 0.00035 -0.00066 0.00055
Cl13 0.00325 0.00043 0.00229
Cl14 0.00067 -0.00240 -0.00131
Cl15 0.00030 0.00048 0.00020
Cl16 0.00003 -0.00285 -0.00017
Cl17 0.00013 0.00078 -0.00106
Cl18 0.00061 -0.00114 -0.00091
Cl19 0.00065 0.00028 0.00130
Cl20 0.00034 -0.00153 -0.00054
Cl21 -0.00008 0.00020 -0.00111
Cl22 -0.00041 -0.00018 -0.00080
Cl23 -0.00015 0.00002 -0.00125
Cl24 0.00507 0.00214 -0.00091
Cl25 0.00055 0.00161 -0.00075
Cl26 -0.00054 0.00121 -0.00029
Cl27 -0.00233 0.00066 0.00347
Cl28 -0.00026 0.00029 -0.00081
Cl29 0.00161 0.00127 -0.00486
Cl30 -0.06654 -0.02351 -0.03217
Cl31 0.01190 -0.00375 0.00439
Cl32 -0.00026 0.00132 0.00024
Cl33 0.00005 0.00051 0.00007
Zn1 0.02779 0.00906 0.03626
Zn2 -0.00048 0.00019 -0.00002
Zn3 -0.00021 0.00243 -0.00137
Dy1 0.00049 0.00170 0.00011
Dy2 -0.00092 0.00170 -0.00184
Dy3 -0.00127 -0.00189 0.00128
Bi1 0.00884 0.00917 -0.00455
Bi2 0.00063 0.00076 0.00260
Bi3 -0.00089 0.00314 0.00285
Bi4 0.00189 -0.00424 0.00151
Bi5 0.00843 -0.00238 -0.00653
Bi6 0.00039 0.00036 0.00364

Cl30 moved by -0.01500 0.00000 0.00000; energy -144221.319267
Cl1 0.00005 -0.00065 -0.00011
Cl2 0.00037 0.00165 -0.00037
Cl3 -0.00035 -0.00050 -0.00049
Cl4 0.00024 -0.00095 0.00020
Cl5 -0.00112 -0.00094 0.00093
Cl6 0.00075 -0.00029 -0.00154
Cl7 -0.00072 0.00145 -0.00027
Cl8 0.00059 0.00117 0.00041
Cl9 -0.00165 -0.00756 -0.00299
Cl10 -0.00023 -0.00023 0.00022
Cl11 0.00062 -0.00044 -0.00108
Cl12 0.00057 -0.00075 0.00060
Cl13 -0.00467 -0.00263 -0.00215
Cl14 0.00067 -0.00242 -0.00123
Cl15 0.00040 0.00015 0.00013
Cl16 0.00038 0.00128 0.00073
Cl17 0.00007 0.00068 -0.00110
Cl18 0.00058 -0.00099 -0.00129
Cl19 0.00039 0.00135 0.00163
Cl20 -0.00029 -0.00118 -0.00040
Cl21 -0.00009 0.00016 -0.00111
Cl22 0.00015 -0.00044 0.00009
Cl23 -0.00021 0.00002 -0.00112
Cl24 -0.00654 -0.00154 0.00194
Cl25 0.00040 -0.00014 0.00093
Cl26 -0.00056 0.00106 -0.00047
Cl27 0.00184 0.00045 -0.00346
Cl28 -0.00028 0.00031 -0.00070
Cl29 -0.00108 -0.00032 0.00451
Cl30 0.06823 0.02775 0.03334
Cl31 -0.01367 0.00211 -0.00177
Cl32 -0.00039 0.00125 0.00054
Cl33 0.00000 0.00069 -0.00008
Zn1 -0.02840 -0.01156 -0.03984
Zn2 -0.00001 0.00122 -0.00083
Zn3 -0.00086 0.00010 -0.00167
Dy1 0.00088 0.00136 0.00029
Dy2 0.00011 0.00070 0.00038
Dy3 -0.00124 -0.00172 0.00112
Bi1 -0.00624 -0.01302 0.00388
Bi2 0.00081 0.00085 0.00211
Bi3 -0.00138 0.00139 0.00130
Bi4 -0.00037 -0.00296 0.00334
Bi5 -0.00848 0.00398 0.00251
Bi6 0.00072 0.00011 0.00294

Cl30 moved by 0.00338 0.01462 0.00000; energy -144221.319402
Cl1 0.00012 -0.00083 -0.00016
Cl2 0.00295 0.01221 -0.00079
Cl3 -0.00039 -0.00059 -0.00001
Cl4 0.00018 -0.00041 -0.00016
Cl5 -0.00294 0.00194 -0.00143
Cl6 0.00081 -0.00034 -0.00179
Cl7 -0.00078 0.00081 -0.00191
Cl8 -0.00099 0.00194 0.00108
Cl9 0.00739 0.01326 0.00422
Cl10 -0.00019 -0.00048 0.00008
Cl11 0.00059 -0.00030 -0.00139
Cl12 0.00053 -0.00046 0.00024
Cl13 0.00136 0.00615 0.00238
Cl14 0.00068 -0.00235 -0.00125
Cl15 0.00021 0.00022 0.00022
Cl16 0.00053 0.00118 0.00022
Cl17 0.00015 0.00070 -0.00100
Cl18 0.00049 -0.00038 -0.00154
Cl19 -0.00144 0.00419 0.00275
Cl20 0.00023 -0.00087 -0.00058
Cl21 -0.00004 0.00035 -0.00096
Cl22 0.00010 -0.00012 0.00016
Cl23 -0.00015 0.00008 -0.00132
Cl24 0.00241 -0.00306 -0.00178
Cl25 0.00096 -0.00058 -0.00207
Cl26 -0.00042 0.00048 -0.00047
Cl27 -0.00048 -0.00150 0.00082
Cl28 -0.00029 0.00032 -0.00097
Cl29 -0.00112 -0.00026 0.00518
Cl30 -0.03933 -0.04477 -0.02169
Cl31 -0.00032 -0.00193 0.00049
Cl32 -0.00031 0.00134 0.00004
Cl33 -0.00002 0.00022 -0.00037
Zn1 0.01760 0.01138 0.02492
Zn2 -0.00053 -0.00026 0.00102
Zn3 -0.00003 0.00003 -0.00061
Dy1 0.00079 0.00119 0.00230
Dy2 0.00219 -0.00645 -0.00078
Dy3 -0.00120 -0.00209 0.00148
Bi1 0.00435 0.00660 -0.00331
Bi2 0.00079 0.00119 0.00149
Bi3 -0.00132 0.00026 0.00168
Bi4 0.00021 -0.00139 0.00165
Bi5 0.00620 0.00301 -0.01002
Bi6 0.00047 0.00035 0.00395

Cl30 moved by -0.00338 -0.01462 0.00000; energy -144221.319333
Cl1 -0.00001 -0.00049 -0.00016
Cl2 -0.00281 -0.01231 0.00035
Cl3 -0.00011 -0.00036 -0.00124
Cl4 0.00035 -0.00195 0.00047
Cl5 0.00066 -0.00313 0.00338
Cl6 0.00067 -0.00040 -0.00180
Cl7 -0.00070 0.00200 0.00196
Cl8 0.00128 -0.00015 0.00083
Cl9 -0.00798 -0.01276 -0.00552
Cl10 -0.00024 0.00006 0.00030
Cl11 0.00078 -0.00076 -0.00094
Cl12 0.00038 -0.00096 0.00091
Cl13 -0.00266 -0.00833 -0.00216
Cl14 0.00067 -0.00246 -0.00129
Cl15 0.00049 0.00040 0.00011
Cl16 -0.00012 -0.00285 0.00032
Cl17 0.00005 0.00076 -0.00116
Cl18 0.00071 -0.00176 -0.00064
Cl19 0.00241 -0.00249 0.00017
Cl20 -0.00017 -0.00185 -0.00037
Cl21 -0.00012 0.00000 -0.00127
Cl22 -0.00037 -0.00051 -0.00087
Cl23 -0.00021 -0.00003 -0.00105
Cl24 -0.00394 0.00377 0.00269
Cl25 0.00000 0.00204 0.00227
Cl26 -0.00068 0.00180 -0.00029
Cl27 0.00001 0.00260 -0.00079
Cl28 -0.00025 0.00028 -0.00055
Cl29 0.00168 0.00122 -0.00561
Cl30 0.04100 0.05001 0.02143
Cl31 -0.00129 0.00010 0.00237
Cl32 -0.00034 0.00123 0.00075
Cl33 0.00007 0.00099 0.00037
Zn1 -0.01803 -0.01318 -0.02736
Zn2 0.00003 0.00170 -0.00186
Zn3 -0.00102 0.00258 -0.00239
Dy1 0.00058 0.00188 -0.00194
Dy2 -0.00307 0.00894 -0.00072
Dy3 -0.00132 -0.00152 0.00092
Bi1 -0.00215 -0.01154 0.00324
Bi2 0.00064 0.00040 0.00322
Bi3 -0.00095 0.00430 0.00247
Bi4 0.00132 -0.00585 0.00320
Bi5 -0.00589 -0.00152 0.00561
Bi6 0.00064 0.00012 0.00262

Cl30 moved by 0.00147 0.00360 0.01449; energy -144221.318960
Cl1 0.00006 -0.00080 0.00045
Cl2 -0.00114 -0.00261 -0.00052
Cl3 -0.00061 -0.00051 0.00053
Cl4 0.00029 -0.00089 0.00044
Cl5 -0.00130 -0.00021 0.00053
Cl6 0.00055 0.00028 0.00028
Cl7 -0.00065 0.00104 0.00052
Cl8 0.00115 0.00084 -0.00103
Cl9 0.00709 0.01640 -0.00107
Cl10 0.00027 -0.00002 0.00161
Cl11 0.00057 -0.00033 0.00048
Cl12 0.00073 -0.00156 0.00045
Cl13 -0.00051 0.00511 0.00057
Cl14 0.00063 -0.00194 -0.00070
Cl15 -0.00009 0.00086 0.00075
Cl16 0.00053 0.00138 0.00057
Cl17 0.00040 0.00036 0.00099
Cl18 0.00066 -0.00088 -0.00064
Cl19 0.00018 0.00047 -0.00101
Cl20 -0.00019 -0.00249 -0.00104
Cl21 -0.00002 0.00035 -0.00037
Cl22 -0.00036 0.00024 0.00119
Cl23 -0.00035 -0.00036 -0.00034
Cl24 -0.00046 -0.00242 -0.00023
Cl25 -0.00151 -0.00393 0.01604
Cl26 -0.00046 0.00031 0.00018
Cl27 -0.00323 -0.00179 0.01886
Cl28 -0.00030 -0.00007 0.00050
Cl29 -0.00162 -0.00019 0.00668
Cl30 -0.04217 -0.02425 -0.10300
Cl31 0.00480 -0.00493 0.00440
Cl32 -0.00052 0.00073 0.00201
Cl33 0.00002 -0.00019 0.00140
Zn1 0.03294 0.01184 0.04781
Zn2 0.00053 0.00531 -0.00096
Zn3 0.00033 0.00481 0.00066
Dy1 0.00055 0.00223 -0.00130
Dy2 -0.00132 -0.00092 0.00138
Dy3 -0.00130 -0.00083 -0.00188
Bi1 0.00215 0.00158 0.01252
Bi2 0.00082 -0.00017 -0.00043
Bi3 -0.00121 -0.00025 -0.00154
Bi4 0.00081 -0.00202 -0.00392
Bi5 0.00215 0.00007 0.00009
Bi6 0.00112 0.00036 -0.00193

Cl30 moved by -0.00147 -0.00360 -0.01449; energy -144221.318926
Cl1 0.00005 -0.00053 -0.00076
Cl2 0.00137 0.00284 0.00008
Cl3 0.00011 -0.00043 -0.00177
Cl4 0.00025 -0.00146 -0.00014
Cl5 -0.00102 -0.00094 0.00135
Cl6 0.00094 -0.00103 -0.00387
Cl7 -0.00084 0.00175 -0.00053
Cl8 -0.00087 0.00094 0.00295
Cl9 -0.00761 -0.01584 -0.00005
Cl10 -0.00069 -0.00040 -0.00125
Cl11 0.00079 -0.00073 -0.00282
Cl12 0.00017 0.00015 0.00071
Cl13 -0.00090 -0.00726 -0.00045
Cl14 0.00072 -0.00288 -0.00183
Cl15 0.00078 -0.00023 -0.00042
Cl16 -0.00012 -0.00298 -0.00005
Cl17 -0.00020 0.00110 -0.00315
Cl18 0.00054 -0.00126 -0.00158
Cl19 0.00086 0.00115 0.00394
Cl20 0.00025 -0.00023 0.00010
Cl21 -0.00014 0.00001 -0.00185
Cl22 0.00010 -0.00085 -0.00190
Cl23 -0.00001 0.00041 -0.00204
Cl24 -0.00100 0.00308 0.00110
Cl25 0.00254 0.00555 -0.01638
Cl26 -0.00064 0.00194 -0.00094
Cl27 0.00264 0.00282 -0.01801
Cl28 -0.00024 0.00068 -0.00202
Cl29 0.00214 0.00114 -0.00702
Cl30 0.04673 0.02940 0.10621
Cl31 -0.00658 0.00319 -0.00157
Cl32 -0.00012 0.00185 -0.00123
Cl33 0.00003 0.00138 -0.00141
Zn1 -0.03629 -0.01500 -0.05353
Zn2 -0.00103 -0.00395 0.00008
Zn3 -0.00139 -0.00224 -0.00371
Dy1 0.00082 0.00085 0.00173
Dy2 0.00049 0.00331 -0.00283
Dy3 -0.00121 -0.00278 0.00428
Bi1 0.00033 -0.00545 -0.01322
Bi2 0.00061 0.00178 0.00512
Bi3 -0.00105 0.00476 0.00572
Bi4 0.00074 -0.00517 0.00870
Bi5 -0.00203 0.00144 -0.00430
Bi6 -0.00002 0.00011 0.00854

Cl31 moved by 0.01500 0.00000 0.00000; energy -144221.318956
Cl1 0.00017 -0.00069 -0.00023
Cl2 0.00001 -0.00060 -0.00016
Cl3 -0.00022 -0.00051 -0.00069
Cl4 0.00027 -0.00120 0.00018
Cl5 -0.00106 -0.00080 0.00109
Cl6 0.00075 -0.00036 -0.00169
Cl7 -0.00074 0.00139 0.00013
Cl8 0.00024 0.00059 0.00109
Cl9 0.00175 -0.00305 0.00043
Cl10 0.00027 -0.00019 0.00027
Cl11 0.00068 -0.00052 -0.00110
Cl12 0.00109 0.00178 -0.00118
Cl13 -0.00093 -0.00170 -0.00105
Cl14 0.00069 -0.00235 -0.00127
Cl15 0.00033 0.00036 0.00020
Cl16 0.00019 -0.00083 0.00030
Cl17 0.00011 0.00069 -0.00095
Cl18 0.00058 -0.00119 -0.00114
Cl19 0.00073 0.00415 0.00386
Cl20 0.00664 -0.00920 0.00079
Cl21 0.00003 0.00010 -0.00105
Cl22 -0.00015 -0.00029 -0.00031
Cl23 -0.00015 0.00013 -0.00119
Cl24 -0.00094 0.00073 0.00025
Cl25 0.01438 0.00266 -0.00546
Cl26 -0.00056 0.00112 -0.00035
Cl27 -0.00057 0.00080 0.00040
Cl28 -0.00027 0.00036 -0.00064
Cl29 0.00017 0.00052 -0.00007
Cl30 0.01331 -0.00050 0.00529
Cl31 -0.10986 0.02314 0.00810
Cl32 -0.00005 0.00167 0.00083
Cl33 0.00004 0.00058 0.00009
Zn1 0.06591 -0.03796 -0.00543
Zn2 -0.00326 -0.00214 -0.00260
Zn3 0.00658 0.02234 -0.00302
Dy1 0.00069 0.00164 0.00002
Dy2 0.00020 0.00226 -0.00062
Dy3 -0.00143 -0.00170 0.00086
Bi1 0.00172 -0.00026 -0.00207
Bi2 0.00050 0.00083 0.00235
Bi3 -0.00111 0.00220 0.00200
Bi4 0.00080 -0.00362 0.00207
Bi5 0.00227 -0.00025 -0.00196
Bi6 0.00018 -0.00012 0.00361

Cl31 moved by -0.01500 0.00000 0.00000; energy -144221.319001
Cl1 -0.00006 -0.00064 -0.00009
Cl2 0.00019 0.00072 -0.00028
Cl3 -0.00028 -0.00044 -0.00056
Cl4 0.00027 -0.00115 0.00012
Cl5 -0.00124 -0.00037 0.00081
Cl6 0.00074 -0.00039 -0.00191
Cl7 -0.00074 0.00141 -0.00012
Cl8 0.00004 0.00118 0.00083
Cl9 -0.00211 0.00386 -0.00156
Cl10 -0.00070 -0.00024 0.00009
Cl11 0.00068 -0.00054 -0.00124
Cl12 -0.00022 -0.00320 0.00234
Cl13 -0.00051 -0.00058 0.00116
Cl14 0.00065 -0.00247 -0.00126
Cl15 0.00037 0.00027 0.00012
Cl16 0.00022 -0.00078 0.00024
Cl17 0.00009 0.00077 -0.00122
Cl18 0.00062 -0.00095 -0.00106
Cl19 0.00028 -0.00254 -0.00094
Cl20 -0.00657 0.00658 -0.00172
Cl21 -0.00020 0.00026 -0.00118
Cl22 -0.00012 -0.00034 -0.00041
Cl23 -0.00022 -0.00008 -0.00119
Cl24 -0.00053 -0.00002 0.00065
Cl25 -0.01335 -0.00118 0.00527
Cl26 -0.00054 0.00115 -0.00041
Cl27 0.00007 0.00031 -0.00028
Cl28 -0.00027 0.00025 -0.00089
Cl29 0.00038 0.00044 -0.00035
Cl30 -0.01226 0.00441 -0.00513
Cl31 0.10433 -0.02154 -0.00490
Cl32 -0.00060 0.00091 -0.00006
Cl33 0.00001 0.00063 -0.00011
Zn1 -0.06207 0.03284 0.00313
Zn2 0.00281 0.00347 0.00175
Zn3 -0.00799 -0.01996 -0.00002
Dy1 0.00069 0.00143 0.00039
Dy2 -0.00105 0.00019 -0.00083
Dy3 -0.00108 -0.00192 0.00154
Bi1 0.00078 -0.00349 0.00135
Bi2 0.00094 0.00080 0.00236
Bi3 -0.00116 0.00235 0.00218
Bi4 0.00073 -0.00359 0.00278
Bi5 -0.00196 0.00160 -0.00243
Bi6 0.00092 0.00058 0.00301

Cl31 moved by 0.00338 0.01462 0.00000; energy -144221.318849
Cl1 -0.00008 -0.00065 -0.00009
Cl2 0.00016 0.00158 -0.00062
Cl3 -0.00033 -0.00028 -0.00034
Cl4 0.00024 -0.00109 0.00011
Cl5 -0.00137 0.00036 0.00060
Cl6 0.00090 -0.00043 -0.00168
Cl7 -0.00086 0.00146 -0.00044
Cl8 -0.00081 0.00269 0.00058
Cl9 -0.00530 0.01112 -0.00562
Cl10 0.00064 0.00021 0.00217
Cl11 0.00073 -0.00053 -0.00109
Cl12 0.00572 0.00531 -0.00513
Cl13 -0.00078 -0.00159 0.00121
Cl14 0.00070 -0.00175 -0.00142
Cl15 0.00037 0.00021 0.00015
Cl16 0.00007 -0.00165 0.00097
Cl17 0.00007 0.00086 -0.00141
Cl18 0.00056 -0.00093 -0.00079
Cl19 0.00419 0.01086 0.01159
Cl20 -0.00781 0.00753 -0.00188
Cl21 -0.00022 0.00095 -0.00148
Cl22 -0.00009 -0.00036 -0.00043
Cl23 0.00004 -0.00054 -0.00148
Cl24 -0.00177 0.00086 -0.00254
Cl25 -0.00078 -0.00292 0.00150
Cl26 -0.00053 0.00113 -0.00044
Cl27 0.00018 -0.00007 -0.00028
Cl28 -0.00027 0.00008 -0.00100
Cl29 0.00028 0.00029 -0.00030
Cl30 0.00048 0.00113 -0.00263
Cl31 -0.00391 -0.12688 0.00655
Cl32 -0.00018 0.00059 -0.00057
Cl33 0.00001 0.00062 -0.00028
Zn1 -0.00962 0.00785 0.00040
Zn2 -0.00177 0.00620 0.00200
Zn3 0.01636 0.07899 -0.00804
Dy1 0.00073 0.00127 0.00062
Dy2 0.00167 -0.00204 -0.00366
Dy3 -0.00138 -0.00207 0.00278
Bi1 0.00375 -0.00468 0.00468
Bi2 0.00098 -0.00123 0.00184
Bi3 -0.00113 0.00237 0.00176
Bi4 0.00075 -0.00343 0.00316
Bi5 -0.00032 0.00665 -0.00175
Bi6 -0.00026 0.00194 0.00272

Cl31 moved by -0.00338 -0.01462 0.00000; energy -144221.318916
Cl1 0.00019 -0.00067 -0.00023
Cl2 0.00005 -0.00144 0.00019
Cl3 -0.00017 -0.00066 -0.00092
Cl4 0.00030 -0.00126 0.00019
Cl5 -0.00094 -0.00152 0.00131
Cl6 0.00059 -0.00032 -0.00192
Cl7 -0.00062 0.00134 0.00045
Cl8 0.00110 -0.00092 0.00135
Cl9 0.00501 -0.01053 0.00459
Cl10 -0.00108 -0.00062 -0.00182
Cl11 0.00063 -0.00053 -0.00125
Cl12 -0.00474 -0.00658 0.00617
Cl13 -0.00067 -0.00071 -0.00110
Cl14 0.00065 -0.00307 -0.00112
Cl15 0.00033 0.00042 0.00017
Cl16 0.00034 0.00003 -0.00042
Cl17 0.00013 0.00060 -0.00076
Cl18 0.00064 -0.00121 -0.00141
Cl19 -0.00304 -0.00902 -0.00847
Cl20 0.00771 -0.01004 0.00093
Cl21 0.00006 -0.00059 -0.00075
Cl22 -0.00017 -0.00026 -0.00029
Cl23 -0.00040 0.00058 -0.00090
Cl24 0.00030 -0.00016 0.00350
Cl25 0.00170 0.00445 -0.00137
Cl26 -0.00057 0.00113 -0.00033
Cl27 -0.00067 0.00119 0.00040
Cl28 -0.00027 0.00053 -0.00052
Cl29 0.00027 0.00067 -0.00012
Cl30 0.00044 0.00295 0.00246
Cl31 0.00090 0.11809 -0.00336
Cl32 -0.00046 0.00198 0.00136
Cl33 0.00003 0.00059 0.00026
Zn1 0.00977 -0.00980 -0.00233
Zn2 0.00128 -0.00480 -0.00287
Zn3 -0.01645 -0.06991 0.00452
Dy1 0.00064 0.00179 -0.00023
Dy2 -0.00249 0.00449 0.00218
Dy3 -0.00114 -0.00154 -0.00037
Bi1 -0.00128 0.00085 -0.00545
Bi2 0.00046 0.00284 0.00288
Bi3 -0.00114 0.00218 0.00241
Bi4 0.00078 -0.00379 0.00169
Bi5 0.00062 -0.00527 -0.00262
Bi6 0.00138 -0.00148 0.00388

Cl31 moved by 0.00147 0.00360 0.01449; energy -144221.319647
Cl1 0.00009 -0.00068 0.00004
Cl2 0.00010 0.00034 -0.00038
Cl3 -0.00023 -0.00046 -0.00070
Cl4 0.00027 -0.00117 0.00039
Cl5 -0.00125 -0.00029 0.00120
Cl6 0.00073 -0.00008 -0.00066
Cl7 -0.00064 0.00142 0.00048
Cl8 -0.00005 0.00134 0.00058
Cl9 -0.00164 0.00263 -0.00348
Cl10 0.00074 0.00117 0.00354
Cl11 0.00067 -0.00048 -0.00024
Cl12 -0.00129 -0.00281 0.00141
Cl13 -0.00105 0.00002 0.00159
Cl14 0.00071 -0.00198 -0.00101
Cl15 0.00024 0.00038 0.00038
Cl16 0.00012 -0.00053 0.00107
Cl17 0.00017 0.00057 -0.00033
Cl18 0.00060 -0.00095 -0.00028
Cl19 0.00354 0.00767 0.00639
Cl20 -0.00169 -0.00044 -0.00250
Cl21 -0.00018 0.00021 -0.00094
Cl22 -0.00022 -0.00031 0.00015
Cl23 -0.00022 -0.00016 -0.00096
Cl24 -0.00033 -0.00200 0.00264
Cl25 -0.00320 -0.00048 0.00372
Cl26 -0.00056 0.00106 -0.00016
Cl27 0.00022 -0.00012 0.00078
Cl28 -0.00030 0.00011 -0.00019
Cl29 0.00013 0.00045 0.00110
Cl30 0.00402 0.00005 0.00261
Cl31 0.00053 -0.02660 -0.01307
Cl32 -0.00028 0.00100 0.00079
Cl33 0.00000 0.00046 0.00058
Zn1 -0.00372 0.00192 0.00137
Zn2 0.00045 0.00311 0.00084
Zn3 0.00286 0.01661 -0.00110
Dy1 0.00064 0.00158 -0.00102
Dy2 0.00053 -0.00072 -0.00211
Dy3 -0.00122 -0.00134 -0.00001
Bi1 0.00154 -0.00076 0.00150
Bi2 0.00049 -0.00067 0.00175
Bi3 -0.00117 0.00186 -0.00006
Bi4 0.00064 -0.00341 0.00059
Bi5 -0.00091 0.00172 -0.00702
Bi6 0.00010 0.00076 0.00071

Cl31 moved by -0.00147 -0.00360 -0.01449; energy -144221.319615
Cl1 0.00003 -0.00065 -0.00036
Cl2 0.00011 -0.00020 -0.00006
Cl3 -0.00027 -0.00049 -0.00055
Cl4 0.00026 -0.00118 -0.00009
Cl5 -0.00106 -0.00087 0.00070
Cl6 0.00075 -0.00066 -0.00294
Cl7 -0.00084 0.00138 -0.00047
Cl8 0.00034 0.00043 0.00134
Cl9 0.00124 -0.00182 0.00238
Cl10 -0.00119 -0.00165 -0.00329
Cl11 0.00069 -0.00058 -0.00210
Cl12 0.00217 0.00138 -0.00022
Cl13 -0.00042 -0.00227 -0.00144
Cl14 0.00064 -0.00284 -0.00152
Cl15 0.00046 0.00025 -0.00005
Cl16 0.00028 -0.00108 -0.00052
Cl17 0.00002 0.00089 -0.00183
Cl18 0.00060 -0.00118 -0.00191
Cl19 -0.00245 -0.00596 -0.00342
Cl20 0.00176 -0.00231 0.00155
Cl21 0.00001 0.00015 -0.00129
Cl22 -0.00004 -0.00032 -0.00086
Cl23 -0.00015 0.00021 -0.00141
Cl24 -0.00115 0.00265 -0.00168
Cl25 0.00415 0.00201 -0.00365
Cl26 -0.00054 0.00121 -0.00060
Cl27 -0.00069 0.00122 -0.00065
Cl28 -0.00025 0.00050 -0.00133
Cl29 0.00042 0.00051 -0.00150
Cl30 -0.00303 0.00395 -0.00276
Cl31 -0.00170 0.02489 0.01594
Cl32 -0.00037 0.00158 0.00000
Cl33 0.00004 0.00075 -0.00059
Zn1 0.00314 -0.00374 -0.00311
Zn2 -0.00094 -0.00174 -0.00171
Zn3 -0.00404 -0.01431 -0.00215
Dy1 0.00074 0.00149 0.00142
Dy2 -0.00136 0.00315 0.00064
Dy3 -0.00129 -0.00227 0.00241
Bi1 0.00095 -0.00303 -0.00222
Bi2 0.00095 0.00229 0.00295
Bi3 -0.00110 0.00268 0.00422
Bi4 0.00089 -0.00380 0.00425
Bi5 0.00120 -0.00033 0.00259
Bi6 0.00102 -0.00030 0.00588

Cl32 moved by 0.01500 0.00000 0.00000; energy -144221.319170
Cl1 -0.00040 -0.00217 0.00021
Cl2 0.00010 0.00012 -0.00025
Cl3 -0.00043 -0.00063 -0.00031
Cl4 0.00036 -0.00131 0.00001
Cl5 -0.00116 -0.00056 0.00082
Cl6 0.00104 -0.00034 -0.00192
Cl7 -0.00085 0.00153 0.00006
Cl8 0.00015 0.00089 0.00093
Cl9 -0.00012 0.00059 -0.00079
Cl10 -0.00014 -0.00292 -0.00039
Cl11 0.00041 -0.00050 -0.00195
Cl12 0.01295 -0.00022 -0.00107
Cl13 -0.00073 -0.00115 0.00000
Cl14 0.00358 -0.00140 -0.00251
Cl15 0.00039 0.00012 0.00018
Cl16 0.00021 -0.00084 0.00016
Cl17 -0.00045 -0.00063 -0.00035
Cl18 0.00063 -0.00113 -0.00132
Cl19 0.00052 0.00081 0.00117
Cl20 0.00037 -0.00080 -0.00084
Cl21 0.00047 -0.00418 -0.00123
Cl22 -0.00008 -0.00039 -0.00037
Cl23 0.01177 0.00609 0.00719
Cl24 -0.00073 0.00033 0.00044
Cl25 0.00313 0.00541 -0.00394
Cl26 -0.00064 0.00142 -0.00050
Cl27 -0.00027 0.00056 0.00001
Cl28 -0.00224 0.00009 -0.00555
Cl29 0.00032 0.00043 -0.00032
Cl30 0.00056 0.00201 -0.00028
Cl31 -0.00058 -0.00080 0.00142
Cl32 -0.08099 -0.00645 0.02015
Cl33 0.00004 0.00106 0.00100
Zn1 -0.00094 -0.00098 -0.00013
Zn2 0.03102 0.00524 -0.03651
Zn3 -0.00149 0.00036 -0.00101
Dy1 0.00134 0.00130 0.00122
Dy2 -0.00049 0.00129 -0.00047
Dy3 0.01588 -0.01033 0.01343
Bi1 0.00129 -0.00200 -0.00014
Bi2 0.00031 0.00250 0.00216
Bi3 -0.00128 0.00267 0.00240
Bi4 0.00080 -0.00348 0.00200
Bi5 0.00008 0.00068 -0.00200
Bi6 0.00629 0.00771 0.00918

Cl32 moved by -0.01500 0.00000 0.00000; energy -144221.319175
Cl1 0.00053 0.00087 -0.00054
Cl2 0.00011 0.00002 -0.00019
Cl3 -0.00007 -0.00032 -0.00094
Cl4 0.00018 -0.00104 0.00029
Cl5 -0.00114 -0.00060 0.00108
Cl6 0.00043 -0.00039 -0.00166
Cl7 -0.00064 0.00128 -0.00005
Cl8 0.00013 0.00088 0.00100
Cl9 -0.00026 0.00020 -0.00031
Cl10 -0.00030 0.00246 0.00075
Cl11 0.00095 -0.00056 -0.00036
Cl12 -0.01196 -0.00111 0.00246
Cl13 -0.00071 -0.00114 0.00010
Cl14 -0.00216 -0.00337 -0.00007
Cl15 0.00030 0.00051 0.00014
Cl16 0.00020 -0.00078 0.00039
Cl17 0.00066 0.00212 -0.00183
Cl18 0.00056 -0.00100 -0.00088
Cl19 0.00051 0.00081 0.00177
Cl20 -0.00035 -0.00195 -0.00017
Cl21 -0.00060 0.00454 -0.00100
Cl22 -0.00019 -0.00023 -0.00035
Cl23 -0.01240 -0.00621 -0.00984
Cl24 -0.00075 0.00037 0.00047
Cl25 -0.00211 -0.00391 0.00402
Cl26 -0.00046 0.00085 -0.00026
Cl27 -0.00022 0.00055 0.00011
Cl28 0.00166 0.00052 0.00408
Cl29 0.00023 0.00053 -0.00010
Cl30 0.00043 0.00201 0.00015
Cl31 -0.00114 -0.00095 0.00142
Cl32 0.08141 0.00885 -0.02054
Cl33 0.00000 0.00015 -0.00102
Zn1 0.00076 -0.00107 -0.00174
Zn2 -0.03217 -0.00411 0.03755
Zn3 0.00045 0.00219 -0.00207
Dy1 0.00003 0.00178 -0.00081
Dy2 -0.00034 0.00116 -0.00100
Dy3 -0.01878 0.00721 -0.01168
Bi1 0.00121 -0.00180 -0.00059
Bi2 0.00113 -0.00090 0.00254
Bi3 -0.00099 0.00187 0.00177
Bi4 0.00074 -0.00374 0.00288
Bi5 0.00022 0.00070 -0.00241
Bi6 -0.00507 -0.00724 -0.00257

Cl32 moved by 0.00338 0.01462 0.00000; energy -144221.319421
Cl1 0.00021 0.00525 -0.00215
Cl2 0.00014 0.00018 -0.00021
Cl3 -0.00065 -0.00010 -0.00043
Cl4 0.00042 -0.00156 0.00020
Cl5 -0.00116 -0.00061 0.00096
Cl6 -0.00188 0.00185 0.00109
Cl7 -0.00068 0.00128 -0.00031
Cl8 0.00007 0.00099 0.00104
Cl9 -0.00004 0.00090 -0.00112
Cl10 -0.00063 0.00404 0.00099
Cl11 0.00144 -0.00094 0.00292
Cl12 0.00222 -0.00157 0.00214
Cl13 -0.00067 -0.00125 0.00023
Cl14 0.00210 0.00141 -0.00182
Cl15 0.00013 0.00115 0.00030
Cl16 0.00019 -0.00084 0.00048
Cl17 0.00034 0.00208 -0.00267
Cl18 0.00047 -0.00129 -0.00049
Cl19 0.00055 0.00077 0.00187
Cl20 0.00087 -0.00172 0.00307
Cl21 -0.00742 0.01440 -0.00215
Cl22 -0.00021 0.00033 -0.00051
Cl23 0.00660 -0.00070 0.00382
Cl24 -0.00078 0.00038 0.00043
Cl25 0.00690 0.00903 -0.00709
Cl26 -0.00062 0.00107 -0.00055
Cl27 -0.00019 0.00061 -0.00011
Cl28 -0.00003 -0.00227 -0.00383
Cl29 0.00023 0.00077 -0.00017
Cl30 0.00055 0.00206 -0.00069
Cl31 -0.00044 -0.00163 0.00128
Cl32 -0.02585 -0.04458 0.01313
Cl33 -0.00017 0.00004 -0.00205
Zn1 -0.00162 -0.00135 0.00161
Zn2 0.01232 0.00646 -0.01824
Zn3 -0.00102 0.00262 -0.00241
Dy1 0.00087 0.00349 0.00066
Dy2 -0.00032 0.00116 -0.00140
Dy3 -0.00228 0.00434 0.00130
Bi1 0.00138 -0.00231 0.00000
Bi2 0.00545 -0.00691 0.00327
Bi3 -0.00087 0.00092 -0.00001
Bi4 0.00108 -0.00470 0.00404
Bi5 -0.00001 0.00093 -0.00219
Bi6 0.00303 0.00581 0.00574

Cl32 moved by -0.00338 -0.01462 0.00000; energy -144221.319384
Cl1 -0.00014 -0.00662 0.00186
Cl2 0.00007 -0.00005 -0.00023
Cl3 0.00014 -0.00085 -0.00080
Cl4 0.00011 -0.00079 0.00009
Cl5 -0.00115 -0.00055 0.00093
Cl6 0.00343 -0.00264 -0.00475
Cl7 -0.00080 0.00153 0.00032
Cl8 0.00022 0.00078 0.00088
Cl9 -0.00034 -0.00011 0.00002
Cl10 0.00022 -0.00454 -0.00064
Cl11 -0.00010 -0.00011 -0.00534
Cl12 -0.00124 0.00015 -0.00103
Cl13 -0.00079 -0.00104 -0.00013
Cl14 -0.00067 -0.00617 -0.00076
Cl15 0.00058 -0.00053 0.00002
Cl16 0.00022 -0.00078 0.00005
Cl17 -0.00015 -0.00063 0.00051
Cl18 0.00074 -0.00084 -0.00174
Cl19 0.00048 0.00086 0.00105
Cl20 -0.00085 -0.00105 -0.00411
Cl21 0.00706 -0.01371 -0.00009
Cl22 -0.00005 -0.00097 -0.00022
Cl23 -0.00702 0.00079 -0.00622
Cl24 -0.00070 0.00032 0.00048
Cl25 -0.00603 -0.00764 0.00731
Cl26 -0.00048 0.00119 -0.00022
Cl27 -0.00030 0.00051 0.00022
Cl28 -0.00052 0.00288 0.00238
Cl29 0.00033 0.00018 -0.00028
Cl30 0.00044 0.00197 0.00057
Cl31 -0.00130 -0.00010 0.00155
Cl32 0.02562 0.04737 -0.01180
Cl33 0.00022 0.00117 0.00202
Zn1 0.00147 -0.00070 -0.00351
Zn2 -0.01284 -0.00483 0.01755
Zn3 -0.00002 -0.00010 -0.00059
Dy1 0.00049 -0.00045 -0.00023
Dy2 -0.00051 0.00129 -0.00004
Dy3 -0.00032 -0.00787 0.00094
Bi1 0.00112 -0.00148 -0.00073
Bi2 -0.00397 0.00854 0.00143
Bi3 -0.00139 0.00365 0.00424
Bi4 0.00045 -0.00250 0.00083
Bi5 0.00031 0.00044 -0.00219
Bi6 -0.00204 -0.00592 0.00039

Cl32 moved by 0.00147 0.00360 0.01449; energy -144221.319065
Cl1 0.00108 0.00544 -0.00241
Cl2 0.00023 0.00016 0.00034
Cl3 0.00035 -0.00023 -0.00263
Cl4 0.00020 -0.00083 0.00091
Cl5 -0.00102 -0.00058 0.00262
Cl6 -0.00149 0.00174 0.00103
Cl7 -0.00046 0.00138 0.00152
Cl8 -0.00007 0.00133 0.00175
Cl9 -0.00003 -0.00045 0.00078
Cl10 -0.00104 -0.00036 -0.00178
Cl11 0.00122 -0.00025 0.00284
Cl12 0.00111 -0.00042 0.00521
Cl13 -0.00018 -0.00156 0.00119
Cl14 0.00157 -0.00509 -0.00258
Cl15 0.00007 0.00064 0.00069
Cl16 0.00033 -0.00070 0.00186
Cl17 -0.00025 -0.00091 0.00033
Cl18 0.00047 -0.00090 0.00105
Cl19 0.00075 0.00094 0.00382
Cl20 0.00244 0.00349 0.01652
Cl21 -0.00280 0.00394 -0.00428
Cl22 -0.00022 -0.00015 0.00027
Cl23 0.00859 0.00380 0.00241
Cl24 -0.00079 0.00064 0.00093
Cl25 -0.00444 -0.00670 0.00395
Cl26 -0.00045 0.00055 0.00027
Cl27 0.00008 0.00029 0.00186
Cl28 0.00021 0.00219 0.01543
Cl29 0.00017 0.00052 0.00204
Cl30 0.00037 0.00171 0.00148
Cl31 -0.00031 -0.00212 0.00199
Cl32 0.01087 -0.00217 -0.10027
Cl33 0.00013 0.00046 0.00156
Zn1 0.00033 0.00048 -0.00362
Zn2 -0.02669 -0.00278 0.03355
Zn3 -0.00402 0.00344 -0.00464
Dy1 0.00001 0.00200 -0.00469
Dy2 -0.00037 0.00023 -0.00513
Dy3 0.00714 -0.00470 0.01842
Bi1 0.00121 -0.00186 -0.00373
Bi2 0.00331 0.00006 0.00685
Bi3 -0.00090 0.00072 -0.00225
Bi4 0.00038 -0.00301 -0.00128
Bi5 -0.00008 0.00149 -0.00658
Bi6 0.00299 -0.00188 0.01237

Cl32 moved by -0.00147 -0.00360 -0.01449; energy -144221.319046
Cl1 -0.00099 -0.00687 0.00213
Cl2 -0.00002 -0.00002 -0.00078
Cl3 -0.00085 -0.00071 0.00139
Cl4 0.00033 -0.00153 -0.00061
Cl5 -0.00129 -0.00058 -0.00072
Cl6 0.00302 -0.00251 -0.00465
Cl7 -0.00102 0.00143 -0.00150
Cl8 0.00035 0.00045 0.00017
Cl9 -0.00035 0.00124 -0.00189
Cl10 0.00060 -0.00001 0.00215
Cl11 0.00012 -0.00081 -0.00523
Cl12 -0.00009 -0.00099 -0.00405
Cl13 -0.00126 -0.00074 -0.00108
Cl14 -0.00026 0.00027 0.00007
Cl15 0.00063 -0.00002 -0.00037
Cl16 0.00008 -0.00092 -0.00132
Cl17 0.00045 0.00237 -0.00250
Cl18 0.00073 -0.00124 -0.00326
Cl19 0.00029 0.00069 -0.00089
Cl20 -0.00237 -0.00606 -0.01702
Cl21 0.00268 -0.00368 0.00205
Cl22 -0.00004 -0.00048 -0.00098
Cl23 -0.00909 -0.00378 -0.00479
Cl24 -0.00068 0.00006 -0.00002
Cl25 0.00543 0.00823 -0.00392
Cl26 -0.00065 0.00172 -0.00104
Cl27 -0.00056 0.00082 -0.00174
Cl28 -0.00074 -0.00159 -0.01757
Cl29 0.00038 0.00044 -0.00246
Cl30 0.00063 0.00232 -0.00162
Cl31 -0.00141 0.00036 0.00084
Cl32 -0.00882 0.00542 0.10033
Cl33 -0.00007 0.00075 -0.00155
Zn1 -0.00051 -0.00253 0.00176
Zn2 0.02422 0.00355 -0.03247
Zn3 0.00292 -0.00089 0.00163
Dy1 0.00138 0.00105 0.00511
Dy2 -0.00047 0.00221 0.00366
Dy3 -0.01020 0.00156 -0.01663
Bi1 0.00129 -0.00194 0.00300
Bi2 -0.00193 0.00158 -0.00217
Bi3 -0.00137 0.00385 0.00643
Bi4 0.00116 -0.00420 0.00612
Bi5 0.00038 -0.00011 0.00217
Bi6 -0.00198 0.00182 -0.00621

Cl33 moved by 0.01500 0.00000 0.00000; energy -144221.319277
Cl1 -0.00005 -0.00106 -0.00009
Cl2 0.00004 0.00021 -0.00018
Cl3 -0.00026 -0.00067 -0.00080
Cl4 0.00347 -0.00033 0.00150
Cl5 -0.00120 -0.00027 -0.00023
Cl6 0.00061 -0.00058 -0.00174
Cl7 -0.00357 0.00196 0.00338
Cl8 0.00006 0.00100 0.00083
Cl9 -0.00017 0.00040 -0.00055
Cl10 -0.00010 -0.00061 0.00018
Cl11 0.00073 -0.00189 -0.00075
Cl12 0.00044 -0.00070 0.00055
Cl13 -0.00071 -0.00125 -0.00003
Cl14 0.00115 -0.00567 -0.00565
Cl15 0.00034 -0.00036 0.00016
Cl16 0.00025 -0.00090 0.00030
Cl17 0.00200 0.00752 0.00127
Cl18 0.00029 -0.00227 -0.00176
Cl19 0.00054 0.00079 0.00140
Cl20 0.00003 -0.00136 -0.00044
Cl21 -0.00009 0.00138 -0.00075
Cl22 -0.00053 -0.00179 0.00040
Cl23 -0.00133 0.00132 -0.00278
Cl24 -0.00072 0.00031 0.00049
Cl25 0.00048 0.00076 -0.00002
Cl26 0.00563 0.00446 -0.00321
Cl27 -0.00026 0.00047 0.00032
Cl28 0.01842 -0.00576 0.00624
Cl29 0.00023 0.00077 -0.00039
Cl30 0.00052 0.00196 -0.00006
Cl31 -0.00085 -0.00089 0.00140
Cl32 -0.00030 0.00109 0.00053
Cl33 -0.06742 -0.00863 0.00098
Zn1 -0.00011 -0.00103 -0.00091
Zn2 -0.00006 0.00079 -0.00050
Zn3 -0.00057 0.00129 -0.00145
Dy1 0.01805 -0.00646 -0.01170
Dy2 -0.00047 0.00138 -0.00023
Dy3 0.01105 0.00029 0.01690
Bi1 0.00172 -0.00212 -0.00083
Bi2 0.00168 0.00228 0.00265
Bi3 -0.00109 0.00343 0.00161
Bi4 0.01018 0.00821 -0.00619
Bi5 -0.00003 0.00091 -0.00212
Bi6 0.00198 0.00162 0.00226

Cl33 moved by -0.01500 0.00000 0.00000; energy -144221.319280
Cl1 0.00016 -0.00027 -0.00023
Cl2 0.00017 -0.00007 -0.00026
Cl3 -0.00023 -0.00027 -0.00045
Cl4 -0.00297 -0.00209 -0.00123
Cl5 -0.00111 -0.00089 0.00212
Cl6 0.00088 -0.00017 -0.00187
Cl7 0.00211 0.00084 -0.00325
Cl8 0.00022 0.00077 0.00109
Cl9 -0.00020 0.00038 -0.00055
Cl10 -0.00033 0.00019 0.00018
Cl11 0.00062 0.00084 -0.00159
Cl12 0.00047 -0.00071 0.00061
Cl13 -0.00074 -0.00104 0.00014
Cl14 0.00021 0.00089 0.00316
Cl15 0.00035 0.00091 0.00016
Cl16 0.00016 -0.00072 0.00024
Cl17 -0.00182 -0.00600 -0.00340
Cl18 0.00089 0.00011 -0.00046
Cl19 0.00049 0.00084 0.00154
Cl20 0.00003 -0.00136 -0.00049
Cl21 -0.00006 -0.00104 -0.00149
Cl22 0.00026 0.00120 -0.00112
Cl23 0.00099 -0.00124 0.00037
Cl24 -0.00075 0.00039 0.00042
Cl25 0.00051 0.00076 0.00009
Cl26 -0.00668 -0.00210 0.00233
Cl27 -0.00023 0.00064 -0.00017
Cl28 -0.01865 0.00611 -0.00744
Cl29 0.00034 0.00017 -0.00002
Cl30 0.00047 0.00206 -0.00006
Cl31 -0.00087 -0.00086 0.00143
Cl32 -0.00034 0.00150 0.00023
Cl33 0.06672 0.01041 -0.00091
Zn1 -0.00005 -0.00101 -0.00098
Zn2 -0.00045 0.00059 -0.00036
Zn3 -0.00049 0.00126 -0.00159
Dy1 -0.01607 0.00894 0.01134
Dy2 -0.00037 0.00107 -0.00123
Dy3 -0.01360 -0.00385 -0.01406
Bi1 0.00079 -0.00168 0.00009
Bi2 -0.00027 -0.00068 0.00206
Bi3 -0.00120 0.00116 0.00257
Bi4 -0.00880 -0.01535 0.01096
Bi5 0.00032 0.00048 -0.00229
Bi6 -0.00086 -0.00113 0.00434

Cl33 moved by 0.00338 0.01462 0.00000; energy -144221.319274
Cl1 0.00026 0.00058 -0.00035
Cl2 0.00002 -0.00005 -0.00007
Cl3 -0.00030 -0.00039 -0.00047
Cl4 0.00165 0.00465 0.00116
Cl5 -0.00131 -0.00077 0.00279
Cl6 0.00003 0.00055 -0.00090
Cl7 -0.00066 -0.00222 0.00418
Cl8 0.00024 0.00083 0.00112
Cl9 -0.00019 0.00035 -0.00063
Cl10 -0.00052 0.00056 -0.00015
Cl11 -0.00312 0.00662 -0.00088
Cl12 0.00057 -0.00073 0.00033
Cl13 -0.00093 -0.00034 -0.00007
Cl14 -0.00040 -0.00184 0.00134
Cl15 0.00102 0.01141 0.00075
Cl16 -0.00004 -0.00016 0.00026
Cl17 0.00787 0.01230 0.00496
Cl18 0.00072 0.00055 -0.00013
Cl19 0.00048 0.00103 0.00121
Cl20 -0.00005 -0.00142 -0.00067
Cl21 -0.00027 0.00012 -0.00112
Cl22 -0.00034 0.00153 -0.00074
Cl23 -0.00184 0.00393 -0.00847
Cl24 -0.00059 -0.00019 0.00036
Cl25 0.00061 0.00093 -0.00044
Cl26 0.00234 -0.00188 -0.00203
Cl27 0.00012 0.00070 -0.00423
Cl28 -0.00197 -0.00032 -0.00408
Cl29 -0.00121 0.00251 -0.00216
Cl30 0.00041 0.00164 -0.00076
Cl31 -0.00088 -0.00086 0.00126
Cl32 0.00013 0.00058 0.00039
Cl33 -0.02475 -0.06473 0.00485
Zn1 -0.00003 -0.00102 -0.00032
Zn2 -0.00018 0.00085 0.00014
Zn3 -0.00052 0.00120 -0.00111
Dy1 0.00359 0.00551 -0.00305
Dy2 -0.00030 0.00008 -0.00147
Dy3 0.00438 0.01029 0.01221
Bi1 0.00120 -0.00003 -0.00093
Bi2 0.00134 -0.00051 0.00149
Bi3 0.00347 -0.00671 0.00025
Bi4 0.00636 0.01881 -0.00915
Bi5 0.00091 -0.00049 0.00013
Bi6 0.00268 -0.00345 0.00522

Cl33 moved by -0.00338 -0.01462 0.00000; energy -144221.319265
Cl1 -0.00014 -0.00190 0.00004
Cl2 0.00018 0.00019 -0.00037
Cl3 -0.00020 -0.00055 -0.00079
Cl4 -0.00123 -0.00709 -0.00092
Cl5 -0.00099 -0.00039 -0.00089
Cl6 0.00146 -0.00129 -0.00267
Cl7 -0.00083 0.00506 -0.00402
Cl8 0.00004 0.00095 0.00080
Cl9 -0.00019 0.00044 -0.00048
Cl10 0.00009 -0.00100 0.00051
Cl11 0.00459 -0.00785 -0.00145
Cl12 0.00034 -0.00067 0.00081
Cl13 -0.00052 -0.00194 0.00018
Cl14 0.00175 -0.00302 -0.00388
Cl15 -0.00028 -0.01063 -0.00040
Cl16 0.00044 -0.00146 0.00028
Cl17 -0.00739 -0.01047 -0.00690
Cl18 0.00048 -0.00267 -0.00206
Cl19 0.00055 0.00060 0.00172
Cl20 0.00010 -0.00130 -0.00028
Cl21 0.00011 0.00018 -0.00114
Cl22 0.00008 -0.00215 0.00003
Cl23 0.00149 -0.00390 0.00624
Cl24 -0.00088 0.00088 0.00054
Cl25 0.00038 0.00060 0.00051
Cl26 -0.00340 0.00411 0.00128
Cl27 -0.00060 0.00042 0.00428
Cl28 0.00128 0.00103 0.00253
Cl29 0.00174 -0.00153 0.00171
Cl30 0.00058 0.00238 0.00063
Cl31 -0.00084 -0.00089 0.00156
Cl32 -0.00077 0.00201 0.00037
Cl33 0.02404 0.06413 -0.00406
Zn1 -0.00014 -0.00102 -0.00156
Zn2 -0.00032 0.00052 -0.00098
Zn3 -0.00054 0.00134 -0.00192
Dy1 -0.00218 -0.00253 0.00338
Dy2 -0.00053 0.00236 0.00000
Dy3 -0.00684 -0.01390 -0.00956
Bi1 0.00131 -0.00374 0.00020
Bi2 0.00008 0.00218 0.00322
Bi3 -0.00572 0.01125 0.00390
Bi4 -0.00438 -0.02443 0.01274
Bi5 -0.00061 0.00186 -0.00450
Bi6 -0.00159 0.00385 0.00136

Cl33 moved by 0.00147 0.00360 0.01449; energy -144221.319087
Cl1 -0.00028 -0.00017 -0.00061
Cl2 -0.00008 0.00036 0.00038
Cl3 -0.00056 -0.00011 0.00044
Cl4 -0.00011 0.00366 -0.00034
Cl5 -0.00125 -0.00049 0.00269
Cl6 0.00107 -0.00119 -0.00473
Cl7 -0.00264 -0.00198 0.02708
Cl8 -0.00027 0.00129 0.00180
Cl9 0.00025 0.00007 0.00125
Cl10 -0.00027 0.00077 0.00016
Cl11 0.00011 0.00089 -0.00464
Cl12 0.00009 -0.00096 0.00165
Cl13 -0.00056 -0.00114 0.00044
Cl14 -0.00302 0.00371 0.00548
Cl15 -0.00041 -0.00414 -0.00055
Cl16 0.00022 -0.00066 0.00034
Cl17 0.00548 0.01184 -0.00290
Cl18 0.00066 0.00052 -0.00067
Cl19 0.00051 0.00104 0.00278
Cl20 0.00041 -0.00116 0.00043
Cl21 -0.00060 0.00501 0.00104
Cl22 0.00078 0.00080 -0.00265
Cl23 0.00043 -0.00687 0.00437
Cl24 -0.00071 -0.00005 0.00097
Cl25 0.00003 0.00008 0.00118
Cl26 -0.00173 -0.00108 -0.00009
Cl27 -0.00027 -0.00016 0.00155
Cl28 0.00643 -0.00468 -0.00156
Cl29 0.00056 -0.00011 -0.00001
Cl30 0.00055 0.00154 0.00127
Cl31 -0.00077 -0.00116 0.00203
Cl32 0.00078 -0.00117 0.00243
Cl33 -0.00887 -0.01163 -0.09237
Zn1 -0.00001 -0.00039 -0.00302
Zn2 0.00002 0.00100 -0.00267
Zn3 -0.00064 0.00161 -0.00365
Dy1 -0.00422 0.00404 0.01641
Dy2 -0.00001 -0.00002 -0.00260
Dy3 0.00859 0.00243 0.02174
Bi1 0.00197 -0.00133 -0.00619
Bi2 0.00166 -0.00422 0.00181
Bi3 -0.00234 0.00042 0.00709
Bi4 -0.00007 -0.00173 0.01921
Bi5 -0.00028 0.00170 -0.00382
Bi6 -0.00063 0.00383 0.00700

Cl33 moved by -0.00147 -0.00360 -0.01449; energy -144221.319088
Cl1 0.00039 -0.00114 0.00029
Cl2 0.00030 -0.00024 -0.00082
Cl3 0.00006 -0.00082 -0.00169
Cl4 0.00064 -0.00609 0.00064
Cl5 -0.00107 -0.00067 -0.00077
Cl6 0.00043 0.00043 0.00109
Cl7 0.00123 0.00485 -0.02808
Cl8 0.00056 0.00047 0.00013
Cl9 -0.00062 0.00072 -0.00234
Cl10 -0.00017 -0.00118 0.00020
Cl11 0.00123 -0.00192 0.00228
Cl12 0.00081 -0.00045 -0.00049
Cl13 -0.00089 -0.00116 -0.00032
Cl14 0.00425 -0.00836 -0.00781
Cl15 0.00110 0.00466 0.00086
Cl16 0.00019 -0.00096 0.00021
Cl17 -0.00521 -0.01025 0.00065
Cl18 0.00054 -0.00265 -0.00153
Cl19 0.00052 0.00059 0.00018
Cl20 -0.00036 -0.00155 -0.00136
Cl21 0.00042 -0.00454 -0.00323
Cl22 -0.00103 -0.00145 0.00192
Cl23 -0.00079 0.00676 -0.00662
Cl24 -0.00077 0.00077 -0.00006
Cl25 0.00095 0.00143 -0.00110
Cl26 0.00060 0.00336 -0.00066
Cl27 -0.00022 0.00128 -0.00138
Cl28 -0.00694 0.00527 -0.00007
Cl29 0.00000 0.00104 -0.00037
Cl30 0.00044 0.00249 -0.00138
Cl31 -0.00095 -0.00059 0.00081
Cl32 -0.00140 0.00369 -0.00162
Cl33 0.00708 0.01250 0.09154
Zn1 -0.00015 -0.00165 0.00111
Zn2 -0.00052 0.00038 0.00179
Zn3 -0.00043 0.00094 0.00058
Dy1 0.00632 -0.00146 -0.01660
Dy2 -0.00083 0.00247 0.00110
Dy3 -0.01009 -0.00566 -0.01723
Bi1 0.00050 -0.00247 0.00546
Bi2 -0.00021 0.00576 0.00293
Bi3 0.00005 0.00418 -0.00289
Bi4 0.00174 -0.00510 -0.01440
Bi5 0.00057 -0.00032 -0.00065
Bi6 0.00171 -0.00334 -0.00031

Zn1 moved by 0.01500 0.00000 0.00000; energy -144221.318959
Cl1 -0.00033 -0.00037 0.00007
Cl2 0.00088 0.00209 -0.00001
Cl3 -0.00075 -0.00035 -0.00041
Cl4 0.00026 -0.00122 0.00023
Cl5 -0.00111 -0.00068 0.00140
Cl6 0.00057 -0.00024 -0.00175
Cl7 -0.00067 0.00154 0.00020
Cl8 0.00054 0.00102 0.00159
Cl9 0.00477 0.01549 0.00081
Cl10 -0.00172 -0.00002 -0.00099
Cl11 0.00063 -0.00056 -0.00114
Cl12 0.00344 -0.00069 -0.00152
Cl13 -0.00051 -0.00177 0.00093
Cl14 0.00059 -0.00268 -0.00143
Cl15 0.00041 0.00018 0.00014
Cl16 0.00015 -0.00102 0.00081
Cl17 0.00006 0.00070 -0.00120
Cl18 0.00059 -0.00106 -0.00072
Cl19 0.00146 0.00269 0.00420
Cl20 -0.00353 0.00047 -0.00176
Cl21 -0.00017 0.00024 -0.00142
Cl22 -0.00013 -0.00046 -0.00041
Cl23 -0.00036 -0.00044 -0.00056
Cl24 0.00021 0.00056 0.00160
Cl25 0.02305 0.00989 -0.03708
Cl26 -0.00058 0.00130 -0.00038
Cl27 0.00077 0.00071 -0.00158
Cl28 -0.00023 0.00027 -0.00064
Cl29 0.00063 0.00063 -0.00094
Cl30 0.02882 0.01397 0.03069
Cl31 0.06112 -0.02418 -0.00231
Cl32 -0.00117 -0.00010 0.00125
Cl33 0.00000 0.00067 0.00005
Zn1 -0.10908 -0.00602 0.00741
Zn2 0.00214 0.01107 0.00172
Zn3 -0.00393 -0.01425 -0.00018
Dy1 0.00072 0.00133 -0.00029
Dy2 0.00041 0.00081 -0.00229
Dy3 -0.00147 -0.00106 0.00148
Bi1 -0.00366 -0.01077 -0.00162
Bi2 0.00161 0.00122 0.00275
Bi3 -0.00112 0.00269 0.00171
Bi4 0.00064 -0.00384 0.00304
Bi5 -0.00671 0.00274 -0.00294
Bi6 0.00278 -0.00049 0.00148

Zn1 moved by -0.01500 0.00000 0.00000; energy -144221.318948
Cl1 0.00044 -0.00096 -0.00038
Cl2 -0.00066 -0.00196 -0.00042
Cl3 0.00025 -0.00059 -0.00082
Cl4 0.00027 -0.00113 0.00007
Cl5 -0.00119 -0.00049 0.00051
Cl6 0.00092 -0.00051 -0.00185
Cl7 -0.00082 0.00126 -0.00018
Cl8 -0.00025 0.00076 0.00033
Cl9 -0.00478 -0.01415 -0.00202
Cl10 0.00131 -0.00041 0.00137
Cl11 0.00073 -0.00049 -0.00119
Cl12 -0.00254 -0.00073 0.00267
Cl13 -0.00093 -0.00052 -0.00083
Cl14 0.00075 -0.00214 -0.00111
Cl15 0.00029 0.00045 0.00019
Cl16 0.00025 -0.00060 -0.00027
Cl17 0.00013 0.00076 -0.00097
Cl18 0.00061 -0.00108 -0.00148
Cl19 -0.00043 -0.00107 -0.00127
Cl20 0.00358 -0.00318 0.00082
Cl21 0.00001 0.00012 -0.00080
Cl22 -0.00014 -0.00017 -0.00031
Cl23 0.00000 0.00048 -0.00181
Cl24 -0.00170 0.00014 -0.00070
Cl25 -0.02166 -0.00771 0.03565
Cl26 -0.00052 0.00096 -0.00038
Cl27 -0.00126 0.00041 0.00171
Cl28 -0.00032 0.00034 -0.00088
Cl29 -0.00008 0.00033 0.00051
Cl30 -0.02737 -0.00960 -0.02935
Cl31 -0.06687 0.02534 0.00550
Cl32 0.00053 0.00269 -0.00049
Cl33 0.00005 0.00054 -0.00007
Zn1 0.11172 -0.00055 -0.00947
Zn2 -0.00262 -0.00972 -0.00258
Zn3 0.00287 0.01686 -0.00287
Dy1 0.00065 0.00174 0.00070
Dy2 -0.00125 0.00164 0.00082
Dy3 -0.00104 -0.00256 0.00093
Bi1 0.00613 0.00702 0.00083
Bi2 -0.00016 0.00039 0.00194
Bi3 -0.00114 0.00186 0.00246
Bi4 0.00090 -0.00338 0.00181
Bi5 0.00701 -0.00136 -0.00147
Bi6 -0.00168 0.00097 0.00514

Zn1 moved by 0.00338 0.01462 0.00000; energy -144221.318800
Cl1 -0.00022 0.00037 0.00002
Cl2 0.00149 -0.00034 0.00156
Cl3 0.00044 -0.00015 -0.00342
Cl4 0.00035 -0.00165 0.00054
Cl5 -0.00014 -0.00277 0.00342
Cl6 0.00045 0.00012 -0.00092
Cl7 -0.00066 0.00174 0.00130
Cl8 0.00098 -0.00147 0.00375
Cl9 0.01881 0.08406 0.00041
Cl10 -0.00107 0.00172 0.00064
Cl11 0.00068 -0.00059 -0.00033
Cl12 0.00084 -0.00282 0.00124
Cl13 -0.00089 -0.00233 -0.00047
Cl14 0.00075 -0.00280 -0.00129
Cl15 0.00031 0.00048 0.00030
Cl16 0.00037 -0.00137 0.00024
Cl17 0.00012 0.00044 -0.00074
Cl18 0.00063 -0.00155 -0.00034
Cl19 0.00094 -0.00135 -0.00136
Cl20 -0.00072 -0.00314 -0.00132
Cl21 -0.00020 -0.00074 -0.00172
Cl22 -0.00029 -0.00033 -0.00023
Cl23 -0.00054 -0.00032 -0.00030
Cl24 -0.00153 0.00429 0.00187
Cl25 0.02217 0.01331 -0.02947
Cl26 -0.00065 0.00143 -0.00019
Cl27 -0.00039 0.00296 -0.00039
Cl28 -0.00021 0.00012 -0.00001
Cl29 0.00067 0.00094 -0.00106
Cl30 0.01691 0.01453 0.01686
Cl31 -0.02096 0.01023 0.00272
Cl32 -0.00047 0.00065 0.00218
Cl33 0.00001 0.00062 0.00064
Zn1 -0.02737 -0.12576 0.02758
Zn2 0.00290 0.00931 -0.00361
Zn3 -0.00250 0.00860 0.00011
Dy1 0.00079 0.00189 -0.00227
Dy2 -0.00135 0.00761 -0.00106
Dy3 -0.00144 0.00046 -0.00017
Bi1 -0.00881 -0.01106 -0.02565
Bi2 0.00051 -0.00120 0.00561
Bi3 -0.00114 0.00271 0.00093
Bi4 0.00088 -0.00447 0.00164
Bi5 -0.00244 -0.00128 0.00379
Bi6 0.00198 -0.00111 -0.00104

Zn1 moved by -0.00338 -0.01462 0.00000; energy -144221.318793
Cl1 0.00033 -0.00170 -0.00033
Cl2 -0.00127 0.00046 -0.00198
Cl3 -0.00094 -0.00079 0.00218
Cl4 0.00019 -0.00070 -0.00024
Cl5 -0.00217 0.00161 -0.00152
Cl6 0.00104 -0.00087 -0.00268
Cl7 -0.00082 0.00107 -0.00129
Cl8 -0.00070 0.00324 -0.00183
Cl9 -0.02026 -0.09026 0.00012
Cl10 0.00063 -0.00215 -0.00028
Cl11 0.00068 -0.00047 -0.00200
Cl12 0.00007 0.00141 -0.00008
Cl13 -0.00055 0.00006 0.00058
Cl14 0.00060 -0.00202 -0.00124
Cl15 0.00039 0.00014 0.00003
Cl16 0.00003 -0.00024 0.00030
Cl17 0.00008 0.00102 -0.00143
Cl18 0.00057 -0.00059 -0.00186
Cl19 0.00011 0.00297 0.00428
Cl20 0.00075 0.00044 0.00038
Cl21 0.00004 0.00110 -0.00051
Cl22 0.00002 -0.00030 -0.00048
Cl23 0.00018 0.00037 -0.00208
Cl24 0.00005 -0.00360 -0.00096
Cl25 -0.02070 -0.01185 0.02870
Cl26 -0.00045 0.00084 -0.00057
Cl27 -0.00010 -0.00186 0.00052
Cl28 -0.00033 0.00048 -0.00151
Cl29 -0.00012 0.00002 0.00065
Cl30 -0.01584 -0.01070 -0.01673
Cl31 0.01916 -0.01220 0.00012
Cl32 -0.00017 0.00194 -0.00141
Cl33 0.00004 0.00059 -0.00065
Zn1 0.02779 0.13116 -0.03052
Zn2 -0.00334 -0.00791 0.00269
Zn3 0.00137 -0.00604 -0.00315
Dy1 0.00058 0.00117 0.00268
Dy2 0.00050 -0.00517 -0.00040
Dy3 -0.00107 -0.00408 0.00257
Bi1 0.01132 0.00729 0.02497
Bi2 0.00093 0.00282 -0.00092
Bi3 -0.00112 0.00184 0.00324
Bi4 0.00066 -0.00275 0.00320
Bi5 0.00275 0.00264 -0.00823
Bi6 -0.00087 0.00158 0.00765

Zn1 moved by 0.00147 0.00360 0.01449; energy -144221.318984
Cl1 0.00025 -0.00058 -0.00104
Cl2 0.00143 0.00324 0.00030
Cl3 0.00017 -0.00101 -0.00143
Cl4 0.00021 -0.00109 -0.00061
Cl5 -0.00125 -0.00036 -0.00019
Cl6 0.00097 -0.00130 -0.00507
Cl7 -0.00105 0.00145 -0.00185
Cl8 -0.00020 0.00168 0.00216
Cl9 0.00307 0.00367 0.00907
Cl10 -0.00209 -0.00067 -0.00348
Cl11 0.00072 -0.00065 -0.00415
Cl12 -0.00168 0.00073 0.00252
Cl13 -0.00091 -0.00321 0.00013
Cl14 0.00071 -0.00339 -0.00199
Cl15 0.00076 -0.00015 -0.00055
Cl16 0.00009 -0.00246 -0.00114
Cl17 -0.00020 0.00121 -0.00370
Cl18 0.00062 -0.00110 -0.00294
Cl19 0.00138 0.00027 0.00316
Cl20 0.00153 -0.00017 0.00160
Cl21 0.00002 -0.00030 -0.00182
Cl22 0.00026 -0.00058 -0.00203
Cl23 -0.00004 0.00085 -0.00216
Cl24 -0.00140 0.00120 -0.00041
Cl25 -0.02538 -0.00476 0.04145
Cl26 -0.00050 0.00149 -0.00113
Cl27 0.00024 0.00150 -0.00354
Cl28 -0.00023 0.00103 -0.00274
Cl29 0.00101 0.00041 -0.00489
Cl30 0.04404 0.02361 0.04985
Cl31 -0.00696 0.00296 0.00356
Cl32 0.00039 0.00343 -0.00250
Cl33 0.00006 0.00122 -0.00206
Zn1 -0.00601 -0.00706 -0.10709
Zn2 -0.00168 -0.01232 -0.00379
Zn3 -0.00136 0.00336 -0.00627
Dy1 0.00085 0.00080 0.00429
Dy2 -0.00010 0.00250 -0.00012
Dy3 -0.00099 -0.00344 0.00506
Bi1 -0.00191 -0.02280 0.00087
Bi2 0.00081 0.00443 0.00554
Bi3 -0.00113 0.00398 0.00818
Bi4 0.00093 -0.00410 0.00934
Bi5 -0.00627 0.00760 0.00952
Bi6 0.00082 -0.00110 0.01206

Zn1 moved by -0.00147 -0.00360 -0.01449; energy -144221.319035
Cl1 -0.00014 -0.00075 0.00072
Cl2 -0.00122 -0.00311 -0.00073
Cl3 -0.00067 0.00007 0.00017
Cl4 0.00032 -0.00126 0.00091
Cl5 -0.00106 -0.00079 0.00209
Cl6 0.00052 0.00055 0.00148
Cl7 -0.00044 0.00136 0.00187
Cl8 0.00048 0.00010 -0.00022
Cl9 -0.00341 -0.00218 -0.01033
Cl10 0.00171 0.00023 0.00389
Cl11 0.00064 -0.00041 0.00183
Cl12 0.00259 -0.00213 -0.00138
Cl13 -0.00054 0.00093 -0.00002
Cl14 0.00064 -0.00142 -0.00055
Cl15 -0.00007 0.00078 0.00088
Cl16 0.00031 0.00083 0.00168
Cl17 0.00040 0.00025 0.00153
Cl18 0.00057 -0.00104 0.00075
Cl19 -0.00033 0.00135 -0.00021
Cl20 -0.00149 -0.00253 -0.00254
Cl21 -0.00019 0.00067 -0.00041
Cl22 -0.00052 -0.00004 0.00132
Cl23 -0.00031 -0.00081 -0.00022
Cl24 -0.00008 -0.00050 0.00132
Cl25 0.02785 0.00731 -0.04278
Cl26 -0.00060 0.00077 0.00037
Cl27 -0.00074 -0.00039 0.00370
Cl28 -0.00031 -0.00043 0.00122
Cl29 -0.00045 0.00055 0.00447
Cl30 -0.04000 -0.01846 -0.04619
Cl31 0.00572 -0.00506 -0.00092
Cl32 -0.00102 -0.00085 0.00326
Cl33 -0.00001 -0.00001 0.00205
Zn1 0.00076 0.00261 0.10305
Zn2 0.00117 0.01370 0.00294
Zn3 0.00028 -0.00087 0.00322
Dy1 0.00052 0.00227 -0.00390
Dy2 -0.00073 -0.00005 -0.00137
Dy3 -0.00152 -0.00017 -0.00264
Bi1 0.00444 0.01893 -0.00161
Bi2 0.00062 -0.00285 -0.00084
Bi3 -0.00114 0.00057 -0.00402
Bi4 0.00061 -0.00311 -0.00450
Bi5 0.00658 -0.00618 -0.01388
Bi6 0.00025 0.00161 -0.00545

Zn2 moved by 0.01500 0.00000 0.00000; energy -144221.318889
Cl1 0.00064 0.00062 -0.00081
Cl2 -0.00003 -0.00044 -0.00039
Cl3 0.00028 0.00014 -0.00202
Cl4 0.00022 -0.00097 0.00031
Cl5 -0.00112 -0.00061 0.00122
Cl6 0.00033 -0.00003 -0.00149
Cl7 -0.00069 0.00132 0.00020
Cl8 -0.00014 0.00072 0.00102
Cl9 -0.00032 0.00019 -0.00010
Cl10 -0.00025 0.00074 -0.00019
Cl11 0.00094 -0.00046 -0.00053
Cl12 0.05975 -0.03772 0.01317
Cl13 -0.00127 -0.00086 -0.00032
Cl14 0.00091 -0.00237 -0.00229
Cl15 0.00033 0.00034 0.00025
Cl16 0.00014 -0.00082 0.00085
Cl17 0.00006 0.00034 -0.00094
Cl18 0.00054 -0.00102 -0.00081
Cl19 -0.00052 0.00125 0.00478
Cl20 0.00975 0.01660 0.02353
Cl21 0.00098 -0.00042 -0.00183
Cl22 -0.00009 -0.00027 -0.00036
Cl23 0.00205 0.00016 -0.00224
Cl24 -0.00077 0.00031 0.00052
Cl25 0.00222 0.01070 -0.00032
Cl26 -0.00049 0.00093 -0.00025
Cl27 -0.00022 0.00054 0.00035
Cl28 0.00021 0.00094 0.00158
Cl29 0.00015 0.00051 0.00019
Cl30 0.00025 0.00178 0.00083
Cl31 -0.00391 -0.00173 0.00264
Cl32 0.03163 0.00701 -0.03142
Cl33 0.00022 0.00063 0.00025
Zn1 0.00233 0.00162 -0.00334
Zn2 -0.11809 0.00060 0.00696
Zn3 0.02150 0.00412 -0.01245
Dy1 0.00041 0.00154 -0.00085
Dy2 0.00110 0.00099 -0.00083
Dy3 -0.00838 0.00114 0.00056
Bi1 0.00144 -0.00110 -0.00116
Bi2 -0.00037 -0.00007 0.00449
Bi3 -0.00109 0.00188 0.00152
Bi4 0.00062 -0.00336 0.00200
Bi5 0.00083 0.00093 -0.00326
Bi6 -0.00208 -0.00636 0.00098

Zn2 moved by -0.01500 0.00000 0.00000; energy -144221.318878
Cl1 -0.00053 -0.00195 0.00049
Cl2 0.00024 0.00058 -0.00005
Cl3 -0.00078 -0.00109 0.00076
Cl4 0.00032 -0.00139 -0.00001
Cl5 -0.00118 -0.00055 0.00068
Cl6 0.00116 -0.00072 -0.00211
Cl7 -0.00079 0.00149 -0.00019
Cl8 0.00042 0.00105 0.00091
Cl9 -0.00006 0.00059 -0.00100
Cl10 -0.00018 -0.00115 0.00056
Cl11 0.00042 -0.00060 -0.00181
Cl12 -0.06360 0.03934 -0.01242
Cl13 -0.00017 -0.00144 0.00043
Cl14 0.00044 -0.00245 -0.00024
Cl15 0.00037 0.00028 0.00008
Cl16 0.00026 -0.00080 -0.00031
Cl17 0.00013 0.00112 -0.00123
Cl18 0.00066 -0.00112 -0.00139
Cl19 0.00157 0.00037 -0.00186
Cl20 -0.00957 -0.01875 -0.02362
Cl21 -0.00115 0.00078 -0.00040
Cl22 -0.00017 -0.00036 -0.00036
Cl23 -0.00243 -0.00011 -0.00013
Cl24 -0.00071 0.00039 0.00039
Cl25 -0.00099 -0.00869 0.00044
Cl26 -0.00061 0.00134 -0.00052
Cl27 -0.00027 0.00057 -0.00023
Cl28 -0.00075 -0.00033 -0.00310
Cl29 0.00040 0.00045 -0.00062
Cl30 0.00073 0.00224 -0.00095
Cl31 0.00216 0.00000 0.00017
Cl32 -0.03157 -0.00425 0.03049
Cl33 -0.00017 0.00058 -0.00026
Zn1 -0.00243 -0.00369 0.00142
Zn2 0.12129 -0.00359 -0.00673
Zn3 -0.02262 -0.00147 0.00955
Dy1 0.00097 0.00153 0.00126
Dy2 -0.00194 0.00146 -0.00065
Dy3 0.00587 -0.00475 0.00187
Bi1 0.00106 -0.00270 0.00042
Bi2 0.00181 0.00167 0.00022
Bi3 -0.00117 0.00267 0.00266
Bi4 0.00092 -0.00386 0.00286
Bi5 -0.00053 0.00045 -0.00114
Bi6 0.00318 0.00684 0.00564

Zn2 moved by 0.00338 0.01462 0.00000; energy -144221.318891
Cl1 0.00152 -0.00091 -0.00112
Cl2 -0.00011 -0.00168 -0.00017
Cl3 0.00024 -0.00144 -0.00125
Cl4 0.00023 -0.00108 0.00016
Cl5 -0.00096 -0.00123 0.00107
Cl6 0.00045 -0.00041 -0.00225
Cl7 -0.00070 0.00134 0.00024
Cl8 0.00056 -0.00050 0.00077
Cl9 -0.00065 -0.00213 0.00300
Cl10 -0.00097 -0.00154 -0.00258
Cl11 0.00073 -0.00044 -0.00139
Cl12 -0.02159 0.01278 -0.00519
Cl13 -0.00133 0.00018 -0.00111
Cl14 0.00080 -0.00365 -0.00132
Cl15 0.00037 0.00028 0.00018
Cl16 0.00020 -0.00026 -0.00019
Cl17 0.00015 0.00039 -0.00032
Cl18 0.00061 -0.00107 -0.00141
Cl19 -0.00043 0.00165 -0.00131
Cl20 0.01955 0.03168 0.03802
Cl21 0.00180 -0.00238 0.00049
Cl22 -0.00008 -0.00041 -0.00035
Cl23 0.00058 0.00250 -0.00173
Cl24 -0.00043 0.00062 0.00088
Cl25 0.00446 0.06943 0.00965
Cl26 -0.00053 0.00105 -0.00029
Cl27 -0.00070 0.00088 0.00072
Cl28 -0.00009 0.00140 0.00038
Cl29 0.00012 0.00052 0.00002
Cl30 -0.00005 0.00110 0.00506
Cl31 -0.00427 0.00506 0.00289
Cl32 0.01125 0.00704 -0.01132
Cl33 0.00017 0.00076 0.00032
Zn1 0.01056 0.00581 -0.01718
Zn2 -0.02528 -0.11555 -0.02228
Zn3 0.00854 -0.01125 0.00253
Dy1 0.00056 0.00146 -0.00016
Dy2 -0.00040 0.00312 0.00219
Dy3 -0.00324 -0.00197 -0.00460
Bi1 0.00031 0.00232 -0.00354
Bi2 -0.00198 0.00764 0.00332
Bi3 -0.00108 0.00225 0.00281
Bi4 0.00061 -0.00349 0.00151
Bi5 0.00204 -0.00317 -0.00341
Bi6 -0.00154 -0.00668 0.00823

Zn2 moved by -0.00338 -0.01462 0.00000; energy -144221.318842
Cl1 -0.00140 -0.00043 0.00081
Cl2 0.00032 0.00182 -0.00027
Cl3 -0.00073 0.00049 0.00000
Cl4 0.00030 -0.00128 0.00014
Cl5 -0.00135 0.00007 0.00083
Cl6 0.00104 -0.00034 -0.00135
Cl7 -0.00078 0.00147 -0.00023
Cl8 -0.00028 0.00228 0.00116
Cl9 0.00027 0.00291 -0.00409
Cl10 0.00054 0.00112 0.00296
Cl11 0.00063 -0.00061 -0.00095
Cl12 0.02261 -0.01459 0.00633
Cl13 -0.00012 -0.00247 0.00121
Cl14 0.00055 -0.00115 -0.00121
Cl15 0.00033 0.00035 0.00015
Cl16 0.00021 -0.00136 0.00074
Cl17 0.00004 0.00108 -0.00185
Cl18 0.00059 -0.00107 -0.00079
Cl19 0.00147 -0.00002 0.00427
Cl20 -0.01847 -0.03366 -0.03709
Cl21 -0.00194 0.00272 -0.00268
Cl22 -0.00018 -0.00021 -0.00037
Cl23 -0.00094 -0.00247 -0.00065
Cl24 -0.00105 0.00008 0.00003
Cl25 -0.00437 -0.07436 -0.00983
Cl26 -0.00057 0.00121 -0.00047
Cl27 0.00021 0.00023 -0.00060
Cl28 -0.00045 -0.00079 -0.00191
Cl29 0.00044 0.00044 -0.00044
Cl30 0.00105 0.00293 -0.00521
Cl31 0.00256 -0.00681 -0.00007
Cl32 -0.01206 -0.00468 0.01217
Cl33 -0.00012 0.00045 -0.00033
Zn1 -0.01077 -0.00794 0.01532
Zn2 0.02466 0.12337 0.01973
Zn3 -0.00955 0.01381 -0.00560
Dy1 0.00081 0.00161 0.00057
Dy2 -0.00044 -0.00068 -0.00367
Dy3 0.00074 -0.00171 0.00701
Bi1 0.00219 -0.00612 0.00280
Bi2 0.00338 -0.00601 0.00138
Bi3 -0.00119 0.00231 0.00136
Bi4 0.00092 -0.00372 0.00334
Bi5 -0.00174 0.00456 -0.00100
Bi6 0.00265 0.00719 -0.00163

Zn2 moved by 0.00147 0.00360 0.01449; energy -144221.318949
Cl1 -0.00034 -0.00239 0.00037
Cl2 -0.00005 -0.00078 -0.00082
Cl3 -0.00099 -0.00081 0.00149
Cl4 0.00026 -0.00122 -0.00067
Cl5 -0.00123 -0.00102 -0.00098
Cl6 0.00167 -0.00193 -0.00493
Cl7 -0.00097 0.00115 -0.00188
Cl8 0.00048 -0.00060 -0.00001
Cl9 -0.00064 -0.00001 0.00064
Cl10 0.00009 -0.00187 0.00049
Cl11 0.00080 -0.00088 -0.00406
Cl12 -0.00031 -0.00479 0.00721
Cl13 -0.00173 -0.00012 -0.00183
Cl14 0.00067 -0.00124 -0.00084
Cl15 0.00068 0.00016 -0.00049
Cl16 0.00002 -0.00065 -0.00192
Cl17 0.00001 0.00199 -0.00327
Cl18 0.00066 -0.00119 -0.00375
Cl19 -0.00016 0.00094 -0.00183
Cl20 0.02146 0.03841 0.05017
Cl21 -0.00037 0.00202 -0.00013
Cl22 0.00010 -0.00031 -0.00155
Cl23 0.00023 -0.00075 -0.00363
Cl24 -0.00051 0.00024 0.00014
Cl25 0.00081 0.02814 0.00859
Cl26 -0.00054 0.00135 -0.00110
Cl27 -0.00085 0.00115 -0.00207
Cl28 -0.00052 0.00002 -0.00364
Cl29 0.00033 0.00056 -0.00317
Cl30 0.00074 0.00312 0.00035
Cl31 -0.00394 0.00345 0.00261
Cl32 -0.03096 -0.00625 0.03424
Cl33 0.00000 0.00121 -0.00228
Zn1 0.00472 -0.00281 -0.00775
Zn2 -0.00744 -0.05246 -0.10128
Zn3 0.01343 -0.00496 -0.00557
Dy1 0.00086 0.00150 0.00530
Dy2 -0.00040 0.00376 0.00630
Dy3 0.00248 -0.01062 0.00952
Bi1 0.00040 -0.00070 0.00161
Bi2 0.00138 0.00157 0.00012
Bi3 -0.00119 0.00330 0.00798
Bi4 0.00104 -0.00429 0.00774
Bi5 0.00112 -0.00236 0.00316
Bi6 -0.00131 0.01099 0.01142

Zn2 moved by -0.00147 -0.00360 -0.01449; energy -144221.318971
Cl1 0.00045 0.00107 -0.00069
Cl2 0.00026 0.00092 0.00039
Cl3 0.00049 -0.00013 -0.00275
Cl4 0.00028 -0.00113 0.00097
Cl5 -0.00108 -0.00015 0.00289
Cl6 -0.00019 0.00119 0.00134
Cl7 -0.00051 0.00166 0.00189
Cl8 -0.00020 0.00237 0.00194
Cl9 0.00027 0.00079 -0.00173
Cl10 -0.00053 0.00145 -0.00014
Cl11 0.00056 -0.00018 0.00173
Cl12 0.00184 0.00299 -0.00595
Cl13 0.00028 -0.00218 0.00194
Cl14 0.00067 -0.00358 -0.00170
Cl15 0.00001 0.00047 0.00082
Cl16 0.00039 -0.00097 0.00246
Cl17 0.00018 -0.00053 0.00109
Cl18 0.00054 -0.00095 0.00155
Cl19 0.00122 0.00068 0.00479
Cl20 -0.01891 -0.03837 -0.04798
Cl21 0.00020 -0.00166 -0.00211
Cl22 -0.00037 -0.00031 0.00083
Cl23 -0.00061 0.00079 0.00129
Cl24 -0.00097 0.00046 0.00077
Cl25 0.00016 -0.02656 -0.00816
Cl26 -0.00056 0.00092 0.00034
Cl27 0.00036 -0.00004 0.00220
Cl28 -0.00003 0.00058 0.00208
Cl29 0.00022 0.00041 0.00274
Cl30 0.00026 0.00092 -0.00047
Cl31 0.00220 -0.00520 0.00023
Cl32 0.03214 0.00938 -0.03532
Cl33 0.00005 -0.00001 0.00227
Zn1 -0.00489 0.00078 0.00582
Zn2 0.00189 0.05084 0.09884
Zn3 -0.01446 0.00750 0.00247
Dy1 0.00052 0.00157 -0.00489
Dy2 -0.00045 -0.00131 -0.00778
Dy3 -0.00494 0.00707 -0.00713
Bi1 0.00209 -0.00310 -0.00236
Bi2 0.00006 0.00003 0.00461
Bi3 -0.00107 0.00125 -0.00381
Bi4 0.00050 -0.00293 -0.00289
Bi5 -0.00083 0.00373 -0.00757
Bi6 0.00249 -0.01056 -0.00484

Zn3 moved by 0.01500 0.00000 0.00000; energy -144221.318766
Cl1 -0.00009 -0.00077 -0.00020
Cl2 0.00038 -0.00007 0.00036
Cl3 -0.00017 -0.00074 -0.00084
Cl4 0.00034 -0.00133 0.00003
Cl5 -0.00110 -0.00111 0.00099
Cl6 0.00080 -0.00050 -0.00224
Cl7 -0.00072 0.00140 0.00005
Cl8 0.00093 0.00005 0.00140
Cl9 0.00061 -0.00068 0.00056
Cl10 -0.00044 -0.00042 -0.00024
Cl11 0.00064 -0.00058 -0.00160
Cl12 0.01345 0.01322 -0.03395
Cl13 0.00141 -0.00064 0.00117
Cl14 0.00066 -0.00314 -0.00080
Cl15 0.00035 0.00044 0.00004
Cl16 0.00050 0.00002 -0.00194
Cl17 0.00007 0.00078 -0.00131
Cl18 0.00078 -0.00097 -0.00153
Cl19 0.03123 0.01247 0.03563
Cl20 0.06910 -0.03775 -0.00553
Cl21 -0.00074 -0.00014 -0.00128
Cl22 -0.00016 -0.00022 -0.00051
Cl23 -0.00081 0.00048 -0.00080
Cl24 -0.00035 0.00106 0.00099
Cl25 -0.00069 0.00074 -0.00068
Cl26 -0.00054 0.00118 -0.00045
Cl27 -0.00055 0.00080 0.00011
Cl28 -0.00036 0.00031 -0.00135
Cl29 0.00066 0.00051 -0.00086
Cl30 0.00083 0.00245 0.00069
Cl31 0.00659 0.01447 0.00047
Cl32 -0.00128 0.00100 -0.00303
Cl33 -0.00002 0.00063 -0.00012
Zn1 -0.00350 -0.00223 -0.00115
Zn2 0.02179 0.00488 0.01065
Zn3 -0.13413 -0.00461 -0.00625
Dy1 0.00067 0.00169 0.00057
Dy2 -0.00699 0.00349 0.00119
Dy3 0.00068 -0.00207 0.00073
Bi1 0.00027 -0.00143 -0.00201
Bi2 0.00116 0.00172 0.00281
Bi3 -0.00132 0.00233 0.00329
Bi4 0.00088 -0.00386 0.00265
Bi5 -0.00199 -0.00376 -0.00043
Bi6 0.00119 0.00092 0.00467

Zn3 moved by -0.01500 0.00000 0.00000; energy -144221.318757
Cl1 0.00020 -0.00055 -0.00012
Cl2 -0.00017 0.00021 -0.00080
Cl3 -0.00033 -0.00020 -0.00041
Cl4 0.00020 -0.00103 0.00028
Cl5 -0.00121 -0.00005 0.00091
Cl6 0.00069 -0.00025 -0.00136
Cl7 -0.00077 0.00141 -0.00004
Cl8 -0.00065 0.00172 0.00053
Cl9 -0.00099 0.00146 -0.00166
Cl10 0.00001 0.00000 0.00060
Cl11 0.00072 -0.00048 -0.00074
Cl12 -0.01228 -0.01423 0.03380
Cl13 -0.00287 -0.00165 -0.00107
Cl14 0.00069 -0.00168 -0.00174
Cl15 0.00035 0.00018 0.00029
Cl16 -0.00010 -0.00164 0.00249
Cl17 0.00012 0.00068 -0.00086
Cl18 0.00042 -0.00117 -0.00068
Cl19 -0.02975 -0.01039 -0.03114
Cl20 -0.07496 0.03784 0.00439
Cl21 0.00058 0.00050 -0.00095
Cl22 -0.00011 -0.00041 -0.00021
Cl23 0.00045 -0.00044 -0.00158
Cl24 -0.00113 -0.00036 -0.00007
Cl25 0.00170 0.00080 0.00075
Cl26 -0.00056 0.00109 -0.00031
Cl27 0.00006 0.00031 0.00001
Cl28 -0.00018 0.00030 -0.00017
Cl29 -0.00011 0.00045 0.00044
Cl30 0.00017 0.00159 -0.00081
Cl31 -0.00797 -0.01578 0.00233
Cl32 0.00065 0.00157 0.00382
Cl33 0.00007 0.00058 0.00010
Zn1 0.00330 0.00018 -0.00074
Zn2 -0.02234 -0.00350 -0.01167
Zn3 0.13798 0.00305 0.00333
Dy1 0.00070 0.00138 -0.00017
Dy2 0.00617 -0.00104 -0.00267
Dy3 -0.00320 -0.00155 0.00169
Bi1 0.00222 -0.00237 0.00127
Bi2 0.00028 -0.00011 0.00190
Bi3 -0.00094 0.00222 0.00088
Bi4 0.00065 -0.00335 0.00221
Bi5 0.00229 0.00515 -0.00400
Bi6 -0.00008 -0.00046 0.00193

Zn3 moved by 0.00338 0.01462 0.00000; energy -144221.318981
Cl1 0.00030 -0.00090 -0.00028
Cl2 0.00014 -0.00176 0.00000
Cl3 -0.00056 -0.00108 -0.00013
Cl4 0.00032 -0.00124 0.00014
Cl5 -0.00089 -0.00160 0.00093
Cl6 0.00057 -0.00035 -0.00197
Cl7 -0.00061 0.00127 0.00040
Cl8 0.00169 -0.00202 -0.00005
Cl9 0.00155 -0.00381 0.00227
Cl10 -0.00124 -0.00123 -0.00163
Cl11 0.00058 -0.00051 -0.00135
Cl12 0.01435 0.01400 -0.02979
Cl13 0.00004 0.00153 0.00008
Cl14 0.00057 -0.00343 -0.00107
Cl15 0.00029 0.00047 0.00016
Cl16 0.00046 0.00071 -0.00158
Cl17 0.00013 0.00059 -0.00060
Cl18 0.00076 -0.00099 -0.00143
Cl19 0.01951 0.01184 0.02263
Cl20 -0.01308 0.00853 0.00256
Cl21 0.00022 -0.00054 -0.00069
Cl22 -0.00018 -0.00021 -0.00023
Cl23 -0.00070 0.00121 -0.00043
Cl24 0.00089 0.00039 0.00200
Cl25 0.00295 0.00470 -0.00291
Cl26 -0.00055 0.00104 -0.00030
Cl27 -0.00062 0.00070 0.00087
Cl28 -0.00030 0.00063 -0.00056
Cl29 0.00029 0.00063 0.00016
Cl30 0.00171 0.00057 0.00393
Cl31 0.02094 0.06896 -0.00238
Cl32 -0.00143 0.00278 0.00150
Cl33 0.00003 0.00054 0.00032
Zn1 -0.01598 0.00949 -0.00001
Zn2 0.00744 -0.01149 -0.00120
Zn3 -0.03495 -0.10149 0.00593
Dy1 0.00057 0.00177 -0.00006
Dy2 -0.00380 0.00386 0.00544
Dy3 -0.00053 -0.00157 -0.00120
Bi1 -0.00184 0.00491 -0.00382
Bi2 0.00079 0.00425 0.00218
Bi3 -0.00125 0.00195 0.00263
Bi4 0.00078 -0.00363 0.00122
Bi5 -0.00116 -0.00745 -0.00662
Bi6 0.00178 -0.00202 0.00493

Zn3 moved by -0.00338 -0.01462 0.00000; energy -144221.318911
Cl1 -0.00019 -0.00043 -0.00004
Cl2 0.00007 0.00191 -0.00044
Cl3 0.00005 0.00013 -0.00110
Cl4 0.00022 -0.00111 0.00017
Cl5 -0.00141 0.00045 0.00097
Cl6 0.00092 -0.00040 -0.00163
Cl7 -0.00087 0.00154 -0.00039
Cl8 -0.00139 0.00378 0.00194
Cl9 -0.00193 0.00458 -0.00337
Cl10 0.00081 0.00081 0.00201
Cl11 0.00078 -0.00055 -0.00099
Cl12 -0.01322 -0.01564 0.03034
Cl13 -0.00149 -0.00383 0.00004
Cl14 0.00078 -0.00138 -0.00147
Cl15 0.00041 0.00015 0.00016
Cl16 -0.00005 -0.00234 0.00213
Cl17 0.00006 0.00087 -0.00157
Cl18 0.00044 -0.00115 -0.00077
Cl19 -0.01830 -0.01037 -0.01921
Cl20 0.01364 -0.01159 -0.00347
Cl21 -0.00039 0.00091 -0.00154
Cl22 -0.00008 -0.00042 -0.00049
Cl23 0.00034 -0.00116 -0.00194
Cl24 -0.00237 0.00031 -0.00110
Cl25 -0.00197 -0.00318 0.00299
Cl26 -0.00055 0.00122 -0.00046
Cl27 0.00013 0.00041 -0.00075
Cl28 -0.00025 -0.00002 -0.00096
Cl29 0.00027 0.00033 -0.00058
Cl30 -0.00072 0.00346 -0.00406
Cl31 -0.02362 -0.07723 0.00564
Cl32 0.00079 -0.00022 -0.00073
Cl33 0.00002 0.00067 -0.00034
Zn1 0.01585 -0.01161 -0.00188
Zn2 -0.00793 0.01293 0.00036
Zn3 0.03388 0.11134 -0.00933
Dy1 0.00080 0.00129 0.00047
Dy2 0.00299 -0.00147 -0.00692
Dy3 -0.00198 -0.00204 0.00363
Bi1 0.00431 -0.00869 0.00310
Bi2 0.00065 -0.00265 0.00251
Bi3 -0.00102 0.00260 0.00154
Bi4 0.00076 -0.00359 0.00363
Bi5 0.00145 0.00886 0.00221
Bi6 -0.00068 0.00250 0.00168

Zn3 moved by 0.00147 0.00360 0.01449; energy -144221.318912
Cl1 -0.00034 -0.00048 -0.00060
Cl2 0.00009 -0.00192 0.00007
Cl3 -0.00025 -0.00003 -0.00076
Cl4 0.00033 -0.00127 -0.00068
Cl5 -0.00105 -0.00216 -0.00052
Cl6 0.00111 -0.00136 -0.00494
Cl7 -0.00084 0.00103 -0.00148
Cl8 0.00134 -0.00237 0.00101
Cl9 0.00077 -0.00122 0.00230
Cl10 -0.00067 -0.00047 -0.00086
Cl11 0.00083 -0.00080 -0.00394
Cl12 -0.01934 -0.02117 0.04671
Cl13 -0.00048 0.00058 -0.00220
Cl14 0.00072 -0.00197 -0.00224
Cl15 0.00062 0.00046 -0.00056
Cl16 0.00044 0.00038 -0.00363
Cl17 -0.00011 0.00151 -0.00386
Cl18 0.00078 -0.00134 -0.00420
Cl19 0.04596 0.02203 0.05473
Cl20 0.00494 0.00159 0.00480
Cl21 -0.00014 0.00168 -0.00242
Cl22 0.00015 0.00003 -0.00194
Cl23 0.00046 -0.00089 -0.00269
Cl24 0.00022 0.00146 0.00152
Cl25 0.00064 -0.00271 0.00162
Cl26 -0.00050 0.00120 -0.00111
Cl27 -0.00164 0.00209 -0.00185
Cl28 -0.00016 0.00026 -0.00296
Cl29 0.00054 0.00083 -0.00385
Cl30 0.00095 0.00252 0.00292
Cl31 0.00350 0.01209 0.00260
Cl32 -0.00011 0.00062 -0.00242
Cl33 0.00009 0.00097 -0.00215
Zn1 -0.00287 0.00286 -0.00592
Zn2 -0.00807 0.00435 -0.00467
Zn3 -0.02235 -0.01780 -0.11272
Dy1 0.00067 0.00206 0.00470
Dy2 -0.00635 0.01042 0.01083
Dy3 -0.00165 -0.00388 0.00843
Bi1 -0.00080 0.00161 -0.00261
Bi2 0.00154 -0.00050 0.00429
Bi3 -0.00130 0.00275 0.00905
Bi4 0.00122 -0.00442 0.00813
Bi5 0.00128 -0.01175 0.00488
Bi6 -0.00018 0.00313 0.00924

Zn3 moved by -0.00147 -0.00360 -0.01449; energy -144221.318966
Cl1 0.00046 -0.00084 0.00028
Cl2 0.00012 0.00206 -0.00051
Cl3 -0.00025 -0.00091 -0.00050
Cl4 0.00020 -0.00109 0.00098
Cl5 -0.00125 0.00099 0.00243
Cl6 0.00038 0.00062 0.00135
Cl7 -0.00064 0.00177 0.00149
Cl8 -0.00105 0.00412 0.00092
Cl9 -0.00114 0.00199 -0.00339
Cl10 0.00024 0.00006 0.00122
Cl11 0.00053 -0.00025 0.00161
Cl12 0.02196 0.02092 -0.04744
Cl13 -0.00097 -0.00287 0.00229
Cl14 0.00063 -0.00285 -0.00030
Cl15 0.00007 0.00017 0.00089
Cl16 -0.00004 -0.00201 0.00421
Cl17 0.00030 -0.00005 0.00169
Cl18 0.00042 -0.00080 0.00200
Cl19 -0.04165 -0.01893 -0.04776
Cl20 -0.00415 -0.00467 -0.00572
Cl21 -0.00002 -0.00132 0.00019
Cl22 -0.00042 -0.00066 0.00122
Cl23 -0.00082 0.00094 0.00032
Cl24 -0.00169 -0.00075 -0.00061
Cl25 0.00035 0.00423 -0.00156
Cl26 -0.00059 0.00106 0.00035
Cl27 0.00115 -0.00097 0.00197
Cl28 -0.00039 0.00035 0.00145
Cl29 0.00001 0.00013 0.00343
Cl30 0.00004 0.00150 -0.00303
Cl31 -0.00518 -0.01340 0.00038
Cl32 -0.00050 0.00194 0.00319
Cl33 -0.00004 0.00024 0.00214
Zn1 0.00267 -0.00487 0.00404
Zn2 0.00752 -0.00296 0.00387
Zn3 0.01552 0.01763 0.10727
Dy1 0.00070 0.00101 -0.00430
Dy2 0.00556 -0.00793 -0.01225
Dy3 -0.00089 0.00028 -0.00601
Bi1 0.00328 -0.00540 0.00186
Bi2 -0.00011 0.00210 0.00043
Bi3 -0.00096 0.00180 -0.00489
Bi4 0.00031 -0.00279 -0.00327
Bi5 -0.00095 0.01310 -0.00927
Bi6 0.00128 -0.00268 -0.00264

Dy1 moved by 0.01500 0.00000 0.00000; energy -144221.318932
Cl1 0.00063 0.00035 -0.00003
Cl2 0.00090 -0.00004 -0.00082
Cl3 -0.00021 -0.00039 -0.00064
Cl4 0.04950 -0.01185 0.00047
Cl5 0.00788 0.00038 0.00088
Cl6 0.00221 0.00060 -0.00325
Cl7 0.02494 -0.00657 0.01666
Cl8 0.00079 0.00068 0.00217
Cl9 -0.00009 0.00035 -0.00020
Cl10 -0.00011 -0.00039 0.00015
Cl11 0.00953 0.00355 -0.00438
Cl12 0.00047 -0.00070 0.00060
Cl13 -0.00024 -0.00107 -0.00042
Cl14 0.00046 -0.00154 -0.00034
Cl15 0.00202 0.00442 0.00003
Cl16 0.00129 0.00049 0.00121
Cl17 0.00229 0.00173 0.00049
Cl18 0.00940 0.00554 0.00349
Cl19 0.00059 0.00080 0.00166
Cl20 0.00000 -0.00141 -0.00063
Cl21 -0.00028 0.00076 -0.00075
Cl22 0.00020 0.00299 -0.00269
Cl23 0.00050 -0.00092 -0.00056
Cl24 -0.00033 0.00111 -0.00036
Cl25 0.00056 0.00082 -0.00002
Cl26 0.02413 0.02418 -0.00042
Cl27 0.00088 0.00196 -0.00101
Cl28 0.00640 0.00021 -0.00361
Cl29 0.00036 0.00164 0.00119
Cl30 0.00030 0.00217 -0.00022
Cl31 -0.00086 -0.00083 0.00135
Cl32 0.00033 0.00133 -0.00039
Cl33 0.01671 -0.00009 -0.00658
Zn1 -0.00005 -0.00092 -0.00080
Zn2 -0.00053 0.00062 -0.00021
Zn3 -0.00055 0.00116 -0.00151
Dy1 -0.11421 0.01819 -0.00628
Dy2 -0.00408 -0.00332 -0.00017
Dy3 -0.00797 -0.00028 -0.00428
Bi1 -0.00517 0.00033 0.00277
Bi2 0.00082 -0.00036 0.00281
Bi3 -0.01195 -0.01745 0.00444
Bi4 -0.01388 -0.02347 -0.00027
Bi5 0.00022 -0.00130 -0.00238
Bi6 -0.00378 -0.00346 0.00285

Dy1 moved by -0.01500 0.00000 0.00000; energy -144221.318919
Cl1 -0.00051 -0.00169 -0.00028
Cl2 -0.00069 0.00019 0.00038
Cl3 -0.00029 -0.00056 -0.00062
Cl4 -0.04559 0.00802 -0.00007
Cl5 -0.01008 -0.00152 0.00079
Cl6 -0.00070 -0.00133 -0.00039
Cl7 -0.02767 0.01042 -0.01781
Cl8 -0.00051 0.00109 -0.00026
Cl9 -0.00028 0.00043 -0.00090
Cl10 -0.00032 -0.00004 0.00021
Cl11 -0.00810 -0.00477 0.00217
Cl12 0.00043 -0.00071 0.00055
Cl13 -0.00120 -0.00124 0.00052
Cl14 0.00089 -0.00327 -0.00219
Cl15 -0.00132 -0.00382 0.00030
Cl16 -0.00087 -0.00209 -0.00064
Cl17 -0.00211 -0.00027 -0.00269
Cl18 -0.00811 -0.00776 -0.00572
Cl19 0.00045 0.00082 0.00129
Cl20 0.00006 -0.00131 -0.00030
Cl21 0.00012 -0.00040 -0.00149
Cl22 -0.00045 -0.00353 0.00192
Cl23 -0.00086 0.00098 -0.00181
Cl24 -0.00114 -0.00039 0.00127
Cl25 0.00043 0.00070 0.00010
Cl26 -0.02519 -0.02116 -0.00032
Cl27 -0.00137 -0.00087 0.00115
Cl28 -0.00685 0.00041 0.00227
Cl29 0.00019 -0.00067 -0.00158
Cl30 0.00069 0.00186 0.00010
Cl31 -0.00086 -0.00092 0.00148
Cl32 -0.00098 0.00125 0.00118
Cl33 -0.01742 0.00187 0.00733
Zn1 -0.00012 -0.00112 -0.00109
Zn2 0.00003 0.00076 -0.00066
Zn3 -0.00051 0.00139 -0.00153
Dy1 0.11400 -0.01562 0.00693
Dy2 0.00321 0.00579 -0.00124
Dy3 0.00547 -0.00336 0.00671
Bi1 0.00769 -0.00413 -0.00353
Bi2 0.00061 0.00198 0.00192
Bi3 0.00942 0.02168 -0.00021
Bi4 0.01550 0.01626 0.00513
Bi5 0.00006 0.00267 -0.00206
Bi6 0.00483 0.00397 0.00370

Dy1 moved by 0.00338 0.01462 0.00000; energy -144221.318590
Cl1 0.00136 -0.00153 0.00118
Cl2 -0.00036 0.00311 -0.00074
Cl3 -0.00018 -0.00081 -0.00063
Cl4 -0.00738 0.00320 0.00006
Cl5 0.00212 0.00967 0.00052
Cl6 0.00157 -0.00109 0.00149
Cl7 -0.01078 0.01323 -0.00652
Cl8 -0.00005 0.00301 0.00143
Cl9 0.00012 0.00039 0.00044
Cl10 0.00107 -0.00309 0.00184
Cl11 0.01400 0.01309 -0.00373
Cl12 0.00047 -0.00064 0.00044
Cl13 0.00093 -0.00401 -0.00149
Cl14 0.00097 -0.00393 -0.00228
Cl15 0.00358 -0.00880 -0.00005
Cl16 0.00128 -0.00403 -0.00243
Cl17 0.00120 -0.00060 -0.00523
Cl18 0.01598 0.02736 0.01110
Cl19 0.00078 -0.00007 0.00062
Cl20 -0.00002 -0.00139 -0.00060
Cl21 0.00030 -0.00093 -0.00221
Cl22 0.00258 -0.01134 -0.00107
Cl23 -0.00075 0.00348 -0.00126
Cl24 -0.00106 -0.00121 0.00068
Cl25 0.00043 0.00075 0.00033
Cl26 0.03776 0.04571 -0.00030
Cl27 0.00211 -0.00210 0.00340
Cl28 0.00103 0.00866 -0.00274
Cl29 0.00121 -0.00400 0.00119
Cl30 0.00062 0.00167 0.00068
Cl31 -0.00076 -0.00115 0.00150
Cl32 -0.00041 0.00332 0.00022
Cl33 -0.00369 0.00618 0.00058
Zn1 -0.00027 -0.00060 -0.00173
Zn2 -0.00031 0.00060 -0.00040
Zn3 -0.00039 0.00145 -0.00106
Dy1 -0.00893 -0.16280 -0.00183
Dy2 -0.00659 -0.00757 0.01294
Dy3 -0.00121 -0.00382 0.00978
Bi1 0.00094 -0.00373 -0.00690
Bi2 -0.00036 0.00650 0.00337
Bi3 -0.01804 0.03805 -0.00229
Bi4 -0.02292 0.03806 0.00725
Bi5 -0.00237 0.00956 -0.00386
Bi6 -0.00559 -0.00779 -0.01169

Dy1 moved by -0.00338 -0.01462 0.00000; energy -144221.318546
Cl1 -0.00125 0.00019 -0.00150
Cl2 0.00057 -0.00300 0.00032
Cl3 -0.00032 -0.00013 -0.00063
Cl4 0.00773 -0.00547 0.00025
Cl5 -0.00442 -0.01083 0.00122
Cl6 -0.00009 0.00033 -0.00511
Cl7 0.00909 -0.01039 0.00644
Cl8 0.00033 -0.00125 0.00047
Cl9 -0.00051 0.00040 -0.00155
Cl10 -0.00151 0.00268 -0.00149
Cl11 -0.01309 -0.01541 0.00241
Cl12 0.00044 -0.00077 0.00072
Cl13 -0.00238 0.00171 0.00159
Cl14 0.00037 -0.00087 -0.00025
Cl15 -0.00285 0.00947 0.00037
Cl16 -0.00089 0.00242 0.00300
Cl17 -0.00098 0.00208 0.00302
Cl18 -0.01540 -0.03154 -0.01488
Cl19 0.00025 0.00170 0.00233
Cl20 0.00007 -0.00132 -0.00033
Cl21 -0.00047 0.00130 -0.00001
Cl22 -0.00284 0.01066 0.00035
Cl23 0.00039 -0.00345 -0.00112
Cl24 -0.00042 0.00194 0.00023
Cl25 0.00056 0.00077 -0.00025
Cl26 -0.03664 -0.03972 -0.00037
Cl27 -0.00257 0.00322 -0.00325
Cl28 -0.00156 -0.00801 0.00138
Cl29 -0.00066 0.00495 -0.00159
Cl30 0.00037 0.00237 -0.00080
Cl31 -0.00096 -0.00060 0.00133
Cl32 -0.00024 -0.00076 0.00058
Cl33 0.00364 -0.00489 -0.00051
Zn1 0.00011 -0.00145 -0.00016
Zn2 -0.00019 0.00078 -0.00047
Zn3 -0.00068 0.00109 -0.00199
Dy1 0.00968 0.16503 0.00263
Dy2 0.00580 0.01012 -0.01447
Dy3 -0.00129 0.00014 -0.00741
Bi1 0.00160 -0.00011 0.00622
Bi2 0.00178 -0.00491 0.00135
Bi3 0.01600 -0.03364 0.00649
Bi4 0.02401 -0.04494 -0.00235
Bi5 0.00265 -0.00819 -0.00060
Bi6 0.00673 0.00833 0.01836

Dy1 moved by 0.00147 0.00360 0.01449; energy -144221.319031
Cl1 0.00097 0.00317 -0.00080
Cl2 -0.00026 0.00142 -0.00176
Cl3 0.00059 -0.00032 -0.00325
Cl4 -0.00078 0.00008 0.00586
Cl5 -0.00751 -0.00121 0.00245
Cl6 0.00035 0.00171 0.00390
Cl7 0.01837 -0.00306 0.02815
Cl8 0.00001 0.00152 -0.00252
Cl9 -0.00127 0.00173 -0.00517
Cl10 -0.00193 0.00055 -0.00154
Cl11 -0.00433 -0.00381 0.01277
Cl12 0.00136 -0.00033 -0.00179
Cl13 -0.00057 -0.00464 -0.00087
Cl14 0.00137 -0.00529 -0.00251
Cl15 0.00003 -0.00104 0.00090
Cl16 0.00173 -0.00382 0.00179
Cl17 0.00097 -0.00278 0.00340
Cl18 0.01351 0.02223 0.02550
Cl19 0.00103 -0.00090 -0.00160
Cl20 -0.00089 -0.00207 -0.00283
Cl21 -0.00043 -0.00125 -0.00255
Cl22 -0.00120 -0.00298 0.00252
Cl23 -0.00045 0.00135 -0.00262
Cl24 -0.00132 0.00254 0.00078
Cl25 0.00158 0.00207 -0.00247
Cl26 0.00943 0.01207 0.00510
Cl27 0.00023 0.00110 0.00375
Cl28 0.00462 0.00436 -0.00701
Cl29 0.00119 -0.00024 0.00493
Cl30 0.00043 0.00404 -0.00192
Cl31 -0.00102 -0.00048 0.00012
Cl32 0.00066 0.00202 -0.00474
Cl33 -0.01163 0.00155 0.01796
Zn1 -0.00060 -0.00325 0.00359
Zn2 -0.00129 0.00054 0.00481
Zn3 -0.00014 0.00097 0.00314
Dy1 -0.01227 -0.03857 -0.09330
Dy2 -0.00301 0.01216 0.01347
Dy3 -0.00591 0.00748 0.01283
Bi1 0.00745 -0.01181 0.01104
Bi2 0.00103 0.00235 0.00591
Bi3 -0.00394 0.00654 -0.01996
Bi4 -0.00673 0.00711 -0.02217
Bi5 -0.00054 0.00257 -0.00484
Bi6 0.00109 -0.01537 0.01152

Dy1 moved by -0.00147 -0.00360 -0.01449; energy -144221.319007
Cl1 -0.00084 -0.00448 0.00050
Cl2 0.00047 -0.00130 0.00133
Cl3 -0.00110 -0.00062 0.00202
Cl4 0.00117 -0.00243 -0.00549
Cl5 0.00562 0.00016 -0.00152
Cl6 0.00113 -0.00245 -0.00746
Cl7 -0.02048 0.00643 -0.02841
Cl8 0.00027 0.00023 0.00443
Cl9 0.00090 -0.00096 0.00408
Cl10 0.00149 -0.00097 0.00191
Cl11 0.00566 0.00244 -0.01485
Cl12 -0.00045 -0.00108 0.00295
Cl13 -0.00087 0.00237 0.00096
Cl14 -0.00002 0.00047 -0.00001
Cl15 0.00068 0.00167 -0.00058
Cl16 -0.00134 0.00223 -0.00126
Cl17 -0.00077 0.00422 -0.00553
Cl18 -0.01282 -0.02619 -0.02881
Cl19 0.00000 0.00254 0.00454
Cl20 0.00094 -0.00064 0.00190
Cl21 0.00026 0.00160 0.00032
Cl22 0.00094 0.00235 -0.00321
Cl23 0.00009 -0.00129 0.00024
Cl24 -0.00016 -0.00185 0.00012
Cl25 -0.00059 -0.00055 0.00254
Cl26 -0.01047 -0.00955 -0.00595
Cl27 -0.00072 0.00001 -0.00365
Cl28 -0.00482 -0.00357 0.00626
Cl29 -0.00063 0.00120 -0.00540
Cl30 0.00057 -0.00004 0.00179
Cl31 -0.00071 -0.00127 0.00272
Cl32 -0.00130 0.00057 0.00553
Cl33 0.01097 0.00014 -0.01730
Zn1 0.00044 0.00122 -0.00549
Zn2 0.00079 0.00084 -0.00568
Zn3 -0.00092 0.00158 -0.00619
Dy1 0.01481 0.04216 0.09446
Dy2 0.00221 -0.00981 -0.01507
Dy3 0.00332 -0.01100 -0.01037
Bi1 -0.00499 0.00810 -0.01183
Bi2 0.00040 -0.00073 -0.00123
Bi3 0.00171 -0.00180 0.02419
Bi4 0.00836 -0.01441 0.02695
Bi5 0.00083 -0.00121 0.00049
Bi6 -0.00002 0.01566 -0.00495

Dy2 moved by 0.01500 0.00000 0.00000; energy -144221.318945
Cl1 0.00012 -0.00083 -0.00005
Cl2 0.03742 -0.00341 0.00403
Cl3 -0.00033 -0.00053 -0.00048
Cl4 0.00143 -0.00150 -0.00009
Cl5 0.00699 0.00804 0.00586
Cl6 0.00074 -0.00033 -0.00170
Cl7 0.00026 0.00246 0.00065
Cl8 0.00873 0.00449 -0.00823
Cl9 0.00063 0.00144 -0.00069
Cl10 -0.00004 -0.00044 0.00040
Cl11 0.00165 -0.00113 0.00043
Cl12 -0.00033 -0.00065 0.00267
Cl13 0.02524 0.02258 0.00413
Cl14 0.00065 -0.00244 -0.00116
Cl15 0.00088 0.00078 -0.00091
Cl16 0.03310 -0.01046 0.01893
Cl17 0.00019 0.00080 -0.00086
Cl18 0.01287 0.00123 -0.00821
Cl19 0.01815 -0.00422 -0.00733
Cl20 0.00031 -0.00194 -0.00089
Cl21 -0.00010 0.00010 -0.00101
Cl22 -0.00041 0.00018 -0.00045
Cl23 -0.00027 0.00020 -0.00099
Cl24 0.00149 0.00445 0.00104
Cl25 0.00049 0.00113 -0.00015
Cl26 0.00000 0.00136 -0.00078
Cl27 0.00069 0.00028 0.00204
Cl28 -0.00019 0.00034 -0.00058
Cl29 0.00211 0.00142 -0.00087
Cl30 -0.00002 0.00480 -0.00163
Cl31 -0.00023 0.00111 0.00184
Cl32 -0.00039 0.00140 0.00042
Cl33 -0.00003 0.00074 0.00039
Zn1 0.00075 -0.00216 -0.00043
Zn2 0.00126 0.00036 -0.00048
Zn3 -0.00711 -0.00069 -0.00653
Dy1 -0.00294 -0.00398 -0.00079
Dy2 -0.11100 0.00938 -0.00491
Dy3 -0.00113 -0.00190 0.00062
Bi1 -0.01170 -0.01952 0.00213
Bi2 0.00075 0.00110 0.00215
Bi3 -0.00789 0.00436 0.00639
Bi4 0.00052 -0.00488 0.00147
Bi5 -0.01340 -0.01371 -0.00760
Bi6 0.00009 0.00020 0.00225

Dy2 moved by -0.01500 0.00000 0.00000; energy -144221.318953
Cl1 -0.00001 -0.00050 -0.00027
Cl2 -0.04001 0.00456 -0.00494
Cl3 -0.00016 -0.00041 -0.00078
Cl4 -0.00089 -0.00086 0.00039
Cl5 -0.00941 -0.00914 -0.00399
Cl6 0.00075 -0.00042 -0.00190
Cl7 -0.00176 0.00034 -0.00065
Cl8 -0.00855 -0.00254 0.01010
Cl9 -0.00103 -0.00066 -0.00042
Cl10 -0.00039 0.00002 -0.00004
Cl11 -0.00029 0.00007 -0.00276
Cl12 0.00124 -0.00076 -0.00151
Cl13 -0.02673 -0.02569 -0.00414
Cl14 0.00070 -0.00238 -0.00138
Cl15 -0.00018 -0.00016 0.00125
Cl16 -0.03126 0.00763 -0.01720
Cl17 0.00000 0.00066 -0.00131
Cl18 -0.01174 -0.00342 0.00635
Cl19 -0.01668 0.00535 0.00956
Cl20 -0.00025 -0.00077 -0.00004
Cl21 -0.00006 0.00025 -0.00121
Cl22 0.00015 -0.00080 -0.00027
Cl23 -0.00009 -0.00015 -0.00138
Cl24 -0.00297 -0.00371 -0.00012
Cl25 0.00049 0.00039 0.00024
Cl26 -0.00111 0.00092 0.00003
Cl27 -0.00119 0.00082 -0.00194
Cl28 -0.00035 0.00027 -0.00093
Cl29 -0.00155 -0.00045 0.00044
Cl30 0.00101 -0.00083 0.00154
Cl31 -0.00149 -0.00286 0.00100
Cl32 -0.00025 0.00117 0.00036
Cl33 0.00008 0.00048 -0.00040
Zn1 -0.00092 0.00012 -0.00148
Zn2 -0.00177 0.00102 -0.00039
Zn3 0.00606 0.00325 0.00349
Dy1 0.00435 0.00706 0.00114
Dy2 0.11107 -0.00580 0.00334
Dy3 -0.00139 -0.00171 0.00179
Bi1 0.01459 0.01595 -0.00291
Bi2 0.00069 0.00051 0.00257
Bi3 0.00562 0.00019 -0.00218
Bi4 0.00103 -0.00234 0.00340
Bi5 0.01365 0.01506 0.00319
Bi6 0.00101 0.00027 0.00436

Dy2 moved by 0.00338 0.01462 0.00000; energy -144221.318429
Cl1 0.00015 -0.00106 0.00005
Cl2 -0.00249 0.00418 -0.00121
Cl3 -0.00091 -0.00061 0.00087
Cl4 -0.00042 0.00266 -0.00035
Cl5 0.01722 0.03980 0.02051
Cl6 0.00107 0.00006 -0.00059
Cl7 0.00057 -0.00136 -0.00427
Cl8 0.01264 0.02140 -0.02364
Cl9 0.00142 -0.00433 0.00367
Cl10 -0.00011 -0.00084 0.00041
Cl11 0.00058 0.00084 -0.00038
Cl12 0.00094 -0.00069 -0.00144
Cl13 0.03650 0.04094 0.00791
Cl14 0.00067 -0.00221 -0.00126
Cl15 0.00008 -0.00148 0.00070
Cl16 -0.01104 0.00836 -0.00694
Cl17 0.00023 0.00050 -0.00127
Cl18 0.00502 0.01098 -0.00371
Cl19 -0.00391 0.00846 0.00433
Cl20 -0.00057 -0.00211 -0.00257
Cl21 -0.00014 0.00060 -0.00101
Cl22 0.00036 -0.00149 0.00028
Cl23 -0.00019 0.00017 -0.00139
Cl24 0.00230 -0.01135 -0.00161
Cl25 0.00032 -0.00040 -0.00008
Cl26 0.00102 -0.00163 -0.00193
Cl27 0.00470 -0.00797 0.00329
Cl28 -0.00039 0.00049 -0.00142
Cl29 0.00184 -0.00182 0.00352
Cl30 0.00087 -0.00515 -0.00066
Cl31 0.00028 -0.00393 0.00033
Cl32 -0.00027 0.00124 -0.00059
Cl33 0.00016 -0.00054 -0.00090
Zn1 -0.00030 0.00521 -0.00112
Zn2 -0.00014 0.00257 0.00166
Zn3 0.00023 0.00301 0.00586
Dy1 -0.00460 -0.00759 0.01350
Dy2 -0.01773 -0.18209 0.00309
Dy3 -0.00113 -0.00244 0.00232
Bi1 -0.02401 0.04027 -0.00631
Bi2 0.00132 0.00139 0.00040
Bi3 -0.00159 0.00051 -0.00616
Bi4 -0.00134 0.00497 0.00191
Bi5 -0.01967 0.04210 -0.00674
Bi6 0.00048 0.00038 0.00294

Dy2 moved by -0.00338 -0.01462 0.00000; energy -144221.318395
Cl1 -0.00004 -0.00027 -0.00037
Cl2 0.00289 -0.00407 0.00079
Cl3 0.00041 -0.00034 -0.00211
Cl4 0.00095 -0.00499 0.00063
Cl5 -0.01879 -0.03822 -0.01677
Cl6 0.00042 -0.00080 -0.00300
Cl7 -0.00203 0.00416 0.00425
Cl8 -0.01201 -0.01835 0.02402
Cl9 -0.00180 0.00511 -0.00476
Cl10 -0.00032 0.00041 -0.00004
Cl11 0.00079 -0.00189 -0.00192
Cl12 -0.00003 -0.00072 0.00258
Cl13 -0.04029 -0.04708 -0.00843
Cl14 0.00068 -0.00261 -0.00128
Cl15 0.00063 0.00208 -0.00038
Cl16 0.01162 -0.01001 0.00759
Cl17 -0.00004 0.00096 -0.00091
Cl18 -0.00383 -0.01308 0.00168
Cl19 0.00511 -0.00696 -0.00161
Cl20 0.00063 -0.00062 0.00165
Cl21 -0.00003 -0.00024 -0.00122
Cl22 -0.00062 0.00084 -0.00100
Cl23 -0.00017 -0.00012 -0.00099
Cl24 -0.00381 0.01200 0.00252
Cl25 0.00067 0.00192 0.00016
Cl26 -0.00211 0.00390 0.00116
Cl27 -0.00518 0.00909 -0.00319
Cl28 -0.00015 0.00012 -0.00011
Cl29 -0.00131 0.00277 -0.00396
Cl30 0.00013 0.00919 0.00054
Cl31 -0.00202 0.00217 0.00251
Cl32 -0.00037 0.00134 0.00137
Cl33 -0.00011 0.00175 0.00088
Zn1 0.00013 -0.00724 -0.00079
Zn2 -0.00037 -0.00119 -0.00251
Zn3 -0.00123 -0.00042 -0.00888
Dy1 0.00592 0.01053 -0.01303
Dy2 0.01765 0.18454 -0.00424
Dy3 -0.00139 -0.00118 0.00010
Bi1 0.02622 -0.04379 0.00545
Bi2 0.00012 0.00023 0.00431
Bi3 -0.00071 0.00411 0.01029
Bi4 0.00287 -0.01217 0.00300
Bi5 0.02028 -0.04097 0.00238
Bi6 0.00062 0.00009 0.00365

Dy2 moved by 0.00147 0.00360 0.01449; energy -144221.318805
Cl1 -0.00041 0.00047 -0.00115
Cl2 0.00416 0.00173 0.00528
Cl3 0.00075 -0.00007 -0.00326
Cl4 0.00003 0.00034 -0.00121
Cl5 0.01284 0.03205 0.03342
Cl6 0.00090 -0.00116 -0.00627
Cl7 0.00106 -0.00195 0.00090
Cl8 -0.00978 -0.00542 0.02827
Cl9 0.00037 0.00072 0.00298
Cl10 -0.00130 0.00058 -0.00209
Cl11 -0.00020 0.00020 -0.00620
Cl12 0.00153 -0.00082 -0.00316
Cl13 0.01399 0.01246 0.01043
Cl14 0.00085 -0.00292 -0.00237
Cl15 -0.00054 0.00242 0.00052
Cl16 0.02081 -0.00641 0.02321
Cl17 0.00020 0.00112 -0.00311
Cl18 -0.01333 -0.00380 0.01550
Cl19 -0.01143 0.00474 0.01643
Cl20 -0.00155 -0.00442 -0.00456
Cl21 -0.00053 0.00038 -0.00264
Cl22 0.00045 0.00208 -0.00118
Cl23 0.00027 -0.00071 -0.00250
Cl24 -0.00169 0.00372 0.00148
Cl25 0.00079 -0.00006 -0.00129
Cl26 -0.00029 -0.00177 -0.00070
Cl27 0.00261 -0.00147 0.00614
Cl28 -0.00013 0.00007 -0.00379
Cl29 0.00003 0.00131 0.00593
Cl30 -0.00051 0.00059 0.00187
Cl31 -0.00046 -0.00444 0.00050
Cl32 -0.00006 0.00055 -0.00409
Cl33 0.00054 -0.00052 -0.00190
Zn1 -0.00160 0.00047 -0.00017
Zn2 -0.00025 0.00404 0.00640
Zn3 0.00126 0.00726 0.00999
Dy1 -0.00027 0.01257 0.01437
Dy2 -0.01393 -0.03937 -0.12330
Dy3 -0.00135 -0.00182 0.00734
Bi1 0.00139 -0.00662 -0.02478
Bi2 0.00077 -0.00043 0.00741
Bi3 0.00370 -0.00885 0.01205
Bi4 0.00008 -0.00188 0.00133
Bi5 -0.01040 0.00373 -0.02444
Bi6 0.00064 0.00133 0.01239

Dy2 moved by -0.00147 -0.00360 -0.01449; energy -144221.318825
Cl1 0.00052 -0.00179 0.00083
Cl2 -0.00385 -0.00154 -0.00571
Cl3 -0.00124 -0.00087 0.00200
Cl4 0.00051 -0.00266 0.00150
Cl5 -0.01467 -0.03127 -0.03064
Cl6 0.00059 0.00042 0.00265
Cl7 -0.00253 0.00473 -0.00087
Cl8 0.01025 0.00801 -0.02695
Cl9 -0.00076 0.00009 -0.00411
Cl10 0.00086 -0.00100 0.00244
Cl11 0.00155 -0.00124 0.00386
Cl12 -0.00062 -0.00058 0.00431
Cl13 -0.01568 -0.01535 -0.01029
Cl14 0.00049 -0.00190 -0.00018
Cl15 0.00123 -0.00178 -0.00019
Cl16 -0.01997 0.00438 -0.02261
Cl17 0.00000 0.00034 0.00094
Cl18 0.01367 0.00145 -0.01622
Cl19 0.01335 -0.00385 -0.01448
Cl20 0.00164 0.00177 0.00368
Cl21 0.00036 -0.00002 0.00041
Cl22 -0.00071 -0.00268 0.00046
Cl23 -0.00063 0.00076 0.00013
Cl24 0.00021 -0.00302 -0.00056
Cl25 0.00021 0.00160 0.00135
Cl26 -0.00081 0.00401 -0.00006
Cl27 -0.00308 0.00256 -0.00596
Cl28 -0.00041 0.00054 0.00226
Cl29 0.00051 -0.00035 -0.00631
Cl30 0.00149 0.00345 -0.00202
Cl31 -0.00128 0.00272 0.00232
Cl32 -0.00058 0.00203 0.00487
Cl33 -0.00048 0.00171 0.00189
Zn1 0.00144 -0.00254 -0.00168
Zn2 -0.00027 -0.00270 -0.00728
Zn3 -0.00227 -0.00480 -0.01308
Dy1 0.00160 -0.00941 -0.01383
Dy2 0.01219 0.04110 0.12090
Dy3 -0.00116 -0.00179 -0.00492
Bi1 0.00108 0.00261 0.02395
Bi2 0.00066 0.00204 -0.00268
Bi3 -0.00593 0.01328 -0.00783
Bi4 0.00145 -0.00531 0.00347
Bi5 0.01059 -0.00224 0.01996
Bi6 0.00046 -0.00088 -0.00575

Dy3 moved by 0.01500 0.00000 0.00000; energy -144221.318932
Cl1 0.00241 0.00266 -0.00061
Cl2 0.00011 -0.00003 -0.00026
Cl3 0.00014 0.00046 0.00073
Cl4 -0.00003 0.00017 0.00127
Cl5 -0.00112 -0.00059 0.00112
Cl6 0.00133 -0.00068 -0.00335
Cl7 -0.00033 0.00195 -0.00137
Cl8 0.00009 0.00080 0.00105
Cl9 -0.00018 0.00053 -0.00058
Cl10 -0.00102 0.00523 0.00106
Cl11 0.00218 0.00068 -0.00063
Cl12 0.00033 -0.00160 0.00180
Cl13 -0.00078 -0.00111 0.00001
Cl14 0.04480 -0.00877 -0.00276
Cl15 0.00097 0.00115 0.00054
Cl16 0.00024 -0.00073 0.00038
Cl17 0.00823 0.01173 -0.00466
Cl18 0.00049 -0.00082 -0.00103
Cl19 0.00043 0.00086 0.00193
Cl20 -0.00046 -0.00193 -0.00213
Cl21 0.00926 0.00325 0.00804
Cl22 0.00107 0.00034 -0.00102
Cl23 0.02236 0.01908 -0.00439
Cl24 -0.00075 0.00045 0.00043
Cl25 0.00171 0.00210 -0.00059
Cl26 0.00045 0.00051 0.00015
Cl27 -0.00015 0.00061 -0.00004
Cl28 0.02703 -0.00764 -0.01565
Cl29 0.00037 0.00035 -0.00020
Cl30 0.00048 0.00207 -0.00013
Cl31 -0.00103 -0.00096 0.00149
Cl32 0.01726 -0.00401 0.00922
Cl33 0.01234 0.00348 0.00755
Zn1 -0.00030 -0.00117 -0.00061
Zn2 -0.00737 0.00030 0.00423
Zn3 0.00140 0.00157 -0.00218
Dy1 -0.00604 0.00313 -0.00431
Dy2 -0.00029 0.00133 -0.00087
Dy3 -0.11166 0.00809 0.00229
Bi1 0.00115 -0.00191 -0.00023
Bi2 -0.00866 -0.01745 -0.00554
Bi3 -0.00140 0.00049 0.00259
Bi4 -0.00458 -0.01029 0.00106
Bi5 0.00017 0.00054 -0.00225
Bi6 -0.01069 -0.01423 0.00845

Dy3 moved by -0.01500 0.00000 0.00000; energy -144221.318960
Cl1 -0.00230 -0.00396 0.00029
Cl2 0.00010 0.00017 -0.00018
Cl3 -0.00064 -0.00142 -0.00201
Cl4 0.00056 -0.00253 -0.00098
Cl5 -0.00119 -0.00057 0.00078
Cl6 0.00015 -0.00007 -0.00023
Cl7 -0.00114 0.00084 0.00137
Cl8 0.00019 0.00097 0.00087
Cl9 -0.00020 0.00025 -0.00053
Cl10 0.00058 -0.00577 -0.00072
Cl11 -0.00081 -0.00171 -0.00169
Cl12 0.00059 0.00020 -0.00067
Cl13 -0.00067 -0.00118 0.00009
Cl14 -0.04705 0.00522 0.00059
Cl15 -0.00029 -0.00050 -0.00022
Cl16 0.00016 -0.00089 0.00016
Cl17 -0.00817 -0.01022 0.00244
Cl18 0.00071 -0.00131 -0.00117
Cl19 0.00061 0.00077 0.00100
Cl20 0.00051 -0.00078 0.00119
Cl21 -0.00957 -0.00274 -0.01022
Cl22 -0.00135 -0.00097 0.00032
Cl23 -0.02274 -0.01965 0.00213
Cl24 -0.00072 0.00025 0.00048
Cl25 -0.00073 -0.00058 0.00066
Cl26 -0.00154 0.00173 -0.00092
Cl27 -0.00034 0.00050 0.00015
Cl28 -0.02633 0.00719 0.01310
Cl29 0.00018 0.00062 -0.00023
Cl30 0.00051 0.00195 0.00000
Cl31 -0.00069 -0.00079 0.00134
Cl32 -0.01741 0.00603 -0.00771
Cl33 -0.01231 -0.00233 -0.00782
Zn1 0.00014 -0.00088 -0.00127
Zn2 0.00688 0.00109 -0.00510
Zn3 -0.00248 0.00098 -0.00085
Dy1 0.00740 -0.00006 0.00468
Dy2 -0.00055 0.00112 -0.00059
Dy3 0.11104 -0.01116 0.00007
Bi1 0.00134 -0.00188 -0.00050
Bi2 0.01036 0.01938 0.01043
Bi3 -0.00084 0.00406 0.00156
Bi4 0.00617 0.00310 0.00391
Bi5 0.00013 0.00083 -0.00214
Bi6 0.01175 0.01470 -0.00187

Dy3 moved by 0.00338 0.01462 0.00000; energy -144221.318496
Cl1 0.00203 -0.01186 0.00227
Cl2 0.00008 0.00026 -0.00024
Cl3 0.00120 -0.00207 -0.00276
Cl4 0.00016 -0.00315 -0.00057
Cl5 -0.00109 -0.00011 0.00059
Cl6 0.00390 -0.00565 -0.00742
Cl7 -0.00107 0.00538 -0.00045
Cl8 0.00020 0.00116 0.00072
Cl9 -0.00041 -0.00032 -0.00065
Cl10 0.00124 -0.00977 0.00235
Cl11 0.00241 -0.00280 -0.00426
Cl12 -0.00038 -0.00058 0.00267
Cl13 -0.00053 -0.00156 0.00032
Cl14 -0.00324 0.00289 -0.00060
Cl15 0.00261 -0.00156 0.00112
Cl16 0.00032 -0.00123 0.00039
Cl17 0.01872 0.04535 -0.01357
Cl18 0.00068 -0.00143 -0.00215
Cl19 0.00057 0.00085 0.00258
Cl20 0.00034 -0.00023 0.00146
Cl21 0.01399 0.02129 0.02449
Cl22 0.00037 -0.00402 0.00267
Cl23 0.03167 0.03462 -0.00783
Cl24 -0.00074 0.00027 0.00051
Cl25 -0.00062 -0.00108 0.00253
Cl26 -0.00118 0.00543 0.00041
Cl27 -0.00031 0.00032 0.00163
Cl28 -0.00987 0.00940 0.00497
Cl29 0.00081 -0.00135 0.00140
Cl30 0.00041 0.00176 0.00098
Cl31 -0.00080 -0.00118 0.00196
Cl32 -0.00486 0.00816 -0.00190
Cl33 0.00481 0.01287 0.00260
Zn1 0.00060 0.00105 -0.00312
Zn2 0.00104 -0.00017 -0.00842
Zn3 -0.00035 0.00164 -0.00382
Dy1 0.00066 -0.00041 0.00897
Dy2 -0.00048 0.00063 -0.00062
Dy3 -0.01691 -0.16996 0.00006
Bi1 0.00141 -0.00201 -0.00005
Bi2 -0.01790 0.03359 0.00575
Bi3 -0.00229 0.01227 0.00507
Bi4 -0.00870 -0.01731 -0.01984
Bi5 0.00022 0.00180 -0.00438
Bi6 -0.01872 0.03880 0.00415

Dy3 moved by -0.00338 -0.01462 0.00000; energy -144221.318557
Cl1 -0.00195 0.01049 -0.00258
Cl2 0.00013 -0.00012 -0.00019
Cl3 -0.00170 0.00113 0.00150
Cl4 0.00038 0.00077 0.00087
Cl5 -0.00121 -0.00105 0.00131
Cl6 -0.00241 0.00491 0.00386
Cl7 -0.00040 -0.00255 0.00043
Cl8 0.00008 0.00062 0.00121
Cl9 0.00003 0.00110 -0.00045
Cl10 -0.00168 0.00939 -0.00200
Cl11 -0.00107 0.00173 0.00195
Cl12 0.00129 -0.00084 -0.00153
Cl13 -0.00092 -0.00074 -0.00021
Cl14 0.00481 -0.00774 -0.00195
Cl15 -0.00192 0.00222 -0.00080
Cl16 0.00008 -0.00039 0.00016
Cl17 -0.01776 -0.04129 0.00949
Cl18 0.00052 -0.00072 -0.00005
Cl19 0.00047 0.00077 0.00036
Cl20 -0.00028 -0.00248 -0.00239
Cl21 -0.01380 -0.01966 -0.02511
Cl22 -0.00063 0.00339 -0.00336
Cl23 -0.03401 -0.03796 0.00603
Cl24 -0.00074 0.00043 0.00040
Cl25 0.00160 0.00259 -0.00247
Cl26 0.00008 -0.00314 -0.00115
Cl27 -0.00018 0.00079 -0.00151
Cl28 0.00951 -0.00883 -0.00659
Cl29 -0.00026 0.00231 -0.00181
Cl30 0.00059 0.00227 -0.00110
Cl31 -0.00093 -0.00057 0.00087
Cl32 0.00441 -0.00573 0.00288
Cl33 -0.00478 -0.01170 -0.00283
Zn1 -0.00077 -0.00309 0.00123
Zn2 -0.00149 0.00159 0.00752
Zn3 -0.00072 0.00092 0.00076
Dy1 0.00068 0.00352 -0.00851
Dy2 -0.00036 0.00181 -0.00085
Dy3 0.01463 0.16629 0.00225
Bi1 0.00108 -0.00179 -0.00069
Bi2 0.01916 -0.03192 -0.00098
Bi3 0.00003 -0.00771 -0.00095
Bi4 0.01017 0.00997 0.02457
Bi5 0.00008 -0.00041 -0.00004
Bi6 0.02016 -0.03858 0.00245

Dy3 moved by 0.00147 0.00360 0.01449; energy -144221.318763
Cl1 0.00319 -0.00965 0.00247
Cl2 0.00005 0.00015 -0.00113
Cl3 0.00023 -0.00210 0.00029
Cl4 0.00041 -0.00370 0.00012
Cl5 -0.00135 -0.00070 -0.00253
Cl6 -0.00017 -0.00009 0.00242
Cl7 -0.00063 0.00193 -0.00505
Cl8 0.00088 0.00042 -0.00093
Cl9 -0.00108 0.00091 -0.00405
Cl10 0.00215 -0.00433 0.00350
Cl11 0.00159 -0.00332 0.00307
Cl12 0.00218 0.00155 -0.00409
Cl13 -0.00129 -0.00063 -0.00125
Cl14 -0.00019 0.00069 0.00552
Cl15 0.00092 0.00412 0.00054
Cl16 -0.00003 -0.00096 -0.00172
Cl17 -0.00331 -0.01398 0.01985
Cl18 0.00060 -0.00245 -0.00313
Cl19 0.00050 0.00052 -0.00284
Cl20 -0.00094 -0.00136 -0.00297
Cl21 0.01858 0.02018 0.03906
Cl22 -0.00114 0.00110 0.00072
Cl23 0.00528 0.00821 0.00507
Cl24 -0.00056 -0.00023 -0.00057
Cl25 0.00162 0.00345 -0.00142
Cl26 -0.00065 0.00232 -0.00130
Cl27 -0.00067 0.00120 -0.00395
Cl28 -0.01887 0.00812 0.02376
Cl29 -0.00004 0.00159 -0.00344
Cl30 0.00055 0.00221 -0.00296
Cl31 -0.00118 0.00069 -0.00003
Cl32 0.01169 -0.00012 0.01743
Cl33 0.01615 0.01082 0.01606
Zn1 0.00034 -0.00193 0.00269
Zn2 -0.00085 -0.00519 0.00758
Zn3 -0.00087 -0.00092 0.00574
Dy1 -0.00487 0.01081 0.01185
Dy2 -0.00099 0.00231 0.00517
Dy3 -0.00948 -0.04466 -0.12926
Bi1 0.00130 -0.00178 0.00853
Bi2 -0.01712 0.02311 -0.00955
Bi3 -0.00083 0.00291 0.00049
Bi4 -0.00134 -0.02341 0.01438
Bi5 0.00065 -0.00067 0.00479
Bi6 -0.00040 0.01284 -0.01896

Dy3 moved by -0.00147 -0.00360 -0.01449; energy -144221.318748
Cl1 -0.00305 0.00827 -0.00278
Cl2 0.00016 -0.00002 0.00069
Cl3 -0.00074 0.00115 -0.00150
Cl4 0.00013 0.00136 0.00017
Cl5 -0.00096 -0.00047 0.00444
Cl6 0.00167 -0.00069 -0.00607
Cl7 -0.00084 0.00086 0.00503
Cl8 -0.00059 0.00135 0.00286
Cl9 0.00070 -0.00013 0.00295
Cl10 -0.00259 0.00391 -0.00313
Cl11 -0.00024 0.00228 -0.00544
Cl12 -0.00123 -0.00292 0.00517
Cl13 -0.00016 -0.00166 0.00135
Cl14 0.00165 -0.00545 -0.00803
Cl15 -0.00023 -0.00353 -0.00023
Cl16 0.00044 -0.00066 0.00225
Cl17 0.00356 0.01572 -0.02195
Cl18 0.00060 0.00033 0.00092
Cl19 0.00053 0.00111 0.00577
Cl20 0.00099 -0.00135 0.00204
Cl21 -0.01803 -0.01757 -0.03914
Cl22 0.00088 -0.00173 -0.00146
Cl23 -0.00556 -0.00817 -0.00731
Cl24 -0.00091 0.00094 0.00148
Cl25 -0.00065 -0.00193 0.00152
Cl26 -0.00045 -0.00008 0.00053
Cl27 0.00018 -0.00010 0.00410
Cl28 0.01922 -0.00810 -0.02571
Cl29 0.00060 -0.00064 0.00302
Cl30 0.00044 0.00181 0.00285
Cl31 -0.00054 -0.00243 0.00286
Cl32 -0.01176 0.00214 -0.01601
Cl33 -0.01720 -0.01015 -0.01821
Zn1 -0.00050 -0.00010 -0.00461
Zn2 0.00040 0.00649 -0.00845
Zn3 -0.00021 0.00345 -0.00875
Dy1 0.00631 -0.00784 -0.01152
Dy2 0.00015 0.00013 -0.00664
Dy3 0.00570 0.04000 0.13145
Bi1 0.00119 -0.00201 -0.00928
Bi2 0.01837 -0.02149 0.01410
Bi3 -0.00143 0.00163 0.00375
Bi4 0.00291 0.01645 -0.00956
Bi5 -0.00035 0.00205 -0.00921
Bi6 0.00141 -0.01222 0.02566

Bi1 moved by 0.01500 0.00000 0.00000; energy -144221.319199
Cl1 0.00008 -0.00058 -0.00019
Cl2 0.02990 0.02580 -0.00119
Cl3 -0.00064 -0.00050 -0.00049
Cl4 -0.00006 0.00090 -0.00133
Cl5 0.00633 0.00384 -0.00186
Cl6 0.00087 -0.00022 -0.00183
Cl7 0.00317 0.00072 0.00359
Cl8 0.02280 -0.00465 -0.01749
Cl9 0.01047 0.00643 0.00744
Cl10 -0.00050 -0.00023 -0.00017
Cl11 0.00050 -0.00004 -0.00160
Cl12 0.00035 -0.00032 0.00080
Cl13 0.00134 0.00095 0.00042
Cl14 0.00063 -0.00246 -0.00125
Cl15 0.00056 0.00073 -0.00006
Cl16 -0.00060 0.00479 0.00202
Cl17 0.00027 0.00067 -0.00088
Cl18 0.00258 0.00030 -0.00198
Cl19 -0.00024 0.00549 0.00094
Cl20 0.00006 -0.00075 -0.00005
Cl21 -0.00019 0.00010 -0.00126
Cl22 -0.00009 -0.00017 -0.00020
Cl23 -0.00020 0.00002 -0.00116
Cl24 0.02776 0.00441 0.00181
Cl25 0.00108 0.00229 0.00010
Cl26 0.00033 -0.00021 -0.00100
Cl27 0.00456 -0.00075 0.00140
Cl28 -0.00022 0.00029 -0.00111
Cl29 0.00143 0.00207 0.00143
Cl30 0.00802 0.00368 -0.00030
Cl31 -0.00040 0.00160 0.00107
Cl32 -0.00028 0.00141 0.00031
Cl33 0.00049 0.00044 0.00075
Zn1 -0.00495 -0.01025 -0.00142
Zn2 -0.00006 -0.00033 -0.00107
Zn3 -0.00151 -0.00166 -0.00281
Dy1 -0.00576 0.00268 0.00704
Dy2 -0.01361 -0.02152 0.00638
Dy3 -0.00135 -0.00162 0.00123
Bi1 -0.07870 0.00290 0.00226
Bi2 0.00136 0.00096 0.00246
Bi3 -0.00156 -0.00038 0.00122
Bi4 -0.00161 -0.00508 0.00131
Bi5 -0.01313 -0.02166 -0.00737
Bi6 0.00073 -0.00008 0.00409

Bi1 moved by -0.01500 0.00000 0.00000; energy -144221.319157
Cl1 0.00003 -0.00074 -0.00013
Cl2 -0.02989 -0.02657 0.00084
Cl3 0.00014 -0.00044 -0.00077
Cl4 0.00059 -0.00325 0.00163
Cl5 -0.00832 -0.00516 0.00401
Cl6 0.00061 -0.00053 -0.00179
Cl7 -0.00468 0.00208 -0.00356
Cl8 -0.02140 0.00531 0.01861
Cl9 -0.01092 -0.00563 -0.00884
Cl10 0.00006 -0.00020 0.00052
Cl11 0.00086 -0.00102 -0.00075
Cl12 0.00055 -0.00108 0.00036
Cl13 -0.00278 -0.00323 -0.00031
Cl14 0.00072 -0.00236 -0.00129
Cl15 0.00013 -0.00010 0.00039
Cl16 0.00100 -0.00650 -0.00151
Cl17 -0.00007 0.00079 -0.00130
Cl18 -0.00137 -0.00242 -0.00023
Cl19 0.00127 -0.00389 0.00203
Cl20 0.00000 -0.00196 -0.00088
Cl21 0.00003 0.00025 -0.00097
Cl22 -0.00017 -0.00045 -0.00053
Cl23 -0.00016 0.00003 -0.00122
Cl24 -0.03150 -0.00303 -0.00077
Cl25 -0.00009 -0.00075 -0.00005
Cl26 -0.00143 0.00246 0.00023
Cl27 -0.00510 0.00195 -0.00122
Cl28 -0.00032 0.00032 -0.00042
Cl29 -0.00089 -0.00114 -0.00188
Cl30 -0.00706 0.00049 0.00014
Cl31 -0.00134 -0.00335 0.00178
Cl32 -0.00036 0.00117 0.00046
Cl33 -0.00044 0.00077 -0.00077
Zn1 0.00483 0.00814 -0.00042
Zn2 -0.00044 0.00169 0.00022
Zn3 0.00044 0.00421 -0.00024
Dy1 0.00710 0.00039 -0.00658
Dy2 0.01268 0.02398 -0.00793
Dy3 -0.00116 -0.00199 0.00120
Bi1 0.08225 -0.00562 -0.00245
Bi2 0.00008 0.00066 0.00228
Bi3 -0.00070 0.00493 0.00300
Bi4 0.00316 -0.00213 0.00354
Bi5 0.01369 0.02338 0.00303
Bi6 0.00037 0.00054 0.00255

Bi1 moved by 0.00338 0.01462 0.00000; energy -144221.318736
Cl1 -0.00008 -0.00051 -0.00010
Cl2 0.03811 0.05250 -0.00159
Cl3 0.00026 -0.00029 -0.00155
Cl4 0.00045 -0.00318 0.00094
Cl5 -0.00196 0.00525 0.00517
Cl6 0.00084 -0.00053 -0.00144
Cl7 -0.00027 0.00700 0.00238
Cl8 -0.00941 0.01800 0.01074
Cl9 0.00572 0.01661 0.00664
Cl10 -0.00004 0.00017 0.00071
Cl11 0.00111 -0.00132 0.00004
Cl12 0.00054 -0.00168 0.00038
Cl13 0.00211 -0.01433 0.00025
Cl14 0.00069 -0.00238 -0.00133
Cl15 0.00203 -0.00114 -0.00124
Cl16 0.00198 -0.01191 0.00178
Cl17 -0.00022 0.00085 -0.00192
Cl18 0.00188 -0.00314 0.00439
Cl19 0.00123 -0.00558 -0.00119
Cl20 -0.00041 -0.00366 -0.00145
Cl21 -0.00011 0.00006 -0.00141
Cl22 -0.00012 -0.00184 -0.00102
Cl23 -0.00021 -0.00009 -0.00101
Cl24 -0.00096 0.00078 -0.00033
Cl25 -0.00022 -0.00025 0.00396
Cl26 -0.00081 0.00410 -0.00020
Cl27 0.00762 -0.00277 -0.00431
Cl28 -0.00027 0.00042 -0.00030
Cl29 0.00183 -0.00142 -0.00572
Cl30 0.01319 0.00953 0.00048
Cl31 0.00082 -0.00344 0.00311
Cl32 -0.00041 0.00093 0.00052
Cl33 -0.00008 0.00248 0.00029
Zn1 -0.00992 -0.01037 -0.01953
Zn2 0.00057 0.00450 -0.00046
Zn3 -0.00029 0.00732 0.00001
Dy1 0.00141 -0.00051 -0.00797
Dy2 -0.02052 0.04204 -0.01343
Dy3 -0.00129 -0.00187 0.00135
Bi1 -0.01202 -0.13796 -0.00037
Bi2 0.00032 0.00007 0.00359
Bi3 -0.00279 0.00989 0.00078
Bi4 -0.00135 -0.01079 0.01184
Bi5 -0.01941 0.03799 0.00718
Bi6 0.00046 0.00043 0.00134

Bi1 moved by -0.00338 -0.01462 0.00000; energy -144221.318763
Cl1 0.00019 -0.00081 -0.00022
Cl2 -0.04032 -0.05710 0.00165
Cl3 -0.00075 -0.00065 0.00028
Cl4 0.00010 0.00080 -0.00062
Cl5 -0.00031 -0.00653 -0.00318
Cl6 0.00065 -0.00022 -0.00217
Cl7 -0.00120 -0.00420 -0.00232
Cl8 0.01015 -0.01661 -0.00909
Cl9 -0.00608 -0.01568 -0.00778
Cl10 -0.00040 -0.00059 -0.00036
Cl11 0.00026 0.00026 -0.00238
Cl12 0.00037 0.00026 0.00078
Cl13 -0.00355 0.01200 -0.00014
Cl14 0.00066 -0.00244 -0.00121
Cl15 -0.00132 0.00177 0.00154
Cl16 -0.00158 0.01029 -0.00125
Cl17 0.00042 0.00061 -0.00026
Cl18 -0.00071 0.00100 -0.00663
Cl19 -0.00018 0.00718 0.00415
Cl20 0.00046 0.00095 0.00053
Cl21 -0.00006 0.00029 -0.00083
Cl22 -0.00014 0.00121 0.00030
Cl23 -0.00015 0.00014 -0.00136
Cl24 -0.00047 0.00007 0.00128
Cl25 0.00121 0.00178 -0.00385
Cl26 -0.00029 -0.00182 -0.00057
Cl27 -0.00798 0.00407 0.00454
Cl28 -0.00027 0.00019 -0.00122
Cl29 -0.00126 0.00238 0.00527
Cl30 -0.01183 -0.00434 -0.00105
Cl31 -0.00254 0.00170 -0.00026
Cl32 -0.00023 0.00165 0.00027
Cl33 0.00013 -0.00125 -0.00029
Zn1 0.00963 0.00812 0.01747
Zn2 -0.00108 -0.00312 -0.00042
Zn3 -0.00076 -0.00475 -0.00307
Dy1 -0.00004 0.00361 0.00832
Dy2 0.01994 -0.03977 0.01204
Dy3 -0.00122 -0.00174 0.00106
Bi1 0.01605 0.13800 -0.00034
Bi2 0.00112 0.00153 0.00116
Bi3 0.00052 -0.00531 0.00342
Bi4 0.00286 0.00349 -0.00691
Bi5 0.01939 -0.03643 -0.01156
Bi6 0.00064 0.00003 0.00527

Bi1 moved by 0.00147 0.00360 0.01449; energy -144221.319163
Cl1 -0.00037 0.00109 -0.00153
Cl2 0.00912 0.01087 0.00670
Cl3 0.00154 0.00009 -0.00669
Cl4 -0.00030 0.00162 -0.00132
Cl5 0.00407 0.00716 0.01114
Cl6 0.00124 -0.00101 -0.00564
Cl7 -0.00320 0.00090 -0.01059
Cl8 -0.01883 0.01305 0.02967
Cl9 0.01338 0.01944 0.03078
Cl10 -0.00195 0.00100 -0.00297
Cl11 0.00071 0.00014 -0.00476
Cl12 0.00066 -0.00025 -0.00002
Cl13 0.00208 -0.00482 0.00162
Cl14 0.00103 -0.00428 -0.00307
Cl15 0.00119 -0.00258 -0.00101
Cl16 0.00153 -0.00279 0.00305
Cl17 -0.00050 0.00109 -0.00668
Cl18 0.00114 0.00149 0.00142
Cl19 0.00052 -0.00165 0.00521
Cl20 -0.00028 -0.00129 -0.00109
Cl21 -0.00041 -0.00112 -0.00402
Cl22 0.00132 -0.00160 -0.00220
Cl23 0.00000 0.00043 -0.00257
Cl24 0.00052 0.00079 0.00544
Cl25 0.00226 0.00499 -0.00158
Cl26 -0.00010 0.00054 -0.00191
Cl27 0.00863 -0.00402 0.00570
Cl28 -0.00023 0.00113 -0.00418
Cl29 0.00039 -0.00125 0.00215
Cl30 -0.00019 0.00150 0.01398
Cl31 -0.00208 0.00398 0.00249
Cl32 -0.00012 0.00151 -0.00306
Cl33 -0.00044 0.00060 -0.00559
Zn1 -0.00388 -0.02839 0.00202
Zn2 -0.00080 -0.00137 0.00235
Zn3 -0.00210 -0.00043 -0.00249
Dy1 0.00368 -0.00619 0.01142
Dy2 -0.00359 0.00403 -0.02665
Dy3 -0.00114 -0.00154 0.01008
Bi1 -0.00339 -0.03601 -0.07487
Bi2 0.00005 0.00094 0.01298
Bi3 -0.00259 0.00288 0.00576
Bi4 -0.00035 0.00464 0.01739
Bi5 -0.00915 0.01636 -0.01945
Bi6 0.00087 -0.00168 0.01259

Bi1 moved by -0.00147 -0.00360 -0.01449; energy -144221.319170
Cl1 0.00048 -0.00242 0.00121
Cl2 -0.00880 -0.01070 -0.00701
Cl3 -0.00204 -0.00103 0.00546
Cl4 0.00083 -0.00397 0.00164
Cl5 -0.00608 -0.00852 -0.00882
Cl6 0.00025 0.00026 0.00205
Cl7 0.00168 0.00193 0.01052
Cl8 0.01988 -0.01194 -0.02801
Cl9 -0.01498 -0.01887 -0.03501
Cl10 0.00151 -0.00143 0.00332
Cl11 0.00064 -0.00119 0.00242
Cl12 0.00026 -0.00116 0.00116
Cl13 -0.00349 0.00247 -0.00151
Cl14 0.00031 -0.00054 0.00053
Cl15 -0.00048 0.00317 0.00133
Cl16 -0.00111 0.00119 -0.00245
Cl17 0.00069 0.00037 0.00449
Cl18 0.00006 -0.00360 -0.00357
Cl19 0.00051 0.00324 -0.00228
Cl20 0.00033 -0.00143 0.00014
Cl21 0.00024 0.00147 0.00179
Cl22 -0.00157 0.00095 0.00149
Cl23 -0.00036 -0.00037 0.00019
Cl24 -0.00192 0.00004 -0.00451
Cl25 -0.00127 -0.00348 0.00163
Cl26 -0.00100 0.00173 0.00114
Cl27 -0.00894 0.00533 -0.00523
Cl28 -0.00032 -0.00051 0.00265
Cl29 0.00016 0.00219 -0.00250
Cl30 0.00114 0.00256 -0.01409
Cl31 0.00036 -0.00576 0.00032
Cl32 -0.00052 0.00106 0.00382
Cl33 0.00047 0.00060 0.00553
Zn1 0.00374 0.02657 -0.00388
Zn2 0.00030 0.00276 -0.00318
Zn3 0.00105 0.00298 -0.00052
Dy1 -0.00220 0.00913 -0.01098
Dy2 0.00264 -0.00142 0.02506
Dy3 -0.00137 -0.00209 -0.00763
Bi1 0.00588 0.03265 0.07684
Bi2 0.00138 0.00068 -0.00827
Bi3 0.00031 0.00168 -0.00164
Bi4 0.00187 -0.01172 -0.01243
Bi5 0.00926 -0.01502 0.01474
Bi6 0.00024 0.00214 -0.00596

Bi2 moved by 0.01500 0.00000 0.00000; energy -144221.319068
Cl1 0.02812 0.00334 0.00117
Cl2 0.00002 0.00003 -0.00016
Cl3 0.03453 0.00755 -0.05767
Cl4 0.00047 -0.00097 0.00029
Cl5 -0.00117 -0.00049 0.00118
Cl6 0.00269 -0.00057 -0.00203
Cl7 -0.00091 0.00210 0.00038
Cl8 -0.00029 0.00081 0.00151
Cl9 -0.00036 0.00055 -0.00060
Cl10 0.00962 0.00178 0.00796
Cl11 0.00176 0.00068 -0.00144
Cl12 0.00108 -0.00040 -0.00020
Cl13 -0.00077 -0.00123 -0.00005
Cl14 0.01950 0.01342 0.00285
Cl15 0.00071 -0.00032 0.00038
Cl16 0.00026 -0.00087 0.00023
Cl17 0.00213 0.00221 0.00413
Cl18 0.00060 -0.00110 -0.00123
Cl19 0.00047 0.00069 0.00114
Cl20 -0.00022 -0.00104 -0.00086
Cl21 0.02675 -0.00719 0.01981
Cl22 0.00156 -0.00060 -0.00130
Cl23 0.00157 0.00188 -0.00161
Cl24 -0.00083 0.00054 0.00047
Cl25 0.00089 0.00178 -0.00005
Cl26 -0.00046 0.00180 0.00015
Cl27 -0.00029 0.00057 0.00042
Cl28 -0.00126 0.00373 -0.00179
Cl29 0.00060 0.00017 -0.00010
Cl30 0.00041 0.00211 0.00004
Cl31 -0.00108 -0.00055 0.00112
Cl32 -0.00073 0.00622 0.00190
Cl33 0.00100 0.00103 0.00076
Zn1 0.00080 -0.00144 -0.00084
Zn2 -0.00135 -0.00182 0.00099
Zn3 -0.00009 0.00124 -0.00071
Dy1 0.00079 0.00040 0.00079
Dy2 -0.00039 0.00183 -0.00085
Dy3 -0.01083 -0.01866 -0.01202
Bi1 0.00189 -0.00246 -0.00100
Bi2 -0.09588 0.00393 0.03723
Bi3 -0.00280 0.00169 0.00276
Bi4 -0.00273 -0.00350 -0.00199
Bi5 0.00013 0.00057 -0.00229
Bi6 -0.01593 -0.01946 0.00112

Bi2 moved by -0.01500 0.00000 0.00000; energy -144221.319046
Cl1 -0.02971 -0.00395 -0.00187
Cl2 0.00019 0.00011 -0.00027
Cl3 -0.03502 -0.00868 0.05778
Cl4 0.00007 -0.00138 0.00001
Cl5 -0.00114 -0.00067 0.00074
Cl6 -0.00122 -0.00017 -0.00158
Cl7 -0.00057 0.00071 -0.00036
Cl8 0.00056 0.00096 0.00043
Cl9 -0.00002 0.00024 -0.00049
Cl10 -0.01010 -0.00212 -0.00761
Cl11 -0.00041 -0.00175 -0.00090
Cl12 -0.00017 -0.00100 0.00134
Cl13 -0.00068 -0.00106 0.00016
Cl14 -0.01808 -0.01861 -0.00548
Cl15 -0.00001 0.00094 -0.00005
Cl16 0.00014 -0.00075 0.00032
Cl17 -0.00188 -0.00073 -0.00626
Cl18 0.00060 -0.00104 -0.00096
Cl19 0.00056 0.00094 0.00180
Cl20 0.00027 -0.00168 -0.00008
Cl21 -0.02535 0.00628 -0.02132
Cl22 -0.00182 -0.00003 0.00057
Cl23 -0.00192 -0.00181 -0.00077
Cl24 -0.00065 0.00017 0.00044
Cl25 0.00010 -0.00026 0.00012
Cl26 -0.00064 0.00046 -0.00090
Cl27 -0.00019 0.00054 -0.00028
Cl28 0.00071 -0.00317 0.00029
Cl29 -0.00004 0.00079 -0.00031
Cl30 0.00059 0.00191 -0.00015
Cl31 -0.00064 -0.00119 0.00171
Cl32 0.00008 -0.00365 -0.00116
Cl33 -0.00094 0.00019 -0.00077
Zn1 -0.00097 -0.00060 -0.00105
Zn2 0.00084 0.00319 -0.00184
Zn3 -0.00097 0.00130 -0.00234
Dy1 0.00058 0.00265 -0.00040
Dy2 -0.00045 0.00062 -0.00064
Dy3 0.00819 0.01500 0.01444
Bi1 0.00061 -0.00134 0.00023
Bi2 0.09733 -0.00139 -0.03413
Bi3 0.00054 0.00286 0.00141
Bi4 0.00423 -0.00372 0.00677
Bi5 0.00016 0.00081 -0.00213
Bi6 0.01725 0.02009 0.00555

Bi2 moved by 0.00338 0.01462 0.00000; energy -144221.318856
Cl1 -0.00190 -0.00002 0.00105
Cl2 0.00018 0.00004 -0.00015
Cl3 0.01685 0.01668 -0.03326
Cl4 0.00112 -0.00213 0.00114
Cl5 -0.00111 -0.00089 0.00106
Cl6 0.00417 0.00032 0.00504
Cl7 -0.00056 0.00054 -0.00104
Cl8 -0.00017 0.00087 0.00135
Cl9 -0.00033 0.00121 -0.00098
Cl10 0.01702 0.01727 0.02259
Cl11 0.00153 -0.00224 0.00566
Cl12 0.00047 -0.00280 0.00233
Cl13 -0.00080 -0.00122 0.00013
Cl14 0.02699 0.02810 0.00379
Cl15 -0.00034 0.00316 0.00040
Cl16 0.00015 -0.00085 0.00098
Cl17 0.00071 0.00299 -0.00812
Cl18 0.00062 -0.00204 0.00043
Cl19 0.00043 0.00057 0.00221
Cl20 0.00029 -0.00246 -0.00024
Cl21 -0.01036 0.01405 -0.00899
Cl22 0.00013 0.00389 -0.00133
Cl23 0.00327 -0.01244 -0.00142
Cl24 -0.00091 0.00072 0.00042
Cl25 0.00064 -0.00175 -0.00197
Cl26 -0.00057 0.00019 -0.00072
Cl27 -0.00020 0.00090 -0.00065
Cl28 0.00067 -0.01023 -0.00125
Cl29 0.00002 0.00206 -0.00007
Cl30 0.00043 0.00244 -0.00113
Cl31 -0.00090 -0.00285 0.00036
Cl32 0.00125 -0.00572 0.00181
Cl33 0.00168 -0.00097 -0.00459
Zn1 0.00053 -0.00324 0.00325
Zn2 -0.00134 0.00716 -0.00099
Zn3 0.00046 0.00452 -0.00354
Dy1 -0.00043 0.00725 0.00051
Dy2 -0.00013 0.00188 -0.00217
Dy3 -0.02125 0.03126 0.01336
Bi1 0.00154 -0.00279 -0.00022
Bi2 -0.01840 -0.12326 0.02435
Bi3 -0.00314 -0.00471 -0.00789
Bi4 0.00191 -0.00650 0.01037
Bi5 0.00024 0.00049 -0.00179
Bi6 -0.02046 0.04055 -0.02009

Bi2 moved by -0.00338 -0.01462 0.00000; energy -144221.318825
Cl1 0.00201 -0.00115 -0.00142
Cl2 0.00003 0.00010 -0.00029
Cl3 -0.01725 -0.01726 0.03195
Cl4 -0.00058 -0.00022 -0.00083
Cl5 -0.00120 -0.00027 0.00085
Cl6 -0.00262 -0.00102 -0.00860
Cl7 -0.00092 0.00226 0.00106
Cl8 0.00044 0.00089 0.00059
Cl9 -0.00005 -0.00041 -0.00011
Cl10 -0.01684 -0.01529 -0.02126
Cl11 -0.00017 0.00119 -0.00797
Cl12 0.00043 0.00140 -0.00120
Cl13 -0.00065 -0.00107 -0.00002
Cl14 -0.02687 -0.03610 -0.00732
Cl15 0.00103 -0.00252 -0.00007
Cl16 0.00026 -0.00076 -0.00043
Cl17 -0.00052 -0.00157 0.00594
Cl18 0.00058 -0.00010 -0.00262
Cl19 0.00061 0.00105 0.00072
Cl20 -0.00024 -0.00026 -0.00071
Cl21 0.01061 -0.01401 0.00686
Cl22 -0.00039 -0.00451 0.00061
Cl23 -0.00362 0.01247 -0.00096
Cl24 -0.00057 -0.00001 0.00049
Cl25 0.00036 0.00327 0.00201
Cl26 -0.00052 0.00207 -0.00004
Cl27 -0.00029 0.00022 0.00078
Cl28 -0.00121 0.01083 -0.00025
Cl29 0.00053 -0.00109 -0.00034
Cl30 0.00056 0.00159 0.00100
Cl31 -0.00083 0.00109 0.00246
Cl32 -0.00188 0.00827 -0.00104
Cl33 -0.00164 0.00218 0.00460
Zn1 -0.00069 0.00116 -0.00511
Zn2 0.00085 -0.00576 0.00014
Zn3 -0.00153 -0.00196 0.00051
Dy1 0.00180 -0.00418 -0.00013
Dy2 -0.00071 0.00058 0.00068
Dy3 0.01891 -0.03496 -0.01098
Bi1 0.00096 -0.00101 -0.00056
Bi2 0.02000 0.12535 -0.01941
Bi3 0.00085 0.00921 0.01200
Bi4 -0.00037 -0.00070 -0.00550
Bi5 0.00006 0.00088 -0.00262
Bi6 0.02126 -0.03986 0.02652

Bi2 moved by 0.00147 0.00360 0.01449; energy -144221.318630
Cl1 0.00552 0.00333 0.00397
Cl2 0.00002 0.00078 -0.00119
Cl3 -0.05319 -0.01539 0.12826
Cl4 0.00037 0.00054 -0.00067
Cl5 -0.00160 -0.00014 -0.00220
Cl6 -0.00120 0.00158 -0.00029
Cl7 -0.00090 0.00008 -0.00274
Cl8 0.00115 0.00113 -0.00144
Cl9 -0.00146 -0.00014 -0.00564
Cl10 0.01282 0.01367 0.02301
Cl11 0.00115 -0.00018 0.00239
Cl12 -0.00022 -0.00096 0.00100
Cl13 -0.00107 -0.00064 -0.00085
Cl14 0.01470 0.00989 0.00623
Cl15 0.00010 0.00109 -0.00056
Cl16 -0.00012 -0.00079 -0.00201
Cl17 -0.00001 -0.00246 -0.00428
Cl18 0.00034 -0.00089 -0.00309
Cl19 0.00045 0.00091 -0.00047
Cl20 -0.00002 -0.00124 -0.00012
Cl21 0.01505 -0.00360 0.01756
Cl22 0.00241 0.00212 -0.00628
Cl23 0.00109 -0.00382 -0.00058
Cl24 -0.00037 -0.00131 -0.00077
Cl25 -0.00026 -0.00109 0.00006
Cl26 0.00007 -0.00074 -0.00146
Cl27 -0.00040 0.00031 -0.00343
Cl28 -0.00074 -0.00268 -0.00048
Cl29 0.00080 0.00094 -0.00475
Cl30 0.00071 0.00121 -0.00289
Cl31 -0.00089 -0.00187 0.00068
Cl32 -0.00014 0.00072 0.00510
Cl33 0.00076 -0.00069 -0.00148
Zn1 0.00050 0.00158 0.00244
Zn2 0.00150 0.00267 -0.00310
Zn3 0.00017 0.00181 -0.00005
Dy1 0.00085 0.00378 0.00363
Dy2 -0.00055 -0.00048 0.00444
Dy3 -0.01431 0.01076 -0.00857
Bi1 0.00144 -0.00096 0.00997
Bi2 0.02803 -0.01519 -0.16165
Bi3 -0.00113 -0.00471 0.00851
Bi4 -0.00038 -0.00030 0.01494
Bi5 -0.00038 0.00141 0.00495
Bi6 -0.01066 -0.00005 -0.01609

Bi2 moved by -0.00147 -0.00360 -0.01449; energy -144221.318580
Cl1 -0.00532 -0.00466 -0.00424
Cl2 0.00019 -0.00064 0.00075
Cl3 0.04923 0.01312 -0.12341
Cl4 0.00016 -0.00292 0.00096
Cl5 -0.00070 -0.00101 0.00411
Cl6 0.00270 -0.00234 -0.00339
Cl7 -0.00059 0.00273 0.00275
Cl8 -0.00087 0.00064 0.00336
Cl9 0.00107 0.00091 0.00452
Cl10 -0.01309 -0.01322 -0.02246
Cl11 0.00022 -0.00088 -0.00477
Cl12 0.00111 -0.00044 0.00017
Cl13 -0.00038 -0.00165 0.00096
Cl14 -0.01361 -0.01542 -0.00887
Cl15 0.00061 -0.00048 0.00088
Cl16 0.00053 -0.00083 0.00256
Cl17 0.00022 0.00395 0.00204
Cl18 0.00086 -0.00124 0.00089
Cl19 0.00058 0.00072 0.00342
Cl20 0.00008 -0.00147 -0.00080
Cl21 -0.01514 0.00378 -0.01992
Cl22 -0.00272 -0.00279 0.00565
Cl23 -0.00145 0.00388 -0.00180
Cl24 -0.00111 0.00201 0.00169
Cl25 0.00124 0.00259 0.00003
Cl26 -0.00117 0.00303 0.00070
Cl27 -0.00008 0.00079 0.00356
Cl28 0.00020 0.00330 -0.00108
Cl29 -0.00026 0.00001 0.00435
Cl30 0.00028 0.00281 0.00277
Cl31 -0.00084 0.00011 0.00217
Cl32 -0.00051 0.00184 -0.00432
Cl33 -0.00071 0.00191 0.00144
Zn1 -0.00066 -0.00359 -0.00436
Zn2 -0.00199 -0.00127 0.00221
Zn3 -0.00124 0.00074 -0.00302
Dy1 0.00052 -0.00074 -0.00319
Dy2 -0.00029 0.00292 -0.00592
Dy3 0.01182 -0.01436 0.01119
Bi1 0.00106 -0.00283 -0.01070
Bi2 -0.02324 0.01821 0.16011
Bi3 -0.00111 0.00941 -0.00433
Bi4 0.00196 -0.00698 -0.01015
Bi5 0.00068 -0.00002 -0.00939
Bi6 0.01177 0.00038 0.02284

Bi3 moved by 0.01500 0.00000 0.00000; energy -144221.319083
Cl1 0.00101 -0.00064 0.00077
Cl2 0.00015 0.00124 -0.00124
Cl3 -0.00003 -0.00048 -0.00095
Cl4 0.02122 0.01509 -0.00085
Cl5 0.00028 0.00040 0.00098
Cl6 0.02060 -0.00160 0.01094
Cl7 -0.00138 0.00453 0.00169
Cl8 -0.00002 0.00142 0.00086
Cl9 -0.00007 0.00043 -0.00036
Cl10 0.00149 -0.00172 -0.00027
Cl11 0.01475 0.00084 -0.00100
Cl12 0.00039 -0.00071 0.00078
Cl13 -0.00012 -0.00196 -0.00059
Cl14 0.00123 -0.00246 -0.00067
Cl15 0.05483 -0.00600 -0.00351
Cl16 0.00558 -0.00051 0.00171
Cl17 0.00162 0.00257 -0.00236
Cl18 0.00676 0.00265 -0.00304
Cl19 0.00107 0.00094 0.00202
Cl20 0.00006 -0.00135 -0.00046
Cl21 -0.00002 0.00012 -0.00135
Cl22 0.01148 0.00170 -0.00813
Cl23 0.00150 -0.00015 0.00014
Cl24 -0.00011 0.00098 0.00010
Cl25 0.00050 0.00075 0.00006
Cl26 0.00178 0.00153 -0.00030
Cl27 0.00122 0.00168 0.00194
Cl28 0.00105 0.00158 -0.00030
Cl29 0.00568 0.00110 -0.00180
Cl30 0.00075 0.00176 -0.00011
Cl31 -0.00084 -0.00087 0.00138
Cl32 -0.00046 0.00159 0.00057
Cl33 0.00009 0.00533 -0.00244
Zn1 -0.00007 -0.00103 -0.00094
Zn2 -0.00021 0.00073 -0.00051
Zn3 -0.00072 0.00120 -0.00167
Dy1 -0.00994 -0.01344 0.00210
Dy2 -0.00714 0.00232 0.00464
Dy3 -0.00154 -0.00293 0.00183
Bi1 0.00081 -0.00349 -0.00144
Bi2 -0.00095 -0.00084 0.00291
Bi3 -0.09241 0.01155 -0.00002
Bi4 -0.01736 -0.02657 0.00676
Bi5 -0.00550 -0.00321 -0.00093
Bi6 -0.01701 0.00591 -0.00698

Bi3 moved by -0.01500 0.00000 0.00000; energy -144221.319132
Cl1 -0.00090 -0.00068 -0.00109
Cl2 0.00007 -0.00111 0.00081
Cl3 -0.00048 -0.00047 -0.00029
Cl4 -0.02064 -0.01698 0.00110
Cl5 -0.00260 -0.00158 0.00093
Cl6 -0.01905 0.00094 -0.01402
Cl7 -0.00010 -0.00170 -0.00166
Cl8 0.00031 0.00035 0.00107
Cl9 -0.00030 0.00035 -0.00074
Cl10 -0.00194 0.00131 0.00064
Cl11 -0.01416 -0.00140 -0.00092
Cl12 0.00052 -0.00070 0.00037
Cl13 -0.00133 -0.00031 0.00070
Cl14 0.00012 -0.00237 -0.00186
Cl15 -0.05050 0.00509 0.00348
Cl16 -0.00514 -0.00109 -0.00126
Cl17 -0.00142 -0.00109 0.00017
Cl18 -0.00585 -0.00466 0.00069
Cl19 -0.00005 0.00070 0.00091
Cl20 -0.00001 -0.00136 -0.00048
Cl21 -0.00014 0.00023 -0.00088
Cl22 -0.01169 -0.00252 0.00747
Cl23 -0.00186 0.00021 -0.00253
Cl24 -0.00136 -0.00030 0.00080
Cl25 0.00049 0.00077 0.00002
Cl26 -0.00288 0.00069 -0.00046
Cl27 -0.00170 -0.00055 -0.00179
Cl28 -0.00161 -0.00099 -0.00125
Cl29 -0.00510 -0.00020 0.00130
Cl30 0.00025 0.00225 -0.00001
Cl31 -0.00089 -0.00087 0.00145
Cl32 -0.00018 0.00098 0.00020
Cl33 -0.00003 -0.00409 0.00239
Zn1 -0.00009 -0.00101 -0.00095
Zn2 -0.00029 0.00064 -0.00035
Zn3 -0.00034 0.00135 -0.00138
Dy1 0.01143 0.01658 -0.00168
Dy2 0.00636 0.00010 -0.00616
Dy3 -0.00098 -0.00067 0.00060
Bi1 0.00167 -0.00029 0.00068
Bi2 0.00239 0.00247 0.00176
Bi3 0.08733 -0.00629 0.00382
Bi4 0.01867 0.01918 -0.00186
Bi5 0.00575 0.00460 -0.00342
Bi6 0.01825 -0.00551 0.01366

Bi3 moved by 0.00338 0.01462 0.00000; energy -144221.318846
Cl1 0.00031 0.00313 -0.00055
Cl2 0.00021 -0.00178 0.00065
Cl3 -0.00050 -0.00028 -0.00021
Cl4 0.03108 0.03305 -0.00126
Cl5 0.00061 -0.00319 0.00548
Cl6 0.00801 0.00768 0.00456
Cl7 0.00050 -0.00861 0.00051
Cl8 0.00046 -0.00030 0.00183
Cl9 -0.00002 -0.00012 -0.00036
Cl10 -0.00124 0.00282 -0.00208
Cl11 -0.00387 0.00673 -0.00326
Cl12 0.00061 -0.00077 0.00038
Cl13 -0.00141 0.00300 -0.00015
Cl14 0.00220 -0.00329 0.00066
Cl15 -0.00561 0.00847 0.00066
Cl16 0.00149 0.00666 0.00254
Cl17 0.00103 -0.00420 0.00292
Cl18 0.00046 0.00184 0.00363
Cl19 0.00042 0.00293 0.00158
Cl20 -0.00010 -0.00142 -0.00086
Cl21 -0.00022 0.00007 -0.00041
Cl22 0.01836 0.01893 -0.02077
Cl23 0.00039 -0.00286 -0.00180
Cl24 0.00116 -0.00121 -0.00122
Cl25 0.00074 0.00101 -0.00069
Cl26 0.00467 -0.01172 -0.00080
Cl27 0.00023 -0.00090 -0.00398
Cl28 0.00194 -0.00291 -0.00465
Cl29 0.00941 0.00645 -0.00869
Cl30 0.00140 -0.00025 -0.00212
Cl31 -0.00093 -0.00076 0.00098
Cl32 0.00004 -0.00009 -0.00083
Cl33 0.00114 -0.00758 -0.00027
Zn1 0.00032 -0.00067 0.00064
Zn2 -0.00062 0.00076 0.00061
Zn3 -0.00052 0.00092 -0.00100
Dy1 -0.02089 0.03850 -0.00325
Dy2 0.00010 -0.00082 -0.01031
Dy3 -0.00306 0.00831 -0.00039
Bi1 -0.00144 0.00593 -0.00180
Bi2 -0.00023 -0.00635 -0.00288
Bi3 -0.01303 -0.12717 0.00140
Bi4 -0.02477 0.04052 0.01167
Bi5 -0.00817 -0.01045 0.01579
Bi6 -0.00065 0.00001 0.01806

Bi3 moved by -0.00338 -0.01462 0.00000; energy -144221.318792
Cl1 -0.00019 -0.00448 0.00023
Cl2 0.00000 0.00194 -0.00109
Cl3 0.00000 -0.00067 -0.00103
Cl4 -0.02902 -0.03198 0.00123
Cl5 -0.00289 0.00203 -0.00353
Cl6 -0.00658 -0.00843 -0.00800
Cl7 -0.00198 0.01141 -0.00048
Cl8 -0.00018 0.00208 0.00010
Cl9 -0.00036 0.00091 -0.00073
Cl10 0.00080 -0.00327 0.00248
Cl11 0.00510 -0.00763 0.00100
Cl12 0.00030 -0.00064 0.00078
Cl13 -0.00004 -0.00531 0.00027
Cl14 -0.00085 -0.00154 -0.00321
Cl15 0.00631 -0.00788 -0.00034
Cl16 -0.00109 -0.00825 -0.00205
Cl17 -0.00085 0.00567 -0.00511
Cl18 0.00071 -0.00385 -0.00589
Cl19 0.00061 -0.00132 0.00136
Cl20 0.00015 -0.00129 -0.00007
Cl21 0.00006 0.00028 -0.00183
Cl22 -0.01934 -0.02186 0.02150
Cl23 -0.00078 0.00296 -0.00057
Cl24 -0.00265 0.00190 0.00214
Cl25 0.00024 0.00052 0.00077
Cl26 -0.00578 0.01397 0.00003
Cl27 -0.00072 0.00201 0.00411
Cl28 -0.00245 0.00352 0.00306
Cl29 -0.00906 -0.00593 0.00806
Cl30 -0.00042 0.00429 0.00202
Cl31 -0.00080 -0.00099 0.00186
Cl32 -0.00068 0.00268 0.00161
Cl33 -0.00109 0.00877 0.00023
Zn1 -0.00049 -0.00136 -0.00256
Zn2 0.00012 0.00062 -0.00148
Zn3 -0.00054 0.00163 -0.00205
Dy1 0.02202 -0.03523 0.00364
Dy2 -0.00092 0.00322 0.00887
Dy3 0.00053 -0.01196 0.00285
Bi1 0.00393 -0.00974 0.00102
Bi2 0.00167 0.00805 0.00759
Bi3 0.01019 0.13087 0.00189
Bi4 0.02657 -0.04793 -0.00681
Bi5 0.00856 0.01193 -0.02034
Bi6 0.00185 0.00032 -0.01152

Bi3 moved by 0.00147 0.00360 0.01449; energy -144221.319085
Cl1 -0.00075 0.00230 -0.00223
Cl2 -0.00034 0.00248 -0.00094
Cl3 0.00129 0.00045 -0.00493
Cl4 0.00758 0.01083 0.00506
Cl5 -0.00080 0.00174 0.00341
Cl6 0.03119 0.00147 0.03437
Cl7 0.00046 0.00140 0.00422
Cl8 0.00080 0.00176 -0.00070
Cl9 -0.00073 0.00093 -0.00411
Cl10 -0.00078 0.00195 -0.00492
Cl11 -0.01031 0.00299 0.01502
Cl12 0.00166 -0.00038 -0.00272
Cl13 -0.00077 -0.00077 -0.00178
Cl14 0.00092 -0.00145 -0.00050
Cl15 -0.00173 -0.00019 0.00543
Cl16 -0.00385 -0.00105 -0.00658
Cl17 0.00109 0.00006 0.00555
Cl18 0.00378 0.00498 0.00800
Cl19 -0.00038 0.00045 -0.00470
Cl20 -0.00122 -0.00219 -0.00326
Cl21 -0.00144 0.00187 -0.00128
Cl22 -0.00716 -0.01002 0.01865
Cl23 0.00280 -0.00662 -0.00155
Cl24 -0.00020 -0.00453 -0.00166
Cl25 0.00174 0.00163 -0.00340
Cl26 -0.00062 0.00020 0.00112
Cl27 0.00127 -0.00203 0.00207
Cl28 0.00067 -0.00341 0.00118
Cl29 0.00832 0.00177 0.00073
Cl30 0.00147 0.00089 -0.00413
Cl31 -0.00097 -0.00115 -0.00075
Cl32 0.00006 -0.00122 -0.00373
Cl33 -0.00016 -0.00292 0.00530
Zn1 -0.00035 -0.00200 0.00584
Zn2 -0.00089 0.00155 0.00555
Zn3 0.00062 0.00145 0.00537
Dy1 -0.00276 0.00506 -0.02162
Dy2 0.00351 -0.00827 0.00890
Dy3 -0.00122 0.00353 -0.00159
Bi1 -0.00028 -0.00115 0.00332
Bi2 0.00107 -0.01107 0.00991
Bi3 -0.01004 -0.02921 -0.09100
Bi4 -0.00039 0.00716 -0.02185
Bi5 -0.00511 0.01125 0.01649
Bi6 -0.01708 0.01949 0.02441

Bi3 moved by -0.00147 -0.00360 -0.01449; energy -144221.319027
Cl1 0.00086 -0.00362 0.00191
Cl2 0.00055 -0.00236 0.00049
Cl3 -0.00179 -0.00139 0.00370
Cl4 -0.00712 -0.01317 -0.00489
Cl5 -0.00151 -0.00292 -0.00156
Cl6 -0.02806 -0.00170 -0.03439
Cl7 -0.00194 0.00139 -0.00427
Cl8 -0.00051 0.00000 0.00262
Cl9 0.00035 -0.00014 0.00301
Cl10 0.00034 -0.00237 0.00532
Cl11 0.01120 -0.00369 -0.01711
Cl12 -0.00076 -0.00103 0.00389
Cl13 -0.00068 -0.00153 0.00190
Cl14 0.00043 -0.00336 -0.00202
Cl15 0.00226 0.00079 -0.00507
Cl16 0.00437 -0.00055 0.00699
Cl17 -0.00089 0.00139 -0.00770
Cl18 -0.00274 -0.00701 -0.01043
Cl19 0.00143 0.00118 0.00768
Cl20 0.00127 -0.00053 0.00234
Cl21 0.00128 -0.00150 -0.00093
Cl22 0.00690 0.00923 -0.01950
Cl23 -0.00315 0.00665 -0.00081
Cl24 -0.00128 0.00528 0.00258
Cl25 -0.00076 -0.00011 0.00348
Cl26 -0.00047 0.00207 -0.00189
Cl27 -0.00178 0.00317 -0.00199
Cl28 -0.00121 0.00400 -0.00268
Cl29 -0.00797 -0.00124 -0.00153
Cl30 -0.00049 0.00315 0.00402
Cl31 -0.00076 -0.00060 0.00359
Cl32 -0.00070 0.00378 0.00452
Cl33 0.00021 0.00411 -0.00529
Zn1 0.00018 -0.00004 -0.00775
Zn2 0.00039 -0.00018 -0.00643
Zn3 -0.00169 0.00110 -0.00845
Dy1 0.00424 -0.00209 0.02209
Dy2 -0.00444 0.01085 -0.01040
Dy3 -0.00130 -0.00711 0.00394
Bi1 0.00280 -0.00266 -0.00402
Bi2 0.00038 0.01265 -0.00523
Bi3 0.00711 0.03321 0.09216
Bi4 0.00194 -0.01416 0.02689
Bi5 0.00547 -0.01006 -0.02110
Bi6 0.01806 -0.01888 -0.01767

Bi4 moved by 0.01500 0.00000 0.00000; energy -144221.319155
Cl1 0.00052 0.00034 0.00095
Cl2 0.00056 0.00037 -0.00063
Cl3 -0.00019 -0.00049 -0.00076
Cl4 0.00124 0.00594 -0.00010
Cl5 0.00031 0.00091 0.00300
Cl6 0.00233 0.00126 -0.00028
Cl7 0.00756 0.00126 0.00291
Cl8 0.00012 0.00096 0.00126
Cl9 -0.00004 0.00026 -0.00030
Cl10 -0.00045 -0.00019 0.00022
Cl11 0.00159 -0.00022 -0.00271
Cl12 0.00053 -0.00066 0.00042
Cl13 0.00029 -0.00067 -0.00104
Cl14 0.00168 -0.00243 -0.00077
Cl15 0.02176 0.01275 -0.00135
Cl16 0.00112 0.00006 -0.00034
Cl17 0.01245 0.00631 0.00673
Cl18 0.00070 0.00018 0.00007
Cl19 0.00037 0.00138 0.00098
Cl20 -0.00007 -0.00138 -0.00070
Cl21 0.00064 0.00007 -0.00296
Cl22 0.01265 0.00719 -0.01086
Cl23 0.00053 0.00048 -0.00033
Cl24 -0.00011 -0.00025 -0.00018
Cl25 0.00052 0.00081 0.00009
Cl26 0.04845 -0.00639 -0.00212
Cl27 0.00755 -0.00085 0.00150
Cl28 0.00119 0.00245 -0.00230
Cl29 0.00864 0.00276 -0.00540
Cl30 0.00162 0.00119 0.00007
Cl31 -0.00083 -0.00090 0.00129
Cl32 -0.00029 0.00160 -0.00010
Cl33 0.00955 0.00386 -0.00270
Zn1 -0.00021 -0.00088 -0.00081
Zn2 -0.00040 0.00057 -0.00011
Zn3 -0.00042 0.00126 -0.00107
Dy1 -0.01413 -0.01921 -0.00098
Dy2 -0.00068 -0.00087 -0.00090
Dy3 -0.00664 -0.01021 0.00160
Bi1 -0.00115 -0.00350 -0.00086
Bi2 -0.00275 0.00276 0.00101
Bi3 -0.01910 -0.01987 0.00823
Bi4 -0.08469 0.01126 0.00046
Bi5 -0.01253 0.00363 0.00680
Bi6 0.00023 -0.00288 0.00307

Bi4 moved by -0.01500 0.00000 0.00000; energy -144221.319144
Cl1 -0.00040 -0.00165 -0.00127
Cl2 -0.00034 -0.00024 0.00019
Cl3 -0.00031 -0.00046 -0.00049
Cl4 -0.00073 -0.00832 0.00040
Cl5 -0.00260 -0.00205 -0.00106
Cl6 -0.00086 -0.00204 -0.00335
Cl7 -0.00898 0.00140 -0.00299
Cl8 0.00017 0.00081 0.00067
Cl9 -0.00034 0.00053 -0.00080
Cl10 0.00002 -0.00023 0.00014
Cl11 -0.00021 -0.00083 0.00035
Cl12 0.00038 -0.00075 0.00074
Cl13 -0.00173 -0.00162 0.00116
Cl14 -0.00034 -0.00238 -0.00176
Cl15 -0.02095 -0.01166 0.00165
Cl16 -0.00072 -0.00169 0.00089
Cl17 -0.01217 -0.00482 -0.00850
Cl18 0.00052 -0.00232 -0.00225
Cl19 0.00067 0.00024 0.00198
Cl20 0.00013 -0.00134 -0.00024
Cl21 -0.00082 0.00030 0.00075
Cl22 -0.01379 -0.00731 0.01076
Cl23 -0.00088 -0.00047 -0.00203
Cl24 -0.00137 0.00097 0.00110
Cl25 0.00047 0.00071 -0.00002
Cl26 -0.04618 0.00714 0.00113
Cl27 -0.00799 0.00198 -0.00152
Cl28 -0.00171 -0.00182 0.00074
Cl29 -0.00840 -0.00168 0.00489
Cl30 -0.00064 0.00285 -0.00019
Cl31 -0.00090 -0.00085 0.00154
Cl32 -0.00035 0.00097 0.00088
Cl33 -0.00943 -0.00276 0.00275
Zn1 0.00005 -0.00116 -0.00109
Zn2 -0.00010 0.00081 -0.00076
Zn3 -0.00065 0.00129 -0.00199
Dy1 0.01525 0.02219 0.00138
Dy2 -0.00017 0.00333 -0.00058
Dy3 0.00411 0.00666 0.00071
Bi1 0.00363 -0.00028 0.00016
Bi2 0.00421 -0.00118 0.00371
Bi3 0.01693 0.02453 -0.00405
Bi4 0.08377 -0.01786 0.00401
Bi5 0.01294 -0.00228 -0.01131
Bi6 0.00085 0.00335 0.00357

Bi4 moved by 0.00338 0.01462 0.00000; energy -144221.318822
Cl1 -0.00084 -0.00253 -0.00059
Cl2 0.00145 -0.00102 -0.00178
Cl3 0.00016 -0.00012 -0.00146
Cl4 0.00219 -0.01254 0.00087
Cl5 -0.00015 -0.00378 -0.00335
Cl6 0.00366 -0.00423 -0.00659
Cl7 0.00806 0.00705 0.00174
Cl8 0.00034 0.00012 0.00026
Cl9 -0.00050 0.00084 -0.00159
Cl10 -0.00001 -0.00032 -0.00025
Cl11 0.00414 -0.01052 -0.00365
Cl12 0.00034 -0.00071 0.00090
Cl13 -0.00063 -0.00316 0.00072
Cl14 -0.00014 0.00101 -0.00008
Cl15 0.03223 0.02359 -0.00242
Cl16 0.00218 -0.00282 0.00378
Cl17 0.00596 0.01611 0.00134
Cl18 0.00172 -0.00950 -0.00031
Cl19 0.00077 -0.00001 0.00243
Cl20 0.00012 -0.00132 -0.00021
Cl21 0.00001 0.00231 -0.00157
Cl22 -0.00335 0.00435 0.00373
Cl23 0.00232 -0.00352 0.00156
Cl24 -0.00090 0.00414 0.00060
Cl25 0.00042 0.00055 0.00033
Cl26 -0.00528 0.01102 0.00015
Cl27 0.00148 0.00648 0.00203
Cl28 0.00147 -0.00328 0.00375
Cl29 -0.00154 0.00297 0.00426
Cl30 0.00012 0.00420 0.00101
Cl31 -0.00087 -0.00069 0.00154
Cl32 -0.00019 0.00023 0.00114
Cl33 0.01341 0.01946 -0.00428
Zn1 -0.00033 -0.00180 -0.00118
Zn2 -0.00004 0.00072 -0.00108
Zn3 -0.00075 0.00131 -0.00222
Dy1 -0.02181 0.04269 0.00132
Dy2 -0.00171 0.00959 -0.00114
Dy3 -0.00896 -0.01574 -0.01510
Bi1 -0.00072 -0.00903 0.00959
Bi2 0.00005 -0.00170 0.00612
Bi3 -0.02765 0.04679 0.00424
Bi4 -0.00435 -0.12696 0.00313
Bi5 0.00096 -0.00152 -0.01331
Bi6 -0.00285 0.01130 0.00564

Bi4 moved by -0.00338 -0.01462 0.00000; energy -144221.318925
Cl1 0.00095 0.00124 0.00026
Cl2 -0.00124 0.00114 0.00136
Cl3 -0.00067 -0.00083 0.00022
Cl4 -0.00164 0.01023 -0.00057
Cl5 -0.00217 0.00262 0.00528
Cl6 -0.00214 0.00347 0.00296
Cl7 -0.00979 -0.00522 -0.00240
Cl8 -0.00005 0.00165 0.00168
Cl9 0.00012 -0.00006 0.00049
Cl10 -0.00043 -0.00009 0.00060
Cl11 -0.00277 0.00945 0.00126
Cl12 0.00056 -0.00070 0.00026
Cl13 -0.00083 0.00090 -0.00062
Cl14 0.00149 -0.00585 -0.00247
Cl15 -0.03009 -0.02019 0.00259
Cl16 -0.00175 0.00121 -0.00320
Cl17 -0.00576 -0.01474 -0.00334
Cl18 -0.00052 0.00736 -0.00185
Cl19 0.00027 0.00165 0.00051
Cl20 -0.00007 -0.00139 -0.00073
Cl21 -0.00019 -0.00196 -0.00063
Cl22 0.00294 -0.00479 -0.00437
Cl23 -0.00269 0.00355 -0.00395
Cl24 -0.00058 -0.00345 0.00032
Cl25 0.00057 0.00097 -0.00026
Cl26 0.00413 -0.00879 -0.00093
Cl27 -0.00199 -0.00535 -0.00199
Cl28 -0.00203 0.00388 -0.00531
Cl29 0.00206 -0.00193 -0.00474
Cl30 0.00087 -0.00019 -0.00116
Cl31 -0.00086 -0.00105 0.00129
Cl32 -0.00045 0.00234 -0.00037
Cl33 -0.01383 -0.01997 0.00532
Zn1 0.00017 -0.00024 -0.00070
Zn2 -0.00046 0.00066 0.00022
Zn3 -0.00031 0.00124 -0.00082
Dy1 0.02349 -0.03993 -0.00093
Dy2 0.00087 -0.00717 -0.00038
Dy3 0.00651 0.01232 0.01754
Bi1 0.00323 0.00531 -0.01036
Bi2 0.00141 0.00326 -0.00145
Bi3 0.02502 -0.04197 0.00000
Bi4 0.00532 0.11942 0.00136
Bi5 -0.00064 0.00283 0.00893
Bi6 0.00395 -0.01085 0.00105

Bi4 moved by 0.00147 0.00360 0.01449; energy -144221.319166
Cl1 -0.00055 -0.00343 -0.00008
Cl2 0.00060 -0.00203 -0.00088
Cl3 0.00163 -0.00026 -0.00568
Cl4 0.00094 -0.00751 0.00203
Cl5 -0.00041 -0.00273 0.00138
Cl6 0.00194 -0.00137 0.00232
Cl7 0.00970 0.00240 0.01549
Cl8 0.00175 -0.00102 -0.00074
Cl9 -0.00142 0.00083 -0.00572
Cl10 -0.00079 -0.00263 -0.00107
Cl11 0.00021 -0.00221 0.00303
Cl12 0.00144 0.00008 -0.00234
Cl13 -0.00269 0.00303 -0.00096
Cl14 0.00122 -0.00300 -0.00365
Cl15 0.00649 0.00629 0.00493
Cl16 0.00072 0.00114 0.00398
Cl17 0.01693 0.01775 0.02125
Cl18 0.00223 -0.00450 0.00410
Cl19 0.00057 0.00131 -0.00166
Cl20 -0.00106 -0.00177 -0.00292
Cl21 0.00085 -0.00029 -0.00638
Cl22 -0.01248 -0.00190 0.02052
Cl23 0.00070 0.00317 -0.00135
Cl24 -0.00003 0.00015 -0.00109
Cl25 0.00175 0.00228 -0.00348
Cl26 0.00080 0.00165 0.00544
Cl27 -0.00760 0.00383 -0.00644
Cl28 -0.00150 0.00286 0.00270
Cl29 0.00391 0.00527 0.00623
Cl30 -0.00042 0.00195 -0.00585
Cl31 -0.00121 -0.00003 -0.00055
Cl32 -0.00071 0.00273 -0.00352
Cl33 -0.00451 -0.00343 0.01859
Zn1 0.00044 -0.00212 0.00607
Zn2 -0.00062 -0.00012 0.00497
Zn3 -0.00037 0.00004 0.00431
Dy1 -0.00809 0.01626 -0.02510
Dy2 -0.00168 0.00287 -0.00171
Dy3 -0.00479 -0.02742 0.01471
Bi1 -0.00041 0.00576 0.01468
Bi2 -0.00383 0.00914 0.01401
Bi3 -0.00417 0.02041 -0.02398
Bi4 -0.00587 -0.03204 -0.07836
Bi5 0.00932 -0.01375 0.00982
Bi6 0.00103 0.00231 0.00294

Bi4 moved by -0.00147 -0.00360 -0.01449; energy -144221.319128
Cl1 0.00066 0.00208 -0.00023
Cl2 -0.00039 0.00218 0.00043
Cl3 -0.00213 -0.00068 0.00445
Cl4 -0.00039 0.00516 -0.00174
Cl5 -0.00190 0.00158 0.00049
Cl6 -0.00044 0.00062 -0.00588
Cl7 -0.01147 -0.00046 -0.01618
Cl8 -0.00148 0.00281 0.00267
Cl9 0.00104 -0.00005 0.00464
Cl10 0.00036 0.00218 0.00145
Cl11 0.00115 0.00117 -0.00533
Cl12 -0.00054 -0.00149 0.00350
Cl13 0.00126 -0.00536 0.00106
Cl14 0.00013 -0.00181 0.00110
Cl15 -0.00583 -0.00553 -0.00466
Cl16 -0.00031 -0.00278 -0.00345
Cl17 -0.01553 -0.01582 -0.02070
Cl18 -0.00103 0.00237 -0.00636
Cl19 0.00047 0.00031 0.00460
Cl20 0.00112 -0.00095 0.00199
Cl21 -0.00102 0.00065 0.00418
Cl22 0.01168 0.00165 -0.02096
Cl23 -0.00105 -0.00312 -0.00099
Cl24 -0.00145 0.00054 0.00201
Cl25 -0.00077 -0.00076 0.00356
Cl26 -0.00209 0.00060 -0.00618
Cl27 0.00733 -0.00274 0.00622
Cl28 0.00096 -0.00223 -0.00419
Cl29 -0.00351 -0.00421 -0.00685
Cl30 0.00143 0.00207 0.00576
Cl31 -0.00052 -0.00173 0.00339
Cl32 0.00007 -0.00015 0.00431
Cl33 0.00455 0.00444 -0.01855
Zn1 -0.00061 0.00008 -0.00799
Zn2 0.00012 0.00150 -0.00585
Zn3 -0.00069 0.00251 -0.00736
Dy1 0.00954 -0.01305 0.02570
Dy2 0.00085 -0.00043 0.00028
Dy3 0.00224 0.02359 -0.01228
Bi1 0.00292 -0.00964 -0.01549
Bi2 0.00525 -0.00748 -0.00930
Bi3 0.00202 -0.01597 0.02811
Bi4 0.00716 0.02484 0.08134
Bi5 -0.00920 0.01532 -0.01431
Bi6 0.00006 -0.00181 0.00360

Bi5 moved by 0.01500 0.00000 0.00000; energy -144221.319113
Cl1 0.00005 -0.00058 -0.00003
Cl2 0.00193 0.00614 -0.00076
Cl3 -0.00032 -0.00048 -0.00042
Cl4 0.00097 0.00010 -0.00064
Cl5 -0.00080 0.00135 0.00259
Cl6 0.00113 -0.00007 -0.00044
Cl7 0.00040 0.00326 -0.00105
Cl8 -0.00003 0.00099 -0.00016
Cl9 0.00216 0.00186 0.00020
Cl10 -0.00025 -0.00023 0.00038
Cl11 0.00051 -0.00023 -0.00079
Cl12 0.00058 -0.00080 0.00054
Cl13 0.02315 0.00117 0.00217
Cl14 0.00074 -0.00252 -0.00123
Cl15 0.00203 -0.00064 -0.00093
Cl16 0.01116 0.00324 0.00675
Cl17 0.00001 0.00068 -0.00141
Cl18 0.00172 0.00052 0.00073
Cl19 0.00484 0.00171 0.00026
Cl20 -0.00031 -0.00189 -0.00177
Cl21 -0.00006 0.00015 -0.00116
Cl22 0.00143 -0.00116 0.00202
Cl23 -0.00025 0.00013 -0.00118
Cl24 0.02187 0.01620 0.00329
Cl25 0.00022 -0.00036 0.00206
Cl26 0.00025 0.00193 -0.00229
Cl27 0.03358 -0.01202 0.01540
Cl28 -0.00024 0.00051 -0.00100
Cl29 0.02570 0.00530 -0.02188
Cl30 0.00914 0.00621 0.00008
Cl31 0.00125 -0.00185 0.00035
Cl32 -0.00039 0.00114 0.00020
Cl33 -0.00015 0.00142 -0.00063
Zn1 -0.00698 -0.00210 -0.00667
Zn2 0.00043 0.00248 0.00006
Zn3 -0.00264 0.00044 0.00007
Dy1 0.00077 -0.00106 0.00014
Dy2 -0.01383 -0.01610 -0.00587
Dy3 -0.00124 -0.00174 0.00170
Bi1 -0.01219 -0.01874 -0.00433
Bi2 0.00070 0.00090 0.00177
Bi3 -0.00676 -0.00504 -0.00105
Bi4 -0.01199 0.00017 0.01239
Bi5 -0.08920 0.00986 -0.00003
Bi6 0.00091 -0.00024 0.00254

Bi5 moved by -0.01500 0.00000 0.00000; energy -144221.319109
Cl1 0.00006 -0.00075 -0.00029
Cl2 -0.00170 -0.00601 0.00032
Cl3 -0.00019 -0.00046 -0.00083
Cl4 -0.00045 -0.00243 0.00094
Cl5 -0.00152 -0.00253 -0.00072
Cl6 0.00036 -0.00067 -0.00313
Cl7 -0.00187 -0.00044 0.00104
Cl8 0.00030 0.00079 0.00210
Cl9 -0.00252 -0.00104 -0.00131
Cl10 -0.00018 -0.00019 -0.00001
Cl11 0.00084 -0.00081 -0.00154
Cl12 0.00033 -0.00061 0.00061
Cl13 -0.02641 -0.00269 -0.00234
Cl14 0.00060 -0.00230 -0.00131
Cl15 -0.00132 0.00126 0.00125
Cl16 -0.01084 -0.00469 -0.00615
Cl17 0.00019 0.00078 -0.00075
Cl18 -0.00053 -0.00267 -0.00297
Cl19 -0.00388 -0.00003 0.00264
Cl20 0.00036 -0.00083 0.00086
Cl21 -0.00011 0.00021 -0.00106
Cl22 -0.00168 0.00053 -0.00271
Cl23 -0.00011 -0.00008 -0.00120
Cl24 -0.02345 -0.01605 -0.00251
Cl25 0.00076 0.00187 -0.00196
Cl26 -0.00135 0.00031 0.00154
Cl27 -0.03237 0.01182 -0.01408
Cl28 -0.00031 0.00010 -0.00051
Cl29 -0.02534 -0.00445 0.02238
Cl30 -0.00777 -0.00229 -0.00041
Cl31 -0.00298 0.00010 0.00248
Cl32 -0.00025 0.00144 0.00059
Cl33 0.00020 -0.00022 0.00062
Zn1 0.00674 0.00005 0.00472
Zn2 -0.00093 -0.00109 -0.00094
Zn3 0.00163 0.00213 -0.00310
Dy1 0.00062 0.00414 0.00028
Dy2 0.01322 0.01867 0.00447
Dy3 -0.00128 -0.00187 0.00070
Bi1 0.01463 0.01489 0.00365
Bi2 0.00073 0.00071 0.00292
Bi3 0.00450 0.00954 0.00515
Bi4 0.01348 -0.00736 -0.00751
Bi5 0.08957 -0.00744 -0.00596
Bi6 0.00020 0.00070 0.00404

Bi5 moved by 0.00338 0.01462 0.00000; energy -144221.318845
Cl1 0.00007 -0.00028 -0.00032
Cl2 0.00180 -0.00999 0.00113
Cl3 -0.00008 -0.00048 -0.00124
Cl4 0.00235 -0.00252 -0.00221
Cl5 0.00007 -0.00955 0.00249
Cl6 0.00055 -0.00040 -0.00276
Cl7 0.00150 -0.00090 0.00354
Cl8 0.00384 -0.01236 0.00062
Cl9 0.00124 0.00006 -0.00406
Cl10 -0.00049 0.00015 -0.00035
Cl11 0.00078 -0.00108 -0.00245
Cl12 -0.00033 0.00007 0.00343
Cl13 -0.00282 0.00298 0.00015
Cl14 0.00068 -0.00267 -0.00116
Cl15 -0.00009 0.00432 -0.00034
Cl16 0.01746 0.01660 0.01153
Cl17 0.00058 0.00079 0.00054
Cl18 0.00150 -0.00478 -0.00584
Cl19 0.00594 0.00384 0.00632
Cl20 0.00095 0.00023 0.00164
Cl21 -0.00007 -0.00016 -0.00091
Cl22 -0.00050 0.00316 0.00054
Cl23 -0.00020 -0.00011 -0.00098
Cl24 0.03182 0.03455 0.00466
Cl25 0.00115 0.00268 -0.00139
Cl26 -0.00057 -0.00057 0.00026
Cl27 -0.01258 0.01505 -0.00549
Cl28 -0.00001 -0.00018 -0.00081
Cl29 0.01163 0.01468 -0.01367
Cl30 -0.00068 0.00592 -0.00115
Cl31 -0.00129 0.00508 0.00077
Cl32 -0.00035 0.00150 0.00110
Cl33 0.00019 -0.00044 0.00115
Zn1 0.00039 -0.00367 0.00514
Zn2 0.00014 -0.00285 -0.00245
Zn3 -0.00539 -0.00611 -0.01152
Dy1 -0.00123 0.01029 0.00000
Dy2 -0.01759 0.04222 -0.00860
Dy3 -0.00139 -0.00065 -0.00034
Bi1 -0.02361 0.03655 0.00627
Bi2 0.00060 0.00067 0.00299
Bi3 -0.00623 -0.00975 0.01510
Bi4 0.00077 -0.00556 -0.00964
Bi5 -0.01123 -0.12608 0.00344
Bi6 0.00072 -0.00028 0.00484

Bi5 moved by -0.00338 -0.01462 0.00000; energy -144221.318818
Cl1 0.00004 -0.00105 0.00001
Cl2 -0.00160 0.01006 -0.00156
Cl3 -0.00042 -0.00046 0.00000
Cl4 -0.00181 0.00019 0.00250
Cl5 -0.00238 0.00837 -0.00062
Cl6 0.00094 -0.00034 -0.00082
Cl7 -0.00300 0.00369 -0.00357
Cl8 -0.00355 0.01410 0.00131
Cl9 -0.00164 0.00071 0.00296
Cl10 0.00006 -0.00057 0.00071
Cl11 0.00057 0.00004 0.00011
Cl12 0.00123 -0.00147 -0.00224
Cl13 0.00136 -0.00514 -0.00007
Cl14 0.00066 -0.00215 -0.00137
Cl15 0.00079 -0.00367 0.00066
Cl16 -0.01647 -0.01627 -0.00990
Cl17 -0.00038 0.00067 -0.00268
Cl18 -0.00029 0.00264 0.00360
Cl19 -0.00479 -0.00189 -0.00349
Cl20 -0.00089 -0.00294 -0.00256
Cl21 -0.00009 0.00052 -0.00131
Cl22 0.00024 -0.00376 -0.00122
Cl23 -0.00016 0.00016 -0.00139
Cl24 -0.03495 -0.03737 -0.00451
Cl25 -0.00016 -0.00115 0.00145
Cl26 -0.00053 0.00279 -0.00102
Cl27 0.01236 -0.01405 0.00579
Cl28 -0.00054 0.00078 -0.00070
Cl29 -0.01101 -0.01355 0.01334
Cl30 0.00170 -0.00196 0.00097
Cl31 -0.00044 -0.00682 0.00206
Cl32 -0.00030 0.00107 -0.00031
Cl33 -0.00015 0.00163 -0.00116
Zn1 -0.00051 0.00166 -0.00700
Zn2 -0.00063 0.00420 0.00157
Zn3 0.00426 0.00858 0.00840
Dy1 0.00261 -0.00718 0.00046
Dy2 0.01651 -0.03950 0.00713
Dy3 -0.00112 -0.00295 0.00272
Bi1 0.02630 -0.04043 -0.00703
Bi2 0.00084 0.00095 0.00169
Bi3 0.00392 0.01414 -0.01091
Bi4 0.00073 -0.00157 0.01437
Bi5 0.01228 0.12856 -0.00811
Bi6 0.00039 0.00074 0.00175

Bi5 moved by 0.00147 0.00360 0.01449; energy -144221.318805
Cl1 -0.00037 0.00003 -0.00134
Cl2 0.00109 -0.00464 0.00121
Cl3 0.00093 -0.00016 -0.00400
Cl4 0.00073 -0.00470 0.00012
Cl5 0.00029 -0.00354 0.00759
Cl6 0.00088 -0.00220 -0.00795
Cl7 -0.00032 0.00333 0.00347
Cl8 -0.00040 -0.00243 0.00316
Cl9 0.00047 -0.00319 0.00142
Cl10 -0.00155 -0.00019 -0.00304
Cl11 0.00175 -0.00239 -0.00455
Cl12 0.00165 0.00042 -0.00201
Cl13 0.00133 0.00502 0.00666
Cl14 0.00076 -0.00318 -0.00267
Cl15 0.00131 0.00076 -0.00159
Cl16 0.01452 0.01571 0.02355
Cl17 -0.00045 0.00190 -0.00575
Cl18 0.00098 -0.00331 0.00164
Cl19 -0.00198 0.00347 0.00707
Cl20 -0.00111 -0.00073 -0.00193
Cl21 -0.00039 0.00018 -0.00312
Cl22 -0.00063 -0.00001 -0.00352
Cl23 0.00034 -0.00017 -0.00271
Cl24 0.01346 0.01054 0.00740
Cl25 0.00205 0.00231 -0.00412
Cl26 -0.00121 0.00420 -0.00008
Cl27 0.02277 -0.00913 0.02798
Cl28 -0.00012 0.00065 -0.00318
Cl29 -0.03272 -0.00805 0.05233
Cl30 -0.00367 -0.00363 0.00385
Cl31 -0.00066 0.00091 -0.00367
Cl32 -0.00013 0.00129 -0.00383
Cl33 0.00014 0.00267 -0.00191
Zn1 -0.00093 0.00434 0.01052
Zn2 -0.00114 -0.00105 0.00480
Zn3 -0.00008 -0.00528 0.00419
Dy1 0.00007 0.00200 -0.00213
Dy2 -0.01043 0.00717 -0.02378
Dy3 -0.00134 -0.00366 0.00838
Bi1 -0.01052 0.01733 -0.01801
Bi2 0.00061 0.00120 0.00955
Bi3 -0.00144 0.01667 0.01949
Bi4 0.00898 -0.01702 0.01432
Bi5 -0.00323 -0.02486 -0.12687
Bi6 -0.00028 0.00142 0.01306

Bi5 moved by -0.00147 -0.00360 -0.01449; energy -144221.318879
Cl1 0.00048 -0.00136 0.00102
Cl2 -0.00089 0.00478 -0.00164
Cl3 -0.00143 -0.00078 0.00275
Cl4 -0.00020 0.00234 0.00019
Cl5 -0.00260 0.00238 -0.00567
Cl6 0.00061 0.00145 0.00436
Cl7 -0.00117 -0.00052 -0.00345
Cl8 0.00069 0.00418 -0.00125
Cl9 -0.00086 0.00402 -0.00258
Cl10 0.00113 -0.00023 0.00342
Cl11 -0.00039 0.00132 0.00222
Cl12 -0.00075 -0.00184 0.00316
Cl13 -0.00270 -0.00729 -0.00654
Cl14 0.00059 -0.00164 0.00014
Cl15 -0.00061 -0.00012 0.00190
Cl16 -0.01374 -0.01616 -0.02251
Cl17 0.00065 -0.00044 0.00359
Cl18 0.00022 0.00116 -0.00382
Cl19 0.00302 -0.00177 -0.00426
Cl20 0.00116 -0.00201 0.00097
Cl21 0.00023 0.00017 0.00089
Cl22 0.00037 -0.00060 0.00285
Cl23 -0.00071 0.00021 0.00034
Cl24 -0.01517 -0.01046 -0.00649
Cl25 -0.00107 -0.00079 0.00420
Cl26 0.00011 -0.00193 -0.00067
Cl27 -0.02276 0.00981 -0.02779
Cl28 -0.00043 -0.00005 0.00166
Cl29 0.03145 0.00840 -0.04964
Cl30 0.00493 0.00754 -0.00427
Cl31 -0.00108 -0.00269 0.00658
Cl32 -0.00051 0.00128 0.00461
Cl33 -0.00009 -0.00145 0.00190
Zn1 0.00084 -0.00649 -0.01249
Zn2 0.00065 0.00245 -0.00566
Zn3 -0.00097 0.00796 -0.00721
Dy1 0.00131 0.00107 0.00250
Dy2 0.00955 -0.00487 0.02223
Dy3 -0.00117 0.00005 -0.00598
Bi1 0.01297 -0.02111 0.01741
Bi2 0.00082 0.00040 -0.00485
Bi3 -0.00087 -0.01208 -0.01524
Bi4 -0.00743 0.00973 -0.00945
Bi5 0.00442 0.02689 0.11900
Bi6 0.00138 -0.00095 -0.00646

Bi6 moved by 0.01500 0.00000 0.00000; energy -144221.319149
Cl1 0.03043 0.02107 -0.00096
Cl2 0.00009 0.00010 -0.00027
Cl3 0.00179 0.00060 -0.00100
Cl4 0.00168 -0.00254 0.00138
Cl5 -0.00097 -0.00055 0.00077
Cl6 0.02883 -0.01057 -0.00318
Cl7 -0.00093 0.00161 -0.00063
Cl8 0.00009 0.00106 0.00089
Cl9 -0.00039 0.00029 -0.00077
Cl10 0.01393 0.00529 0.01268
Cl11 0.01360 0.00014 -0.00080
Cl12 0.00003 -0.00081 0.00209
Cl13 -0.00066 -0.00139 0.00002
Cl14 0.00118 0.00532 0.00029
Cl15 0.00136 0.00168 0.00228
Cl16 0.00027 -0.00102 0.00102
Cl17 0.00026 0.00244 -0.00302
Cl18 0.00232 -0.00242 -0.00317
Cl19 0.00054 0.00067 0.00199
Cl20 0.00021 -0.00137 -0.00049
Cl21 0.00090 -0.00110 0.00021
Cl22 0.00110 0.00179 0.00020
Cl23 0.02604 0.00106 -0.00448
Cl24 -0.00081 0.00053 0.00051
Cl25 -0.00072 0.00010 0.00180
Cl26 -0.00003 0.00146 0.00015
Cl27 -0.00019 0.00075 0.00009
Cl28 0.00869 0.00410 -0.00546
Cl29 -0.00003 0.00183 0.00097
Cl30 0.00033 0.00196 0.00056
Cl31 -0.00123 -0.00163 0.00116
Cl32 0.00530 0.00262 0.00209
Cl33 0.00144 0.00246 -0.00182
Zn1 0.00215 -0.00007 -0.00111
Zn2 -0.00284 -0.00084 -0.00177
Zn3 0.00010 0.00239 -0.00262
Dy1 -0.00361 -0.00379 0.00257
Dy2 -0.00088 0.00126 -0.00061
Dy3 -0.01235 -0.01910 0.00570
Bi1 0.00143 -0.00203 -0.00003
Bi2 -0.01587 -0.01678 -0.00320
Bi3 -0.01878 0.00507 -0.01505
Bi4 0.00047 -0.00703 0.00381
Bi5 0.00050 0.00077 -0.00312
Bi6 -0.08475 0.00460 0.01032

Bi6 moved by -0.01500 0.00000 0.00000; energy -144221.319130
Cl1 -0.03067 -0.02333 0.00077
Cl2 0.00012 0.00004 -0.00017
Cl3 -0.00228 -0.00154 -0.00025
Cl4 -0.00114 0.00018 -0.00108
Cl5 -0.00134 -0.00061 0.00113
Cl6 -0.02619 0.00893 -0.00129
Cl7 -0.00055 0.00119 0.00064
Cl8 0.00019 0.00071 0.00104
Cl9 0.00001 0.00049 -0.00033
Cl10 -0.01365 -0.00618 -0.01155
Cl11 -0.01235 -0.00120 -0.00179
Cl12 0.00088 -0.00060 -0.00095
Cl13 -0.00078 -0.00090 0.00009
Cl14 0.00018 -0.01017 -0.00283
Cl15 -0.00066 -0.00107 -0.00197
Cl16 0.00014 -0.00060 -0.00047
Cl17 -0.00008 -0.00099 0.00087
Cl18 -0.00111 0.00027 0.00097
Cl19 0.00050 0.00095 0.00095
Cl20 -0.00015 -0.00134 -0.00043
Cl21 -0.00109 0.00147 -0.00246
Cl22 -0.00136 -0.00239 -0.00090
Cl23 -0.02848 -0.00018 0.00234
Cl24 -0.00067 0.00017 0.00040
Cl25 0.00170 0.00141 -0.00175
Cl26 -0.00108 0.00082 -0.00093
Cl27 -0.00030 0.00036 0.00003
Cl28 -0.00931 -0.00329 0.00385
Cl29 0.00058 -0.00086 -0.00139
Cl30 0.00066 0.00206 -0.00068
Cl31 -0.00049 -0.00012 0.00167
Cl32 -0.00605 0.00005 -0.00126
Cl33 -0.00141 -0.00127 0.00183
Zn1 -0.00232 -0.00197 -0.00078
Zn2 0.00242 0.00224 0.00088
Zn3 -0.00118 0.00016 -0.00042
Dy1 0.00500 0.00686 -0.00210
Dy2 0.00005 0.00119 -0.00087
Dy3 0.01008 0.01563 -0.00334
Bi1 0.00107 -0.00176 -0.00071
Bi2 0.01730 0.01839 0.00791
Bi3 0.01648 -0.00051 0.01915
Bi4 0.00109 -0.00018 0.00103
Bi5 -0.00020 0.00060 -0.00129
Bi6 0.08645 -0.00310 -0.00358

Bi6 moved by 0.00338 0.01462 0.00000; energy -144221.318805
Cl1 0.03975 0.04262 -0.00162
Cl2 0.00003 -0.00004 -0.00021
Cl3 0.00006 -0.00272 0.00336
Cl4 -0.00060 0.00342 0.00022
Cl5 -0.00117 -0.00045 0.00168
Cl6 -0.00907 0.00994 -0.00202
Cl7 -0.00040 0.00048 0.00101
Cl8 0.00004 0.00062 0.00130
Cl9 0.00010 0.00074 0.00041
Cl10 -0.00289 0.00803 -0.00401
Cl11 0.00517 0.00969 0.00237
Cl12 0.00153 0.00002 -0.00184
Cl13 -0.00079 -0.00098 -0.00030
Cl14 0.00259 -0.01266 -0.00401
Cl15 0.00051 -0.00263 -0.00060
Cl16 0.00030 -0.00048 -0.00067
Cl17 0.00008 -0.00563 -0.00053
Cl18 0.00036 0.00082 -0.00222
Cl19 0.00042 0.00082 0.00016
Cl20 -0.00087 -0.00196 -0.00426
Cl21 0.00588 -0.01468 -0.00236
Cl22 0.00230 -0.00278 -0.00335
Cl23 -0.00218 0.00524 -0.00062
Cl24 -0.00072 0.00034 0.00050
Cl25 0.00215 0.00567 -0.00075
Cl26 0.00163 -0.00236 0.00208
Cl27 -0.00009 0.00025 0.00028
Cl28 0.01320 0.01199 -0.00591
Cl29 0.00067 -0.00076 -0.00154
Cl30 0.00059 0.00209 0.00017
Cl31 -0.00129 0.00076 0.00148
Cl32 0.00833 0.00605 -0.00273
Cl33 0.00170 -0.00294 0.00407
Zn1 -0.00029 -0.00199 -0.00199
Zn2 -0.00731 -0.00515 0.01221
Zn3 0.00029 -0.00090 0.00172
Dy1 -0.00393 -0.00696 -0.01280
Dy2 -0.00056 0.00138 0.00040
Dy3 -0.01799 0.03637 0.00585
Bi1 0.00099 -0.00165 -0.00225
Bi2 -0.02219 0.04147 -0.00820
Bi3 0.00046 0.00152 0.01746
Bi4 -0.00233 0.00743 0.00217
Bi5 -0.00023 0.00031 -0.00105
Bi6 -0.01422 -0.13032 0.00694

Bi6 moved by -0.00338 -0.01462 0.00000; energy -144221.318782
Cl1 -0.04201 -0.04800 0.00187
Cl2 0.00018 0.00018 -0.00024
Cl3 -0.00058 0.00177 -0.00460
Cl4 0.00112 -0.00574 0.00009
Cl5 -0.00114 -0.00070 0.00021
Cl6 0.01073 -0.01078 -0.00181
Cl7 -0.00108 0.00233 -0.00099
Cl8 0.00024 0.00115 0.00062
Cl9 -0.00048 0.00004 -0.00152
Cl10 0.00258 -0.00860 0.00447
Cl11 -0.00377 -0.01066 -0.00480
Cl12 -0.00061 -0.00142 0.00298
Cl13 -0.00066 -0.00131 0.00040
Cl14 -0.00124 0.00778 0.00146
Cl15 0.00021 0.00320 0.00091
Cl16 0.00011 -0.00113 0.00119
Cl17 0.00012 0.00707 -0.00160
Cl18 0.00085 -0.00294 -0.00003
Cl19 0.00061 0.00081 0.00276
Cl20 0.00091 -0.00076 0.00328
Cl21 -0.00604 0.01500 0.00012
Cl22 -0.00259 0.00213 0.00267
Cl23 0.00185 -0.00509 -0.00175
Cl24 -0.00075 0.00036 0.00041
Cl25 -0.00115 -0.00412 0.00081
Cl26 -0.00272 0.00462 -0.00283
Cl27 -0.00040 0.00085 -0.00016
Cl28 -0.01336 -0.01008 0.00361
Cl29 -0.00011 0.00170 0.00111
Cl30 0.00041 0.00193 -0.00029
Cl31 -0.00044 -0.00249 0.00135
Cl32 -0.00879 -0.00290 0.00380
Cl33 -0.00162 0.00414 -0.00404
Zn1 0.00013 -0.00005 0.00009
Zn2 0.00673 0.00645 -0.01296
Zn3 -0.00134 0.00342 -0.00472
Dy1 0.00525 0.00989 0.01313
Dy2 -0.00028 0.00106 -0.00183
Dy3 0.01523 -0.03970 -0.00347
Bi1 0.00151 -0.00214 0.00152
Bi2 0.02380 -0.03992 0.01303
Bi3 -0.00273 0.00314 -0.01315
Bi4 0.00386 -0.01458 0.00263
Bi5 0.00053 0.00108 -0.00333
Bi6 0.01696 0.13300 -0.00044

Bi6 moved by 0.00147 0.00360 0.01449; energy -144221.319100
Cl1 0.00953 0.00816 0.00712
Cl2 -0.00012 0.00135 -0.00147
Cl3 0.00009 0.00053 0.00144
Cl4 -0.00016 0.00020 -0.00185
Cl5 -0.00160 0.00049 -0.00291
Cl6 -0.01975 0.01315 0.01702
Cl7 -0.00171 0.00262 -0.00187
Cl8 0.00064 0.00112 -0.00118
Cl9 -0.00099 0.00206 -0.00529
Cl10 0.01433 0.00569 0.02446
Cl11 0.01738 0.00582 0.00999
Cl12 0.00199 -0.00122 -0.00166
Cl13 -0.00116 -0.00149 -0.00172
Cl14 0.00087 0.00231 0.00141
Cl15 0.00298 -0.00528 -0.00046
Cl16 0.00013 -0.00154 -0.00376
Cl17 -0.00017 -0.00128 0.00428
Cl18 0.00176 -0.00036 -0.00876
Cl19 0.00040 -0.00003 -0.00323
Cl20 -0.00144 -0.00293 -0.00416
Cl21 0.00203 -0.00273 0.00139
Cl22 0.00032 -0.00448 -0.00019
Cl23 -0.00410 0.00096 0.00681
Cl24 -0.00074 -0.00083 -0.00085
Cl25 0.00355 0.00255 -0.00586
Cl26 0.00006 0.00242 0.00016
Cl27 -0.00056 0.00036 -0.00297
Cl28 -0.00441 -0.00397 0.01566
Cl29 0.00091 -0.00139 -0.00495
Cl30 0.00085 0.00262 -0.00540
Cl31 -0.00069 -0.00115 -0.00103
Cl32 0.00779 0.00405 0.00827
Cl33 -0.00051 0.00195 0.00412
Zn1 -0.00183 -0.00514 0.00872
Zn2 -0.00436 0.00464 0.00966
Zn3 0.00102 0.00210 0.00470
Dy1 -0.00103 -0.01550 0.00905
Dy2 -0.00149 0.00115 0.00874
Dy3 -0.00089 0.00645 -0.02021
Bi1 0.00193 -0.00396 0.00891
Bi2 -0.00786 -0.01244 -0.01418
Bi3 -0.01137 0.01906 0.02290
Bi4 -0.00024 0.00127 0.00158
Bi5 -0.00065 0.00229 0.00745
Bi6 -0.00071 -0.02964 -0.08986

Bi6 moved by -0.00147 -0.00360 -0.01449; energy -144221.318994
Cl1 -0.00932 -0.00949 -0.00734
Cl2 0.00033 -0.00121 0.00103
Cl3 -0.00061 -0.00148 -0.00264
Cl4 0.00069 -0.00255 0.00216
Cl5 -0.00070 -0.00166 0.00482
Cl6 0.02212 -0.01449 -0.02112
Cl7 0.00024 0.00017 0.00187
Cl8 -0.00036 0.00065 0.00311
Cl9 0.00062 -0.00126 0.00419
Cl10 -0.01394 -0.00666 -0.02335
Cl11 -0.01698 -0.00705 -0.01419
Cl12 -0.00108 -0.00020 0.00282
Cl13 -0.00029 -0.00080 0.00182
Cl14 0.00046 -0.00711 -0.00395
Cl15 -0.00230 0.00593 0.00077
Cl16 0.00028 -0.00007 0.00431
Cl17 0.00035 0.00276 -0.00650
Cl18 -0.00056 -0.00178 0.00656
Cl19 0.00064 0.00165 0.00617
Cl20 0.00149 0.00020 0.00322
Cl21 -0.00216 0.00301 -0.00361
Cl22 -0.00058 0.00388 -0.00054
Cl23 0.00371 -0.00076 -0.00923
Cl24 -0.00073 0.00154 0.00176
Cl25 -0.00250 -0.00101 0.00587
Cl26 -0.00116 -0.00016 -0.00094
Cl27 0.00007 0.00075 0.00308
Cl28 0.00388 0.00466 -0.01716
Cl29 -0.00036 0.00236 0.00453
Cl30 0.00014 0.00142 0.00526
Cl31 -0.00103 -0.00060 0.00386
Cl32 -0.00827 -0.00093 -0.00703
Cl33 0.00056 -0.00075 -0.00417
Zn1 0.00162 0.00306 -0.01057
Zn2 0.00381 -0.00318 -0.01046
Zn3 -0.00208 0.00046 -0.00775
Dy1 0.00242 0.01871 -0.00868
Dy2 0.00065 0.00130 -0.01022
Dy3 -0.00171 -0.01020 0.02258
Bi1 0.00056 0.00016 -0.00965
Bi2 0.00917 0.01421 0.01878
Bi3 0.00927 -0.01469 -0.01886
Bi4 0.00179 -0.00852 0.00335
Bi5 0.00095 -0.00092 -0.01185
Bi6 0.00088 0.03065 0.09785
```

The force constants are Φ(iα, jβ) = −ΔF(jβ)/Δu(iα), with the forces at rest taken off. In the first cell the force on Cl1 changes by -0.07876 eV/Å along its shift, so its spring that way is 0.07876/0.015 = 5.251 eV/Å² from this one sense. The two senses are averaged, and symmetry supplies the other atoms.

An exact Φ is symmetric, and each row sums to zero over the atoms, since moving the whole crystal costs nothing. The raw one is asymmetric by 0.00021 eV/Å² in root mean square and 0.0033 at most, and its sums miss zero by up to 0.00036. Both faults were taken out. That repair, weighted by the masses and applied to a mode's eigenvector, measures the mode's noise, which is taken as no less than the root-mean-square asymmetry divided by the mode's mean mass, weighted by the squared displacements. For the lowest mode its size is 6.95e-06 eV/Å²/amu, which is worth 521.47 × √6.95e-06 = 1.4 cm⁻¹. A mode whose frequency is under its own noise can't be told from zero.

Each site's own block of Φ gives the springs that hold it when all other atoms stand still, and the frequencies at which it would rattle alone:

| Site | Atoms | Principal springs (eV/Å²) | Lone frequencies (cm⁻¹) |
| --- | --- | --- | --- |
| Cl1 | 1 | 1.21 3.51 6.47 | 96 164 223 |
| Cl2 | 1 | 1.58 4.42 7.70 | 110 184 243 |
| Cl3 | 1 | 0.91 1.26 11.92 | 84 98 302 |
| Cl4 | 1 | 2.50 5.04 6.41 | 138 197 222 |
| Cl5 | 1 | 2.89 4.02 7.14 | 149 176 234 |
| Cl6 | 1 | 2.02 5.39 6.34 | 124 203 220 |
| Cl7 | 1 | 2.96 3.38 6.35 | 151 161 221 |
| Cl8 | 1 | 1.67 4.45 7.11 | 113 185 234 |
| Cl9 | 1 | 1.40 4.46 8.78 | 104 185 259 |
| Cl10 | 1 | 1.58 2.89 5.44 | 110 149 204 |
| Cl11 | 1 | 3.51 4.50 5.31 | 164 186 202 |
| Cl12 | 1 | 1.20 7.38 9.24 | 96 238 266 |
| Cl13 | 1 | 1.95 3.65 6.86 | 122 167 229 |
| Cl14 | 1 | 1.59 4.58 6.32 | 110 187 220 |
| Cl15 | 1 | 2.13 4.38 6.51 | 128 183 223 |
| Cl16 | 1 | 2.73 4.38 6.80 | 145 183 228 |
| Cl17 | 1 | 2.04 5.15 6.82 | 125 199 229 |
| Cl18 | 1 | 2.77 4.89 6.33 | 146 194 220 |
| Cl19 | 1 | 2.39 4.37 8.69 | 135 183 258 |
| Cl20 | 1 | 1.05 6.93 9.35 | 90 230 268 |
| Cl21 | 1 | 1.52 4.39 6.39 | 108 184 221 |
| Cl22 | 1 | 2.46 3.25 6.28 | 137 158 220 |
| Cl23 | 1 | 1.99 3.84 6.25 | 123 172 219 |
| Cl24 | 1 | 1.57 3.69 5.83 | 110 168 211 |
| Cl25 | 1 | 1.19 5.92 9.53 | 96 213 270 |
| Cl26 | 1 | 2.58 5.15 6.99 | 141 199 231 |
| Cl27 | 1 | 2.27 3.20 6.95 | 132 157 231 |
| Cl28 | 1 | 3.20 4.21 6.25 | 157 180 219 |
| Cl29 | 1 | 2.40 3.31 8.20 | 136 159 251 |
| Cl30 | 1 | 1.74 3.74 8.61 | 116 169 257 |
| Cl31 | 1 | 1.06 6.29 9.62 | 90 220 272 |
| Cl32 | 1 | 2.90 4.70 8.03 | 149 190 248 |
| Cl33 | 1 | 3.71 4.97 6.48 | 169 195 223 |
| Zn1 | 1 | 6.23 7.38 10.27 | 161 175 207 |
| Zn2 | 1 | 5.60 7.92 9.23 | 153 182 196 |
| Zn3 | 1 | 6.75 8.10 9.15 | 168 184 195 |
| Dy1 | 1 | 6.24 7.49 11.78 | 102 112 140 |
| Dy2 | 1 | 7.30 8.50 12.73 | 111 119 146 |
| Dy3 | 1 | 7.33 8.98 11.75 | 111 123 140 |
| Bi1 | 1 | 5.13 5.46 9.53 | 82 84 111 |
| Bi2 | 1 | 5.42 8.47 12.68 | 84 105 128 |
| Bi3 | 1 | 5.84 6.34 9.08 | 87 91 109 |
| Bi4 | 1 | 5.30 5.55 8.94 | 83 85 108 |
| Bi5 | 1 | 5.82 8.44 9.14 | 87 105 109 |
| Bi6 | 1 | 5.48 6.76 9.09 | 84 94 109 |

#### The modes

Dividing Φ by the square roots of the two masses gives the dynamical matrix, whose eigenvalues are the squared frequencies. Three are the crystal's rigid translations, which leaves 132 optical modes. The matrix was first split by the point group's representations, so that each mode has a label however close two frequencies lie. By symmetry the optical modes are 132A, allowed in both Raman and infrared spectra.

For the highest mode the eigenvalue is 0.3971 eV/Å²/amu, and 521.47 × √0.3971 = 328.6 cm⁻¹. These are transverse frequencies, without the field of a long polar wave. The number of atoms that take part is the inverse of the sum of the squares of their shares of the kinetic energy.

| Mode | cm⁻¹ | THz | Symmetry | Allowed in | Atoms taking part | Kinetic energy and motion |
| --- | --- | --- | --- | --- | --- | --- |
| 1 | 23.2 | 0.69 | A | Raman and infrared | 11.1 | Bi 48%, Cl 36% |
| 2 | 25.4 | 0.76 | A | Raman and infrared | 9.3 | Bi 56%, Cl 30% |
| 3 | 27.2 | 0.81 | A | Raman and infrared | 18.6 | Bi 46%, Cl 34% |
| 4 | 31.6 | 0.95 | A | Raman and infrared | 12.2 | Bi 50%, Cl 28% |
| 5 | 33.8 | 1.01 | A | Raman and infrared | 11.6 | Bi 63%, Cl 29% |
| 6 | 34.2 | 1.02 | A | Raman and infrared | 13.4 | Bi 47%, Cl 35%, Zn 16% |
| 7 | 36.2 | 1.09 | A | Raman and infrared | 8.5 | Bi 65%, Cl 25% |
| 8 | 37.7 | 1.13 | A | Raman and infrared | 8.2 | Bi 75%, Cl 18% |
| 9 | 40.1 | 1.20 | A | Raman and infrared | 6.4 | Bi 76%, Cl 17% |
| 10 | 41.7 | 1.25 | A | Raman and infrared | 13.2 | Bi 60%, Cl 26% |
| 11 | 43.5 | 1.30 | A | Raman and infrared | 14.4 | Bi 40%, Cl 29%, Zn 17% |
| 12 | 44.3 | 1.33 | A | Raman and infrared | 6.8 | Bi 66%, Cl 18% |
| 13 | 47.8 | 1.43 | A | Raman and infrared | 9.3 | Dy 35%, Bi 32%, Cl 25% |
| 14 | 48.3 | 1.45 | A | Raman and infrared | 9.3 | Dy 44%, Bi 29%, Cl 24% |
| 15 | 50.9 | 1.53 | A | Raman and infrared | 10.1 | Dy 41%, Bi 34%, Cl 22% |
| 16 | 53.8 | 1.61 | A | Raman and infrared | 9.5 | Dy 32%, Bi 31%, Cl 22% |
| 17 | 55.6 | 1.67 | A | Raman and infrared | 15.9 | Cl 35%, Zn 27%, Dy 23% |
| 18 | 56.5 | 1.69 | A | Raman and infrared | 14.2 | Cl 42%, Bi 27%, Zn 24% |
| 19 | 61.3 | 1.84 | A | Raman and infrared | 14.0 | Cl 42%, Zn 25%, Dy 19% |
| 20 | 63.0 | 1.89 | A | Raman and infrared | 16.9 | Cl 51%, Dy 20%, Bi 17% |
| 21 | 64.5 | 1.93 | A | Raman and infrared | 14.2 | Bi 33%, Cl 33%, Dy 19% |
| 22 | 67.6 | 2.03 | A | Raman and infrared | 9.0 | Cl 64%, Bi 22% |
| 23 | 70.6 | 2.12 | A | Raman and infrared | 17.7 | Cl 67%, Zn 16% |
| 24 | 71.0 | 2.13 | A | Raman and infrared | 15.0 | Cl 59%, Zn 24% |
| 25 | 74.5 | 2.23 | A | Raman and infrared | 19.0 | Cl 56%, Bi 34% |
| 26 | 75.2 | 2.25 | A | Raman and infrared | 16.5 | Cl 57%, Bi 24%, Zn 16% |
| 27 | 77.5 | 2.32 | A | Raman and infrared | 16.4 | Cl 75% |
| 28 | 80.1 | 2.40 | A | Raman and infrared | 9.5 | Cl 75% |
| 29 | 82.8 | 2.48 | A | Raman and infrared | 20.8 | Cl 55%, Bi 27% |
| 30 | 83.5 | 2.50 | A | Raman and infrared | 15.4 | Cl 53%, Bi 38% |
| 31 | 86.1 | 2.58 | A | Raman and infrared | 18.7 | Cl 68% |
| 32 | 86.8 | 2.60 | A | Raman and infrared | 20.4 | Cl 70% |
| 33 | 87.6 | 2.63 | A | Raman and infrared | 17.5 | Cl 73% |
| 34 | 89.0 | 2.67 | A | Raman and infrared | 16.5 | Cl 46%, Bi 25%, Dy 19% |
| 35 | 91.7 | 2.75 | A | Raman and infrared | 13.3 | Cl 79% |
| 36 | 93.3 | 2.80 | A | Raman and infrared | 18.4 | Cl 70% |
| 37 | 95.3 | 2.86 | A | Raman and infrared | 17.4 | Cl 62%, Bi 21% |
| 38 | 95.8 | 2.87 | A | Raman and infrared | 22.5 | Cl 69%, Bi 22% |
| 39 | 96.4 | 2.89 | A | Raman and infrared | 27.2 | Cl 67% |
| 40 | 99.4 | 2.98 | A | Raman and infrared | 15.6 | Cl 77% |
| 41 | 100.2 | 3.00 | A | Raman and infrared | 25.7 | Cl 65%, Bi 24% |
| 42 | 101.1 | 3.03 | A | Raman and infrared | 23.6 | Cl 81% |
| 43 | 102.4 | 3.07 | A | Raman and infrared | 16.5 | Cl 69%, Bi 22% |
| 44 | 103.6 | 3.11 | A | Raman and infrared | 20.7 | Cl 55%, Bi 27% |
| 45 | 104.8 | 3.14 | A | Raman and infrared | 14.4 | Cl 62%, Dy 21% |
| 46 | 107.1 | 3.21 | A | Raman and infrared | 16.3 | Cl 76% |
| 47 | 109.4 | 3.28 | A | Raman and infrared | 15.4 | Cl 75% |
| 48 | 111.3 | 3.34 | A | Raman and infrared | 18.6 | Cl 78% |
| 49 | 114.4 | 3.43 | A | Raman and infrared | 19.9 | Cl 68%, Bi 17% |
| 50 | 115.0 | 3.45 | A | Raman and infrared | 14.8 | Cl 70%, Dy 18% |
| 51 | 117.8 | 3.53 | A | Raman and infrared | 12.7 | Cl 81% |
| 52 | 121.4 | 3.64 | A | Raman and infrared | 23.7 | Cl 80% |
| 53 | 122.5 | 3.67 | A | Raman and infrared | 17.4 | Cl 84% |
| 54 | 125.5 | 3.76 | A | Raman and infrared | 12.1 | Cl 86% |
| 55 | 125.8 | 3.77 | A | Raman and infrared | 15.1 | Cl 78% |
| 56 | 126.9 | 3.80 | A | Raman and infrared | 21.0 | Cl 76%, Dy 16% |
| 57 | 129.2 | 3.87 | A | Raman and infrared | 24.3 | Cl 76% |
| 58 | 129.7 | 3.89 | A | Raman and infrared | 23.0 | Cl 83% |
| 59 | 134.0 | 4.02 | A | Raman and infrared | 19.9 | Cl 68%, Zn 22% |
| 60 | 134.8 | 4.04 | A | Raman and infrared | 20.1 | Cl 74% |
| 61 | 136.5 | 4.09 | A | Raman and infrared | 15.5 | Cl 88% |
| 62 | 138.3 | 4.14 | A | Raman and infrared | 21.8 | Cl 87% |
| 63 | 139.0 | 4.17 | A | Raman and infrared | 16.4 | Cl 87% |
| 64 | 140.1 | 4.20 | A | Raman and infrared | 12.6 | Cl 91% |
| 65 | 142.1 | 4.26 | A | Raman and infrared | 14.1 | Cl 90% |
| 66 | 146.6 | 4.40 | A | Raman and infrared | 22.9 | Cl 89% |
| 67 | 151.7 | 4.55 | A | Raman and infrared | 17.1 | Cl 94% |
| 68 | 153.1 | 4.59 | A | Raman and infrared | 12.1 | Cl 94% |
| 69 | 154.7 | 4.64 | A | Raman and infrared | 15.4 | Cl 93% |
| 70 | 156.2 | 4.68 | A | Raman and infrared | 9.8 | Cl 96% |
| 71 | 161.3 | 4.84 | A | Raman and infrared | 13.6 | Cl 95% |
| 72 | 163.1 | 4.89 | A | Raman and infrared | 14.2 | Cl 93% |
| 73 | 165.1 | 4.95 | A | Raman and infrared | 15.2 | Cl 94% |
| 74 | 166.9 | 5.00 | A | Raman and infrared | 9.0 | Cl 97% |
| 75 | 167.6 | 5.02 | A | Raman and infrared | 9.3 | Cl 94% |
| 76 | 174.7 | 5.24 | A | Raman and infrared | 11.9 | Cl 93% |
| 77 | 176.9 | 5.30 | A | Raman and infrared | 12.8 | Cl 93% |
| 78 | 179.2 | 5.37 | A | Raman and infrared | 16.3 | Cl 95% |
| 79 | 181.3 | 5.44 | A | Raman and infrared | 12.7 | Cl 96% |
| 80 | 184.2 | 5.52 | A | Raman and infrared | 21.6 | Cl 94% |
| 81 | 184.5 | 5.53 | A | Raman and infrared | 17.5 | Cl 92% |
| 82 | 190.1 | 5.70 | A | Raman and infrared | 11.0 | Cl 94% |
| 83 | 190.5 | 5.71 | A | Raman and infrared | 16.4 | Cl 95% |
| 84 | 191.7 | 5.75 | A | Raman and infrared | 13.2 | Cl 93% |
| 85 | 194.4 | 5.83 | A | Raman and infrared | 17.8 | Cl 91% |
| 86 | 196.8 | 5.90 | A | Raman and infrared | 11.7 | Cl 92% |
| 87 | 199.5 | 5.98 | A | Raman and infrared | 12.5 | Cl 91% |
| 88 | 199.9 | 5.99 | A | Raman and infrared | 14.4 | Cl 94% |
| 89 | 204.2 | 6.12 | A | Raman and infrared | 16.6 | Cl 95% |
| 90 | 205.4 | 6.16 | A | Raman and infrared | 18.0 | Cl 95% |
| 91 | 207.3 | 6.22 | A | Raman and infrared | 16.4 | Cl 92% |
| 92 | 207.6 | 6.22 | A | Raman and infrared | 14.5 | Cl 93% |
| 93 | 212.5 | 6.37 | A | Raman and infrared | 14.3 | Cl 92% |
| 94 | 214.2 | 6.42 | A | Raman and infrared | 13.4 | Cl 95% |
| 95 | 217.3 | 6.51 | A | Raman and infrared | 11.8 | Cl 91% |
| 96 | 218.0 | 6.54 | A | Raman and infrared | 12.1 | Cl 93% |
| 97 | 220.3 | 6.61 | A | Raman and infrared | 12.4 | Cl 96% |
| 98 | 221.9 | 6.65 | A | Raman and infrared | 5.8 | Cl 92% |
| 99 | 223.4 | 6.70 | A | Raman and infrared | 13.4 | Cl 96% |
| 100 | 226.8 | 6.80 | A | Raman and infrared | 14.6 | Cl 89% |
| 101 | 228.7 | 6.86 | A | Raman and infrared | 13.8 | Cl 92% |
| 102 | 230.4 | 6.91 | A | Raman and infrared | 9.9 | Cl 94% |
| 103 | 232.3 | 6.96 | A | Raman and infrared | 15.9 | Cl 90% |
| 104 | 233.1 | 6.99 | A | Raman and infrared | 15.7 | Cl 93% |
| 105 | 234.1 | 7.02 | A | Raman and infrared | 12.1 | Cl 89% |
| 106 | 236.9 | 7.10 | A | Raman and infrared | 10.9 | Cl 93% |
| 107 | 240.1 | 7.20 | A | Raman and infrared | 11.2 | Cl 90% |
| 108 | 240.8 | 7.22 | A | Raman and infrared | 10.1 | Cl 90% |
| 109 | 242.0 | 7.26 | A | Raman and infrared | 19.4 | Cl 89% |
| 110 | 244.0 | 7.31 | A | Raman and infrared | 20.5 | Cl 92% |
| 111 | 245.6 | 7.36 | A | Raman and infrared | 12.6 | Cl 88% |
| 112 | 246.4 | 7.39 | A | Raman and infrared | 19.0 | Cl 89% |
| 113 | 248.6 | 7.45 | A | Raman and infrared | 11.5 | Cl 89% |
| 114 | 252.0 | 7.56 | A | Raman and infrared | 8.4 | Cl 88% |
| 115 | 254.5 | 7.63 | A | Raman and infrared | 19.3 | Cl 89% |
| 116 | 258.2 | 7.74 | A | Raman and infrared | 10.4 | Cl 82% |
| 117 | 261.1 | 7.83 | A | Raman and infrared | 15.7 | Cl 82% |
| 118 | 262.9 | 7.88 | A | Raman and infrared | 15.7 | Cl 93% |
| 119 | 264.2 | 7.92 | A | Raman and infrared | 9.8 | Cl 90% |
| 120 | 269.1 | 8.07 | A | Raman and infrared | 9.7 | Cl 95% |
| 121 | 273.1 | 8.19 | A | Raman and infrared | 9.8 | Cl 78%, Zn 21%; stretches Zn–Cl |
| 122 | 274.7 | 8.23 | A | Raman and infrared | 13.6 | Cl 80%, Zn 17%; stretches Zn–Cl |
| 123 | 279.0 | 8.37 | A | Raman and infrared | 7.5 | Cl 88% |
| 124 | 284.4 | 8.53 | A | Raman and infrared | 8.3 | Cl 78%, Zn 21%; stretches Zn–Cl |
| 125 | 286.3 | 8.58 | A | Raman and infrared | 10.2 | Cl 76%, Zn 22%; stretches Zn–Cl |
| 126 | 292.8 | 8.78 | A | Raman and infrared | 8.4 | Cl 70%, Zn 28%; stretches Zn–Cl |
| 127 | 296.8 | 8.90 | A | Raman and infrared | 7.8 | Cl 75%, Zn 25%; stretches Zn–Cl |
| 128 | 301.8 | 9.05 | A | Raman and infrared | 4.6 | Cl 75%, Zn 25%; stretches Zn–Cl |
| 129 | 308.5 | 9.25 | A | Raman and infrared | 8.2 | Cl 79%, Zn 20%; stretches Zn–Cl |
| 130 | 318.4 | 9.54 | A | Raman and infrared | 5.2 | Cl 70%, Zn 29%; stretches Zn–Cl |
| 131 | 321.2 | 9.63 | A | Raman and infrared | 5.1 | Cl 78%, Zn 21%; stretches Zn–Cl |
| 132 | 328.6 | 9.85 | A | Raman and infrared | 1.5 | Cl 85% |

The eigenvectors of the lowest and highest modes follow, weighted by mass and of unit length, with one partner of any degenerate set:

| Atom | 23 cm⁻¹ (A) | 25 cm⁻¹ (A) | 27 cm⁻¹ (A) | 321 cm⁻¹ (A) | 329 cm⁻¹ (A) |
| --- | --- | --- | --- | --- | --- |
| Cl1 | 0.131 0.024 0.049 | 0.070 -0.063 -0.023 | 0.037 -0.077 0.055 | 0.003 -0.019 0.000 | -0.027 0.032 -0.012 |
| Cl2 | -0.110 -0.031 -0.005 | -0.076 0.012 0.058 | 0.038 0.098 -0.040 | -0.004 -0.010 -0.004 | -0.005 0.004 -0.006 |
| Cl3 | 0.215 0.101 0.054 | 0.040 -0.111 -0.026 | 0.099 -0.055 0.045 | 0.054 0.011 -0.114 | -0.365 -0.121 0.805 |
| Cl4 | -0.031 0.001 -0.030 | 0.052 0.009 -0.017 | -0.066 -0.041 0.003 | 0.001 -0.001 -0.002 | 0.000 0.007 -0.003 |
| Cl5 | -0.097 -0.033 -0.040 | 0.009 0.027 0.029 | -0.038 0.059 0.017 | -0.003 -0.015 -0.017 | -0.004 -0.003 -0.022 |
| Cl6 | 0.047 0.022 -0.019 | 0.080 -0.016 -0.016 | -0.037 -0.074 -0.019 | 0.009 -0.015 -0.025 | -0.015 0.012 -0.029 |
| Cl7 | -0.072 -0.012 0.043 | 0.032 0.026 -0.039 | -0.074 -0.017 0.053 | -0.006 0.000 -0.007 | -0.008 -0.004 -0.020 |
| Cl8 | -0.119 -0.094 -0.047 | -0.109 0.126 0.047 | 0.063 0.071 -0.008 | -0.001 -0.010 -0.001 | 0.014 0.004 -0.031 |
| Cl9 | -0.072 -0.012 -0.075 | -0.164 0.018 0.114 | 0.083 0.095 -0.066 | -0.028 -0.220 0.030 | -0.020 -0.095 -0.026 |
| Cl10 | 0.124 0.100 -0.001 | 0.025 -0.076 0.012 | 0.053 -0.048 -0.003 | -0.002 -0.025 -0.016 | 0.020 0.057 0.025 |
| Cl11 | 0.025 0.023 0.033 | 0.065 -0.016 -0.019 | -0.048 -0.049 0.017 | 0.000 -0.002 -0.021 | 0.003 0.002 -0.005 |
| Cl12 | 0.029 0.047 0.035 | -0.023 -0.089 -0.055 | 0.119 0.054 -0.014 | -0.448 0.140 0.024 | -0.072 0.023 0.017 |
| Cl13 | -0.101 -0.055 0.017 | -0.039 0.058 -0.013 | 0.008 0.088 -0.053 | 0.001 0.001 -0.011 | 0.002 0.004 -0.003 |
| Cl14 | 0.121 0.079 0.069 | 0.043 -0.068 -0.038 | 0.019 -0.044 0.040 | -0.002 0.010 0.006 | -0.016 -0.058 -0.014 |
| Cl15 | -0.016 -0.005 -0.034 | 0.046 0.011 -0.014 | -0.103 -0.057 -0.013 | 0.002 0.000 0.002 | -0.001 -0.001 -0.002 |
| Cl16 | -0.104 -0.046 0.009 | -0.016 0.057 -0.031 | -0.026 0.024 0.011 | -0.009 0.004 -0.034 | -0.011 0.000 -0.021 |
| Cl17 | 0.057 0.028 -0.015 | 0.033 -0.031 -0.001 | -0.095 -0.031 0.026 | 0.002 0.017 -0.016 | -0.003 -0.022 -0.026 |
| Cl18 | -0.076 -0.023 0.017 | 0.012 0.019 0.001 | -0.040 0.019 -0.019 | 0.001 -0.004 -0.021 | 0.001 -0.001 -0.025 |
| Cl19 | -0.053 -0.058 0.044 | -0.065 0.095 -0.037 | 0.073 0.088 0.018 | 0.028 0.033 0.082 | 0.002 0.005 -0.002 |
| Cl20 | -0.003 0.008 0.033 | -0.058 -0.012 -0.054 | 0.112 0.141 -0.046 | 0.562 -0.103 0.140 | 0.047 0.006 0.023 |
| Cl21 | 0.160 0.053 0.013 | 0.047 -0.104 -0.016 | 0.070 -0.067 0.011 | -0.012 0.015 -0.005 | 0.069 -0.048 0.039 |
| Cl22 | 0.020 0.000 0.023 | 0.050 0.016 -0.001 | -0.115 -0.029 -0.013 | 0.003 0.003 -0.002 | 0.011 0.007 -0.022 |
| Cl23 | 0.088 0.057 0.033 | 0.047 -0.073 -0.043 | 0.025 -0.057 0.054 | 0.002 0.007 -0.012 | -0.009 0.003 0.001 |
| Cl24 | -0.088 -0.060 -0.028 | -0.114 0.089 0.072 | 0.021 0.032 -0.065 | 0.002 0.009 0.009 | 0.000 -0.010 -0.003 |
| Cl25 | 0.015 0.016 -0.007 | -0.034 -0.093 0.032 | 0.100 0.066 0.000 | -0.060 0.002 0.123 | -0.050 -0.044 0.071 |
| Cl26 | -0.020 -0.024 -0.031 | 0.043 0.031 -0.015 | -0.098 0.001 0.030 | 0.000 0.001 0.001 | 0.003 -0.006 -0.002 |
| Cl27 | -0.080 -0.050 -0.021 | -0.042 0.072 0.005 | -0.067 -0.011 -0.017 | -0.015 0.011 -0.029 | -0.010 0.002 -0.023 |
| Cl28 | 0.076 0.036 0.022 | 0.061 -0.034 -0.020 | -0.024 -0.056 -0.016 | 0.002 0.004 -0.017 | 0.002 0.002 -0.007 |
| Cl29 | -0.066 -0.050 0.021 | -0.015 0.078 0.011 | -0.074 0.007 -0.043 | 0.011 0.003 -0.033 | 0.012 0.003 -0.040 |
| Cl30 | -0.073 -0.043 -0.018 | -0.075 -0.001 0.031 | 0.030 0.108 -0.012 | 0.076 0.045 0.105 | 0.010 0.006 0.000 |
| Cl31 | -0.034 0.002 -0.043 | -0.052 0.030 0.038 | 0.061 0.120 -0.023 | -0.161 0.261 -0.006 | 0.015 -0.001 -0.003 |
| Cl32 | 0.065 0.031 0.045 | 0.009 -0.099 -0.002 | 0.099 -0.035 -0.027 | 0.014 0.003 -0.016 | -0.005 0.009 0.027 |
| Cl33 | 0.040 0.011 0.049 | 0.055 -0.021 -0.043 | -0.057 -0.057 0.052 | 0.000 0.003 -0.018 | 0.003 0.001 -0.003 |
| Zn1 | -0.054 -0.001 -0.069 | -0.109 -0.024 0.049 | 0.068 0.147 -0.037 | 0.135 0.083 -0.171 | 0.025 0.086 -0.055 |
| Zn2 | 0.020 0.021 0.014 | -0.036 -0.129 -0.028 | 0.176 0.091 0.003 | 0.151 -0.211 -0.070 | 0.036 -0.019 -0.029 |
| Zn3 | -0.006 0.002 -0.007 | -0.061 0.038 -0.039 | 0.142 0.166 -0.004 | -0.274 0.014 -0.099 | -0.011 0.003 -0.015 |
| Dy1 | -0.083 -0.028 -0.035 | 0.120 0.037 -0.053 | -0.124 -0.042 0.077 | 0.000 0.002 0.014 | 0.002 0.000 0.015 |
| Dy2 | -0.243 -0.117 0.006 | -0.088 0.168 -0.036 | 0.035 0.167 -0.013 | -0.002 0.009 0.014 | 0.001 -0.009 0.022 |
| Dy3 | 0.223 0.114 0.058 | 0.103 -0.183 -0.080 | 0.034 -0.166 0.042 | 0.006 -0.017 0.014 | -0.003 0.010 -0.010 |
| Bi1 | -0.227 -0.121 -0.206 | -0.387 0.169 0.316 | 0.143 0.235 -0.162 | 0.002 0.010 0.004 | 0.001 0.007 0.028 |
| Bi2 | 0.422 0.194 0.074 | 0.145 -0.254 -0.038 | 0.183 -0.209 0.070 | -0.018 0.000 0.050 | 0.135 0.058 -0.329 |
| Bi3 | -0.010 -0.019 0.003 | 0.077 0.054 -0.041 | -0.238 -0.081 -0.069 | -0.001 0.002 0.014 | 0.002 -0.006 0.022 |
| Bi4 | -0.034 -0.047 0.003 | 0.133 0.093 -0.023 | -0.320 -0.128 0.086 | 0.000 -0.003 0.009 | -0.001 0.007 0.021 |
| Bi5 | -0.248 -0.147 0.030 | -0.152 0.231 -0.017 | -0.061 0.117 -0.037 | 0.001 -0.016 0.015 | -0.001 0.001 0.021 |
| Bi6 | 0.212 0.137 0.024 | 0.205 -0.191 -0.009 | 0.066 -0.234 0.067 | -0.003 0.011 0.022 | 0.004 -0.016 -0.004 |

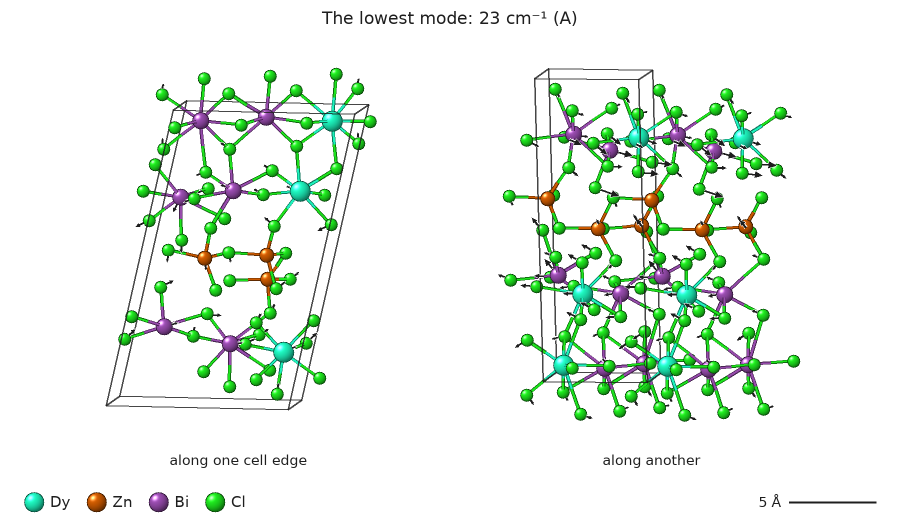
The lowest mode of ordering F3-18 (P1), at 23 cm⁻¹ (A). Its kinetic energy and motion: Bi 48%, Cl 36%. The arrows give the atoms' displacements, much enlarged and seen along two edges of the cell. Those under 15% of the largest are left out.

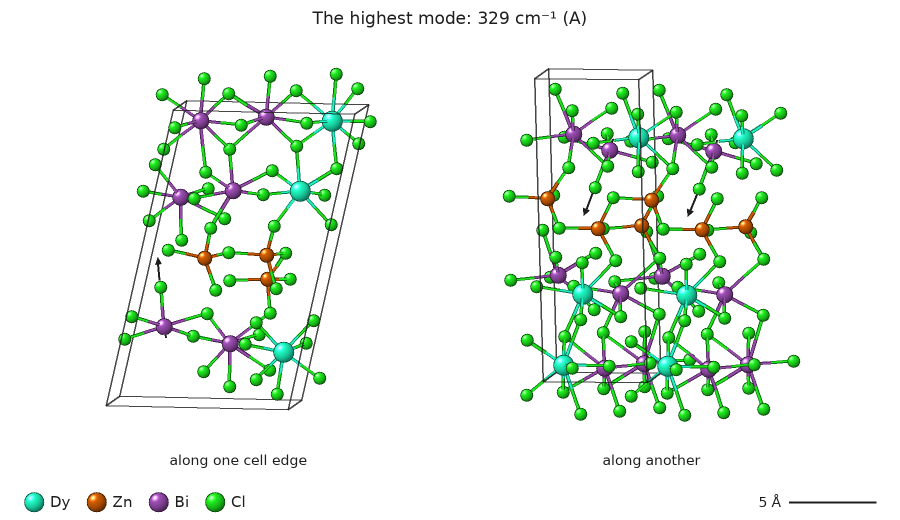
The highest mode of ordering F3-18 (P1), at 329 cm⁻¹ (A). Its kinetic energy and motion: Cl 85%. The arrows give the atoms' displacements, much enlarged and seen along two edges of the cell. Those under 15% of the largest are left out.

#### Convergence and error bars

To test the settings, a mode was frozen in, by 0.03 Å for the atom that moves most, in both senses. The table has its normal coordinate Q in Å √amu, and the returned forces projected on it, in eV/(Å √amu). The frequency is 521.47 times the root of (F₋ − F₊)/2Q.

| Mode | k-mesh | Cutoff (eV) | Q | F₊ | F₋ | cm⁻¹ |
| --- | --- | --- | --- | --- | --- | --- |
| 96 cm⁻¹ (A) | 4×2×2 | 500 | 0.64406 | -0.021643 | 0.021907 | 95.88 |
| 96 cm⁻¹ (A) | 6×4×2 | 500 | 0.64406 | -0.021637 | 0.021912 | 95.88 |
| 96 cm⁻¹ (A) | 4×2×2 | 650 | 0.64406 | -0.021657 | 0.021913 | 95.91 |
| 329 cm⁻¹ (A) | 4×2×2 | 500 | 0.20033 | -0.074504 | 0.085000 | 329.02 |
| 329 cm⁻¹ (A) | 6×4×2 | 500 | 0.20033 | -0.074502 | 0.085002 | 329.02 |
| 329 cm⁻¹ (A) | 4×2×2 | 650 | 0.20033 | -0.074528 | 0.084948 | 328.99 |

So the mode at 96 cm⁻¹ (A) moves by 0.00 for the finer mesh, 0.02 for the higher cutoff, 0.04 for freezing the mode in place of single atoms and 0.03 for the noise in the force constants, which add in quadrature to ±0.1 cm⁻¹.

So the mode at 329 cm⁻¹ (A) moves by 0.00 for the finer mesh, 0.03 for the higher cutoff, 0.43 for freezing the mode in place of single atoms and 0.02 for the noise in the force constants, which add in quadrature to ±0.5 cm⁻¹.

The error bars are numerical, and rounded up. They leave out the functional's own error, which is usually the larger, and all effects of temperature.

#### Against the learned potential

The search kept no frequencies for this cell, so they can't be compared.

### Ordering F3-1 (P1)

#### The relaxed cell

Frequencies are curvatures of the energy at its minimum, and a low one moves a lot with a small error in the structure. So the cell and the atoms were relaxed again with the settings that give the forces: r²SCAN+rVV10 in our DFT code, with projector-augmented waves up to 500 eV and a mesh of 4×2×2 k-points through Γ. All the runs here are without spin polarisation or spin–orbit coupling. Our DFT code's steps follow, between which the energy can also shift slightly as the basis follows the cell. The aim was forces under 0.004 eV/Å and stresses under 0.01 GPa.

| Step | Energy above the lowest (meV/atom) | Largest force component (eV/Å) | Pressure (GPa) |
| --- | --- | --- | --- |
| 1 | 0.041 | 0.0205 | -0.092 |
| 2 | 0.014 | 0.0226 | 0.055 |
| 3 | 0.004 | 0.0067 | 0.006 |
| 4 | 0.002 | 0.0045 | -0.003 |
| 5 | 0.000 | 0.0025 | -0.001 |
| 6 | 0.007 | 0.0025 | -0.001 |

The volume went from 26.249 to 26.193 Å³ per atom. The total energy at rest is -3204.9198 eV per atom, which compares only with runs of the same build and settings. The space group is P1 and the point group 1. The gap on this mesh is 3.68 eV. The primitive cell that it returned, averaged over that symmetry, has these vectors, as rows in Å. They fix the Cartesian axes x, y and z of every tensor below:

```
 6.2755  -0.0027   0.0006
 2.5386  10.8845   0.0010
 1.7424   4.2683  17.2548
```

| Atom | Fractional coordinates in the primitive cell |
| --- | --- |
| Cl1 | 0.17082 0.34187 0.21544 |
| Cl2 | 0.94252 0.86567 0.69091 |
| Cl3 | 0.41980 0.12195 0.39060 |
| Cl4 | 0.60580 0.72006 0.95295 |
| Cl5 | 0.36401 0.92691 0.79488 |
| Cl6 | 0.65537 0.46347 0.11170 |
| Cl7 | 0.84828 0.98975 0.86453 |
| Cl8 | 0.40083 0.96208 0.60668 |
| Cl9 | 0.92052 0.13608 0.52642 |
| Cl10 | 0.60120 0.41242 0.30744 |
| Cl11 | 0.13303 0.59513 0.04635 |
| Cl12 | 0.69841 0.76653 0.39722 |
| Cl13 | 0.26140 0.54343 0.70038 |
| Cl14 | 0.52612 0.99418 0.21172 |
| Cl15 | 0.94730 0.38086 0.95198 |
| Cl16 | 0.70654 0.59360 0.79567 |
| Cl17 | 0.99173 0.14141 0.10600 |
| Cl18 | 0.16977 0.66847 0.86103 |
| Cl19 | 0.68460 0.67203 0.60808 |
| Cl20 | 0.16178 0.73749 0.50139 |
| Cl21 | 0.96705 0.03673 0.30726 |
| Cl22 | 0.49416 0.24161 0.03855 |
| Cl23 | 0.85947 0.66933 0.21338 |
| Cl24 | 0.60668 0.19725 0.69048 |
| Cl25 | 0.07883 0.45794 0.40209 |
| Cl26 | 0.27404 0.04848 0.95195 |
| Cl27 | 0.03396 0.25346 0.79782 |
| Cl28 | 0.33027 0.80479 0.10649 |
| Cl29 | 0.51216 0.31415 0.85764 |
| Cl30 | 0.06806 0.35148 0.60886 |
| Cl31 | 0.54752 0.45077 0.51187 |
| Cl32 | 0.27881 0.72538 0.30275 |
| Cl33 | 0.82156 0.92030 0.04371 |
| Zn1 | 0.90001 0.34673 0.50115 |
| Zn2 | 0.05357 0.66410 0.40594 |
| Zn3 | 0.52594 0.66135 0.50136 |
| Dy1 | 0.18090 0.83137 0.94994 |
| Dy2 | 0.36993 0.75022 0.71811 |
| Dy3 | 0.85159 0.15679 0.95215 |
| Bi1 | 0.04819 0.08456 0.67495 |
| Bi2 | 0.58032 0.20611 0.26362 |
| Bi3 | 0.53022 0.48448 0.97272 |
| Bi4 | 0.95190 0.92170 0.19014 |
| Bi5 | 0.68951 0.40514 0.72212 |
| Bi6 | 0.27978 0.56805 0.19497 |

The PAW data set of Dy is a trivalent one, with the 4f shell in the core. That fixes the shell's number of electrons, and leaves it with no bands and no magnetic moment in this calculation. So transitions from or to 4f levels are in none of the results, and nor is any coupling of those transitions to the vibrations.

#### Displaced cells and force constants

Each atom that symmetry doesn't relate to an earlier one was moved by 0.015 Å, in as many directions as its site's symmetry needs, and in both senses unless symmetry turns one into the other. That takes 270 cells, where there would be 270 without symmetry. Our DFT code returned these energies in eV (at zero smearing) and forces along x, y and z in eV/Å, with the shifts in Å:

```
at rest; energy -144221.390990
Cl1 0.00021 0.00061 -0.00052
Cl2 0.00000 -0.00005 -0.00010
Cl3 0.00000 -0.00019 -0.00080
Cl4 0.00024 0.00034 -0.00023
Cl5 -0.00033 0.00021 -0.00030
Cl6 -0.00041 0.00010 0.00142
Cl7 0.00016 -0.00008 -0.00034
Cl8 -0.00035 0.00066 0.00050
Cl9 -0.00069 0.00001 -0.00015
Cl10 0.00064 -0.00061 0.00026
Cl11 0.00062 0.00033 -0.00011
Cl12 -0.00067 0.00013 -0.00113
Cl13 -0.00023 0.00009 -0.00009
Cl14 0.00084 -0.00027 -0.00041
Cl15 0.00034 -0.00050 0.00029
Cl16 -0.00014 0.00092 -0.00038
Cl17 0.00001 -0.00066 0.00041
Cl18 -0.00004 0.00001 -0.00004
Cl19 -0.00010 0.00088 -0.00040
Cl20 0.00025 -0.00034 0.00075
Cl21 -0.00002 0.00052 -0.00015
Cl22 -0.00008 -0.00105 0.00064
Cl23 0.00039 0.00056 -0.00021
Cl24 -0.00031 0.00071 0.00083
Cl25 0.00055 -0.00013 -0.00014
Cl26 -0.00015 -0.00002 -0.00038
Cl27 -0.00013 0.00026 0.00052
Cl28 -0.00058 0.00000 -0.00054
Cl29 -0.00005 -0.00032 -0.00011
Cl30 0.00249 0.00045 0.00061
Cl31 -0.00051 -0.00092 0.00087
Cl32 -0.00036 0.00009 -0.00002
Cl33 0.00058 -0.00005 -0.00002
Zn1 -0.00061 -0.00106 -0.00115
Zn2 0.00039 -0.00153 -0.00019
Zn3 -0.00008 0.00213 0.00034
Dy1 0.00060 -0.00004 0.00221
Dy2 0.00065 -0.00073 0.00026
Dy3 0.00050 0.00131 -0.00102
Bi1 -0.00036 -0.00078 0.00200
Bi2 -0.00097 -0.00034 0.00018
Bi3 -0.00094 0.00092 -0.00085
Bi4 -0.00150 0.00104 -0.00141
Bi5 -0.00093 -0.00079 0.00027
Bi6 0.00110 -0.00185 -0.00117

Cl1 moved by 0.01500 -0.00001 0.00000; energy -144221.390385
Cl1 -0.08131 -0.01466 -0.01064
Cl2 0.00002 -0.00009 -0.00003
Cl3 -0.00258 -0.00016 0.00153
Cl4 0.00017 -0.00004 -0.00027
Cl5 -0.00032 0.00014 -0.00013
Cl6 0.00421 0.00075 0.00059
Cl7 0.00020 -0.00005 -0.00038
Cl8 -0.00043 0.00066 0.00068
Cl9 -0.00063 0.00010 0.00008
Cl10 0.00744 0.00269 0.00174
Cl11 -0.00041 -0.00140 0.00113
Cl12 -0.00062 -0.00012 -0.00095
Cl13 -0.00021 0.00006 0.00001
Cl14 -0.00079 -0.00072 -0.00109
Cl15 0.00027 -0.00025 0.00025
Cl16 -0.00013 0.00091 -0.00013
Cl17 0.00097 0.00065 0.00022
Cl18 -0.00008 -0.00015 0.00040
Cl19 -0.00008 0.00086 -0.00012
Cl20 0.00030 -0.00052 0.00099
Cl21 0.00957 -0.00922 0.00125
Cl22 -0.00016 -0.00118 0.00049
Cl23 -0.00165 -0.00388 0.00037
Cl24 -0.00034 0.00084 0.00090
Cl25 0.00073 -0.00077 -0.00050
Cl26 -0.00036 0.00021 -0.00072
Cl27 -0.00014 0.00032 0.00067
Cl28 -0.00011 0.00299 -0.00371
Cl29 -0.00007 -0.00023 0.00019
Cl30 0.00249 0.00055 0.00060
Cl31 -0.00039 -0.00107 0.00092
Cl32 -0.00070 0.00058 0.00116
Cl33 0.00043 0.00007 -0.00082
Zn1 -0.00102 -0.00136 -0.00084
Zn2 0.00092 -0.00019 -0.00078
Zn3 -0.00024 0.00241 -0.00010
Dy1 0.00114 0.00145 0.00273
Dy2 0.00072 -0.00058 -0.00032
Dy3 0.00074 0.00040 -0.00136
Bi1 -0.00035 -0.00094 0.00152
Bi2 0.03526 -0.01324 0.00735
Bi3 0.00016 0.00095 -0.00200
Bi4 0.00082 0.00419 0.00260
Bi5 -0.00091 -0.00082 -0.00024
Bi6 0.02748 0.02986 -0.00323

Cl1 moved by -0.01500 0.00001 0.00000; energy -144221.390389
Cl1 0.07956 0.01602 0.00890
Cl2 -0.00003 -0.00001 -0.00017
Cl3 0.00252 -0.00020 -0.00311
Cl4 0.00030 0.00072 -0.00018
Cl5 -0.00035 0.00028 -0.00047
Cl6 -0.00503 -0.00048 0.00212
Cl7 0.00012 -0.00012 -0.00031
Cl8 -0.00028 0.00067 0.00033
Cl9 -0.00074 -0.00007 -0.00037
Cl10 -0.00617 -0.00377 -0.00110
Cl11 0.00163 0.00202 -0.00129
Cl12 -0.00073 0.00037 -0.00131
Cl13 -0.00025 0.00012 -0.00018
Cl14 0.00246 0.00016 0.00025
Cl15 0.00041 -0.00075 0.00033
Cl16 -0.00016 0.00093 -0.00064
Cl17 -0.00097 -0.00200 0.00056
Cl18 0.00000 0.00017 -0.00046
Cl19 -0.00011 0.00089 -0.00067
Cl20 0.00019 -0.00017 0.00051
Cl21 -0.00949 0.01005 -0.00152
Cl22 -0.00002 -0.00092 0.00079
Cl23 0.00241 0.00504 -0.00079
Cl24 -0.00028 0.00059 0.00075
Cl25 0.00037 0.00051 0.00021
Cl26 0.00007 -0.00025 -0.00003
Cl27 -0.00011 0.00020 0.00037
Cl28 -0.00103 -0.00308 0.00267
Cl29 -0.00002 -0.00040 -0.00041
Cl30 0.00250 0.00036 0.00063
Cl31 -0.00062 -0.00078 0.00082
Cl32 0.00000 -0.00046 -0.00125
Cl33 0.00073 -0.00019 0.00076
Zn1 -0.00021 -0.00076 -0.00145
Zn2 -0.00016 -0.00286 0.00042
Zn3 0.00008 0.00186 0.00078
Dy1 0.00005 -0.00152 0.00166
Dy2 0.00059 -0.00088 0.00083
Dy3 0.00026 0.00223 -0.00067
Bi1 -0.00037 -0.00062 0.00248
Bi2 -0.03523 0.01142 -0.00625
Bi3 -0.00202 0.00090 0.00030
Bi4 -0.00384 -0.00200 -0.00533
Bi5 -0.00095 -0.00076 0.00077
Bi6 -0.02509 -0.03247 0.00074

Cl1 moved by 0.00341 0.01461 0.00000; energy -144221.390471
Cl1 -0.03399 -0.06441 0.00823
Cl2 -0.00002 0.00013 -0.00027
Cl3 -0.00151 0.00128 -0.00517
Cl4 0.00027 -0.00045 -0.00047
Cl5 -0.00039 0.00036 -0.00104
Cl6 0.00168 -0.00257 -0.00090
Cl7 -0.00009 0.00029 -0.00053
Cl8 -0.00015 0.00079 -0.00002
Cl9 -0.00092 -0.00020 -0.00095
Cl10 0.00573 -0.00789 0.00301
Cl11 0.00121 0.00190 -0.00389
Cl12 -0.00081 0.00030 -0.00108
Cl13 -0.00024 0.00004 -0.00018
Cl14 -0.00199 0.00198 0.00058
Cl15 0.00061 -0.00112 0.00008
Cl16 -0.00016 0.00078 -0.00069
Cl17 0.00135 0.00315 0.00205
Cl18 0.00011 -0.00026 -0.00098
Cl19 -0.00007 0.00087 -0.00061
Cl20 0.00036 0.00002 0.00149
Cl21 -0.00468 0.01373 0.00001
Cl22 -0.00120 -0.00121 0.00235
Cl23 -0.00108 0.00495 -0.00035
Cl24 -0.00026 0.00046 0.00067
Cl25 0.00009 -0.00008 0.00154
Cl26 -0.00084 0.00161 -0.00140
Cl27 -0.00026 0.00025 0.00021
Cl28 -0.00151 0.01508 -0.01003
Cl29 -0.00006 -0.00047 -0.00017
Cl30 0.00249 0.00029 0.00046
Cl31 -0.00050 -0.00104 0.00082
Cl32 -0.00155 0.00661 0.00658
Cl33 0.00044 0.00131 0.00101
Zn1 -0.00038 -0.00013 -0.00109
Zn2 0.00196 -0.00145 -0.00217
Zn3 -0.00027 0.00214 0.00037
Dy1 0.00197 -0.00038 0.00630
Dy2 0.00049 -0.00106 0.00134
Dy3 0.00139 -0.00001 -0.00223
Bi1 -0.00025 -0.00070 0.00374
Bi2 0.00789 -0.00029 0.00554
Bi3 -0.00099 0.00423 0.00001
Bi4 0.00225 -0.01305 -0.00856
Bi5 -0.00080 -0.00047 0.00084
Bi6 0.02471 0.03468 -0.00443

Cl1 moved by -0.00341 -0.01461 0.00000; energy -144221.390469
Cl1 0.03254 0.06247 -0.00868
Cl2 0.00002 -0.00023 0.00007
Cl3 0.00154 -0.00163 0.00358
Cl4 0.00020 0.00112 0.00002
Cl5 -0.00027 0.00006 0.00043
Cl6 -0.00247 0.00270 0.00373
Cl7 0.00041 -0.00045 -0.00017
Cl8 -0.00056 0.00054 0.00102
Cl9 -0.00046 0.00023 0.00064
Cl10 -0.00439 0.00662 -0.00244
Cl11 0.00002 -0.00121 0.00358
Cl12 -0.00053 -0.00004 -0.00118
Cl13 -0.00022 0.00014 0.00001
Cl14 0.00373 -0.00252 -0.00138
Cl15 0.00007 0.00012 0.00050
Cl16 -0.00012 0.00106 -0.00007
Cl17 -0.00138 -0.00450 -0.00128
Cl18 -0.00018 0.00027 0.00090
Cl19 -0.00012 0.00089 -0.00019
Cl20 0.00013 -0.00070 0.00002
Cl21 0.00446 -0.01259 -0.00030
Cl22 0.00103 -0.00088 -0.00106
Cl23 0.00185 -0.00371 -0.00009
Cl24 -0.00036 0.00097 0.00098
Cl25 0.00100 -0.00018 -0.00179
Cl26 0.00054 -0.00162 0.00063
Cl27 0.00000 0.00026 0.00082
Cl28 0.00036 -0.01481 0.00875
Cl29 -0.00003 -0.00016 -0.00005
Cl30 0.00250 0.00062 0.00076
Cl31 -0.00051 -0.00081 0.00092
Cl32 0.00082 -0.00634 -0.00651
Cl33 0.00072 -0.00141 -0.00105
Zn1 -0.00084 -0.00198 -0.00119
Zn2 -0.00116 -0.00159 0.00177
Zn3 0.00011 0.00214 0.00031
Dy1 -0.00076 0.00031 -0.00182
Dy2 0.00081 -0.00041 -0.00081
Dy3 -0.00038 0.00261 0.00019
Bi1 -0.00046 -0.00087 0.00029
Bi2 -0.00973 -0.00066 -0.00511
Bi3 -0.00089 -0.00236 -0.00173
Bi4 -0.00523 0.01498 0.00566
Bi5 -0.00106 -0.00111 -0.00029
Bi6 -0.02072 -0.03530 0.00164

Cl1 moved by 0.00146 0.00358 0.01449; energy -144221.390815
Cl1 -0.02068 -0.00488 -0.02055
Cl2 0.00001 -0.00019 0.00002
Cl3 0.00289 -0.00277 0.00151
Cl4 0.00021 -0.00011 -0.00014
Cl5 -0.00029 0.00011 0.00008
Cl6 -0.00089 -0.00183 0.00225
Cl7 0.00023 -0.00007 -0.00020
Cl8 -0.00045 0.00063 0.00077
Cl9 -0.00059 -0.00009 0.00032
Cl10 0.00448 0.00105 0.00100
Cl11 -0.00080 -0.00423 0.00308
Cl12 -0.00074 0.00024 -0.00112
Cl13 -0.00020 0.00009 0.00005
Cl14 0.00006 -0.00091 -0.00072
Cl15 0.00011 -0.00024 0.00023
Cl16 -0.00012 0.00095 -0.00001
Cl17 0.00083 0.00086 0.00040
Cl18 -0.00007 -0.00008 0.00055
Cl19 -0.00009 0.00090 -0.00002
Cl20 0.00036 -0.00022 0.00081
Cl21 0.00174 -0.00173 0.00029
Cl22 -0.00147 0.00005 0.00261
Cl23 0.00048 0.00058 -0.00041
Cl24 -0.00033 0.00089 0.00097
Cl25 0.00047 0.00153 0.00214
Cl26 -0.00036 0.00010 -0.00063
Cl27 -0.00015 0.00030 0.00088
Cl28 -0.00049 0.00223 -0.00244
Cl29 -0.00013 -0.00028 0.00050
Cl30 0.00243 0.00044 0.00119
Cl31 -0.00058 -0.00083 0.00105
Cl32 -0.00043 -0.00069 -0.00097
Cl33 0.00055 0.00006 -0.00049
Zn1 -0.00032 -0.00073 -0.00208
Zn2 0.00000 -0.00241 0.00030
Zn3 -0.00015 0.00199 0.00000
Dy1 0.00106 0.00144 0.00221
Dy2 0.00073 -0.00058 -0.00059
Dy3 0.00114 0.00039 -0.00147
Bi1 -0.00037 -0.00068 0.00099
Bi2 0.00604 -0.00102 0.00636
Bi3 0.00009 0.00120 -0.00299
Bi4 -0.00093 0.00113 0.00002
Bi5 -0.00076 -0.00096 -0.00081
Bi6 0.00749 0.00834 0.00506

Cl1 moved by -0.00146 -0.00358 -0.01449; energy -144221.390823
Cl1 0.02121 0.00636 0.01974
Cl2 -0.00002 0.00009 -0.00022
Cl3 -0.00283 0.00231 -0.00303
Cl4 0.00026 0.00080 -0.00031
Cl5 -0.00038 0.00032 -0.00068
Cl6 0.00005 0.00204 0.00058
Cl7 0.00010 -0.00010 -0.00049
Cl8 -0.00026 0.00070 0.00023
Cl9 -0.00079 0.00012 -0.00062
Cl10 -0.00310 -0.00226 -0.00046
Cl11 0.00205 0.00500 -0.00340
Cl12 -0.00060 0.00002 -0.00114
Cl13 -0.00026 0.00009 -0.00023
Cl14 0.00164 0.00036 -0.00010
Cl15 0.00058 -0.00077 0.00035
Cl16 -0.00016 0.00089 -0.00076
Cl17 -0.00084 -0.00222 0.00040
Cl18 0.00000 0.00010 -0.00062
Cl19 -0.00010 0.00085 -0.00078
Cl20 0.00013 -0.00047 0.00068
Cl21 -0.00183 0.00282 -0.00060
Cl22 0.00135 -0.00220 -0.00139
Cl23 0.00031 0.00055 -0.00002
Cl24 -0.00029 0.00054 0.00068
Cl25 0.00062 -0.00172 -0.00233
Cl26 0.00007 -0.00014 -0.00012
Cl27 -0.00011 0.00022 0.00015
Cl28 -0.00066 -0.00227 0.00140
Cl29 0.00004 -0.00035 -0.00073
Cl30 0.00256 0.00046 0.00003
Cl31 -0.00043 -0.00101 0.00068
Cl32 -0.00028 0.00084 0.00089
Cl33 0.00061 -0.00017 0.00046
Zn1 -0.00090 -0.00138 -0.00020
Zn2 0.00076 -0.00067 -0.00066
Zn3 -0.00001 0.00228 0.00069
Dy1 0.00013 -0.00154 0.00220
Dy2 0.00058 -0.00089 0.00111
Dy3 -0.00015 0.00225 -0.00058
Bi1 -0.00034 -0.00089 0.00302
Bi2 -0.00803 0.00030 -0.00611
Bi3 -0.00199 0.00064 0.00131
Bi4 -0.00210 0.00097 -0.00286
Bi5 -0.00110 -0.00062 0.00135
Bi6 -0.00546 -0.01226 -0.00754

Cl2 moved by 0.01500 -0.00001 0.00000; energy -144221.390255
Cl1 0.00024 0.00058 -0.00050
Cl2 -0.09855 -0.02567 -0.00233
Cl3 0.00002 -0.00020 -0.00077
Cl4 0.00022 0.00039 -0.00006
Cl5 0.00576 0.00265 0.00208
Cl6 -0.00042 0.00014 0.00156
Cl7 -0.00029 -0.00092 -0.00159
Cl8 0.01656 0.00466 -0.00458
Cl9 -0.00160 -0.00200 0.00018
Cl10 0.00067 -0.00064 0.00031
Cl11 0.00065 0.00040 0.00009
Cl12 -0.00069 0.00016 -0.00114
Cl13 -0.00125 -0.00126 -0.00030
Cl14 0.00085 -0.00028 -0.00041
Cl15 0.00024 -0.00070 0.00057
Cl16 0.00436 -0.00160 0.00211
Cl17 -0.00001 -0.00071 0.00046
Cl18 -0.00022 -0.00085 0.00303
Cl19 0.00189 0.00162 -0.00056
Cl20 0.00031 -0.00028 0.00066
Cl21 0.00001 0.00049 -0.00011
Cl22 -0.00006 -0.00117 0.00066
Cl23 0.00036 0.00061 -0.00020
Cl24 -0.00185 -0.00260 0.00064
Cl25 0.00052 -0.00022 -0.00030
Cl26 -0.00033 0.00005 -0.00029
Cl27 -0.00050 0.00110 0.00122
Cl28 -0.00059 0.00003 -0.00050
Cl29 -0.00010 -0.00042 -0.00006
Cl30 0.00225 0.00365 -0.00142
Cl31 -0.00061 -0.00083 0.00085
Cl32 -0.00037 0.00015 0.00011
Cl33 0.00051 -0.00007 -0.00022
Zn1 0.00018 0.00015 -0.00015
Zn2 0.00026 -0.00173 -0.00031
Zn3 0.00020 0.00209 0.00029
Dy1 0.00139 -0.00068 0.00196
Dy2 0.03996 -0.01278 0.00384
Dy3 0.00088 0.00231 -0.00104
Bi1 0.03046 0.03396 -0.00051
Bi2 -0.00105 -0.00025 0.00006
Bi3 -0.00082 0.00092 -0.00133
Bi4 -0.00145 0.00109 -0.00143
Bi5 0.00093 0.00061 0.00081
Bi6 0.00108 -0.00196 -0.00140

Cl2 moved by -0.01500 0.00001 0.00000; energy -144221.390271
Cl1 0.00019 0.00064 -0.00054
Cl2 0.09541 0.02562 0.00187
Cl3 -0.00002 -0.00018 -0.00083
Cl4 0.00024 0.00030 -0.00039
Cl5 -0.00640 -0.00211 -0.00256
Cl6 -0.00040 0.00005 0.00129
Cl7 0.00060 0.00073 0.00086
Cl8 -0.01709 -0.00311 0.00531
Cl9 0.00021 0.00198 -0.00045
Cl10 0.00061 -0.00058 0.00021
Cl11 0.00059 0.00027 -0.00030
Cl12 -0.00065 0.00010 -0.00113
Cl13 0.00076 0.00144 0.00012
Cl14 0.00084 -0.00026 -0.00041
Cl15 0.00044 -0.00031 0.00001
Cl16 -0.00461 0.00328 -0.00276
Cl17 0.00003 -0.00060 0.00035
Cl18 0.00010 0.00087 -0.00312
Cl19 -0.00213 0.00006 -0.00031
Cl20 0.00018 -0.00040 0.00084
Cl21 -0.00006 0.00055 -0.00019
Cl22 -0.00010 -0.00094 0.00062
Cl23 0.00041 0.00052 -0.00023
Cl24 0.00122 0.00404 0.00101
Cl25 0.00057 -0.00004 0.00003
Cl26 0.00003 -0.00008 -0.00046
Cl27 0.00026 -0.00062 -0.00021
Cl28 -0.00057 -0.00003 -0.00058
Cl29 0.00001 -0.00022 -0.00017
Cl30 0.00276 -0.00284 0.00268
Cl31 -0.00040 -0.00104 0.00088
Cl32 -0.00035 0.00003 -0.00015
Cl33 0.00064 -0.00003 0.00017
Zn1 -0.00141 -0.00224 -0.00217
Zn2 0.00051 -0.00132 -0.00006
Zn3 -0.00034 0.00219 0.00042
Dy1 -0.00017 0.00059 0.00245
Dy2 -0.03588 0.01000 -0.00279
Dy3 0.00012 0.00033 -0.00100
Bi1 -0.03094 -0.03430 0.00438
Bi2 -0.00089 -0.00043 0.00029
Bi3 -0.00106 0.00093 -0.00041
Bi4 -0.00156 0.00100 -0.00138
Bi5 -0.00281 -0.00208 -0.00024
Bi6 0.00112 -0.00173 -0.00096

Cl2 moved by 0.00341 0.01461 0.00000; energy -144221.390274
Cl1 0.00018 0.00080 -0.00070
Cl2 -0.04833 -0.08762 0.01148
Cl3 0.00015 -0.00017 -0.00130
Cl4 0.00029 0.00005 -0.00023
Cl5 0.00283 -0.00316 0.00184
Cl6 -0.00056 -0.00003 0.00056
Cl7 0.00069 0.00089 0.00253
Cl8 0.00563 -0.00596 -0.00091
Cl9 -0.00102 0.00206 -0.00341
Cl10 0.00046 -0.00051 -0.00014
Cl11 0.00048 0.00024 -0.00098
Cl12 -0.00075 0.00039 -0.00081
Cl13 -0.00431 0.00876 -0.00077
Cl14 0.00088 -0.00041 -0.00049
Cl15 -0.00005 0.00056 0.00051
Cl16 0.00030 0.00811 -0.00318
Cl17 0.00003 -0.00060 0.00035
Cl18 -0.00295 0.00065 -0.00628
Cl19 0.00135 0.00421 0.00276
Cl20 0.00053 0.00094 0.00175
Cl21 -0.00002 0.00038 -0.00028
Cl22 -0.00010 -0.00040 0.00065
Cl23 0.00044 0.00052 -0.00032
Cl24 -0.00050 0.00379 0.00164
Cl25 0.00099 0.00084 -0.00127
Cl26 -0.00018 -0.00041 -0.00032
Cl27 -0.00203 0.00489 0.00314
Cl28 -0.00053 -0.00008 -0.00077
Cl29 -0.00057 0.00044 0.00058
Cl30 0.00083 0.01452 -0.00557
Cl31 -0.00118 0.00079 0.00075
Cl32 -0.00031 0.00023 0.00003
Cl33 0.00068 -0.00020 0.00021
Zn1 0.00156 -0.00169 0.00242
Zn2 -0.00018 -0.00323 -0.00060
Zn3 -0.00010 0.00034 -0.00112
Dy1 0.00080 0.00296 0.00276
Dy2 0.00572 0.00129 0.00175
Dy3 0.00086 0.00076 -0.00251
Bi1 0.03407 0.05910 -0.00260
Bi2 -0.00104 -0.00034 0.00101
Bi3 0.00018 -0.00099 0.00168
Bi4 -0.00163 0.00123 -0.00123
Bi5 0.00528 -0.01199 -0.00274
Bi6 0.00113 -0.00195 0.00011

Cl2 moved by -0.00341 -0.01461 0.00000; energy -144221.390299
Cl1 0.00024 0.00043 -0.00033
Cl2 0.04582 0.08328 -0.01107
Cl3 -0.00015 -0.00021 -0.00031
Cl4 0.00019 0.00064 -0.00023
Cl5 -0.00346 0.00354 -0.00242
Cl6 -0.00026 0.00022 0.00227
Cl7 -0.00037 -0.00105 -0.00317
Cl8 -0.00631 0.00716 0.00190
Cl9 -0.00036 -0.00200 0.00302
Cl10 0.00081 -0.00072 0.00066
Cl11 0.00076 0.00043 0.00076
Cl12 -0.00060 -0.00013 -0.00146
Cl13 0.00396 -0.00871 0.00062
Cl14 0.00081 -0.00013 -0.00034
Cl15 0.00072 -0.00155 0.00007
Cl16 -0.00070 -0.00629 0.00245
Cl17 -0.00001 -0.00071 0.00046
Cl18 0.00287 -0.00060 0.00617
Cl19 -0.00163 -0.00251 -0.00359
Cl20 -0.00004 -0.00163 -0.00025
Cl21 -0.00003 0.00066 -0.00003
Cl22 -0.00006 -0.00170 0.00064
Cl23 0.00034 0.00061 -0.00012
Cl24 -0.00011 -0.00231 0.00002
Cl25 0.00011 -0.00108 0.00098
Cl26 -0.00012 0.00037 -0.00044
Cl27 0.00177 -0.00435 -0.00205
Cl28 -0.00063 0.00008 -0.00032
Cl29 0.00048 -0.00107 -0.00078
Cl30 0.00415 -0.01339 0.00668
Cl31 0.00016 -0.00263 0.00098
Cl32 -0.00041 -0.00004 -0.00008
Cl33 0.00048 0.00009 -0.00026
Zn1 -0.00277 -0.00041 -0.00468
Zn2 0.00095 0.00016 0.00023
Zn3 -0.00006 0.00391 0.00181
Dy1 0.00041 -0.00303 0.00170
Dy2 -0.00440 -0.00289 -0.00119
Dy3 0.00014 0.00189 0.00045
Bi1 -0.03228 -0.05627 0.00607
Bi2 -0.00090 -0.00034 -0.00065
Bi3 -0.00205 0.00281 -0.00338
Bi4 -0.00137 0.00085 -0.00157
Bi5 -0.00713 0.01036 0.00321
Bi6 0.00107 -0.00175 -0.00244

Cl2 moved by 0.00146 0.00358 0.01449; energy -144221.390791
Cl1 0.00027 0.00047 -0.00040
Cl2 -0.01749 -0.01033 -0.02301
Cl3 -0.00016 -0.00023 -0.00040
Cl4 0.00044 0.00016 -0.00017
Cl5 0.00362 0.00185 0.00124
Cl6 -0.00040 0.00019 0.00188
Cl7 0.00091 0.00305 0.00372
Cl8 -0.00460 -0.00317 0.00093
Cl9 -0.00234 -0.00454 0.00090
Cl10 0.00075 -0.00070 0.00049
Cl11 0.00071 0.00025 0.00039
Cl12 -0.00069 0.00014 -0.00101
Cl13 -0.00122 0.00148 -0.00063
Cl14 0.00079 -0.00014 -0.00029
Cl15 0.00051 -0.00047 0.00018
Cl16 -0.00031 0.00121 -0.00036
Cl17 0.00001 -0.00071 0.00072
Cl18 0.00312 -0.00345 0.00556
Cl19 0.00096 0.00193 -0.00037
Cl20 0.00038 0.00054 0.00177
Cl21 0.00002 0.00070 0.00013
Cl22 -0.00018 -0.00113 0.00072
Cl23 0.00036 0.00057 -0.00009
Cl24 -0.00013 0.00057 0.00079
Cl25 0.00047 -0.00029 -0.00012
Cl26 -0.00011 0.00018 -0.00029
Cl27 -0.00037 0.00056 0.00009
Cl28 -0.00058 -0.00002 -0.00019
Cl29 -0.00010 -0.00015 -0.00049
Cl30 0.00227 0.00318 -0.00101
Cl31 -0.00062 -0.00091 0.00078
Cl32 -0.00038 0.00018 0.00060
Cl33 0.00064 0.00002 0.00068
Zn1 0.00010 0.00048 -0.00022
Zn2 0.00010 -0.00186 -0.00091
Zn3 0.00049 0.00178 0.00021
Dy1 0.00012 0.00011 0.00080
Dy2 0.00773 -0.00264 0.00609
Dy3 0.00034 0.00017 -0.00125
Bi1 0.00759 0.01258 0.00812
Bi2 -0.00092 -0.00027 -0.00054
Bi3 -0.00167 0.00159 -0.00125
Bi4 -0.00159 0.00088 -0.00244
Bi5 0.00012 -0.00190 0.00072
Bi6 0.00104 -0.00190 -0.00210

Cl2 moved by -0.00146 -0.00358 -0.01449; energy -144221.390794
Cl1 0.00015 0.00075 -0.00063
Cl2 0.01775 0.01043 0.02285
Cl3 0.00016 -0.00014 -0.00121
Cl4 0.00003 0.00053 -0.00028
Cl5 -0.00419 -0.00140 -0.00180
Cl6 -0.00042 0.00001 0.00095
Cl7 -0.00057 -0.00311 -0.00425
Cl8 0.00386 0.00453 0.00012
Cl9 0.00097 0.00465 -0.00125
Cl10 0.00053 -0.00053 0.00003
Cl11 0.00053 0.00042 -0.00061
Cl12 -0.00066 0.00012 -0.00126
Cl13 0.00077 -0.00131 0.00046
Cl14 0.00090 -0.00040 -0.00054
Cl15 0.00017 -0.00053 0.00039
Cl16 0.00000 0.00066 -0.00042
Cl17 0.00001 -0.00060 0.00009
Cl18 -0.00312 0.00336 -0.00551
Cl19 -0.00119 -0.00022 -0.00044
Cl20 0.00012 -0.00126 -0.00031
Cl21 -0.00007 0.00034 -0.00044
Cl22 0.00001 -0.00097 0.00056
Cl23 0.00042 0.00055 -0.00034
Cl24 -0.00048 0.00086 0.00087
Cl25 0.00063 0.00004 -0.00015
Cl26 -0.00018 -0.00021 -0.00047
Cl27 0.00012 -0.00007 0.00093
Cl28 -0.00058 0.00002 -0.00090
Cl29 0.00002 -0.00048 0.00027
Cl30 0.00273 -0.00232 0.00226
Cl31 -0.00040 -0.00093 0.00096
Cl32 -0.00034 0.00001 -0.00066
Cl33 0.00052 -0.00013 -0.00072
Zn1 -0.00134 -0.00261 -0.00210
Zn2 0.00068 -0.00119 0.00055
Zn3 -0.00066 0.00249 0.00047
Dy1 0.00108 -0.00017 0.00364
Dy2 -0.00658 0.00118 -0.00570
Dy3 0.00065 0.00245 -0.00078
Bi1 -0.00849 -0.01440 -0.00429
Bi2 -0.00102 -0.00041 0.00090
Bi3 -0.00023 0.00026 -0.00044
Bi4 -0.00141 0.00120 -0.00037
Bi5 -0.00200 0.00033 -0.00019
Bi6 0.00115 -0.00179 -0.00024

Cl3 moved by 0.01500 -0.00001 0.00000; energy -144221.390673
Cl1 -0.00234 -0.00035 0.00294
Cl2 0.00002 0.00010 -0.00030
Cl3 -0.04234 -0.01008 0.06049
Cl4 0.00017 0.00061 -0.00051
Cl5 -0.00037 0.00027 -0.00100
Cl6 -0.00077 0.00102 -0.00015
Cl7 0.00012 -0.00015 -0.00080
Cl8 0.00021 0.00076 -0.00039
Cl9 0.00033 -0.00027 -0.00154
Cl10 0.00125 0.00423 -0.00208
Cl11 0.00051 0.00024 -0.00036
Cl12 -0.00082 -0.00016 -0.00089
Cl13 -0.00025 0.00019 -0.00020
Cl14 -0.00007 -0.00193 0.00023
Cl15 0.00039 -0.00058 0.00009
Cl16 -0.00022 0.00091 -0.00083
Cl17 0.00018 -0.00132 -0.00029
Cl18 -0.00005 0.00008 -0.00062
Cl19 -0.00009 0.00100 -0.00062
Cl20 0.00026 -0.00027 0.00097
Cl21 0.00750 -0.00231 -0.00311
Cl22 0.00002 -0.00102 0.00010
Cl23 0.00022 0.00062 -0.00007
Cl24 -0.00018 0.00028 0.00060
Cl25 0.00036 -0.00112 0.00016
Cl26 -0.00013 -0.00014 -0.00060
Cl27 -0.00015 0.00021 0.00002
Cl28 -0.00056 -0.00002 -0.00064
Cl29 0.00001 -0.00034 -0.00079
Cl30 0.00261 0.00028 0.00030
Cl31 -0.00046 -0.00101 0.00093
Cl32 -0.00060 -0.00002 0.00071
Cl33 0.00056 -0.00013 -0.00042
Zn1 -0.00127 -0.00014 -0.00087
Zn2 0.00095 -0.00108 -0.00113
Zn3 -0.00001 0.00183 0.00035
Dy1 0.00064 -0.00005 0.00318
Dy2 0.00058 -0.00141 0.00147
Dy3 0.00052 0.00154 0.00029
Bi1 -0.00072 -0.00021 0.00370
Bi2 0.03365 0.00944 -0.05867
Bi3 -0.00063 0.00081 0.00101
Bi4 -0.00091 0.00248 -0.00113
Bi5 -0.00100 -0.00054 0.00138
Bi6 0.00290 -0.00228 -0.00095

Cl3 moved by -0.01500 0.00001 0.00000; energy -144221.390672
Cl1 0.00276 0.00159 -0.00398
Cl2 -0.00002 -0.00020 0.00011
Cl3 0.04244 0.00954 -0.06070
Cl4 0.00030 0.00007 0.00006
Cl5 -0.00029 0.00015 0.00040
Cl6 -0.00005 -0.00084 0.00300
Cl7 0.00020 -0.00002 0.00011
Cl8 -0.00092 0.00057 0.00140
Cl9 -0.00173 0.00031 0.00129
Cl10 0.00002 -0.00544 0.00256
Cl11 0.00073 0.00042 0.00014
Cl12 -0.00053 0.00042 -0.00138
Cl13 -0.00021 -0.00002 0.00002
Cl14 0.00175 0.00141 -0.00103
Cl15 0.00029 -0.00042 0.00049
Cl16 -0.00006 0.00092 0.00008
Cl17 -0.00017 0.00001 0.00110
Cl18 -0.00003 -0.00007 0.00055
Cl19 -0.00010 0.00075 -0.00018
Cl20 0.00023 -0.00042 0.00053
Cl21 -0.00750 0.00323 0.00260
Cl22 -0.00019 -0.00108 0.00119
Cl23 0.00055 0.00050 -0.00036
Cl24 -0.00044 0.00115 0.00106
Cl25 0.00074 0.00088 -0.00044
Cl26 -0.00017 0.00011 -0.00016
Cl27 -0.00011 0.00031 0.00102
Cl28 -0.00060 0.00002 -0.00045
Cl29 -0.00010 -0.00029 0.00057
Cl30 0.00238 0.00063 0.00092
Cl31 -0.00055 -0.00083 0.00081
Cl32 -0.00011 0.00020 -0.00076
Cl33 0.00060 0.00002 0.00036
Zn1 0.00006 -0.00199 -0.00143
Zn2 -0.00017 -0.00198 0.00076
Zn3 -0.00016 0.00245 0.00034
Dy1 0.00055 -0.00003 0.00124
Dy2 0.00073 -0.00005 -0.00096
Dy3 0.00048 0.00108 -0.00234
Bi1 0.00001 -0.00136 0.00029
Bi2 -0.03571 -0.00993 0.05780
Bi3 -0.00126 0.00104 -0.00272
Bi4 -0.00207 -0.00039 -0.00165
Bi5 -0.00086 -0.00104 -0.00085
Bi6 -0.00071 -0.00140 -0.00140

Cl3 moved by 0.00341 0.01461 0.00000; energy -144221.390783
Cl1 -0.00035 0.00182 -0.00266
Cl2 -0.00001 0.00001 -0.00019
Cl3 -0.01916 -0.02367 0.03606
Cl4 0.00018 0.00053 -0.00037
Cl5 -0.00036 0.00026 -0.00064
Cl6 -0.00060 0.00039 0.00048
Cl7 0.00012 -0.00010 -0.00046
Cl8 -0.00008 0.00079 -0.00006
Cl9 -0.00053 -0.00025 -0.00043
Cl10 0.00370 0.00511 -0.00643
Cl11 0.00060 0.00051 -0.00074
Cl12 -0.00150 0.00162 -0.00129
Cl13 -0.00024 0.00016 -0.00015
Cl14 -0.00146 -0.00058 0.00290
Cl15 0.00040 -0.00068 0.00019
Cl16 -0.00018 0.00093 -0.00065
Cl17 0.00017 -0.00116 0.00033
Cl18 -0.00003 0.00009 -0.00043
Cl19 -0.00008 0.00095 -0.00061
Cl20 0.00022 -0.00023 0.00087
Cl21 0.00082 0.00000 0.00309
Cl22 0.00000 -0.00120 0.00037
Cl23 0.00028 0.00139 -0.00019
Cl24 -0.00024 0.00048 0.00070
Cl25 0.00028 0.00139 0.00020
Cl26 -0.00015 -0.00004 -0.00048
Cl27 -0.00015 0.00021 0.00030
Cl28 -0.00068 0.00070 -0.00065
Cl29 -0.00001 -0.00038 -0.00045
Cl30 0.00255 0.00025 0.00057
Cl31 -0.00054 -0.00077 0.00088
Cl32 -0.00055 0.00054 0.00034
Cl33 0.00045 0.00008 0.00031
Zn1 -0.00062 -0.00040 -0.00188
Zn2 0.00097 -0.00267 -0.00055
Zn3 -0.00030 0.00147 0.00083
Dy1 0.00071 -0.00043 0.00267
Dy2 0.00059 -0.00107 0.00096
Dy3 0.00051 0.00166 -0.00063
Bi1 -0.00048 -0.00042 0.00294
Bi2 0.01566 0.01720 -0.03360
Bi3 -0.00088 0.00109 0.00044
Bi4 -0.00042 -0.00039 -0.00291
Bi5 -0.00095 -0.00072 0.00078
Bi6 0.00232 -0.00448 0.00026

Cl3 moved by -0.00341 -0.01461 0.00000; energy -144221.390787
Cl1 0.00077 -0.00064 0.00161
Cl2 0.00000 -0.00011 0.00000
Cl3 0.01922 0.02357 -0.03757
Cl4 0.00029 0.00015 -0.00008
Cl5 -0.00030 0.00016 0.00005
Cl6 -0.00021 -0.00022 0.00239
Cl7 0.00020 -0.00007 -0.00022
Cl8 -0.00064 0.00054 0.00109
Cl9 -0.00084 0.00029 0.00013
Cl10 -0.00229 -0.00618 0.00678
Cl11 0.00064 0.00015 0.00053
Cl12 0.00018 -0.00143 -0.00097
Cl13 -0.00022 0.00001 -0.00002
Cl14 0.00316 0.00003 -0.00379
Cl15 0.00028 -0.00033 0.00039
Cl16 -0.00011 0.00091 -0.00010
Cl17 -0.00015 -0.00013 0.00049
Cl18 -0.00004 -0.00008 0.00036
Cl19 -0.00011 0.00080 -0.00018
Cl20 0.00027 -0.00046 0.00063
Cl21 -0.00092 0.00110 -0.00341
Cl22 -0.00017 -0.00090 0.00092
Cl23 0.00050 -0.00026 -0.00024
Cl24 -0.00039 0.00096 0.00096
Cl25 0.00080 -0.00161 -0.00047
Cl26 -0.00014 0.00001 -0.00027
Cl27 -0.00011 0.00031 0.00075
Cl28 -0.00048 -0.00070 -0.00043
Cl29 -0.00008 -0.00025 0.00024
Cl30 0.00244 0.00065 0.00066
Cl31 -0.00047 -0.00107 0.00085
Cl32 -0.00016 -0.00036 -0.00040
Cl33 0.00071 -0.00019 -0.00035
Zn1 -0.00061 -0.00172 -0.00040
Zn2 -0.00022 -0.00038 0.00019
Zn3 0.00014 0.00282 -0.00015
Dy1 0.00049 0.00035 0.00174
Dy2 0.00073 -0.00039 -0.00047
Dy3 0.00049 0.00097 -0.00143
Bi1 -0.00023 -0.00116 0.00104
Bi2 -0.01775 -0.01832 0.03409
Bi3 -0.00101 0.00076 -0.00218
Bi4 -0.00260 0.00245 0.00010
Bi5 -0.00091 -0.00086 -0.00025
Bi6 -0.00012 0.00083 -0.00259

Cl3 moved by 0.00146 0.00358 0.01449; energy -144221.390127
Cl1 0.00220 -0.00396 0.00231
Cl2 0.00003 -0.00053 0.00040
Cl3 0.05050 0.01578 -0.12653
Cl4 0.00034 -0.00024 0.00047
Cl5 -0.00009 -0.00014 0.00149
Cl6 0.00028 -0.00172 0.00459
Cl7 0.00030 0.00003 0.00088
Cl8 -0.00111 0.00020 0.00288
Cl9 -0.00099 0.00085 0.00348
Cl10 0.00027 -0.00554 -0.00440
Cl11 0.00056 0.00002 0.00074
Cl12 -0.00018 0.00026 -0.00176
Cl13 -0.00016 -0.00008 0.00021
Cl14 -0.00059 0.00373 0.00270
Cl15 0.00020 -0.00027 0.00076
Cl16 0.00003 0.00100 0.00076
Cl17 -0.00033 0.00078 0.00160
Cl18 -0.00002 -0.00014 0.00147
Cl19 -0.00010 0.00070 0.00013
Cl20 0.00007 -0.00062 0.00012
Cl21 -0.00288 0.00453 -0.00194
Cl22 -0.00037 -0.00114 0.00193
Cl23 0.00059 0.00045 -0.00051
Cl24 -0.00056 0.00176 0.00143
Cl25 0.00113 0.00151 -0.00104
Cl26 -0.00019 0.00019 0.00019
Cl27 -0.00010 0.00046 0.00186
Cl28 -0.00062 -0.00005 0.00013
Cl29 -0.00017 -0.00027 0.00161
Cl30 0.00233 0.00108 0.00149
Cl31 -0.00061 -0.00052 0.00062
Cl32 -0.00003 -0.00001 -0.00219
Cl33 0.00036 0.00022 0.00089
Zn1 -0.00024 -0.00401 -0.00122
Zn2 -0.00082 -0.00220 0.00211
Zn3 -0.00031 0.00239 0.00051
Dy1 0.00053 0.00010 -0.00058
Dy2 0.00076 0.00071 -0.00253
Dy3 0.00042 0.00087 -0.00439
Bi1 -0.00030 -0.00149 -0.00356
Bi2 -0.04934 -0.01445 0.12168
Bi3 -0.00134 0.00108 -0.00538
Bi4 0.00029 -0.00189 -0.00068
Bi5 -0.00071 -0.00160 -0.00266
Bi6 0.00098 0.00216 -0.00008

Cl3 moved by -0.00146 -0.00358 -0.01449; energy -144221.390128
Cl1 -0.00179 0.00524 -0.00342
Cl2 -0.00003 0.00043 -0.00059
Cl3 -0.05371 -0.01760 0.13050
Cl4 0.00013 0.00093 -0.00092
Cl5 -0.00057 0.00056 -0.00208
Cl6 -0.00111 0.00193 -0.00176
Cl7 0.00002 -0.00020 -0.00156
Cl8 0.00040 0.00111 -0.00182
Cl9 -0.00042 -0.00081 -0.00373
Cl10 0.00097 0.00432 0.00502
Cl11 0.00068 0.00064 -0.00094
Cl12 -0.00117 0.00001 -0.00052
Cl13 -0.00030 0.00026 -0.00038
Cl14 0.00231 -0.00434 -0.00364
Cl15 0.00048 -0.00074 -0.00018
Cl16 -0.00032 0.00084 -0.00152
Cl17 0.00036 -0.00211 -0.00079
Cl18 -0.00005 0.00015 -0.00154
Cl19 -0.00010 0.00105 -0.00094
Cl20 0.00041 -0.00007 0.00137
Cl21 0.00285 -0.00350 0.00171
Cl22 0.00021 -0.00096 -0.00065
Cl23 0.00019 0.00068 0.00009
Cl24 -0.00007 -0.00032 0.00023
Cl25 -0.00003 -0.00174 0.00076
Cl26 -0.00011 -0.00022 -0.00094
Cl27 -0.00016 0.00006 -0.00082
Cl28 -0.00054 0.00006 -0.00120
Cl29 0.00008 -0.00036 -0.00183
Cl30 0.00266 -0.00017 -0.00027
Cl31 -0.00040 -0.00131 0.00111
Cl32 -0.00068 0.00019 0.00215
Cl33 0.00080 -0.00033 -0.00092
Zn1 -0.00098 0.00186 -0.00105
Zn2 0.00161 -0.00087 -0.00247
Zn3 0.00015 0.00187 0.00020
Dy1 0.00067 -0.00019 0.00498
Dy2 0.00054 -0.00216 0.00304
Dy3 0.00058 0.00176 0.00233
Bi1 -0.00041 -0.00009 0.00754
Bi2 0.05065 0.01527 -0.12688
Bi3 -0.00054 0.00077 0.00367
Bi4 -0.00331 0.00395 -0.00220
Bi5 -0.00115 0.00002 0.00319
Bi6 0.00122 -0.00587 -0.00231

Cl4 moved by 0.01500 -0.00001 0.00000; energy -144221.390321
Cl1 0.00014 0.00066 -0.00055
Cl2 -0.00001 0.00000 0.00010
Cl3 -0.00007 -0.00023 -0.00068
Cl4 -0.08901 -0.00617 0.00209
Cl5 0.00039 -0.00140 0.00383
Cl6 -0.00188 -0.00122 0.00338
Cl7 0.00465 -0.00043 0.00194
Cl8 -0.00031 0.00078 0.00066
Cl9 -0.00065 -0.00001 -0.00003
Cl10 0.00059 -0.00074 0.00041
Cl11 0.00814 0.00243 -0.00142
Cl12 -0.00066 0.00014 -0.00118
Cl13 -0.00034 0.00020 0.00001
Cl14 0.00089 -0.00052 -0.00070
Cl15 -0.00151 -0.00278 0.00049
Cl16 -0.00107 -0.00042 -0.00173
Cl17 0.00007 -0.00054 0.00037
Cl18 0.00914 0.00281 0.00293
Cl19 -0.00020 0.00084 -0.00062
Cl20 0.00023 -0.00035 0.00072
Cl21 0.00001 0.00040 -0.00021
Cl22 0.00018 0.00170 -0.00054
Cl23 0.00027 0.00079 -0.00032
Cl24 -0.00044 -0.00003 0.00088
Cl25 0.00055 -0.00012 -0.00013
Cl26 -0.00077 -0.00201 -0.00040
Cl27 -0.00004 0.00013 0.00052
Cl28 0.00062 -0.00244 -0.00593
Cl29 -0.00024 -0.00013 0.00043
Cl30 0.00252 0.00037 0.00063
Cl31 -0.00051 -0.00095 0.00087
Cl32 -0.00028 0.00025 -0.00013
Cl33 0.00338 0.00041 -0.00106
Zn1 -0.00062 -0.00099 -0.00118
Zn2 0.00034 -0.00155 -0.00015
Zn3 -0.00001 0.00216 0.00043
Dy1 0.04443 -0.01751 0.00093
Dy2 0.00184 -0.00168 0.00021
Dy3 0.00132 0.00244 -0.00132
Bi1 -0.00071 -0.00056 0.00146
Bi2 -0.00076 0.00051 -0.00003
Bi3 0.02028 0.02659 -0.00279
Bi4 -0.00174 0.00112 -0.00102
Bi5 -0.00029 0.00115 0.00026
Bi6 0.00216 -0.00312 -0.00143

Cl4 moved by -0.01500 0.00001 0.00000; energy -144221.390297
Cl1 0.00028 0.00056 -0.00048
Cl2 0.00001 -0.00010 -0.00030
Cl3 0.00007 -0.00015 -0.00093
Cl4 0.09268 0.00577 -0.00256
Cl5 -0.00101 0.00182 -0.00444
Cl6 0.00108 0.00147 -0.00062
Cl7 -0.00434 0.00041 -0.00272
Cl8 -0.00039 0.00056 0.00034
Cl9 -0.00072 0.00004 -0.00027
Cl10 0.00069 -0.00050 0.00011
Cl11 -0.00690 -0.00191 0.00139
Cl12 -0.00069 0.00012 -0.00108
Cl13 -0.00012 -0.00003 -0.00019
Cl14 0.00080 -0.00001 -0.00012
Cl15 0.00220 0.00174 0.00009
Cl16 0.00081 0.00232 0.00104
Cl17 -0.00005 -0.00076 0.00045
Cl18 -0.00926 -0.00294 -0.00321
Cl19 0.00001 0.00091 -0.00017
Cl20 0.00026 -0.00034 0.00078
Cl21 -0.00006 0.00065 -0.00009
Cl22 -0.00036 -0.00363 0.00177
Cl23 0.00051 0.00034 -0.00010
Cl24 -0.00018 0.00148 0.00078
Cl25 0.00054 -0.00014 -0.00014
Cl26 0.00050 0.00201 -0.00036
Cl27 -0.00022 0.00040 0.00051
Cl28 -0.00173 0.00244 0.00486
Cl29 0.00015 -0.00047 -0.00063
Cl30 0.00246 0.00054 0.00060
Cl31 -0.00051 -0.00090 0.00087
Cl32 -0.00043 -0.00007 0.00009
Cl33 -0.00222 -0.00040 0.00112
Zn1 -0.00060 -0.00113 -0.00111
Zn2 0.00044 -0.00151 -0.00022
Zn3 -0.00015 0.00211 0.00025
Dy1 -0.04645 0.01917 0.00345
Dy2 -0.00057 0.00021 0.00033
Dy3 -0.00028 0.00007 -0.00076
Bi1 -0.00002 -0.00101 0.00257
Bi2 -0.00119 -0.00120 0.00041
Bi3 -0.02217 -0.02555 0.00126
Bi4 -0.00129 0.00094 -0.00183
Bi5 -0.00157 -0.00275 0.00025
Bi6 -0.00001 -0.00056 -0.00095

Cl4 moved by 0.00341 0.01461 0.00000; energy -144221.390400
Cl1 -0.00017 -0.00007 -0.00077
Cl2 0.00004 -0.00034 -0.00017
Cl3 0.00024 -0.00007 -0.00142
Cl4 -0.02548 -0.07465 0.00313
Cl5 -0.00414 0.00174 -0.00731
Cl6 0.00055 0.00245 -0.00545
Cl7 0.00150 0.00638 -0.00283
Cl8 -0.00033 0.00045 -0.00014
Cl9 -0.00098 0.00028 -0.00114
Cl10 0.00080 -0.00077 -0.00012
Cl11 0.00354 -0.00326 -0.00111
Cl12 -0.00068 0.00014 -0.00114
Cl13 -0.00031 -0.00050 0.00004
Cl14 -0.00040 0.00093 -0.00064
Cl15 -0.00104 0.00121 0.00066
Cl16 0.00066 0.00404 0.00541
Cl17 -0.00008 0.00103 -0.00005
Cl18 0.00349 -0.00256 0.00151
Cl19 0.00009 0.00054 -0.00004
Cl20 0.00025 -0.00035 0.00077
Cl21 -0.00019 0.00157 0.00025
Cl22 -0.00051 0.01754 -0.00497
Cl23 0.00085 0.00000 -0.00029
Cl24 -0.00067 0.00228 0.00126
Cl25 0.00057 -0.00012 -0.00023
Cl26 -0.00275 0.00629 -0.00024
Cl27 -0.00049 0.00133 0.00073
Cl28 -0.00486 0.00180 0.00750
Cl29 -0.00090 0.00284 0.00321
Cl30 0.00227 0.00127 0.00073
Cl31 -0.00053 -0.00083 0.00085
Cl32 -0.00051 -0.00029 0.00018
Cl33 0.00154 0.00519 0.00370
Zn1 -0.00067 -0.00153 -0.00093
Zn2 0.00054 -0.00148 -0.00019
Zn3 -0.00021 0.00211 0.00029
Dy1 0.00137 0.00308 0.00154
Dy2 0.00060 0.00306 0.00077
Dy3 0.00593 -0.00847 -0.00473
Bi1 0.00160 -0.00315 0.00512
Bi2 -0.00073 -0.00155 0.00226
Bi3 0.01960 0.03449 0.00138
Bi4 0.00003 -0.00286 -0.00399
Bi5 0.00017 -0.00220 -0.00275
Bi6 0.00041 0.00301 -0.00067

Cl4 moved by -0.00341 -0.01461 0.00000; energy -144221.390370
Cl1 0.00060 0.00130 -0.00026
Cl2 -0.00004 0.00024 -0.00003
Cl3 -0.00025 -0.00031 -0.00018
Cl4 0.02755 0.07872 -0.00406
Cl5 0.00348 -0.00136 0.00673
Cl6 -0.00137 -0.00229 0.00841
Cl7 -0.00106 -0.00649 0.00210
Cl8 -0.00038 0.00088 0.00115
Cl9 -0.00039 -0.00026 0.00085
Cl10 0.00047 -0.00045 0.00065
Cl11 -0.00234 0.00399 0.00089
Cl12 -0.00067 0.00012 -0.00112
Cl13 -0.00015 0.00069 -0.00021
Cl14 0.00210 -0.00147 -0.00018
Cl15 0.00173 -0.00224 -0.00008
Cl16 -0.00094 -0.00223 -0.00630
Cl17 0.00011 -0.00236 0.00088
Cl18 -0.00361 0.00262 -0.00160
Cl19 -0.00028 0.00122 -0.00076
Cl20 0.00024 -0.00033 0.00074
Cl21 0.00014 -0.00053 -0.00055
Cl22 0.00033 -0.02001 0.00639
Cl23 -0.00007 0.00112 -0.00014
Cl24 0.00005 -0.00086 0.00039
Cl25 0.00053 -0.00013 -0.00005
Cl26 0.00237 -0.00625 -0.00052
Cl27 0.00023 -0.00081 0.00029
Cl28 0.00371 -0.00185 -0.00861
Cl29 0.00082 -0.00351 -0.00349
Cl30 0.00273 -0.00037 0.00049
Cl31 -0.00048 -0.00101 0.00089
Cl32 -0.00020 0.00047 -0.00023
Cl33 -0.00029 -0.00526 -0.00370
Zn1 -0.00055 -0.00058 -0.00137
Zn2 0.00023 -0.00158 -0.00019
Zn3 0.00005 0.00216 0.00039
Dy1 -0.00019 -0.00307 0.00289
Dy2 0.00071 -0.00454 -0.00031
Dy3 -0.00498 0.01116 0.00274
Bi1 -0.00233 0.00162 -0.00114
Bi2 -0.00122 0.00086 -0.00192
Bi3 -0.02305 -0.03586 -0.00273
Bi4 -0.00305 0.00500 0.00117
Bi5 -0.00205 0.00059 0.00332
Bi6 0.00178 -0.00673 -0.00164

Cl4 moved by 0.00146 0.00358 0.01449; energy -144221.390692
Cl1 0.00007 0.00022 -0.00043
Cl2 0.00017 -0.00016 -0.00006
Cl3 -0.00022 -0.00024 -0.00021
Cl4 -0.00789 -0.01572 -0.03642
Cl5 0.00357 -0.00408 0.00561
Cl6 -0.00185 -0.00601 0.00606
Cl7 -0.00070 0.00065 -0.00142
Cl8 -0.00041 0.00065 0.00085
Cl9 -0.00051 -0.00011 0.00067
Cl10 0.00081 -0.00065 0.00067
Cl11 -0.00020 -0.00173 0.00070
Cl12 -0.00083 0.00006 -0.00071
Cl13 -0.00023 0.00017 0.00004
Cl14 -0.00018 0.00033 -0.00045
Cl15 0.00047 -0.00058 0.00016
Cl16 0.00089 0.00780 0.00676
Cl17 -0.00005 -0.00015 -0.00020
Cl18 0.00436 0.00132 0.00192
Cl19 0.00002 0.00099 0.00038
Cl20 0.00042 -0.00023 0.00116
Cl21 0.00014 0.00085 0.00022
Cl22 -0.00005 0.00298 -0.00098
Cl23 0.00013 0.00062 -0.00023
Cl24 0.00004 0.00156 0.00089
Cl25 0.00036 -0.00033 0.00029
Cl26 -0.00062 0.00093 -0.00061
Cl27 -0.00023 0.00052 0.00011
Cl28 -0.00749 0.00677 0.00983
Cl29 -0.00017 0.00002 -0.00041
Cl30 0.00237 0.00036 0.00106
Cl31 -0.00048 -0.00096 0.00114
Cl32 -0.00055 0.00018 0.00080
Cl33 0.00211 0.00151 -0.00017
Zn1 -0.00055 -0.00080 -0.00202
Zn2 0.00058 -0.00153 -0.00105
Zn3 -0.00023 0.00217 -0.00056
Dy1 0.00203 0.00029 0.00778
Dy2 0.00050 -0.00032 -0.00094
Dy3 0.00160 -0.00023 -0.00035
Bi1 -0.00130 -0.00028 0.00092
Bi2 -0.00071 -0.00001 -0.00068
Bi3 0.00354 0.00863 0.00474
Bi4 0.00067 -0.00124 -0.00198
Bi5 -0.00137 -0.00319 -0.00005
Bi6 0.00196 -0.00103 -0.00287

Cl4 moved by -0.00146 -0.00358 -0.01449; energy -144221.390695
Cl1 0.00035 0.00101 -0.00060
Cl2 -0.00017 0.00005 -0.00013
Cl3 0.00022 -0.00013 -0.00140
Cl4 0.00821 0.01633 0.03595
Cl5 -0.00431 0.00463 -0.00634
Cl6 0.00103 0.00608 -0.00312
Cl7 0.00104 -0.00083 0.00076
Cl8 -0.00030 0.00067 0.00016
Cl9 -0.00087 0.00014 -0.00097
Cl10 0.00046 -0.00057 -0.00015
Cl11 0.00146 0.00239 -0.00093
Cl12 -0.00052 0.00020 -0.00156
Cl13 -0.00023 0.00001 -0.00021
Cl14 0.00185 -0.00085 -0.00038
Cl15 0.00019 -0.00042 0.00041
Cl16 -0.00118 -0.00624 -0.00781
Cl17 0.00006 -0.00115 0.00101
Cl18 -0.00452 -0.00133 -0.00202
Cl19 -0.00021 0.00076 -0.00118
Cl20 0.00008 -0.00046 0.00034
Cl21 -0.00019 0.00019 -0.00052
Cl22 -0.00012 -0.00503 0.00224
Cl23 0.00064 0.00050 -0.00020
Cl24 -0.00067 -0.00015 0.00077
Cl25 0.00073 0.00007 -0.00057
Cl26 0.00032 -0.00097 -0.00015
Cl27 -0.00003 0.00000 0.00093
Cl28 0.00612 -0.00654 -0.01063
Cl29 0.00007 -0.00064 0.00021
Cl30 0.00262 0.00054 0.00016
Cl31 -0.00053 -0.00089 0.00060
Cl32 -0.00017 0.00000 -0.00084
Cl33 -0.00090 -0.00158 0.00012
Zn1 -0.00068 -0.00131 -0.00027
Zn2 0.00019 -0.00153 0.00067
Zn3 0.00006 0.00210 0.00124
Dy1 -0.00054 -0.00048 -0.00336
Dy2 0.00080 -0.00117 0.00142
Dy3 -0.00058 0.00285 -0.00170
Bi1 0.00059 -0.00127 0.00309
Bi2 -0.00123 -0.00068 0.00103
Bi3 -0.00527 -0.00660 -0.00634
Bi4 -0.00363 0.00329 -0.00082
Bi5 -0.00047 0.00166 0.00057
Bi6 0.00024 -0.00267 0.00054

Cl5 moved by 0.01500 -0.00001 0.00000; energy -144221.390607
Cl1 0.00022 0.00055 -0.00046
Cl2 0.00605 0.00172 0.00282
Cl3 -0.00004 -0.00021 -0.00054
Cl4 0.00092 -0.00376 0.00482
Cl5 -0.05075 -0.01590 -0.00619
Cl6 -0.00054 -0.00010 0.00186
Cl7 0.01376 -0.00509 -0.00563
Cl8 -0.00242 0.00035 -0.00306
Cl9 0.00040 -0.00024 0.00330
Cl10 0.00071 -0.00062 0.00043
Cl11 0.00052 0.00062 -0.00003
Cl12 -0.00067 0.00008 -0.00110
Cl13 -0.00018 -0.00067 -0.00020
Cl14 0.00082 -0.00022 -0.00036
Cl15 0.00035 -0.00053 0.00035
Cl16 -0.00035 -0.00134 -0.00078
Cl17 -0.00008 -0.00070 0.00066
Cl18 0.00279 0.00894 -0.00412
Cl19 -0.00041 0.00102 -0.00023
Cl20 0.00022 -0.00041 0.00075
Cl21 0.00002 0.00057 -0.00001
Cl22 -0.00006 -0.00138 0.00076
Cl23 0.00035 0.00058 -0.00018
Cl24 0.00264 0.00068 -0.00037
Cl25 0.00043 -0.00036 0.00004
Cl26 -0.00145 0.00096 0.00087
Cl27 -0.00019 0.00008 0.00036
Cl28 -0.00087 -0.00003 -0.00068
Cl29 -0.00014 -0.00057 -0.00027
Cl30 0.00246 -0.00142 0.00087
Cl31 -0.00042 -0.00117 0.00082
Cl32 -0.00037 0.00009 0.00014
Cl33 0.00049 -0.00011 -0.00002
Zn1 -0.00056 0.00004 -0.00150
Zn2 0.00042 -0.00134 -0.00033
Zn3 -0.00002 0.00239 0.00037
Dy1 0.00958 0.00133 -0.00559
Dy2 0.00902 0.01570 0.00923
Dy3 0.00167 0.00203 -0.00062
Bi1 0.00694 -0.00326 0.00705
Bi2 -0.00099 -0.00030 -0.00034
Bi3 0.00048 0.00249 -0.00101
Bi4 -0.00141 0.00113 -0.00172
Bi5 -0.00060 0.00029 0.00147
Bi6 0.00125 -0.00192 -0.00164

Cl5 moved by -0.01500 0.00001 0.00000; energy -144221.390615
Cl1 0.00020 0.00068 -0.00058
Cl2 -0.00612 -0.00190 -0.00314
Cl3 0.00004 -0.00017 -0.00106
Cl4 -0.00048 0.00440 -0.00522
Cl5 0.05045 0.01601 0.00540
Cl6 -0.00028 0.00029 0.00099
Cl7 -0.01369 0.00514 0.00523
Cl8 0.00169 0.00098 0.00416
Cl9 -0.00178 0.00026 -0.00364
Cl10 0.00056 -0.00060 0.00009
Cl11 0.00071 0.00005 -0.00019
Cl12 -0.00067 0.00018 -0.00116
Cl13 -0.00026 0.00091 0.00002
Cl14 0.00087 -0.00031 -0.00047
Cl15 0.00033 -0.00047 0.00023
Cl16 0.00005 0.00317 0.00002
Cl17 0.00010 -0.00062 0.00015
Cl18 -0.00284 -0.00903 0.00409
Cl19 0.00022 0.00074 -0.00057
Cl20 0.00027 -0.00028 0.00075
Cl21 -0.00007 0.00047 -0.00029
Cl22 -0.00011 -0.00072 0.00052
Cl23 0.00042 0.00055 -0.00025
Cl24 -0.00324 0.00080 0.00202
Cl25 0.00066 0.00011 -0.00032
Cl26 0.00114 -0.00104 -0.00167
Cl27 -0.00007 0.00043 0.00068
Cl28 -0.00028 0.00003 -0.00041
Cl29 0.00005 -0.00006 0.00005
Cl30 0.00253 0.00235 0.00034
Cl31 -0.00060 -0.00067 0.00092
Cl32 -0.00035 0.00009 -0.00019
Cl33 0.00068 -0.00001 -0.00004
Zn1 -0.00067 -0.00217 -0.00079
Zn2 0.00035 -0.00173 -0.00005
Zn3 -0.00015 0.00187 0.00031
Dy1 -0.00842 -0.00140 0.01032
Dy2 -0.00748 -0.01712 -0.00867
Dy3 -0.00069 0.00058 -0.00144
Bi1 -0.00790 0.00194 -0.00343
Bi2 -0.00096 -0.00038 0.00069
Bi3 -0.00235 -0.00065 -0.00069
Bi4 -0.00159 0.00095 -0.00108
Bi5 -0.00124 -0.00190 -0.00095
Bi6 0.00095 -0.00178 -0.00070

Cl5 moved by 0.00341 0.01461 0.00000; energy -144221.390372
Cl1 0.00014 0.00076 -0.00064
Cl2 0.00368 -0.00352 0.00294
Cl3 0.00005 -0.00016 -0.00112
Cl4 -0.00117 0.00136 -0.00379
Cl5 -0.02695 -0.07798 -0.02289
Cl6 -0.00049 0.00007 0.00059
Cl7 -0.00133 0.00006 0.00276
Cl8 -0.00036 -0.00396 0.00281
Cl9 -0.00213 0.00060 -0.00564
Cl10 0.00053 -0.00041 0.00002
Cl11 0.00038 0.00002 -0.00070
Cl12 -0.00077 0.00020 -0.00079
Cl13 0.00160 0.00779 -0.00078
Cl14 0.00085 -0.00030 -0.00042
Cl15 0.00034 0.00071 0.00027
Cl16 -0.00153 0.00603 -0.00065
Cl17 -0.00019 -0.00054 0.00088
Cl18 0.00960 0.01345 -0.00956
Cl19 -0.00151 0.00254 0.00196
Cl20 0.00033 -0.00009 0.00107
Cl21 -0.00007 0.00049 -0.00018
Cl22 -0.00017 -0.00017 0.00059
Cl23 0.00044 0.00038 -0.00025
Cl24 0.00000 0.00648 0.00069
Cl25 0.00071 0.00033 -0.00034
Cl26 -0.00177 0.00475 0.00734
Cl27 -0.00250 0.00349 -0.00032
Cl28 -0.00061 -0.00031 -0.00071
Cl29 -0.00047 0.00047 -0.00025
Cl30 0.00281 0.00242 0.00055
Cl31 -0.00068 0.00001 0.00092
Cl32 -0.00033 0.00002 0.00000
Cl33 0.00080 -0.00044 0.00027
Zn1 -0.00073 -0.00303 -0.00051
Zn2 0.00035 -0.00211 -0.00048
Zn3 -0.00057 0.00133 -0.00091
Dy1 0.00367 0.01042 -0.00267
Dy2 0.01064 0.03877 0.02247
Dy3 0.00192 -0.00162 -0.00214
Bi1 0.00544 0.00377 0.00935
Bi2 -0.00090 -0.00069 0.00069
Bi3 0.00018 -0.00135 0.00185
Bi4 -0.00156 0.00150 -0.00180
Bi5 0.00115 -0.00993 -0.00028
Bi6 0.00119 -0.00160 -0.00022

Cl5 moved by -0.00341 -0.01461 0.00000; energy -144221.390353
Cl1 0.00028 0.00046 -0.00039
Cl2 -0.00372 0.00343 -0.00313
Cl3 -0.00005 -0.00022 -0.00050
Cl4 0.00164 -0.00062 0.00334
Cl5 0.02720 0.08127 0.02369
Cl6 -0.00033 0.00013 0.00225
Cl7 0.00176 -0.00032 -0.00348
Cl8 -0.00035 0.00532 -0.00176
Cl9 0.00076 -0.00057 0.00534
Cl10 0.00074 -0.00081 0.00050
Cl11 0.00086 0.00068 0.00046
Cl12 -0.00057 0.00006 -0.00149
Cl13 -0.00209 -0.00769 0.00063
Cl14 0.00084 -0.00024 -0.00041
Cl15 0.00033 -0.00171 0.00031
Cl16 0.00127 -0.00426 -0.00009
Cl17 0.00021 -0.00077 -0.00007
Cl18 -0.01000 -0.01380 0.00975
Cl19 0.00136 -0.00082 -0.00280
Cl20 0.00016 -0.00060 0.00042
Cl21 0.00002 0.00055 -0.00013
Cl22 0.00000 -0.00192 0.00069
Cl23 0.00034 0.00075 -0.00018
Cl24 -0.00055 -0.00500 0.00092
Cl25 0.00038 -0.00059 0.00006
Cl26 0.00146 -0.00474 -0.00793
Cl27 0.00219 -0.00289 0.00137
Cl28 -0.00055 0.00032 -0.00040
Cl29 0.00038 -0.00111 0.00005
Cl30 0.00219 -0.00155 0.00068
Cl31 -0.00033 -0.00186 0.00081
Cl32 -0.00039 0.00016 -0.00006
Cl33 0.00036 0.00032 -0.00033
Zn1 -0.00050 0.00093 -0.00178
Zn2 0.00042 -0.00094 0.00013
Zn3 0.00041 0.00294 0.00163
Dy1 -0.00253 -0.01049 0.00732
Dy2 -0.00999 -0.04289 -0.02391
Dy3 -0.00091 0.00430 0.00008
Bi1 -0.00615 -0.00525 -0.00541
Bi2 -0.00105 0.00001 -0.00032
Bi3 -0.00208 0.00315 -0.00359
Bi4 -0.00144 0.00059 -0.00099
Bi5 -0.00302 0.00839 0.00080
Bi6 0.00101 -0.00210 -0.00211

Cl5 moved by 0.00146 0.00358 0.01449; energy -144221.390299
Cl1 0.00036 -0.00012 0.00001
Cl2 0.00337 0.00076 0.00167
Cl3 -0.00067 -0.00037 0.00104
Cl4 0.00396 -0.00757 0.00671
Cl5 -0.01409 -0.04089 -0.08335
Cl6 -0.00064 -0.00025 0.00236
Cl7 -0.00520 0.00429 0.00098
Cl8 0.00198 0.00181 0.02011
Cl9 0.00061 -0.00115 0.00386
Cl10 0.00112 -0.00084 0.00121
Cl11 0.00085 -0.00201 0.00154
Cl12 -0.00101 0.00001 -0.00021
Cl13 0.00177 0.00687 -0.00099
Cl14 0.00055 0.00040 0.00016
Cl15 0.00050 -0.00044 -0.00012
Cl16 -0.00147 0.00191 -0.00333
Cl17 -0.00028 -0.00060 0.00182
Cl18 -0.00173 -0.00524 -0.00464
Cl19 -0.00077 0.00229 0.00075
Cl20 0.00059 0.00003 0.00170
Cl21 0.00012 0.00126 0.00097
Cl22 -0.00025 -0.00109 0.00054
Cl23 0.00031 0.00047 0.00024
Cl24 0.00211 -0.00290 -0.00021
Cl25 0.00010 -0.00068 0.00083
Cl26 -0.00202 0.01026 0.00922
Cl27 -0.00125 0.00174 -0.00256
Cl28 -0.00040 -0.00017 0.00192
Cl29 -0.00012 0.00026 -0.00302
Cl30 0.00259 -0.00160 0.00081
Cl31 -0.00040 -0.00112 0.00122
Cl32 -0.00048 0.00020 0.00181
Cl33 -0.00038 0.00163 0.00172
Zn1 -0.00020 0.00095 -0.00284
Zn2 0.00070 -0.00159 -0.00232
Zn3 -0.00014 0.00194 -0.00148
Dy1 0.00124 0.00218 0.00280
Dy2 0.00794 0.02583 0.03244
Dy3 0.00256 -0.00349 0.00042
Bi1 -0.00145 0.00486 0.01257
Bi2 -0.00066 -0.00042 -0.00282
Bi3 -0.00063 0.00505 0.00089
Bi4 -0.00134 0.00032 -0.00564
Bi5 0.00123 -0.00177 0.00620
Bi6 0.00102 -0.00101 -0.00499

Cl5 moved by -0.00146 -0.00358 -0.01449; energy -144221.390301
Cl1 0.00006 0.00134 -0.00104
Cl2 -0.00344 -0.00087 -0.00188
Cl3 0.00067 -0.00001 -0.00264
Cl4 -0.00339 0.00807 -0.00701
Cl5 0.01463 0.04309 0.08355
Cl6 -0.00018 0.00044 0.00048
Cl7 0.00554 -0.00446 -0.00176
Cl8 -0.00271 -0.00057 -0.01991
Cl9 -0.00198 0.00117 -0.00414
Cl10 0.00015 -0.00039 -0.00068
Cl11 0.00039 0.00263 -0.00173
Cl12 -0.00033 0.00025 -0.00205
Cl13 -0.00227 -0.00677 0.00081
Cl14 0.00114 -0.00094 -0.00098
Cl15 0.00019 -0.00057 0.00069
Cl16 0.00119 -0.00004 0.00257
Cl17 0.00029 -0.00071 -0.00100
Cl18 0.00171 0.00536 0.00446
Cl19 0.00058 -0.00053 -0.00154
Cl20 -0.00010 -0.00072 -0.00019
Cl21 -0.00016 -0.00022 -0.00127
Cl22 0.00008 -0.00101 0.00073
Cl23 0.00047 0.00065 -0.00067
Cl24 -0.00276 0.00430 0.00187
Cl25 0.00099 0.00042 -0.00109
Cl26 0.00168 -0.00997 -0.00965
Cl27 0.00100 -0.00124 0.00358
Cl28 -0.00075 0.00017 -0.00299
Cl29 0.00003 -0.00089 0.00278
Cl30 0.00240 0.00248 0.00042
Cl31 -0.00061 -0.00073 0.00052
Cl32 -0.00024 -0.00001 -0.00184
Cl33 0.00152 -0.00170 -0.00176
Zn1 -0.00102 -0.00305 0.00053
Zn2 0.00007 -0.00147 0.00193
Zn3 -0.00002 0.00234 0.00216
Dy1 -0.00041 -0.00238 0.00256
Dy2 -0.00708 -0.02934 -0.03280
Dy3 -0.00152 0.00610 -0.00241
Bi1 0.00032 -0.00614 -0.00903
Bi2 -0.00128 -0.00026 0.00317
Bi3 -0.00125 -0.00316 -0.00254
Bi4 -0.00166 0.00176 0.00281
Bi5 -0.00311 0.00024 -0.00565
Bi6 0.00118 -0.00268 0.00261

Cl6 moved by 0.01500 -0.00001 0.00000; energy -144221.390489
Cl1 0.00483 0.00165 -0.00167
Cl2 -0.00001 -0.00020 -0.00005
Cl3 -0.00036 -0.00031 -0.00002
Cl4 -0.00125 0.00165 -0.00187
Cl5 -0.00046 0.00016 -0.00051
Cl6 -0.06637 0.00900 -0.01800
Cl7 0.00014 -0.00021 -0.00045
Cl8 -0.00034 0.00056 0.00051
Cl9 -0.00070 0.00007 -0.00019
Cl10 -0.00047 -0.00020 0.00279
Cl11 0.01246 -0.00326 0.00294
Cl12 -0.00061 0.00017 -0.00128
Cl13 -0.00028 0.00017 -0.00008
Cl14 0.00080 -0.00102 -0.00055
Cl15 0.00051 -0.00457 -0.00572
Cl16 -0.00036 0.00084 0.00034
Cl17 -0.00013 -0.00279 0.00105
Cl18 0.00038 -0.00079 0.00064
Cl19 -0.00006 0.00090 -0.00041
Cl20 0.00016 -0.00040 0.00046
Cl21 0.00032 0.00009 -0.00012
Cl22 0.00068 0.00272 0.00323
Cl23 0.00726 -0.00238 0.00062
Cl24 -0.00035 0.00083 0.00089
Cl25 0.00072 0.00018 -0.00032
Cl26 -0.00009 -0.00024 -0.00041
Cl27 -0.00032 0.00008 -0.00007
Cl28 -0.00087 -0.00012 0.00014
Cl29 -0.00024 0.00077 0.00054
Cl30 0.00247 0.00052 0.00053
Cl31 -0.00051 -0.00076 0.00089
Cl32 -0.00030 -0.00259 -0.00198
Cl33 0.00044 -0.00047 0.00019
Zn1 -0.00077 -0.00125 -0.00107
Zn2 -0.00003 -0.00178 0.00064
Zn3 -0.00004 0.00194 0.00058
Dy1 0.00201 0.00056 0.00186
Dy2 0.00064 -0.00034 0.00004
Dy3 0.00195 0.00304 -0.00056
Bi1 -0.00023 -0.00064 0.00222
Bi2 0.00124 0.00297 -0.00309
Bi3 0.02185 0.00485 0.03293
Bi4 -0.00094 0.00411 -0.00292
Bi5 -0.00052 -0.00123 0.00016
Bi6 0.01775 -0.01229 -0.01281

Cl6 moved by -0.01500 0.00001 0.00000; energy -144221.390498
Cl1 -0.00441 -0.00047 0.00075
Cl2 0.00001 0.00010 -0.00015
Cl3 0.00037 -0.00007 -0.00159
Cl4 0.00171 -0.00101 0.00146
Cl5 -0.00020 0.00026 -0.00009
Cl6 0.06616 -0.00949 0.02096
Cl7 0.00018 0.00004 -0.00025
Cl8 -0.00037 0.00077 0.00050
Cl9 -0.00067 -0.00005 -0.00010
Cl10 0.00173 -0.00104 -0.00227
Cl11 -0.01136 0.00415 -0.00339
Cl12 -0.00074 0.00009 -0.00097
Cl13 -0.00018 0.00001 -0.00009
Cl14 0.00089 0.00048 -0.00027
Cl15 0.00017 0.00351 0.00623
Cl16 0.00007 0.00100 -0.00108
Cl17 0.00014 0.00147 -0.00025
Cl18 -0.00043 0.00077 -0.00070
Cl19 -0.00013 0.00085 -0.00038
Cl20 0.00033 -0.00029 0.00104
Cl21 -0.00037 0.00096 -0.00019
Cl22 -0.00083 -0.00485 -0.00196
Cl23 -0.00649 0.00355 -0.00104
Cl24 -0.00027 0.00061 0.00077
Cl25 0.00037 -0.00044 0.00005
Cl26 -0.00020 0.00021 -0.00034
Cl27 0.00006 0.00044 0.00110
Cl28 -0.00028 0.00012 -0.00124
Cl29 0.00014 -0.00138 -0.00074
Cl30 0.00252 0.00039 0.00070
Cl31 -0.00051 -0.00108 0.00086
Cl32 -0.00042 0.00280 0.00196
Cl33 0.00072 0.00037 -0.00024
Zn1 -0.00046 -0.00086 -0.00123
Zn2 0.00081 -0.00128 -0.00103
Zn3 -0.00013 0.00233 0.00009
Dy1 -0.00084 -0.00065 0.00261
Dy2 0.00067 -0.00112 0.00046
Dy3 -0.00092 -0.00043 -0.00147
Bi1 -0.00049 -0.00092 0.00177
Bi2 -0.00316 -0.00364 0.00348
Bi3 -0.02363 -0.00305 -0.03535
Bi4 -0.00207 -0.00204 0.00013
Bi5 -0.00133 -0.00035 0.00035
Bi6 -0.01618 0.00925 0.01113

Cl6 moved by 0.00341 0.01461 0.00000; energy -144221.390722
Cl1 0.00185 -0.00193 -0.00211
Cl2 0.00004 -0.00022 0.00004
Cl3 0.00082 -0.00013 -0.00256
Cl4 -0.00141 0.00335 -0.00729
Cl5 -0.00056 0.00021 -0.00068
Cl6 -0.00642 -0.03514 -0.01698
Cl7 0.00009 0.00041 -0.00054
Cl8 -0.00039 0.00066 0.00057
Cl9 -0.00063 -0.00014 0.00014
Cl10 0.00073 -0.00195 0.00194
Cl11 0.00063 -0.00003 -0.00273
Cl12 -0.00087 0.00010 -0.00065
Cl13 -0.00019 -0.00003 0.00010
Cl14 0.00039 0.00070 -0.00024
Cl15 -0.00095 0.00131 0.00358
Cl16 -0.00023 0.00071 0.00070
Cl17 -0.00037 0.00249 -0.00100
Cl18 0.00072 -0.00169 0.00059
Cl19 -0.00003 0.00087 0.00027
Cl20 0.00042 -0.00018 0.00125
Cl21 -0.00051 0.00142 0.00008
Cl22 0.00382 0.00781 0.00728
Cl23 -0.00411 0.00673 0.00040
Cl24 -0.00038 0.00101 0.00101
Cl25 0.00027 -0.00047 0.00042
Cl26 -0.00010 0.00100 -0.00054
Cl27 -0.00014 0.00054 0.00098
Cl28 -0.00225 0.00195 -0.00058
Cl29 -0.00028 0.00051 0.00123
Cl30 0.00241 0.00054 0.00115
Cl31 -0.00048 -0.00096 0.00115
Cl32 -0.00020 0.00204 0.00156
Cl33 0.00037 0.00065 -0.00078
Zn1 -0.00055 -0.00068 -0.00203
Zn2 0.00069 -0.00160 -0.00153
Zn3 -0.00020 0.00218 -0.00055
Dy1 0.00190 -0.00092 0.00438
Dy2 0.00067 -0.00019 -0.00056
Dy3 0.00216 -0.00168 -0.00119
Bi1 -0.00017 -0.00099 0.00164
Bi2 -0.00022 0.00158 0.00080
Bi3 0.00447 0.01221 0.00995
Bi4 -0.00144 -0.00418 -0.00010
Bi5 -0.00061 -0.00096 -0.00148
Bi6 0.00122 0.00310 0.00291

Cl6 moved by -0.00341 -0.01461 0.00000; energy -144221.390721
Cl1 -0.00145 0.00313 0.00108
Cl2 -0.00005 0.00011 -0.00023
Cl3 -0.00084 -0.00026 0.00099
Cl4 0.00188 -0.00260 0.00671
Cl5 -0.00011 0.00020 0.00008
Cl6 0.00571 0.03553 0.01986
Cl7 0.00023 -0.00058 -0.00016
Cl8 -0.00032 0.00067 0.00044
Cl9 -0.00074 0.00017 -0.00043
Cl10 0.00053 0.00071 -0.00140
Cl11 0.00067 0.00065 0.00249
Cl12 -0.00048 0.00016 -0.00161
Cl13 -0.00027 0.00021 -0.00027
Cl14 0.00129 -0.00124 -0.00059
Cl15 0.00164 -0.00229 -0.00304
Cl16 -0.00006 0.00113 -0.00143
Cl17 0.00041 -0.00387 0.00180
Cl18 -0.00078 0.00167 -0.00064
Cl19 -0.00016 0.00088 -0.00106
Cl20 0.00008 -0.00050 0.00026
Cl21 0.00047 -0.00039 -0.00039
Cl22 -0.00416 -0.01019 -0.00620
Cl23 0.00492 -0.00553 -0.00079
Cl24 -0.00024 0.00043 0.00065
Cl25 0.00082 0.00022 -0.00069
Cl26 -0.00020 -0.00104 -0.00022
Cl27 -0.00012 -0.00001 0.00006
Cl28 0.00103 -0.00186 -0.00050
Cl29 0.00018 -0.00110 -0.00142
Cl30 0.00258 0.00037 0.00008
Cl31 -0.00053 -0.00088 0.00059
Cl32 -0.00051 -0.00188 -0.00161
Cl33 0.00079 -0.00076 0.00072
Zn1 -0.00068 -0.00144 -0.00027
Zn2 0.00007 -0.00147 0.00115
Zn3 0.00004 0.00209 0.00122
Dy1 -0.00069 0.00088 0.00007
Dy2 0.00064 -0.00127 0.00105
Dy3 -0.00117 0.00429 -0.00082
Bi1 -0.00054 -0.00058 0.00235
Bi2 -0.00175 -0.00230 -0.00036
Bi3 -0.00629 -0.01026 -0.01162
Bi4 -0.00156 0.00626 -0.00271
Bi5 -0.00124 -0.00063 0.00198
Bi6 0.00096 -0.00683 -0.00515

Cl6 moved by 0.00146 0.00358 0.01449; energy -144221.390231
Cl1 0.00007 -0.00210 0.00046
Cl2 0.00014 -0.00097 0.00060
Cl3 -0.00133 -0.00077 0.00226
Cl4 0.00169 -0.00613 0.00416
Cl5 0.00003 -0.00071 0.00072
Cl6 -0.02228 -0.02188 -0.09790
Cl7 0.00002 -0.00016 -0.00110
Cl8 -0.00075 0.00048 0.00162
Cl9 -0.00027 -0.00044 0.00219
Cl10 -0.00061 -0.00046 0.01167
Cl11 0.00378 -0.00308 -0.00418
Cl12 -0.00122 -0.00001 0.00038
Cl13 -0.00010 0.00006 0.00071
Cl14 0.00074 -0.00124 -0.00138
Cl15 -0.00290 0.00572 0.00605
Cl16 -0.00037 0.00081 0.00389
Cl17 -0.00016 0.00180 -0.00361
Cl18 0.00263 -0.00541 0.00318
Cl19 0.00010 0.00110 0.00229
Cl20 0.00083 0.00010 0.00221
Cl21 0.00087 -0.00103 -0.00046
Cl22 0.00242 0.00681 0.00188
Cl23 -0.00830 0.01046 -0.00003
Cl24 -0.00048 0.00192 0.00168
Cl25 -0.00010 -0.00071 0.00159
Cl26 -0.00006 0.00056 -0.00119
Cl27 -0.00025 0.00099 0.00175
Cl28 -0.00083 0.00142 -0.00440
Cl29 -0.00094 0.00434 0.00455
Cl30 0.00222 0.00060 0.00279
Cl31 -0.00041 -0.00084 0.00205
Cl32 -0.00031 0.00372 0.00295
Cl33 0.00053 0.00034 -0.00346
Zn1 -0.00055 -0.00026 -0.00475
Zn2 0.00080 -0.00201 -0.00342
Zn3 -0.00056 0.00212 -0.00292
Dy1 -0.00043 0.00370 0.00829
Dy2 0.00075 0.00075 -0.00487
Dy3 0.00233 -0.00380 0.00313
Bi1 -0.00036 -0.00049 -0.00202
Bi2 -0.00062 0.00662 -0.00203
Bi3 0.02014 0.01063 0.05352
Bi4 -0.00261 -0.00471 0.00520
Bi5 0.00013 -0.00227 -0.00609
Bi6 0.00655 -0.00560 0.01204

Cl6 moved by -0.00146 -0.00358 -0.01449; energy -144221.390169
Cl1 0.00035 0.00330 -0.00152
Cl2 -0.00014 0.00088 -0.00080
Cl3 0.00133 0.00039 -0.00388
Cl4 -0.00123 0.00695 -0.00468
Cl5 -0.00069 0.00114 -0.00132
Cl6 0.02392 0.02245 0.10467
Cl7 0.00031 -0.00001 0.00043
Cl8 0.00004 0.00085 -0.00063
Cl9 -0.00111 0.00047 -0.00251
Cl10 0.00184 -0.00073 -0.01065
Cl11 -0.00255 0.00373 0.00407
Cl12 -0.00012 0.00027 -0.00266
Cl13 -0.00036 0.00012 -0.00089
Cl14 0.00095 0.00070 0.00056
Cl15 0.00370 -0.00691 -0.00570
Cl16 0.00010 0.00104 -0.00472
Cl17 0.00018 -0.00308 0.00443
Cl18 -0.00276 0.00551 -0.00330
Cl19 -0.00029 0.00065 -0.00311
Cl20 -0.00034 -0.00079 -0.00072
Cl21 -0.00092 0.00208 0.00015
Cl22 -0.00265 -0.00902 -0.00057
Cl23 0.00903 -0.00924 -0.00038
Cl24 -0.00014 -0.00051 -0.00002
Cl25 0.00120 0.00046 -0.00187
Cl26 -0.00023 -0.00060 0.00044
Cl27 0.00000 -0.00048 -0.00072
Cl28 -0.00031 -0.00145 0.00331
Cl29 0.00086 -0.00506 -0.00484
Cl30 0.00277 0.00030 -0.00158
Cl31 -0.00061 -0.00100 -0.00031
Cl32 -0.00040 -0.00355 -0.00302
Cl33 0.00063 -0.00045 0.00343
Zn1 -0.00068 -0.00185 0.00248
Zn2 -0.00004 -0.00105 0.00307
Zn3 0.00040 0.00215 0.00363
Dy1 0.00163 -0.00377 -0.00396
Dy2 0.00056 -0.00225 0.00543
Dy3 -0.00134 0.00646 -0.00525
Bi1 -0.00036 -0.00107 0.00605
Bi2 -0.00132 -0.00737 0.00249
Bi3 -0.02398 -0.00944 -0.05971
Bi4 -0.00042 0.00677 -0.00800
Bi5 -0.00200 0.00071 0.00668
Bi6 -0.00480 0.00230 -0.01401

Cl7 moved by 0.01500 -0.00001 0.00000; energy -144221.390501
Cl1 0.00025 0.00034 -0.00039
Cl2 -0.00044 0.00061 0.00056
Cl3 -0.00004 -0.00022 -0.00065
Cl4 0.00472 0.00058 -0.00164
Cl5 0.01351 -0.00469 -0.00619
Cl6 -0.00043 0.00003 0.00129
Cl7 -0.06565 -0.00028 -0.02304
Cl8 -0.00056 0.00092 0.00023
Cl9 -0.00074 0.00001 -0.00008
Cl10 0.00076 -0.00072 0.00041
Cl11 0.00050 -0.00100 0.00088
Cl12 -0.00072 0.00010 -0.00104
Cl13 -0.00025 -0.00022 -0.00014
Cl14 0.00081 -0.00018 -0.00036
Cl15 0.00047 -0.00108 0.00016
Cl16 -0.00023 0.00027 -0.00067
Cl17 -0.00010 -0.00072 0.00033
Cl18 0.00002 -0.00166 -0.00121
Cl19 -0.00003 0.00074 -0.00040
Cl20 0.00029 -0.00032 0.00085
Cl21 0.00005 0.00016 -0.00029
Cl22 -0.00033 -0.00071 0.00052
Cl23 0.00034 0.00072 -0.00019
Cl24 -0.00012 -0.00125 0.00331
Cl25 0.00049 -0.00019 0.00000
Cl26 0.01208 0.00446 0.00451
Cl27 0.00168 0.00672 -0.00251
Cl28 -0.00061 0.00025 0.00108
Cl29 0.00005 -0.00314 -0.00003
Cl30 0.00245 0.00043 0.00074
Cl31 -0.00051 -0.00105 0.00101
Cl32 -0.00050 0.00028 0.00020
Cl33 -0.00291 0.00033 -0.00223
Zn1 -0.00053 -0.00102 -0.00147
Zn2 0.00043 -0.00152 -0.00042
Zn3 -0.00006 0.00226 0.00021
Dy1 0.02246 -0.01205 0.01999
Dy2 0.00151 0.00023 0.00157
Dy3 0.01024 0.01107 0.00870
Bi1 0.00315 -0.00119 -0.00049
Bi2 -0.00116 -0.00012 -0.00015
Bi3 -0.00115 0.00198 0.00013
Bi4 -0.00079 0.00122 -0.00083
Bi5 0.00055 0.00110 -0.00006
Bi6 0.00106 -0.00148 -0.00226

Cl7 moved by -0.01500 0.00001 0.00000; energy -144221.390501
Cl1 0.00017 0.00088 -0.00065
Cl2 0.00044 -0.00069 -0.00074
Cl3 0.00004 -0.00016 -0.00096
Cl4 -0.00427 0.00005 0.00120
Cl5 -0.01393 0.00489 0.00533
Cl6 -0.00039 0.00016 0.00155
Cl7 0.06485 0.00102 0.02165
Cl8 -0.00015 0.00043 0.00077
Cl9 -0.00063 0.00001 -0.00021
Cl10 0.00052 -0.00051 0.00012
Cl11 0.00073 0.00164 -0.00108
Cl12 -0.00063 0.00016 -0.00122
Cl13 -0.00021 0.00039 -0.00004
Cl14 0.00088 -0.00036 -0.00047
Cl15 0.00020 0.00004 0.00042
Cl16 -0.00005 0.00157 -0.00010
Cl17 0.00012 -0.00059 0.00047
Cl18 -0.00010 0.00167 0.00112
Cl19 -0.00016 0.00101 -0.00040
Cl20 0.00020 -0.00036 0.00065
Cl21 -0.00009 0.00088 -0.00001
Cl22 0.00018 -0.00140 0.00076
Cl23 0.00044 0.00041 -0.00024
Cl24 -0.00049 0.00270 -0.00168
Cl25 0.00061 -0.00007 -0.00028
Cl26 -0.01225 -0.00434 -0.00507
Cl27 -0.00194 -0.00615 0.00354
Cl28 -0.00054 -0.00024 -0.00214
Cl29 -0.00013 0.00253 -0.00020
Cl30 0.00254 0.00047 0.00049
Cl31 -0.00050 -0.00079 0.00073
Cl32 -0.00022 -0.00010 -0.00025
Cl33 0.00406 -0.00043 0.00201
Zn1 -0.00069 -0.00109 -0.00083
Zn2 0.00034 -0.00154 0.00004
Zn3 -0.00010 0.00201 0.00047
Dy1 -0.02034 0.01105 -0.01458
Dy2 -0.00019 -0.00167 -0.00103
Dy3 -0.00938 -0.00840 -0.01070
Bi1 -0.00385 -0.00041 0.00437
Bi2 -0.00079 -0.00055 0.00050
Bi3 -0.00075 -0.00008 -0.00183
Bi4 -0.00219 0.00086 -0.00197
Bi5 -0.00244 -0.00266 0.00059
Bi6 0.00114 -0.00221 -0.00011

Cl7 moved by 0.00341 0.01461 0.00000; energy -144221.390502
Cl1 0.00025 0.00091 -0.00057
Cl2 -0.00090 0.00125 0.00292
Cl3 -0.00007 -0.00020 -0.00064
Cl4 0.00080 0.00689 -0.00135
Cl5 -0.00225 0.00052 0.00299
Cl6 -0.00054 0.00061 0.00120
Cl7 -0.01578 -0.06349 -0.01168
Cl8 -0.00025 0.00027 0.00084
Cl9 -0.00061 -0.00027 0.00013
Cl10 0.00057 -0.00043 0.00020
Cl11 0.00039 0.00177 -0.00110
Cl12 -0.00068 0.00014 -0.00110
Cl13 -0.00058 0.00190 -0.00014
Cl14 0.00097 -0.00039 -0.00044
Cl15 0.00073 0.00469 -0.00021
Cl16 -0.00069 0.00236 -0.00044
Cl17 0.00039 -0.00183 0.00357
Cl18 -0.00300 0.00587 0.00057
Cl19 -0.00017 0.00148 -0.00037
Cl20 0.00025 -0.00027 0.00078
Cl21 -0.00009 0.00034 -0.00001
Cl22 -0.00196 0.00239 0.00137
Cl23 0.00037 0.00016 -0.00017
Cl24 -0.00066 0.00026 -0.00089
Cl25 0.00056 -0.00010 -0.00021
Cl26 0.00592 -0.00310 0.00273
Cl27 0.00703 0.01352 -0.00831
Cl28 -0.00058 -0.00054 -0.00226
Cl29 -0.00134 0.00453 -0.00174
Cl30 0.00246 -0.00034 0.00017
Cl31 -0.00053 -0.00087 0.00079
Cl32 -0.00027 0.00000 -0.00010
Cl33 0.00022 -0.00521 -0.00074
Zn1 -0.00043 -0.00073 -0.00092
Zn2 0.00030 -0.00161 -0.00024
Zn3 -0.00005 0.00198 0.00032
Dy1 -0.00061 0.01118 0.00098
Dy2 0.00179 -0.00379 -0.00212
Dy3 0.00802 0.02682 0.01446
Bi1 -0.00013 0.00499 -0.00061
Bi2 -0.00084 -0.00071 -0.00036
Bi3 0.00073 -0.00825 0.00027
Bi4 -0.00116 0.00324 -0.00165
Bi5 0.00124 -0.00368 0.00416
Bi6 0.00117 -0.00222 -0.00012

Cl7 moved by -0.00341 -0.01461 0.00000; energy -144221.390515
Cl1 0.00017 0.00031 -0.00046
Cl2 0.00090 -0.00137 -0.00317
Cl3 0.00007 -0.00018 -0.00096
Cl4 -0.00044 -0.00629 0.00095
Cl5 0.00148 0.00000 -0.00356
Cl6 -0.00029 -0.00041 0.00165
Cl7 0.01521 0.06126 0.00981
Cl8 -0.00047 0.00109 0.00017
Cl9 -0.00075 0.00030 -0.00041
Cl10 0.00070 -0.00080 0.00033
Cl11 0.00084 -0.00108 0.00089
Cl12 -0.00067 0.00012 -0.00116
Cl13 0.00013 -0.00171 -0.00004
Cl14 0.00072 -0.00014 -0.00038
Cl15 -0.00004 -0.00565 0.00077
Cl16 0.00041 -0.00052 -0.00034
Cl17 -0.00036 0.00050 -0.00270
Cl18 0.00302 -0.00599 -0.00066
Cl19 -0.00003 0.00028 -0.00043
Cl20 0.00025 -0.00042 0.00072
Cl21 0.00004 0.00070 -0.00029
Cl22 0.00176 -0.00448 -0.00007
Cl23 0.00040 0.00097 -0.00025
Cl24 0.00003 0.00112 0.00255
Cl25 0.00053 -0.00016 -0.00006
Cl26 -0.00616 0.00302 -0.00348
Cl27 -0.00701 -0.01261 0.00909
Cl28 -0.00057 0.00054 0.00118
Cl29 0.00122 -0.00506 0.00148
Cl30 0.00253 0.00122 0.00105
Cl31 -0.00049 -0.00098 0.00095
Cl32 -0.00045 0.00019 0.00006
Cl33 0.00092 0.00507 0.00052
Zn1 -0.00079 -0.00137 -0.00138
Zn2 0.00047 -0.00145 -0.00015
Zn3 -0.00011 0.00229 0.00036
Dy1 0.00199 -0.01134 0.00360
Dy2 -0.00049 0.00226 0.00265
Dy3 -0.00653 -0.02232 -0.01503
Bi1 -0.00055 -0.00655 0.00446
Bi2 -0.00111 0.00002 0.00069
Bi3 -0.00261 0.01007 -0.00198
Bi4 -0.00182 -0.00112 -0.00116
Bi5 -0.00308 0.00215 -0.00357
Bi6 0.00103 -0.00149 -0.00225

Cl7 moved by 0.00146 0.00358 0.01449; energy -144221.390326
Cl1 0.00018 0.00051 -0.00034
Cl2 -0.00141 0.00333 0.00393
Cl3 -0.00046 -0.00021 0.00051
Cl4 0.00284 -0.00097 -0.00115
Cl5 -0.00546 0.00439 0.00113
Cl6 -0.00054 0.00006 0.00064
Cl7 -0.02853 -0.02158 -0.08354
Cl8 -0.00147 0.00228 0.00122
Cl9 0.00002 -0.00061 0.00244
Cl10 0.00094 -0.00036 0.00084
Cl11 0.00069 -0.00023 -0.00021
Cl12 -0.00099 -0.00008 -0.00025
Cl13 -0.00028 0.00065 -0.00032
Cl14 0.00056 0.00075 0.00039
Cl15 0.00147 0.00381 -0.00085
Cl16 -0.00054 0.00108 -0.00185
Cl17 0.00020 -0.00076 0.00160
Cl18 -0.00134 0.00175 -0.00309
Cl19 -0.00012 0.00144 0.00024
Cl20 0.00058 -0.00011 0.00159
Cl21 -0.00017 0.00270 0.00168
Cl22 -0.00125 0.00103 0.00049
Cl23 0.00071 -0.00039 0.00036
Cl24 0.00100 -0.00346 0.00425
Cl25 0.00010 -0.00071 0.00090
Cl26 0.00625 0.00113 0.00178
Cl27 -0.00152 -0.00355 -0.00176
Cl28 -0.00047 -0.00068 -0.00035
Cl29 -0.00057 0.00017 -0.00335
Cl30 0.00273 -0.00147 0.00147
Cl31 -0.00040 -0.00137 0.00147
Cl32 -0.00015 -0.00057 0.00173
Cl33 0.00389 0.00098 0.03450
Zn1 -0.00039 0.00014 -0.00324
Zn2 0.00064 -0.00134 -0.00218
Zn3 -0.00005 0.00248 -0.00132
Dy1 0.01472 -0.00450 0.02798
Dy2 0.00147 -0.00537 0.00112
Dy3 0.00932 0.02089 0.02724
Bi1 0.00284 0.00171 -0.00910
Bi2 -0.00029 -0.00196 -0.00167
Bi3 0.00022 -0.00133 0.00308
Bi4 -0.00426 -0.00102 -0.00896
Bi5 -0.00125 0.00197 0.00320
Bi6 0.00053 -0.00059 -0.00226

Cl7 moved by -0.00146 -0.00358 -0.01449; energy -144221.390349
Cl1 0.00023 0.00073 -0.00070
Cl2 0.00144 -0.00358 -0.00429
Cl3 0.00046 -0.00017 -0.00213
Cl4 -0.00234 0.00172 0.00069
Cl5 0.00479 -0.00398 -0.00165
Cl6 -0.00028 0.00014 0.00219
Cl7 0.02770 0.02032 0.08060
Cl8 0.00080 -0.00101 -0.00022
Cl9 -0.00141 0.00065 -0.00280
Cl10 0.00032 -0.00086 -0.00033
Cl11 0.00055 0.00092 -0.00003
Cl12 -0.00035 0.00034 -0.00202
Cl13 -0.00017 -0.00048 0.00016
Cl14 0.00113 -0.00128 -0.00121
Cl15 -0.00078 -0.00475 0.00142
Cl16 0.00026 0.00077 0.00111
Cl17 -0.00019 -0.00056 -0.00082
Cl18 0.00125 -0.00170 0.00306
Cl19 -0.00007 0.00031 -0.00103
Cl20 -0.00009 -0.00058 -0.00009
Cl21 0.00012 -0.00164 -0.00198
Cl22 0.00108 -0.00313 0.00079
Cl23 0.00008 0.00150 -0.00079
Cl24 -0.00167 0.00501 -0.00270
Cl25 0.00100 0.00047 -0.00118
Cl26 -0.00647 -0.00117 -0.00254
Cl27 0.00124 0.00400 0.00288
Cl28 -0.00069 0.00068 -0.00079
Cl29 0.00048 -0.00083 0.00317
Cl30 0.00225 0.00243 -0.00026
Cl31 -0.00062 -0.00046 0.00027
Cl32 -0.00056 0.00075 -0.00178
Cl33 -0.00269 -0.00110 -0.03345
Zn1 -0.00084 -0.00228 0.00096
Zn2 0.00013 -0.00172 0.00182
Zn3 -0.00012 0.00179 0.00201
Dy1 -0.01284 0.00383 -0.02326
Dy2 -0.00018 0.00394 -0.00068
Dy3 -0.00782 -0.01645 -0.02826
Bi1 -0.00362 -0.00328 0.01321
Bi2 -0.00165 0.00126 0.00206
Bi3 -0.00210 0.00310 -0.00478
Bi4 0.00122 0.00308 0.00616
Bi5 -0.00063 -0.00358 -0.00276
Bi6 0.00166 -0.00312 -0.00003

Cl8 moved by 0.01500 -0.00001 0.00000; energy -144221.390521
Cl1 0.00013 0.00084 -0.00066
Cl2 0.01671 0.00210 -0.00656
Cl3 0.00056 -0.00004 -0.00168
Cl4 0.00027 0.00036 -0.00029
Cl5 -0.00238 0.00068 0.00215
Cl6 -0.00040 0.00005 0.00102
Cl7 -0.00004 0.00008 -0.00153
Cl8 -0.06204 0.02001 0.03393
Cl9 0.00561 -0.00529 0.00382
Cl10 0.00064 -0.00038 0.00019
Cl11 0.00067 0.00026 -0.00032
Cl12 -0.00048 -0.00006 -0.00129
Cl13 -0.00021 -0.00090 -0.00007
Cl14 0.00093 -0.00042 -0.00055
Cl15 0.00047 -0.00081 0.00003
Cl16 -0.00055 0.00091 -0.00031
Cl17 0.00000 -0.00061 0.00007
Cl18 -0.00007 -0.00004 0.00032
Cl19 0.00041 -0.00678 0.00023
Cl20 0.00033 -0.00035 0.00084
Cl21 -0.00001 0.00031 -0.00040
Cl22 0.00000 -0.00109 0.00046
Cl23 0.00043 0.00055 -0.00029
Cl24 0.00732 -0.00314 0.00092
Cl25 0.00046 -0.00041 0.00008
Cl26 -0.00021 0.00021 -0.00045
Cl27 0.00041 -0.00199 -0.00086
Cl28 -0.00054 0.00002 -0.00077
Cl29 -0.00011 -0.00054 -0.00002
Cl30 0.00205 -0.00077 0.00205
Cl31 -0.00042 -0.00194 0.00093
Cl32 -0.00037 0.00001 -0.00022
Cl33 0.00049 -0.00001 -0.00057
Zn1 -0.00024 -0.00025 -0.00180
Zn2 0.00009 -0.00103 0.00004
Zn3 0.00069 0.00361 0.00116
Dy1 0.00115 -0.00036 0.00220
Dy2 0.00937 0.00953 -0.01364
Dy3 0.00044 0.00143 0.00032
Bi1 0.02239 -0.01695 -0.01699
Bi2 -0.00143 -0.00063 0.00121
Bi3 -0.00112 0.00126 -0.00021
Bi4 -0.00153 0.00125 -0.00055
Bi5 -0.00093 0.00326 -0.00125
Bi6 0.00105 -0.00193 -0.00068

Cl8 moved by -0.01500 0.00001 0.00000; energy -144221.390525
Cl1 0.00029 0.00038 -0.00037
Cl2 -0.01694 -0.00232 0.00668
Cl3 -0.00056 -0.00034 0.00007
Cl4 0.00019 0.00033 -0.00016
Cl5 0.00173 -0.00028 -0.00289
Cl6 -0.00043 0.00014 0.00182
Cl7 0.00037 -0.00025 0.00085
Cl8 0.06253 -0.01990 -0.03393
Cl9 -0.00714 0.00551 -0.00425
Cl10 0.00063 -0.00084 0.00033
Cl11 0.00057 0.00041 0.00010
Cl12 -0.00087 0.00032 -0.00097
Cl13 -0.00025 0.00111 -0.00010
Cl14 0.00076 -0.00012 -0.00027
Cl15 0.00020 -0.00019 0.00055
Cl16 0.00025 0.00094 -0.00045
Cl17 0.00002 -0.00071 0.00074
Cl18 0.00001 0.00005 -0.00043
Cl19 -0.00066 0.00850 -0.00102
Cl20 0.00016 -0.00033 0.00067
Cl21 -0.00003 0.00074 0.00009
Cl22 -0.00016 -0.00101 0.00082
Cl23 0.00035 0.00058 -0.00013
Cl24 -0.00795 0.00460 0.00075
Cl25 0.00064 0.00016 -0.00036
Cl26 -0.00008 -0.00025 -0.00031
Cl27 -0.00067 0.00253 0.00191
Cl28 -0.00062 -0.00002 -0.00032
Cl29 0.00001 -0.00009 -0.00020
Cl30 0.00294 0.00170 -0.00083
Cl31 -0.00060 0.00011 0.00081
Cl32 -0.00035 0.00017 0.00018
Cl33 0.00067 -0.00010 0.00052
Zn1 -0.00100 -0.00187 -0.00050
Zn2 0.00068 -0.00204 -0.00042
Zn3 -0.00084 0.00065 -0.00048
Dy1 0.00003 0.00029 0.00225
Dy2 -0.00789 -0.01101 0.01421
Dy3 0.00056 0.00120 -0.00238
Bi1 -0.02406 0.01655 0.02189
Bi2 -0.00052 -0.00005 -0.00084
Bi3 -0.00076 0.00058 -0.00149
Bi4 -0.00147 0.00083 -0.00225
Bi5 -0.00091 -0.00487 0.00177
Bi6 0.00115 -0.00177 -0.00166

Cl8 moved by 0.00341 0.01461 0.00000; energy -144221.390641
Cl1 0.00019 0.00078 -0.00062
Cl2 0.00757 -0.00699 -0.00403
Cl3 0.00022 -0.00005 -0.00149
Cl4 0.00035 0.00011 -0.00020
Cl5 -0.00109 -0.00425 0.00257
Cl6 -0.00051 0.00011 0.00115
Cl7 0.00035 -0.00052 0.00114
Cl8 0.00522 -0.04935 0.01252
Cl9 -0.00447 0.00224 -0.00240
Cl10 0.00053 -0.00043 0.00010
Cl11 0.00047 0.00028 -0.00061
Cl12 -0.00074 0.00026 -0.00060
Cl13 0.00001 0.00461 0.00042
Cl14 0.00087 -0.00039 -0.00043
Cl15 0.00022 0.00014 0.00040
Cl16 -0.00242 0.00516 -0.00106
Cl17 0.00003 -0.00068 0.00048
Cl18 0.00144 -0.00120 -0.00464
Cl19 -0.00480 0.01512 -0.00008
Cl20 0.00079 0.00087 0.00189
Cl21 0.00002 0.00038 -0.00016
Cl22 -0.00012 -0.00072 0.00069
Cl23 0.00037 0.00054 -0.00018
Cl24 -0.00701 0.01175 0.00244
Cl25 0.00082 0.00065 -0.00042
Cl26 -0.00012 -0.00030 -0.00035
Cl27 -0.00063 0.00271 0.00181
Cl28 -0.00054 -0.00006 -0.00055
Cl29 -0.00003 0.00044 0.00001
Cl30 0.00210 0.00133 0.00060
Cl31 -0.00075 0.00072 0.00087
Cl32 -0.00035 0.00022 0.00037
Cl33 0.00067 -0.00010 0.00036
Zn1 -0.00043 -0.00323 0.00009
Zn2 0.00014 -0.00277 -0.00131
Zn3 -0.00061 -0.00019 -0.00191
Dy1 0.00064 0.00207 0.00229
Dy2 0.00552 0.01909 -0.01302
Dy3 0.00055 0.00072 -0.00227
Bi1 -0.00143 0.01569 0.00767
Bi2 -0.00115 -0.00045 0.00076
Bi3 -0.00046 -0.00017 0.00033
Bi4 -0.00163 0.00131 -0.00174
Bi5 -0.00102 -0.01327 -0.00011
Bi6 0.00123 -0.00215 -0.00079

Cl8 moved by -0.00341 -0.01461 0.00000; energy -144221.390618
Cl1 0.00023 0.00043 -0.00042
Cl2 -0.00762 0.00689 0.00382
Cl3 -0.00022 -0.00033 -0.00011
Cl4 0.00012 0.00058 -0.00025
Cl5 0.00046 0.00466 -0.00330
Cl6 -0.00031 0.00009 0.00170
Cl7 -0.00003 0.00035 -0.00183
Cl8 -0.00529 0.05192 -0.01314
Cl9 0.00306 -0.00226 0.00207
Cl10 0.00075 -0.00080 0.00043
Cl11 0.00077 0.00039 0.00040
Cl12 -0.00060 0.00000 -0.00166
Cl13 -0.00047 -0.00445 -0.00059
Cl14 0.00082 -0.00015 -0.00039
Cl15 0.00046 -0.00114 0.00018
Cl16 0.00216 -0.00333 0.00030
Cl17 -0.00001 -0.00063 0.00034
Cl18 -0.00155 0.00124 0.00463
Cl19 0.00478 -0.01375 -0.00071
Cl20 -0.00031 -0.00157 -0.00041
Cl21 -0.00007 0.00066 -0.00014
Cl22 -0.00004 -0.00139 0.00059
Cl23 0.00040 0.00059 -0.00024
Cl24 0.00643 -0.01024 -0.00076
Cl25 0.00028 -0.00090 0.00015
Cl26 -0.00017 0.00026 -0.00041
Cl27 0.00039 -0.00222 -0.00078
Cl28 -0.00062 0.00006 -0.00054
Cl29 -0.00006 -0.00107 -0.00023
Cl30 0.00287 -0.00044 0.00064
Cl31 -0.00026 -0.00257 0.00086
Cl32 -0.00037 -0.00003 -0.00042
Cl33 0.00049 0.00000 -0.00040
Zn1 -0.00079 0.00114 -0.00238
Zn2 0.00064 -0.00029 0.00094
Zn3 0.00045 0.00444 0.00261
Dy1 0.00054 -0.00219 0.00215
Dy2 -0.00453 -0.02172 0.01493
Dy3 0.00044 0.00192 0.00022
Bi1 0.00026 -0.01688 -0.00336
Bi2 -0.00079 -0.00023 -0.00041
Bi3 -0.00143 0.00202 -0.00205
Bi4 -0.00137 0.00077 -0.00107
Bi5 -0.00084 0.01173 0.00062
Bi6 0.00097 -0.00155 -0.00156

Cl8 moved by 0.00146 0.00358 0.01449; energy -144221.390470
Cl1 0.00037 0.00011 -0.00016
Cl2 -0.00219 -0.00194 -0.00041
Cl3 -0.00078 -0.00051 0.00149
Cl4 0.00042 -0.00040 0.00027
Cl5 -0.00413 0.00224 0.02051
Cl6 -0.00043 0.00016 0.00244
Cl7 -0.00007 0.00021 0.00061
Cl8 0.03171 -0.00584 -0.07439
Cl9 0.00383 -0.00495 -0.00022
Cl10 0.00085 -0.00099 0.00073
Cl11 0.00066 0.00009 0.00091
Cl12 -0.00073 0.00015 -0.00098
Cl13 -0.00093 -0.00141 -0.00126
Cl14 0.00068 0.00011 -0.00008
Cl15 0.00027 -0.00039 0.00051
Cl16 0.00054 0.00063 -0.00026
Cl17 -0.00003 -0.00077 0.00122
Cl18 -0.00015 -0.00002 0.00071
Cl19 -0.00140 0.00634 -0.00329
Cl20 0.00075 0.00056 0.00160
Cl21 0.00003 0.00101 0.00047
Cl22 -0.00020 -0.00116 0.00099
Cl23 0.00031 0.00058 0.00002
Cl24 -0.00567 0.00587 0.00131
Cl25 0.00051 -0.00015 -0.00011
Cl26 -0.00035 0.00064 0.00018
Cl27 -0.00038 0.00125 0.00077
Cl28 -0.00063 -0.00005 0.00038
Cl29 0.00013 -0.00009 -0.00046
Cl30 0.00293 0.00068 -0.00139
Cl31 -0.00045 -0.00095 0.00057
Cl32 -0.00038 0.00024 0.00090
Cl33 0.00050 0.00018 0.00105
Zn1 0.00007 0.00101 -0.00034
Zn2 0.00038 -0.00202 -0.00141
Zn3 0.00028 0.00052 0.00004
Dy1 0.00176 0.00064 -0.00159
Dy2 -0.00673 -0.01642 0.02964
Dy3 0.00075 0.00056 -0.00242
Bi1 -0.01822 0.01768 0.03008
Bi2 -0.00046 -0.00005 -0.00197
Bi3 -0.00091 0.00153 -0.00243
Bi4 -0.00145 0.00058 -0.00363
Bi5 -0.00210 -0.00382 0.00255
Bi6 0.00106 -0.00163 -0.00318

Cl8 moved by -0.00146 -0.00358 -0.01449; energy -144221.390457
Cl1 0.00005 0.00112 -0.00088
Cl2 0.00223 0.00183 0.00016
Cl3 0.00079 0.00015 -0.00316
Cl4 0.00005 0.00108 -0.00073
Cl5 0.00340 -0.00177 -0.02034
Cl6 -0.00039 0.00003 0.00039
Cl7 0.00038 -0.00038 -0.00132
Cl8 -0.03125 0.00718 0.07409
Cl9 -0.00523 0.00500 -0.00005
Cl10 0.00042 -0.00023 -0.00021
Cl11 0.00058 0.00057 -0.00114
Cl12 -0.00062 0.00011 -0.00128
Cl13 0.00046 0.00158 0.00109
Cl14 0.00101 -0.00065 -0.00074
Cl15 0.00041 -0.00062 0.00006
Cl16 -0.00084 0.00123 -0.00051
Cl17 0.00005 -0.00054 -0.00042
Cl18 0.00009 0.00004 -0.00082
Cl19 0.00121 -0.00459 0.00256
Cl20 -0.00027 -0.00127 -0.00012
Cl21 -0.00008 0.00002 -0.00078
Cl22 0.00004 -0.00094 0.00028
Cl23 0.00047 0.00054 -0.00045
Cl24 0.00505 -0.00444 0.00036
Cl25 0.00059 -0.00011 -0.00016
Cl26 0.00006 -0.00067 -0.00094
Cl27 0.00013 -0.00075 0.00025
Cl28 -0.00052 0.00005 -0.00147
Cl29 -0.00022 -0.00054 0.00023
Cl30 0.00206 0.00022 0.00263
Cl31 -0.00056 -0.00090 0.00118
Cl32 -0.00034 -0.00006 -0.00095
Cl33 0.00066 -0.00028 -0.00111
Zn1 -0.00130 -0.00313 -0.00198
Zn2 0.00039 -0.00103 0.00105
Zn3 -0.00045 0.00379 0.00063
Dy1 -0.00054 -0.00071 0.00602
Dy2 0.00777 0.01415 -0.02866
Dy3 0.00025 0.00206 0.00040
Bi1 0.01663 -0.01855 -0.02593
Bi2 -0.00150 -0.00064 0.00235
Bi3 -0.00097 0.00032 0.00076
Bi4 -0.00156 0.00151 0.00084
Bi5 0.00024 0.00229 -0.00203
Bi6 0.00114 -0.00207 0.00085

Cl9 moved by 0.01500 -0.00001 0.00000; energy -144221.390747
Cl1 0.00026 0.00036 -0.00036
Cl2 -0.00090 -0.00018 -0.00168
Cl3 0.00104 -0.00028 -0.00121
Cl4 0.00027 0.00003 0.00004
Cl5 0.00075 -0.00151 0.00136
Cl6 -0.00043 0.00016 0.00184
Cl7 0.00011 0.00000 0.00038
Cl8 0.00609 -0.00478 0.00595
Cl9 -0.03168 -0.01860 -0.01643
Cl10 0.00093 -0.00074 0.00066
Cl11 0.00063 0.00030 0.00032
Cl12 -0.00084 0.00006 -0.00109
Cl13 -0.00028 0.00020 -0.00019
Cl14 0.00081 -0.00007 -0.00026
Cl15 0.00024 -0.00034 0.00047
Cl16 -0.00008 0.00055 -0.00049
Cl17 0.00002 -0.00073 0.00078
Cl18 -0.00012 -0.00013 0.00021
Cl19 -0.00025 0.00024 -0.00112
Cl20 0.00058 -0.00068 0.00078
Cl21 0.00019 0.00086 0.00034
Cl22 -0.00014 -0.00107 0.00081
Cl23 0.00040 0.00059 -0.00019
Cl24 0.00008 -0.00252 -0.00445
Cl25 0.00093 0.00167 -0.00139
Cl26 -0.00016 0.00005 -0.00020
Cl27 -0.00056 0.00143 0.00147
Cl28 -0.00064 -0.00002 -0.00017
Cl29 -0.00023 -0.00052 -0.00013
Cl30 0.00388 0.00776 0.00618
Cl31 0.00135 -0.00652 0.00057
Cl32 -0.00025 0.00021 0.00012
Cl33 0.00061 0.00000 0.00058
Zn1 0.00401 0.01770 -0.00271
Zn2 0.00026 -0.00194 -0.00053
Zn3 0.00070 0.00369 0.00081
Dy1 0.00075 0.00021 0.00090
Dy2 0.00146 0.00075 0.00035
Dy3 0.00066 0.00106 -0.00198
Bi1 0.01067 0.00296 0.01616
Bi2 -0.00112 -0.00050 -0.00101
Bi3 -0.00081 0.00110 -0.00149
Bi4 -0.00155 0.00061 -0.00253
Bi5 0.00142 0.00016 0.00049
Bi6 0.00094 -0.00156 -0.00198

Cl9 moved by -0.01500 0.00001 0.00000; energy -144221.390766
Cl1 0.00016 0.00086 -0.00068
Cl2 0.00090 0.00008 0.00149
Cl3 -0.00102 -0.00011 -0.00044
Cl4 0.00020 0.00066 -0.00049
Cl5 -0.00143 0.00196 -0.00197
Cl6 -0.00039 0.00004 0.00100
Cl7 0.00021 -0.00017 -0.00107
Cl8 -0.00666 0.00593 -0.00479
Cl9 0.03062 0.01911 0.01563
Cl10 0.00033 -0.00049 -0.00014
Cl11 0.00061 0.00037 -0.00053
Cl12 -0.00050 0.00020 -0.00117
Cl13 -0.00018 -0.00003 0.00002
Cl14 0.00088 -0.00047 -0.00056
Cl15 0.00044 -0.00066 0.00011
Cl16 -0.00020 0.00129 -0.00027
Cl17 0.00000 -0.00058 0.00002
Cl18 0.00005 0.00015 -0.00028
Cl19 0.00006 0.00151 0.00032
Cl20 -0.00009 -0.00001 0.00072
Cl21 -0.00024 0.00018 -0.00065
Cl22 -0.00002 -0.00104 0.00047
Cl23 0.00038 0.00054 -0.00024
Cl24 -0.00070 0.00398 0.00615
Cl25 0.00017 -0.00194 0.00110
Cl26 -0.00013 -0.00008 -0.00055
Cl27 0.00030 -0.00092 -0.00044
Cl28 -0.00051 0.00003 -0.00092
Cl29 0.00014 -0.00011 -0.00009
Cl30 0.00108 -0.00680 -0.00494
Cl31 -0.00235 0.00468 0.00117
Cl32 -0.00047 -0.00003 -0.00017
Cl33 0.00054 -0.00010 -0.00063
Zn1 -0.00561 -0.02016 0.00048
Zn2 0.00052 -0.00110 0.00016
Zn3 -0.00087 0.00058 -0.00013
Dy1 0.00045 -0.00029 0.00353
Dy2 -0.00016 -0.00222 0.00015
Dy3 0.00033 0.00157 -0.00006
Bi1 -0.01148 -0.00457 -0.01189
Bi2 -0.00081 -0.00019 0.00137
Bi3 -0.00107 0.00074 -0.00021
Bi4 -0.00146 0.00148 -0.00027
Bi5 -0.00329 -0.00173 0.00004
Bi6 0.00126 -0.00214 -0.00037

Cl9 moved by 0.00341 0.01461 0.00000; energy -144221.390002
Cl1 0.00030 0.00032 -0.00053
Cl2 -0.00213 0.00236 -0.00544
Cl3 -0.00005 -0.00041 0.00002
Cl4 0.00022 0.00055 -0.00036
Cl5 -0.00034 0.00049 -0.00125
Cl6 -0.00036 -0.00006 0.00108
Cl7 0.00015 -0.00035 -0.00075
Cl8 -0.00417 0.00295 -0.00361
Cl9 -0.02678 -0.13016 -0.00233
Cl10 0.00050 -0.00117 -0.00009
Cl11 0.00058 0.00036 -0.00054
Cl12 -0.00075 0.00075 -0.00130
Cl13 0.00015 0.00164 0.00030
Cl14 0.00082 -0.00022 -0.00043
Cl15 0.00035 -0.00050 0.00021
Cl16 -0.00025 0.00165 -0.00045
Cl17 0.00004 -0.00051 0.00027
Cl18 -0.00020 0.00031 -0.00083
Cl19 -0.00013 0.00199 0.00071
Cl20 -0.00025 0.00092 0.00097
Cl21 0.00002 0.00078 -0.00004
Cl22 -0.00004 -0.00095 0.00068
Cl23 0.00047 0.00070 -0.00048
Cl24 -0.00090 -0.00079 0.00288
Cl25 0.00170 0.00542 -0.00131
Cl26 -0.00013 -0.00021 -0.00046
Cl27 -0.00008 -0.00087 0.00072
Cl28 -0.00063 0.00009 -0.00084
Cl29 -0.00019 -0.00050 0.00068
Cl30 0.01040 0.01302 0.01472
Cl31 -0.00334 0.00940 0.00057
Cl32 -0.00008 0.00053 -0.00105
Cl33 0.00059 -0.00010 -0.00027
Zn1 0.01543 0.08865 -0.02090
Zn2 0.00010 -0.00411 -0.00002
Zn3 -0.00093 -0.00141 -0.00003
Dy1 0.00058 0.00005 0.00337
Dy2 0.00182 -0.00538 0.00177
Dy3 0.00039 0.00170 -0.00093
Bi1 0.00812 0.01449 0.02041
Bi2 -0.00084 0.00057 -0.00076
Bi3 -0.00089 0.00042 -0.00032
Bi4 -0.00141 0.00023 -0.00096
Bi5 0.00113 -0.00125 -0.00335
Bi6 0.00099 -0.00141 0.00027

Cl9 moved by -0.00341 -0.01461 0.00000; energy -144221.390043
Cl1 0.00011 0.00091 -0.00050
Cl2 0.00215 -0.00255 0.00538
Cl3 0.00004 0.00003 -0.00164
Cl4 0.00025 0.00014 -0.00010
Cl5 -0.00035 -0.00001 0.00061
Cl6 -0.00047 0.00025 0.00175
Cl7 0.00017 0.00018 0.00004
Cl8 0.00346 -0.00158 0.00463
Cl9 0.02424 0.12302 0.00347
Cl10 0.00077 -0.00004 0.00061
Cl11 0.00066 0.00030 0.00032
Cl12 -0.00060 -0.00049 -0.00096
Cl13 -0.00061 -0.00147 -0.00047
Cl14 0.00087 -0.00032 -0.00039
Cl15 0.00033 -0.00051 0.00036
Cl16 -0.00003 0.00018 -0.00031
Cl17 -0.00002 -0.00081 0.00054
Cl18 0.00013 -0.00029 0.00076
Cl19 -0.00006 -0.00024 -0.00150
Cl20 0.00074 -0.00161 0.00053
Cl21 -0.00007 0.00025 -0.00028
Cl22 -0.00013 -0.00116 0.00060
Cl23 0.00031 0.00043 0.00005
Cl24 0.00027 0.00218 -0.00125
Cl25 -0.00060 -0.00560 0.00102
Cl26 -0.00017 0.00018 -0.00031
Cl27 -0.00016 0.00136 0.00029
Cl28 -0.00052 -0.00009 -0.00025
Cl29 0.00010 -0.00014 -0.00090
Cl30 -0.00516 -0.01176 -0.01322
Cl31 0.00225 -0.01107 0.00115
Cl32 -0.00064 -0.00035 0.00100
Cl33 0.00056 -0.00001 0.00021
Zn1 -0.01557 -0.08391 0.01691
Zn2 0.00068 0.00107 -0.00036
Zn3 0.00075 0.00570 0.00071
Dy1 0.00061 -0.00014 0.00108
Dy2 -0.00054 0.00391 -0.00129
Dy3 0.00061 0.00093 -0.00109
Bi1 -0.00887 -0.01634 -0.01644
Bi2 -0.00110 -0.00126 0.00115
Bi3 -0.00100 0.00143 -0.00137
Bi4 -0.00159 0.00187 -0.00182
Bi5 -0.00299 -0.00028 0.00387
Bi6 0.00121 -0.00229 -0.00261

Cl9 moved by 0.00146 0.00358 0.01449; energy -144221.390440
Cl1 0.00045 -0.00031 0.00014
Cl2 -0.00026 -0.00273 0.00036
Cl3 -0.00133 -0.00021 0.00310
Cl4 0.00035 -0.00064 0.00082
Cl5 0.00311 -0.00609 0.00479
Cl6 -0.00044 0.00035 0.00364
Cl7 0.00022 0.00011 0.00216
Cl8 0.00287 -0.00212 -0.00002
Cl9 -0.02437 -0.03100 -0.06613
Cl10 0.00150 -0.00114 0.00179
Cl11 0.00061 0.00026 0.00179
Cl12 -0.00037 -0.00029 -0.00159
Cl13 -0.00047 0.00035 -0.00040
Cl14 0.00060 0.00061 0.00023
Cl15 0.00002 0.00008 0.00100
Cl16 -0.00018 0.00098 -0.00020
Cl17 0.00001 -0.00096 0.00201
Cl18 -0.00013 -0.00064 0.00106
Cl19 -0.00024 0.00029 -0.00253
Cl20 0.00008 -0.00108 0.00019
Cl21 0.00002 0.00184 0.00129
Cl22 -0.00033 -0.00116 0.00158
Cl23 0.00035 0.00042 0.00017
Cl24 -0.00333 0.00566 0.00701
Cl25 -0.00218 -0.00580 0.00146
Cl26 -0.00022 0.00012 0.00029
Cl27 -0.00114 0.00393 0.00299
Cl28 -0.00078 -0.00021 0.00108
Cl29 -0.00007 0.00028 0.00074
Cl30 0.00672 0.00802 0.00249
Cl31 -0.00023 -0.00385 -0.00096
Cl32 -0.00055 -0.00035 0.00129
Cl33 0.00064 0.00009 0.00223
Zn1 0.00500 0.02151 0.00348
Zn2 0.00084 0.00125 0.00011
Zn3 0.00077 0.00383 0.00233
Dy1 0.00108 0.00077 -0.00291
Dy2 0.00088 0.00258 0.00306
Dy3 0.00070 0.00066 -0.00512
Bi1 0.01191 0.00922 0.04330
Bi2 -0.00100 -0.00046 -0.00489
Bi3 -0.00066 0.00106 -0.00447
Bi4 -0.00157 0.00006 -0.00559
Bi5 0.00022 -0.00453 0.00234
Bi6 0.00090 -0.00079 -0.00552

Cl9 moved by -0.00146 -0.00358 -0.01449; energy -144221.390463
Cl1 -0.00003 0.00154 -0.00117
Cl2 0.00025 0.00260 -0.00056
Cl3 0.00134 -0.00017 -0.00474
Cl4 0.00013 0.00132 -0.00126
Cl5 -0.00369 0.00640 -0.00530
Cl6 -0.00038 -0.00016 -0.00079
Cl7 0.00010 -0.00027 -0.00282
Cl8 -0.00358 0.00346 0.00097
Cl9 0.02174 0.03124 0.06250
Cl10 -0.00023 -0.00008 -0.00126
Cl11 0.00063 0.00040 -0.00200
Cl12 -0.00098 0.00054 -0.00066
Cl13 0.00001 -0.00018 0.00022
Cl14 0.00109 -0.00115 -0.00105
Cl15 0.00066 -0.00108 -0.00042
Cl16 -0.00010 0.00085 -0.00057
Cl17 0.00000 -0.00035 -0.00119
Cl18 0.00005 0.00065 -0.00114
Cl19 0.00005 0.00146 0.00171
Cl20 0.00042 0.00038 0.00131
Cl21 -0.00006 -0.00081 -0.00160
Cl22 0.00017 -0.00094 -0.00030
Cl23 0.00042 0.00070 -0.00059
Cl24 0.00259 -0.00412 -0.00517
Cl25 0.00327 0.00550 -0.00173
Cl26 -0.00008 -0.00015 -0.00105
Cl27 0.00087 -0.00334 -0.00192
Cl28 -0.00038 0.00021 -0.00216
Cl29 -0.00002 -0.00091 -0.00098
Cl30 -0.00166 -0.00704 -0.00132
Cl31 -0.00076 0.00187 0.00270
Cl32 -0.00017 0.00053 -0.00131
Cl33 0.00051 -0.00019 -0.00227
Zn1 -0.00628 -0.02394 -0.00587
Zn2 -0.00006 -0.00428 -0.00050
Zn3 -0.00092 0.00050 -0.00165
Dy1 0.00012 -0.00084 0.00730
Dy2 0.00044 -0.00401 -0.00248
Dy3 0.00030 0.00196 0.00306
Bi1 -0.01140 -0.01069 -0.03614
Bi2 -0.00094 -0.00024 0.00526
Bi3 -0.00123 0.00079 0.00277
Bi4 -0.00143 0.00204 0.00276
Bi5 -0.00208 0.00295 -0.00172
Bi6 0.00130 -0.00292 0.00315

Cl10 moved by 0.01500 -0.00001 0.00000; energy -144221.390718
Cl1 0.00700 0.00416 0.00174
Cl2 0.00003 -0.00024 0.00006
Cl3 0.00062 0.00272 -0.00196
Cl4 0.00018 0.00052 -0.00008
Cl5 -0.00026 0.00008 0.00023
Cl6 -0.00149 0.00045 0.00021
Cl7 0.00028 -0.00018 -0.00001
Cl8 -0.00035 0.00055 0.00075
Cl9 -0.00039 -0.00019 0.00077
Cl10 -0.03694 -0.02375 -0.01721
Cl11 0.00149 0.00092 0.00425
Cl12 -0.00061 0.00029 -0.00134
Cl13 -0.00019 0.00018 0.00008
Cl14 0.00154 0.00031 -0.00035
Cl15 0.00021 -0.00027 0.00036
Cl16 -0.00012 0.00105 -0.00009
Cl17 0.00009 -0.00046 0.00029
Cl18 -0.00029 0.00016 0.00083
Cl19 -0.00006 0.00104 -0.00004
Cl20 0.00018 -0.00013 0.00070
Cl21 -0.00189 0.00068 -0.00195
Cl22 -0.00011 -0.00109 0.00073
Cl23 0.00625 0.00085 -0.00285
Cl24 -0.00028 0.00084 0.00102
Cl25 0.00731 0.00036 -0.00264
Cl26 -0.00004 -0.00038 -0.00006
Cl27 -0.00007 0.00024 0.00095
Cl28 -0.00110 -0.00354 0.00130
Cl29 -0.00006 -0.00042 0.00029
Cl30 0.00251 0.00047 0.00102
Cl31 -0.00007 -0.00015 0.00164
Cl32 -0.00032 -0.00060 -0.00072
Cl33 0.00059 -0.00028 -0.00014
Zn1 -0.00217 -0.00156 -0.00291
Zn2 0.00046 -0.00236 0.00032
Zn3 -0.00032 0.00111 0.00028
Dy1 0.00057 0.00074 0.00037
Dy2 0.00078 -0.00072 -0.00064
Dy3 0.00027 0.00155 -0.00167
Bi1 -0.00066 -0.00050 0.00049
Bi2 0.01238 0.02016 0.01107
Bi3 0.00034 -0.00005 -0.00110
Bi4 -0.00170 0.00162 0.00041
Bi5 -0.00097 -0.00102 -0.00088
Bi6 0.00735 -0.00319 0.00650

Cl10 moved by -0.01500 0.00001 0.00000; energy -144221.390698
Cl1 -0.00661 -0.00307 -0.00294
Cl2 -0.00003 0.00013 -0.00025
Cl3 -0.00060 -0.00313 0.00034
Cl4 0.00029 0.00016 -0.00037
Cl5 -0.00040 0.00034 -0.00083
Cl6 0.00070 -0.00026 0.00270
Cl7 0.00004 0.00001 -0.00067
Cl8 -0.00036 0.00078 0.00025
Cl9 -0.00099 0.00022 -0.00106
Cl10 0.03840 0.02239 0.01828
Cl11 -0.00027 -0.00026 -0.00453
Cl12 -0.00073 -0.00002 -0.00092
Cl13 -0.00027 0.00000 -0.00025
Cl14 0.00015 -0.00071 -0.00043
Cl15 0.00047 -0.00073 0.00022
Cl16 -0.00017 0.00079 -0.00067
Cl17 -0.00007 -0.00085 0.00053
Cl18 0.00022 -0.00015 -0.00091
Cl19 -0.00013 0.00071 -0.00075
Cl20 0.00031 -0.00056 0.00080
Cl21 0.00183 0.00034 0.00164
Cl22 -0.00006 -0.00102 0.00056
Cl23 -0.00546 0.00035 0.00241
Cl24 -0.00034 0.00059 0.00064
Cl25 -0.00629 -0.00051 0.00254
Cl26 -0.00026 0.00035 -0.00070
Cl27 -0.00019 0.00028 0.00009
Cl28 -0.00005 0.00361 -0.00241
Cl29 -0.00003 -0.00021 -0.00051
Cl30 0.00248 0.00043 0.00021
Cl31 -0.00095 -0.00169 0.00010
Cl32 -0.00039 0.00079 0.00067
Cl33 0.00056 0.00018 0.00010
Zn1 0.00093 -0.00055 0.00058
Zn2 0.00031 -0.00072 -0.00068
Zn3 0.00015 0.00315 0.00040
Dy1 0.00063 -0.00083 0.00406
Dy2 0.00052 -0.00075 0.00115
Dy3 0.00073 0.00108 -0.00039
Bi1 -0.00006 -0.00106 0.00351
Bi2 -0.01415 -0.02108 -0.01079
Bi3 -0.00225 0.00191 -0.00061
Bi4 -0.00125 0.00040 -0.00324
Bi5 -0.00089 -0.00056 0.00141
Bi6 -0.00548 -0.00027 -0.00930

Cl10 moved by 0.00341 0.01461 0.00000; energy -144221.390391
Cl1 0.00485 -0.00653 0.00333
Cl2 -0.00002 0.00002 -0.00017
Cl3 0.00478 0.00494 -0.00756
Cl4 0.00011 0.00025 -0.00019
Cl5 -0.00033 0.00038 -0.00046
Cl6 -0.00024 -0.00124 0.00162
Cl7 0.00009 0.00010 -0.00007
Cl8 -0.00013 0.00077 0.00012
Cl9 -0.00074 -0.00057 -0.00033
Cl10 -0.02976 -0.07397 -0.02438
Cl11 -0.00038 -0.00018 -0.00600
Cl12 -0.00095 0.00068 -0.00129
Cl13 -0.00017 0.00013 -0.00003
Cl14 0.00139 0.01974 0.00522
Cl15 0.00063 -0.00125 0.00023
Cl16 -0.00012 0.00092 -0.00045
Cl17 -0.00002 0.00087 0.00116
Cl18 0.00020 0.00019 -0.00086
Cl19 -0.00003 0.00107 -0.00025
Cl20 0.00026 0.00020 0.00107
Cl21 -0.00372 0.00401 -0.00033
Cl22 -0.00036 -0.00195 0.00153
Cl23 -0.00058 0.00902 -0.00101
Cl24 -0.00019 0.00044 0.00086
Cl25 0.00069 -0.00018 0.00182
Cl26 -0.00026 0.00054 -0.00031
Cl27 -0.00012 0.00009 0.00069
Cl28 -0.00019 0.00448 -0.00090
Cl29 -0.00008 -0.00060 0.00018
Cl30 0.00252 0.00013 0.00112
Cl31 -0.00034 -0.00016 0.00275
Cl32 -0.00389 0.00682 -0.00170
Cl33 0.00026 0.00079 0.00110
Zn1 -0.00104 0.00106 -0.00303
Zn2 0.00131 -0.00353 -0.00146
Zn3 -0.00039 0.00066 0.00019
Dy1 0.00057 -0.00221 0.00283
Dy2 0.00050 -0.00137 0.00074
Dy3 0.00067 0.00152 -0.00273
Bi1 -0.00048 -0.00018 0.00258
Bi2 0.01038 0.04376 0.02011
Bi3 -0.00182 0.00343 0.00001
Bi4 0.00556 -0.01214 -0.00399
Bi5 -0.00092 -0.00053 -0.00043
Bi6 0.01252 -0.00041 0.00866

Cl10 moved by -0.00341 -0.01461 0.00000; energy -144221.390385
Cl1 -0.00452 0.00781 -0.00438
Cl2 0.00002 -0.00012 -0.00002
Cl3 -0.00492 -0.00549 0.00610
Cl4 0.00037 0.00043 -0.00026
Cl5 -0.00034 0.00004 -0.00015
Cl6 -0.00055 0.00145 0.00128
Cl7 0.00023 -0.00027 -0.00063
Cl8 -0.00058 0.00056 0.00088
Cl9 -0.00063 0.00060 0.00002
Cl10 0.03239 0.07652 0.02637
Cl11 0.00163 0.00085 0.00580
Cl12 -0.00040 -0.00043 -0.00097
Cl13 -0.00029 0.00005 -0.00014
Cl14 0.00025 -0.02059 -0.00614
Cl15 0.00005 0.00026 0.00034
Cl16 -0.00016 0.00092 -0.00031
Cl17 0.00005 -0.00217 -0.00038
Cl18 -0.00027 -0.00018 0.00080
Cl19 -0.00016 0.00068 -0.00054
Cl20 0.00023 -0.00089 0.00044
Cl21 0.00369 -0.00297 0.00003
Cl22 0.00020 -0.00014 -0.00026
Cl23 0.00152 -0.00783 0.00050
Cl24 -0.00043 0.00099 0.00080
Cl25 0.00045 -0.00012 -0.00212
Cl26 -0.00004 -0.00058 -0.00045
Cl27 -0.00014 0.00043 0.00034
Cl28 -0.00097 -0.00457 -0.00016
Cl29 -0.00001 -0.00002 -0.00041
Cl30 0.00247 0.00078 0.00009
Cl31 -0.00067 -0.00170 -0.00100
Cl32 0.00306 -0.00645 0.00165
Cl33 0.00090 -0.00090 -0.00117
Zn1 -0.00018 -0.00318 0.00078
Zn2 -0.00052 0.00052 0.00105
Zn3 0.00022 0.00363 0.00048
Dy1 0.00062 0.00215 0.00160
Dy2 0.00081 -0.00010 -0.00023
Dy3 0.00033 0.00110 0.00072
Bi1 -0.00023 -0.00139 0.00143
Bi2 -0.01342 -0.04824 -0.02121
Bi3 -0.00008 -0.00162 -0.00174
Bi4 -0.00864 0.01428 0.00126
Bi5 -0.00094 -0.00104 0.00097
Bi6 -0.01041 -0.00305 -0.01110

Cl10 moved by 0.00146 0.00358 0.01449; energy -144221.390517
Cl1 0.00299 0.00137 0.00052
Cl2 0.00004 -0.00045 0.00022
Cl3 -0.00103 -0.00479 -0.00552
Cl4 0.00035 -0.00009 0.00029
Cl5 -0.00017 -0.00003 0.00068
Cl6 0.00201 0.00086 0.01183
Cl7 0.00029 -0.00014 0.00034
Cl8 -0.00037 0.00054 0.00094
Cl9 -0.00030 -0.00058 0.00145
Cl10 -0.02519 -0.04076 -0.05272
Cl11 0.00124 0.00058 0.00231
Cl12 -0.00074 0.00077 -0.00151
Cl13 -0.00012 0.00024 0.00031
Cl14 0.00173 0.00770 0.00183
Cl15 0.00009 0.00007 0.00071
Cl16 -0.00010 0.00112 0.00060
Cl17 0.00005 -0.00031 0.00045
Cl18 0.00000 -0.00028 0.00137
Cl19 0.00000 0.00124 0.00056
Cl20 0.00024 0.00020 0.00081
Cl21 -0.00294 0.00103 -0.00232
Cl22 -0.00020 -0.00091 0.00118
Cl23 0.00454 -0.00159 -0.00173
Cl24 -0.00025 0.00099 0.00125
Cl25 -0.00031 0.00227 0.00265
Cl26 -0.00010 -0.00017 -0.00005
Cl27 -0.00006 0.00024 0.00154
Cl28 -0.00109 -0.00153 0.00057
Cl29 -0.00019 -0.00010 0.00131
Cl30 0.00245 0.00030 0.00205
Cl31 -0.00036 0.00149 0.00464
Cl32 -0.00172 0.00281 -0.00258
Cl33 0.00039 -0.00009 0.00008
Zn1 -0.00207 0.00002 -0.00532
Zn2 0.00025 -0.00459 0.00055
Zn3 -0.00055 0.00005 -0.00002
Dy1 0.00045 0.00070 0.00031
Dy2 0.00080 -0.00075 -0.00172
Dy3 0.00048 0.00100 -0.00263
Bi1 -0.00076 0.00000 -0.00082
Bi2 0.01257 0.03707 0.02578
Bi3 -0.00153 0.00001 -0.00440
Bi4 0.00147 -0.00099 0.00050
Bi5 -0.00080 -0.00127 -0.00284
Bi6 0.00853 -0.00327 0.01657

Cl10 moved by -0.00146 -0.00358 -0.01449; energy -144221.390507
Cl1 -0.00264 -0.00018 -0.00157
Cl2 -0.00004 0.00035 -0.00041
Cl3 0.00103 0.00446 0.00391
Cl4 0.00012 0.00078 -0.00074
Cl5 -0.00050 0.00045 -0.00128
Cl6 -0.00287 -0.00068 -0.00944
Cl7 0.00003 -0.00003 -0.00101
Cl8 -0.00034 0.00079 0.00007
Cl9 -0.00107 0.00060 -0.00173
Cl10 0.02750 0.04040 0.05400
Cl11 -0.00001 0.00008 -0.00250
Cl12 -0.00060 -0.00050 -0.00076
Cl13 -0.00034 -0.00006 -0.00048
Cl14 -0.00005 -0.00823 -0.00266
Cl15 0.00059 -0.00108 -0.00013
Cl16 -0.00018 0.00072 -0.00136
Cl17 -0.00003 -0.00100 0.00037
Cl18 -0.00008 0.00030 -0.00143
Cl19 -0.00019 0.00052 -0.00135
Cl20 0.00025 -0.00088 0.00069
Cl21 0.00291 0.00001 0.00202
Cl22 0.00003 -0.00119 0.00011
Cl23 -0.00380 0.00269 0.00131
Cl24 -0.00037 0.00044 0.00041
Cl25 0.00143 -0.00248 -0.00291
Cl26 -0.00020 0.00013 -0.00070
Cl27 -0.00019 0.00027 -0.00049
Cl28 -0.00006 0.00153 -0.00164
Cl29 0.00009 -0.00053 -0.00152
Cl30 0.00254 0.00060 -0.00082
Cl31 -0.00064 -0.00324 -0.00275
Cl32 0.00100 -0.00262 0.00250
Cl33 0.00077 -0.00002 -0.00011
Zn1 0.00081 -0.00213 0.00298
Zn2 0.00052 0.00149 -0.00091
Zn3 0.00038 0.00418 0.00071
Dy1 0.00075 -0.00078 0.00408
Dy2 0.00051 -0.00073 0.00222
Dy3 0.00052 0.00164 0.00056
Bi1 0.00004 -0.00155 0.00480
Bi2 -0.01492 -0.03911 -0.02540
Bi3 -0.00032 0.00184 0.00268
Bi4 -0.00446 0.00307 -0.00330
Bi5 -0.00106 -0.00031 0.00334
Bi6 -0.00686 -0.00001 -0.01936

Cl11 moved by 0.01500 -0.00001 0.00000; energy -144221.390492
Cl1 -0.00080 0.00147 -0.00210
Cl2 0.00003 -0.00020 0.00003
Cl3 -0.00011 -0.00018 -0.00086
Cl4 0.00776 0.00165 -0.00223
Cl5 -0.00043 -0.00001 0.00000
Cl6 0.01157 -0.00280 0.00429
Cl7 0.00005 -0.00029 -0.00021
Cl8 -0.00031 0.00050 0.00058
Cl9 -0.00068 -0.00003 -0.00016
Cl10 0.00150 -0.00183 0.00112
Cl11 -0.06718 -0.00401 -0.00057
Cl12 -0.00061 0.00012 -0.00135
Cl13 -0.00030 0.00043 -0.00001
Cl14 0.00081 -0.00042 -0.00043
Cl15 0.00741 -0.00363 0.00075
Cl16 -0.00018 0.00125 -0.00155
Cl17 -0.00023 -0.00131 0.00077
Cl18 -0.00207 -0.00006 0.00368
Cl19 -0.00021 0.00102 -0.00053
Cl20 0.00024 -0.00033 0.00080
Cl21 -0.00011 0.00050 -0.00038
Cl22 -0.00062 -0.00146 0.00135
Cl23 0.00053 -0.00250 -0.00546
Cl24 -0.00027 0.00044 0.00071
Cl25 0.00055 -0.00011 -0.00022
Cl26 -0.00017 -0.00090 -0.00025
Cl27 -0.00015 0.00014 0.00037
Cl28 0.00213 0.00743 0.00304
Cl29 0.00011 -0.00131 -0.00099
Cl30 0.00255 0.00034 0.00051
Cl31 -0.00050 -0.00089 0.00085
Cl32 -0.00054 0.00141 0.00080
Cl33 0.00063 -0.00319 0.00008
Zn1 -0.00065 -0.00103 -0.00109
Zn2 0.00076 -0.00147 -0.00020
Zn3 -0.00015 0.00207 0.00048
Dy1 0.00936 0.01184 -0.00662
Dy2 0.00163 -0.00107 -0.00071
Dy3 0.00122 0.00392 -0.00203
Bi1 -0.00051 -0.00027 0.00197
Bi2 0.00015 0.00008 0.00033
Bi3 0.01353 -0.00739 -0.01154
Bi4 0.00013 0.00267 -0.00087
Bi5 -0.00093 -0.00071 0.00127
Bi6 0.01507 0.00013 0.01658

Cl11 moved by -0.01500 0.00001 0.00000; energy -144221.390477
Cl1 0.00123 -0.00022 0.00105
Cl2 -0.00003 0.00010 -0.00022
Cl3 0.00011 -0.00020 -0.00075
Cl4 -0.00728 -0.00088 0.00163
Cl5 -0.00024 0.00044 -0.00060
Cl6 -0.01226 0.00280 -0.00125
Cl7 0.00028 0.00012 -0.00048
Cl8 -0.00040 0.00083 0.00043
Cl9 -0.00070 0.00006 -0.00015
Cl10 -0.00026 0.00065 -0.00061
Cl11 0.06765 0.00526 0.00038
Cl12 -0.00074 0.00014 -0.00092
Cl13 -0.00016 -0.00025 -0.00016
Cl14 0.00088 -0.00012 -0.00039
Cl15 -0.00669 0.00254 -0.00019
Cl16 -0.00011 0.00059 0.00078
Cl17 0.00025 0.00000 0.00005
Cl18 0.00201 0.00008 -0.00366
Cl19 0.00002 0.00073 -0.00027
Cl20 0.00025 -0.00036 0.00070
Cl21 0.00007 0.00054 0.00007
Cl22 0.00045 -0.00065 -0.00005
Cl23 0.00025 0.00366 0.00508
Cl24 -0.00035 0.00098 0.00094
Cl25 0.00054 -0.00014 -0.00006
Cl26 -0.00013 0.00083 -0.00052
Cl27 -0.00011 0.00038 0.00066
Cl28 -0.00328 -0.00732 -0.00409
Cl29 -0.00020 0.00066 0.00075
Cl30 0.00244 0.00056 0.00071
Cl31 -0.00051 -0.00095 0.00089
Cl32 -0.00017 -0.00125 -0.00087
Cl33 0.00053 0.00310 -0.00011
Zn1 -0.00057 -0.00108 -0.00119
Zn2 0.00001 -0.00159 -0.00016
Zn3 -0.00001 0.00220 0.00021
Dy1 -0.00829 -0.01183 0.01093
Dy2 -0.00031 -0.00040 0.00123
Dy3 -0.00022 -0.00125 -0.00002
Bi1 -0.00021 -0.00129 0.00204
Bi2 -0.00210 -0.00077 0.00001
Bi3 -0.01474 0.00858 0.00925
Bi4 -0.00315 -0.00057 -0.00195
Bi5 -0.00093 -0.00087 -0.00072
Bi6 -0.01285 -0.00383 -0.01841

Cl11 moved by 0.00341 0.01461 0.00000; energy -144221.390579
Cl1 -0.00168 0.00273 -0.00578
Cl2 0.00007 -0.00019 -0.00014
Cl3 -0.00011 0.00001 -0.00117
Cl4 0.00407 -0.00349 -0.00193
Cl5 -0.00007 -0.00023 -0.00253
Cl6 -0.00135 -0.00001 -0.00112
Cl7 -0.00116 0.00160 -0.00119
Cl8 -0.00042 0.00059 0.00029
Cl9 -0.00072 0.00004 -0.00023
Cl10 0.00139 -0.00151 0.00079
Cl11 -0.01957 -0.05250 -0.00250
Cl12 -0.00075 0.00011 -0.00092
Cl13 -0.00024 -0.00016 -0.00004
Cl14 0.00053 0.00069 -0.00007
Cl15 -0.00426 0.00761 0.00160
Cl16 -0.00012 0.00051 0.00120
Cl17 -0.00003 0.00043 -0.00006
Cl18 -0.00057 -0.00296 0.00017
Cl19 0.00000 0.00082 -0.00004
Cl20 0.00030 -0.00030 0.00090
Cl21 -0.00025 0.00164 0.00020
Cl22 -0.00095 0.00017 0.00136
Cl23 -0.00008 0.00106 0.00260
Cl24 -0.00036 0.00126 0.00096
Cl25 0.00049 -0.00028 -0.00002
Cl26 0.00048 0.00404 0.00022
Cl27 -0.00020 0.00081 0.00080
Cl28 0.00830 0.01278 0.00808
Cl29 -0.00008 0.00080 0.00104
Cl30 0.00242 0.00068 0.00079
Cl31 -0.00049 -0.00092 0.00094
Cl32 -0.00042 0.00001 0.00042
Cl33 -0.00049 0.00512 0.00020
Zn1 -0.00065 -0.00109 -0.00132
Zn2 0.00051 -0.00146 -0.00062
Zn3 -0.00015 0.00216 0.00000
Dy1 0.00649 0.01660 -0.00661
Dy2 0.00035 0.00074 0.00026
Dy3 0.00069 -0.00567 -0.00052
Bi1 0.00005 -0.00154 0.00274
Bi2 0.00068 -0.00224 0.00125
Bi3 0.00430 0.00543 -0.00160
Bi4 -0.00028 -0.00218 -0.00395
Bi5 -0.00073 -0.00143 -0.00130
Bi6 0.00506 0.00972 0.00683

Cl11 moved by -0.00341 -0.01461 0.00000; energy -144221.390573
Cl1 0.00211 -0.00155 0.00486
Cl2 -0.00007 0.00009 -0.00006
Cl3 0.00012 -0.00039 -0.00044
Cl4 -0.00356 0.00417 0.00149
Cl5 -0.00058 0.00066 0.00188
Cl6 0.00045 0.00026 0.00400
Cl7 0.00146 -0.00175 0.00050
Cl8 -0.00029 0.00074 0.00071
Cl9 -0.00066 -0.00001 -0.00008
Cl10 -0.00016 0.00036 -0.00031
Cl11 0.02014 0.05174 0.00298
Cl12 -0.00060 0.00015 -0.00135
Cl13 -0.00022 0.00034 -0.00013
Cl14 0.00116 -0.00121 -0.00075
Cl15 0.00488 -0.00870 -0.00108
Cl16 -0.00016 0.00132 -0.00197
Cl17 0.00005 -0.00174 0.00090
Cl18 0.00051 0.00297 -0.00020
Cl19 -0.00019 0.00093 -0.00077
Cl20 0.00019 -0.00039 0.00059
Cl21 0.00021 -0.00059 -0.00050
Cl22 0.00082 -0.00229 -0.00009
Cl23 0.00085 0.00003 -0.00302
Cl24 -0.00027 0.00018 0.00070
Cl25 0.00061 0.00003 -0.00026
Cl26 -0.00077 -0.00404 -0.00096
Cl27 -0.00006 -0.00029 0.00022
Cl28 -0.00913 -0.01239 -0.00894
Cl29 -0.00002 -0.00142 -0.00127
Cl30 0.00257 0.00022 0.00042
Cl31 -0.00052 -0.00092 0.00079
Cl32 -0.00029 0.00010 -0.00051
Cl33 0.00161 -0.00510 -0.00023
Zn1 -0.00057 -0.00103 -0.00095
Zn2 0.00025 -0.00160 0.00027
Zn3 -0.00001 0.00211 0.00070
Dy1 -0.00488 -0.01554 0.01001
Dy2 0.00095 -0.00219 0.00028
Dy3 0.00030 0.00827 -0.00154
Bi1 -0.00076 -0.00003 0.00130
Bi2 -0.00265 0.00150 -0.00090
Bi3 -0.00617 -0.00364 -0.00020
Bi4 -0.00271 0.00430 0.00107
Bi5 -0.00113 -0.00015 0.00186
Bi6 -0.00279 -0.01347 -0.00899

Cl11 moved by 0.00146 0.00358 0.01449; energy -144221.390382
Cl1 0.00087 -0.00284 0.00224
Cl2 0.00020 -0.00099 0.00060
Cl3 -0.00028 -0.00072 0.00011
Cl4 0.00012 -0.00121 0.00041
Cl5 -0.00020 -0.00050 0.00097
Cl6 0.00291 -0.00335 -0.00275
Cl7 0.00079 -0.00090 -0.00043
Cl8 -0.00057 0.00019 0.00162
Cl9 -0.00028 -0.00050 0.00182
Cl10 0.00516 -0.00782 0.00415
Cl11 -0.00830 -0.01547 -0.07949
Cl12 -0.00120 0.00005 0.00025
Cl13 -0.00024 0.00069 0.00073
Cl14 0.00082 -0.00088 -0.00101
Cl15 -0.00538 0.00764 0.00079
Cl16 -0.00042 0.00144 0.00162
Cl17 0.00003 0.00092 -0.00269
Cl18 -0.00391 -0.00039 0.02288
Cl19 -0.00015 0.00135 0.00182
Cl20 0.00082 0.00012 0.00232
Cl21 0.00014 -0.00025 -0.00066
Cl22 0.00040 0.00022 -0.00106
Cl23 -0.00211 0.00594 0.00544
Cl24 -0.00028 0.00128 0.00132
Cl25 -0.00004 -0.00076 0.00134
Cl26 -0.00092 -0.00244 -0.00163
Cl27 -0.00007 0.00048 0.00134
Cl28 0.00461 0.00917 -0.00064
Cl29 -0.00016 0.00049 0.00103
Cl30 0.00238 0.00034 0.00236
Cl31 -0.00043 -0.00094 0.00181
Cl32 -0.00117 0.00633 0.00494
Cl33 0.00076 0.00057 -0.00374
Zn1 -0.00056 -0.00022 -0.00430
Zn2 0.00142 -0.00161 -0.00356
Zn3 -0.00058 0.00220 -0.00257
Dy1 -0.00057 0.00378 0.01454
Dy2 0.00222 -0.00007 -0.00510
Dy3 -0.00067 -0.00209 0.00231
Bi1 -0.00070 0.00028 -0.00159
Bi2 -0.00085 0.00501 0.00164
Bi3 0.00142 -0.00097 0.01405
Bi4 -0.00050 -0.00327 0.00409
Bi5 -0.00063 -0.00215 -0.00328
Bi6 0.00610 0.00182 0.01595

Cl11 moved by -0.00146 -0.00358 -0.01449; energy -144221.390388
Cl1 -0.00045 0.00400 -0.00322
Cl2 -0.00021 0.00090 -0.00080
Cl3 0.00027 0.00033 -0.00172
Cl4 0.00033 0.00191 -0.00083
Cl5 -0.00047 0.00092 -0.00152
Cl6 -0.00375 0.00355 0.00550
Cl7 -0.00045 0.00071 -0.00025
Cl8 -0.00014 0.00114 -0.00060
Cl9 -0.00109 0.00053 -0.00210
Cl10 -0.00377 0.00642 -0.00353
Cl11 0.00802 0.01572 0.07817
Cl12 -0.00015 0.00021 -0.00251
Cl13 -0.00021 -0.00052 -0.00090
Cl14 0.00087 0.00032 0.00017
Cl15 0.00606 -0.00870 -0.00023
Cl16 0.00014 0.00040 -0.00237
Cl17 -0.00001 -0.00222 0.00346
Cl18 0.00392 0.00048 -0.02380
Cl19 -0.00004 0.00040 -0.00260
Cl20 -0.00032 -0.00080 -0.00080
Cl21 -0.00019 0.00128 0.00033
Cl22 -0.00057 -0.00230 0.00234
Cl23 0.00280 -0.00468 -0.00568
Cl24 -0.00034 0.00015 0.00035
Cl25 0.00112 0.00050 -0.00160
Cl26 0.00062 0.00239 0.00087
Cl27 -0.00019 0.00003 -0.00029
Cl28 -0.00568 -0.00907 -0.00052
Cl29 0.00007 -0.00112 -0.00123
Cl30 0.00261 0.00057 -0.00111
Cl31 -0.00059 -0.00090 -0.00006
Cl32 0.00044 -0.00599 -0.00488
Cl33 0.00040 -0.00072 0.00366
Zn1 -0.00067 -0.00188 0.00198
Zn2 -0.00063 -0.00146 0.00315
Zn3 0.00041 0.00207 0.00323
Dy1 0.00188 -0.00352 -0.01032
Dy2 -0.00093 -0.00140 0.00558
Dy3 0.00167 0.00472 -0.00435
Bi1 -0.00002 -0.00185 0.00554
Bi2 -0.00107 -0.00561 -0.00122
Bi3 -0.00288 0.00248 -0.01592
Bi4 -0.00251 0.00533 -0.00678
Bi5 -0.00123 0.00058 0.00376
Bi6 -0.00308 -0.00528 -0.01636

Cl12 moved by 0.01500 -0.00001 0.00000; energy -144221.390050
Cl1 0.00026 0.00045 -0.00055
Cl2 -0.00002 -0.00013 -0.00009
Cl3 -0.00014 -0.00102 -0.00007
Cl4 0.00025 0.00033 -0.00039
Cl5 -0.00033 0.00011 -0.00063
Cl6 -0.00034 -0.00012 0.00089
Cl7 0.00012 -0.00008 -0.00067
Cl8 -0.00016 0.00054 0.00045
Cl9 -0.00086 -0.00002 0.00020
Cl10 0.00070 -0.00091 0.00026
Cl11 0.00068 0.00024 -0.00064
Cl12 -0.12540 0.02874 0.02495
Cl13 -0.00017 0.00008 -0.00017
Cl14 0.00078 -0.00023 0.00002
Cl15 0.00039 -0.00054 0.00012
Cl16 -0.00010 0.00096 -0.00113
Cl17 0.00000 -0.00044 0.00002
Cl18 -0.00001 -0.00003 -0.00053
Cl19 0.00093 0.00127 -0.00377
Cl20 0.02890 0.00031 0.00608
Cl21 0.00080 0.00239 -0.00132
Cl22 -0.00006 -0.00100 0.00038
Cl23 0.00102 0.00008 -0.00115
Cl24 -0.00036 0.00089 0.00068
Cl25 0.00219 -0.00799 0.00146
Cl26 -0.00014 0.00004 -0.00054
Cl27 -0.00029 0.00041 0.00020
Cl28 -0.00064 0.00003 -0.00097
Cl29 0.00001 -0.00027 -0.00068
Cl30 0.00239 0.00056 0.00091
Cl31 0.00020 0.00382 -0.00216
Cl32 0.01232 -0.00065 0.00020
Cl33 0.00057 -0.00001 -0.00045
Zn1 0.00227 -0.00135 -0.00354
Zn2 0.06187 -0.03977 0.00063
Zn3 0.01480 0.01444 -0.02639
Dy1 0.00059 -0.00001 0.00316
Dy2 -0.00014 -0.00007 0.00123
Dy3 0.00059 0.00117 -0.00015
Bi1 -0.00046 -0.00069 0.00212
Bi2 -0.00046 -0.00030 -0.00046
Bi3 -0.00103 0.00107 0.00031
Bi4 -0.00152 0.00022 0.00030
Bi5 -0.00081 -0.00168 0.00168
Bi6 0.00083 -0.00086 0.00020

Cl12 moved by -0.01500 0.00001 0.00000; energy -144221.390091
Cl1 0.00016 0.00076 -0.00048
Cl2 0.00002 0.00002 -0.00010
Cl3 0.00015 0.00064 -0.00153
Cl4 0.00022 0.00035 -0.00007
Cl5 -0.00033 0.00031 0.00002
Cl6 -0.00047 0.00031 0.00194
Cl7 0.00020 -0.00009 -0.00002
Cl8 -0.00055 0.00078 0.00055
Cl9 -0.00052 0.00005 -0.00050
Cl10 0.00058 -0.00031 0.00027
Cl11 0.00055 0.00042 0.00041
Cl12 0.11986 -0.02472 -0.02912
Cl13 -0.00029 0.00009 -0.00001
Cl14 0.00091 -0.00032 -0.00083
Cl15 0.00029 -0.00046 0.00045
Cl16 -0.00017 0.00088 0.00036
Cl17 0.00002 -0.00087 0.00079
Cl18 -0.00007 0.00004 0.00045
Cl19 -0.00110 0.00046 0.00287
Cl20 -0.02836 -0.00093 -0.00425
Cl21 -0.00083 -0.00130 0.00099
Cl22 -0.00011 -0.00110 0.00089
Cl23 -0.00026 0.00105 0.00073
Cl24 -0.00027 0.00055 0.00098
Cl25 -0.00109 0.00771 -0.00174
Cl26 -0.00015 -0.00007 -0.00022
Cl27 0.00003 0.00011 0.00083
Cl28 -0.00051 -0.00002 -0.00013
Cl29 -0.00010 -0.00036 0.00044
Cl30 0.00260 0.00035 0.00031
Cl31 -0.00119 -0.00568 0.00391
Cl32 -0.01309 0.00068 -0.00052
Cl33 0.00058 -0.00010 0.00040
Zn1 -0.00350 -0.00079 0.00126
Zn2 -0.05652 0.03362 -0.00068
Zn3 -0.01539 -0.01072 0.02864
Dy1 0.00060 -0.00007 0.00128
Dy2 0.00143 -0.00138 -0.00070
Dy3 0.00041 0.00145 -0.00188
Bi1 -0.00025 -0.00089 0.00189
Bi2 -0.00148 -0.00040 0.00082
Bi3 -0.00085 0.00078 -0.00200
Bi4 -0.00148 0.00184 -0.00308
Bi5 -0.00105 0.00009 -0.00112
Bi6 0.00137 -0.00280 -0.00253

Cl12 moved by 0.00341 0.01461 0.00000; energy -144221.390659
Cl1 -0.00002 0.00080 -0.00045
Cl2 0.00002 0.00018 -0.00015
Cl3 -0.00032 0.00124 -0.00088
Cl4 0.00025 0.00035 -0.00033
Cl5 -0.00038 0.00027 -0.00051
Cl6 -0.00036 0.00001 0.00116
Cl7 0.00012 -0.00007 -0.00063
Cl8 -0.00049 0.00081 0.00049
Cl9 -0.00079 0.00064 -0.00064
Cl10 0.00080 -0.00015 0.00076
Cl11 0.00062 0.00030 -0.00030
Cl12 -0.00241 -0.04481 0.03939
Cl13 -0.00024 -0.00014 -0.00011
Cl14 0.00080 0.00088 -0.00184
Cl15 0.00036 -0.00050 0.00017
Cl16 -0.00015 0.00078 -0.00067
Cl17 -0.00003 -0.00052 0.00001
Cl18 -0.00003 -0.00002 -0.00031
Cl19 0.00075 -0.00040 -0.00110
Cl20 0.00347 -0.00193 0.00187
Cl21 0.00113 0.00274 -0.00192
Cl22 -0.00005 -0.00094 0.00041
Cl23 0.00035 0.00056 0.00094
Cl24 -0.00054 0.00081 0.00054
Cl25 -0.00266 0.00842 -0.00036
Cl26 -0.00014 0.00000 -0.00050
Cl27 -0.00013 0.00032 0.00016
Cl28 -0.00052 -0.00026 -0.00081
Cl29 -0.00001 -0.00029 -0.00053
Cl30 0.00253 0.00071 -0.00023
Cl31 0.00196 0.00517 -0.00333
Cl32 0.00322 -0.00101 0.00062
Cl33 0.00058 -0.00009 -0.00042
Zn1 -0.00004 -0.00327 0.00025
Zn2 -0.02353 0.01357 -0.00519
Zn3 0.01808 0.01820 -0.03229
Dy1 0.00059 0.00004 0.00284
Dy2 0.00049 -0.00050 0.00039
Dy3 0.00055 0.00121 -0.00020
Bi1 0.00001 -0.00185 0.00267
Bi2 -0.00057 -0.00245 0.00011
Bi3 -0.00097 0.00090 -0.00022
Bi4 -0.00235 0.00133 0.00102
Bi5 -0.00099 -0.00021 0.00158
Bi6 0.00106 -0.00082 -0.00145

Cl12 moved by -0.00341 -0.01461 0.00000; energy -144221.390663
Cl1 0.00043 0.00043 -0.00059
Cl2 -0.00003 -0.00029 -0.00004
Cl3 0.00031 -0.00156 -0.00074
Cl4 0.00022 0.00034 -0.00012
Cl5 -0.00028 0.00015 -0.00009
Cl6 -0.00047 0.00019 0.00167
Cl7 0.00020 -0.00010 -0.00006
Cl8 -0.00021 0.00052 0.00052
Cl9 -0.00058 -0.00061 0.00034
Cl10 0.00047 -0.00106 -0.00023
Cl11 0.00061 0.00037 0.00009
Cl12 0.00133 0.04444 -0.04243
Cl13 -0.00022 0.00032 -0.00006
Cl14 0.00090 -0.00141 0.00099
Cl15 0.00032 -0.00050 0.00040
Cl16 -0.00013 0.00106 -0.00011
Cl17 0.00005 -0.00079 0.00080
Cl18 -0.00004 0.00003 0.00023
Cl19 -0.00095 0.00216 0.00023
Cl20 -0.00301 0.00122 -0.00041
Cl21 -0.00112 -0.00163 0.00155
Cl22 -0.00011 -0.00116 0.00087
Cl23 0.00042 0.00057 -0.00137
Cl24 -0.00008 0.00063 0.00112
Cl25 0.00383 -0.00880 0.00008
Cl26 -0.00015 -0.00003 -0.00026
Cl27 -0.00013 0.00020 0.00087
Cl28 -0.00063 0.00026 -0.00028
Cl29 -0.00008 -0.00034 0.00030
Cl30 0.00246 0.00020 0.00146
Cl31 -0.00303 -0.00714 0.00515
Cl32 -0.00398 0.00122 -0.00065
Cl33 0.00058 -0.00001 0.00037
Zn1 -0.00120 0.00115 -0.00254
Zn2 0.02448 -0.01622 0.00484
Zn3 -0.01862 -0.01359 0.03383
Dy1 0.00061 -0.00012 0.00159
Dy2 0.00081 -0.00095 0.00014
Dy3 0.00045 0.00141 -0.00184
Bi1 -0.00073 0.00029 0.00133
Bi2 -0.00137 0.00174 0.00026
Bi3 -0.00091 0.00094 -0.00147
Bi4 -0.00069 0.00079 -0.00378
Bi5 -0.00087 -0.00139 -0.00103
Bi6 0.00115 -0.00290 -0.00091

Cl12 moved by 0.00146 0.00358 0.01449; energy -144221.390460
Cl1 0.00033 0.00066 -0.00051
Cl2 0.00000 0.00033 -0.00007
Cl3 0.00015 -0.00009 -0.00137
Cl4 0.00019 0.00035 0.00017
Cl5 -0.00032 0.00057 0.00046
Cl6 -0.00054 0.00057 0.00274
Cl7 0.00024 -0.00007 0.00044
Cl8 -0.00053 0.00126 0.00052
Cl9 -0.00068 -0.00001 -0.00069
Cl10 0.00048 -0.00062 0.00006
Cl11 0.00042 0.00058 0.00115
Cl12 0.02111 0.02532 -0.08067
Cl13 -0.00027 -0.00030 0.00040
Cl14 0.00140 -0.00179 0.00177
Cl15 0.00020 -0.00044 0.00070
Cl16 -0.00022 0.00063 0.00170
Cl17 0.00000 -0.00122 0.00141
Cl18 -0.00012 0.00010 0.00124
Cl19 -0.00084 0.00085 0.01548
Cl20 0.00278 -0.00104 0.00406
Cl21 -0.00050 -0.00093 0.00073
Cl22 -0.00016 -0.00125 0.00131
Cl23 -0.00129 0.00301 0.00378
Cl24 -0.00042 0.00036 0.00087
Cl25 0.00040 0.00245 -0.00264
Cl26 -0.00016 -0.00010 -0.00001
Cl27 0.00022 -0.00013 0.00134
Cl28 -0.00061 0.00006 0.00028
Cl29 -0.00015 -0.00047 0.00125
Cl30 0.00247 0.00019 0.00030
Cl31 -0.00147 -0.00381 0.00182
Cl32 -0.00006 0.00213 0.00453
Cl33 0.00056 -0.00010 0.00105
Zn1 -0.00225 -0.00052 0.00098
Zn2 0.00867 -0.00793 0.00573
Zn3 -0.03075 -0.01785 0.04839
Dy1 0.00066 -0.00019 -0.00003
Dy2 0.00256 -0.00306 -0.00293
Dy3 0.00030 0.00166 -0.00321
Bi1 -0.00007 -0.00125 0.00177
Bi2 -0.00152 0.00072 0.00033
Bi3 -0.00070 0.00069 -0.00379
Bi4 -0.00105 0.00266 -0.00522
Bi5 -0.00094 0.00229 -0.00254
Bi6 0.00246 -0.00427 -0.00311

Cl12 moved by -0.00146 -0.00358 -0.01449; energy -144221.390499
Cl1 0.00009 0.00057 -0.00052
Cl2 0.00000 -0.00043 -0.00013
Cl3 -0.00015 -0.00028 -0.00022
Cl4 0.00028 0.00034 -0.00062
Cl5 -0.00035 -0.00014 -0.00107
Cl6 -0.00028 -0.00038 0.00009
Cl7 0.00008 -0.00010 -0.00114
Cl8 -0.00017 0.00007 0.00048
Cl9 -0.00070 0.00004 0.00038
Cl10 0.00080 -0.00060 0.00047
Cl11 0.00083 0.00008 -0.00138
Cl12 -0.02004 -0.02401 0.07674
Cl13 -0.00019 0.00048 -0.00058
Cl14 0.00026 0.00132 -0.00267
Cl15 0.00048 -0.00057 -0.00013
Cl16 -0.00007 0.00121 -0.00245
Cl17 0.00002 -0.00009 -0.00060
Cl18 0.00004 -0.00008 -0.00132
Cl19 0.00066 0.00089 -0.01593
Cl20 -0.00225 0.00033 -0.00255
Cl21 0.00046 0.00199 -0.00103
Cl22 -0.00001 -0.00085 -0.00004
Cl23 0.00212 -0.00199 -0.00435
Cl24 -0.00021 0.00106 0.00079
Cl25 0.00066 -0.00264 0.00238
Cl26 -0.00014 0.00007 -0.00076
Cl27 -0.00048 0.00064 -0.00032
Cl28 -0.00055 -0.00006 -0.00137
Cl29 0.00006 -0.00017 -0.00148
Cl30 0.00252 0.00071 0.00091
Cl31 0.00044 0.00202 -0.00010
Cl32 -0.00074 -0.00197 -0.00460
Cl33 0.00060 -0.00001 -0.00111
Zn1 0.00104 -0.00162 -0.00327
Zn2 -0.00838 0.00509 -0.00631
Zn3 0.02871 0.02083 -0.04597
Dy1 0.00054 0.00011 0.00447
Dy2 -0.00124 0.00158 0.00346
Dy3 0.00069 0.00097 0.00119
Bi1 -0.00065 -0.00032 0.00226
Bi2 -0.00042 -0.00144 0.00001
Bi3 -0.00119 0.00116 0.00210
Bi4 -0.00197 -0.00058 0.00246
Bi5 -0.00091 -0.00385 0.00309
Bi6 -0.00029 0.00059 0.00075

Cl13 moved by 0.01500 -0.00001 0.00000; energy -144221.390341
Cl1 0.00023 0.00059 -0.00048
Cl2 -0.00100 -0.00407 -0.00003
Cl3 -0.00002 -0.00019 -0.00072
Cl4 0.00012 0.00029 -0.00020
Cl5 -0.00028 0.00207 0.00131
Cl6 -0.00046 0.00015 0.00155
Cl7 0.00014 -0.00045 -0.00031
Cl8 -0.00033 0.00089 -0.00027
Cl9 -0.00074 0.00041 -0.00050
Cl10 0.00068 -0.00056 0.00036
Cl11 0.00054 0.00034 -0.00012
Cl12 -0.00061 0.00010 -0.00117
Cl13 -0.08672 -0.02034 -0.00759
Cl14 0.00083 -0.00022 -0.00035
Cl15 0.00021 -0.00015 0.00063
Cl16 0.00776 0.00225 0.00084
Cl17 0.00000 -0.00074 0.00072
Cl18 -0.00114 -0.00157 -0.00144
Cl19 0.01028 0.00433 -0.00679
Cl20 0.00054 -0.00031 0.00254
Cl21 0.00002 0.00056 0.00000
Cl22 -0.00014 -0.00077 0.00085
Cl23 0.00037 0.00052 -0.00015
Cl24 -0.00229 -0.00018 0.00020
Cl25 0.00054 0.00002 -0.00011
Cl26 -0.00020 -0.00087 0.00051
Cl27 0.00803 -0.00563 0.00677
Cl28 -0.00061 -0.00012 -0.00030
Cl29 0.00004 -0.00101 0.00121
Cl30 0.00689 0.00106 -0.00038
Cl31 -0.00073 -0.00090 0.00055
Cl32 -0.00037 0.00019 0.00051
Cl33 0.00059 -0.00019 0.00023
Zn1 -0.00029 -0.00122 -0.00116
Zn2 -0.00014 -0.00206 -0.00104
Zn3 0.00191 0.00235 0.00037
Dy1 0.00114 0.00173 0.00197
Dy2 0.02584 0.03206 0.00421
Dy3 0.00153 0.00130 -0.00313
Bi1 0.00164 0.00182 0.00383
Bi2 -0.00101 -0.00042 -0.00007
Bi3 -0.00030 0.00017 -0.00080
Bi4 -0.00153 0.00119 -0.00206
Bi5 0.02791 -0.01051 0.00160
Bi6 0.00115 -0.00190 -0.00156

Cl13 moved by -0.01500 0.00001 0.00000; energy -144221.390360
Cl1 0.00019 0.00063 -0.00055
Cl2 0.00102 0.00395 -0.00016
Cl3 0.00003 -0.00018 -0.00088
Cl4 0.00035 0.00040 -0.00025
Cl5 -0.00037 -0.00169 -0.00193
Cl6 -0.00036 0.00004 0.00129
Cl7 0.00018 0.00027 -0.00037
Cl8 -0.00037 0.00041 0.00129
Cl9 -0.00064 -0.00039 0.00019
Cl10 0.00060 -0.00067 0.00017
Cl11 0.00069 0.00033 -0.00010
Cl12 -0.00073 0.00016 -0.00109
Cl13 0.08384 0.02065 0.00709
Cl14 0.00086 -0.00031 -0.00048
Cl15 0.00046 -0.00085 -0.00005
Cl16 -0.00805 -0.00029 -0.00146
Cl17 0.00002 -0.00058 0.00009
Cl18 0.00106 0.00153 0.00129
Cl19 -0.01028 -0.00242 0.00577
Cl20 -0.00003 -0.00038 -0.00101
Cl21 -0.00007 0.00048 -0.00031
Cl22 -0.00003 -0.00133 0.00043
Cl23 0.00040 0.00061 -0.00028
Cl24 0.00163 0.00160 0.00145
Cl25 0.00055 -0.00027 -0.00017
Cl26 -0.00010 0.00082 -0.00126
Cl27 -0.00820 0.00601 -0.00559
Cl28 -0.00055 0.00012 -0.00079
Cl29 -0.00017 0.00039 -0.00144
Cl30 -0.00192 -0.00027 0.00152
Cl31 -0.00030 -0.00093 0.00120
Cl32 -0.00035 -0.00001 -0.00056
Cl33 0.00057 0.00008 -0.00027
Zn1 -0.00090 -0.00090 -0.00110
Zn2 0.00090 -0.00101 0.00066
Zn3 -0.00204 0.00193 0.00028
Dy1 0.00006 -0.00178 0.00247
Dy2 -0.02438 -0.03242 -0.00353
Dy3 -0.00050 0.00133 0.00105
Bi1 -0.00236 -0.00330 0.00018
Bi2 -0.00093 -0.00027 0.00043
Bi3 -0.00157 0.00167 -0.00090
Bi4 -0.00147 0.00089 -0.00075
Bi5 -0.02779 0.00774 -0.00079
Bi6 0.00105 -0.00179 -0.00079

Cl13 moved by 0.00341 0.01461 0.00000; energy -144221.390366
Cl1 0.00018 0.00057 -0.00049
Cl2 -0.00156 0.00815 -0.00079
Cl3 0.00010 -0.00014 -0.00098
Cl4 0.00033 -0.00030 0.00000
Cl5 -0.00110 0.00864 0.00512
Cl6 -0.00034 -0.00003 0.00144
Cl7 -0.00014 0.00172 -0.00019
Cl8 -0.00133 0.00551 -0.00229
Cl9 -0.00059 0.00164 -0.00036
Cl10 0.00073 -0.00058 0.00042
Cl11 0.00093 0.00001 0.00055
Cl12 -0.00067 -0.00010 -0.00148
Cl13 -0.04074 -0.07675 -0.00767
Cl14 0.00083 -0.00021 -0.00046
Cl15 0.00061 -0.00154 0.00010
Cl16 0.00517 -0.00477 0.00153
Cl17 -0.00006 -0.00052 0.00004
Cl18 0.00026 0.00378 0.00830
Cl19 0.00756 -0.00055 -0.00562
Cl20 -0.00003 -0.00119 -0.00098
Cl21 -0.00005 0.00053 -0.00026
Cl22 0.00000 -0.00186 -0.00013
Cl23 0.00041 0.00060 -0.00020
Cl24 -0.00257 0.00314 0.00125
Cl25 0.00027 -0.00060 0.00049
Cl26 -0.00050 0.00200 -0.00062
Cl27 -0.00364 0.00841 -0.00616
Cl28 -0.00055 0.00013 -0.00043
Cl29 -0.00360 0.00170 -0.00475
Cl30 0.00459 0.00791 0.00539
Cl31 -0.00108 -0.00133 0.00210
Cl32 -0.00037 -0.00002 -0.00024
Cl33 0.00048 0.00046 -0.00009
Zn1 -0.00129 -0.00215 -0.00313
Zn2 0.00057 -0.00035 0.00028
Zn3 0.00074 0.00465 0.00145
Dy1 0.00069 -0.00274 -0.00053
Dy2 0.02958 0.04506 0.00296
Dy3 0.00094 -0.00063 0.00292
Bi1 0.00222 -0.01375 0.00237
Bi2 -0.00104 -0.00049 0.00048
Bi3 -0.00168 0.00485 -0.00140
Bi4 -0.00148 0.00072 -0.00105
Bi5 0.00632 0.00213 0.00479
Bi6 0.00090 -0.00170 -0.00168

Cl13 moved by -0.00341 -0.01461 0.00000; energy -144221.390384
Cl1 0.00024 0.00066 -0.00054
Cl2 0.00151 -0.00810 0.00058
Cl3 -0.00009 -0.00024 -0.00063
Cl4 0.00015 0.00097 -0.00045
Cl5 0.00042 -0.00806 -0.00561
Cl6 -0.00048 0.00023 0.00139
Cl7 0.00046 -0.00187 -0.00048
Cl8 0.00061 -0.00412 0.00323
Cl9 -0.00079 -0.00160 0.00004
Cl10 0.00054 -0.00064 0.00011
Cl11 0.00031 0.00065 -0.00076
Cl12 -0.00068 0.00036 -0.00078
Cl13 0.03805 0.07346 0.00687
Cl14 0.00086 -0.00032 -0.00036
Cl15 0.00008 0.00053 0.00048
Cl16 -0.00540 0.00655 -0.00226
Cl17 0.00008 -0.00080 0.00077
Cl18 -0.00034 -0.00374 -0.00826
Cl19 -0.00768 0.00224 0.00476
Cl20 0.00052 0.00050 0.00250
Cl21 0.00001 0.00052 -0.00005
Cl22 -0.00016 -0.00025 0.00141
Cl23 0.00037 0.00053 -0.00023
Cl24 0.00202 -0.00172 0.00043
Cl25 0.00083 0.00035 -0.00077
Cl26 0.00020 -0.00201 -0.00014
Cl27 0.00324 -0.00787 0.00716
Cl28 -0.00061 -0.00013 -0.00066
Cl29 0.00353 -0.00233 0.00457
Cl30 0.00026 -0.00707 -0.00425
Cl31 0.00005 -0.00051 -0.00037
Cl32 -0.00034 0.00020 0.00020
Cl33 0.00067 -0.00056 0.00005
Zn1 0.00006 0.00000 0.00084
Zn2 0.00020 -0.00271 -0.00066
Zn3 -0.00088 -0.00038 -0.00080
Dy1 0.00051 0.00265 0.00491
Dy2 -0.02609 -0.04287 -0.00193
Dy3 0.00006 0.00324 -0.00493
Bi1 -0.00292 0.01205 0.00165
Bi2 -0.00091 -0.00020 -0.00011
Bi3 -0.00021 -0.00298 -0.00029
Bi4 -0.00153 0.00136 -0.00176
Bi5 -0.00801 -0.00396 -0.00420
Bi6 0.00130 -0.00200 -0.00067

Cl13 moved by 0.00146 0.00358 0.01449; energy -144221.390711
Cl1 0.00030 0.00048 -0.00035
Cl2 -0.00063 0.00113 -0.00063
Cl3 -0.00008 -0.00022 -0.00053
Cl4 0.00035 0.00029 -0.00008
Cl5 -0.00063 0.00164 0.00035
Cl6 -0.00039 0.00025 0.00218
Cl7 0.00004 0.00031 -0.00054
Cl8 -0.00058 0.00236 -0.00151
Cl9 -0.00076 0.00083 -0.00061
Cl10 0.00082 -0.00059 0.00067
Cl11 0.00076 0.00028 0.00085
Cl12 -0.00075 0.00006 -0.00072
Cl13 -0.02055 -0.02497 -0.03026
Cl14 0.00079 -0.00016 -0.00025
Cl15 0.00050 -0.00079 0.00022
Cl16 0.00454 0.00039 0.00087
Cl17 -0.00001 -0.00081 0.00082
Cl18 0.00096 0.00762 0.00861
Cl19 -0.00512 -0.00201 0.00020
Cl20 0.00106 -0.00101 0.00497
Cl21 0.00007 0.00058 0.00017
Cl22 -0.00015 -0.00127 0.00086
Cl23 0.00029 0.00063 0.00000
Cl24 -0.00138 0.00080 0.00070
Cl25 0.00038 -0.00003 0.00021
Cl26 -0.00005 0.00059 -0.00049
Cl27 -0.00118 0.00133 -0.00085
Cl28 -0.00059 0.00003 0.00003
Cl29 0.00378 -0.00376 0.00253
Cl30 0.00539 0.00396 0.00163
Cl31 -0.00169 0.00026 0.00239
Cl32 -0.00041 0.00033 0.00102
Cl33 0.00051 0.00008 0.00043
Zn1 0.00005 -0.00200 -0.00146
Zn2 0.00010 -0.00222 -0.00158
Zn3 0.00112 0.00256 -0.00145
Dy1 0.00016 -0.00212 0.00092
Dy2 0.01208 0.01787 0.00860
Dy3 -0.00023 0.00158 -0.00085
Bi1 0.00068 -0.00378 0.00342
Bi2 -0.00107 -0.00033 -0.00051
Bi3 -0.00163 0.00178 -0.00268
Bi4 -0.00150 0.00110 -0.00266
Bi5 0.00363 -0.00083 0.00823
Bi6 0.00100 -0.00222 -0.00287

Cl13 moved by -0.00146 -0.00358 -0.01449; energy -144221.390713
Cl1 0.00012 0.00074 -0.00068
Cl2 0.00063 -0.00124 0.00043
Cl3 0.00008 -0.00016 -0.00108
Cl4 0.00012 0.00040 -0.00037
Cl5 -0.00004 -0.00126 -0.00098
Cl6 -0.00043 -0.00006 0.00065
Cl7 0.00028 -0.00047 -0.00016
Cl8 -0.00013 -0.00102 0.00251
Cl9 -0.00061 -0.00081 0.00032
Cl10 0.00045 -0.00064 -0.00015
Cl11 0.00048 0.00038 -0.00107
Cl12 -0.00060 0.00020 -0.00155
Cl13 0.02009 0.02469 0.03023
Cl14 0.00090 -0.00038 -0.00057
Cl15 0.00019 -0.00021 0.00035
Cl16 -0.00474 0.00148 -0.00160
Cl17 0.00003 -0.00050 -0.00001
Cl18 -0.00102 -0.00735 -0.00843
Cl19 0.00494 0.00378 -0.00095
Cl20 -0.00059 0.00037 -0.00360
Cl21 -0.00012 0.00046 -0.00047
Cl22 -0.00001 -0.00083 0.00041
Cl23 0.00049 0.00050 -0.00043
Cl24 0.00077 0.00063 0.00097
Cl25 0.00072 -0.00022 -0.00049
Cl26 -0.00024 -0.00061 -0.00028
Cl27 0.00088 -0.00076 0.00183
Cl28 -0.00057 -0.00003 -0.00112
Cl29 -0.00381 0.00304 -0.00266
Cl30 -0.00050 -0.00314 -0.00042
Cl31 0.00072 -0.00214 -0.00072
Cl32 -0.00031 -0.00015 -0.00107
Cl33 0.00065 -0.00018 -0.00047
Zn1 -0.00129 -0.00011 -0.00084
Zn2 0.00067 -0.00083 0.00122
Zn3 -0.00130 0.00169 0.00213
Dy1 0.00103 0.00202 0.00352
Dy2 -0.01064 -0.01902 -0.00825
Dy3 0.00122 0.00105 -0.00118
Bi1 -0.00140 0.00221 0.00055
Bi2 -0.00087 -0.00035 0.00088
Bi3 -0.00026 0.00008 0.00099
Bi4 -0.00150 0.00098 -0.00014
Bi5 -0.00563 -0.00073 -0.00780
Bi6 0.00120 -0.00148 0.00054

Cl14 moved by 0.01500 -0.00001 0.00000; energy -144221.390268
Cl1 -0.00142 -0.00194 -0.00053
Cl2 0.00000 -0.00001 -0.00016
Cl3 -0.00089 -0.00236 -0.00170
Cl4 0.00028 -0.00096 -0.00097
Cl5 -0.00036 0.00022 -0.00061
Cl6 -0.00045 -0.00036 0.00143
Cl7 0.00013 0.00006 -0.00068
Cl8 -0.00027 0.00067 0.00032
Cl9 -0.00073 0.00000 -0.00040
Cl10 0.00133 -0.00031 0.00099
Cl11 0.00058 0.00001 -0.00005
Cl12 -0.00074 0.00010 -0.00053
Cl13 -0.00024 0.00008 -0.00014
Cl14 -0.09786 -0.00133 0.00150
Cl15 0.00020 -0.00039 0.00007
Cl16 -0.00019 0.00082 -0.00054
Cl17 0.00425 0.00356 -0.00248
Cl18 0.00000 -0.00015 -0.00025
Cl19 -0.00008 0.00085 -0.00063
Cl20 0.00019 -0.00024 0.00084
Cl21 0.00773 0.00406 0.00343
Cl22 -0.00084 -0.00188 0.00132
Cl23 -0.00076 -0.00018 0.00015
Cl24 -0.00031 0.00066 0.00078
Cl25 0.00053 -0.00001 -0.00016
Cl26 -0.00019 0.00015 -0.00075
Cl27 -0.00017 0.00029 0.00035
Cl28 0.00686 -0.00767 -0.00546
Cl29 -0.00012 -0.00033 -0.00006
Cl30 0.00250 0.00046 0.00049
Cl31 -0.00047 -0.00086 0.00085
Cl32 0.00312 -0.00141 0.00268
Cl33 0.00071 -0.00062 -0.00154
Zn1 -0.00066 -0.00094 -0.00105
Zn2 0.00135 -0.00159 -0.00069
Zn3 -0.00032 0.00191 0.00066
Dy1 0.00139 0.00016 0.00414
Dy2 0.00061 -0.00072 0.00072
Dy3 0.00152 0.00062 -0.00056
Bi1 -0.00037 -0.00079 0.00266
Bi2 0.01458 0.02234 0.00662
Bi3 -0.00033 0.00307 -0.00102
Bi4 0.05780 -0.01737 -0.00620
Bi5 -0.00083 -0.00073 0.00053
Bi6 0.00293 0.00308 -0.00339

Cl14 moved by -0.01500 0.00001 0.00000; energy -144221.390264
Cl1 0.00184 0.00318 -0.00049
Cl2 0.00000 -0.00009 -0.00004
Cl3 0.00092 0.00196 0.00005
Cl4 0.00019 0.00162 0.00050
Cl5 -0.00030 0.00020 0.00000
Cl6 -0.00036 0.00054 0.00142
Cl7 0.00019 -0.00022 -0.00002
Cl8 -0.00044 0.00066 0.00068
Cl9 -0.00065 0.00003 0.00009
Cl10 -0.00006 -0.00114 -0.00050
Cl11 0.00065 0.00064 -0.00016
Cl12 -0.00061 0.00017 -0.00174
Cl13 -0.00022 0.00010 -0.00004
Cl14 0.09523 0.00201 -0.00185
Cl15 0.00048 -0.00061 0.00050
Cl16 -0.00010 0.00101 -0.00023
Cl17 -0.00426 -0.00479 0.00315
Cl18 -0.00007 0.00016 0.00017
Cl19 -0.00011 0.00090 -0.00018
Cl20 0.00030 -0.00045 0.00067
Cl21 -0.00776 -0.00283 -0.00354
Cl22 0.00065 -0.00025 0.00000
Cl23 0.00151 0.00128 -0.00057
Cl24 -0.00031 0.00077 0.00088
Cl25 0.00055 -0.00025 -0.00011
Cl26 -0.00011 -0.00018 -0.00001
Cl27 -0.00009 0.00023 0.00067
Cl28 -0.00795 0.00745 0.00423
Cl29 0.00003 -0.00030 -0.00016
Cl30 0.00249 0.00045 0.00073
Cl31 -0.00054 -0.00099 0.00088
Cl32 -0.00386 0.00148 -0.00262
Cl33 0.00041 0.00052 0.00148
Zn1 -0.00055 -0.00117 -0.00123
Zn2 -0.00054 -0.00146 0.00029
Zn3 0.00014 0.00236 0.00003
Dy1 -0.00017 -0.00024 0.00033
Dy2 0.00070 -0.00075 -0.00020
Dy3 -0.00050 0.00200 -0.00146
Bi1 -0.00034 -0.00077 0.00137
Bi2 -0.01654 -0.02241 -0.00601
Bi3 -0.00155 -0.00119 -0.00069
Bi4 -0.05647 0.01786 0.00274
Bi5 -0.00103 -0.00085 0.00002
Bi6 -0.00077 -0.00664 0.00096

Cl14 moved by 0.00341 0.01461 0.00000; energy -144221.390592
Cl1 -0.00058 0.00239 -0.00171
Cl2 -0.00001 -0.00018 0.00005
Cl3 -0.00186 -0.00062 0.00325
Cl4 0.00000 0.00131 -0.00008
Cl5 -0.00030 0.00017 0.00032
Cl6 -0.00115 0.00113 0.00022
Cl7 0.00024 -0.00020 0.00064
Cl8 -0.00048 0.00058 0.00088
Cl9 -0.00050 0.00001 0.00067
Cl10 0.00132 0.01977 0.00349
Cl11 0.00046 0.00125 -0.00094
Cl12 -0.00064 0.00126 -0.00284
Cl13 -0.00019 0.00013 0.00000
Cl14 -0.02307 -0.04941 -0.01136
Cl15 0.00038 -0.00091 0.00047
Cl16 -0.00008 0.00103 -0.00023
Cl17 0.00292 -0.00379 0.00068
Cl18 -0.00007 0.00038 0.00020
Cl19 -0.00007 0.00092 -0.00049
Cl20 0.00014 -0.00035 0.00045
Cl21 0.00471 -0.00502 -0.00072
Cl22 0.00060 0.00028 -0.00227
Cl23 -0.00381 0.00453 0.00027
Cl24 -0.00031 0.00085 0.00101
Cl25 0.00096 0.00095 -0.00013
Cl26 -0.00020 -0.00033 -0.00026
Cl27 -0.00009 0.00020 0.00097
Cl28 0.00030 0.00753 0.00246
Cl29 0.00005 -0.00050 0.00001
Cl30 0.00249 0.00048 0.00108
Cl31 -0.00046 -0.00035 0.00120
Cl32 0.00061 0.00439 -0.00348
Cl33 -0.00222 0.00110 0.00313
Zn1 -0.00091 -0.00123 -0.00213
Zn2 0.00019 -0.00265 0.00105
Zn3 -0.00061 0.00132 0.00084
Dy1 0.00110 -0.00155 -0.00027
Dy2 0.00064 -0.00061 -0.00035
Dy3 0.00025 0.00328 -0.00238
Bi1 -0.00043 -0.00065 0.00026
Bi2 0.01206 0.01712 0.00186
Bi3 -0.00084 0.00029 0.00017
Bi4 0.00433 0.00876 -0.00019
Bi5 -0.00102 -0.00103 -0.00050
Bi6 0.00615 -0.01203 0.00469

Cl14 moved by -0.00341 -0.01461 0.00000; energy -144221.390603
Cl1 0.00101 -0.00115 0.00066
Cl2 0.00001 0.00008 -0.00025
Cl3 0.00181 0.00021 -0.00478
Cl4 0.00047 -0.00061 -0.00036
Cl5 -0.00037 0.00025 -0.00091
Cl6 0.00033 -0.00094 0.00259
Cl7 0.00008 0.00003 -0.00131
Cl8 -0.00023 0.00075 0.00013
Cl9 -0.00087 0.00001 -0.00096
Cl10 -0.00001 -0.02053 -0.00289
Cl11 0.00077 -0.00058 0.00070
Cl12 -0.00070 -0.00099 0.00059
Cl13 -0.00027 0.00005 -0.00017
Cl14 0.02412 0.04718 0.00983
Cl15 0.00030 -0.00010 0.00011
Cl16 -0.00020 0.00081 -0.00053
Cl17 -0.00287 0.00245 0.00013
Cl18 0.00000 -0.00036 -0.00028
Cl19 -0.00012 0.00083 -0.00030
Cl20 0.00035 -0.00033 0.00105
Cl21 -0.00472 0.00596 0.00041
Cl22 -0.00077 -0.00237 0.00349
Cl23 0.00469 -0.00349 -0.00071
Cl24 -0.00031 0.00058 0.00065
Cl25 0.00014 -0.00119 -0.00014
Cl26 -0.00009 0.00030 -0.00050
Cl27 -0.00016 0.00032 0.00008
Cl28 -0.00162 -0.00745 -0.00356
Cl29 -0.00014 -0.00013 -0.00023
Cl30 0.00250 0.00043 0.00016
Cl31 -0.00056 -0.00149 0.00055
Cl32 -0.00143 -0.00419 0.00343
Cl33 0.00337 -0.00118 -0.00319
Zn1 -0.00032 -0.00088 -0.00019
Zn2 0.00057 -0.00044 -0.00141
Zn3 0.00044 0.00294 -0.00015
Dy1 0.00009 0.00144 0.00466
Dy2 0.00066 -0.00085 0.00085
Dy3 0.00075 -0.00064 0.00029
Bi1 -0.00029 -0.00092 0.00372
Bi2 -0.01322 -0.01621 -0.00092
Bi3 -0.00104 0.00158 -0.00186
Bi4 -0.00738 -0.00678 -0.00260
Bi5 -0.00084 -0.00055 0.00101
Bi6 -0.00393 0.00818 -0.00691

Cl14 moved by 0.00146 0.00358 0.01449; energy -144221.390743
Cl1 -0.00070 0.00207 -0.00134
Cl2 0.00000 -0.00015 0.00008
Cl3 0.00013 0.00286 0.00252
Cl4 -0.00010 0.00037 -0.00018
Cl5 -0.00027 0.00019 0.00040
Cl6 -0.00073 0.00054 0.00012
Cl7 0.00023 -0.00014 0.00068
Cl8 -0.00052 0.00066 0.00093
Cl9 -0.00050 -0.00004 0.00068
Cl10 0.00087 0.01001 0.00193
Cl11 0.00056 0.00089 -0.00098
Cl12 -0.00025 -0.00112 0.00106
Cl13 -0.00016 0.00004 0.00010
Cl14 -0.00739 -0.02334 -0.02717
Cl15 0.00028 -0.00079 0.00038
Cl16 -0.00009 0.00098 0.00001
Cl17 -0.00094 -0.00167 0.00103
Cl18 -0.00003 0.00025 0.00034
Cl19 -0.00010 0.00093 0.00027
Cl20 0.00031 -0.00035 0.00070
Cl21 0.00566 -0.00118 -0.00036
Cl22 -0.00066 -0.00413 0.00367
Cl23 -0.00088 0.00234 -0.00024
Cl24 -0.00035 0.00091 0.00107
Cl25 0.00078 0.00021 -0.00008
Cl26 -0.00033 -0.00008 -0.00031
Cl27 -0.00009 0.00019 0.00112
Cl28 0.00056 0.00459 0.00098
Cl29 -0.00010 -0.00054 0.00062
Cl30 0.00244 0.00049 0.00120
Cl31 -0.00051 -0.00086 0.00122
Cl32 -0.00145 0.00159 -0.00214
Cl33 -0.00430 0.00305 0.00461
Zn1 -0.00082 -0.00108 -0.00204
Zn2 -0.00071 -0.00178 0.00078
Zn3 0.00022 0.00197 -0.00033
Dy1 0.00147 -0.00151 0.00052
Dy2 0.00074 -0.00072 -0.00081
Dy3 0.00087 0.00250 -0.00289
Bi1 -0.00036 -0.00076 0.00009
Bi2 0.00490 0.00480 0.00346
Bi3 -0.00029 0.00236 -0.00025
Bi4 0.00009 0.00376 0.00670
Bi5 -0.00088 -0.00075 -0.00115
Bi6 0.00337 -0.00752 0.00298

Cl14 moved by -0.00146 -0.00358 -0.01449; energy -144221.390756
Cl1 0.00112 -0.00083 0.00030
Cl2 0.00000 0.00005 -0.00028
Cl3 -0.00012 -0.00311 -0.00402
Cl4 0.00057 0.00033 -0.00026
Cl5 -0.00039 0.00024 -0.00101
Cl6 -0.00009 -0.00034 0.00272
Cl7 0.00009 -0.00002 -0.00138
Cl8 -0.00019 0.00067 0.00008
Cl9 -0.00088 0.00007 -0.00098
Cl10 0.00040 -0.01116 -0.00139
Cl11 0.00067 -0.00022 0.00077
Cl12 -0.00108 0.00133 -0.00326
Cl13 -0.00030 0.00014 -0.00027
Cl14 0.00904 0.02225 0.02635
Cl15 0.00040 -0.00022 0.00020
Cl16 -0.00020 0.00086 -0.00077
Cl17 0.00096 0.00033 -0.00019
Cl18 -0.00005 -0.00024 -0.00042
Cl19 -0.00009 0.00082 -0.00107
Cl20 0.00018 -0.00033 0.00080
Cl21 -0.00562 0.00226 0.00007
Cl22 0.00051 0.00210 -0.00245
Cl23 0.00166 -0.00120 -0.00018
Cl24 -0.00027 0.00053 0.00059
Cl25 0.00032 -0.00045 -0.00020
Cl26 0.00004 0.00005 -0.00044
Cl27 -0.00016 0.00033 -0.00009
Cl28 -0.00182 -0.00457 -0.00205
Cl29 0.00001 -0.00009 -0.00084
Cl30 0.00255 0.00041 0.00002
Cl31 -0.00051 -0.00098 0.00052
Cl32 0.00073 -0.00138 0.00206
Cl33 0.00560 -0.00327 -0.00485
Zn1 -0.00041 -0.00104 -0.00025
Zn2 0.00147 -0.00128 -0.00114
Zn3 -0.00038 0.00230 0.00102
Dy1 -0.00031 0.00143 0.00389
Dy2 0.00057 -0.00074 0.00132
Dy3 0.00012 0.00011 0.00083
Bi1 -0.00035 -0.00081 0.00392
Bi2 -0.00671 -0.00512 -0.00310
Bi3 -0.00161 -0.00052 -0.00145
Bi4 -0.00334 -0.00161 -0.00951
Bi5 -0.00098 -0.00083 0.00169
Bi6 -0.00117 0.00376 -0.00531

Cl15 moved by 0.01500 -0.00001 0.00000; energy -144221.390256
Cl1 0.00014 0.00090 -0.00082
Cl2 -0.00010 -0.00042 0.00018
Cl3 0.00005 -0.00014 -0.00097
Cl4 -0.00160 -0.00064 0.00035
Cl5 -0.00032 0.00022 -0.00015
Cl6 -0.00022 -0.00127 -0.00167
Cl7 0.00029 0.00029 0.00072
Cl8 -0.00022 0.00051 0.00046
Cl9 -0.00078 0.00004 -0.00048
Cl10 0.00051 -0.00029 -0.00006
Cl11 0.00763 -0.00592 -0.00511
Cl12 -0.00062 0.00014 -0.00128
Cl13 -0.00035 0.00039 0.00001
Cl14 0.00071 -0.00020 -0.00048
Cl15 -0.09767 -0.00123 0.00976
Cl16 0.00045 -0.00061 0.00235
Cl17 -0.00121 -0.00220 0.00153
Cl18 0.00278 -0.00093 0.00197
Cl19 -0.00006 0.00093 -0.00050
Cl20 0.00020 -0.00038 0.00062
Cl21 -0.00012 0.00056 -0.00008
Cl22 0.00817 0.00178 -0.00112
Cl23 0.00036 -0.00061 -0.00086
Cl24 -0.00046 0.00060 0.00084
Cl25 0.00062 -0.00005 -0.00035
Cl26 -0.00068 -0.00289 -0.00030
Cl27 -0.00187 -0.00093 -0.00153
Cl28 -0.00059 -0.00038 -0.00057
Cl29 0.00520 0.00095 0.00246
Cl30 0.00240 0.00042 0.00030
Cl31 -0.00052 -0.00090 0.00077
Cl32 -0.00023 -0.00033 -0.00026
Cl33 0.00050 0.00010 -0.00077
Zn1 -0.00057 -0.00113 -0.00075
Zn2 0.00036 -0.00150 0.00011
Zn3 -0.00008 0.00209 0.00061
Dy1 0.00195 0.00286 0.00073
Dy2 0.00099 -0.00107 -0.00022
Dy3 0.02137 0.02815 -0.00295
Bi1 -0.00014 0.00057 0.00259
Bi2 -0.00073 -0.00107 0.00041
Bi3 0.05233 -0.01736 -0.00604
Bi4 -0.00080 0.00363 -0.00164
Bi5 0.00092 -0.00137 0.00064
Bi6 0.00203 -0.00130 0.00156

Cl15 moved by -0.01500 0.00001 0.00000; energy -144221.390227
Cl1 0.00028 0.00032 -0.00021
Cl2 0.00010 0.00032 -0.00038
Cl3 -0.00005 -0.00024 -0.00064
Cl4 0.00211 0.00134 -0.00081
Cl5 -0.00034 0.00022 -0.00047
Cl6 -0.00055 0.00146 0.00452
Cl7 0.00002 -0.00042 -0.00139
Cl8 -0.00049 0.00083 0.00055
Cl9 -0.00059 -0.00002 0.00018
Cl10 0.00076 -0.00094 0.00059
Cl11 -0.00647 0.00676 0.00503
Cl12 -0.00072 0.00012 -0.00098
Cl13 -0.00010 -0.00022 -0.00019
Cl14 0.00099 -0.00035 -0.00034
Cl15 0.10199 -0.00099 -0.00983
Cl16 -0.00069 0.00245 -0.00312
Cl17 0.00126 0.00098 -0.00083
Cl18 -0.00284 0.00102 -0.00211
Cl19 -0.00013 0.00082 -0.00029
Cl20 0.00030 -0.00031 0.00089
Cl21 0.00008 0.00048 -0.00023
Cl22 -0.00835 -0.00402 0.00252
Cl23 0.00042 0.00176 0.00043
Cl24 -0.00016 0.00083 0.00082
Cl25 0.00048 -0.00020 0.00007
Cl26 0.00036 0.00285 -0.00046
Cl27 0.00163 0.00153 0.00269
Cl28 -0.00057 0.00040 -0.00051
Cl29 -0.00532 -0.00168 -0.00282
Cl30 0.00259 0.00049 0.00093
Cl31 -0.00049 -0.00094 0.00097
Cl32 -0.00049 0.00052 0.00022
Cl33 0.00065 -0.00017 0.00070
Zn1 -0.00065 -0.00098 -0.00154
Zn2 0.00041 -0.00156 -0.00049
Zn3 -0.00009 0.00218 0.00007
Dy1 -0.00075 -0.00302 0.00372
Dy2 0.00029 -0.00039 0.00077
Dy3 -0.02045 -0.02640 0.00092
Bi1 -0.00058 -0.00216 0.00140
Bi2 -0.00123 0.00040 -0.00005
Bi3 -0.05769 0.02113 0.00490
Bi4 -0.00222 -0.00159 -0.00115
Bi5 -0.00284 -0.00021 -0.00011
Bi6 0.00013 -0.00240 -0.00397

Cl15 moved by 0.00341 0.01461 0.00000; energy -144221.390414
Cl1 0.00043 0.00001 -0.00018
Cl2 -0.00022 0.00096 -0.00025
Cl3 -0.00006 -0.00033 -0.00056
Cl4 -0.00243 0.00238 -0.00050
Cl5 -0.00036 0.00142 -0.00050
Cl6 -0.00431 0.00249 0.00681
Cl7 -0.00035 0.00524 0.00292
Cl8 -0.00062 0.00133 0.00046
Cl9 -0.00055 -0.00001 0.00034
Cl10 0.00083 -0.00135 0.00094
Cl11 -0.00071 0.00773 0.00508
Cl12 -0.00070 0.00014 -0.00110
Cl13 0.00008 -0.00096 -0.00011
Cl14 0.00092 -0.00068 -0.00062
Cl15 -0.02161 -0.07288 0.00152
Cl16 -0.00320 0.00203 -0.00585
Cl17 0.00086 0.00572 -0.00887
Cl18 0.00057 0.00442 -0.00310
Cl19 -0.00015 0.00047 -0.00075
Cl20 0.00027 -0.00033 0.00085
Cl21 0.00029 -0.00010 -0.00073
Cl22 0.00646 -0.00602 -0.00153
Cl23 -0.00040 0.00292 0.00006
Cl24 -0.00050 0.00040 0.00100
Cl25 0.00046 -0.00022 0.00015
Cl26 -0.00211 0.00464 -0.00043
Cl27 0.00072 0.00453 0.00996
Cl28 -0.00065 0.00155 -0.00045
Cl29 0.00367 -0.00165 0.00277
Cl30 0.00261 0.00053 0.00128
Cl31 -0.00046 -0.00104 0.00100
Cl32 -0.00059 0.00114 0.00030
Cl33 0.00029 0.00403 -0.00374
Zn1 -0.00075 -0.00090 -0.00175
Zn2 0.00044 -0.00156 -0.00044
Zn3 0.00001 0.00229 0.00031
Dy1 0.00202 -0.00841 0.00342
Dy2 0.00107 -0.00194 0.00268
Dy3 0.02143 0.03605 -0.00151
Bi1 -0.00015 -0.00313 0.00017
Bi2 -0.00146 0.00217 -0.00016
Bi3 0.00034 0.01058 -0.00288
Bi4 -0.00179 -0.00258 0.00140
Bi5 -0.00167 0.00369 -0.00161
Bi6 0.00205 -0.00479 -0.00579

Cl15 moved by -0.00341 -0.01461 0.00000; energy -144221.390408
Cl1 -0.00002 0.00122 -0.00086
Cl2 0.00021 -0.00107 0.00006
Cl3 0.00006 -0.00004 -0.00105
Cl4 0.00281 -0.00164 0.00006
Cl5 -0.00030 -0.00101 -0.00011
Cl6 0.00348 -0.00233 -0.00397
Cl7 0.00068 -0.00552 -0.00369
Cl8 -0.00009 -0.00001 0.00054
Cl9 -0.00082 0.00004 -0.00065
Cl10 0.00044 0.00013 -0.00042
Cl11 0.00209 -0.00710 -0.00531
Cl12 -0.00065 0.00012 -0.00116
Cl13 -0.00054 0.00114 -0.00006
Cl14 0.00077 0.00015 -0.00021
Cl15 0.02410 0.07519 -0.00098
Cl16 0.00291 -0.00021 0.00508
Cl17 -0.00084 -0.00709 0.00985
Cl18 -0.00057 -0.00439 0.00302
Cl19 -0.00004 0.00128 -0.00004
Cl20 0.00022 -0.00036 0.00065
Cl21 -0.00034 0.00115 0.00044
Cl22 -0.00670 0.00398 0.00286
Cl23 0.00118 -0.00182 -0.00050
Cl24 -0.00012 0.00104 0.00066
Cl25 0.00064 -0.00003 -0.00042
Cl26 0.00186 -0.00476 -0.00033
Cl27 -0.00097 -0.00407 -0.00910
Cl28 -0.00050 -0.00156 -0.00063
Cl29 -0.00381 0.00105 -0.00303
Cl30 0.00238 0.00038 -0.00006
Cl31 -0.00055 -0.00080 0.00074
Cl32 -0.00012 -0.00097 -0.00035
Cl33 0.00088 -0.00422 0.00379
Zn1 -0.00048 -0.00121 -0.00053
Zn2 0.00033 -0.00150 0.00007
Zn3 -0.00018 0.00198 0.00037
Dy1 -0.00082 0.00846 0.00098
Dy2 0.00023 0.00049 -0.00219
Dy3 -0.02216 -0.03666 -0.00052
Bi1 -0.00057 0.00157 0.00386
Bi2 -0.00047 -0.00288 0.00053
Bi3 -0.00236 -0.00859 0.00123
Bi4 -0.00122 0.00468 -0.00425
Bi5 -0.00018 -0.00531 0.00213
Bi6 0.00015 0.00113 0.00349

Cl15 moved by 0.00146 0.00358 0.01449; energy -144221.390690
Cl1 0.00022 0.00027 -0.00045
Cl2 0.00021 0.00033 -0.00029
Cl3 -0.00020 -0.00028 -0.00025
Cl4 -0.00030 0.00112 -0.00049
Cl5 -0.00028 0.00048 -0.00074
Cl6 -0.00723 0.00535 0.00804
Cl7 -0.00008 0.00080 -0.00049
Cl8 -0.00066 0.00099 0.00070
Cl9 -0.00048 -0.00011 0.00068
Cl10 0.00074 -0.00085 0.00085
Cl11 0.00106 0.00311 0.00110
Cl12 -0.00083 0.00005 -0.00068
Cl13 0.00016 -0.00042 -0.00012
Cl14 0.00065 -0.00014 -0.00041
Cl15 -0.00002 -0.01951 -0.03682
Cl16 0.00350 -0.00345 0.00500
Cl17 -0.00127 -0.00736 0.00595
Cl18 -0.00053 0.00078 -0.00161
Cl19 0.00001 0.00080 0.00027
Cl20 0.00041 -0.00025 0.00115
Cl21 0.00005 0.00043 0.00002
Cl22 -0.00136 -0.00371 0.00064
Cl23 -0.00060 0.00079 -0.00014
Cl24 -0.00027 0.00108 0.00105
Cl25 0.00035 -0.00035 0.00040
Cl26 -0.00071 0.00156 -0.00064
Cl27 0.00087 0.00865 0.01122
Cl28 -0.00058 0.00050 -0.00096
Cl29 0.00369 0.00048 0.00221
Cl30 0.00253 0.00052 0.00144
Cl31 -0.00045 -0.00099 0.00119
Cl32 -0.00029 0.00040 0.00078
Cl33 0.00058 0.00184 -0.00240
Zn1 -0.00066 -0.00083 -0.00222
Zn2 0.00052 -0.00152 -0.00112
Zn3 -0.00019 0.00224 -0.00058
Dy1 0.00092 -0.00262 0.00384
Dy2 -0.00031 -0.00021 0.00111
Dy3 0.00538 0.00919 0.00464
Bi1 -0.00049 -0.00284 0.00041
Bi2 -0.00090 0.00039 -0.00081
Bi3 -0.00336 0.00470 0.00425
Bi4 -0.00052 0.00199 -0.00067
Bi5 -0.00207 0.00027 -0.00225
Bi6 0.00280 -0.00368 -0.00279

Cl15 moved by -0.00146 -0.00358 -0.01449; energy -144221.390683
Cl1 0.00019 0.00094 -0.00059
Cl2 -0.00022 -0.00044 0.00010
Cl3 0.00021 -0.00010 -0.00136
Cl4 0.00076 -0.00043 0.00004
Cl5 -0.00038 -0.00005 0.00015
Cl6 0.00621 -0.00498 -0.00497
Cl7 0.00040 -0.00095 -0.00017
Cl8 -0.00004 0.00034 0.00030
Cl9 -0.00089 0.00014 -0.00098
Cl10 0.00053 -0.00038 -0.00032
Cl11 0.00025 -0.00245 -0.00135
Cl12 -0.00051 0.00021 -0.00158
Cl13 -0.00063 0.00060 -0.00005
Cl14 0.00104 -0.00039 -0.00042
Cl15 0.00061 0.01874 0.03756
Cl16 -0.00386 0.00542 -0.00588
Cl17 0.00127 0.00592 -0.00504
Cl18 0.00046 -0.00078 0.00156
Cl19 -0.00020 0.00095 -0.00107
Cl20 0.00008 -0.00044 0.00035
Cl21 -0.00010 0.00061 -0.00033
Cl22 0.00122 0.00161 0.00063
Cl23 0.00136 0.00034 -0.00029
Cl24 -0.00035 0.00035 0.00061
Cl25 0.00075 0.00010 -0.00068
Cl26 0.00041 -0.00160 -0.00012
Cl27 -0.00113 -0.00845 -0.01051
Cl28 -0.00058 -0.00050 -0.00013
Cl29 -0.00385 -0.00115 -0.00246
Cl30 0.00246 0.00038 -0.00022
Cl31 -0.00057 -0.00085 0.00055
Cl32 -0.00042 -0.00021 -0.00083
Cl33 0.00058 -0.00195 0.00236
Zn1 -0.00056 -0.00128 -0.00007
Zn2 0.00025 -0.00154 0.00074
Zn3 0.00003 0.00203 0.00126
Dy1 0.00028 0.00255 0.00058
Dy2 0.00163 -0.00125 -0.00061
Dy3 -0.00431 -0.00656 -0.00663
Bi1 -0.00021 0.00131 0.00361
Bi2 -0.00104 -0.00107 0.00118
Bi3 0.00173 -0.00291 -0.00603
Bi4 -0.00248 0.00008 -0.00212
Bi5 0.00021 -0.00186 0.00277
Bi6 -0.00055 -0.00003 0.00046

Cl16 moved by 0.01500 -0.00001 0.00000; energy -144221.390455
Cl1 0.00022 0.00059 -0.00049
Cl2 0.00449 -0.00057 -0.00058
Cl3 -0.00008 -0.00021 -0.00061
Cl4 -0.00071 0.00136 0.00067
Cl5 -0.00053 -0.00117 -0.00131
Cl6 -0.00063 0.00006 0.00120
Cl7 0.00007 -0.00063 -0.00062
Cl8 -0.00074 -0.00157 0.00180
Cl9 -0.00063 -0.00011 -0.00017
Cl10 0.00066 -0.00060 0.00030
Cl11 0.00059 0.00035 -0.00040
Cl12 -0.00064 0.00011 -0.00121
Cl13 0.00765 0.00362 0.00295
Cl14 0.00080 -0.00020 -0.00037
Cl15 0.00089 -0.00379 0.00487
Cl16 -0.07101 0.00638 -0.03208
Cl17 -0.00006 -0.00094 0.00070
Cl18 0.01174 -0.00322 -0.00425
Cl19 -0.00206 0.00151 -0.00007
Cl20 0.00012 -0.00030 0.00085
Cl21 -0.00002 0.00059 -0.00004
Cl22 -0.00008 -0.00085 0.00060
Cl23 0.00036 0.00046 -0.00020
Cl24 -0.00004 -0.00038 0.00060
Cl25 0.00052 -0.00019 -0.00005
Cl26 -0.00007 -0.00038 -0.00042
Cl27 -0.00049 -0.00168 -0.00034
Cl28 -0.00067 0.00001 -0.00045
Cl29 0.00087 0.00352 -0.00126
Cl30 0.00229 0.00086 0.00093
Cl31 -0.00053 -0.00107 0.00081
Cl32 -0.00035 0.00006 0.00013
Cl33 0.00061 -0.00018 -0.00002
Zn1 -0.00067 -0.00086 -0.00132
Zn2 0.00033 -0.00152 -0.00039
Zn3 0.00021 0.00232 0.00053
Dy1 0.00170 0.00082 0.00352
Dy2 0.03272 -0.02000 0.02250
Dy3 0.00140 0.00285 -0.00105
Bi1 -0.00120 0.00130 0.00285
Bi2 -0.00091 -0.00042 -0.00014
Bi3 0.00399 0.00072 -0.00530
Bi4 -0.00138 0.00125 -0.00171
Bi5 0.01012 0.01381 0.01029
Bi6 0.00114 -0.00175 -0.00126

Cl16 moved by -0.01500 0.00001 0.00000; energy -144221.390454
Cl1 0.00020 0.00063 -0.00054
Cl2 -0.00448 0.00051 0.00038
Cl3 0.00008 -0.00017 -0.00100
Cl4 0.00117 -0.00071 -0.00115
Cl5 -0.00013 0.00161 0.00071
Cl6 -0.00020 0.00013 0.00162
Cl7 0.00025 0.00047 -0.00007
Cl8 0.00005 0.00295 -0.00083
Cl9 -0.00075 0.00014 -0.00013
Cl10 0.00061 -0.00063 0.00023
Cl11 0.00066 0.00030 0.00018
Cl12 -0.00071 0.00015 -0.00105
Cl13 -0.00815 -0.00356 -0.00328
Cl14 0.00089 -0.00034 -0.00045
Cl15 -0.00024 0.00275 -0.00425
Cl16 0.07185 -0.00570 0.03232
Cl17 0.00007 -0.00038 0.00012
Cl18 -0.01192 0.00345 0.00437
Cl19 0.00190 0.00024 -0.00063
Cl20 0.00037 -0.00039 0.00065
Cl21 -0.00003 0.00045 -0.00026
Cl22 -0.00008 -0.00124 0.00068
Cl23 0.00042 0.00066 -0.00023
Cl24 -0.00056 0.00194 0.00108
Cl25 0.00058 -0.00007 -0.00022
Cl26 -0.00022 0.00035 -0.00034
Cl27 0.00023 0.00216 0.00138
Cl28 -0.00049 -0.00001 -0.00064
Cl29 -0.00097 -0.00420 0.00105
Cl30 0.00267 0.00006 0.00030
Cl31 -0.00049 -0.00078 0.00093
Cl32 -0.00037 0.00012 -0.00017
Cl33 0.00055 0.00008 -0.00003
Zn1 -0.00055 -0.00125 -0.00098
Zn2 0.00044 -0.00154 0.00002
Zn3 -0.00039 0.00195 0.00015
Dy1 -0.00051 -0.00092 0.00089
Dy2 -0.03261 0.01976 -0.02319
Dy3 -0.00038 -0.00023 -0.00100
Bi1 0.00053 -0.00294 0.00115
Bi2 -0.00103 -0.00026 0.00050
Bi3 -0.00586 0.00113 0.00376
Bi4 -0.00162 0.00083 -0.00111
Bi5 -0.01182 -0.01556 -0.00985
Bi6 0.00105 -0.00194 -0.00108

Cl16 moved by 0.00341 0.01461 0.00000; energy -144221.390540
Cl1 0.00020 0.00047 -0.00045
Cl2 -0.00132 0.00761 -0.00162
Cl3 -0.00002 -0.00018 -0.00069
Cl4 -0.00131 0.00405 0.00641
Cl5 -0.00261 0.00559 -0.00072
Cl6 -0.00054 -0.00010 0.00129
Cl7 -0.00049 0.00137 -0.00057
Cl8 -0.00045 0.00438 -0.00055
Cl9 -0.00104 0.00080 -0.00026
Cl10 0.00077 -0.00064 0.00046
Cl11 0.00093 -0.00015 0.00043
Cl12 -0.00063 -0.00002 -0.00141
Cl13 0.00278 -0.00502 0.00142
Cl14 0.00074 -0.00012 -0.00037
Cl15 -0.00101 0.00024 -0.00335
Cl16 -0.01008 -0.05981 -0.01023
Cl17 0.00000 -0.00046 0.00018
Cl18 -0.00079 0.00087 0.00355
Cl19 -0.00082 -0.00204 -0.00328
Cl20 0.00020 -0.00063 0.00069
Cl21 -0.00001 0.00063 -0.00008
Cl22 -0.00013 -0.00166 0.00013
Cl23 0.00040 0.00060 -0.00015
Cl24 0.00214 0.01766 0.00292
Cl25 0.00037 -0.00046 0.00034
Cl26 -0.00011 0.00130 -0.00046
Cl27 -0.00104 0.00199 -0.00010
Cl28 -0.00083 0.00023 0.00006
Cl29 0.00369 0.00721 -0.00454
Cl30 0.00021 0.00327 0.00267
Cl31 -0.00054 -0.00182 0.00146
Cl32 -0.00040 0.00008 0.00018
Cl33 0.00051 0.00045 0.00004
Zn1 -0.00084 -0.00159 -0.00281
Zn2 0.00038 -0.00096 -0.00027
Zn3 0.00078 0.00354 0.00114
Dy1 0.00206 -0.00352 0.00025
Dy2 -0.00157 0.00669 -0.00234
Dy3 0.00176 -0.00049 0.00148
Bi1 0.00480 -0.01284 0.00290
Bi2 -0.00099 -0.00045 0.00004
Bi3 0.00033 0.00781 -0.00398
Bi4 -0.00137 0.00051 -0.00166
Bi5 0.00494 0.01716 0.01395
Bi6 0.00094 -0.00154 -0.00210

Cl16 moved by -0.00341 -0.01461 0.00000; energy -144221.390503
Cl1 0.00022 0.00076 -0.00059
Cl2 0.00140 -0.00766 0.00139
Cl3 0.00002 -0.00020 -0.00093
Cl4 0.00178 -0.00331 -0.00672
Cl5 0.00188 -0.00509 0.00013
Cl6 -0.00029 0.00029 0.00151
Cl7 0.00081 -0.00155 -0.00010
Cl8 -0.00025 -0.00309 0.00156
Cl9 -0.00034 -0.00077 -0.00005
Cl10 0.00050 -0.00059 0.00005
Cl11 0.00032 0.00080 -0.00067
Cl12 -0.00072 0.00028 -0.00085
Cl13 -0.00329 0.00524 -0.00159
Cl14 0.00095 -0.00042 -0.00046
Cl15 0.00171 -0.00121 0.00395
Cl16 0.01070 0.06377 0.01043
Cl17 0.00002 -0.00085 0.00063
Cl18 0.00082 -0.00093 -0.00363
Cl19 0.00065 0.00380 0.00258
Cl20 0.00029 -0.00005 0.00081
Cl21 -0.00003 0.00041 -0.00023
Cl22 -0.00003 -0.00040 0.00115
Cl23 0.00038 0.00052 -0.00028
Cl24 -0.00283 -0.01649 -0.00129
Cl25 0.00073 0.00022 -0.00063
Cl26 -0.00019 -0.00133 -0.00029
Cl27 0.00079 -0.00151 0.00115
Cl28 -0.00033 -0.00023 -0.00115
Cl29 -0.00396 -0.00811 0.00446
Cl30 0.00482 -0.00238 -0.00148
Cl31 -0.00048 -0.00001 0.00027
Cl32 -0.00032 0.00010 -0.00024
Cl33 0.00065 -0.00056 -0.00008
Zn1 -0.00039 -0.00053 0.00055
Zn2 0.00039 -0.00211 -0.00009
Zn3 -0.00095 0.00071 -0.00046
Dy1 -0.00085 0.00349 0.00416
Dy2 0.00270 -0.00810 0.00268
Dy3 -0.00078 0.00308 -0.00357
Bi1 -0.00556 0.01133 0.00111
Bi2 -0.00096 -0.00025 0.00034
Bi3 -0.00227 -0.00599 0.00248
Bi4 -0.00164 0.00157 -0.00114
Bi5 -0.00733 -0.02051 -0.01467
Bi6 0.00125 -0.00215 -0.00021

Cl16 moved by 0.00146 0.00358 0.01449; energy -144221.390380
Cl1 0.00046 0.00021 -0.00006
Cl2 0.00220 -0.00157 0.00013
Cl3 -0.00045 -0.00036 0.00046
Cl4 -0.00154 0.00755 0.00747
Cl5 -0.00127 0.00126 -0.00333
Cl6 0.00025 0.00095 0.00545
Cl7 -0.00028 0.00027 -0.00188
Cl8 -0.00033 0.00078 0.00060
Cl9 -0.00087 0.00015 0.00004
Cl10 0.00095 -0.00075 0.00131
Cl11 -0.00045 0.00208 0.00168
Cl12 -0.00138 -0.00002 0.00097
Cl13 0.00193 0.00061 0.00113
Cl14 0.00067 -0.00004 -0.00004
Cl15 0.00271 -0.00658 0.00632
Cl16 -0.03623 -0.01665 -0.07615
Cl17 -0.00010 -0.00131 0.00118
Cl18 -0.00213 0.00352 0.00002
Cl19 0.00449 0.00261 0.01848
Cl20 0.00086 -0.00003 0.00172
Cl21 0.00018 0.00067 0.00058
Cl22 0.00004 -0.00443 0.00079
Cl23 0.00004 0.00088 0.00027
Cl24 0.00195 0.01155 0.00196
Cl25 0.00018 -0.00029 0.00080
Cl26 -0.00017 0.00023 -0.00079
Cl27 -0.00129 0.00013 -0.00251
Cl28 -0.00092 0.00042 0.00043
Cl29 -0.00086 -0.00281 -0.00345
Cl30 0.00141 0.00128 0.00160
Cl31 -0.00047 -0.00046 0.00166
Cl32 -0.00046 0.00045 0.00173
Cl33 0.00062 0.00008 0.00017
Zn1 -0.00016 -0.00137 -0.00304
Zn2 0.00100 -0.00196 -0.00234
Zn3 -0.00202 0.00123 -0.00297
Dy1 0.00193 -0.00383 0.00377
Dy2 0.01943 -0.01165 0.02469
Dy3 0.00046 0.00386 0.00198
Bi1 0.00260 -0.00282 0.00427
Bi2 -0.00093 0.00027 -0.00227
Bi3 0.00026 0.00386 -0.00881
Bi4 -0.00118 0.00108 -0.00370
Bi5 0.00723 0.01400 0.02474
Bi6 0.00165 -0.00304 -0.00507

Cl16 moved by -0.00146 -0.00358 -0.01449; energy -144221.390379
Cl1 -0.00003 0.00101 -0.00097
Cl2 -0.00221 0.00141 -0.00033
Cl3 0.00045 -0.00002 -0.00205
Cl4 0.00197 -0.00658 -0.00764
Cl5 0.00061 -0.00087 0.00269
Cl6 -0.00104 -0.00074 -0.00251
Cl7 0.00060 -0.00044 0.00117
Cl8 -0.00039 0.00051 0.00043
Cl9 -0.00050 -0.00013 -0.00033
Cl10 0.00033 -0.00047 -0.00077
Cl11 0.00165 -0.00136 -0.00187
Cl12 0.00004 0.00028 -0.00324
Cl13 -0.00244 -0.00042 -0.00131
Cl14 0.00102 -0.00049 -0.00078
Cl15 -0.00195 0.00541 -0.00560
Cl16 0.03704 0.01914 0.07617
Cl17 0.00011 -0.00001 -0.00037
Cl18 0.00212 -0.00351 -0.00017
Cl19 -0.00480 -0.00083 -0.01999
Cl20 -0.00037 -0.00065 -0.00020
Cl21 -0.00022 0.00037 -0.00087
Cl22 -0.00020 0.00224 0.00049
Cl23 0.00073 0.00025 -0.00070
Cl24 -0.00260 -0.01023 -0.00032
Cl25 0.00091 0.00003 -0.00107
Cl26 -0.00012 -0.00026 0.00002
Cl27 0.00104 0.00042 0.00353
Cl28 -0.00024 -0.00041 -0.00152
Cl29 0.00079 0.00224 0.00317
Cl30 0.00359 -0.00037 -0.00036
Cl31 -0.00055 -0.00139 0.00008
Cl32 -0.00026 -0.00027 -0.00176
Cl33 0.00054 -0.00019 -0.00022
Zn1 -0.00107 -0.00073 0.00073
Zn2 -0.00023 -0.00110 0.00195
Zn3 0.00188 0.00306 0.00362
Dy1 -0.00070 0.00373 0.00074
Dy2 -0.01872 0.01077 -0.02427
Dy3 0.00055 -0.00120 -0.00394
Bi1 -0.00333 0.00132 -0.00026
Bi2 -0.00102 -0.00094 0.00259
Bi3 -0.00221 -0.00201 0.00716
Bi4 -0.00183 0.00100 0.00088
Bi5 -0.00948 -0.01691 -0.02467
Bi6 0.00056 -0.00068 0.00268

Cl17 moved by 0.01500 -0.00001 0.00000; energy -144221.390660
Cl1 0.00119 0.00180 -0.00004
Cl2 -0.00002 -0.00002 -0.00010
Cl3 0.00017 -0.00006 -0.00121
Cl4 0.00030 0.00024 -0.00026
Cl5 -0.00042 0.00003 -0.00054
Cl6 -0.00055 -0.00027 0.00135
Cl7 0.00005 0.00033 -0.00022
Cl8 -0.00036 0.00068 0.00046
Cl9 -0.00067 0.00004 -0.00015
Cl10 0.00072 -0.00066 0.00031
Cl11 0.00038 0.00035 -0.00006
Cl12 -0.00068 0.00009 -0.00113
Cl13 -0.00024 0.00002 -0.00008
Cl14 0.00510 0.00167 -0.00226
Cl15 -0.00091 0.00064 -0.00117
Cl16 -0.00021 0.00092 -0.00048
Cl17 -0.04408 -0.02656 0.00663
Cl18 -0.00005 0.00002 -0.00010
Cl19 -0.00009 0.00084 -0.00044
Cl20 0.00023 -0.00039 0.00067
Cl21 -0.00098 -0.00019 0.00155
Cl22 0.01577 -0.00607 0.00567
Cl23 0.00069 0.00171 -0.00016
Cl24 -0.00033 0.00074 0.00086
Cl25 0.00061 0.00000 -0.00018
Cl26 0.00038 -0.00390 -0.00544
Cl27 -0.00043 0.00013 0.00093
Cl28 -0.00119 -0.00116 0.00025
Cl29 0.00001 -0.00055 -0.00007
Cl30 0.00249 0.00050 0.00064
Cl31 -0.00052 -0.00091 0.00086
Cl32 -0.00106 0.00149 -0.00110
Cl33 0.00256 0.00773 0.00281
Zn1 -0.00064 -0.00112 -0.00113
Zn2 0.00011 -0.00152 0.00020
Zn3 -0.00005 0.00213 0.00043
Dy1 0.00221 0.00070 0.00184
Dy2 0.00071 -0.00061 0.00037
Dy3 0.00813 0.00391 0.00514
Bi1 -0.00026 -0.00093 0.00198
Bi2 -0.00024 -0.00033 -0.00004
Bi3 0.00085 0.00155 -0.00077
Bi4 0.01062 0.02062 -0.01408
Bi5 -0.00087 -0.00063 0.00015
Bi6 0.00159 -0.00298 -0.00190

Cl17 moved by -0.01500 0.00001 0.00000; energy -144221.390659
Cl1 -0.00075 -0.00054 -0.00099
Cl2 0.00002 -0.00008 -0.00009
Cl3 -0.00017 -0.00031 -0.00039
Cl4 0.00017 0.00046 -0.00019
Cl5 -0.00024 0.00040 -0.00006
Cl6 -0.00028 0.00047 0.00150
Cl7 0.00027 -0.00049 -0.00046
Cl8 -0.00035 0.00064 0.00054
Cl9 -0.00070 -0.00001 -0.00015
Cl10 0.00056 -0.00055 0.00021
Cl11 0.00086 0.00032 -0.00015
Cl12 -0.00066 0.00017 -0.00113
Cl13 -0.00022 0.00016 -0.00009
Cl14 -0.00341 -0.00229 0.00155
Cl15 0.00156 -0.00167 0.00178
Cl16 -0.00008 0.00092 -0.00028
Cl17 0.04416 0.02521 -0.00533
Cl18 -0.00003 -0.00001 0.00002
Cl19 -0.00010 0.00091 -0.00036
Cl20 0.00026 -0.00029 0.00083
Cl21 0.00092 0.00123 -0.00189
Cl22 -0.01621 0.00420 -0.00470
Cl23 0.00010 -0.00049 -0.00027
Cl24 -0.00029 0.00069 0.00080
Cl25 0.00049 -0.00025 -0.00010
Cl26 -0.00071 0.00384 0.00464
Cl27 0.00017 0.00039 0.00010
Cl28 0.00004 0.00114 -0.00134
Cl29 -0.00009 -0.00009 -0.00015
Cl30 0.00250 0.00041 0.00058
Cl31 -0.00050 -0.00093 0.00088
Cl32 0.00033 -0.00129 0.00104
Cl33 -0.00140 -0.00794 -0.00291
Zn1 -0.00059 -0.00100 -0.00116
Zn2 0.00066 -0.00154 -0.00057
Zn3 -0.00011 0.00213 0.00026
Dy1 -0.00101 -0.00079 0.00258
Dy2 0.00060 -0.00085 0.00015
Dy3 -0.00714 -0.00130 -0.00744
Bi1 -0.00045 -0.00063 0.00203
Bi2 -0.00175 -0.00034 0.00043
Bi3 -0.00274 0.00027 -0.00094
Bi4 -0.01332 -0.01855 0.01128
Bi5 -0.00099 -0.00095 0.00039
Bi6 0.00064 -0.00076 -0.00046

Cl17 moved by 0.00341 0.01461 0.00000; energy -144221.390222
Cl1 0.00175 0.00444 0.00016
Cl2 -0.00006 0.00003 -0.00017
Cl3 -0.00061 -0.00053 0.00073
Cl4 0.00036 0.00198 -0.00016
Cl5 -0.00039 0.00030 -0.00032
Cl6 -0.00254 0.00372 0.00316
Cl7 0.00007 -0.00112 -0.00012
Cl8 -0.00031 0.00063 0.00038
Cl9 -0.00076 0.00019 -0.00049
Cl10 0.00084 0.00085 0.00024
Cl11 -0.00008 0.00157 0.00123
Cl12 -0.00047 0.00021 -0.00174
Cl13 -0.00031 0.00023 -0.00027
Cl14 0.00585 -0.00387 -0.00127
Cl15 -0.00150 0.00657 -0.00836
Cl16 -0.00043 0.00118 -0.00110
Cl17 -0.03465 -0.09586 0.03474
Cl18 -0.00008 0.00055 -0.00002
Cl19 -0.00013 0.00088 -0.00114
Cl20 0.00006 -0.00054 0.00016
Cl21 -0.00071 -0.00355 0.00108
Cl22 -0.00074 -0.00036 -0.00260
Cl23 0.00101 0.01196 0.00000
Cl24 -0.00029 0.00047 0.00068
Cl25 0.00089 0.00049 -0.00072
Cl26 -0.00185 -0.00009 0.00324
Cl27 -0.00024 0.00007 0.00011
Cl28 -0.00102 0.00216 0.00022
Cl29 0.00013 -0.00028 -0.00084
Cl30 0.00257 0.00041 0.00008
Cl31 -0.00057 -0.00073 0.00058
Cl32 -0.00267 0.00371 -0.00297
Cl33 0.00650 0.01099 0.00649
Zn1 -0.00067 -0.00148 -0.00034
Zn2 -0.00018 -0.00181 0.00187
Zn3 -0.00003 0.00193 0.00155
Dy1 0.00217 -0.00093 -0.00040
Dy2 0.00076 -0.00098 0.00098
Dy3 0.00629 0.01307 0.00969
Bi1 -0.00034 -0.00065 0.00253
Bi2 0.00115 0.00010 -0.00436
Bi3 0.00137 -0.00523 -0.00044
Bi4 0.01560 0.06026 -0.04009
Bi5 -0.00103 -0.00074 0.00189
Bi6 0.00527 -0.01018 -0.00387

Cl17 moved by -0.00341 -0.01461 0.00000; energy -144221.390225
Cl1 -0.00127 -0.00315 -0.00115
Cl2 0.00005 -0.00013 -0.00003
Cl3 0.00061 0.00014 -0.00232
Cl4 0.00011 -0.00130 -0.00030
Cl5 -0.00027 0.00014 -0.00027
Cl6 0.00167 -0.00344 -0.00034
Cl7 0.00025 0.00099 -0.00055
Cl8 -0.00040 0.00070 0.00063
Cl9 -0.00062 -0.00016 0.00020
Cl10 0.00043 -0.00208 0.00028
Cl11 0.00131 -0.00090 -0.00147
Cl12 -0.00088 0.00005 -0.00052
Cl13 -0.00015 -0.00006 0.00011
Cl14 -0.00421 0.00336 0.00043
Cl15 0.00216 -0.00749 0.00873
Cl16 0.00015 0.00066 0.00034
Cl17 0.03594 0.09767 -0.03606
Cl18 0.00001 -0.00053 -0.00006
Cl19 -0.00006 0.00087 0.00035
Cl20 0.00044 -0.00014 0.00135
Cl21 0.00067 0.00462 -0.00141
Cl22 0.00073 -0.00185 0.00391
Cl23 -0.00026 -0.01092 -0.00044
Cl24 -0.00033 0.00096 0.00098
Cl25 0.00020 -0.00075 0.00045
Cl26 0.00156 0.00015 -0.00398
Cl27 -0.00002 0.00044 0.00095
Cl28 -0.00013 -0.00220 -0.00132
Cl29 -0.00021 -0.00037 0.00064
Cl30 0.00242 0.00050 0.00115
Cl31 -0.00045 -0.00111 0.00116
Cl32 0.00199 -0.00356 0.00296
Cl33 -0.00560 -0.01146 -0.00677
Zn1 -0.00056 -0.00063 -0.00197
Zn2 0.00096 -0.00125 -0.00227
Zn3 -0.00013 0.00234 -0.00088
Dy1 -0.00100 0.00077 0.00485
Dy2 0.00055 -0.00050 -0.00047
Dy3 -0.00540 -0.01037 -0.01203
Bi1 -0.00038 -0.00092 0.00145
Bi2 -0.00309 -0.00074 0.00470
Bi3 -0.00322 0.00713 -0.00123
Bi4 -0.01962 -0.06113 0.04005
Bi5 -0.00083 -0.00082 -0.00138
Bi6 -0.00308 0.00647 0.00156

Cl17 moved by 0.00146 0.00358 0.01449; energy -144221.390581
Cl1 0.00046 0.00331 -0.00073
Cl2 0.00004 -0.00010 0.00021
Cl3 -0.00082 -0.00019 0.00080
Cl4 0.00023 0.00028 -0.00069
Cl5 -0.00010 0.00063 0.00096
Cl6 -0.00030 -0.00057 -0.00184
Cl7 0.00007 0.00276 0.00016
Cl8 -0.00066 0.00080 0.00128
Cl9 -0.00034 -0.00016 0.00138
Cl10 0.00057 0.00054 0.00012
Cl11 0.00079 0.00008 -0.00273
Cl12 -0.00099 -0.00015 -0.00017
Cl13 0.00005 -0.00031 0.00036
Cl14 -0.00045 -0.00019 -0.00004
Cl15 0.00097 -0.00820 0.00582
Cl16 0.00006 0.00070 0.00026
Cl17 -0.00435 0.00868 -0.05816
Cl18 -0.00008 0.00029 0.00007
Cl19 -0.00007 0.00085 0.00102
Cl20 0.00062 -0.00026 0.00152
Cl21 -0.00210 -0.00183 0.01045
Cl22 0.00666 -0.00610 0.00178
Cl23 -0.00043 -0.00732 -0.00038
Cl24 -0.00045 0.00110 0.00127
Cl25 0.00021 -0.00061 0.00074
Cl26 -0.00496 0.00885 0.00807
Cl27 -0.00034 -0.00016 0.00292
Cl28 0.00043 0.00017 -0.00415
Cl29 0.00090 -0.00219 0.00166
Cl30 0.00244 0.00054 0.00198
Cl31 -0.00042 -0.00115 0.00148
Cl32 0.00048 -0.00163 0.00112
Cl33 0.00490 0.00995 -0.00116
Zn1 -0.00065 -0.00080 -0.00302
Zn2 0.00044 -0.00107 -0.00189
Zn3 -0.00024 0.00249 -0.00172
Dy1 0.00099 -0.00463 0.00439
Dy2 0.00068 -0.00088 -0.00150
Dy3 0.00230 0.00393 0.00336
Bi1 -0.00045 -0.00115 -0.00154
Bi2 0.00265 -0.00536 -0.00007
Bi3 -0.00176 0.00544 0.00221
Bi4 -0.00404 -0.00592 0.02361
Bi5 -0.00112 0.00006 -0.00326
Bi6 -0.00182 -0.00048 0.00408

Cl17 moved by -0.00146 -0.00358 -0.01449; energy -144221.390567
Cl1 -0.00003 -0.00203 -0.00029
Cl2 -0.00004 0.00000 -0.00041
Cl3 0.00081 -0.00019 -0.00240
Cl4 0.00024 0.00040 0.00025
Cl5 -0.00056 -0.00021 -0.00157
Cl6 -0.00051 0.00077 0.00472
Cl7 0.00025 -0.00300 -0.00085
Cl8 -0.00004 0.00053 -0.00029
Cl9 -0.00104 0.00019 -0.00169
Cl10 0.00070 -0.00175 0.00040
Cl11 0.00045 0.00059 0.00255
Cl12 -0.00035 0.00041 -0.00211
Cl13 -0.00052 0.00050 -0.00054
Cl14 0.00217 -0.00040 -0.00079
Cl15 -0.00030 0.00736 -0.00535
Cl16 -0.00035 0.00115 -0.00102
Cl17 0.00508 -0.00917 0.06019
Cl18 0.00001 -0.00028 -0.00014
Cl19 -0.00012 0.00090 -0.00183
Cl20 -0.00013 -0.00043 -0.00003
Cl21 0.00201 0.00279 -0.01032
Cl22 -0.00687 0.00403 -0.00042
Cl23 0.00121 0.00854 -0.00004
Cl24 -0.00017 0.00033 0.00038
Cl25 0.00089 0.00037 -0.00103
Cl26 0.00483 -0.00913 -0.00909
Cl27 0.00009 0.00068 -0.00192
Cl28 -0.00158 -0.00014 0.00308
Cl29 -0.00102 0.00161 -0.00191
Cl30 0.00255 0.00036 -0.00077
Cl31 -0.00059 -0.00069 0.00025
Cl32 -0.00122 0.00185 -0.00121
Cl33 -0.00382 -0.01015 0.00115
Zn1 -0.00058 -0.00132 0.00075
Zn2 0.00032 -0.00199 0.00155
Zn3 0.00007 0.00178 0.00243
Dy1 0.00022 0.00459 -0.00003
Dy2 0.00063 -0.00059 0.00202
Dy3 -0.00190 -0.00155 -0.00677
Bi1 -0.00026 -0.00040 0.00558
Bi2 -0.00459 0.00469 0.00049
Bi3 -0.00010 -0.00362 -0.00398
Bi4 0.00085 0.00754 -0.02640
Bi5 -0.00074 -0.00165 0.00384
Bi6 0.00405 -0.00327 -0.00646

Cl18 moved by 0.01500 -0.00001 0.00000; energy -144221.390581
Cl1 0.00017 0.00077 -0.00059
Cl2 -0.00015 -0.00299 0.00386
Cl3 -0.00001 -0.00018 -0.00079
Cl4 0.00947 0.00189 0.00316
Cl5 0.00247 0.00966 -0.00471
Cl6 0.00000 0.00078 0.00402
Cl7 0.00023 -0.00318 -0.00092
Cl8 -0.00039 0.00221 0.00000
Cl9 -0.00077 -0.00014 -0.00020
Cl10 0.00038 -0.00031 0.00026
Cl11 -0.00142 0.00026 -0.00399
Cl12 -0.00064 0.00012 -0.00121
Cl13 -0.00133 0.00067 0.00093
Cl14 0.00088 -0.00032 -0.00039
Cl15 0.00314 -0.00060 -0.00048
Cl16 0.01175 -0.00277 -0.00300
Cl17 0.00000 -0.00070 0.00037
Cl18 -0.05464 -0.01749 0.00556
Cl19 0.00027 0.00029 -0.00077
Cl20 0.00022 -0.00037 0.00070
Cl21 0.00000 0.00048 -0.00017
Cl22 -0.00017 -0.00261 0.00094
Cl23 0.00038 0.00052 -0.00031
Cl24 -0.00039 0.00072 0.00086
Cl25 0.00055 -0.00013 -0.00015
Cl26 -0.00008 -0.00050 -0.00047
Cl27 -0.00031 0.00006 0.00057
Cl28 -0.00061 -0.00016 -0.00070
Cl29 -0.00013 -0.00025 0.00002
Cl30 0.00250 0.00033 0.00071
Cl31 -0.00053 -0.00096 0.00087
Cl32 -0.00032 -0.00014 -0.00021
Cl33 0.00032 0.00006 0.00001
Zn1 -0.00064 -0.00104 -0.00110
Zn2 0.00031 -0.00151 -0.00007
Zn3 0.00010 0.00226 0.00055
Dy1 0.00908 0.01361 0.01136
Dy2 0.01363 0.00092 -0.01704
Dy3 0.00062 0.00220 -0.00007
Bi1 0.00176 0.00005 0.00217
Bi2 -0.00092 -0.00032 -0.00005
Bi3 0.00408 -0.00030 0.00144
Bi4 -0.00159 0.00127 -0.00144
Bi5 0.00018 -0.00005 0.00032
Bi6 0.00254 -0.00213 0.00015

Cl18 moved by -0.01500 0.00001 0.00000; energy -144221.390583
Cl1 0.00025 0.00045 -0.00045
Cl2 0.00017 0.00291 -0.00409
Cl3 0.00001 -0.00020 -0.00082
Cl4 -0.00893 -0.00111 -0.00344
Cl5 -0.00315 -0.00913 0.00406
Cl6 -0.00081 -0.00058 -0.00115
Cl7 0.00010 0.00303 0.00023
Cl8 -0.00031 -0.00088 0.00101
Cl9 -0.00060 0.00017 -0.00010
Cl10 0.00089 -0.00091 0.00027
Cl11 0.00266 0.00041 0.00366
Cl12 -0.00070 0.00013 -0.00105
Cl13 0.00087 -0.00046 -0.00107
Cl14 0.00081 -0.00022 -0.00043
Cl15 -0.00248 -0.00045 0.00107
Cl16 -0.01192 0.00440 0.00202
Cl17 0.00002 -0.00061 0.00044
Cl18 0.05431 0.01763 -0.00521
Cl19 -0.00047 0.00148 -0.00001
Cl20 0.00028 -0.00031 0.00080
Cl21 -0.00005 0.00056 -0.00013
Cl22 0.00000 0.00048 0.00035
Cl23 0.00039 0.00060 -0.00012
Cl24 -0.00023 0.00069 0.00079
Cl25 0.00054 -0.00012 -0.00012
Cl26 -0.00022 0.00042 -0.00029
Cl27 0.00005 0.00046 0.00047
Cl28 -0.00055 0.00017 -0.00041
Cl29 0.00004 -0.00038 -0.00024
Cl30 0.00249 0.00057 0.00051
Cl31 -0.00048 -0.00088 0.00087
Cl32 -0.00039 0.00032 0.00017
Cl33 0.00084 -0.00017 -0.00006
Zn1 -0.00059 -0.00108 -0.00119
Zn2 0.00047 -0.00156 -0.00030
Zn3 -0.00026 0.00201 0.00013
Dy1 -0.00805 -0.01363 -0.00689
Dy2 -0.01228 -0.00240 0.01700
Dy3 0.00037 0.00046 -0.00197
Bi1 -0.00249 -0.00161 0.00182
Bi2 -0.00103 -0.00037 0.00040
Bi3 -0.00577 0.00195 -0.00291
Bi4 -0.00142 0.00082 -0.00137
Bi5 -0.00203 -0.00149 0.00023
Bi6 -0.00033 -0.00158 -0.00250

Cl18 moved by 0.00341 0.01461 0.00000; energy -144221.390455
Cl1 0.00005 0.00041 -0.00055
Cl2 -0.00087 0.00007 -0.00274
Cl3 0.00007 -0.00012 -0.00097
Cl4 0.00514 -0.00256 0.00237
Cl5 0.00923 0.01412 -0.01053
Cl6 -0.00108 -0.00125 -0.00303
Cl7 -0.00146 0.00557 -0.00014
Cl8 -0.00041 -0.00022 0.00067
Cl9 -0.00084 0.00031 -0.00088
Cl10 0.00073 -0.00040 -0.00008
Cl11 0.00009 -0.00263 -0.00071
Cl12 -0.00070 0.00011 -0.00105
Cl13 -0.00198 0.00431 0.00674
Cl14 0.00070 0.00013 -0.00024
Cl15 0.00000 0.00407 -0.00013
Cl16 -0.00075 0.00180 0.00251
Cl17 0.00002 -0.00013 0.00056
Cl18 -0.02992 -0.06674 -0.01108
Cl19 0.00033 0.00021 -0.00061
Cl20 0.00031 -0.00035 0.00092
Cl21 -0.00010 0.00094 0.00006
Cl22 0.00026 0.00107 0.00041
Cl23 0.00071 0.00008 -0.00023
Cl24 -0.00021 0.00228 0.00098
Cl25 0.00054 -0.00011 -0.00012
Cl26 0.00088 0.00501 -0.00116
Cl27 -0.00074 0.00142 0.00009
Cl28 -0.00025 -0.00066 0.00217
Cl29 -0.00093 0.00094 -0.00028
Cl30 0.00242 0.00115 0.00071
Cl31 -0.00063 -0.00075 0.00098
Cl32 -0.00042 -0.00021 0.00015
Cl33 -0.00051 0.00140 0.00160
Zn1 -0.00060 -0.00154 -0.00113
Zn2 0.00042 -0.00155 -0.00035
Zn3 0.00003 0.00222 0.00001
Dy1 0.00905 0.03084 0.02078
Dy2 0.00611 0.01150 -0.01003
Dy3 0.00149 -0.00495 -0.00176
Bi1 0.00143 -0.00284 0.00521
Bi2 -0.00101 -0.00138 0.00062
Bi3 0.00341 0.00284 0.00503
Bi4 -0.00148 0.00020 -0.00315
Bi5 0.00097 -0.00511 -0.00094
Bi6 0.00051 0.00047 -0.00069

Cl18 moved by -0.00341 -0.01461 0.00000; energy -144221.390465
Cl1 0.00037 0.00080 -0.00048
Cl2 0.00087 -0.00024 0.00256
Cl3 -0.00007 -0.00026 -0.00063
Cl4 -0.00463 0.00324 -0.00283
Cl5 -0.00957 -0.01332 0.00965
Cl6 0.00026 0.00145 0.00590
Cl7 0.00174 -0.00563 -0.00056
Cl8 -0.00030 0.00150 0.00036
Cl9 -0.00053 -0.00029 0.00058
Cl10 0.00054 -0.00083 0.00061
Cl11 0.00115 0.00329 0.00043
Cl12 -0.00065 0.00015 -0.00121
Cl13 0.00154 -0.00417 -0.00706
Cl14 0.00099 -0.00066 -0.00058
Cl15 0.00062 -0.00515 0.00074
Cl16 0.00037 0.00012 -0.00328
Cl17 -0.00001 -0.00118 0.00026
Cl18 0.02909 0.06472 0.00986
Cl19 -0.00053 0.00157 -0.00016
Cl20 0.00019 -0.00033 0.00059
Cl21 0.00005 0.00011 -0.00036
Cl22 -0.00043 -0.00316 0.00086
Cl23 0.00007 0.00105 -0.00019
Cl24 -0.00041 -0.00085 0.00067
Cl25 0.00055 -0.00015 -0.00015
Cl26 -0.00117 -0.00501 0.00039
Cl27 0.00048 -0.00090 0.00093
Cl28 -0.00090 0.00065 -0.00321
Cl29 0.00086 -0.00161 0.00004
Cl30 0.00257 -0.00026 0.00051
Cl31 -0.00038 -0.00109 0.00076
Cl32 -0.00030 0.00039 -0.00018
Cl33 0.00165 -0.00149 -0.00163
Zn1 -0.00062 -0.00057 -0.00118
Zn2 0.00036 -0.00151 -0.00004
Zn3 -0.00020 0.00205 0.00065
Dy1 -0.00730 -0.02908 -0.01474
Dy2 -0.00478 -0.01308 0.01041
Dy3 -0.00049 0.00757 -0.00027
Bi1 -0.00214 0.00135 -0.00119
Bi2 -0.00094 0.00070 -0.00028
Bi3 -0.00533 -0.00106 -0.00671
Bi4 -0.00152 0.00187 0.00031
Bi5 -0.00285 0.00348 0.00150
Bi6 0.00170 -0.00415 -0.00167

Cl18 moved by 0.00146 0.00358 0.01449; energy -144221.390294
Cl1 0.00058 -0.00046 0.00027
Cl2 0.00271 -0.00693 0.00627
Cl3 -0.00054 -0.00043 0.00078
Cl4 0.00482 0.00054 0.00202
Cl5 -0.00191 -0.00473 -0.00491
Cl6 0.00009 0.00025 0.00346
Cl7 -0.00136 0.00201 -0.00350
Cl8 -0.00001 -0.00413 0.00239
Cl9 -0.00050 -0.00076 0.00095
Cl10 0.00149 -0.00157 0.00175
Cl11 0.00397 -0.00106 0.02314
Cl12 -0.00115 -0.00003 0.00025
Cl13 -0.00200 0.00954 0.00805
Cl14 0.00061 0.00011 -0.00004
Cl15 0.00235 -0.00284 -0.00077
Cl16 -0.00396 0.00551 -0.00034
Cl17 -0.00005 -0.00049 0.00053
Cl18 -0.00513 -0.02929 -0.08844
Cl19 -0.00145 0.00373 0.00264
Cl20 0.00075 0.00011 0.00213
Cl21 0.00021 0.00079 0.00067
Cl22 -0.00015 -0.00250 0.00010
Cl23 0.00006 0.00136 0.00059
Cl24 0.00002 0.00079 0.00055
Cl25 0.00006 -0.00054 0.00108
Cl26 0.00154 0.00610 -0.00219
Cl27 -0.00086 0.00128 -0.00225
Cl28 -0.00052 0.00021 0.00136
Cl29 -0.00032 0.00054 -0.00328
Cl30 0.00267 0.00012 0.00136
Cl31 -0.00056 -0.00059 0.00168
Cl32 -0.00059 0.00102 0.00240
Cl33 -0.00027 0.00138 0.00078
Zn1 -0.00026 -0.00050 -0.00331
Zn2 0.00077 -0.00188 -0.00297
Zn3 -0.00049 0.00197 -0.00285
Dy1 0.00742 0.01830 0.03031
Dy2 -0.00542 0.00113 0.01629
Dy3 0.00191 -0.00028 0.00333
Bi1 -0.00057 0.00447 0.00363
Bi2 -0.00101 0.00076 -0.00224
Bi3 -0.00212 0.00690 0.00721
Bi4 -0.00131 -0.00039 -0.00393
Bi5 0.00153 -0.00686 0.00355
Bi6 -0.00104 -0.00269 -0.00850

Cl18 moved by -0.00146 -0.00358 -0.01449; energy -144221.390298
Cl1 -0.00016 0.00168 -0.00130
Cl2 -0.00279 0.00698 -0.00663
Cl3 0.00055 0.00005 -0.00239
Cl4 -0.00427 0.00014 -0.00246
Cl5 0.00119 0.00505 0.00443
Cl6 -0.00090 -0.00007 -0.00068
Cl7 0.00167 -0.00222 0.00280
Cl8 -0.00071 0.00553 -0.00142
Cl9 -0.00088 0.00079 -0.00125
Cl10 -0.00021 0.00033 -0.00122
Cl11 -0.00269 0.00170 -0.02255
Cl12 -0.00019 0.00029 -0.00252
Cl13 0.00158 -0.00964 -0.00851
Cl14 0.00108 -0.00065 -0.00079
Cl15 -0.00166 0.00189 0.00134
Cl16 0.00365 -0.00367 -0.00034
Cl17 0.00006 -0.00081 0.00027
Cl18 0.00348 0.02762 0.08827
Cl19 0.00127 -0.00202 -0.00346
Cl20 -0.00026 -0.00080 -0.00064
Cl21 -0.00026 0.00025 -0.00098
Cl22 -0.00001 0.00043 0.00118
Cl23 0.00072 -0.00022 -0.00101
Cl24 -0.00064 0.00065 0.00111
Cl25 0.00104 0.00028 -0.00136
Cl26 -0.00181 -0.00603 0.00142
Cl27 0.00061 -0.00077 0.00332
Cl28 -0.00064 -0.00022 -0.00246
Cl29 0.00022 -0.00117 0.00308
Cl30 0.00232 0.00079 -0.00013
Cl31 -0.00045 -0.00126 0.00006
Cl32 -0.00012 -0.00083 -0.00244
Cl33 0.00142 -0.00148 -0.00083
Zn1 -0.00097 -0.00162 0.00102
Zn2 0.00000 -0.00118 0.00260
Zn3 0.00033 0.00230 0.00355
Dy1 -0.00571 -0.01659 -0.02474
Dy2 0.00762 -0.00237 -0.01741
Dy3 -0.00089 0.00286 -0.00537
Bi1 -0.00016 -0.00608 0.00031
Bi2 -0.00094 -0.00144 0.00262
Bi3 0.00047 -0.00523 -0.00865
Bi4 -0.00170 0.00246 0.00115
Bi5 -0.00343 0.00529 -0.00310
Bi6 0.00317 -0.00100 0.00613

Cl19 moved by 0.01500 -0.00001 0.00000; energy -144221.390445
Cl1 0.00022 0.00063 -0.00052
Cl2 0.00203 0.00104 0.00056
Cl3 0.00001 -0.00017 -0.00081
Cl4 0.00013 0.00056 -0.00015
Cl5 -0.00064 -0.00118 -0.00062
Cl6 -0.00038 0.00016 0.00160
Cl7 0.00022 -0.00017 -0.00035
Cl8 0.00020 -0.00438 0.00034
Cl9 -0.00084 0.00002 -0.00029
Cl10 0.00067 -0.00056 0.00034
Cl11 0.00050 0.00045 -0.00018
Cl12 0.00032 0.00076 -0.00212
Cl13 0.00994 0.00545 -0.00755
Cl14 0.00086 -0.00025 -0.00042
Cl15 0.00038 -0.00057 0.00041
Cl16 -0.00215 0.00063 0.00467
Cl17 0.00001 -0.00070 0.00044
Cl18 0.00033 0.00037 -0.00157
Cl19 -0.07246 -0.00967 -0.02229
Cl20 0.01277 0.00052 0.00321
Cl21 0.00001 0.00053 -0.00014
Cl22 -0.00004 -0.00114 0.00079
Cl23 0.00040 0.00055 -0.00021
Cl24 -0.00042 -0.00033 0.00061
Cl25 0.00059 -0.00006 -0.00018
Cl26 -0.00014 -0.00015 -0.00043
Cl27 0.00006 0.00044 0.00050
Cl28 -0.00059 0.00000 -0.00053
Cl29 -0.00040 -0.00039 0.00065
Cl30 0.00259 -0.00159 0.00075
Cl31 -0.00028 0.00305 0.00310
Cl32 -0.00036 0.00015 0.00023
Cl33 0.00060 -0.00009 -0.00002
Zn1 0.00037 -0.00085 -0.00039
Zn2 -0.00067 -0.00229 -0.00068
Zn3 0.02758 0.01244 0.03701
Dy1 0.00069 0.00023 0.00266
Dy2 0.01692 -0.00875 -0.01082
Dy3 0.00032 0.00160 -0.00106
Bi1 -0.00115 0.00015 0.00192
Bi2 -0.00101 -0.00043 0.00013
Bi3 -0.00046 0.00068 -0.00174
Bi4 -0.00158 0.00112 -0.00143
Bi5 0.00374 0.00417 -0.00418
Bi6 0.00110 -0.00196 -0.00127

Cl19 moved by -0.01500 0.00001 0.00000; energy -144221.390445
Cl1 0.00020 0.00059 -0.00052
Cl2 -0.00199 -0.00108 -0.00073
Cl3 0.00000 -0.00021 -0.00080
Cl4 0.00034 0.00013 -0.00030
Cl5 -0.00001 0.00162 0.00002
Cl6 -0.00044 0.00004 0.00124
Cl7 0.00010 0.00000 -0.00033
Cl8 -0.00087 0.00571 0.00066
Cl9 -0.00054 0.00001 -0.00002
Cl10 0.00060 -0.00067 0.00018
Cl11 0.00073 0.00021 -0.00003
Cl12 -0.00171 -0.00051 -0.00006
Cl13 -0.01062 -0.00542 0.00762
Cl14 0.00083 -0.00029 -0.00040
Cl15 0.00030 -0.00043 0.00017
Cl16 0.00181 0.00121 -0.00548
Cl17 0.00001 -0.00062 0.00037
Cl18 -0.00041 -0.00035 0.00150
Cl19 0.07298 0.01152 0.02241
Cl20 -0.01223 -0.00119 -0.00193
Cl21 -0.00006 0.00051 -0.00017
Cl22 -0.00013 -0.00096 0.00049
Cl23 0.00038 0.00058 -0.00021
Cl24 -0.00020 0.00177 0.00105
Cl25 0.00050 -0.00019 -0.00010
Cl26 -0.00016 0.00013 -0.00033
Cl27 -0.00034 0.00009 0.00053
Cl28 -0.00057 0.00000 -0.00056
Cl29 0.00032 -0.00024 -0.00090
Cl30 0.00240 0.00246 0.00046
Cl31 -0.00072 -0.00488 -0.00137
Cl32 -0.00036 0.00003 -0.00028
Cl33 0.00055 -0.00001 -0.00002
Zn1 -0.00156 -0.00128 -0.00189
Zn2 0.00146 -0.00076 0.00034
Zn3 -0.02807 -0.00865 -0.03797
Dy1 0.00051 -0.00031 0.00175
Dy2 -0.01593 0.00773 0.01198
Dy3 0.00068 0.00103 -0.00098
Bi1 0.00044 -0.00174 0.00210
Bi2 -0.00093 -0.00025 0.00022
Bi3 -0.00143 0.00118 0.00002
Bi4 -0.00142 0.00096 -0.00139
Bi5 -0.00553 -0.00574 0.00473
Bi6 0.00110 -0.00174 -0.00109

Cl19 moved by 0.00341 0.01461 0.00000; energy -144221.390618
Cl1 0.00020 0.00061 -0.00049
Cl2 0.00126 0.00340 0.00028
Cl3 0.00012 -0.00014 -0.00100
Cl4 0.00018 0.00006 0.00000
Cl5 -0.00027 0.00153 0.00062
Cl6 -0.00038 0.00010 0.00170
Cl7 0.00005 0.00053 0.00008
Cl8 -0.00777 0.01587 0.00274
Cl9 -0.00135 0.00128 -0.00103
Cl10 0.00080 -0.00044 0.00059
Cl11 0.00073 0.00027 0.00037
Cl12 -0.00007 -0.00109 -0.00103
Cl13 0.00536 -0.00082 -0.00451
Cl14 0.00082 -0.00021 -0.00037
Cl15 0.00040 -0.00093 0.00035
Cl16 0.00002 -0.00222 0.00315
Cl17 -0.00003 -0.00065 0.00039
Cl18 -0.00054 -0.00045 0.00271
Cl19 -0.02663 -0.04565 -0.02640
Cl20 0.00187 -0.00151 0.00086
Cl21 -0.00005 0.00050 -0.00015
Cl22 -0.00024 -0.00156 0.00003
Cl23 0.00038 0.00055 -0.00016
Cl24 -0.00124 0.00489 0.00173
Cl25 0.00035 -0.00029 0.00012
Cl26 -0.00017 0.00062 -0.00042
Cl27 -0.00235 0.00244 -0.00072
Cl28 -0.00058 0.00003 -0.00036
Cl29 0.00123 0.00011 -0.00474
Cl30 0.00209 0.00336 -0.00046
Cl31 0.00302 0.00932 0.00578
Cl32 -0.00034 0.00005 0.00013
Cl33 0.00056 0.00014 0.00014
Zn1 0.00140 -0.00353 -0.00115
Zn2 0.00049 -0.00086 -0.00029
Zn3 0.01577 0.01255 0.02482
Dy1 0.00058 -0.00101 0.00084
Dy2 0.00028 0.00595 -0.00072
Dy3 0.00116 0.00034 -0.00007
Bi1 0.00426 -0.00818 0.00084
Bi2 -0.00110 -0.00067 0.00038
Bi3 -0.00079 0.00300 -0.00189
Bi4 -0.00148 0.00101 -0.00161
Bi5 0.00101 0.00352 0.00083
Bi6 0.00096 -0.00183 -0.00190

Cl19 moved by -0.00341 -0.01461 0.00000; energy -144221.390592
Cl1 0.00022 0.00061 -0.00055
Cl2 -0.00119 -0.00345 -0.00044
Cl3 -0.00012 -0.00024 -0.00060
Cl4 0.00030 0.00062 -0.00045
Cl5 -0.00040 -0.00113 -0.00123
Cl6 -0.00044 0.00010 0.00116
Cl7 0.00028 -0.00070 -0.00076
Cl8 0.00686 -0.01418 -0.00170
Cl9 -0.00004 -0.00124 0.00071
Cl10 0.00047 -0.00078 -0.00006
Cl11 0.00051 0.00040 -0.00057
Cl12 -0.00131 0.00136 -0.00112
Cl13 -0.00587 0.00104 0.00436
Cl14 0.00086 -0.00033 -0.00045
Cl15 0.00028 -0.00006 0.00024
Cl16 -0.00031 0.00405 -0.00401
Cl17 0.00005 -0.00067 0.00043
Cl18 0.00046 0.00047 -0.00277
Cl19 0.02709 0.04738 0.02563
Cl20 -0.00132 0.00085 0.00069
Cl21 0.00000 0.00054 -0.00014
Cl22 0.00007 -0.00054 0.00127
Cl23 0.00039 0.00058 -0.00026
Cl24 0.00058 -0.00348 -0.00009
Cl25 0.00075 0.00005 -0.00040
Cl26 -0.00013 -0.00066 -0.00033
Cl27 0.00214 -0.00195 0.00179
Cl28 -0.00058 -0.00003 -0.00072
Cl29 -0.00135 -0.00075 0.00462
Cl30 0.00292 -0.00250 0.00167
Cl31 -0.00414 -0.01135 -0.00417
Cl32 -0.00037 0.00014 -0.00015
Cl33 0.00059 -0.00024 -0.00017
Zn1 -0.00263 0.00140 -0.00112
Zn2 0.00030 -0.00225 -0.00011
Zn3 -0.01619 -0.00808 -0.02475
Dy1 0.00061 0.00094 0.00357
Dy2 0.00096 -0.00731 0.00138
Dy3 -0.00018 0.00230 -0.00202
Bi1 -0.00493 0.00662 0.00317
Bi2 -0.00084 -0.00001 -0.00003
Bi3 -0.00110 -0.00118 0.00017
Bi4 -0.00153 0.00108 -0.00124
Bi5 -0.00293 -0.00552 0.00003
Bi6 0.00124 -0.00188 -0.00047

Cl19 moved by 0.00146 0.00358 0.01449; energy -144221.390085
Cl1 0.00047 0.00034 -0.00009
Cl2 0.00027 0.00405 -0.00073
Cl3 -0.00018 -0.00034 -0.00026
Cl4 0.00000 0.00069 0.00053
Cl5 -0.00016 0.00282 0.00047
Cl6 -0.00041 0.00077 0.00403
Cl7 0.00013 0.00010 0.00039
Cl8 -0.00150 0.00427 -0.00201
Cl9 -0.00155 0.00158 -0.00272
Cl10 0.00102 -0.00050 0.00125
Cl11 0.00051 0.00071 0.00213
Cl12 -0.00366 -0.00003 0.01464
Cl13 -0.00449 -0.00365 0.00059
Cl14 0.00062 -0.00029 0.00030
Cl15 0.00026 -0.00095 0.00107
Cl16 0.00010 -0.00287 0.02104
Cl17 -0.00003 -0.00139 0.00201
Cl18 -0.00051 -0.00023 0.00370
Cl19 -0.02932 -0.03127 -0.11344
Cl20 0.00298 0.00082 0.00585
Cl21 0.00020 0.00042 0.00086
Cl22 -0.00017 -0.00173 0.00175
Cl23 -0.00023 0.00097 0.00069
Cl24 -0.00102 -0.00150 -0.00026
Cl25 0.00050 0.00137 -0.00023
Cl26 -0.00019 0.00001 0.00016
Cl27 0.00082 -0.00066 0.00091
Cl28 -0.00070 0.00008 0.00105
Cl29 -0.00046 -0.00089 0.00207
Cl30 0.00227 0.00237 -0.00249
Cl31 0.00286 0.01175 0.00452
Cl32 -0.00056 0.00078 0.00255
Cl33 0.00055 -0.00001 0.00163
Zn1 0.00262 -0.00511 0.00112
Zn2 0.00357 -0.00493 -0.00312
Zn3 0.03363 0.01610 0.05009
Dy1 0.00081 -0.00125 -0.00122
Dy2 -0.00646 0.00499 0.01403
Dy3 0.00008 0.00223 -0.00367
Bi1 0.00003 -0.00481 0.00624
Bi2 -0.00130 0.00012 -0.00163
Bi3 -0.00032 0.00128 -0.00733
Bi4 -0.00102 0.00180 -0.00632
Bi5 -0.00150 0.00547 0.00566
Bi6 0.00148 -0.00347 -0.00579

Cl19 moved by -0.00146 -0.00358 -0.01449; energy -144221.390073
Cl1 -0.00005 0.00088 -0.00094
Cl2 -0.00026 -0.00407 0.00052
Cl3 0.00018 -0.00004 -0.00135
Cl4 0.00047 0.00000 -0.00098
Cl5 -0.00050 -0.00237 -0.00107
Cl6 -0.00040 -0.00057 -0.00118
Cl7 0.00018 -0.00026 -0.00108
Cl8 0.00083 -0.00302 0.00297
Cl9 0.00017 -0.00155 0.00243
Cl10 0.00025 -0.00072 -0.00072
Cl11 0.00072 -0.00004 -0.00234
Cl12 0.00237 0.00034 -0.01731
Cl13 0.00404 0.00381 -0.00083
Cl14 0.00107 -0.00024 -0.00112
Cl15 0.00043 -0.00007 -0.00049
Cl16 -0.00036 0.00463 -0.02103
Cl17 0.00005 0.00008 -0.00120
Cl18 0.00044 0.00024 -0.00376
Cl19 0.03318 0.03401 0.11563
Cl20 -0.00250 -0.00149 -0.00438
Cl21 -0.00025 0.00062 -0.00116
Cl22 0.00000 -0.00039 -0.00048
Cl23 0.00100 0.00016 -0.00112
Cl24 0.00041 0.00294 0.00192
Cl25 0.00059 -0.00162 -0.00003
Cl26 -0.00010 -0.00003 -0.00092
Cl27 -0.00109 0.00120 0.00010
Cl28 -0.00045 -0.00007 -0.00214
Cl29 0.00037 0.00025 -0.00233
Cl30 0.00273 -0.00143 0.00372
Cl31 -0.00397 -0.01376 -0.00281
Cl32 -0.00016 -0.00060 -0.00258
Cl33 0.00061 -0.00010 -0.00168
Zn1 -0.00384 0.00299 -0.00343
Zn2 -0.00283 0.00187 0.00272
Zn3 -0.03706 -0.01315 -0.05352
Dy1 0.00040 0.00115 0.00565
Dy2 0.00699 -0.00585 -0.01266
Dy3 0.00092 0.00040 0.00165
Bi1 -0.00077 0.00321 -0.00221
Bi2 -0.00064 -0.00081 0.00198
Bi3 -0.00156 0.00059 0.00558
Bi4 -0.00199 0.00028 0.00353
Bi5 -0.00037 -0.00715 -0.00498
Bi6 0.00072 -0.00023 0.00343

Cl20 moved by 0.01500 -0.00001 0.00000; energy -144221.390013
Cl1 0.00027 0.00072 -0.00043
Cl2 0.00006 0.00022 -0.00004
Cl3 0.00001 -0.00022 -0.00097
Cl4 0.00022 0.00035 -0.00005
Cl5 -0.00036 0.00030 0.00004
Cl6 -0.00049 0.00029 0.00199
Cl7 0.00020 -0.00009 0.00000
Cl8 -0.00027 0.00122 0.00089
Cl9 -0.00036 -0.00057 -0.00022
Cl10 0.00057 -0.00058 0.00025
Cl11 0.00062 0.00039 0.00047
Cl12 0.02790 -0.00322 -0.00075
Cl13 0.00004 -0.00026 0.00082
Cl14 0.00079 -0.00037 -0.00031
Cl15 0.00029 -0.00046 0.00046
Cl16 -0.00027 0.00090 0.00028
Cl17 0.00000 -0.00085 0.00084
Cl18 -0.00007 0.00007 0.00047
Cl19 0.01240 -0.00042 0.00163
Cl20 -0.13149 0.02703 -0.02192
Cl21 0.00030 0.00051 0.00015
Cl22 -0.00012 -0.00111 0.00093
Cl23 0.00033 0.00056 -0.00008
Cl24 -0.00027 0.00057 0.00094
Cl25 0.00232 0.00280 0.00090
Cl26 -0.00014 -0.00007 -0.00021
Cl27 0.00004 0.00009 0.00086
Cl28 -0.00053 0.00001 -0.00001
Cl29 -0.00006 -0.00038 0.00049
Cl30 0.00281 0.00055 0.00032
Cl31 0.00611 -0.01078 0.00084
Cl32 -0.00008 0.00109 0.00214
Cl33 0.00059 -0.00006 0.00046
Zn1 -0.00417 -0.00095 0.00081
Zn2 0.00856 0.01393 0.01344
Zn3 0.07643 -0.02949 0.00294
Dy1 0.00059 -0.00008 0.00123
Dy2 0.00100 -0.00140 -0.00129
Dy3 0.00040 0.00146 -0.00197
Bi1 -0.00030 -0.00118 0.00183
Bi2 -0.00113 -0.00010 0.00016
Bi3 -0.00087 0.00079 -0.00209
Bi4 -0.00182 0.00134 -0.00249
Bi5 -0.00121 0.00028 -0.00118
Bi6 0.00114 -0.00284 -0.00256

Cl20 moved by -0.01500 0.00001 0.00000; energy -144221.390035
Cl1 0.00015 0.00051 -0.00060
Cl2 -0.00007 -0.00033 -0.00016
Cl3 -0.00001 -0.00016 -0.00064
Cl4 0.00025 0.00033 -0.00040
Cl5 -0.00030 0.00012 -0.00063
Cl6 -0.00033 -0.00010 0.00086
Cl7 0.00011 -0.00008 -0.00068
Cl8 -0.00043 0.00013 0.00012
Cl9 -0.00102 0.00061 -0.00008
Cl10 0.00070 -0.00064 0.00027
Cl11 0.00062 0.00028 -0.00068
Cl12 -0.02935 0.00348 -0.00183
Cl13 -0.00052 0.00043 -0.00100
Cl14 0.00090 -0.00017 -0.00051
Cl15 0.00039 -0.00054 0.00012
Cl16 -0.00002 0.00094 -0.00103
Cl17 0.00002 -0.00046 -0.00003
Cl18 -0.00001 -0.00006 -0.00054
Cl19 -0.01259 0.00213 -0.00215
Cl20 0.12624 -0.02415 0.02421
Cl21 -0.00035 0.00053 -0.00045
Cl22 -0.00005 -0.00099 0.00035
Cl23 0.00045 0.00057 -0.00035
Cl24 -0.00036 0.00086 0.00071
Cl25 -0.00121 -0.00306 -0.00118
Cl26 -0.00015 0.00004 -0.00055
Cl27 -0.00030 0.00043 0.00018
Cl28 -0.00062 -0.00001 -0.00107
Cl29 -0.00003 -0.00025 -0.00071
Cl30 0.00218 0.00035 0.00089
Cl31 -0.00711 0.00884 0.00091
Cl32 -0.00065 -0.00089 -0.00207
Cl33 0.00057 -0.00005 -0.00050
Zn1 0.00295 -0.00118 -0.00309
Zn2 -0.00794 -0.01758 -0.01469
Zn3 -0.07060 0.03094 -0.00221
Dy1 0.00060 0.00000 0.00319
Dy2 0.00031 -0.00008 0.00178
Dy3 0.00060 0.00117 -0.00008
Bi1 -0.00041 -0.00039 0.00217
Bi2 -0.00081 -0.00059 0.00020
Bi3 -0.00101 0.00106 0.00037
Bi4 -0.00120 0.00075 -0.00032
Bi5 -0.00065 -0.00183 0.00171
Bi6 0.00105 -0.00088 0.00019

Cl20 moved by 0.00341 0.01461 0.00000; energy -144221.390609
Cl1 0.00005 0.00104 -0.00046
Cl2 0.00007 0.00129 0.00051
Cl3 0.00008 -0.00010 -0.00116
Cl4 0.00022 0.00034 -0.00007
Cl5 -0.00040 0.00050 0.00010
Cl6 -0.00048 0.00032 0.00196
Cl7 0.00019 -0.00002 -0.00004
Cl8 -0.00034 0.00203 0.00123
Cl9 -0.00093 0.00123 -0.00120
Cl10 0.00083 -0.00011 0.00066
Cl11 0.00064 0.00038 0.00048
Cl12 0.00642 -0.00234 -0.00133
Cl13 -0.00014 -0.00084 -0.00037
Cl14 0.00093 -0.00033 -0.00040
Cl15 0.00030 -0.00047 0.00042
Cl16 -0.00012 0.00062 0.00015
Cl17 -0.00004 -0.00089 0.00064
Cl18 -0.00007 0.00002 0.00054
Cl19 0.00356 -0.00079 0.00143
Cl20 -0.00352 -0.05104 -0.04056
Cl21 -0.00039 0.00066 -0.00061
Cl22 -0.00012 -0.00109 0.00084
Cl23 0.00037 0.00038 -0.00003
Cl24 -0.00061 0.00083 0.00062
Cl25 0.00295 0.00422 0.00209
Cl26 -0.00014 -0.00005 -0.00023
Cl27 0.00007 0.00011 0.00070
Cl28 -0.00043 -0.00009 0.00009
Cl29 -0.00001 -0.00036 0.00021
Cl30 0.00238 0.00097 -0.00070
Cl31 -0.00679 0.00773 -0.00010
Cl32 0.00003 0.00029 0.00579
Cl33 0.00058 -0.00008 0.00031
Zn1 0.00039 -0.00328 0.00076
Zn2 0.01747 0.02882 0.03045
Zn3 -0.02024 0.01357 0.00424
Dy1 0.00056 -0.00008 0.00121
Dy2 0.00009 -0.00141 -0.00313
Dy3 0.00044 0.00136 -0.00165
Bi1 0.00029 -0.00343 0.00254
Bi2 -0.00072 -0.00151 0.00053
Bi3 -0.00090 0.00085 -0.00196
Bi4 -0.00201 0.00240 -0.00183
Bi5 -0.00149 0.00118 0.00029
Bi6 0.00098 -0.00284 -0.00299

Cl20 moved by -0.00341 -0.01461 0.00000; energy -144221.390614
Cl1 0.00037 0.00019 -0.00058
Cl2 -0.00008 -0.00137 -0.00069
Cl3 -0.00008 -0.00028 -0.00046
Cl4 0.00025 0.00035 -0.00038
Cl5 -0.00026 -0.00008 -0.00069
Cl6 -0.00034 -0.00012 0.00088
Cl7 0.00013 -0.00015 -0.00064
Cl8 -0.00036 -0.00066 -0.00019
Cl9 -0.00044 -0.00119 0.00090
Cl10 0.00044 -0.00111 -0.00014
Cl11 0.00060 0.00028 -0.00069
Cl12 -0.00778 0.00261 -0.00092
Cl13 -0.00033 0.00102 0.00019
Cl14 0.00076 -0.00022 -0.00042
Cl15 0.00038 -0.00053 0.00015
Cl16 -0.00016 0.00122 -0.00091
Cl17 0.00006 -0.00042 0.00018
Cl18 0.00000 -0.00001 -0.00061
Cl19 -0.00378 0.00253 -0.00226
Cl20 0.00527 0.05072 0.04398
Cl21 0.00034 0.00038 0.00029
Cl22 -0.00005 -0.00101 0.00044
Cl23 0.00041 0.00075 -0.00040
Cl24 -0.00002 0.00061 0.00103
Cl25 -0.00190 -0.00459 -0.00242
Cl26 -0.00016 0.00002 -0.00052
Cl27 -0.00033 0.00041 0.00033
Cl28 -0.00073 0.00010 -0.00117
Cl29 -0.00008 -0.00027 -0.00044
Cl30 0.00261 -0.00007 0.00192
Cl31 0.00587 -0.00969 0.00185
Cl32 -0.00076 -0.00007 -0.00580
Cl33 0.00058 -0.00002 -0.00035
Zn1 -0.00161 0.00115 -0.00305
Zn2 -0.01769 -0.03253 -0.03271
Zn3 0.01981 -0.00887 -0.00355
Dy1 0.00064 0.00000 0.00320
Dy2 0.00120 -0.00003 0.00360
Dy3 0.00056 0.00126 -0.00040
Bi1 -0.00100 0.00183 0.00145
Bi2 -0.00122 0.00082 -0.00016
Bi3 -0.00098 0.00100 0.00025
Bi4 -0.00100 -0.00030 -0.00099
Bi5 -0.00037 -0.00278 0.00025
Bi6 0.00121 -0.00089 0.00063

Cl20 moved by 0.00146 0.00358 0.01449; energy -144221.390330
Cl1 0.00040 0.00139 -0.00062
Cl2 -0.00007 0.00133 0.00087
Cl3 0.00023 -0.00010 -0.00155
Cl4 0.00021 0.00036 0.00023
Cl5 -0.00035 0.00061 0.00068
Cl6 -0.00071 0.00072 0.00294
Cl7 0.00027 -0.00006 0.00057
Cl8 -0.00026 0.00216 0.00127
Cl9 -0.00071 0.00051 -0.00103
Cl10 0.00063 -0.00016 0.00035
Cl11 0.00067 0.00049 0.00158
Cl12 0.00718 -0.00064 0.00164
Cl13 0.00154 -0.00233 0.00459
Cl14 0.00094 -0.00060 -0.00039
Cl15 0.00020 -0.00036 0.00071
Cl16 -0.00004 0.00076 0.00075
Cl17 -0.00008 -0.00130 0.00142
Cl18 -0.00010 0.00019 0.00148
Cl19 0.00383 -0.00009 0.00513
Cl20 -0.02699 -0.04717 -0.07678
Cl21 0.00017 0.00011 0.00005
Cl22 -0.00017 -0.00116 0.00132
Cl23 0.00029 0.00063 0.00025
Cl24 -0.00053 0.00071 0.00077
Cl25 0.00290 0.00278 0.00035
Cl26 -0.00012 -0.00017 0.00007
Cl27 0.00026 -0.00018 0.00143
Cl28 -0.00026 0.00004 0.00118
Cl29 0.00010 -0.00054 0.00126
Cl30 0.00242 0.00050 -0.00034
Cl31 -0.00070 -0.00074 -0.00114
Cl32 -0.00098 0.00506 0.01755
Cl33 0.00061 -0.00010 0.00116
Zn1 -0.00173 -0.00217 0.00179
Zn2 0.02520 0.03574 0.04489
Zn3 -0.00858 0.00836 0.00643
Dy1 0.00050 -0.00013 -0.00059
Dy2 0.00002 -0.00291 -0.00457
Dy3 0.00025 0.00164 -0.00339
Bi1 0.00023 -0.00263 0.00179
Bi2 -0.00117 -0.00049 0.00075
Bi3 -0.00083 0.00051 -0.00395
Bi4 -0.00277 0.00342 -0.00424
Bi5 -0.00236 0.00221 -0.00167
Bi6 0.00049 -0.00622 -0.00498

Cl20 moved by -0.00146 -0.00358 -0.01449; energy -144221.390289
Cl1 0.00001 -0.00018 -0.00040
Cl2 0.00005 -0.00138 -0.00102
Cl3 -0.00023 -0.00028 -0.00005
Cl4 0.00027 0.00032 -0.00068
Cl5 -0.00032 -0.00018 -0.00127
Cl6 -0.00010 -0.00052 -0.00009
Cl7 0.00005 -0.00011 -0.00126
Cl8 -0.00043 -0.00079 -0.00025
Cl9 -0.00067 -0.00046 0.00072
Cl10 0.00064 -0.00106 0.00019
Cl11 0.00056 0.00018 -0.00180
Cl12 -0.00867 0.00092 -0.00392
Cl13 -0.00196 0.00242 -0.00462
Cl14 0.00074 0.00006 -0.00043
Cl15 0.00048 -0.00064 -0.00013
Cl16 -0.00023 0.00108 -0.00151
Cl17 0.00010 -0.00002 -0.00060
Cl18 0.00002 -0.00018 -0.00154
Cl19 -0.00398 0.00182 -0.00591
Cl20 0.03057 0.04915 0.08153
Cl21 -0.00022 0.00093 -0.00035
Cl22 0.00001 -0.00095 -0.00003
Cl23 0.00048 0.00050 -0.00067
Cl24 -0.00009 0.00072 0.00089
Cl25 -0.00182 -0.00303 -0.00066
Cl26 -0.00017 0.00014 -0.00082
Cl27 -0.00051 0.00069 -0.00039
Cl28 -0.00090 -0.00003 -0.00227
Cl29 -0.00018 -0.00010 -0.00147
Cl30 0.00257 0.00041 0.00154
Cl31 -0.00039 -0.00101 0.00287
Cl32 0.00034 -0.00499 -0.01802
Cl33 0.00055 -0.00001 -0.00120
Zn1 0.00052 0.00001 -0.00405
Zn2 -0.02690 -0.04164 -0.04832
Zn3 0.00791 -0.00388 -0.00561
Dy1 0.00070 0.00005 0.00501
Dy2 0.00124 0.00142 0.00502
Dy3 0.00075 0.00098 0.00133
Bi1 -0.00093 0.00102 0.00223
Bi2 -0.00078 -0.00019 -0.00041
Bi3 -0.00106 0.00134 0.00223
Bi4 -0.00022 -0.00135 0.00140
Bi5 0.00048 -0.00376 0.00222
Bi6 0.00172 0.00255 0.00261

Cl21 moved by 0.01500 -0.00001 0.00000; energy -144221.390579
Cl1 0.00970 -0.00626 0.00206
Cl2 0.00003 -0.00006 -0.00005
Cl3 0.00748 -0.00098 -0.00426
Cl4 0.00027 0.00017 -0.00001
Cl5 -0.00029 0.00015 -0.00015
Cl6 -0.00007 -0.00048 0.00244
Cl7 0.00023 -0.00017 -0.00047
Cl8 -0.00034 0.00071 0.00055
Cl9 -0.00047 0.00001 -0.00013
Cl10 -0.00122 -0.00395 -0.00173
Cl11 0.00053 0.00012 0.00012
Cl12 0.00014 0.00108 -0.00194
Cl13 -0.00018 0.00005 0.00002
Cl14 0.00856 0.00272 0.00380
Cl15 0.00024 -0.00015 0.00029
Cl16 -0.00014 0.00093 -0.00018
Cl17 -0.00094 -0.00114 -0.00148
Cl18 -0.00001 -0.00008 0.00022
Cl19 -0.00006 0.00084 -0.00016
Cl20 0.00057 -0.00079 0.00103
Cl21 -0.05456 0.00949 -0.02814
Cl22 -0.00039 -0.00075 0.00099
Cl23 0.00055 -0.00135 -0.00031
Cl24 -0.00033 0.00079 0.00087
Cl25 0.00038 -0.00068 -0.00023
Cl26 -0.00008 -0.00015 -0.00033
Cl27 -0.00010 0.00029 0.00060
Cl28 -0.00090 0.00013 0.00019
Cl29 -0.00011 -0.00020 0.00013
Cl30 0.00251 0.00051 0.00065
Cl31 -0.00040 -0.00114 0.00079
Cl32 -0.00014 -0.00433 -0.00123
Cl33 0.00057 -0.00032 -0.00112
Zn1 -0.00074 -0.00120 -0.00090
Zn2 0.00118 0.00025 -0.00081
Zn3 -0.00064 0.00268 0.00011
Dy1 0.00022 0.00056 0.00181
Dy2 0.00065 -0.00077 -0.00020
Dy3 0.00081 0.00096 -0.00050
Bi1 -0.00048 -0.00081 0.00167
Bi2 0.01919 -0.01356 0.01491
Bi3 -0.00095 0.00059 -0.00224
Bi4 0.00889 0.01306 0.01395
Bi5 -0.00092 -0.00074 -0.00009
Bi6 0.00181 0.00398 -0.00057

Cl21 moved by -0.01500 0.00001 0.00000; energy -144221.390574
Cl1 -0.00937 0.00759 -0.00314
Cl2 -0.00004 -0.00005 -0.00014
Cl3 -0.00752 0.00073 0.00276
Cl4 0.00020 0.00053 -0.00044
Cl5 -0.00037 0.00027 -0.00045
Cl6 -0.00075 0.00068 0.00038
Cl7 0.00009 0.00000 -0.00020
Cl8 -0.00037 0.00062 0.00046
Cl9 -0.00091 0.00002 -0.00016
Cl10 0.00251 0.00279 0.00228
Cl11 0.00071 0.00055 -0.00035
Cl12 -0.00150 -0.00084 -0.00032
Cl13 -0.00028 0.00013 -0.00019
Cl14 -0.00694 -0.00336 -0.00481
Cl15 0.00044 -0.00086 0.00028
Cl16 -0.00015 0.00091 -0.00059
Cl17 0.00096 -0.00017 0.00234
Cl18 -0.00006 0.00009 -0.00030
Cl19 -0.00013 0.00091 -0.00064
Cl20 -0.00008 0.00010 0.00047
Cl21 0.05571 -0.00963 0.02851
Cl22 0.00023 -0.00136 0.00029
Cl23 0.00023 0.00254 -0.00013
Cl24 -0.00029 0.00064 0.00079
Cl25 0.00072 0.00044 -0.00005
Cl26 -0.00022 0.00012 -0.00042
Cl27 -0.00016 0.00023 0.00043
Cl28 -0.00029 -0.00008 -0.00127
Cl29 0.00003 -0.00043 -0.00035
Cl30 0.00248 0.00040 0.00058
Cl31 -0.00062 -0.00070 0.00095
Cl32 -0.00059 0.00448 0.00120
Cl33 0.00061 0.00022 0.00116
Zn1 -0.00048 -0.00092 -0.00140
Zn2 -0.00038 -0.00333 0.00044
Zn3 0.00047 0.00158 0.00058
Dy1 0.00100 -0.00066 0.00260
Dy2 0.00066 -0.00070 0.00071
Dy3 0.00019 0.00169 -0.00157
Bi1 -0.00024 -0.00075 0.00231
Bi2 -0.02227 0.01399 -0.01514
Bi3 -0.00094 0.00126 0.00056
Bi4 -0.01177 -0.01107 -0.01691
Bi5 -0.00094 -0.00083 0.00062
Bi6 0.00040 -0.00777 -0.00174

Cl21 moved by 0.00341 0.01461 0.00000; energy -144221.390728
Cl1 -0.00697 0.01442 -0.00509
Cl2 -0.00002 -0.00019 0.00013
Cl3 -0.00098 -0.00032 0.00272
Cl4 0.00012 0.00137 -0.00010
Cl5 -0.00027 0.00016 0.00048
Cl6 -0.00075 0.00096 -0.00012
Cl7 -0.00017 -0.00020 0.00186
Cl8 -0.00056 0.00058 0.00105
Cl9 -0.00030 0.00020 0.00111
Cl10 0.00036 0.00206 -0.00057
Cl11 0.00058 0.00140 -0.00110
Cl12 0.00128 0.00209 -0.00337
Cl13 -0.00018 0.00008 -0.00001
Cl14 0.00593 -0.00585 0.00004
Cl15 0.00035 -0.00106 0.00035
Cl16 -0.00007 0.00102 -0.00021
Cl17 -0.00089 -0.00465 -0.00128
Cl18 -0.00007 0.00041 0.00020
Cl19 -0.00008 0.00085 -0.00044
Cl20 0.00031 -0.00030 0.00037
Cl21 -0.00302 -0.03553 -0.01673
Cl22 0.00029 -0.00167 0.00017
Cl23 0.00062 0.00740 -0.00151
Cl24 -0.00038 0.00095 0.00110
Cl25 0.00073 0.00076 -0.00016
Cl26 -0.00028 -0.00029 -0.00019
Cl27 -0.00012 0.00019 0.00108
Cl28 -0.00410 0.00616 0.00042
Cl29 0.00003 -0.00057 0.00018
Cl30 0.00249 0.00061 0.00114
Cl31 -0.00053 -0.00030 0.00088
Cl32 -0.00150 0.00599 0.00095
Cl33 0.00273 0.00064 0.01027
Zn1 -0.00062 -0.00200 -0.00194
Zn2 0.00023 -0.00319 0.00132
Zn3 -0.00057 0.00174 0.00124
Dy1 0.00222 -0.00258 -0.00015
Dy2 0.00064 -0.00048 -0.00049
Dy3 0.00095 0.00504 -0.00274
Bi1 -0.00045 -0.00077 -0.00083
Bi2 0.00309 0.00505 -0.00044
Bi3 -0.00088 0.00061 0.00092
Bi4 0.00100 0.01662 0.00786
Bi5 -0.00097 -0.00100 -0.00057
Bi6 0.00079 -0.01643 0.00217

Cl21 moved by -0.00341 -0.01461 0.00000; energy -144221.390708
Cl1 0.00745 -0.01313 0.00402
Cl2 0.00002 0.00009 -0.00033
Cl3 0.00101 -0.00009 -0.00429
Cl4 0.00035 -0.00069 -0.00035
Cl5 -0.00039 0.00026 -0.00109
Cl6 -0.00006 -0.00078 0.00296
Cl7 0.00049 0.00004 -0.00257
Cl8 -0.00015 0.00075 -0.00005
Cl9 -0.00107 -0.00017 -0.00141
Cl10 0.00087 -0.00332 0.00105
Cl11 0.00066 -0.00074 0.00088
Cl12 -0.00269 -0.00189 0.00117
Cl13 -0.00028 0.00010 -0.00017
Cl14 -0.00429 0.00532 -0.00087
Cl15 0.00033 0.00005 0.00023
Cl16 -0.00021 0.00082 -0.00055
Cl17 0.00093 0.00341 0.00216
Cl18 0.00000 -0.00040 -0.00027
Cl19 -0.00011 0.00090 -0.00036
Cl20 0.00018 -0.00038 0.00114
Cl21 0.00346 0.03745 0.01765
Cl22 -0.00046 -0.00043 0.00111
Cl23 0.00015 -0.00626 0.00109
Cl24 -0.00025 0.00048 0.00056
Cl25 0.00037 -0.00101 -0.00011
Cl26 -0.00002 0.00026 -0.00057
Cl27 -0.00014 0.00033 -0.00005
Cl28 0.00298 -0.00618 -0.00152
Cl29 -0.00012 -0.00007 -0.00041
Cl30 0.00250 0.00029 0.00008
Cl31 -0.00049 -0.00155 0.00086
Cl32 0.00085 -0.00599 -0.00100
Cl33 -0.00161 -0.00076 -0.01045
Zn1 -0.00060 -0.00012 -0.00036
Zn2 0.00055 0.00011 -0.00170
Zn3 0.00041 0.00252 -0.00056
Dy1 -0.00104 0.00251 0.00459
Dy2 0.00067 -0.00099 0.00101
Dy3 0.00003 -0.00245 0.00069
Bi1 -0.00026 -0.00080 0.00484
Bi2 -0.00526 -0.00548 0.00072
Bi3 -0.00101 0.00125 -0.00262
Bi4 -0.00427 -0.01544 -0.01176
Bi5 -0.00089 -0.00058 0.00111
Bi6 0.00142 0.01275 -0.00451

Cl21 moved by 0.00146 0.00358 0.01449; energy -144221.390473
Cl1 0.00023 0.00346 -0.00115
Cl2 0.00004 -0.00022 0.00027
Cl3 -0.00269 0.00362 -0.00262
Cl4 0.00015 0.00099 0.00009
Cl5 -0.00018 0.00014 0.00102
Cl6 -0.00044 0.00051 0.00074
Cl7 -0.00005 0.00006 0.00199
Cl8 -0.00064 0.00069 0.00127
Cl9 -0.00011 0.00007 0.00156
Cl10 -0.00125 0.00012 -0.00208
Cl11 0.00039 0.00098 -0.00091
Cl12 -0.00126 -0.00081 -0.00037
Cl13 -0.00007 -0.00006 0.00028
Cl14 0.00574 -0.00284 -0.00034
Cl15 0.00041 -0.00121 0.00062
Cl16 -0.00002 0.00099 0.00037
Cl17 0.00140 -0.00082 0.00973
Cl18 -0.00006 0.00031 0.00080
Cl19 -0.00008 0.00086 0.00061
Cl20 0.00057 -0.00087 0.00097
Cl21 -0.03007 -0.01783 -0.06348
Cl22 0.00027 -0.00170 0.00077
Cl23 0.00122 0.00730 -0.00185
Cl24 -0.00043 0.00113 0.00129
Cl25 0.00070 -0.00001 -0.00035
Cl26 -0.00039 0.00018 0.00021
Cl27 -0.00005 0.00016 0.00170
Cl28 -0.00383 0.00450 0.00064
Cl29 0.00003 -0.00065 0.00101
Cl30 0.00247 0.00067 0.00149
Cl31 -0.00044 -0.00116 0.00115
Cl32 -0.00057 -0.00013 -0.00208
Cl33 0.00240 0.00053 0.00866
Zn1 -0.00093 -0.00197 -0.00192
Zn2 -0.00029 0.00007 0.00081
Zn3 -0.00040 0.00260 -0.00094
Dy1 0.00188 -0.00234 -0.00069
Dy2 0.00076 -0.00063 -0.00183
Dy3 0.00001 0.00394 -0.00492
Bi1 -0.00058 -0.00088 -0.00209
Bi2 0.02006 -0.01328 0.01997
Bi3 -0.00104 0.00109 -0.00106
Bi4 0.00502 0.02102 0.02951
Bi5 -0.00099 -0.00070 -0.00212
Bi6 0.00311 -0.00789 0.00325

Cl21 moved by -0.00146 -0.00358 -0.01449; energy -144221.390461
Cl1 0.00030 -0.00241 0.00017
Cl2 -0.00004 0.00012 -0.00047
Cl3 0.00268 -0.00398 0.00096
Cl4 0.00032 -0.00032 -0.00054
Cl5 -0.00048 0.00028 -0.00162
Cl6 -0.00037 -0.00032 0.00213
Cl7 0.00038 -0.00023 -0.00269
Cl8 -0.00007 0.00063 -0.00027
Cl9 -0.00126 -0.00004 -0.00185
Cl10 0.00250 -0.00137 0.00258
Cl11 0.00085 -0.00033 0.00071
Cl12 -0.00008 0.00107 -0.00190
Cl13 -0.00039 0.00023 -0.00045
Cl14 -0.00416 0.00233 -0.00048
Cl15 0.00027 0.00022 -0.00004
Cl16 -0.00026 0.00085 -0.00113
Cl17 -0.00140 -0.00049 -0.00928
Cl18 -0.00001 -0.00030 -0.00087
Cl19 -0.00012 0.00089 -0.00141
Cl20 -0.00007 0.00017 0.00054
Cl21 0.03086 0.02063 0.06525
Cl22 -0.00045 -0.00040 0.00052
Cl23 -0.00047 -0.00629 0.00145
Cl24 -0.00019 0.00030 0.00037
Cl25 0.00040 -0.00024 0.00007
Cl26 0.00010 -0.00021 -0.00096
Cl27 -0.00020 0.00036 -0.00066
Cl28 0.00272 -0.00456 -0.00173
Cl29 -0.00012 0.00002 -0.00123
Cl30 0.00252 0.00024 -0.00027
Cl31 -0.00057 -0.00069 0.00058
Cl32 -0.00014 0.00031 0.00202
Cl33 -0.00128 -0.00065 -0.00885
Zn1 -0.00029 -0.00015 -0.00036
Zn2 0.00107 -0.00312 -0.00117
Zn3 0.00023 0.00168 0.00163
Dy1 -0.00070 0.00229 0.00512
Dy2 0.00055 -0.00083 0.00234
Dy3 0.00099 -0.00134 0.00289
Bi1 -0.00014 -0.00069 0.00609
Bi2 -0.02222 0.01286 -0.01934
Bi3 -0.00084 0.00076 -0.00068
Bi4 -0.00861 -0.02077 -0.03417
Bi5 -0.00087 -0.00088 0.00265
Bi6 -0.00091 0.00435 -0.00563

Cl22 moved by 0.01500 -0.00001 0.00000; energy -144221.390509
Cl1 0.00014 -0.00051 -0.00168
Cl2 0.00002 -0.00008 -0.00019
Cl3 0.00011 -0.00013 -0.00113
Cl4 0.00049 -0.00022 -0.00009
Cl5 -0.00031 0.00012 -0.00045
Cl6 0.00034 0.00403 0.00300
Cl7 -0.00010 -0.00196 -0.00108
Cl8 -0.00027 0.00061 0.00038
Cl9 -0.00075 0.00008 -0.00042
Cl10 0.00061 -0.00089 0.00021
Cl11 0.00008 -0.00043 0.00064
Cl12 -0.00065 0.00015 -0.00122
Cl13 -0.00029 0.00019 -0.00017
Cl14 0.00011 0.00062 -0.00116
Cl15 0.00863 0.00441 -0.00315
Cl16 -0.00014 0.00087 -0.00023
Cl17 0.01614 -0.00526 0.00705
Cl18 -0.00012 0.00037 -0.00019
Cl19 -0.00005 0.00070 -0.00045
Cl20 0.00021 -0.00037 0.00067
Cl21 -0.00034 0.00098 0.00014
Cl22 -0.06423 -0.00780 0.02542
Cl23 0.00041 0.00021 -0.00014
Cl24 -0.00031 0.00085 0.00082
Cl25 0.00059 -0.00013 -0.00028
Cl26 0.00507 0.00094 0.00152
Cl27 -0.00026 0.00079 -0.00119
Cl28 -0.00072 -0.00047 -0.00015
Cl29 -0.00258 0.00008 0.00031
Cl30 0.00229 0.00067 0.00047
Cl31 -0.00051 -0.00090 0.00081
Cl32 -0.00028 -0.00003 -0.00008
Cl33 0.00061 -0.00143 0.00102
Zn1 -0.00061 -0.00115 -0.00088
Zn2 0.00041 -0.00148 -0.00008
Zn3 -0.00010 0.00212 0.00051
Dy1 0.00030 0.00111 0.00130
Dy2 0.00047 -0.00051 0.00057
Dy3 0.02316 -0.01056 -0.01993
Bi1 -0.00036 -0.00073 0.00289
Bi2 0.00029 -0.00052 0.00208
Bi3 0.01046 0.01532 -0.01137
Bi4 0.00045 0.00174 -0.00308
Bi5 -0.00011 -0.00113 0.00019
Bi6 0.00171 -0.00025 -0.00121

Cl22 moved by -0.01500 0.00001 0.00000; energy -144221.390517
Cl1 0.00028 0.00175 0.00066
Cl2 -0.00002 -0.00002 -0.00001
Cl3 -0.00010 -0.00025 -0.00048
Cl4 -0.00004 0.00078 -0.00035
Cl5 -0.00036 0.00030 -0.00015
Cl6 -0.00117 -0.00381 -0.00015
Cl7 0.00041 0.00175 0.00037
Cl8 -0.00043 0.00072 0.00062
Cl9 -0.00063 -0.00005 0.00012
Cl10 0.00066 -0.00033 0.00031
Cl11 0.00115 0.00113 -0.00085
Cl12 -0.00070 0.00011 -0.00105
Cl13 -0.00017 -0.00001 0.00000
Cl14 0.00159 -0.00114 0.00033
Cl15 -0.00788 -0.00526 0.00358
Cl16 -0.00014 0.00097 -0.00051
Cl17 -0.01584 0.00371 -0.00594
Cl18 0.00006 -0.00037 0.00012
Cl19 -0.00014 0.00105 -0.00035
Cl20 0.00028 -0.00031 0.00083
Cl21 0.00029 0.00006 -0.00044
Cl22 0.06298 0.00660 -0.02333
Cl23 0.00037 0.00091 -0.00029
Cl24 -0.00031 0.00059 0.00084
Cl25 0.00051 -0.00013 0.00000
Cl26 -0.00539 -0.00104 -0.00231
Cl27 0.00000 -0.00026 0.00221
Cl28 -0.00043 0.00046 -0.00094
Cl29 0.00246 -0.00072 -0.00038
Cl30 0.00269 0.00024 0.00075
Cl31 -0.00050 -0.00094 0.00093
Cl32 -0.00043 0.00021 0.00004
Cl33 0.00054 0.00133 -0.00106
Zn1 -0.00061 -0.00096 -0.00141
Zn2 0.00036 -0.00158 -0.00030
Zn3 -0.00006 0.00215 0.00017
Dy1 0.00087 -0.00115 0.00313
Dy2 0.00084 -0.00095 -0.00006
Dy3 -0.02118 0.01230 0.01684
Bi1 -0.00035 -0.00083 0.00112
Bi2 -0.00225 -0.00017 -0.00170
Bi3 -0.01248 -0.01328 0.00957
Bi4 -0.00344 0.00036 0.00027
Bi5 -0.00172 -0.00046 0.00034
Bi6 0.00046 -0.00344 -0.00112

Cl22 moved by 0.00341 0.01461 0.00000; energy -144221.390458
Cl1 0.00006 0.00021 0.00040
Cl2 -0.00011 0.00062 -0.00036
Cl3 0.00005 -0.00033 -0.00094
Cl4 0.00293 0.01854 -0.00092
Cl5 -0.00065 0.00114 -0.00058
Cl6 0.00355 0.00927 0.00746
Cl7 0.00044 0.00287 0.00073
Cl8 -0.00037 0.00100 0.00028
Cl9 -0.00072 0.00014 -0.00035
Cl10 0.00060 -0.00158 0.00062
Cl11 0.00010 0.00148 0.00105
Cl12 -0.00062 0.00023 -0.00138
Cl13 0.00003 -0.00077 -0.00014
Cl14 -0.00012 0.00143 -0.00398
Cl15 0.00508 -0.00510 -0.00205
Cl16 0.00005 0.00023 -0.00358
Cl17 -0.00143 0.00029 -0.00323
Cl18 -0.00157 0.00257 -0.00202
Cl19 -0.00018 0.00034 -0.00095
Cl20 0.00018 -0.00037 0.00064
Cl21 0.00020 -0.00006 -0.00060
Cl22 -0.02208 -0.06714 0.02169
Cl23 -0.00007 0.00226 -0.00010
Cl24 -0.00053 0.00043 0.00082
Cl25 0.00057 -0.00005 -0.00015
Cl26 0.00161 0.00813 0.00114
Cl27 -0.00007 -0.00044 0.00260
Cl28 -0.00136 0.00152 0.00001
Cl29 -0.00063 -0.00353 0.00189
Cl30 0.00239 0.00083 0.00090
Cl31 -0.00050 -0.00094 0.00084
Cl32 -0.00047 0.00095 -0.00005
Cl33 -0.00244 0.00640 0.00003
Zn1 -0.00073 -0.00115 -0.00116
Zn2 0.00042 -0.00162 0.00001
Zn3 -0.00002 0.00218 0.00078
Dy1 0.00529 -0.01021 0.00065
Dy2 0.00093 -0.00145 0.00305
Dy3 0.00350 0.00746 -0.00328
Bi1 -0.00007 -0.00215 0.00198
Bi2 -0.00095 0.00345 0.00125
Bi3 0.00473 0.02872 -0.01941
Bi4 0.00028 -0.00349 0.00193
Bi5 -0.00038 0.00209 -0.00087
Bi6 0.00306 -0.00443 -0.00466

Cl22 moved by -0.00341 -0.01461 0.00000; energy -144221.390503
Cl1 0.00035 0.00099 -0.00143
Cl2 0.00011 -0.00072 0.00016
Cl3 -0.00005 -0.00005 -0.00068
Cl4 -0.00240 -0.01758 0.00046
Cl5 -0.00002 -0.00071 -0.00003
Cl6 -0.00418 -0.00879 -0.00444
Cl7 -0.00012 -0.00300 -0.00141
Cl8 -0.00033 0.00034 0.00072
Cl9 -0.00066 -0.00011 0.00004
Cl10 0.00068 0.00034 -0.00009
Cl11 0.00114 -0.00081 -0.00125
Cl12 -0.00072 0.00003 -0.00089
Cl13 -0.00049 0.00093 -0.00004
Cl14 0.00181 -0.00198 0.00323
Cl15 -0.00431 0.00403 0.00261
Cl16 -0.00033 0.00160 0.00278
Cl17 0.00132 -0.00150 0.00398
Cl18 0.00147 -0.00253 0.00192
Cl19 -0.00002 0.00140 0.00015
Cl20 0.00031 -0.00031 0.00086
Cl21 -0.00025 0.00111 0.00030
Cl22 0.02093 0.06243 -0.01908
Cl23 0.00085 -0.00112 -0.00033
Cl24 -0.00010 0.00100 0.00084
Cl25 0.00053 -0.00020 -0.00013
Cl26 -0.00207 -0.00827 -0.00198
Cl27 -0.00020 0.00096 -0.00157
Cl28 0.00020 -0.00151 -0.00107
Cl29 0.00051 0.00286 -0.00193
Cl30 0.00259 0.00008 0.00033
Cl31 -0.00052 -0.00090 0.00090
Cl32 -0.00024 -0.00076 0.00000
Cl33 0.00369 -0.00664 -0.00007
Zn1 -0.00050 -0.00096 -0.00113
Zn2 0.00035 -0.00144 -0.00038
Zn3 -0.00014 0.00209 -0.00010
Dy1 -0.00406 0.01009 0.00377
Dy2 0.00038 -0.00001 -0.00250
Dy3 -0.00235 -0.00497 0.00113
Bi1 -0.00064 0.00056 0.00204
Bi2 -0.00098 -0.00411 -0.00082
Bi3 -0.00593 -0.02445 0.01624
Bi4 -0.00330 0.00548 -0.00474
Bi5 -0.00143 -0.00363 0.00136
Bi6 -0.00084 0.00075 0.00227

Cl22 moved by 0.00146 0.00358 0.01449; energy -144221.390528
Cl1 0.00002 0.00223 0.00128
Cl2 -0.00001 0.00011 -0.00009
Cl3 -0.00051 -0.00037 0.00054
Cl4 -0.00023 -0.00069 -0.00056
Cl5 -0.00029 0.00036 -0.00045
Cl6 0.00313 0.00865 0.00240
Cl7 0.00010 0.00130 -0.00043
Cl8 -0.00053 0.00083 0.00080
Cl9 -0.00054 0.00005 0.00072
Cl10 0.00071 0.00002 0.00066
Cl11 0.00115 0.00115 -0.00172
Cl12 -0.00091 -0.00002 -0.00045
Cl13 0.00003 -0.00092 0.00030
Cl14 0.00122 -0.00286 0.00245
Cl15 0.00006 -0.00319 0.00021
Cl16 -0.00013 0.00026 -0.00086
Cl17 0.00536 -0.00504 0.00144
Cl18 -0.00013 0.00035 -0.00101
Cl19 0.00003 0.00010 0.00072
Cl20 0.00051 -0.00022 0.00133
Cl21 0.00036 -0.00015 -0.00003
Cl22 0.01504 -0.00233 -0.06493
Cl23 0.00016 0.00078 -0.00023
Cl24 -0.00071 0.00160 0.00145
Cl25 0.00028 -0.00036 0.00065
Cl26 -0.00129 0.00517 -0.00053
Cl27 -0.00028 0.00029 0.00120
Cl28 -0.00051 0.00032 -0.00168
Cl29 -0.00423 -0.00346 0.02657
Cl30 0.00186 0.00141 0.00216
Cl31 -0.00046 -0.00100 0.00141
Cl32 -0.00041 0.00022 0.00079
Cl33 0.00047 0.00089 -0.00229
Zn1 -0.00069 -0.00100 -0.00286
Zn2 0.00046 -0.00155 -0.00137
Zn3 -0.00022 0.00233 -0.00113
Dy1 0.00024 -0.00242 0.00491
Dy2 0.00056 -0.00009 0.00056
Dy3 -0.01337 0.01086 0.02203
Bi1 0.00001 -0.00210 0.00076
Bi2 -0.00178 -0.00025 -0.00422
Bi3 -0.00749 -0.01129 0.01639
Bi4 -0.00147 0.00386 -0.00078
Bi5 0.00238 0.00099 -0.00446
Bi6 0.00205 -0.00482 -0.00166

Cl22 moved by -0.00146 -0.00358 -0.01449; energy -144221.390512
Cl1 0.00038 -0.00094 -0.00225
Cl2 0.00000 -0.00022 -0.00010
Cl3 0.00050 -0.00001 -0.00213
Cl4 0.00068 0.00123 0.00010
Cl5 -0.00037 0.00006 -0.00013
Cl6 -0.00385 -0.00831 0.00042
Cl7 0.00022 -0.00147 -0.00025
Cl8 -0.00018 0.00049 0.00022
Cl9 -0.00084 -0.00002 -0.00101
Cl10 0.00056 -0.00122 -0.00014
Cl11 0.00009 -0.00048 0.00146
Cl12 -0.00044 0.00028 -0.00181
Cl13 -0.00049 0.00111 -0.00048
Cl14 0.00048 0.00224 -0.00321
Cl15 0.00058 0.00219 0.00039
Cl16 -0.00015 0.00159 0.00014
Cl17 -0.00531 0.00369 -0.00069
Cl18 0.00006 -0.00036 0.00096
Cl19 -0.00022 0.00167 -0.00152
Cl20 -0.00001 -0.00046 0.00017
Cl21 -0.00040 0.00118 -0.00028
Cl22 -0.01621 0.00063 0.06728
Cl23 0.00062 0.00035 -0.00020
Cl24 0.00009 -0.00018 0.00020
Cl25 0.00082 0.00011 -0.00093
Cl26 0.00100 -0.00529 -0.00024
Cl27 0.00002 0.00022 -0.00014
Cl28 -0.00064 -0.00032 0.00057
Cl29 0.00426 0.00290 -0.02775
Cl30 0.00315 -0.00053 -0.00095
Cl31 -0.00056 -0.00084 0.00033
Cl32 -0.00031 -0.00004 -0.00084
Cl33 0.00068 -0.00099 0.00222
Zn1 -0.00053 -0.00111 0.00056
Zn2 0.00031 -0.00151 0.00100
Zn3 0.00006 0.00194 0.00181
Dy1 0.00092 0.00237 -0.00047
Dy2 0.00074 -0.00138 -0.00009
Dy3 0.01525 -0.00878 -0.02452
Bi1 -0.00074 0.00056 0.00321
Bi2 -0.00017 -0.00044 0.00454
Bi3 0.00566 0.01336 -0.01784
Bi4 -0.00155 -0.00176 -0.00200
Bi5 -0.00431 -0.00260 0.00500
Bi6 0.00014 0.00109 -0.00064

Cl23 moved by 0.01500 -0.00001 0.00000; energy -144221.390288
Cl1 -0.00184 -0.00044 0.00004
Cl2 -0.00003 0.00001 -0.00014
Cl3 -0.00017 -0.00027 -0.00056
Cl4 0.00011 0.00084 -0.00060
Cl5 -0.00037 0.00027 -0.00040
Cl6 0.00651 -0.00622 -0.00680
Cl7 0.00011 -0.00008 -0.00001
Cl8 -0.00031 0.00064 0.00042
Cl9 -0.00068 0.00010 -0.00021
Cl10 0.00649 -0.00314 0.00465
Cl11 0.00074 -0.00017 -0.00255
Cl12 -0.00002 -0.00006 -0.00293
Cl13 -0.00025 0.00011 -0.00019
Cl14 -0.00030 -0.00435 -0.00060
Cl15 0.00032 -0.00132 -0.00053
Cl16 -0.00017 0.00094 -0.00074
Cl17 0.00030 -0.00014 -0.00056
Cl18 -0.00004 0.00034 -0.00046
Cl19 -0.00009 0.00087 -0.00104
Cl20 0.00019 -0.00035 0.00067
Cl21 0.00014 0.00069 0.00063
Cl22 -0.00006 -0.00154 0.00051
Cl23 -0.09470 0.00676 0.00983
Cl24 -0.00030 0.00063 0.00078
Cl25 0.00060 0.00003 0.00023
Cl26 -0.00034 -0.00006 -0.00049
Cl27 -0.00018 0.00018 0.00031
Cl28 0.00344 0.00309 -0.00174
Cl29 0.00002 -0.00053 -0.00046
Cl30 0.00253 0.00047 0.00041
Cl31 -0.00049 -0.00062 0.00076
Cl32 0.00833 0.00343 0.00424
Cl33 -0.00033 -0.00139 0.00149
Zn1 -0.00080 -0.00143 -0.00093
Zn2 0.00247 -0.00157 0.00049
Zn3 -0.00073 0.00162 0.00137
Dy1 0.00144 -0.00123 0.00183
Dy2 0.00055 -0.00075 0.00088
Dy3 0.00098 0.00326 -0.00113
Bi1 -0.00037 -0.00077 0.00216
Bi2 0.00048 0.00370 0.00003
Bi3 0.00109 0.00110 0.00289
Bi4 0.01377 0.01977 -0.00472
Bi5 -0.00097 -0.00082 0.00096
Bi6 0.05291 -0.02161 -0.00781

Cl23 moved by -0.01500 0.00001 0.00000; energy -144221.390295
Cl1 0.00221 0.00163 -0.00106
Cl2 0.00002 -0.00011 -0.00005
Cl3 0.00016 -0.00012 -0.00104
Cl4 0.00035 -0.00015 0.00015
Cl5 -0.00030 0.00016 -0.00021
Cl6 -0.00725 0.00627 0.00945
Cl7 0.00021 -0.00008 -0.00067
Cl8 -0.00040 0.00069 0.00058
Cl9 -0.00070 -0.00007 -0.00009
Cl10 -0.00522 0.00176 -0.00402
Cl11 0.00045 0.00085 0.00231
Cl12 -0.00130 0.00031 0.00063
Cl13 -0.00021 0.00006 0.00002
Cl14 0.00198 0.00384 -0.00022
Cl15 0.00037 0.00029 0.00110
Cl16 -0.00012 0.00090 -0.00002
Cl17 -0.00029 -0.00129 0.00147
Cl18 -0.00003 -0.00032 0.00038
Cl19 -0.00010 0.00088 0.00023
Cl20 0.00031 -0.00033 0.00084
Cl21 -0.00017 0.00029 -0.00098
Cl22 -0.00010 -0.00059 0.00077
Cl23 0.09177 -0.00430 -0.00979
Cl24 -0.00032 0.00080 0.00088
Cl25 0.00049 -0.00028 -0.00052
Cl26 0.00004 0.00004 -0.00027
Cl27 -0.00007 0.00033 0.00072
Cl28 -0.00462 -0.00298 0.00054
Cl29 -0.00011 -0.00011 0.00023
Cl30 0.00246 0.00043 0.00081
Cl31 -0.00053 -0.00122 0.00098
Cl32 -0.00891 -0.00311 -0.00407
Cl33 0.00146 0.00124 -0.00149
Zn1 -0.00043 -0.00069 -0.00136
Zn2 -0.00166 -0.00147 -0.00084
Zn3 0.00056 0.00264 -0.00069
Dy1 -0.00022 0.00113 0.00260
Dy2 0.00076 -0.00072 -0.00035
Dy3 0.00001 -0.00062 -0.00096
Bi1 -0.00034 -0.00080 0.00184
Bi2 -0.00244 -0.00427 0.00033
Bi3 -0.00293 0.00076 -0.00451
Bi4 -0.01669 -0.01703 0.00179
Bi5 -0.00089 -0.00076 -0.00042
Bi6 -0.04725 0.01608 0.00497

Cl23 moved by 0.00341 0.01461 0.00000; energy -144221.390649
Cl1 -0.00453 0.00566 -0.00126
Cl2 0.00004 -0.00010 -0.00009
Cl3 0.00002 0.00060 -0.00106
Cl4 0.00043 -0.00016 -0.00012
Cl5 -0.00033 0.00003 -0.00037
Cl6 -0.00180 0.00551 0.00816
Cl7 0.00030 -0.00053 -0.00113
Cl8 -0.00036 0.00064 0.00051
Cl9 -0.00066 0.00016 -0.00034
Cl10 0.00214 0.00721 -0.00300
Cl11 -0.00235 0.00145 0.00470
Cl12 -0.00100 0.00019 0.00102
Cl13 -0.00027 0.00014 -0.00005
Cl14 -0.00013 0.00302 0.00037
Cl15 -0.00083 0.00197 -0.00021
Cl16 -0.00025 0.00099 -0.00015
Cl17 0.00117 0.01082 -0.01084
Cl18 -0.00008 -0.00039 0.00079
Cl19 -0.00011 0.00086 -0.00013
Cl20 0.00023 -0.00053 0.00084
Cl21 -0.00188 0.00789 0.00534
Cl22 -0.00043 0.00062 0.00042
Cl23 -0.01583 -0.04392 0.00106
Cl24 -0.00032 0.00078 0.00079
Cl25 0.00046 -0.00018 -0.00208
Cl26 0.00009 -0.00082 -0.00061
Cl27 -0.00011 0.00040 0.00019
Cl28 0.00198 -0.00504 -0.00064
Cl29 -0.00019 0.00026 -0.00016
Cl30 0.00253 0.00053 0.00016
Cl31 -0.00042 -0.00128 0.00075
Cl32 0.00479 -0.00099 0.00229
Cl33 0.00138 0.00155 -0.00382
Zn1 -0.00106 -0.00151 -0.00016
Zn2 0.00071 0.00035 -0.00076
Zn3 0.00013 0.00286 -0.00022
Dy1 0.00006 0.00328 0.00227
Dy2 0.00082 -0.00059 -0.00020
Dy3 0.00170 0.00051 0.00326
Bi1 -0.00040 -0.00090 0.00243
Bi2 0.00307 -0.01121 0.00032
Bi3 -0.00007 -0.00245 -0.00537
Bi4 0.00748 0.00859 -0.00029
Bi5 -0.00090 -0.00095 0.00050
Bi6 0.00479 0.00470 -0.00308

Cl23 moved by -0.00341 -0.01461 0.00000; energy -144221.390638
Cl1 0.00507 -0.00456 0.00022
Cl2 -0.00004 -0.00001 -0.00011
Cl3 -0.00003 -0.00098 -0.00053
Cl4 0.00005 0.00084 -0.00033
Cl5 -0.00034 0.00039 -0.00024
Cl6 0.00085 -0.00526 -0.00523
Cl7 0.00002 0.00035 0.00043
Cl8 -0.00035 0.00069 0.00049
Cl9 -0.00071 -0.00013 0.00004
Cl10 -0.00101 -0.00842 0.00354
Cl11 0.00359 -0.00076 -0.00491
Cl12 -0.00035 0.00006 -0.00326
Cl13 -0.00019 0.00004 -0.00012
Cl14 0.00181 -0.00348 -0.00119
Cl15 0.00149 -0.00293 0.00078
Cl16 -0.00004 0.00085 -0.00061
Cl17 -0.00112 -0.01184 0.01137
Cl18 0.00000 0.00040 -0.00086
Cl19 -0.00008 0.00089 -0.00067
Cl20 0.00026 -0.00016 0.00065
Cl21 0.00182 -0.00674 -0.00551
Cl22 0.00026 -0.00270 0.00085
Cl23 0.01583 0.04369 -0.00121
Cl24 -0.00030 0.00065 0.00087
Cl25 0.00065 -0.00006 0.00179
Cl26 -0.00038 0.00077 -0.00015
Cl27 -0.00015 0.00012 0.00084
Cl28 -0.00310 0.00497 -0.00046
Cl29 0.00010 -0.00088 -0.00007
Cl30 0.00246 0.00038 0.00106
Cl31 -0.00059 -0.00056 0.00099
Cl32 -0.00545 0.00113 -0.00229
Cl33 -0.00022 -0.00164 0.00369
Zn1 -0.00017 -0.00061 -0.00211
Zn2 0.00008 -0.00339 0.00042
Zn3 -0.00030 0.00141 0.00091
Dy1 0.00113 -0.00332 0.00215
Dy2 0.00049 -0.00088 0.00072
Dy3 -0.00068 0.00213 -0.00523
Bi1 -0.00032 -0.00067 0.00158
Bi2 -0.00501 0.01038 0.00001
Bi3 -0.00182 0.00424 0.00360
Bi4 -0.00978 -0.00526 -0.00264
Bi5 -0.00096 -0.00063 0.00005
Bi6 -0.00248 -0.00854 0.00070

Cl23 moved by 0.00146 0.00358 0.01449; energy -144221.390793
Cl1 -0.00049 0.00157 -0.00087
Cl2 0.00002 -0.00016 0.00005
Cl3 0.00014 -0.00001 -0.00117
Cl4 0.00017 0.00019 -0.00021
Cl5 -0.00030 0.00013 0.00014
Cl6 0.00032 0.00157 0.00274
Cl7 0.00022 -0.00016 0.00005
Cl8 -0.00043 0.00071 0.00073
Cl9 -0.00066 -0.00021 0.00025
Cl10 -0.00129 0.00106 -0.00161
Cl11 -0.00511 0.00448 0.00594
Cl12 -0.00166 0.00154 0.00322
Cl13 -0.00018 0.00010 0.00013
Cl14 0.00091 0.00077 -0.00039
Cl15 -0.00056 0.00049 0.00017
Cl16 -0.00015 0.00099 0.00013
Cl17 0.00036 0.00234 -0.00257
Cl18 -0.00014 -0.00008 0.00095
Cl19 -0.00010 0.00092 0.00054
Cl20 0.00037 -0.00024 0.00118
Cl21 -0.00056 0.00104 -0.00013
Cl22 -0.00009 -0.00056 0.00054
Cl23 0.00214 -0.01104 -0.02470
Cl24 -0.00032 0.00080 0.00097
Cl25 0.00062 -0.00189 0.00285
Cl26 -0.00023 -0.00029 -0.00039
Cl27 -0.00009 0.00023 0.00094
Cl28 -0.00113 -0.00151 -0.00072
Cl29 -0.00008 -0.00021 0.00042
Cl30 0.00242 0.00037 0.00127
Cl31 -0.00051 -0.00122 0.00108
Cl32 0.00730 0.00183 0.00194
Cl33 -0.00046 -0.00406 0.00267
Zn1 -0.00003 -0.00045 -0.00198
Zn2 -0.00048 -0.00166 -0.00239
Zn3 0.00025 0.00281 -0.00114
Dy1 0.00105 0.00115 0.00107
Dy2 0.00087 -0.00089 -0.00097
Dy3 0.00102 0.00197 -0.00061
Bi1 -0.00035 -0.00056 0.00103
Bi2 -0.00073 -0.00300 0.00056
Bi3 0.00112 -0.00114 -0.00236
Bi4 -0.00041 0.00142 0.00450
Bi5 -0.00085 -0.00076 -0.00095
Bi6 -0.00193 0.00163 0.00710

Cl23 moved by -0.00146 -0.00358 -0.01449; energy -144221.390794
Cl1 0.00092 -0.00034 -0.00017
Cl2 -0.00002 0.00006 -0.00025
Cl3 -0.00014 -0.00037 -0.00044
Cl4 0.00030 0.00049 -0.00024
Cl5 -0.00037 0.00029 -0.00074
Cl6 -0.00120 -0.00136 0.00015
Cl7 0.00010 -0.00001 -0.00073
Cl8 -0.00028 0.00062 0.00027
Cl9 -0.00072 0.00024 -0.00055
Cl10 0.00254 -0.00226 0.00209
Cl11 0.00651 -0.00397 -0.00639
Cl12 0.00027 -0.00120 -0.00532
Cl13 -0.00028 0.00007 -0.00030
Cl14 0.00079 -0.00129 -0.00043
Cl15 0.00126 -0.00150 0.00041
Cl16 -0.00013 0.00084 -0.00089
Cl17 -0.00034 -0.00367 0.00342
Cl18 0.00007 0.00009 -0.00103
Cl19 -0.00009 0.00083 -0.00132
Cl20 0.00012 -0.00045 0.00033
Cl21 0.00051 -0.00003 -0.00021
Cl22 -0.00007 -0.00154 0.00075
Cl23 -0.00126 0.01217 0.02423
Cl24 -0.00031 0.00063 0.00069
Cl25 0.00050 0.00158 -0.00305
Cl26 -0.00007 0.00026 -0.00036
Cl27 -0.00017 0.00029 0.00010
Cl28 -0.00002 0.00150 -0.00036
Cl29 -0.00001 -0.00042 -0.00064
Cl30 0.00257 0.00054 -0.00004
Cl31 -0.00051 -0.00063 0.00066
Cl32 -0.00785 -0.00160 -0.00196
Cl33 0.00163 0.00404 -0.00280
Zn1 -0.00119 -0.00165 -0.00032
Zn2 0.00125 -0.00140 0.00201
Zn3 -0.00041 0.00147 0.00180
Dy1 0.00014 -0.00124 0.00335
Dy2 0.00044 -0.00058 0.00148
Dy3 -0.00003 0.00065 -0.00145
Bi1 -0.00036 -0.00100 0.00297
Bi2 -0.00124 0.00231 -0.00020
Bi3 -0.00307 0.00301 0.00062
Bi4 -0.00269 0.00057 -0.00728
Bi5 -0.00101 -0.00082 0.00148
Bi6 0.00392 -0.00524 -0.00934

Cl24 moved by 0.01500 -0.00001 0.00000; energy -144221.390425
Cl1 0.00018 0.00067 -0.00056
Cl2 -0.00156 0.00009 0.00021
Cl3 0.00013 -0.00014 -0.00109
Cl4 0.00011 0.00000 0.00024
Cl5 0.00261 -0.00024 0.00207
Cl6 -0.00045 0.00004 0.00126
Cl7 0.00034 -0.00048 0.00112
Cl8 0.00733 -0.00815 -0.00371
Cl9 -0.00031 -0.00067 -0.00309
Cl10 0.00067 -0.00050 0.00029
Cl11 0.00066 0.00027 -0.00007
Cl12 -0.00072 -0.00010 -0.00118
Cl13 -0.00220 -0.00180 -0.00053
Cl14 0.00085 -0.00027 -0.00045
Cl15 0.00019 -0.00066 0.00038
Cl16 0.00013 0.00332 0.00130
Cl17 -0.00001 -0.00063 0.00026
Cl18 -0.00012 0.00012 0.00029
Cl19 -0.00020 -0.00006 -0.00089
Cl20 0.00029 -0.00066 0.00059
Cl21 -0.00005 0.00046 -0.00026
Cl22 -0.00008 -0.00127 0.00027
Cl23 0.00040 0.00055 -0.00022
Cl24 -0.07540 -0.01392 -0.00107
Cl25 0.00043 -0.00020 0.00001
Cl26 -0.00019 0.00027 -0.00031
Cl27 0.00430 0.00199 0.00237
Cl28 -0.00059 0.00003 -0.00055
Cl29 -0.00155 -0.00230 -0.00179
Cl30 0.00871 0.00240 -0.00007
Cl31 -0.00076 -0.00202 0.00162
Cl32 -0.00035 0.00004 -0.00006
Cl33 0.00059 0.00007 -0.00003
Zn1 0.00035 -0.00212 -0.00173
Zn2 0.00036 -0.00119 -0.00004
Zn3 0.00032 0.00379 0.00093
Dy1 0.00105 -0.00054 0.00172
Dy2 0.00293 0.00186 -0.00167
Dy3 0.00127 0.00089 -0.00028
Bi1 0.03039 -0.00864 0.00185
Bi2 -0.00106 -0.00053 0.00057
Bi3 -0.00041 0.00262 -0.00085
Bi4 -0.00150 0.00106 -0.00119
Bi5 0.02190 0.02836 0.00551
Bi6 0.00104 -0.00183 -0.00120

Cl24 moved by -0.01500 0.00001 0.00000; energy -144221.390446
Cl1 0.00024 0.00055 -0.00048
Cl2 0.00151 -0.00022 -0.00039
Cl3 -0.00013 -0.00023 -0.00053
Cl4 0.00037 0.00067 -0.00069
Cl5 -0.00328 0.00057 -0.00258
Cl6 -0.00037 0.00016 0.00157
Cl7 -0.00004 0.00032 -0.00180
Cl8 -0.00793 0.00923 0.00463
Cl9 -0.00110 0.00071 0.00277
Cl10 0.00060 -0.00073 0.00023
Cl11 0.00058 0.00039 -0.00015
Cl12 -0.00063 0.00036 -0.00108
Cl13 0.00172 0.00200 0.00036
Cl14 0.00084 -0.00026 -0.00038
Cl15 0.00049 -0.00034 0.00019
Cl16 -0.00039 -0.00164 -0.00212
Cl17 0.00003 -0.00068 0.00055
Cl18 0.00004 -0.00012 -0.00035
Cl19 0.00002 0.00176 0.00012
Cl20 0.00021 -0.00003 0.00091
Cl21 0.00000 0.00058 -0.00005
Cl22 -0.00009 -0.00083 0.00100
Cl23 0.00038 0.00058 -0.00021
Cl24 0.07247 0.01571 0.00283
Cl25 0.00067 -0.00005 -0.00029
Cl26 -0.00011 -0.00029 -0.00045
Cl27 -0.00455 -0.00135 -0.00123
Cl28 -0.00057 -0.00003 -0.00054
Cl29 0.00145 0.00160 0.00150
Cl30 -0.00376 -0.00135 0.00116
Cl31 -0.00027 0.00015 0.00015
Cl32 -0.00037 0.00014 0.00001
Cl33 0.00057 -0.00018 -0.00002
Zn1 -0.00153 0.00002 -0.00056
Zn2 0.00042 -0.00188 -0.00033
Zn3 -0.00048 0.00049 -0.00025
Dy1 0.00016 0.00046 0.00267
Dy2 -0.00165 -0.00320 0.00211
Dy3 -0.00025 0.00173 -0.00176
Bi1 -0.02888 0.00602 0.00197
Bi2 -0.00089 -0.00016 -0.00020
Bi3 -0.00147 -0.00075 -0.00082
Bi4 -0.00150 0.00102 -0.00161
Bi5 -0.02366 -0.02902 -0.00474
Bi6 0.00115 -0.00187 -0.00113

Cl24 moved by 0.00341 0.01461 0.00000; energy -144221.390457
Cl1 0.00033 0.00034 -0.00029
Cl2 -0.00353 0.00373 -0.00079
Cl3 -0.00039 -0.00032 0.00026
Cl4 -0.00053 0.00202 0.00039
Cl5 0.00024 0.00587 -0.00481
Cl6 -0.00031 0.00035 0.00254
Cl7 -0.00172 -0.00015 -0.00410
Cl8 -0.00245 0.01060 0.00220
Cl9 -0.00377 -0.00086 0.00462
Cl10 0.00076 -0.00089 0.00061
Cl11 0.00037 0.00092 0.00036
Cl12 -0.00052 0.00013 -0.00153
Cl13 -0.00155 0.00230 -0.00066
Cl14 0.00079 -0.00012 -0.00026
Cl15 0.00019 -0.00083 0.00076
Cl16 -0.00121 0.01900 0.00689
Cl17 0.00003 -0.00090 0.00082
Cl18 -0.00004 0.00160 -0.00028
Cl19 -0.00115 0.00512 -0.00377
Cl20 0.00011 -0.00028 0.00069
Cl21 0.00004 0.00073 0.00018
Cl22 0.00004 -0.00142 0.00153
Cl23 0.00031 0.00064 -0.00014
Cl24 -0.03243 -0.06669 -0.01184
Cl25 0.00037 -0.00069 0.00002
Cl26 -0.00011 -0.00091 -0.00028
Cl27 0.00394 -0.00454 0.00288
Cl28 -0.00075 0.00009 -0.00031
Cl29 0.00031 0.00168 0.00548
Cl30 0.00572 -0.00318 -0.00171
Cl31 -0.00016 -0.00050 -0.00181
Cl32 -0.00038 0.00014 0.00025
Cl33 0.00054 -0.00034 -0.00040
Zn1 -0.00021 0.00271 -0.00135
Zn2 0.00034 -0.00117 -0.00030
Zn3 0.00075 0.00231 0.00161
Dy1 0.00142 -0.00190 0.00459
Dy2 0.00530 -0.01297 0.00602
Dy3 0.00002 0.00493 -0.00213
Bi1 0.00980 -0.00330 0.00179
Bi2 -0.00080 0.00005 -0.00151
Bi3 -0.00013 -0.00046 -0.00512
Bi4 -0.00130 0.00097 -0.00195
Bi5 0.02051 0.03812 0.00315
Bi6 0.00123 -0.00194 -0.00230

Cl24 moved by -0.00341 -0.01461 0.00000; energy -144221.390455
Cl1 0.00009 0.00088 -0.00074
Cl2 0.00363 -0.00394 0.00059
Cl3 0.00039 -0.00006 -0.00186
Cl4 0.00100 -0.00132 -0.00084
Cl5 -0.00099 -0.00545 0.00422
Cl6 -0.00051 -0.00015 0.00031
Cl7 0.00203 0.00000 0.00340
Cl8 0.00161 -0.00920 -0.00118
Cl9 0.00238 0.00094 -0.00492
Cl10 0.00051 -0.00034 -0.00008
Cl11 0.00087 -0.00025 -0.00056
Cl12 -0.00083 0.00013 -0.00074
Cl13 0.00108 -0.00210 0.00049
Cl14 0.00090 -0.00041 -0.00056
Cl15 0.00049 -0.00018 -0.00018
Cl16 0.00092 -0.01681 -0.00749
Cl17 -0.00001 -0.00042 0.00000
Cl18 -0.00004 -0.00158 0.00021
Cl19 0.00094 -0.00331 0.00292
Cl20 0.00038 -0.00041 0.00081
Cl21 -0.00009 0.00032 -0.00048
Cl22 -0.00021 -0.00069 -0.00024
Cl23 0.00047 0.00049 -0.00029
Cl24 0.03012 0.06502 0.01261
Cl25 0.00072 0.00043 -0.00029
Cl26 -0.00018 0.00087 -0.00048
Cl27 -0.00414 0.00497 -0.00181
Cl28 -0.00041 -0.00008 -0.00077
Cl29 -0.00041 -0.00230 -0.00560
Cl30 -0.00066 0.00406 0.00289
Cl31 -0.00086 -0.00135 0.00349
Cl32 -0.00033 0.00004 -0.00029
Cl33 0.00062 0.00024 0.00036
Zn1 -0.00099 -0.00480 -0.00098
Zn2 0.00043 -0.00188 -0.00007
Zn3 -0.00090 0.00199 -0.00091
Dy1 -0.00022 0.00179 -0.00016
Dy2 -0.00396 0.01138 -0.00543
Dy3 0.00098 -0.00228 0.00009
Bi1 -0.01043 0.00143 0.00221
Bi2 -0.00114 -0.00073 0.00185
Bi3 -0.00175 0.00231 0.00336
Bi4 -0.00170 0.00111 -0.00087
Bi5 -0.02077 -0.03658 -0.00193
Bi6 0.00097 -0.00176 -0.00007

Cl24 moved by 0.00146 0.00358 0.01449; energy -144221.390721
Cl1 0.00031 0.00038 -0.00028
Cl2 -0.00112 0.00174 -0.00048
Cl3 -0.00032 -0.00029 0.00008
Cl4 0.00009 0.00116 -0.00011
Cl5 -0.00122 0.00175 -0.00229
Cl6 -0.00033 0.00032 0.00249
Cl7 0.00214 -0.00242 0.00263
Cl8 -0.00049 0.00432 0.00083
Cl9 -0.00645 0.00294 0.00658
Cl10 0.00085 -0.00069 0.00076
Cl11 0.00045 0.00063 0.00046
Cl12 -0.00078 -0.00013 -0.00111
Cl13 -0.00124 0.00110 -0.00045
Cl14 0.00079 -0.00005 -0.00018
Cl15 0.00031 -0.00042 0.00059
Cl16 -0.00062 0.00755 0.00209
Cl17 0.00004 -0.00087 0.00098
Cl18 -0.00001 0.00055 -0.00040
Cl19 -0.00057 0.00283 -0.00255
Cl20 0.00033 -0.00057 0.00072
Cl21 0.00003 0.00083 0.00031
Cl22 -0.00006 -0.00116 0.00147
Cl23 0.00032 0.00056 -0.00005
Cl24 -0.01308 -0.02805 -0.02989
Cl25 0.00026 -0.00062 0.00024
Cl26 0.00005 -0.00044 -0.00038
Cl27 0.00340 0.00026 0.00194
Cl28 -0.00066 -0.00002 -0.00010
Cl29 0.00153 0.00637 0.00666
Cl30 0.00227 -0.00237 -0.00010
Cl31 -0.00068 -0.00411 0.00339
Cl32 -0.00037 0.00008 0.00056
Cl33 0.00064 -0.00014 0.00058
Zn1 0.00066 0.00095 -0.00245
Zn2 0.00045 -0.00102 -0.00064
Zn3 0.00068 0.00372 0.00137
Dy1 0.00002 -0.00005 0.00297
Dy2 0.00244 -0.00577 0.00302
Dy3 -0.00031 0.00257 -0.00272
Bi1 0.00450 -0.00284 0.00683
Bi2 -0.00091 -0.00032 -0.00139
Bi3 -0.00098 -0.00098 -0.00349
Bi4 -0.00151 0.00096 -0.00279
Bi5 0.00797 0.01359 0.00698
Bi6 0.00116 -0.00186 -0.00268

Cl24 moved by -0.00146 -0.00358 -0.01449; energy -144221.390693
Cl1 0.00011 0.00085 -0.00075
Cl2 0.00113 -0.00185 0.00029
Cl3 0.00032 -0.00009 -0.00169
Cl4 0.00038 -0.00047 -0.00035
Cl5 0.00055 -0.00131 0.00167
Cl6 -0.00049 -0.00013 0.00035
Cl7 -0.00177 0.00218 -0.00324
Cl8 -0.00029 -0.00295 0.00020
Cl9 0.00526 -0.00304 -0.00712
Cl10 0.00042 -0.00053 -0.00023
Cl11 0.00079 0.00004 -0.00068
Cl12 -0.00056 0.00039 -0.00115
Cl13 0.00078 -0.00091 0.00028
Cl14 0.00091 -0.00049 -0.00064
Cl15 0.00037 -0.00058 -0.00001
Cl16 0.00034 -0.00573 -0.00286
Cl17 -0.00002 -0.00044 -0.00017
Cl18 -0.00007 -0.00053 0.00032
Cl19 0.00037 -0.00106 0.00175
Cl20 0.00016 -0.00012 0.00079
Cl21 -0.00008 0.00021 -0.00062
Cl22 -0.00010 -0.00094 -0.00018
Cl23 0.00046 0.00057 -0.00038
Cl24 0.01223 0.02886 0.03162
Cl25 0.00083 0.00037 -0.00051
Cl26 -0.00034 0.00040 -0.00038
Cl27 -0.00360 0.00030 -0.00087
Cl28 -0.00050 0.00003 -0.00099
Cl29 -0.00160 -0.00676 -0.00662
Cl30 0.00271 0.00326 0.00135
Cl31 -0.00033 0.00234 -0.00171
Cl32 -0.00035 0.00010 -0.00061
Cl33 0.00052 0.00003 -0.00063
Zn1 -0.00189 -0.00308 0.00014
Zn2 0.00032 -0.00205 0.00027
Zn3 -0.00085 0.00054 -0.00069
Dy1 0.00117 -0.00004 0.00148
Dy2 -0.00115 0.00428 -0.00250
Dy3 0.00130 0.00008 0.00069
Bi1 -0.00538 0.00129 -0.00290
Bi2 -0.00104 -0.00037 0.00174
Bi3 -0.00092 0.00279 0.00179
Bi4 -0.00149 0.00112 -0.00001
Bi5 -0.00965 -0.01473 -0.00655
Bi6 0.00103 -0.00184 0.00034

Cl25 moved by 0.01500 -0.00001 0.00000; energy -144221.390597
Cl1 0.00039 0.00011 -0.00049
Cl2 -0.00003 0.00041 -0.00029
Cl3 -0.00018 -0.00041 -0.00013
Cl4 0.00024 0.00036 -0.00042
Cl5 -0.00045 0.00041 -0.00080
Cl6 -0.00024 -0.00022 0.00081
Cl7 0.00010 -0.00005 -0.00081
Cl8 -0.00044 0.00096 0.00040
Cl9 -0.00030 0.00110 -0.00326
Cl10 0.00749 -0.00213 -0.00104
Cl11 0.00062 0.00027 -0.00070
Cl12 0.00100 -0.00360 -0.00052
Cl13 -0.00024 -0.00020 -0.00019
Cl14 0.00083 0.00015 -0.00028
Cl15 0.00041 -0.00061 0.00010
Cl16 -0.00017 0.00074 -0.00072
Cl17 0.00007 -0.00032 -0.00004
Cl18 -0.00003 0.00000 -0.00054
Cl19 -0.00005 0.00066 -0.00040
Cl20 0.00201 0.00174 0.00251
Cl21 -0.00019 0.00074 -0.00003
Cl22 -0.00004 -0.00104 0.00035
Cl23 0.00044 0.00045 -0.00012
Cl24 -0.00043 0.00056 0.00058
Cl25 -0.05287 -0.02617 0.04863
Cl26 -0.00016 0.00007 -0.00058
Cl27 -0.00007 0.00025 -0.00010
Cl28 -0.00076 0.00002 -0.00118
Cl29 0.00001 -0.00032 -0.00072
Cl30 0.00255 0.00091 -0.00165
Cl31 0.01325 -0.00535 -0.00332
Cl32 0.00334 0.00637 -0.00750
Cl33 0.00056 -0.00002 -0.00057
Zn1 0.02401 0.01712 -0.03715
Zn2 0.00172 0.00306 -0.00081
Zn3 -0.00124 0.00496 -0.00014
Dy1 0.00063 -0.00010 0.00342
Dy2 0.00065 -0.00088 0.00062
Dy3 0.00056 0.00121 0.00010
Bi1 0.00025 -0.00170 0.00395
Bi2 -0.00064 -0.00039 -0.00079
Bi3 -0.00100 0.00115 0.00034
Bi4 -0.00050 -0.00040 -0.00018
Bi5 -0.00118 -0.00003 0.00175
Bi6 0.00008 0.00016 0.00188

Cl25 moved by -0.01500 0.00001 0.00000; energy -144221.390579
Cl1 0.00003 0.00112 -0.00055
Cl2 0.00003 -0.00051 0.00009
Cl3 0.00019 0.00003 -0.00148
Cl4 0.00023 0.00032 -0.00003
Cl5 -0.00022 0.00002 0.00019
Cl6 -0.00058 0.00042 0.00203
Cl7 0.00022 -0.00011 0.00012
Cl8 -0.00027 0.00037 0.00061
Cl9 -0.00107 -0.00109 0.00299
Cl10 -0.00611 0.00080 0.00141
Cl11 0.00061 0.00039 0.00048
Cl12 -0.00228 0.00384 -0.00175
Cl13 -0.00022 0.00037 0.00002
Cl14 0.00086 -0.00069 -0.00055
Cl15 0.00027 -0.00039 0.00048
Cl16 -0.00011 0.00109 -0.00005
Cl17 -0.00005 -0.00100 0.00085
Cl18 -0.00004 0.00002 0.00047
Cl19 -0.00014 0.00109 -0.00040
Cl20 -0.00152 -0.00242 -0.00099
Cl21 0.00015 0.00030 -0.00027
Cl22 -0.00012 -0.00106 0.00092
Cl23 0.00033 0.00067 -0.00029
Cl24 -0.00019 0.00087 0.00107
Cl25 0.05437 0.02703 -0.05053
Cl26 -0.00014 -0.00010 -0.00018
Cl27 -0.00019 0.00027 0.00113
Cl28 -0.00040 -0.00001 0.00009
Cl29 -0.00010 -0.00031 0.00049
Cl30 0.00244 -0.00001 0.00280
Cl31 -0.01435 0.00360 0.00527
Cl32 -0.00403 -0.00609 0.00737
Cl33 0.00060 -0.00008 0.00052
Zn1 -0.02561 -0.02008 0.03653
Zn2 -0.00107 -0.00640 0.00037
Zn3 0.00105 -0.00072 0.00084
Dy1 0.00057 0.00002 0.00101
Dy2 0.00066 -0.00059 -0.00010
Dy3 0.00044 0.00142 -0.00214
Bi1 -0.00097 0.00012 0.00006
Bi2 -0.00130 -0.00027 0.00114
Bi3 -0.00089 0.00070 -0.00204
Bi4 -0.00250 0.00249 -0.00263
Bi5 -0.00069 -0.00155 -0.00122
Bi6 0.00212 -0.00388 -0.00418

Cl25 moved by 0.00341 0.01461 0.00000; energy -144221.390085
Cl1 -0.00037 0.00069 0.00113
Cl2 -0.00009 0.00103 -0.00054
Cl3 -0.00100 0.00146 0.00065
Cl4 0.00025 0.00035 -0.00048
Cl5 -0.00058 0.00077 -0.00107
Cl6 -0.00007 -0.00039 0.00077
Cl7 0.00009 -0.00003 -0.00105
Cl8 -0.00065 0.00157 0.00028
Cl9 0.00114 0.00529 -0.00792
Cl10 0.00258 -0.00106 0.00237
Cl11 0.00063 0.00016 -0.00084
Cl12 -0.00801 0.00977 -0.00023
Cl13 -0.00009 -0.00048 0.00010
Cl14 0.00095 0.00087 -0.00032
Cl15 0.00043 -0.00063 0.00004
Cl16 -0.00020 0.00056 -0.00053
Cl17 0.00014 0.00002 -0.00035
Cl18 -0.00004 0.00002 -0.00057
Cl19 -0.00002 0.00064 0.00114
Cl20 0.00352 0.00393 0.00288
Cl21 -0.00061 0.00158 -0.00020
Cl22 -0.00007 -0.00098 0.00032
Cl23 0.00055 0.00044 -0.00194
Cl24 -0.00042 0.00014 0.00041
Cl25 -0.03777 -0.11630 0.02961
Cl26 -0.00015 0.00010 -0.00064
Cl27 0.00016 0.00002 -0.00043
Cl28 -0.00086 -0.00041 -0.00139
Cl29 0.00004 -0.00034 -0.00089
Cl30 0.00341 -0.00093 -0.00461
Cl31 0.00435 -0.00588 -0.00052
Cl32 0.00624 0.00858 -0.01208
Cl33 0.00055 0.00000 -0.00095
Zn1 0.01491 0.01440 -0.02041
Zn2 0.01079 0.06946 0.00839
Zn3 -0.00024 0.00667 -0.00417
Dy1 0.00060 -0.00009 0.00391
Dy2 0.00100 -0.00192 -0.00015
Dy3 0.00058 0.00109 0.00058
Bi1 0.00128 -0.00250 0.00691
Bi2 0.00006 -0.00288 -0.00172
Bi3 -0.00103 0.00122 0.00029
Bi4 -0.00031 -0.00147 0.00156
Bi5 -0.00212 0.00166 0.00179
Bi6 0.00049 0.00383 0.00088

Cl25 moved by -0.00341 -0.01461 0.00000; energy -144221.390117
Cl1 0.00079 0.00053 -0.00219
Cl2 0.00009 -0.00113 0.00035
Cl3 0.00104 -0.00190 -0.00228
Cl4 0.00022 0.00034 0.00002
Cl5 -0.00008 -0.00035 0.00047
Cl6 -0.00075 0.00059 0.00207
Cl7 0.00023 -0.00014 0.00036
Cl8 -0.00006 -0.00024 0.00073
Cl9 -0.00256 -0.00540 0.00775
Cl10 -0.00136 -0.00014 -0.00184
Cl11 0.00061 0.00050 0.00062
Cl12 0.00652 -0.00932 -0.00204
Cl13 -0.00037 0.00065 -0.00027
Cl14 0.00073 -0.00140 -0.00051
Cl15 0.00025 -0.00037 0.00054
Cl16 -0.00008 0.00128 -0.00023
Cl17 -0.00012 -0.00133 0.00116
Cl18 -0.00003 -0.00001 0.00049
Cl19 -0.00017 0.00111 -0.00194
Cl20 -0.00299 -0.00450 -0.00135
Cl21 0.00056 -0.00055 -0.00010
Cl22 -0.00009 -0.00113 0.00096
Cl23 0.00022 0.00068 0.00151
Cl24 -0.00021 0.00129 0.00124
Cl25 0.03850 0.10951 -0.03098
Cl26 -0.00014 -0.00013 -0.00012
Cl27 -0.00041 0.00051 0.00146
Cl28 -0.00029 0.00041 0.00030
Cl29 -0.00013 -0.00029 0.00066
Cl30 0.00159 0.00187 0.00574
Cl31 -0.00530 0.00402 0.00223
Cl32 -0.00677 -0.00818 0.01181
Cl33 0.00060 -0.00011 0.00090
Zn1 -0.01683 -0.01655 0.01920
Zn2 -0.00902 -0.06630 -0.00852
Zn3 0.00007 -0.00235 0.00485
Dy1 0.00060 0.00001 0.00053
Dy2 0.00030 0.00047 0.00066
Dy3 0.00042 0.00153 -0.00262
Bi1 -0.00201 0.00089 -0.00294
Bi2 -0.00201 0.00217 0.00210
Bi3 -0.00086 0.00063 -0.00199
Bi4 -0.00268 0.00356 -0.00435
Bi5 0.00026 -0.00323 -0.00123
Bi6 0.00171 -0.00752 -0.00323

Cl25 moved by 0.00146 0.00358 0.01449; energy -144221.390430
Cl1 -0.00026 0.00230 0.00168
Cl2 -0.00019 -0.00085 0.00008
Cl3 0.00004 0.00047 -0.00140
Cl4 0.00024 0.00025 0.00016
Cl5 -0.00023 0.00012 0.00049
Cl6 -0.00050 0.00056 0.00283
Cl7 0.00027 -0.00017 0.00051
Cl8 -0.00022 0.00057 0.00052
Cl9 -0.00142 0.00052 -0.00030
Cl10 -0.00108 0.00173 0.00311
Cl11 0.00055 0.00043 0.00113
Cl12 -0.00083 0.00171 -0.00341
Cl13 -0.00017 0.00056 0.00014
Cl14 0.00085 0.00003 -0.00032
Cl15 0.00016 -0.00021 0.00069
Cl16 -0.00008 0.00128 0.00037
Cl17 0.00000 -0.00105 0.00123
Cl18 -0.00005 0.00003 0.00102
Cl19 -0.00011 0.00108 -0.00019
Cl20 0.00214 0.00279 0.00127
Cl21 -0.00026 0.00079 -0.00035
Cl22 -0.00021 -0.00101 0.00134
Cl23 0.00078 -0.00144 0.00273
Cl24 -0.00019 0.00068 0.00104
Cl25 0.03771 -0.00943 -0.07883
Cl26 -0.00012 -0.00022 0.00003
Cl27 -0.00040 0.00004 0.00231
Cl28 -0.00054 -0.00042 0.00036
Cl29 -0.00020 -0.00037 0.00141
Cl30 0.00184 -0.00187 0.01627
Cl31 -0.00395 0.00022 0.00391
Cl32 -0.00336 -0.00391 0.00274
Cl33 0.00053 -0.00024 0.00097
Zn1 -0.03447 -0.01965 0.04625
Zn2 0.00273 0.02440 0.00723
Zn3 -0.00084 0.00062 0.00167
Dy1 0.00058 0.00019 -0.00003
Dy2 0.00056 -0.00118 -0.00109
Dy3 0.00045 0.00156 -0.00351
Bi1 0.00015 0.00268 0.00097
Bi2 -0.00076 -0.00304 0.00037
Bi3 -0.00082 0.00037 -0.00366
Bi4 -0.00162 0.00270 -0.00261
Bi5 0.00082 -0.00213 -0.00309
Bi6 0.00249 -0.00149 -0.00605

Cl25 moved by -0.00146 -0.00358 -0.01449; energy -144221.390436
Cl1 0.00070 -0.00116 -0.00282
Cl2 0.00018 0.00075 -0.00028
Cl3 -0.00003 -0.00086 -0.00019
Cl4 0.00023 0.00043 -0.00061
Cl5 -0.00044 0.00031 -0.00110
Cl6 -0.00032 -0.00037 -0.00001
Cl7 0.00005 0.00001 -0.00121
Cl8 -0.00049 0.00076 0.00047
Cl9 0.00004 -0.00044 -0.00006
Cl10 0.00239 -0.00300 -0.00262
Cl11 0.00069 0.00024 -0.00136
Cl12 -0.00049 -0.00151 0.00114
Cl13 -0.00030 -0.00038 -0.00032
Cl14 0.00084 -0.00058 -0.00050
Cl15 0.00052 -0.00080 -0.00012
Cl16 -0.00021 0.00055 -0.00115
Cl17 0.00001 -0.00026 -0.00042
Cl18 -0.00002 -0.00001 -0.00111
Cl19 -0.00008 0.00067 -0.00062
Cl20 -0.00162 -0.00346 0.00026
Cl21 0.00022 0.00025 0.00006
Cl22 0.00005 -0.00109 -0.00007
Cl23 -0.00003 0.00264 -0.00325
Cl24 -0.00043 0.00074 0.00061
Cl25 -0.03493 0.01038 0.07744
Cl26 -0.00017 0.00019 -0.00079
Cl27 0.00014 0.00048 -0.00128
Cl28 -0.00062 0.00043 -0.00146
Cl29 0.00011 -0.00026 -0.00164
Cl30 0.00317 0.00272 -0.01470
Cl31 0.00295 -0.00209 -0.00218
Cl32 0.00264 0.00412 -0.00270
Cl33 0.00063 0.00014 -0.00103
Zn1 0.03150 0.01629 -0.04722
Zn2 -0.00198 -0.02734 -0.00808
Zn3 0.00068 0.00368 -0.00097
Dy1 0.00062 -0.00028 0.00449
Dy2 0.00075 -0.00028 0.00164
Dy3 0.00055 0.00106 0.00149
Bi1 -0.00085 -0.00424 0.00309
Bi2 -0.00119 0.00241 -0.00002
Bi3 -0.00107 0.00148 0.00199
Bi4 -0.00140 -0.00064 -0.00021
Bi5 -0.00266 0.00055 0.00366
Bi6 -0.00032 -0.00225 0.00378

Cl26 moved by 0.01500 -0.00001 0.00000; energy -144221.390219
Cl1 -0.00001 -0.00004 -0.00056
Cl2 -0.00018 -0.00004 -0.00005
Cl3 0.00002 -0.00020 -0.00085
Cl4 -0.00041 -0.00214 -0.00003
Cl5 -0.00162 -0.00111 -0.00170
Cl6 -0.00036 0.00014 0.00150
Cl7 0.01229 0.00319 0.00409
Cl8 -0.00042 0.00070 0.00029
Cl9 -0.00070 0.00004 -0.00023
Cl10 0.00075 -0.00075 0.00034
Cl11 0.00059 0.00100 -0.00107
Cl12 -0.00067 0.00013 -0.00114
Cl13 -0.00027 -0.00025 0.00010
Cl14 0.00081 -0.00031 -0.00059
Cl15 -0.00017 -0.00242 0.00024
Cl16 -0.00007 0.00094 -0.00042
Cl17 0.00058 -0.00253 -0.00425
Cl18 0.00003 0.00106 0.00145
Cl19 -0.00009 0.00085 -0.00044
Cl20 0.00025 -0.00033 0.00077
Cl21 0.00005 0.00037 -0.00038
Cl22 0.00514 -0.00030 -0.00119
Cl23 0.00020 0.00085 -0.00035
Cl24 -0.00035 0.00076 0.00102
Cl25 0.00054 -0.00013 -0.00011
Cl26 -0.10208 -0.01241 -0.00241
Cl27 0.00114 -0.00204 0.00506
Cl28 -0.00190 -0.00136 0.00078
Cl29 0.00309 -0.00005 0.00066
Cl30 0.00259 0.00049 0.00076
Cl31 -0.00051 -0.00092 0.00087
Cl32 -0.00048 0.00016 0.00002
Cl33 0.01004 0.00257 -0.00428
Zn1 -0.00065 -0.00110 -0.00119
Zn2 0.00042 -0.00155 -0.00021
Zn3 -0.00007 0.00214 0.00035
Dy1 0.02445 0.02953 0.00194
Dy2 0.00122 0.00037 0.00018
Dy3 0.04775 -0.01568 0.00101
Bi1 0.00048 -0.00136 0.00198
Bi2 -0.00118 -0.00003 0.00026
Bi3 -0.00036 0.00224 -0.00085
Bi4 -0.00044 0.00026 -0.00035
Bi5 -0.00134 -0.00039 0.00032
Bi6 0.00189 -0.00037 -0.00135

Cl26 moved by -0.01500 0.00001 0.00000; energy -144221.390205
Cl1 0.00043 0.00127 -0.00048
Cl2 0.00018 -0.00006 -0.00015
Cl3 -0.00002 -0.00018 -0.00076
Cl4 0.00086 0.00283 -0.00042
Cl5 0.00097 0.00161 0.00120
Cl6 -0.00046 0.00007 0.00135
Cl7 -0.01204 -0.00354 -0.00496
Cl8 -0.00029 0.00063 0.00072
Cl9 -0.00067 -0.00001 -0.00007
Cl10 0.00052 -0.00047 0.00019
Cl11 0.00064 -0.00029 0.00083
Cl12 -0.00067 0.00012 -0.00112
Cl13 -0.00018 0.00044 -0.00028
Cl14 0.00089 -0.00022 -0.00024
Cl15 0.00087 0.00143 0.00034
Cl16 -0.00022 0.00091 -0.00035
Cl17 -0.00051 0.00122 0.00506
Cl18 -0.00011 -0.00100 -0.00149
Cl19 -0.00010 0.00090 -0.00035
Cl20 0.00024 -0.00035 0.00073
Cl21 -0.00010 0.00067 0.00007
Cl22 -0.00531 -0.00163 0.00257
Cl23 0.00058 0.00027 -0.00008
Cl24 -0.00027 0.00067 0.00064
Cl25 0.00056 -0.00012 -0.00017
Cl26 0.10548 0.01139 0.00171
Cl27 -0.00135 0.00256 -0.00404
Cl28 0.00076 0.00144 -0.00198
Cl29 -0.00317 -0.00049 -0.00100
Cl30 0.00240 0.00041 0.00045
Cl31 -0.00051 -0.00093 0.00086
Cl32 -0.00023 0.00002 -0.00007
Cl33 -0.00894 -0.00281 0.00442
Zn1 -0.00057 -0.00101 -0.00110
Zn2 0.00035 -0.00151 -0.00017
Zn3 -0.00009 0.00212 0.00033
Dy1 -0.02331 -0.03061 0.00246
Dy2 0.00009 -0.00186 0.00033
Dy3 -0.05027 0.02021 -0.00309
Bi1 -0.00122 -0.00020 0.00202
Bi2 -0.00076 -0.00065 0.00009
Bi3 -0.00153 -0.00049 -0.00084
Bi4 -0.00261 0.00181 -0.00247
Bi5 -0.00056 -0.00118 0.00027
Bi6 0.00030 -0.00336 -0.00098

Cl26 moved by 0.00341 0.01461 0.00000; energy -144221.390265
Cl1 0.00039 0.00202 -0.00081
Cl2 0.00002 -0.00045 0.00021
Cl3 -0.00012 -0.00018 -0.00060
Cl4 -0.00184 0.00646 -0.00068
Cl5 0.00035 0.00441 0.00828
Cl6 -0.00061 0.00117 0.00179
Cl7 0.00717 -0.00334 0.00240
Cl8 -0.00014 0.00034 0.00117
Cl9 -0.00063 -0.00019 0.00002
Cl10 0.00031 -0.00001 0.00001
Cl11 -0.00022 0.00468 -0.00367
Cl12 -0.00062 0.00014 -0.00123
Cl13 -0.00106 0.00220 0.00010
Cl14 0.00100 -0.00063 -0.00045
Cl15 -0.00260 0.00444 0.00083
Cl16 -0.00048 0.00232 -0.00046
Cl17 -0.00364 -0.00034 0.00859
Cl18 -0.00046 0.00531 0.00513
Cl19 -0.00023 0.00154 -0.00054
Cl20 0.00019 -0.00036 0.00061
Cl21 -0.00013 0.00024 0.00006
Cl22 0.00215 0.00711 0.00344
Cl23 0.00030 -0.00015 -0.00032
Cl24 -0.00005 -0.00023 0.00066
Cl25 0.00063 -0.00003 -0.00037
Cl26 -0.03426 -0.09050 -0.00187
Cl27 -0.00439 0.00280 -0.00605
Cl28 0.00021 0.00491 -0.00985
Cl29 0.00152 0.00351 -0.00408
Cl30 0.00256 -0.00021 -0.00013
Cl31 -0.00053 -0.00090 0.00072
Cl32 -0.00007 -0.00020 -0.00052
Cl33 0.00573 -0.00252 -0.00305
Zn1 -0.00046 -0.00082 -0.00068
Zn2 0.00021 -0.00155 0.00013
Zn3 -0.00002 0.00201 0.00059
Dy1 0.02965 0.05114 0.00106
Dy2 0.00112 -0.00325 -0.00216
Dy3 -0.00157 0.00903 -0.00178
Bi1 -0.00147 0.00262 0.00108
Bi2 -0.00031 -0.00140 -0.00080
Bi3 0.00156 -0.00979 -0.00026
Bi4 -0.00116 0.00645 -0.00139
Bi5 0.00093 -0.00338 0.00364
Bi6 0.00112 -0.00440 0.00126

Cl26 moved by -0.00341 -0.01461 0.00000; energy -144221.390243
Cl1 0.00004 -0.00081 -0.00022
Cl2 -0.00002 0.00036 -0.00040
Cl3 0.00012 -0.00020 -0.00101
Cl4 0.00235 -0.00586 0.00024
Cl5 -0.00100 -0.00401 -0.00902
Cl6 -0.00021 -0.00098 0.00107
Cl7 -0.00692 0.00325 -0.00312
Cl8 -0.00057 0.00099 -0.00017
Cl9 -0.00074 0.00022 -0.00031
Cl10 0.00097 -0.00122 0.00052
Cl11 0.00147 -0.00408 0.00356
Cl12 -0.00072 0.00012 -0.00103
Cl13 0.00060 -0.00204 -0.00027
Cl14 0.00069 0.00009 -0.00038
Cl15 0.00321 -0.00539 -0.00025
Cl16 0.00020 -0.00048 -0.00031
Cl17 0.00365 -0.00100 -0.00780
Cl18 0.00040 -0.00539 -0.00532
Cl19 0.00004 0.00021 -0.00026
Cl20 0.00030 -0.00032 0.00089
Cl21 0.00009 0.00079 -0.00037
Cl22 -0.00216 -0.00914 -0.00211
Cl23 0.00048 0.00129 -0.00010
Cl24 -0.00058 0.00166 0.00100
Cl25 0.00046 -0.00022 0.00010
Cl26 0.03621 0.09477 0.00112
Cl27 0.00413 -0.00232 0.00710
Cl28 -0.00136 -0.00495 0.00892
Cl29 -0.00151 -0.00410 0.00381
Cl30 0.00244 0.00112 0.00136
Cl31 -0.00048 -0.00094 0.00102
Cl32 -0.00065 0.00039 0.00047
Cl33 -0.00462 0.00247 0.00301
Zn1 -0.00076 -0.00129 -0.00161
Zn2 0.00056 -0.00151 -0.00050
Zn3 -0.00014 0.00226 0.00010
Dy1 -0.03075 -0.05554 0.00334
Dy2 0.00017 0.00176 0.00272
Dy3 0.00252 -0.00636 -0.00026
Bi1 0.00076 -0.00420 0.00291
Bi2 -0.00164 0.00074 0.00116
Bi3 -0.00344 0.01173 -0.00146
Bi4 -0.00185 -0.00440 -0.00137
Bi5 -0.00281 0.00184 -0.00311
Bi6 0.00106 0.00068 -0.00366

Cl26 moved by 0.00146 0.00358 0.01449; energy -144221.390627
Cl1 -0.00009 0.00000 -0.00058
Cl2 0.00008 -0.00011 0.00005
Cl3 -0.00024 -0.00025 -0.00015
Cl4 -0.00033 0.00190 -0.00060
Cl5 0.00100 0.00832 0.00911
Cl6 -0.00049 0.00021 0.00074
Cl7 0.00698 0.00123 0.00171
Cl8 -0.00038 0.00063 0.00121
Cl9 -0.00051 -0.00015 0.00057
Cl10 0.00087 -0.00047 0.00050
Cl11 0.00054 0.00199 -0.00243
Cl12 -0.00081 0.00005 -0.00075
Cl13 0.00041 0.00016 -0.00011
Cl14 0.00052 -0.00016 -0.00038
Cl15 -0.00032 0.00055 0.00017
Cl16 -0.00026 0.00119 -0.00078
Cl17 -0.00583 0.00416 0.01026
Cl18 -0.00023 0.00063 -0.00029
Cl19 -0.00018 0.00101 0.00011
Cl20 0.00039 -0.00024 0.00112
Cl21 -0.00001 0.00062 0.00043
Cl22 0.00256 0.00212 0.00063
Cl23 0.00025 0.00020 -0.00020
Cl24 -0.00019 0.00057 0.00077
Cl25 0.00038 -0.00031 0.00029
Cl26 -0.01515 -0.02416 -0.04222
Cl27 0.00453 -0.00436 0.00591
Cl28 -0.00163 -0.00705 0.00540
Cl29 -0.00098 -0.00023 -0.00161
Cl30 0.00258 0.00020 0.00107
Cl31 -0.00048 -0.00098 0.00113
Cl32 -0.00038 -0.00011 0.00058
Cl33 -0.00158 -0.00226 0.00068
Zn1 -0.00056 -0.00080 -0.00198
Zn2 0.00049 -0.00152 -0.00097
Zn3 -0.00014 0.00221 -0.00048
Dy1 0.00926 0.01464 0.00874
Dy2 0.00041 -0.00267 -0.00017
Dy3 0.00279 0.00237 0.00556
Bi1 -0.00115 0.00028 0.00001
Bi2 -0.00048 -0.00099 -0.00103
Bi3 -0.00026 -0.00168 0.00116
Bi4 -0.00072 0.00305 -0.00335
Bi5 -0.00267 -0.00002 0.00102
Bi6 0.00200 0.00023 -0.00082

Cl26 moved by -0.00146 -0.00358 -0.01449; energy -144221.390639
Cl1 0.00051 0.00121 -0.00045
Cl2 -0.00008 0.00001 -0.00024
Cl3 0.00024 -0.00013 -0.00145
Cl4 0.00079 -0.00121 0.00015
Cl5 -0.00168 -0.00821 -0.01003
Cl6 -0.00033 -0.00002 0.00210
Cl7 -0.00676 -0.00143 -0.00242
Cl8 -0.00033 0.00070 -0.00021
Cl9 -0.00087 0.00018 -0.00087
Cl10 0.00041 -0.00075 0.00002
Cl11 0.00070 -0.00133 0.00221
Cl12 -0.00053 0.00021 -0.00152
Cl13 -0.00088 0.00002 -0.00006
Cl14 0.00116 -0.00038 -0.00044
Cl15 0.00099 -0.00157 0.00041
Cl16 -0.00002 0.00065 0.00002
Cl17 0.00565 -0.00529 -0.00917
Cl18 0.00015 -0.00058 0.00024
Cl19 -0.00001 0.00074 -0.00091
Cl20 0.00010 -0.00045 0.00038
Cl21 -0.00004 0.00042 -0.00073
Cl22 -0.00264 -0.00416 0.00064
Cl23 0.00052 0.00093 -0.00023
Cl24 -0.00044 0.00086 0.00089
Cl25 0.00072 0.00006 -0.00056
Cl26 0.01479 0.02432 0.04133
Cl27 -0.00489 0.00500 -0.00499
Cl28 0.00046 0.00690 -0.00638
Cl29 0.00089 -0.00041 0.00141
Cl30 0.00241 0.00070 0.00015
Cl31 -0.00053 -0.00086 0.00061
Cl32 -0.00034 0.00029 -0.00062
Cl33 0.00277 0.00215 -0.00076
Zn1 -0.00066 -0.00131 -0.00032
Zn2 0.00028 -0.00155 0.00060
Zn3 -0.00003 0.00206 0.00117
Dy1 -0.00801 -0.01474 -0.00416
Dy2 0.00091 0.00121 0.00067
Dy3 -0.00148 0.00016 -0.00755
Bi1 0.00043 -0.00186 0.00398
Bi2 -0.00146 0.00031 0.00138
Bi3 -0.00163 0.00353 -0.00285
Bi4 -0.00228 -0.00094 0.00055
Bi5 0.00082 -0.00155 -0.00050
Bi6 0.00021 -0.00391 -0.00152

Cl27 moved by 0.01500 -0.00001 0.00000; energy -144221.390392
Cl1 0.00019 0.00048 -0.00050
Cl2 -0.00038 -0.00190 0.00015
Cl3 -0.00002 -0.00020 -0.00077
Cl4 0.00032 -0.00005 -0.00024
Cl5 -0.00039 -0.00220 -0.00086
Cl6 -0.00060 0.00013 0.00131
Cl7 0.00197 0.00667 -0.00363
Cl8 0.00018 0.00003 0.00034
Cl9 -0.00111 0.00015 -0.00117
Cl10 0.00069 -0.00061 0.00032
Cl11 0.00060 0.00027 -0.00003
Cl12 -0.00083 0.00017 -0.00076
Cl13 0.00787 -0.00531 -0.00064
Cl14 0.00081 -0.00022 -0.00038
Cl15 -0.00141 0.00074 0.00115
Cl16 -0.00050 0.00007 -0.00133
Cl17 -0.00029 -0.00069 0.00022
Cl18 -0.00022 -0.00057 -0.00063
Cl19 0.00010 -0.00146 0.00115
Cl20 0.00042 -0.00018 0.00109
Cl21 0.00000 0.00053 -0.00008
Cl22 -0.00020 -0.00097 0.00047
Cl23 0.00033 0.00060 -0.00017
Cl24 0.00409 0.00381 0.00318
Cl25 0.00061 0.00015 -0.00049
Cl26 0.00108 -0.00471 0.00556
Cl27 -0.07932 0.01817 -0.01650
Cl28 -0.00068 -0.00029 -0.00013
Cl29 0.01920 -0.00560 -0.00440
Cl30 0.00048 0.00059 -0.00290
Cl31 -0.00080 -0.00042 0.00126
Cl32 -0.00037 0.00017 0.00025
Cl33 0.00053 0.00020 0.00013
Zn1 0.00050 -0.00138 -0.00053
Zn2 0.00041 -0.00199 -0.00062
Zn3 -0.00041 0.00183 -0.00089
Dy1 0.00198 0.00206 0.00221
Dy2 0.00142 0.00360 0.00165
Dy3 0.01120 0.00113 -0.01067
Bi1 0.00403 0.00561 0.00796
Bi2 -0.00100 -0.00032 0.00012
Bi3 0.00050 0.00141 0.00046
Bi4 -0.00139 0.00092 -0.00180
Bi5 0.02925 -0.01873 0.02257
Bi6 0.00118 -0.00165 -0.00144

Cl27 moved by -0.01500 0.00001 0.00000; energy -144221.390388
Cl1 0.00023 0.00074 -0.00053
Cl2 0.00038 0.00182 -0.00035
Cl3 0.00002 -0.00018 -0.00084
Cl4 0.00015 0.00074 -0.00021
Cl5 -0.00027 0.00260 0.00027
Cl6 -0.00022 0.00006 0.00154
Cl7 -0.00164 -0.00688 0.00295
Cl8 -0.00090 0.00133 0.00066
Cl9 -0.00025 -0.00013 0.00090
Cl10 0.00058 -0.00061 0.00020
Cl11 0.00064 0.00040 -0.00019
Cl12 -0.00051 0.00009 -0.00150
Cl13 -0.00836 0.00555 0.00046
Cl14 0.00088 -0.00031 -0.00044
Cl15 0.00208 -0.00181 -0.00063
Cl16 0.00022 0.00179 0.00058
Cl17 0.00031 -0.00062 0.00059
Cl18 0.00014 0.00059 0.00056
Cl19 -0.00029 0.00324 -0.00196
Cl20 0.00008 -0.00051 0.00041
Cl21 -0.00005 0.00051 -0.00023
Cl22 0.00006 -0.00116 0.00080
Cl23 0.00044 0.00053 -0.00026
Cl24 -0.00475 -0.00243 -0.00163
Cl25 0.00049 -0.00041 0.00022
Cl26 -0.00140 0.00462 -0.00625
Cl27 0.08075 -0.01899 0.01819
Cl28 -0.00048 0.00029 -0.00096
Cl29 -0.01958 0.00524 0.00449
Cl30 0.00449 0.00030 0.00419
Cl31 -0.00021 -0.00142 0.00047
Cl32 -0.00035 0.00001 -0.00030
Cl33 0.00063 -0.00029 -0.00019
Zn1 -0.00173 -0.00072 -0.00175
Zn2 0.00036 -0.00106 0.00025
Zn3 0.00025 0.00244 0.00158
Dy1 -0.00075 -0.00215 0.00222
Dy2 -0.00011 -0.00510 -0.00113
Dy3 -0.01025 0.00150 0.00899
Bi1 -0.00468 -0.00722 -0.00402
Bi2 -0.00094 -0.00036 0.00024
Bi3 -0.00240 0.00043 -0.00219
Bi4 -0.00161 0.00116 -0.00100
Bi5 -0.03244 0.01840 -0.02330
Bi6 0.00102 -0.00204 -0.00091

Cl27 moved by 0.00341 0.01461 0.00000; energy -144221.390683
Cl1 0.00027 0.00056 -0.00048
Cl2 0.00074 0.00392 -0.00089
Cl3 -0.00005 -0.00023 -0.00059
Cl4 0.00013 0.00135 -0.00023
Cl5 -0.00050 0.00286 0.00029
Cl6 -0.00063 0.00042 0.00207
Cl7 0.00671 0.01287 -0.00826
Cl8 -0.00241 0.00347 0.00095
Cl9 0.00035 -0.00132 0.00347
Cl10 0.00063 -0.00078 0.00030
Cl11 0.00050 0.00089 0.00001
Cl12 -0.00057 0.00016 -0.00145
Cl13 -0.00400 0.00833 -0.00094
Cl14 0.00086 -0.00033 -0.00047
Cl15 -0.00126 0.00439 0.00818
Cl16 -0.00212 0.00295 -0.00110
Cl17 -0.00018 -0.00082 -0.00001
Cl18 -0.00027 0.00108 0.00058
Cl19 0.00012 0.00248 -0.00153
Cl20 0.00012 -0.00041 0.00043
Cl21 0.00001 0.00044 -0.00022
Cl22 0.00040 -0.00185 0.00078
Cl23 0.00030 0.00073 -0.00027
Cl24 0.00230 -0.00371 0.00246
Cl25 0.00055 -0.00030 -0.00038
Cl26 -0.00210 0.00202 -0.00427
Cl27 -0.00006 -0.04211 0.01149
Cl28 -0.00058 0.00027 -0.00086
Cl29 -0.00020 -0.00186 0.00223
Cl30 0.00214 -0.00125 -0.00172
Cl31 -0.00037 -0.00143 0.00040
Cl32 -0.00035 0.00016 -0.00026
Cl33 0.00044 -0.00021 -0.00050
Zn1 -0.00030 0.00099 -0.00067
Zn2 0.00036 -0.00134 0.00023
Zn3 0.00009 0.00211 0.00146
Dy1 0.00222 -0.00280 0.00346
Dy2 0.00059 -0.00753 0.00051
Dy3 0.00177 0.00887 -0.00261
Bi1 -0.00048 -0.00199 -0.00060
Bi2 -0.00099 0.00005 -0.00016
Bi3 0.00072 -0.00077 -0.00238
Bi4 -0.00136 0.00099 -0.00062
Bi5 -0.00479 0.01093 -0.00658
Bi6 0.00125 -0.00226 -0.00126

Cl27 moved by -0.00341 -0.01461 0.00000; energy -144221.390673
Cl1 0.00015 0.00066 -0.00056
Cl2 -0.00077 -0.00408 0.00072
Cl3 0.00005 -0.00015 -0.00103
Cl4 0.00034 -0.00068 -0.00022
Cl5 -0.00014 -0.00251 -0.00089
Cl6 -0.00019 -0.00023 0.00076
Cl7 -0.00666 -0.01342 0.00785
Cl8 0.00175 -0.00220 0.00004
Cl9 -0.00175 0.00137 -0.00385
Cl10 0.00064 -0.00045 0.00022
Cl11 0.00074 -0.00023 -0.00023
Cl12 -0.00078 0.00010 -0.00081
Cl13 0.00364 -0.00813 0.00073
Cl14 0.00083 -0.00021 -0.00036
Cl15 0.00193 -0.00535 -0.00744
Cl16 0.00177 -0.00103 0.00032
Cl17 0.00020 -0.00048 0.00081
Cl18 0.00019 -0.00107 -0.00065
Cl19 -0.00031 -0.00077 0.00075
Cl20 0.00038 -0.00027 0.00107
Cl21 -0.00006 0.00060 -0.00009
Cl22 -0.00056 -0.00027 0.00049
Cl23 0.00048 0.00040 -0.00017
Cl24 -0.00296 0.00513 -0.00081
Cl25 0.00055 0.00006 0.00010
Cl26 0.00181 -0.00202 0.00356
Cl27 0.00017 0.04329 -0.01063
Cl28 -0.00057 -0.00027 -0.00023
Cl29 0.00022 0.00115 -0.00245
Cl30 0.00284 0.00215 0.00299
Cl31 -0.00064 -0.00041 0.00134
Cl32 -0.00036 0.00002 0.00021
Cl33 0.00072 0.00013 0.00045
Zn1 -0.00093 -0.00314 -0.00162
Zn2 0.00041 -0.00172 -0.00060
Zn3 -0.00026 0.00216 -0.00078
Dy1 -0.00104 0.00270 0.00095
Dy2 0.00073 0.00612 -0.00001
Dy3 -0.00079 -0.00630 0.00069
Bi1 -0.00028 0.00027 0.00442
Bi2 -0.00096 -0.00073 0.00053
Bi3 -0.00261 0.00267 0.00068
Bi4 -0.00164 0.00108 -0.00217
Bi5 0.00278 -0.01250 0.00696
Bi6 0.00094 -0.00144 -0.00108

Cl27 moved by 0.00146 0.00358 0.01449; energy -144221.390497
Cl1 0.00037 0.00025 -0.00007
Cl2 0.00085 0.00324 -0.00136
Cl3 -0.00049 -0.00031 0.00067
Cl4 0.00022 0.00080 -0.00069
Cl5 -0.00053 -0.00002 -0.00303
Cl6 -0.00104 0.00077 0.00272
Cl7 -0.00103 -0.00449 -0.00257
Cl8 -0.00216 0.00291 0.00061
Cl9 0.00046 -0.00031 0.00304
Cl10 0.00105 -0.00058 0.00123
Cl11 0.00045 0.00079 0.00067
Cl12 -0.00096 -0.00014 -0.00026
Cl13 0.00515 -0.00616 -0.00028
Cl14 0.00069 0.00020 0.00008
Cl15 -0.00219 0.01085 0.01103
Cl16 -0.00145 0.00094 -0.00343
Cl17 0.00035 -0.00121 0.00281
Cl18 -0.00005 -0.00018 -0.00261
Cl19 -0.00005 -0.00008 0.00011
Cl20 0.00056 -0.00025 0.00155
Cl21 0.00007 0.00105 0.00088
Cl22 -0.00162 0.00123 0.00090
Cl23 0.00016 0.00033 0.00028
Cl24 0.00221 0.00170 0.00207
Cl25 -0.00004 -0.00095 0.00184
Cl26 0.00386 -0.00734 0.00585
Cl27 -0.01973 0.00531 -0.06806
Cl28 -0.00066 -0.00046 0.00049
Cl29 -0.00530 0.00351 -0.00244
Cl30 0.00548 -0.00003 0.01601
Cl31 -0.00022 -0.00135 0.00153
Cl32 -0.00042 0.00009 0.00172
Cl33 0.00070 -0.00243 0.00142
Zn1 -0.00189 -0.00070 -0.00413
Zn2 0.00071 -0.00101 -0.00221
Zn3 -0.00003 0.00282 -0.00140
Dy1 0.00045 0.00332 0.00431
Dy2 0.00246 0.00087 0.00542
Dy3 -0.00020 0.00404 0.00207
Bi1 0.00086 -0.00557 0.00734
Bi2 -0.00079 -0.00070 -0.00262
Bi3 0.00225 -0.00400 0.00025
Bi4 -0.00140 0.00181 -0.00527
Bi5 0.01157 -0.00671 0.02779
Bi6 0.00136 -0.00185 -0.00428

Cl27 moved by -0.00146 -0.00358 -0.01449; energy -144221.390481
Cl1 0.00005 0.00097 -0.00096
Cl2 -0.00087 -0.00340 0.00118
Cl3 0.00049 -0.00007 -0.00228
Cl4 0.00025 -0.00011 0.00023
Cl5 -0.00013 0.00046 0.00243
Cl6 0.00021 -0.00057 0.00012
Cl7 0.00139 0.00439 0.00178
Cl8 0.00149 -0.00162 0.00039
Cl9 -0.00186 0.00035 -0.00339
Cl10 0.00022 -0.00064 -0.00070
Cl11 0.00079 -0.00012 -0.00089
Cl12 -0.00039 0.00040 -0.00199
Cl13 -0.00559 0.00625 0.00011
Cl14 0.00100 -0.00073 -0.00090
Cl15 0.00282 -0.01150 -0.01011
Cl16 0.00119 0.00089 0.00267
Cl17 -0.00033 -0.00010 -0.00198
Cl18 -0.00002 0.00019 0.00251
Cl19 -0.00014 0.00181 -0.00088
Cl20 -0.00006 -0.00044 -0.00004
Cl21 -0.00012 0.00000 -0.00118
Cl22 0.00143 -0.00329 0.00038
Cl23 0.00061 0.00080 -0.00071
Cl24 -0.00292 -0.00023 -0.00044
Cl25 0.00114 0.00071 -0.00213
Cl26 -0.00406 0.00715 -0.00646
Cl27 0.02049 -0.00506 0.06892
Cl28 -0.00050 0.00046 -0.00158
Cl29 0.00529 -0.00418 0.00213
Cl30 -0.00051 0.00100 -0.01544
Cl31 -0.00081 -0.00048 0.00022
Cl32 -0.00030 0.00009 -0.00176
Cl33 0.00047 0.00227 -0.00146
Zn1 0.00069 -0.00142 0.00183
Zn2 0.00006 -0.00207 0.00183
Zn3 -0.00014 0.00145 0.00205
Dy1 0.00076 -0.00338 0.00017
Dy2 -0.00115 -0.00227 -0.00492
Dy3 0.00079 -0.00156 -0.00311
Bi1 -0.00164 0.00370 -0.00365
Bi2 -0.00115 0.00001 0.00297
Bi3 -0.00409 0.00582 -0.00189
Bi4 -0.00160 0.00028 0.00244
Bi5 -0.01409 0.00564 -0.02745
Bi6 0.00084 -0.00185 0.00193

Cl28 moved by 0.01500 -0.00001 0.00000; energy -144221.390534
Cl1 0.00068 -0.00041 -0.00022
Cl2 -0.00001 0.00000 -0.00011
Cl3 0.00002 -0.00029 -0.00082
Cl4 0.00139 -0.00435 -0.00626
Cl5 -0.00063 0.00025 -0.00010
Cl6 -0.00070 -0.00153 0.00158
Cl7 0.00013 -0.00009 -0.00022
Cl8 -0.00032 0.00069 0.00044
Cl9 -0.00075 -0.00003 -0.00034
Cl10 0.00010 -0.00008 -0.00035
Cl11 0.00332 0.00859 0.00286
Cl12 -0.00074 0.00020 -0.00117
Cl13 -0.00026 0.00012 -0.00010
Cl14 0.00825 -0.00098 0.00027
Cl15 0.00033 -0.00057 0.00031
Cl16 -0.00023 0.00068 -0.00067
Cl17 -0.00060 -0.00097 0.00158
Cl18 -0.00007 0.00035 -0.00005
Cl19 -0.00010 0.00088 -0.00053
Cl20 0.00029 -0.00020 0.00104
Cl21 -0.00032 -0.00301 -0.00261
Cl22 -0.00023 -0.00182 0.00091
Cl23 0.00442 0.00220 -0.00155
Cl24 -0.00032 0.00055 0.00079
Cl25 0.00037 -0.00038 -0.00002
Cl26 -0.00148 0.00107 -0.00158
Cl27 -0.00023 0.00028 0.00044
Cl28 -0.06015 -0.00692 0.01411
Cl29 -0.00001 -0.00043 -0.00016
Cl30 0.00250 0.00040 0.00052
Cl31 -0.00050 -0.00096 0.00083
Cl32 -0.00168 0.00001 0.00196
Cl33 0.01538 -0.00499 0.00361
Zn1 -0.00053 -0.00092 -0.00105
Zn2 0.00117 -0.00150 -0.00080
Zn3 -0.00021 0.00215 0.00045
Dy1 0.00884 0.00082 0.00879
Dy2 0.00075 -0.00095 0.00045
Dy3 0.00167 0.00185 -0.00197
Bi1 -0.00032 -0.00073 0.00230
Bi2 -0.00201 0.00142 -0.00067
Bi3 0.00081 0.00291 -0.00083
Bi4 0.01126 -0.00559 -0.01049
Bi5 -0.00082 -0.00053 0.00049
Bi6 0.01154 0.01280 -0.01108

Cl28 moved by -0.01500 0.00001 0.00000; energy -144221.390548
Cl1 -0.00024 0.00174 -0.00083
Cl2 0.00001 -0.00010 -0.00008
Cl3 -0.00002 -0.00008 -0.00079
Cl4 -0.00095 0.00499 0.00576
Cl5 -0.00004 0.00018 -0.00051
Cl6 -0.00012 0.00169 0.00125
Cl7 0.00020 -0.00009 -0.00046
Cl8 -0.00039 0.00063 0.00057
Cl9 -0.00062 0.00005 0.00004
Cl10 0.00115 -0.00111 0.00086
Cl11 -0.00209 -0.00803 -0.00313
Cl12 -0.00061 0.00006 -0.00109
Cl13 -0.00020 0.00005 -0.00007
Cl14 -0.00657 0.00051 -0.00106
Cl15 0.00035 -0.00042 0.00027
Cl16 -0.00005 0.00115 -0.00010
Cl17 0.00063 -0.00034 -0.00078
Cl18 -0.00001 -0.00033 -0.00002
Cl19 -0.00009 0.00087 -0.00027
Cl20 0.00020 -0.00049 0.00045
Cl21 0.00028 0.00412 0.00235
Cl22 0.00006 -0.00028 0.00037
Cl23 -0.00364 -0.00115 0.00123
Cl24 -0.00030 0.00088 0.00087
Cl25 0.00073 0.00013 -0.00026
Cl26 0.00117 -0.00115 0.00086
Cl27 -0.00003 0.00024 0.00060
Cl28 0.05959 0.00645 -0.01525
Cl29 -0.00008 -0.00020 -0.00007
Cl30 0.00249 0.00050 0.00070
Cl31 -0.00052 -0.00089 0.00091
Cl32 0.00097 0.00017 -0.00206
Cl33 -0.01445 0.00515 -0.00392
Zn1 -0.00070 -0.00120 -0.00124
Zn2 -0.00041 -0.00155 0.00042
Zn3 0.00005 0.00212 0.00023
Dy1 -0.00768 -0.00089 -0.00465
Dy2 0.00056 -0.00052 0.00006
Dy3 -0.00068 0.00075 -0.00007
Bi1 -0.00040 -0.00083 0.00170
Bi2 0.00010 -0.00219 0.00103
Bi3 -0.00268 -0.00107 -0.00088
Bi4 -0.01472 0.00818 0.00815
Bi5 -0.00104 -0.00104 0.00005
Bi6 -0.00919 -0.01665 0.00885

Cl28 moved by 0.00341 0.01461 0.00000; energy -144221.390502
Cl1 0.00325 0.01453 -0.00201
Cl2 0.00002 -0.00013 -0.00010
Cl3 -0.00002 0.00049 -0.00103
Cl4 -0.00187 0.00170 0.00476
Cl5 -0.00043 -0.00009 -0.00033
Cl6 -0.00059 0.00163 0.00243
Cl7 0.00040 -0.00069 -0.00087
Cl8 -0.00033 0.00061 0.00046
Cl9 -0.00073 0.00010 -0.00042
Cl10 -0.00293 0.00483 -0.00236
Cl11 0.00826 0.01294 0.00622
Cl12 -0.00067 -0.00012 -0.00101
Cl13 -0.00036 0.00026 -0.00008
Cl14 -0.00479 0.00882 0.00285
Cl15 -0.00004 0.00112 0.00042
Cl16 -0.00015 0.00110 -0.00008
Cl17 -0.00128 0.00176 0.00034
Cl18 -0.00020 -0.00051 0.00035
Cl19 -0.00010 0.00091 -0.00036
Cl20 0.00027 -0.00041 0.00088
Cl21 0.00002 0.00583 0.00231
Cl22 -0.00057 0.00039 0.00066
Cl23 0.00423 -0.00474 -0.00095
Cl24 -0.00028 0.00075 0.00077
Cl25 0.00052 -0.00059 -0.00043
Cl26 -0.00182 0.00551 -0.00894
Cl27 -0.00044 0.00060 -0.00002
Cl28 -0.02029 -0.06162 0.01024
Cl29 -0.00012 0.00020 -0.00025
Cl30 0.00250 0.00048 0.00027
Cl31 -0.00046 -0.00116 0.00074
Cl32 -0.00106 -0.00217 0.00111
Cl33 -0.00005 -0.00006 -0.00242
Zn1 -0.00069 -0.00128 -0.00036
Zn2 0.00072 -0.00052 -0.00045
Zn3 -0.00001 0.00247 0.00017
Dy1 0.00330 0.00986 0.00691
Dy2 0.00072 -0.00055 -0.00011
Dy3 0.00225 -0.00182 0.00081
Bi1 -0.00038 -0.00068 0.00264
Bi2 0.00234 -0.01297 0.00008
Bi3 0.00076 -0.00242 -0.00379
Bi4 0.00477 0.00037 -0.00551
Bi5 -0.00070 -0.00134 0.00065
Bi6 0.00702 0.01662 -0.01420

Cl28 moved by -0.00341 -0.01461 0.00000; energy -144221.390497
Cl1 -0.00289 -0.01348 0.00097
Cl2 -0.00003 0.00002 -0.00009
Cl3 0.00002 -0.00087 -0.00057
Cl4 0.00235 -0.00094 -0.00524
Cl5 -0.00024 0.00051 -0.00025
Cl6 -0.00023 -0.00150 0.00040
Cl7 -0.00007 0.00050 0.00019
Cl8 -0.00038 0.00072 0.00055
Cl9 -0.00065 -0.00007 0.00013
Cl10 0.00426 -0.00609 0.00293
Cl11 -0.00735 -0.01266 -0.00668
Cl12 -0.00068 0.00038 -0.00124
Cl13 -0.00010 -0.00008 -0.00009
Cl14 0.00655 -0.00926 -0.00361
Cl15 0.00072 -0.00214 0.00015
Cl16 -0.00013 0.00075 -0.00067
Cl17 0.00123 -0.00298 0.00047
Cl18 0.00013 0.00056 -0.00041
Cl19 -0.00009 0.00084 -0.00043
Cl20 0.00023 -0.00028 0.00062
Cl21 -0.00005 -0.00484 -0.00264
Cl22 0.00040 -0.00249 0.00061
Cl23 -0.00350 0.00589 0.00051
Cl24 -0.00034 0.00068 0.00089
Cl25 0.00057 0.00034 0.00017
Cl26 0.00150 -0.00549 0.00800
Cl27 0.00018 -0.00008 0.00105
Cl28 0.02001 0.06328 -0.01211
Cl29 0.00003 -0.00083 0.00003
Cl30 0.00249 0.00042 0.00096
Cl31 -0.00056 -0.00068 0.00100
Cl32 0.00036 0.00237 -0.00119
Cl33 0.00132 -0.00014 0.00237
Zn1 -0.00054 -0.00083 -0.00195
Zn2 0.00005 -0.00255 0.00007
Zn3 -0.00015 0.00180 0.00051
Dy1 -0.00218 -0.00995 -0.00271
Dy2 0.00059 -0.00093 0.00061
Dy3 -0.00124 0.00450 -0.00285
Bi1 -0.00034 -0.00087 0.00134
Bi2 -0.00432 0.01233 0.00024
Bi3 -0.00266 0.00422 0.00213
Bi4 -0.00780 0.00184 0.00282
Bi5 -0.00116 -0.00024 -0.00012
Bi6 -0.00533 -0.02169 0.01313

Cl28 moved by 0.00146 0.00358 0.01449; energy -144221.390536
Cl1 -0.00209 -0.00454 -0.00035
Cl2 0.00004 -0.00030 0.00031
Cl3 -0.00009 -0.00011 -0.00017
Cl4 -0.00534 0.00954 0.00908
Cl5 -0.00050 0.00002 0.00218
Cl6 0.00020 0.00022 -0.00218
Cl7 0.00175 -0.00227 0.00010
Cl8 -0.00056 0.00070 0.00142
Cl9 -0.00034 -0.00034 0.00144
Cl10 0.00151 -0.00002 0.00069
Cl11 0.00605 0.01140 -0.00067
Cl12 -0.00108 -0.00010 -0.00020
Cl13 -0.00003 0.00019 0.00044
Cl14 -0.00493 0.00605 0.00141
Cl15 0.00021 -0.00001 -0.00011
Cl16 -0.00006 0.00152 0.00050
Cl17 0.00045 0.00049 -0.00339
Cl18 -0.00021 0.00256 0.00131
Cl19 -0.00008 0.00106 0.00115
Cl20 0.00076 0.00015 0.00235
Cl21 0.00068 0.00248 0.00126
Cl22 0.00017 -0.00029 -0.00060
Cl23 0.00041 -0.00052 -0.00056
Cl24 -0.00031 0.00095 0.00120
Cl25 -0.00008 -0.00095 0.00093
Cl26 0.00072 -0.00816 0.00557
Cl27 0.00019 -0.00006 0.00147
Cl28 0.00665 -0.00769 -0.06068
Cl29 -0.00009 -0.00052 0.00046
Cl30 0.00243 0.00029 0.00189
Cl31 -0.00040 -0.00117 0.00152
Cl32 -0.00433 -0.00159 0.01117
Cl33 0.00601 -0.00494 -0.00160
Zn1 -0.00052 -0.00045 -0.00326
Zn2 0.00203 -0.00116 -0.00274
Zn3 -0.00051 0.00244 -0.00190
Dy1 0.00064 0.00159 0.00228
Dy2 0.00090 -0.00144 -0.00289
Dy3 -0.00045 0.00456 0.00114
Bi1 -0.00079 -0.00011 -0.00162
Bi2 -0.00190 -0.00326 -0.00017
Bi3 0.00009 -0.00443 0.00218
Bi4 -0.00487 0.00327 0.01464
Bi5 -0.00116 -0.00092 -0.00210
Bi6 -0.00113 -0.00415 0.01711

Cl28 moved by -0.00146 -0.00358 -0.01449; energy -144221.390549
Cl1 0.00253 0.00586 -0.00069
Cl2 -0.00005 0.00020 -0.00051
Cl3 0.00010 -0.00026 -0.00145
Cl4 0.00601 -0.00912 -0.00983
Cl5 -0.00016 0.00041 -0.00282
Cl6 -0.00101 -0.00002 0.00506
Cl7 -0.00147 0.00216 -0.00080
Cl8 -0.00015 0.00063 -0.00042
Cl9 -0.00104 0.00037 -0.00176
Cl10 -0.00027 -0.00117 -0.00019
Cl11 -0.00490 -0.01085 0.00050
Cl12 -0.00027 0.00036 -0.00207
Cl13 -0.00043 -0.00001 -0.00062
Cl14 0.00659 -0.00648 -0.00219
Cl15 0.00046 -0.00099 0.00069
Cl16 -0.00023 0.00031 -0.00127
Cl17 -0.00042 -0.00182 0.00422
Cl18 0.00015 -0.00260 -0.00139
Cl19 -0.00011 0.00069 -0.00196
Cl20 -0.00027 -0.00083 -0.00083
Cl21 -0.00072 -0.00144 -0.00157
Cl22 -0.00034 -0.00182 0.00190
Cl23 0.00038 0.00161 0.00013
Cl24 -0.00031 0.00048 0.00045
Cl25 0.00118 0.00069 -0.00122
Cl26 -0.00102 0.00830 -0.00644
Cl27 -0.00045 0.00058 -0.00044
Cl28 -0.00684 0.00798 0.06041
Cl29 0.00001 -0.00010 -0.00068
Cl30 0.00256 0.00062 -0.00068
Cl31 -0.00061 -0.00068 0.00021
Cl32 0.00351 0.00172 -0.01072
Cl33 -0.00486 0.00483 0.00164
Zn1 -0.00070 -0.00167 0.00099
Zn2 -0.00122 -0.00188 0.00237
Zn3 0.00035 0.00183 0.00259
Dy1 0.00007 -0.00186 0.00100
Dy2 0.00040 -0.00001 0.00343
Dy3 0.00146 -0.00195 -0.00324
Bi1 0.00008 -0.00147 0.00566
Bi2 -0.00003 0.00252 0.00054
Bi3 -0.00197 0.00632 -0.00397
Bi4 0.00150 -0.00086 -0.01727
Bi5 -0.00070 -0.00065 0.00265
Bi6 0.00322 0.00010 -0.01944

Cl29 moved by 0.01500 -0.00001 0.00000; energy -144221.390421
Cl1 0.00019 0.00060 -0.00060
Cl2 -0.00006 -0.00057 -0.00003
Cl3 0.00005 -0.00017 -0.00094
Cl4 0.00004 -0.00050 -0.00012
Cl5 -0.00043 -0.00020 -0.00027
Cl6 -0.00061 -0.00009 0.00054
Cl7 0.00024 -0.00142 -0.00057
Cl8 -0.00041 0.00070 0.00068
Cl9 -0.00087 -0.00008 -0.00014
Cl10 0.00062 -0.00064 0.00013
Cl11 0.00077 0.00027 -0.00023
Cl12 -0.00062 0.00015 -0.00124
Cl13 -0.00013 -0.00357 0.00472
Cl14 0.00077 -0.00015 -0.00049
Cl15 0.00562 0.00216 0.00307
Cl16 0.00078 0.00465 -0.00226
Cl17 0.00006 -0.00049 0.00137
Cl18 -0.00012 -0.00088 -0.00009
Cl19 -0.00045 0.00227 -0.00113
Cl20 0.00023 -0.00030 0.00089
Cl21 -0.00009 0.00062 -0.00009
Cl22 -0.00257 -0.00104 -0.00353
Cl23 0.00045 0.00040 -0.00022
Cl24 -0.00180 0.00145 0.00244
Cl25 0.00060 -0.00005 -0.00032
Cl26 0.00296 0.00078 -0.00185
Cl27 0.01941 -0.00460 -0.00591
Cl28 -0.00054 -0.00009 -0.00057
Cl29 -0.07600 0.00005 0.02436
Cl30 0.00353 -0.00085 -0.00066
Cl31 -0.00061 -0.00091 0.00073
Cl32 -0.00033 0.00004 -0.00010
Cl33 0.00037 -0.00093 0.00052
Zn1 -0.00034 -0.00081 -0.00063
Zn2 0.00027 -0.00165 -0.00012
Zn3 0.00026 0.00208 0.00058
Dy1 0.00039 0.00095 0.00238
Dy2 0.00220 0.00069 -0.00023
Dy3 0.01949 -0.00800 0.00991
Bi1 0.00092 0.00048 0.00236
Bi2 -0.00083 -0.00049 0.00066
Bi3 0.00389 0.00631 0.00358
Bi4 -0.00142 0.00121 -0.00175
Bi5 0.02323 0.00414 -0.03403
Bi6 0.00089 -0.00147 -0.00080

Cl29 moved by -0.01500 0.00001 0.00000; energy -144221.390427
Cl1 0.00023 0.00062 -0.00043
Cl2 0.00006 0.00047 -0.00017
Cl3 -0.00005 -0.00021 -0.00066
Cl4 0.00043 0.00118 -0.00033
Cl5 -0.00024 0.00063 -0.00034
Cl6 -0.00022 0.00029 0.00228
Cl7 0.00007 0.00126 -0.00013
Cl8 -0.00029 0.00063 0.00032
Cl9 -0.00050 0.00012 -0.00017
Cl10 0.00065 -0.00058 0.00040
Cl11 0.00047 0.00039 0.00001
Cl12 -0.00073 0.00011 -0.00101
Cl13 -0.00033 0.00380 -0.00494
Cl14 0.00092 -0.00038 -0.00033
Cl15 -0.00489 -0.00308 -0.00238
Cl16 -0.00106 -0.00277 0.00147
Cl17 -0.00004 -0.00082 -0.00054
Cl18 0.00005 0.00091 0.00001
Cl19 0.00027 -0.00055 0.00036
Cl20 0.00026 -0.00039 0.00062
Cl21 0.00005 0.00043 -0.00021
Cl22 0.00246 -0.00105 0.00473
Cl23 0.00033 0.00073 -0.00021
Cl24 0.00119 0.00001 -0.00075
Cl25 0.00049 -0.00020 0.00005
Cl26 -0.00330 -0.00086 0.00112
Cl27 -0.01937 0.00487 0.00663
Cl28 -0.00062 0.00009 -0.00051
Cl29 0.07497 -0.00008 -0.02427
Cl30 0.00142 0.00180 0.00191
Cl31 -0.00040 -0.00094 0.00102
Cl32 -0.00039 0.00015 0.00006
Cl33 0.00078 0.00081 -0.00056
Zn1 -0.00089 -0.00131 -0.00168
Zn2 0.00050 -0.00141 -0.00027
Zn3 -0.00043 0.00219 0.00009
Dy1 0.00081 -0.00101 0.00205
Dy2 -0.00091 -0.00215 0.00076
Dy3 -0.01782 0.01000 -0.01121
Bi1 -0.00162 -0.00205 0.00168
Bi2 -0.00111 -0.00020 -0.00032
Bi3 -0.00583 -0.00447 -0.00522
Bi4 -0.00158 0.00089 -0.00109
Bi5 -0.02506 -0.00563 0.03369
Bi6 0.00130 -0.00222 -0.00156

Cl29 moved by 0.00341 0.01461 0.00000; energy -144221.390668
Cl1 0.00029 0.00043 -0.00047
Cl2 -0.00011 0.00061 -0.00010
Cl3 -0.00001 -0.00024 -0.00077
Cl4 0.00037 0.00332 -0.00067
Cl5 -0.00060 0.00097 0.00009
Cl6 0.00061 0.00062 0.00577
Cl7 -0.00253 0.00498 -0.00095
Cl8 -0.00059 0.00148 0.00059
Cl9 -0.00093 -0.00014 0.00051
Cl10 0.00053 -0.00089 0.00053
Cl11 -0.00032 0.00166 0.00045
Cl12 -0.00062 0.00015 -0.00131
Cl13 -0.00089 0.00142 -0.00291
Cl14 0.00081 -0.00042 -0.00061
Cl15 0.00283 -0.00156 0.00201
Cl16 0.00392 0.00868 -0.00550
Cl17 -0.00020 -0.00053 -0.00129
Cl18 0.00001 0.00107 0.00048
Cl19 -0.00024 0.00161 -0.00123
Cl20 0.00018 -0.00036 0.00058
Cl21 0.00007 0.00027 -0.00042
Cl22 -0.00026 -0.00432 -0.00276
Cl23 0.00020 0.00115 -0.00024
Cl24 -0.00255 0.00329 0.00734
Cl25 0.00055 -0.00014 -0.00022
Cl26 0.00074 0.00389 -0.00155
Cl27 -0.00107 -0.00105 0.00358
Cl28 -0.00068 0.00052 -0.00088
Cl29 -0.01726 -0.03989 0.01881
Cl30 0.00394 -0.00140 -0.00064
Cl31 -0.00051 -0.00112 0.00076
Cl32 -0.00039 0.00036 -0.00016
Cl33 0.00062 0.00078 -0.00101
Zn1 -0.00034 -0.00048 -0.00096
Zn2 0.00035 -0.00151 0.00003
Zn3 0.00009 0.00224 0.00087
Dy1 0.00206 -0.00424 0.00320
Dy2 0.00209 -0.00327 0.00089
Dy3 0.00093 0.00623 -0.00047
Bi1 0.00141 -0.00215 0.00011
Bi2 -0.00096 0.00084 0.00027
Bi3 0.00043 0.00691 -0.00104
Bi4 -0.00140 0.00012 0.00012
Bi5 0.00752 0.01322 -0.01891
Bi6 0.00193 -0.00311 -0.00197

Cl29 moved by -0.00341 -0.01461 0.00000; energy -144221.390679
Cl1 0.00013 0.00079 -0.00056
Cl2 0.00011 -0.00070 -0.00010
Cl3 0.00001 -0.00014 -0.00083
Cl4 0.00012 -0.00257 0.00020
Cl5 -0.00006 -0.00054 -0.00071
Cl6 -0.00141 -0.00041 -0.00283
Cl7 0.00293 -0.00528 0.00027
Cl8 -0.00012 -0.00015 0.00041
Cl9 -0.00044 0.00017 -0.00081
Cl10 0.00075 -0.00034 0.00001
Cl11 0.00153 -0.00098 -0.00065
Cl12 -0.00073 0.00011 -0.00094
Cl13 0.00042 -0.00125 0.00269
Cl14 0.00088 -0.00011 -0.00022
Cl15 -0.00211 0.00054 -0.00143
Cl16 -0.00402 -0.00657 0.00456
Cl17 0.00022 -0.00079 0.00211
Cl18 -0.00008 -0.00104 -0.00058
Cl19 0.00006 0.00009 0.00046
Cl20 0.00032 -0.00032 0.00093
Cl21 -0.00012 0.00078 0.00012
Cl22 0.00011 0.00226 0.00397
Cl23 0.00058 -0.00001 -0.00019
Cl24 0.00193 -0.00191 -0.00579
Cl25 0.00054 -0.00012 -0.00004
Cl26 -0.00112 -0.00400 0.00085
Cl27 0.00068 0.00164 -0.00253
Cl28 -0.00048 -0.00052 -0.00020
Cl29 0.01695 0.03889 -0.01914
Cl30 0.00102 0.00236 0.00191
Cl31 -0.00050 -0.00072 0.00099
Cl32 -0.00033 -0.00017 0.00013
Cl33 0.00054 -0.00088 0.00096
Zn1 -0.00090 -0.00164 -0.00137
Zn2 0.00043 -0.00155 -0.00042
Zn3 -0.00026 0.00203 -0.00022
Dy1 -0.00086 0.00416 0.00124
Dy2 -0.00077 0.00184 -0.00033
Dy3 0.00008 -0.00360 -0.00150
Bi1 -0.00213 0.00053 0.00392
Bi2 -0.00098 -0.00151 0.00006
Bi3 -0.00224 -0.00476 -0.00035
Bi4 -0.00161 0.00196 -0.00295
Bi5 -0.00934 -0.01494 0.01931
Bi6 0.00028 -0.00061 -0.00041

Cl29 moved by 0.00146 0.00358 0.01449; energy -144221.390257
Cl1 0.00052 0.00044 0.00011
Cl2 0.00002 0.00074 -0.00064
Cl3 -0.00066 -0.00039 0.00103
Cl4 0.00077 0.00426 -0.00149
Cl5 -0.00056 0.00027 -0.00304
Cl6 0.00046 0.00139 0.00683
Cl7 -0.00045 -0.00046 -0.00337
Cl8 -0.00033 0.00096 0.00016
Cl9 -0.00077 0.00075 0.00068
Cl10 0.00099 -0.00048 0.00164
Cl11 -0.00046 0.00201 0.00090
Cl12 -0.00120 -0.00014 0.00030
Cl13 0.00087 -0.00460 0.00306
Cl14 0.00088 -0.00020 0.00023
Cl15 0.00375 0.00163 0.00235
Cl16 -0.00026 -0.00128 -0.00380
Cl17 0.00000 -0.00135 0.00197
Cl18 0.00009 0.00003 -0.00305
Cl19 0.00059 -0.00366 0.00266
Cl20 0.00081 -0.00016 0.00197
Cl21 0.00023 0.00070 0.00082
Cl22 0.00009 -0.00008 0.02679
Cl23 0.00001 0.00074 0.00033
Cl24 -0.00249 0.00714 0.00772
Cl25 -0.00003 -0.00075 0.00157
Cl26 0.00103 -0.00310 -0.00132
Cl27 -0.00385 0.00305 -0.00160
Cl28 -0.00064 0.00000 -0.00003
Cl29 0.01510 0.00309 -0.10310
Cl30 -0.00145 0.00605 0.00571
Cl31 -0.00037 -0.00106 0.00209
Cl32 -0.00046 0.00034 0.00211
Cl33 0.00051 -0.00115 0.00069
Zn1 -0.00119 -0.00157 -0.00509
Zn2 0.00081 -0.00140 -0.00286
Zn3 -0.00065 0.00261 -0.00290
Dy1 0.00163 0.00060 0.00610
Dy2 0.00029 0.00207 0.00517
Dy3 0.00326 0.00297 0.01265
Bi1 0.00146 -0.00624 0.00504
Bi2 -0.00100 -0.00007 -0.00383
Bi3 -0.00127 -0.00624 0.00136
Bi4 -0.00159 0.00202 -0.00460
Bi5 -0.01658 -0.00591 0.04383
Bi6 0.00207 -0.00355 -0.00513

Cl29 moved by -0.00146 -0.00358 -0.01449; energy -144221.390259
Cl1 -0.00010 0.00078 -0.00115
Cl2 -0.00002 -0.00085 0.00045
Cl3 0.00066 0.00001 -0.00264
Cl4 -0.00030 -0.00353 0.00102
Cl5 -0.00010 0.00016 0.00247
Cl6 -0.00125 -0.00119 -0.00389
Cl7 0.00073 0.00036 0.00268
Cl8 -0.00039 0.00036 0.00086
Cl9 -0.00060 -0.00074 -0.00098
Cl10 0.00028 -0.00075 -0.00112
Cl11 0.00167 -0.00132 -0.00112
Cl12 -0.00014 0.00041 -0.00258
Cl13 -0.00137 0.00489 -0.00333
Cl14 0.00081 -0.00035 -0.00106
Cl15 -0.00300 -0.00264 -0.00175
Cl16 -0.00006 0.00307 0.00313
Cl17 0.00001 0.00005 -0.00120
Cl18 -0.00017 -0.00003 0.00298
Cl19 -0.00079 0.00548 -0.00350
Cl20 -0.00032 -0.00053 -0.00047
Cl21 -0.00028 0.00034 -0.00113
Cl22 -0.00027 -0.00210 -0.02456
Cl23 0.00077 0.00040 -0.00076
Cl24 0.00192 -0.00593 -0.00634
Cl25 0.00113 0.00050 -0.00185
Cl26 -0.00128 0.00309 0.00055
Cl27 0.00354 -0.00253 0.00277
Cl28 -0.00051 0.00001 -0.00107
Cl29 -0.01723 -0.00431 0.10415
Cl30 0.00651 -0.00522 -0.00456
Cl31 -0.00065 -0.00078 -0.00036
Cl32 -0.00026 -0.00015 -0.00217
Cl33 0.00065 0.00105 -0.00075
Zn1 -0.00003 -0.00053 0.00282
Zn2 -0.00004 -0.00166 0.00250
Zn3 0.00049 0.00166 0.00361
Dy1 -0.00041 -0.00073 -0.00165
Dy2 0.00101 -0.00355 -0.00473
Dy3 -0.00176 -0.00070 -0.01424
Bi1 -0.00221 0.00471 -0.00111
Bi2 -0.00095 -0.00060 0.00420
Bi3 -0.00052 0.00845 -0.00282
Bi4 -0.00142 0.00004 0.00184
Bi5 0.01612 0.00505 -0.04592
Bi6 0.00014 -0.00017 0.00280

Cl30 moved by 0.01500 -0.00001 0.00000; energy -144221.390520
Cl1 0.00021 0.00060 -0.00058
Cl2 -0.00025 -0.00167 0.00009
Cl3 0.00012 -0.00016 -0.00099
Cl4 0.00027 0.00010 -0.00029
Cl5 -0.00037 0.00054 -0.00028
Cl6 -0.00043 0.00002 0.00116
Cl7 0.00012 -0.00011 -0.00009
Cl8 -0.00080 0.00037 0.00107
Cl9 0.00073 0.00765 0.00212
Cl10 0.00065 -0.00059 0.00021
Cl11 0.00067 0.00024 -0.00021
Cl12 -0.00077 0.00019 -0.00116
Cl13 0.00419 0.00133 0.00224
Cl14 0.00085 -0.00027 -0.00046
Cl15 0.00024 -0.00037 0.00031
Cl16 -0.00033 -0.00138 -0.00090
Cl17 0.00001 -0.00058 0.00033
Cl18 -0.00003 -0.00007 0.00016
Cl19 0.00001 0.00043 -0.00054
Cl20 0.00056 -0.00053 0.00068
Cl21 -0.00001 0.00052 -0.00017
Cl22 -0.00028 -0.00110 0.00001
Cl23 0.00042 0.00059 -0.00030
Cl24 0.00593 0.00248 -0.00041
Cl25 0.00059 0.00077 -0.00100
Cl26 -0.00005 0.00002 -0.00031
Cl27 -0.00213 0.00037 0.00374
Cl28 -0.00057 0.00000 -0.00061
Cl29 0.00100 0.00093 -0.00462
Cl30 -0.06514 -0.02350 -0.02822
Cl31 0.01199 -0.00389 0.00392
Cl32 -0.00028 0.00012 -0.00020
Cl33 0.00059 -0.00006 -0.00001
Zn1 0.02591 0.00798 0.03414
Zn2 0.00011 -0.00207 0.00023
Zn3 0.00028 0.00324 0.00049
Dy1 0.00043 0.00013 0.00209
Dy2 0.00015 -0.00006 -0.00094
Dy3 0.00177 0.00060 -0.00151
Bi1 0.00735 0.01106 -0.00231
Bi2 -0.00109 -0.00037 0.00051
Bi3 -0.00073 0.00177 -0.00018
Bi4 -0.00153 0.00091 -0.00124
Bi5 0.00868 -0.00445 -0.00520
Bi6 0.00096 -0.00174 -0.00077

Cl30 moved by -0.01500 0.00001 0.00000; energy -144221.390441
Cl1 0.00021 0.00062 -0.00045
Cl2 0.00026 0.00164 -0.00029
Cl3 -0.00012 -0.00022 -0.00061
Cl4 0.00020 0.00059 -0.00016
Cl5 -0.00031 -0.00010 -0.00033
Cl6 -0.00039 0.00018 0.00169
Cl7 0.00020 -0.00006 -0.00061
Cl8 0.00009 0.00094 -0.00006
Cl9 -0.00207 -0.00765 -0.00248
Cl10 0.00062 -0.00063 0.00032
Cl11 0.00057 0.00043 0.00000
Cl12 -0.00056 0.00007 -0.00111
Cl13 -0.00462 -0.00105 -0.00238
Cl14 0.00084 -0.00026 -0.00036
Cl15 0.00044 -0.00064 0.00027
Cl16 0.00005 0.00327 0.00016
Cl17 0.00001 -0.00073 0.00049
Cl18 -0.00005 0.00009 -0.00023
Cl19 -0.00019 0.00133 -0.00026
Cl20 -0.00007 -0.00015 0.00082
Cl21 -0.00003 0.00053 -0.00013
Cl22 0.00012 -0.00100 0.00128
Cl23 0.00036 0.00054 -0.00013
Cl24 -0.00654 -0.00116 0.00219
Cl25 0.00047 -0.00107 0.00083
Cl26 -0.00024 -0.00006 -0.00045
Cl27 0.00188 0.00015 -0.00281
Cl28 -0.00059 0.00000 -0.00047
Cl29 -0.00111 -0.00158 0.00446
Cl30 0.07085 0.02455 0.03058
Cl31 -0.01305 0.00216 -0.00239
Cl32 -0.00044 0.00006 0.00016
Cl33 0.00057 -0.00005 -0.00003
Zn1 -0.02756 -0.01050 -0.03804
Zn2 0.00067 -0.00096 -0.00059
Zn3 -0.00045 0.00101 0.00020
Dy1 0.00076 -0.00022 0.00233
Dy2 0.00118 -0.00146 0.00147
Dy3 -0.00079 0.00204 -0.00054
Bi1 -0.00796 -0.01270 0.00638
Bi2 -0.00085 -0.00031 -0.00016
Bi3 -0.00116 0.00006 -0.00154
Bi4 -0.00148 0.00118 -0.00158
Bi5 -0.01095 0.00313 0.00617
Bi6 0.00124 -0.00195 -0.00160

Cl30 moved by 0.00341 0.01461 0.00000; energy -144221.390598
Cl1 0.00030 0.00042 -0.00050
Cl2 0.00307 0.01266 -0.00087
Cl3 -0.00014 -0.00034 -0.00016
Cl4 0.00016 0.00112 -0.00053
Cl5 -0.00216 0.00269 -0.00274
Cl6 -0.00035 0.00015 0.00149
Cl7 0.00013 -0.00086 -0.00204
Cl8 -0.00165 0.00177 0.00069
Cl9 0.00662 0.01235 0.00450
Cl10 0.00066 -0.00093 0.00019
Cl11 0.00052 0.00057 -0.00029
Cl12 -0.00059 0.00037 -0.00147
Cl13 0.00149 0.00775 0.00219
Cl14 0.00085 -0.00024 -0.00039
Cl15 0.00028 -0.00039 0.00034
Cl16 0.00021 0.00310 -0.00039
Cl17 0.00005 -0.00069 0.00049
Cl18 -0.00015 0.00072 -0.00049
Cl19 -0.00208 0.00420 0.00084
Cl20 0.00042 0.00011 0.00064
Cl21 0.00003 0.00067 0.00002
Cl22 0.00008 -0.00074 0.00137
Cl23 0.00041 0.00064 -0.00033
Cl24 0.00290 -0.00291 -0.00149
Cl25 0.00100 -0.00145 -0.00227
Cl26 -0.00009 -0.00068 -0.00045
Cl27 -0.00044 -0.00145 0.00111
Cl28 -0.00062 0.00004 -0.00072
Cl29 -0.00109 -0.00161 0.00506
Cl30 -0.03604 -0.04607 -0.01855
Cl31 -0.00008 -0.00195 -0.00010
Cl32 -0.00034 0.00011 -0.00037
Cl33 0.00054 -0.00031 -0.00043
Zn1 0.01565 0.01046 0.02280
Zn2 0.00010 -0.00242 0.00116
Zn3 0.00044 0.00093 0.00130
Dy1 0.00066 -0.00031 0.00423
Dy2 0.00331 -0.00872 0.00042
Dy3 -0.00026 0.00339 -0.00187
Bi1 0.00303 0.00816 -0.00128
Bi2 -0.00091 0.00016 -0.00073
Bi3 -0.00104 -0.00108 -0.00126
Bi4 -0.00144 0.00080 -0.00120
Bi5 0.00550 0.00156 -0.00733
Bi6 0.00104 -0.00175 -0.00059

Cl30 moved by -0.00341 -0.01461 0.00000; energy -144221.390561
Cl1 0.00012 0.00080 -0.00053
Cl2 -0.00315 -0.01302 0.00068
Cl3 0.00014 -0.00003 -0.00145
Cl4 0.00031 -0.00045 0.00008
Cl5 0.00153 -0.00229 0.00219
Cl6 -0.00047 0.00005 0.00136
Cl7 0.00019 0.00070 0.00138
Cl8 0.00095 -0.00043 0.00030
Cl9 -0.00821 -0.01260 -0.00499
Cl10 0.00061 -0.00029 0.00035
Cl11 0.00072 0.00010 0.00009
Cl12 -0.00075 -0.00012 -0.00080
Cl13 -0.00181 -0.00747 -0.00225
Cl14 0.00084 -0.00029 -0.00043
Cl15 0.00040 -0.00062 0.00023
Cl16 -0.00049 -0.00132 -0.00038
Cl17 -0.00003 -0.00062 0.00033
Cl18 0.00008 -0.00071 0.00043
Cl19 0.00182 -0.00238 -0.00165
Cl20 0.00008 -0.00080 0.00085
Cl21 -0.00008 0.00038 -0.00032
Cl22 -0.00025 -0.00136 -0.00009
Cl23 0.00036 0.00049 -0.00009
Cl24 -0.00358 0.00435 0.00315
Cl25 0.00007 0.00114 0.00212
Cl26 -0.00020 0.00065 -0.00030
Cl27 0.00020 0.00196 -0.00016
Cl28 -0.00053 -0.00004 -0.00035
Cl29 0.00101 0.00098 -0.00529
Cl30 0.04169 0.04824 0.01958
Cl31 -0.00083 0.00003 0.00187
Cl32 -0.00038 0.00006 0.00033
Cl33 0.00062 0.00021 0.00040
Zn1 -0.01711 -0.01235 -0.02559
Zn2 0.00068 -0.00059 -0.00151
Zn3 -0.00059 0.00340 -0.00059
Dy1 0.00054 0.00023 0.00016
Dy2 -0.00205 0.00730 0.00007
Dy3 0.00125 -0.00079 -0.00018
Bi1 -0.00406 -0.01090 0.00596
Bi2 -0.00103 -0.00086 0.00108
Bi3 -0.00086 0.00294 -0.00047
Bi4 -0.00157 0.00129 -0.00163
Bi5 -0.00734 -0.00302 0.00787
Bi6 0.00116 -0.00195 -0.00179

Cl30 moved by 0.00146 0.00358 0.01449; energy -144221.390206
Cl1 0.00022 0.00042 0.00010
Cl2 -0.00122 -0.00253 -0.00033
Cl3 -0.00033 -0.00020 0.00026
Cl4 0.00023 0.00065 0.00012
Cl5 -0.00053 0.00072 -0.00072
Cl6 -0.00048 0.00066 0.00349
Cl7 0.00027 -0.00075 0.00021
Cl8 0.00070 0.00058 -0.00149
Cl9 0.00650 0.01589 -0.00066
Cl10 0.00104 -0.00027 0.00153
Cl11 0.00050 0.00059 0.00154
Cl12 -0.00037 -0.00072 -0.00132
Cl13 -0.00054 0.00708 0.00045
Cl14 0.00073 0.00022 0.00008
Cl15 0.00001 0.00027 0.00099
Cl16 0.00024 0.00336 0.00005
Cl17 0.00005 -0.00120 0.00193
Cl18 0.00003 0.00026 0.00057
Cl19 -0.00042 0.00057 -0.00295
Cl20 0.00003 -0.00147 0.00012
Cl21 0.00002 0.00107 0.00064
Cl22 -0.00019 -0.00066 0.00229
Cl23 0.00020 0.00018 0.00053
Cl24 0.00016 -0.00227 0.00005
Cl25 -0.00147 -0.00499 0.01592
Cl26 0.00002 -0.00096 0.00024
Cl27 -0.00377 -0.00173 0.01761
Cl28 -0.00067 -0.00032 0.00078
Cl29 -0.00152 -0.00156 0.00651
Cl30 -0.03661 -0.02393 -0.09897
Cl31 0.00533 -0.00517 0.00376
Cl32 -0.00062 -0.00045 0.00165
Cl33 0.00058 -0.00041 0.00147
Zn1 0.02971 0.01033 0.04418
Zn2 0.00126 0.00308 -0.00065
Zn3 0.00079 0.00564 0.00255
Dy1 0.00053 0.00055 0.00032
Dy2 -0.00029 -0.00338 0.00226
Dy3 0.00022 0.00308 -0.00602
Bi1 0.00032 0.00211 0.01498
Bi2 -0.00086 -0.00139 -0.00235
Bi3 -0.00085 -0.00142 -0.00460
Bi4 -0.00152 0.00164 -0.00476
Bi5 0.00091 -0.00144 0.00383
Bi6 0.00166 -0.00172 -0.00619

Cl30 moved by -0.00146 -0.00358 -0.01449; energy -144221.390160
Cl1 0.00020 0.00080 -0.00114
Cl2 0.00124 0.00253 0.00012
Cl3 0.00033 -0.00018 -0.00186
Cl4 0.00024 0.00005 -0.00057
Cl5 -0.00014 -0.00028 0.00009
Cl6 -0.00034 -0.00046 -0.00064
Cl7 0.00005 0.00057 -0.00091
Cl8 -0.00141 0.00075 0.00250
Cl9 -0.00802 -0.01608 0.00033
Cl10 0.00024 -0.00095 -0.00100
Cl11 0.00074 0.00008 -0.00175
Cl12 -0.00098 0.00097 -0.00093
Cl13 0.00011 -0.00674 -0.00060
Cl14 0.00096 -0.00076 -0.00090
Cl15 0.00066 -0.00127 -0.00041
Cl16 -0.00052 -0.00150 -0.00082
Cl17 -0.00003 -0.00011 -0.00112
Cl18 -0.00010 -0.00024 -0.00066
Cl19 0.00024 0.00117 0.00215
Cl20 0.00047 0.00079 0.00138
Cl21 -0.00007 -0.00003 -0.00094
Cl22 0.00002 -0.00144 -0.00100
Cl23 0.00058 0.00095 -0.00096
Cl24 -0.00077 0.00365 0.00157
Cl25 0.00261 0.00484 -0.01662
Cl26 -0.00031 0.00091 -0.00100
Cl27 0.00340 0.00218 -0.01589
Cl28 -0.00048 0.00032 -0.00187
Cl29 0.00140 0.00092 -0.00665
Cl30 0.04501 0.02581 0.10337
Cl31 -0.00640 0.00333 -0.00202
Cl32 -0.00010 0.00064 -0.00170
Cl33 0.00057 0.00029 -0.00151
Zn1 -0.03394 -0.01346 -0.05013
Zn2 -0.00050 -0.00615 0.00026
Zn3 -0.00095 -0.00135 -0.00188
Dy1 0.00067 -0.00062 0.00412
Dy2 0.00161 0.00186 -0.00172
Dy3 0.00080 -0.00043 0.00393
Bi1 -0.00105 -0.00375 -0.01096
Bi2 -0.00109 0.00071 0.00269
Bi3 -0.00104 0.00324 0.00290
Bi4 -0.00148 0.00044 0.00194
Bi5 -0.00297 0.00000 -0.00306
Bi6 0.00053 -0.00198 0.00385

Cl31 moved by 0.01500 -0.00001 0.00000; energy -144221.390170
Cl1 0.00032 0.00059 -0.00060
Cl2 -0.00011 -0.00072 -0.00004
Cl3 0.00005 -0.00024 -0.00090
Cl4 0.00024 0.00032 -0.00019
Cl5 -0.00024 0.00001 -0.00016
Cl6 -0.00041 0.00012 0.00152
Cl7 0.00016 -0.00010 -0.00023
Cl8 -0.00026 0.00039 0.00061
Cl9 0.00117 -0.00328 0.00074
Cl10 0.00107 -0.00054 0.00035
Cl11 0.00063 0.00034 -0.00003
Cl12 0.00001 0.00252 -0.00278
Cl13 -0.00044 -0.00043 -0.00118
Cl14 0.00088 -0.00023 -0.00042
Cl15 0.00033 -0.00045 0.00034
Cl16 -0.00016 0.00089 -0.00033
Cl17 0.00000 -0.00071 0.00051
Cl18 -0.00006 -0.00011 -0.00007
Cl19 0.00011 0.00449 0.00220
Cl20 0.00687 -0.00834 0.00192
Cl21 0.00009 0.00047 -0.00008
Cl22 -0.00009 -0.00104 0.00069
Cl23 0.00041 0.00065 -0.00024
Cl24 -0.00055 0.00113 0.00057
Cl25 0.01438 0.00159 -0.00566
Cl26 -0.00015 -0.00004 -0.00035
Cl27 -0.00043 0.00047 0.00080
Cl28 -0.00057 0.00005 -0.00045
Cl29 -0.00015 -0.00029 0.00004
Cl30 0.01505 -0.00214 0.00618
Cl31 -0.10944 0.02401 0.00893
Cl32 -0.00001 0.00054 0.00054
Cl33 0.00059 -0.00005 0.00010
Zn1 0.06516 -0.03882 -0.00696
Zn2 -0.00259 -0.00434 -0.00234
Zn3 0.00722 0.02313 -0.00167
Dy1 0.00062 0.00005 0.00202
Dy2 0.00130 0.00025 0.00035
Dy3 0.00052 0.00133 -0.00130
Bi1 0.00015 0.00090 0.00037
Bi2 -0.00122 -0.00032 0.00023
Bi3 -0.00092 0.00086 -0.00095
Bi4 -0.00167 0.00114 -0.00174
Bi5 0.00141 -0.00173 0.00056
Bi6 0.00074 -0.00230 -0.00089

Cl31 moved by -0.01500 0.00001 0.00000; energy -144221.390204
Cl1 0.00010 0.00063 -0.00043
Cl2 0.00010 0.00061 -0.00016
Cl3 -0.00005 -0.00014 -0.00070
Cl4 0.00024 0.00037 -0.00026
Cl5 -0.00042 0.00042 -0.00045
Cl6 -0.00041 0.00007 0.00132
Cl7 0.00016 -0.00007 -0.00046
Cl8 -0.00044 0.00094 0.00039
Cl9 -0.00253 0.00333 -0.00107
Cl10 0.00020 -0.00068 0.00018
Cl11 0.00061 0.00032 -0.00019
Cl12 -0.00138 -0.00227 0.00052
Cl13 -0.00001 0.00062 0.00101
Cl14 0.00081 -0.00031 -0.00040
Cl15 0.00035 -0.00055 0.00024
Cl16 -0.00012 0.00095 -0.00043
Cl17 0.00002 -0.00060 0.00030
Cl18 -0.00001 0.00013 -0.00001
Cl19 -0.00033 -0.00275 -0.00302
Cl20 -0.00635 0.00775 -0.00041
Cl21 -0.00014 0.00057 -0.00022
Cl22 -0.00008 -0.00106 0.00059
Cl23 0.00037 0.00048 -0.00019
Cl24 -0.00006 0.00031 0.00108
Cl25 -0.01324 -0.00188 0.00513
Cl26 -0.00015 0.00001 -0.00041
Cl27 0.00017 0.00005 0.00023
Cl28 -0.00059 -0.00005 -0.00064
Cl29 0.00006 -0.00034 -0.00026
Cl30 -0.00999 0.00293 -0.00469
Cl31 0.10470 -0.02252 -0.00674
Cl32 -0.00071 -0.00035 -0.00058
Cl33 0.00057 -0.00005 -0.00014
Zn1 -0.06246 0.03360 0.00417
Zn2 0.00341 0.00122 0.00197
Zn3 -0.00773 -0.01900 0.00236
Dy1 0.00058 -0.00013 0.00241
Dy2 -0.00001 -0.00171 0.00019
Dy3 0.00047 0.00130 -0.00074
Bi1 -0.00086 -0.00242 0.00366
Bi2 -0.00073 -0.00035 0.00012
Bi3 -0.00097 0.00099 -0.00074
Bi4 -0.00134 0.00094 -0.00108
Bi5 -0.00326 0.00012 0.00000
Bi6 0.00146 -0.00140 -0.00144

Cl31 moved by 0.00341 0.01461 0.00000; energy -144221.390070
Cl1 0.00009 0.00052 -0.00041
Cl2 0.00008 0.00148 -0.00050
Cl3 -0.00007 -0.00003 -0.00046
Cl4 0.00021 0.00043 -0.00027
Cl5 -0.00055 0.00115 -0.00069
Cl6 -0.00025 0.00002 0.00153
Cl7 0.00004 0.00000 -0.00078
Cl8 -0.00133 0.00248 0.00014
Cl9 -0.00567 0.01067 -0.00509
Cl10 0.00148 0.00000 0.00244
Cl11 0.00065 0.00033 -0.00011
Cl12 0.00415 0.00582 -0.00622
Cl13 -0.00026 -0.00045 0.00097
Cl14 0.00092 0.00030 -0.00050
Cl15 0.00036 -0.00062 0.00026
Cl16 -0.00029 0.00003 0.00033
Cl17 0.00002 -0.00048 0.00015
Cl18 -0.00008 0.00015 0.00026
Cl19 0.00389 0.01124 0.01042
Cl20 -0.00788 0.00888 -0.00060
Cl21 -0.00021 0.00118 -0.00052
Cl22 -0.00006 -0.00107 0.00058
Cl23 0.00068 0.00015 -0.00044
Cl24 -0.00142 0.00147 -0.00251
Cl25 -0.00072 -0.00366 0.00124
Cl26 -0.00014 0.00000 -0.00044
Cl27 0.00029 -0.00031 0.00025
Cl28 -0.00061 -0.00022 -0.00071
Cl29 -0.00005 -0.00052 -0.00017
Cl30 0.00235 -0.00039 -0.00209
Cl31 -0.00293 -0.12544 0.00681
Cl32 -0.00032 -0.00075 -0.00112
Cl33 0.00056 -0.00007 -0.00035
Zn1 -0.01084 0.00826 0.00045
Zn2 -0.00106 0.00390 0.00227
Zn3 0.01711 0.07712 -0.00843
Dy1 0.00062 -0.00032 0.00267
Dy2 0.00277 -0.00388 -0.00266
Dy3 0.00049 0.00146 -0.00043
Bi1 0.00222 -0.00379 0.00701
Bi2 -0.00083 -0.00231 -0.00052
Bi3 -0.00096 0.00100 -0.00114
Bi4 -0.00159 0.00075 0.00004
Bi5 -0.00131 0.00558 0.00082
Bi6 0.00047 -0.00007 -0.00150

Cl31 moved by -0.00341 -0.01461 0.00000; energy -144221.390136
Cl1 0.00033 0.00070 -0.00063
Cl2 -0.00008 -0.00158 0.00030
Cl3 0.00007 -0.00035 -0.00115
Cl4 0.00026 0.00025 -0.00018
Cl5 -0.00011 -0.00073 0.00009
Cl6 -0.00057 0.00017 0.00131
Cl7 0.00029 -0.00016 0.00010
Cl8 0.00062 -0.00115 0.00087
Cl9 0.00438 -0.01084 0.00486
Cl10 -0.00022 -0.00122 -0.00192
Cl11 0.00059 0.00033 -0.00011
Cl12 -0.00543 -0.00542 0.00386
Cl13 -0.00020 0.00062 -0.00115
Cl14 0.00077 -0.00083 -0.00033
Cl15 0.00032 -0.00038 0.00032
Cl16 0.00000 0.00180 -0.00109
Cl17 0.00000 -0.00083 0.00066
Cl18 0.00001 -0.00014 -0.00033
Cl19 -0.00395 -0.00927 -0.01103
Cl20 0.00821 -0.00935 0.00208
Cl21 0.00017 -0.00014 0.00021
Cl22 -0.00010 -0.00103 0.00071
Cl23 0.00009 0.00098 0.00001
Cl24 0.00080 -0.00005 0.00422
Cl25 0.00174 0.00342 -0.00146
Cl26 -0.00015 -0.00003 -0.00032
Cl27 -0.00055 0.00084 0.00079
Cl28 -0.00055 0.00022 -0.00038
Cl29 -0.00004 -0.00011 -0.00005
Cl30 0.00256 0.00135 0.00326
Cl31 0.00058 0.11674 -0.00458
Cl32 -0.00040 0.00093 0.00108
Cl33 0.00060 -0.00003 0.00030
Zn1 0.00997 -0.01029 -0.00279
Zn2 0.00184 -0.00694 -0.00265
Zn3 -0.01628 -0.06650 0.00847
Dy1 0.00058 0.00023 0.00175
Dy2 -0.00145 0.00243 0.00317
Dy3 0.00050 0.00117 -0.00161
Bi1 -0.00296 0.00219 -0.00304
Bi2 -0.00111 0.00162 0.00088
Bi3 -0.00092 0.00085 -0.00056
Bi4 -0.00141 0.00134 -0.00285
Bi5 -0.00055 -0.00716 -0.00024
Bi6 0.00173 -0.00363 -0.00086

Cl31 moved by 0.00146 0.00358 0.01449; energy -144221.390845
Cl1 0.00024 0.00053 -0.00030
Cl2 0.00000 0.00019 -0.00026
Cl3 0.00004 -0.00015 -0.00097
Cl4 0.00023 0.00035 0.00004
Cl5 -0.00043 0.00050 -0.00005
Cl6 -0.00036 0.00036 0.00256
Cl7 0.00027 -0.00017 0.00016
Cl8 -0.00054 0.00109 0.00011
Cl9 -0.00215 0.00231 -0.00308
Cl10 0.00160 0.00120 0.00394
Cl11 0.00061 0.00042 0.00082
Cl12 -0.00241 -0.00193 -0.00029
Cl13 -0.00057 0.00126 0.00142
Cl14 0.00085 0.00019 -0.00016
Cl15 0.00024 -0.00037 0.00057
Cl16 -0.00023 0.00131 0.00045
Cl17 0.00000 -0.00090 0.00103
Cl18 -0.00005 0.00015 0.00082
Cl19 0.00307 0.00803 0.00470
Cl20 -0.00148 0.00058 -0.00130
Cl21 -0.00014 0.00071 0.00005
Cl22 -0.00014 -0.00107 0.00118
Cl23 0.00035 0.00037 -0.00002
Cl24 0.00011 -0.00191 0.00319
Cl25 -0.00334 -0.00131 0.00353
Cl26 -0.00014 -0.00016 -0.00010
Cl27 0.00035 -0.00044 0.00122
Cl28 -0.00063 -0.00017 0.00011
Cl29 -0.00019 -0.00045 0.00115
Cl30 0.00604 -0.00157 0.00316
Cl31 0.00241 -0.02572 -0.01446
Cl32 -0.00027 -0.00027 0.00053
Cl33 0.00057 -0.00009 0.00068
Zn1 -0.00546 0.00250 0.00147
Zn2 0.00113 0.00084 0.00105
Zn3 0.00305 0.01572 0.00069
Dy1 0.00056 -0.00002 0.00082
Dy2 0.00164 -0.00267 -0.00107
Dy3 0.00032 0.00159 -0.00268
Bi1 -0.00009 0.00040 0.00399
Bi2 -0.00133 -0.00202 -0.00032
Bi3 -0.00093 0.00051 -0.00302
Bi4 -0.00146 0.00141 -0.00285
Bi5 -0.00209 0.00026 -0.00488
Bi6 0.00074 -0.00140 -0.00364

Cl31 moved by -0.00146 -0.00358 -0.01449; energy -144221.390828
Cl1 0.00019 0.00069 -0.00073
Cl2 0.00000 -0.00029 0.00006
Cl3 -0.00004 -0.00023 -0.00063
Cl4 0.00024 0.00034 -0.00049
Cl5 -0.00024 -0.00008 -0.00055
Cl6 -0.00047 -0.00016 0.00028
Cl7 0.00005 0.00001 -0.00085
Cl8 -0.00017 0.00024 0.00089
Cl9 0.00075 -0.00226 0.00278
Cl10 -0.00034 -0.00248 -0.00354
Cl11 0.00063 0.00025 -0.00103
Cl12 0.00104 0.00216 -0.00194
Cl13 0.00009 -0.00104 -0.00154
Cl14 0.00084 -0.00074 -0.00066
Cl15 0.00044 -0.00063 0.00001
Cl16 -0.00005 0.00054 -0.00120
Cl17 0.00002 -0.00041 -0.00022
Cl18 -0.00003 -0.00013 -0.00089
Cl19 -0.00320 -0.00617 -0.00547
Cl20 0.00199 -0.00130 0.00278
Cl21 0.00009 0.00033 -0.00035
Cl22 -0.00003 -0.00103 0.00011
Cl23 0.00042 0.00076 -0.00040
Cl24 -0.00073 0.00327 -0.00148
Cl25 0.00441 0.00107 -0.00381
Cl26 -0.00015 0.00013 -0.00066
Cl27 -0.00060 0.00094 -0.00018
Cl28 -0.00053 0.00018 -0.00119
Cl29 0.00010 -0.00019 -0.00135
Cl30 -0.00105 0.00245 -0.00197
Cl31 -0.00291 0.02397 0.01617
Cl32 -0.00045 0.00046 -0.00058
Cl33 0.00059 -0.00002 -0.00072
Zn1 0.00386 -0.00441 -0.00357
Zn2 -0.00034 -0.00390 -0.00143
Zn3 -0.00333 -0.01175 -0.00016
Dy1 0.00063 -0.00006 0.00360
Dy2 -0.00033 0.00119 0.00159
Dy3 0.00067 0.00105 0.00062
Bi1 -0.00063 -0.00197 0.00004
Bi2 -0.00062 0.00135 0.00066
Bi3 -0.00096 0.00133 0.00131
Bi4 -0.00154 0.00068 0.00003
Bi5 0.00022 -0.00183 0.00540
Bi6 0.00147 -0.00231 0.00128

Cl32 moved by 0.01500 -0.00001 0.00000; energy -144221.390412
Cl1 -0.00013 -0.00051 -0.00029
Cl2 -0.00001 0.00001 -0.00013
Cl3 -0.00025 -0.00033 -0.00041
Cl4 0.00031 0.00017 -0.00039
Cl5 -0.00034 0.00024 -0.00043
Cl6 -0.00036 0.00025 0.00143
Cl7 0.00002 0.00004 -0.00015
Cl8 -0.00036 0.00067 0.00048
Cl9 -0.00058 0.00028 -0.00042
Cl10 0.00066 -0.00420 -0.00026
Cl11 0.00044 0.00031 -0.00090
Cl12 0.01207 0.00092 -0.00213
Cl13 -0.00024 0.00008 -0.00013
Cl14 0.00436 -0.00002 -0.00196
Cl15 0.00046 -0.00077 0.00041
Cl16 -0.00013 0.00088 -0.00047
Cl17 -0.00068 -0.00287 0.00190
Cl18 0.00000 -0.00007 -0.00027
Cl19 -0.00009 0.00089 -0.00061
Cl20 0.00051 -0.00002 -0.00008
Cl21 0.00020 -0.00074 -0.00008
Cl22 -0.00001 -0.00118 0.00062
Cl23 0.00892 0.00375 0.00584
Cl24 -0.00030 0.00069 0.00083
Cl25 0.00424 0.00567 -0.00504
Cl26 -0.00027 0.00031 -0.00047
Cl27 -0.00014 0.00027 0.00045
Cl28 -0.00191 -0.00042 -0.00435
Cl29 -0.00001 -0.00035 -0.00021
Cl30 0.00258 0.00045 0.00033
Cl31 -0.00015 -0.00096 0.00094
Cl32 -0.07663 -0.01507 0.03057
Cl33 0.00079 0.00029 0.00149
Zn1 -0.00176 -0.00104 -0.00005
Zn2 0.03634 0.00310 -0.04105
Zn3 -0.00090 0.00119 0.00044
Dy1 0.00135 -0.00042 0.00330
Dy2 0.00061 -0.00067 0.00051
Dy3 0.00048 0.00141 -0.00151
Bi1 -0.00029 -0.00092 0.00217
Bi2 -0.00054 0.00138 0.00037
Bi3 -0.00120 0.00149 -0.00055
Bi4 0.00562 -0.00140 0.00343
Bi5 -0.00102 -0.00077 0.00044
Bi6 0.00834 0.00802 0.00638

Cl32 moved by -0.01500 0.00001 0.00000; energy -144221.390417
Cl1 0.00056 0.00176 -0.00076
Cl2 0.00001 -0.00011 -0.00007
Cl3 0.00024 -0.00005 -0.00120
Cl4 0.00016 0.00052 -0.00006
Cl5 -0.00032 0.00018 -0.00017
Cl6 -0.00048 -0.00003 0.00142
Cl7 0.00030 -0.00021 -0.00054
Cl8 -0.00034 0.00065 0.00052
Cl9 -0.00079 -0.00024 0.00012
Cl10 0.00060 0.00294 0.00080
Cl11 0.00080 0.00036 0.00072
Cl12 -0.01333 -0.00055 0.00011
Cl13 -0.00022 0.00010 -0.00004
Cl14 -0.00263 -0.00048 0.00112
Cl15 0.00022 -0.00023 0.00017
Cl16 -0.00015 0.00096 -0.00029
Cl17 0.00071 0.00159 -0.00111
Cl18 -0.00007 0.00008 0.00019
Cl19 -0.00010 0.00086 -0.00018
Cl20 -0.00006 -0.00070 0.00151
Cl21 -0.00024 0.00178 -0.00022
Cl22 -0.00016 -0.00091 0.00066
Cl23 -0.00832 -0.00275 -0.00649
Cl24 -0.00032 0.00074 0.00083
Cl25 -0.00313 -0.00597 0.00479
Cl26 -0.00002 -0.00034 -0.00029
Cl27 -0.00012 0.00025 0.00058
Cl28 0.00074 0.00042 0.00329
Cl29 -0.00008 -0.00028 -0.00002
Cl30 0.00242 0.00045 0.00089
Cl31 -0.00086 -0.00089 0.00080
Cl32 0.07692 0.01533 -0.03258
Cl33 0.00036 -0.00040 -0.00155
Zn1 0.00053 -0.00108 -0.00223
Zn2 -0.03648 -0.00640 0.04292
Zn3 0.00075 0.00308 0.00021
Dy1 -0.00015 0.00036 0.00113
Dy2 0.00070 -0.00079 0.00001
Dy3 0.00052 0.00121 -0.00052
Bi1 -0.00042 -0.00065 0.00183
Bi2 -0.00139 -0.00208 -0.00001
Bi3 -0.00068 0.00035 -0.00115
Bi4 -0.00881 0.00370 -0.00648
Bi5 -0.00084 -0.00081 0.00010
Bi6 -0.00604 -0.01174 -0.00876

Cl32 moved by 0.00341 0.01461 0.00000; energy -144221.390626
Cl1 0.00063 0.00671 -0.00285
Cl2 0.00005 0.00008 -0.00006
Cl3 -0.00017 0.00025 -0.00091
Cl4 0.00041 -0.00012 -0.00009
Cl5 -0.00033 0.00015 -0.00021
Cl6 -0.00300 0.00268 0.00469
Cl7 0.00031 -0.00019 -0.00096
Cl8 -0.00044 0.00081 0.00061
Cl9 -0.00054 0.00049 -0.00077
Cl10 0.00000 0.00530 0.00127
Cl11 0.00186 -0.00002 0.00583
Cl12 0.00160 -0.00068 0.00097
Cl13 -0.00014 -0.00005 0.00017
Cl14 0.00026 0.00444 -0.00028
Cl15 -0.00004 0.00059 0.00038
Cl16 -0.00017 0.00091 -0.00004
Cl17 0.00121 0.00215 -0.00196
Cl18 -0.00025 -0.00026 0.00091
Cl19 -0.00004 0.00082 0.00024
Cl20 0.00127 -0.00034 0.00550
Cl21 -0.00432 0.00732 -0.00166
Cl22 -0.00019 -0.00020 0.00056
Cl23 0.00551 -0.00050 0.00303
Cl24 -0.00035 0.00077 0.00080
Cl25 0.00740 0.00810 -0.00757
Cl26 -0.00011 -0.00025 -0.00053
Cl27 -0.00006 0.00031 0.00048
Cl28 -0.00096 -0.00233 -0.00250
Cl29 -0.00009 -0.00005 0.00004
Cl30 0.00255 0.00047 -0.00001
Cl31 0.00000 -0.00187 0.00070
Cl32 -0.03249 -0.04225 0.00652
Cl33 0.00015 -0.00091 -0.00325
Zn1 -0.00223 -0.00128 0.00148
Zn2 0.01545 0.00430 -0.01931
Zn3 -0.00094 0.00387 -0.00108
Dy1 0.00048 0.00285 0.00228
Dy2 0.00079 -0.00086 -0.00083
Dy3 0.00064 0.00002 0.00045
Bi1 -0.00023 -0.00124 0.00239
Bi2 0.00202 -0.00840 0.00076
Bi3 -0.00033 -0.00100 -0.00360
Bi4 0.00168 0.00069 0.00409
Bi5 -0.00113 -0.00045 0.00003
Bi6 0.00429 0.00914 0.00427

Cl32 moved by -0.00341 -0.01461 0.00000; energy -144221.390623
Cl1 -0.00023 -0.00550 0.00183
Cl2 -0.00006 -0.00019 -0.00014
Cl3 0.00016 -0.00063 -0.00067
Cl4 0.00006 0.00080 -0.00037
Cl5 -0.00033 0.00027 -0.00040
Cl6 0.00222 -0.00253 -0.00190
Cl7 0.00001 0.00003 0.00026
Cl8 -0.00027 0.00052 0.00038
Cl9 -0.00084 -0.00046 0.00047
Cl10 0.00133 -0.00666 -0.00075
Cl11 -0.00065 0.00069 -0.00614
Cl12 -0.00287 0.00091 -0.00326
Cl13 -0.00033 0.00023 -0.00035
Cl14 0.00148 -0.00490 -0.00058
Cl15 0.00073 -0.00160 0.00020
Cl16 -0.00012 0.00093 -0.00073
Cl17 -0.00119 -0.00347 0.00278
Cl18 0.00018 0.00027 -0.00101
Cl19 -0.00015 0.00093 -0.00107
Cl20 -0.00080 -0.00040 -0.00410
Cl21 0.00416 -0.00609 0.00135
Cl22 0.00002 -0.00190 0.00072
Cl23 -0.00477 0.00164 -0.00347
Cl24 -0.00027 0.00066 0.00085
Cl25 -0.00642 -0.00847 0.00743
Cl26 -0.00018 0.00022 -0.00023
Cl27 -0.00020 0.00021 0.00055
Cl28 -0.00020 0.00235 0.00144
Cl29 0.00000 -0.00059 -0.00028
Cl30 0.00244 0.00044 0.00123
Cl31 -0.00102 0.00004 0.00103
Cl32 0.03202 0.04297 -0.00581
Cl33 0.00101 0.00080 0.00318
Zn1 0.00101 -0.00086 -0.00378
Zn2 -0.01468 -0.00704 0.01904
Zn3 0.00080 0.00038 0.00181
Dy1 0.00071 -0.00295 0.00217
Dy2 0.00052 -0.00060 0.00139
Dy3 0.00036 0.00260 -0.00247
Bi1 -0.00048 -0.00032 0.00163
Bi2 -0.00392 0.00768 -0.00042
Bi3 -0.00157 0.00287 0.00195
Bi4 -0.00465 0.00143 -0.00692
Bi5 -0.00072 -0.00114 0.00054
Bi6 -0.00231 -0.01359 -0.00737

Cl32 moved by 0.00146 0.00358 0.01449; energy -144221.390295
Cl1 0.00145 0.00821 -0.00364
Cl2 0.00014 0.00001 0.00052
Cl3 0.00066 0.00011 -0.00311
Cl4 0.00018 0.00045 0.00057
Cl5 -0.00017 0.00019 0.00153
Cl6 -0.00293 0.00274 0.00489
Cl7 0.00041 -0.00024 0.00128
Cl8 -0.00056 0.00114 0.00136
Cl9 -0.00051 -0.00090 0.00123
Cl10 -0.00020 -0.00077 -0.00160
Cl11 0.00171 0.00052 0.00604
Cl12 0.00082 0.00052 0.00374
Cl13 0.00031 -0.00029 0.00105
Cl14 0.00338 -0.00314 -0.00179
Cl15 0.00003 0.00012 0.00105
Cl16 0.00000 0.00109 0.00138
Cl17 -0.00076 -0.00276 0.00183
Cl18 -0.00027 0.00014 0.00257
Cl19 0.00017 0.00094 0.00227
Cl20 0.00255 0.00503 0.01838
Cl21 -0.00221 0.00333 -0.00275
Cl22 -0.00017 -0.00086 0.00144
Cl23 0.00597 0.00177 0.00206
Cl24 -0.00036 0.00100 0.00135
Cl25 -0.00479 -0.00801 0.00375
Cl26 -0.00010 -0.00056 0.00030
Cl27 0.00015 -0.00002 0.00229
Cl28 0.00121 0.00010 0.00917
Cl29 -0.00014 -0.00038 0.00210
Cl30 0.00234 0.00015 0.00221
Cl31 0.00018 -0.00237 0.00163
Cl32 0.02038 -0.01140 -0.09526
Cl33 0.00096 -0.00014 0.00216
Zn1 -0.00026 0.00065 -0.00387
Zn2 -0.03029 -0.00325 0.03708
Zn3 -0.00394 0.00440 -0.00330
Dy1 0.00046 0.00107 -0.00267
Dy2 0.00075 -0.00178 -0.00469
Dy3 0.00016 0.00168 -0.00442
Bi1 -0.00041 -0.00068 -0.00150
Bi2 0.00228 -0.00170 0.00548
Bi3 -0.00036 -0.00085 -0.00594
Bi4 0.00004 0.00345 0.00748
Bi5 -0.00115 0.00006 -0.00453
Bi6 0.00292 0.00124 0.01089

Cl32 moved by -0.00146 -0.00358 -0.01449; energy -144221.390298
Cl1 -0.00107 -0.00713 0.00266
Cl2 -0.00014 -0.00011 -0.00072
Cl3 -0.00066 -0.00050 0.00151
Cl4 0.00030 0.00023 -0.00103
Cl5 -0.00049 0.00024 -0.00213
Cl6 0.00216 -0.00258 -0.00209
Cl7 -0.00009 0.00007 -0.00197
Cl8 -0.00014 0.00019 -0.00036
Cl9 -0.00087 0.00094 -0.00154
Cl10 0.00147 -0.00039 0.00215
Cl11 -0.00050 0.00015 -0.00636
Cl12 -0.00203 -0.00025 -0.00600
Cl13 -0.00077 0.00046 -0.00122
Cl14 -0.00173 0.00260 0.00099
Cl15 0.00066 -0.00114 -0.00047
Cl16 -0.00028 0.00075 -0.00215
Cl17 0.00078 0.00144 -0.00100
Cl18 0.00020 -0.00013 -0.00266
Cl19 -0.00035 0.00081 -0.00308
Cl20 -0.00205 -0.00556 -0.01646
Cl21 0.00220 -0.00234 0.00246
Cl22 0.00000 -0.00125 -0.00016
Cl23 -0.00530 -0.00065 -0.00248
Cl24 -0.00027 0.00043 0.00031
Cl25 0.00589 0.00778 -0.00409
Cl26 -0.00019 0.00054 -0.00106
Cl27 -0.00041 0.00054 -0.00126
Cl28 -0.00238 -0.00010 -0.01070
Cl29 0.00004 -0.00026 -0.00233
Cl30 0.00265 0.00076 -0.00100
Cl31 -0.00118 0.00053 0.00010
Cl32 -0.01839 0.01275 0.09421
Cl33 0.00019 0.00005 -0.00220
Zn1 -0.00099 -0.00278 0.00161
Zn2 0.02882 -0.00036 -0.03541
Zn3 0.00374 -0.00012 0.00403
Dy1 0.00076 -0.00117 0.00713
Dy2 0.00055 0.00031 0.00522
Dy3 0.00084 0.00095 0.00236
Bi1 -0.00030 -0.00089 0.00552
Bi2 -0.00428 0.00105 -0.00517
Bi3 -0.00154 0.00272 0.00426
Bi4 -0.00323 -0.00118 -0.01056
Bi5 -0.00071 -0.00163 0.00508
Bi6 -0.00090 -0.00576 -0.01397

Cl33 moved by 0.01500 -0.00001 0.00000; energy -144221.390500
Cl1 0.00006 0.00049 -0.00050
Cl2 -0.00007 0.00007 -0.00006
Cl3 -0.00002 -0.00032 -0.00100
Cl4 0.00302 0.00060 0.00097
Cl5 -0.00042 0.00046 -0.00134
Cl6 -0.00055 -0.00009 0.00143
Cl7 -0.00331 0.00038 0.00337
Cl8 -0.00044 0.00078 0.00039
Cl9 -0.00066 0.00002 -0.00009
Cl10 0.00065 -0.00095 0.00015
Cl11 0.00067 -0.00076 0.00034
Cl12 -0.00068 0.00013 -0.00115
Cl13 -0.00022 -0.00001 -0.00014
Cl14 0.00099 -0.00315 -0.00481
Cl15 0.00026 -0.00080 0.00036
Cl16 -0.00011 0.00084 -0.00033
Cl17 0.00198 0.00512 0.00331
Cl18 -0.00030 -0.00105 -0.00063
Cl19 -0.00007 0.00085 -0.00043
Cl20 0.00025 -0.00035 0.00078
Cl21 -0.00004 0.00273 0.00119
Cl22 -0.00005 -0.00420 0.00131
Cl23 -0.00050 0.00161 -0.00147
Cl24 -0.00030 0.00067 0.00090
Cl25 0.00053 -0.00014 -0.00018
Cl26 0.00939 0.00314 -0.00444
Cl27 -0.00018 0.00013 0.00068
Cl28 0.01445 -0.00430 0.00475
Cl29 -0.00024 -0.00023 -0.00018
Cl30 0.00251 0.00041 0.00062
Cl31 -0.00050 -0.00094 0.00086
Cl32 -0.00015 -0.00039 0.00047
Cl33 -0.06607 -0.00849 -0.00167
Zn1 -0.00064 -0.00107 -0.00113
Zn2 0.00058 -0.00140 -0.00029
Zn3 -0.00013 0.00216 0.00036
Dy1 0.01719 -0.00689 -0.00843
Dy2 0.00061 -0.00058 0.00067
Dy3 0.00914 0.01110 -0.00932
Bi1 0.00013 -0.00098 0.00142
Bi2 0.00032 0.00068 0.00083
Bi3 -0.00041 0.00248 -0.00147
Bi4 0.01163 0.00399 0.01548
Bi5 -0.00098 -0.00062 0.00028
Bi6 0.00266 -0.00114 -0.00186

Cl33 moved by -0.01500 0.00001 0.00000; energy -144221.390486
Cl1 0.00036 0.00071 -0.00053
Cl2 0.00006 -0.00017 -0.00014
Cl3 0.00002 -0.00006 -0.00061
Cl4 -0.00258 0.00003 -0.00144
Cl5 -0.00024 -0.00003 0.00072
Cl6 -0.00027 0.00028 0.00142
Cl7 0.00366 -0.00053 -0.00393
Cl8 -0.00027 0.00055 0.00061
Cl9 -0.00072 0.00001 -0.00022
Cl10 0.00062 -0.00028 0.00038
Cl11 0.00056 0.00142 -0.00055
Cl12 -0.00067 0.00013 -0.00112
Cl13 -0.00024 0.00019 -0.00004
Cl14 0.00070 0.00266 0.00404
Cl15 0.00041 -0.00023 0.00021
Cl16 -0.00017 0.00099 -0.00044
Cl17 -0.00198 -0.00637 -0.00247
Cl18 0.00022 0.00105 0.00055
Cl19 -0.00012 0.00090 -0.00038
Cl20 0.00024 -0.00034 0.00072
Cl21 0.00000 -0.00174 -0.00153
Cl22 -0.00011 0.00211 -0.00003
Cl23 0.00129 -0.00045 0.00102
Cl24 -0.00032 0.00076 0.00076
Cl25 0.00057 -0.00011 -0.00010
Cl26 -0.00959 -0.00306 0.00352
Cl27 -0.00008 0.00039 0.00036
Cl28 -0.01538 0.00406 -0.00557
Cl29 0.00016 -0.00040 -0.00004
Cl30 0.00248 0.00049 0.00060
Cl31 -0.00052 -0.00090 0.00087
Cl32 -0.00058 0.00060 -0.00053
Cl33 0.06652 0.00894 0.00171
Zn1 -0.00059 -0.00104 -0.00115
Zn2 0.00019 -0.00167 -0.00008
Zn3 -0.00003 0.00211 0.00033
Dy1 -0.01539 0.00621 0.01216
Dy2 0.00070 -0.00088 -0.00014
Dy3 -0.00830 -0.00848 0.00723
Bi1 -0.00084 -0.00059 0.00260
Bi2 -0.00230 -0.00135 -0.00048
Bi3 -0.00149 -0.00060 -0.00024
Bi4 -0.01467 -0.00182 -0.01783
Bi5 -0.00088 -0.00096 0.00026
Bi6 -0.00045 -0.00254 -0.00052

Cl33 moved by 0.00341 0.01461 0.00000; energy -144221.390492
Cl1 0.00031 0.00191 -0.00074
Cl2 -0.00003 -0.00016 0.00002
Cl3 -0.00008 -0.00007 -0.00060
Cl4 0.00122 0.00550 0.00027
Cl5 -0.00041 -0.00010 0.00123
Cl6 -0.00085 0.00086 0.00167
Cl7 -0.00026 -0.00520 0.00285
Cl8 -0.00033 0.00063 0.00072
Cl9 -0.00063 -0.00004 0.00001
Cl10 0.00042 0.00020 0.00000
Cl11 -0.00239 0.00584 -0.00048
Cl12 -0.00063 0.00008 -0.00118
Cl13 -0.00036 0.00061 -0.00009
Cl14 0.00032 0.00033 0.00152
Cl15 0.00046 0.00354 0.00120
Cl16 -0.00026 0.00144 -0.00035
Cl17 0.00824 0.01028 0.00820
Cl18 0.00002 0.00120 0.00091
Cl19 -0.00013 0.00107 -0.00041
Cl20 0.00024 -0.00037 0.00071
Cl21 -0.00028 0.00173 0.00055
Cl22 -0.00143 0.00512 0.00019
Cl23 -0.00109 0.00267 -0.00486
Cl24 -0.00019 0.00038 0.00082
Cl25 0.00057 -0.00008 -0.00035
Cl26 0.00465 -0.00243 -0.00300
Cl27 0.00010 0.00000 -0.00181
Cl28 -0.00218 0.00029 -0.00410
Cl29 -0.00095 0.00074 -0.00142
Cl30 0.00249 0.00019 0.00032
Cl31 -0.00051 -0.00094 0.00084
Cl32 0.00002 -0.00094 0.00018
Cl33 -0.02337 -0.06321 0.00141
Zn1 -0.00060 -0.00104 -0.00095
Zn2 0.00048 -0.00134 -0.00004
Zn3 -0.00009 0.00214 0.00035
Dy1 0.00230 0.00597 0.00076
Dy2 0.00083 -0.00146 -0.00065
Dy3 0.00823 0.02703 -0.01459
Bi1 -0.00047 0.00031 0.00121
Bi2 -0.00011 -0.00216 -0.00039
Bi3 0.00078 -0.00692 -0.00081
Bi4 0.00383 0.01277 0.00773
Bi5 -0.00069 -0.00158 0.00166
Bi6 0.00279 -0.00476 0.00149

Cl33 moved by -0.00341 -0.01461 0.00000; energy -144221.390499
Cl1 0.00012 -0.00070 -0.00029
Cl2 0.00003 0.00006 -0.00022
Cl3 0.00008 -0.00031 -0.00101
Cl4 -0.00084 -0.00490 -0.00077
Cl5 -0.00026 0.00052 -0.00184
Cl6 0.00003 -0.00066 0.00119
Cl7 0.00059 0.00505 -0.00342
Cl8 -0.00038 0.00070 0.00028
Cl9 -0.00075 0.00007 -0.00032
Cl10 0.00085 -0.00144 0.00053
Cl11 0.00371 -0.00532 0.00028
Cl12 -0.00071 0.00018 -0.00110
Cl13 -0.00010 -0.00043 -0.00009
Cl14 0.00136 -0.00089 -0.00233
Cl15 0.00023 -0.00452 -0.00061
Cl16 -0.00002 0.00040 -0.00041
Cl17 -0.00793 -0.01122 -0.00716
Cl18 -0.00009 -0.00117 -0.00098
Cl19 -0.00006 0.00068 -0.00040
Cl20 0.00025 -0.00031 0.00078
Cl21 0.00025 -0.00080 -0.00093
Cl22 0.00123 -0.00711 0.00110
Cl23 0.00187 -0.00158 0.00454
Cl24 -0.00044 0.00104 0.00083
Cl25 0.00053 -0.00017 0.00007
Cl26 -0.00490 0.00238 0.00224
Cl27 -0.00035 0.00052 0.00279
Cl28 0.00092 -0.00020 0.00300
Cl29 0.00084 -0.00136 0.00117
Cl30 0.00250 0.00072 0.00089
Cl31 -0.00051 -0.00089 0.00090
Cl32 -0.00075 0.00116 -0.00025
Cl33 0.02379 0.06130 -0.00056
Zn1 -0.00062 -0.00108 -0.00132
Zn2 0.00029 -0.00173 -0.00031
Zn3 -0.00007 0.00213 0.00035
Dy1 -0.00106 -0.00611 0.00357
Dy2 0.00048 -0.00001 0.00119
Dy3 -0.00678 -0.02280 0.01121
Bi1 -0.00024 -0.00186 0.00283
Bi2 -0.00187 0.00155 0.00071
Bi3 -0.00269 0.00877 -0.00091
Bi4 -0.00674 -0.01064 -0.01024
Bi5 -0.00116 -0.00001 -0.00108
Bi6 -0.00061 0.00102 -0.00389

Cl33 moved by 0.00146 0.00358 0.01449; energy -144221.390272
Cl1 -0.00055 0.00214 -0.00128
Cl2 -0.00020 0.00020 0.00059
Cl3 -0.00040 0.00026 0.00008
Cl4 -0.00045 0.00552 -0.00106
Cl5 -0.00035 0.00044 0.00172
Cl6 -0.00032 -0.00052 -0.00181
Cl7 -0.00210 -0.00143 0.03420
Cl8 -0.00087 0.00116 0.00156
Cl9 -0.00009 -0.00037 0.00218
Cl10 0.00046 0.00074 0.00001
Cl11 -0.00004 0.00187 -0.00395
Cl12 -0.00107 -0.00018 0.00006
Cl13 -0.00002 0.00008 0.00037
Cl14 -0.00077 0.00328 0.00397
Cl15 -0.00035 -0.00311 -0.00091
Cl16 -0.00016 0.00110 -0.00018
Cl17 0.00488 0.00820 -0.00052
Cl18 0.00000 0.00185 0.00059
Cl19 -0.00010 0.00108 0.00123
Cl20 0.00071 -0.00013 0.00183
Cl21 -0.00120 0.01161 0.00644
Cl22 0.00060 0.00010 -0.00176
Cl23 0.00143 -0.00297 0.00220
Cl24 -0.00029 0.00027 0.00153
Cl25 0.00002 -0.00091 0.00106
Cl26 -0.00281 -0.00250 0.00048
Cl27 0.00008 -0.00032 0.00154
Cl28 0.00330 -0.00333 -0.00244
Cl29 0.00025 -0.00116 0.00052
Cl30 0.00250 -0.00002 0.00214
Cl31 -0.00039 -0.00128 0.00164
Cl32 0.00123 -0.00376 0.00299
Cl33 -0.01050 -0.01460 -0.09464
Zn1 -0.00057 -0.00044 -0.00358
Zn2 0.00094 -0.00098 -0.00278
Zn3 -0.00028 0.00256 -0.00228
Dy1 -0.00079 -0.00098 0.01624
Dy2 0.00111 -0.00219 -0.00214
Dy3 -0.00089 0.00402 0.01417
Bi1 0.00045 -0.00012 -0.00520
Bi2 0.00278 -0.00671 0.00163
Bi3 -0.00143 -0.00175 0.00427
Bi4 0.00701 0.00252 0.01696
Bi5 -0.00115 0.00040 -0.00209
Bi6 0.00037 0.00039 0.00441

Cl33 moved by -0.00146 -0.00358 -0.01449; energy -144221.390275
Cl1 0.00095 -0.00089 0.00022
Cl2 0.00020 -0.00031 -0.00078
Cl3 0.00039 -0.00062 -0.00168
Cl4 0.00091 -0.00489 0.00060
Cl5 -0.00032 -0.00001 -0.00228
Cl6 -0.00050 0.00070 0.00461
Cl7 0.00251 0.00135 -0.03608
Cl8 0.00017 0.00016 -0.00055
Cl9 -0.00128 0.00040 -0.00247
Cl10 0.00080 -0.00194 0.00050
Cl11 0.00126 -0.00116 0.00371
Cl12 -0.00028 0.00044 -0.00231
Cl13 -0.00044 0.00009 -0.00054
Cl14 0.00239 -0.00372 -0.00464
Cl15 0.00102 0.00208 0.00148
Cl16 -0.00012 0.00074 -0.00056
Cl17 -0.00479 -0.00941 0.00126
Cl18 -0.00008 -0.00183 -0.00065
Cl19 -0.00009 0.00067 -0.00201
Cl20 -0.00021 -0.00055 -0.00032
Cl21 0.00113 -0.01027 -0.00656
Cl22 -0.00075 -0.00227 0.00303
Cl23 -0.00064 0.00403 -0.00257
Cl24 -0.00034 0.00118 0.00013
Cl25 0.00107 0.00065 -0.00133
Cl26 0.00246 0.00247 -0.00119
Cl27 -0.00034 0.00083 -0.00045
Cl28 -0.00446 0.00335 0.00125
Cl29 -0.00033 0.00051 -0.00071
Cl30 0.00249 0.00094 -0.00090
Cl31 -0.00063 -0.00056 0.00011
Cl32 -0.00190 0.00385 -0.00297
Cl33 0.00989 0.01399 0.09413
Zn1 -0.00065 -0.00167 0.00126
Zn2 -0.00016 -0.00207 0.00238
Zn3 0.00011 0.00171 0.00293
Dy1 0.00267 0.00037 -0.01237
Dy2 0.00020 0.00073 0.00261
Dy3 0.00201 -0.00097 -0.01640
Bi1 -0.00119 -0.00144 0.00920
Bi2 -0.00465 0.00592 -0.00121
Bi3 -0.00044 0.00362 -0.00596
Bi4 -0.00914 -0.00011 -0.01787
Bi5 -0.00072 -0.00197 0.00257
Bi6 0.00182 -0.00410 -0.00663

Zn1 moved by 0.01500 -0.00001 0.00000; energy -144221.390157
Cl1 -0.00020 0.00094 -0.00026
Cl2 0.00079 0.00198 0.00006
Cl3 -0.00067 -0.00004 -0.00038
Cl4 0.00023 0.00029 -0.00015
Cl5 -0.00028 0.00008 0.00015
Cl6 -0.00056 0.00020 0.00148
Cl7 0.00024 0.00008 -0.00016
Cl8 0.00003 0.00076 0.00115
Cl9 0.00430 0.01502 0.00149
Cl10 -0.00091 -0.00070 -0.00104
Cl11 0.00058 0.00030 -0.00004
Cl12 0.00221 0.00005 -0.00310
Cl13 0.00008 -0.00068 0.00077
Cl14 0.00079 -0.00056 -0.00055
Cl15 0.00038 -0.00065 0.00027
Cl16 -0.00021 0.00070 0.00015
Cl17 -0.00001 -0.00071 0.00038
Cl18 -0.00006 0.00002 0.00033
Cl19 0.00087 0.00271 0.00239
Cl20 -0.00331 0.00152 -0.00051
Cl21 -0.00016 0.00054 -0.00047
Cl22 -0.00008 -0.00117 0.00058
Cl23 0.00021 0.00015 0.00051
Cl24 0.00062 0.00089 0.00201
Cl25 0.02559 0.01075 -0.04019
Cl26 -0.00019 0.00015 -0.00037
Cl27 0.00098 0.00032 -0.00094
Cl28 -0.00049 -0.00009 -0.00044
Cl29 0.00023 -0.00009 -0.00080
Cl30 0.02945 0.01118 0.02889
Cl31 0.06134 -0.02505 -0.00386
Cl32 -0.00150 -0.00130 0.00080
Cl33 0.00055 -0.00003 0.00002
Zn1 -0.11008 -0.00610 0.01341
Zn2 0.00306 0.00892 0.00189
Zn3 -0.00355 -0.01315 0.00192
Dy1 0.00062 -0.00021 0.00173
Dy2 0.00152 -0.00104 -0.00125
Dy3 0.00038 0.00105 -0.00063
Bi1 -0.00535 -0.00961 0.00060
Bi2 0.00023 0.00037 0.00042
Bi3 -0.00092 0.00129 -0.00119
Bi4 -0.00166 0.00180 -0.00107
Bi5 -0.00825 0.00149 -0.00083
Bi6 0.00317 -0.00238 -0.00320

Zn1 moved by -0.01500 0.00001 0.00000; energy -144221.390162
Cl1 0.00062 0.00028 -0.00077
Cl2 -0.00080 -0.00209 -0.00025
Cl3 0.00066 -0.00033 -0.00120
Cl4 0.00024 0.00040 -0.00031
Cl5 -0.00038 0.00034 -0.00075
Cl6 -0.00026 -0.00001 0.00136
Cl7 0.00008 -0.00025 -0.00053
Cl8 -0.00073 0.00057 -0.00015
Cl9 -0.00531 -0.01446 -0.00190
Cl10 0.00220 -0.00053 0.00159
Cl11 0.00066 0.00037 -0.00018
Cl12 -0.00356 0.00020 0.00084
Cl13 -0.00053 0.00086 -0.00094
Cl14 0.00090 0.00003 -0.00027
Cl15 0.00030 -0.00035 0.00031
Cl16 -0.00008 0.00114 -0.00091
Cl17 0.00003 -0.00060 0.00043
Cl18 -0.00001 -0.00001 -0.00041
Cl19 -0.00106 -0.00097 -0.00320
Cl20 0.00381 -0.00220 0.00201
Cl21 0.00011 0.00050 0.00017
Cl22 -0.00008 -0.00094 0.00070
Cl23 0.00057 0.00098 -0.00094
Cl24 -0.00126 0.00054 -0.00035
Cl25 -0.02403 -0.01026 0.03828
Cl26 -0.00011 -0.00018 -0.00039
Cl27 -0.00125 0.00020 0.00198
Cl28 -0.00067 0.00010 -0.00065
Cl29 -0.00032 -0.00054 0.00057
Cl30 -0.02403 -0.00998 -0.02630
Cl31 -0.06629 0.02614 0.00604
Cl32 0.00079 0.00150 -0.00087
Cl33 0.00060 -0.00007 -0.00006
Zn1 0.11153 -0.00060 -0.01574
Zn2 -0.00227 -0.01201 -0.00227
Zn3 0.00339 0.01748 -0.00124
Dy1 0.00058 0.00013 0.00269
Dy2 -0.00022 -0.00042 0.00177
Dy3 0.00062 0.00158 -0.00142
Bi1 0.00461 0.00808 0.00336
Bi2 -0.00217 -0.00106 -0.00009
Bi3 -0.00096 0.00056 -0.00052
Bi4 -0.00134 0.00027 -0.00174
Bi5 0.00639 -0.00306 0.00136
Bi6 -0.00098 -0.00131 0.00087

Zn1 moved by 0.00341 0.01461 0.00000; energy -144221.390009
Cl1 -0.00018 0.00168 -0.00035
Cl2 0.00135 -0.00051 0.00161
Cl3 0.00075 0.00030 -0.00386
Cl4 0.00030 -0.00016 0.00016
Cl5 0.00075 -0.00205 0.00226
Cl6 -0.00063 0.00054 0.00215
Cl7 0.00021 0.00027 0.00083
Cl8 0.00052 -0.00168 0.00324
Cl9 0.01835 0.08189 0.00178
Cl10 -0.00021 0.00160 0.00055
Cl11 0.00063 0.00029 0.00075
Cl12 -0.00029 -0.00203 -0.00046
Cl13 -0.00032 -0.00112 -0.00057
Cl14 0.00094 -0.00053 -0.00043
Cl15 0.00027 -0.00036 0.00048
Cl16 0.00003 0.00030 -0.00046
Cl17 -0.00006 -0.00108 0.00077
Cl18 -0.00002 -0.00047 0.00073
Cl19 0.00034 -0.00122 -0.00325
Cl20 -0.00046 -0.00216 -0.00009
Cl21 -0.00019 -0.00038 -0.00090
Cl22 -0.00018 -0.00115 0.00071
Cl23 -0.00001 0.00011 0.00068
Cl24 -0.00114 0.00475 0.00224
Cl25 0.02458 0.01349 -0.03224
Cl26 -0.00020 0.00027 -0.00018
Cl27 -0.00020 0.00241 0.00005
Cl28 -0.00042 -0.00028 0.00015
Cl29 0.00027 0.00026 -0.00094
Cl30 0.01760 0.01207 0.01575
Cl31 -0.02130 0.01066 0.00247
Cl32 -0.00060 -0.00043 0.00194
Cl33 0.00056 -0.00003 0.00060
Zn1 -0.02826 -0.12528 0.03064
Zn2 0.00362 0.00704 -0.00336
Zn3 -0.00203 0.00959 0.00189
Dy1 0.00072 0.00030 -0.00027
Dy2 -0.00028 0.00564 -0.00007
Dy3 0.00057 0.00049 -0.00171
Bi1 -0.01048 -0.00920 -0.02356
Bi2 -0.00115 -0.00289 0.00363
Bi3 -0.00090 0.00143 -0.00190
Bi4 -0.00161 0.00349 -0.00244
Bi5 -0.00367 -0.00275 0.00655
Bi6 0.00242 -0.00312 -0.00559

Zn1 moved by -0.00341 -0.01461 0.00000; energy -144221.390008
Cl1 0.00060 -0.00046 -0.00068
Cl2 -0.00135 0.00039 -0.00179
Cl3 -0.00075 -0.00068 0.00227
Cl4 0.00017 0.00085 -0.00062
Cl5 -0.00142 0.00248 -0.00287
Cl6 -0.00019 -0.00035 0.00069
Cl7 0.00011 -0.00044 -0.00152
Cl8 -0.00122 0.00301 -0.00225
Cl9 -0.02080 -0.08877 -0.00052
Cl10 0.00148 -0.00283 -0.00002
Cl11 0.00060 0.00038 -0.00097
Cl12 -0.00105 0.00229 -0.00179
Cl13 -0.00014 0.00131 0.00040
Cl14 0.00075 -0.00001 -0.00039
Cl15 0.00040 -0.00064 0.00010
Cl16 -0.00032 0.00154 -0.00030
Cl17 0.00008 -0.00023 0.00004
Cl18 -0.00005 0.00049 -0.00080
Cl19 -0.00052 0.00297 0.00244
Cl20 0.00093 0.00148 0.00159
Cl21 0.00015 0.00143 0.00061
Cl22 0.00001 -0.00095 0.00057
Cl23 0.00079 0.00102 -0.00111
Cl24 0.00052 -0.00333 -0.00059
Cl25 -0.02293 -0.01380 0.03103
Cl26 -0.00010 -0.00030 -0.00058
Cl27 -0.00006 -0.00190 0.00099
Cl28 -0.00074 0.00028 -0.00123
Cl29 -0.00036 -0.00089 0.00072
Cl30 -0.01256 -0.01135 -0.01432
Cl31 0.02018 -0.01272 -0.00071
Cl32 -0.00011 0.00063 -0.00200
Cl33 0.00060 -0.00008 -0.00064
Zn1 0.02761 0.13051 -0.03379
Zn2 -0.00279 -0.01008 0.00293
Zn3 0.00180 -0.00531 -0.00120
Dy1 0.00048 -0.00038 0.00469
Dy2 0.00157 -0.00711 0.00059
Dy3 0.00043 0.00213 -0.00035
Bi1 0.00978 0.00765 0.02763
Bi2 -0.00080 0.00222 -0.00330
Bi3 -0.00099 0.00042 0.00020
Bi4 -0.00140 -0.00142 -0.00038
Bi5 0.00183 0.00115 -0.00605
Bi6 -0.00023 -0.00058 0.00325

Zn1 moved by 0.00146 0.00358 0.01449; energy -144221.390210
Cl1 0.00039 0.00087 -0.00143
Cl2 0.00134 0.00322 0.00036
Cl3 0.00042 -0.00086 -0.00146
Cl4 0.00022 0.00044 -0.00105
Cl5 -0.00041 0.00036 -0.00148
Cl6 -0.00039 -0.00068 -0.00180
Cl7 -0.00013 0.00031 -0.00219
Cl8 -0.00075 0.00147 0.00175
Cl9 0.00279 0.00353 0.00952
Cl10 -0.00130 -0.00157 -0.00331
Cl11 0.00067 0.00013 -0.00299
Cl12 -0.00278 0.00153 0.00083
Cl13 -0.00027 -0.00220 0.00001
Cl14 0.00095 -0.00132 -0.00108
Cl15 0.00071 -0.00117 -0.00061
Cl16 -0.00027 -0.00088 -0.00184
Cl17 0.00000 0.00005 -0.00159
Cl18 0.00001 -0.00009 -0.00201
Cl19 0.00078 0.00026 0.00128
Cl20 0.00180 0.00075 0.00286
Cl21 0.00017 -0.00053 -0.00095
Cl22 0.00015 -0.00115 -0.00106
Cl23 0.00049 0.00135 -0.00105
Cl24 -0.00104 0.00167 0.00000
Cl25 -0.02743 -0.00716 0.04292
Cl26 -0.00020 0.00053 -0.00127
Cl27 0.00049 0.00112 -0.00276
Cl28 -0.00044 0.00069 -0.00269
Cl29 0.00055 -0.00008 -0.00437
Cl30 0.04364 0.02016 0.04696
Cl31 -0.00808 0.00356 0.00330
Cl32 0.00060 0.00227 -0.00294
Cl33 0.00058 0.00013 -0.00233
Zn1 -0.00048 -0.00507 -0.10545
Zn2 -0.00129 -0.01444 -0.00340
Zn3 -0.00073 0.00445 -0.00447
Dy1 0.00070 -0.00065 0.00676
Dy2 0.00096 0.00077 0.00099
Dy3 0.00085 0.00057 0.00476
Bi1 -0.00359 -0.02184 0.00274
Bi2 -0.00074 0.00377 0.00323
Bi3 -0.00112 0.00248 0.00524
Bi4 -0.00134 -0.00004 0.00293
Bi5 -0.00782 0.00658 0.01210
Bi6 0.00134 -0.00327 0.00704

Zn1 moved by -0.00146 -0.00358 -0.01449; energy -144221.390267
Cl1 0.00002 0.00035 0.00040
Cl2 -0.00134 -0.00332 -0.00055
Cl3 -0.00042 0.00049 -0.00015
Cl4 0.00025 0.00024 0.00060
Cl5 -0.00026 0.00007 0.00088
Cl6 -0.00043 0.00087 0.00465
Cl7 0.00045 -0.00048 0.00150
Cl8 0.00004 -0.00014 -0.00074
Cl9 -0.00412 -0.00282 -0.00996
Cl10 0.00262 0.00035 0.00388
Cl11 0.00057 0.00054 0.00278
Cl12 0.00143 -0.00126 -0.00310
Cl13 -0.00019 0.00238 -0.00018
Cl14 0.00074 0.00080 0.00026
Cl15 -0.00003 0.00017 0.00118
Cl16 -0.00002 0.00271 0.00108
Cl17 0.00002 -0.00136 0.00240
Cl18 -0.00008 0.00011 0.00194
Cl19 -0.00096 0.00149 -0.00206
Cl20 -0.00132 -0.00142 -0.00136
Cl21 -0.00022 0.00159 0.00065
Cl22 -0.00031 -0.00095 0.00234
Cl23 0.00029 -0.00023 0.00061
Cl24 0.00042 -0.00023 0.00166
Cl25 0.03005 0.00798 -0.04455
Cl26 -0.00009 -0.00056 0.00052
Cl27 -0.00075 -0.00060 0.00383
Cl28 -0.00072 -0.00069 0.00161
Cl29 -0.00064 -0.00055 0.00415
Cl30 -0.03579 -0.01823 -0.04213
Cl31 0.00751 -0.00575 -0.00178
Cl32 -0.00130 -0.00208 0.00288
Cl33 0.00057 -0.00024 0.00229
Zn1 -0.00566 0.00060 0.10116
Zn2 0.00205 0.01138 0.00304
Zn3 0.00056 -0.00024 0.00514
Dy1 0.00050 0.00057 -0.00234
Dy2 0.00034 -0.00224 -0.00049
Dy3 0.00016 0.00206 -0.00681
Bi1 0.00290 0.02019 0.00126
Bi2 -0.00121 -0.00451 -0.00289
Bi3 -0.00077 -0.00064 -0.00696
Bi4 -0.00166 0.00211 -0.00574
Bi5 0.00597 -0.00812 -0.01152
Bi6 0.00082 -0.00039 -0.00938

Zn2 moved by 0.01500 -0.00001 0.00000; energy -144221.390093
Cl1 0.00075 0.00208 -0.00133
Cl2 -0.00013 -0.00060 -0.00025
Cl3 0.00056 0.00029 -0.00224
Cl4 0.00018 0.00051 -0.00006
Cl5 -0.00030 0.00017 0.00003
Cl6 -0.00083 0.00051 0.00180
Cl7 0.00021 -0.00018 -0.00006
Cl8 -0.00065 0.00048 0.00057
Cl9 -0.00082 -0.00025 0.00040
Cl10 0.00071 0.00031 -0.00011
Cl11 0.00099 0.00038 0.00090
Cl12 0.05623 -0.03685 0.01106
Cl13 -0.00075 0.00040 -0.00040
Cl14 0.00179 -0.00068 -0.00153
Cl15 0.00032 -0.00044 0.00041
Cl16 -0.00020 0.00093 0.00026
Cl17 -0.00026 -0.00118 0.00062
Cl18 -0.00012 0.00006 0.00036
Cl19 -0.00116 0.00122 0.00293
Cl20 0.00854 0.01601 0.02324
Cl21 0.00075 0.00018 -0.00085
Cl22 -0.00006 -0.00102 0.00071
Cl23 0.00245 0.00041 -0.00127
Cl24 -0.00034 0.00068 0.00091
Cl25 0.00206 0.00989 -0.00026
Cl26 -0.00011 -0.00021 -0.00023
Cl27 -0.00010 0.00023 0.00086
Cl28 0.00021 0.00016 0.00102
Cl29 -0.00016 -0.00033 0.00035
Cl30 0.00221 0.00022 0.00161
Cl31 -0.00352 -0.00170 0.00212
Cl32 0.03652 0.00716 -0.03704
Cl33 0.00078 0.00000 0.00051
Zn1 0.00209 0.00159 -0.00381
Zn2 -0.11951 -0.00025 0.01475
Zn3 0.02214 0.00529 -0.01034
Dy1 0.00046 0.00001 0.00111
Dy2 0.00216 -0.00098 0.00008
Dy3 0.00039 0.00158 -0.00157
Bi1 -0.00018 0.00009 0.00106
Bi2 -0.00177 -0.00112 0.00251
Bi3 -0.00084 0.00051 -0.00156
Bi4 -0.00750 0.00427 -0.00153
Bi5 -0.00021 -0.00050 -0.00096
Bi6 -0.00299 -0.00932 -0.00475

Zn2 moved by -0.01500 0.00001 0.00000; energy -144221.390064
Cl1 -0.00033 -0.00087 0.00030
Cl2 0.00013 0.00050 0.00005
Cl3 -0.00056 -0.00067 0.00063
Cl4 0.00029 0.00017 -0.00039
Cl5 -0.00037 0.00025 -0.00063
Cl6 0.00001 -0.00032 0.00104
Cl7 0.00011 0.00001 -0.00062
Cl8 -0.00006 0.00085 0.00043
Cl9 -0.00056 0.00028 -0.00069
Cl10 0.00056 -0.00153 0.00064
Cl11 0.00024 0.00028 -0.00112
Cl12 -0.06215 0.04013 -0.01368
Cl13 0.00029 -0.00022 0.00023
Cl14 -0.00010 0.00015 0.00071
Cl15 0.00036 -0.00056 0.00016
Cl16 -0.00008 0.00091 -0.00102
Cl17 0.00028 -0.00014 0.00019
Cl18 0.00004 -0.00004 -0.00043
Cl19 0.00098 0.00053 -0.00374
Cl20 -0.00797 -0.01620 -0.02097
Cl21 -0.00081 0.00086 0.00055
Cl22 -0.00011 -0.00108 0.00057
Cl23 -0.00168 0.00073 0.00085
Cl24 -0.00028 0.00076 0.00075
Cl25 -0.00073 -0.00971 0.00003
Cl26 -0.00018 0.00018 -0.00053
Cl27 -0.00016 0.00029 0.00018
Cl28 -0.00137 -0.00015 -0.00211
Cl29 0.00007 -0.00030 -0.00057
Cl30 0.00277 0.00069 -0.00038
Cl31 0.00248 -0.00012 -0.00040
Cl32 -0.03631 -0.00680 0.03493
Cl33 0.00038 -0.00010 -0.00055
Zn1 -0.00324 -0.00374 0.00149
Zn2 0.12362 -0.00703 -0.01365
Zn3 -0.02236 -0.00092 0.01116
Dy1 0.00074 -0.00009 0.00331
Dy2 -0.00086 -0.00048 0.00043
Dy3 0.00061 0.00104 -0.00048
Bi1 -0.00054 -0.00166 0.00295
Bi2 -0.00018 0.00043 -0.00215
Bi3 -0.00105 0.00134 -0.00014
Bi4 0.00450 -0.00218 -0.00127
Bi5 -0.00164 -0.00108 0.00151
Bi6 0.00519 0.00564 0.00243

Zn2 moved by 0.00341 0.01461 0.00000; energy -144221.390105
Cl1 0.00164 0.00071 -0.00165
Cl2 -0.00023 -0.00183 -0.00004
Cl3 0.00057 -0.00132 -0.00154
Cl4 0.00021 0.00044 -0.00020
Cl5 -0.00014 -0.00043 -0.00015
Cl6 -0.00075 0.00018 0.00105
Cl7 0.00018 -0.00019 -0.00007
Cl8 0.00007 -0.00073 0.00030
Cl9 -0.00113 -0.00255 0.00342
Cl10 -0.00015 -0.00224 -0.00235
Cl11 0.00077 0.00040 0.00002
Cl12 -0.02290 0.01443 -0.00704
Cl13 -0.00086 0.00146 -0.00113
Cl14 0.00100 -0.00145 -0.00064
Cl15 0.00036 -0.00052 0.00033
Cl16 -0.00015 0.00149 -0.00081
Cl17 -0.00004 -0.00105 0.00099
Cl18 -0.00003 0.00000 -0.00029
Cl19 -0.00108 0.00183 -0.00320
Cl20 0.01795 0.03075 0.03739
Cl21 0.00191 -0.00162 0.00165
Cl22 -0.00003 -0.00115 0.00066
Cl23 0.00082 0.00240 -0.00105
Cl24 0.00002 0.00098 0.00126
Cl25 0.00502 0.06578 0.00885
Cl26 -0.00015 -0.00008 -0.00032
Cl27 -0.00058 0.00055 0.00110
Cl28 -0.00038 0.00105 -0.00008
Cl29 -0.00019 -0.00027 0.00012
Cl30 0.00189 -0.00039 0.00573
Cl31 -0.00389 0.00495 0.00232
Cl32 0.01242 0.00615 -0.01116
Cl33 0.00076 0.00013 0.00060
Zn1 0.01017 0.00570 -0.01731
Zn2 -0.02392 -0.11319 -0.02008
Zn3 0.00884 -0.01036 0.00451
Dy1 0.00061 -0.00005 0.00189
Dy2 0.00072 0.00105 0.00317
Dy3 0.00045 0.00151 -0.00171
Bi1 -0.00132 0.00351 -0.00120
Bi2 -0.00330 0.00632 0.00168
Bi3 -0.00087 0.00085 -0.00024
Bi4 -0.00318 0.00078 -0.00660
Bi5 0.00099 -0.00480 -0.00104
Bi6 -0.00208 -0.00916 0.00285

Zn2 moved by -0.00341 -0.01461 0.00000; energy -144221.390116
Cl1 -0.00121 0.00050 0.00062
Cl2 0.00023 0.00173 -0.00015
Cl3 -0.00056 0.00095 -0.00007
Cl4 0.00027 0.00025 -0.00025
Cl5 -0.00053 0.00085 -0.00045
Cl6 -0.00007 0.00001 0.00179
Cl7 0.00014 0.00002 -0.00062
Cl8 -0.00078 0.00206 0.00070
Cl9 -0.00025 0.00257 -0.00372
Cl10 0.00142 0.00102 0.00289
Cl11 0.00047 0.00027 -0.00024
Cl12 0.02160 -0.01454 0.00475
Cl13 0.00040 -0.00128 0.00096
Cl14 0.00069 0.00092 -0.00018
Cl15 0.00031 -0.00048 0.00024
Cl16 -0.00014 0.00035 0.00005
Cl17 0.00006 -0.00025 -0.00017
Cl18 -0.00004 0.00002 0.00022
Cl19 0.00089 -0.00008 0.00242
Cl20 -0.01652 -0.03076 -0.03413
Cl21 -0.00193 0.00265 -0.00191
Cl22 -0.00014 -0.00095 0.00062
Cl23 -0.00004 -0.00128 0.00062
Cl24 -0.00064 0.00045 0.00039
Cl25 -0.00491 -0.07229 -0.00929
Cl26 -0.00014 0.00005 -0.00043
Cl27 0.00032 -0.00003 -0.00007
Cl28 -0.00079 -0.00104 -0.00101
Cl29 0.00010 -0.00036 -0.00035
Cl30 0.00310 0.00130 -0.00453
Cl31 0.00288 -0.00679 -0.00059
Cl32 -0.01337 -0.00620 0.01129
Cl33 0.00040 -0.00023 -0.00064
Zn1 -0.01143 -0.00789 0.01505
Zn2 0.02488 0.11641 0.01796
Zn3 -0.00895 0.01465 -0.00386
Dy1 0.00058 -0.00003 0.00254
Dy2 0.00059 -0.00252 -0.00267
Dy3 0.00055 0.00111 -0.00034
Bi1 0.00061 -0.00509 0.00520
Bi2 0.00133 -0.00699 -0.00133
Bi3 -0.00101 0.00100 -0.00147
Bi4 0.00018 0.00124 0.00378
Bi5 -0.00285 0.00323 0.00157
Bi6 0.00428 0.00552 -0.00520

Zn2 moved by 0.00146 0.00358 0.01449; energy -144221.390150
Cl1 0.00000 -0.00112 0.00015
Cl2 -0.00018 -0.00089 -0.00071
Cl3 -0.00075 -0.00060 0.00137
Cl4 0.00026 0.00036 -0.00107
Cl5 -0.00042 -0.00022 -0.00230
Cl6 0.00029 -0.00138 -0.00160
Cl7 -0.00005 -0.00011 -0.00224
Cl8 -0.00004 -0.00085 -0.00051
Cl9 -0.00114 -0.00038 0.00104
Cl10 0.00093 -0.00233 0.00062
Cl11 0.00065 -0.00008 -0.00328
Cl12 -0.00273 -0.00325 0.00521
Cl13 -0.00123 0.00110 -0.00184
Cl14 0.00045 0.00075 0.00016
Cl15 0.00063 -0.00083 -0.00057
Cl16 -0.00034 0.00102 -0.00257
Cl17 0.00036 0.00119 -0.00169
Cl18 0.00007 -0.00018 -0.00284
Cl19 -0.00086 0.00115 -0.00382
Cl20 0.01964 0.03738 0.05029
Cl21 -0.00012 0.00162 0.00090
Cl22 0.00004 -0.00091 -0.00059
Cl23 0.00121 0.00028 -0.00253
Cl24 -0.00009 0.00063 0.00051
Cl25 0.00125 0.02577 0.00785
Cl26 -0.00017 0.00028 -0.00122
Cl27 -0.00066 0.00084 -0.00143
Cl28 -0.00109 0.00014 -0.00285
Cl29 -0.00001 -0.00010 -0.00277
Cl30 0.00273 0.00147 0.00111
Cl31 -0.00355 0.00342 0.00201
Cl32 -0.03522 -0.00743 0.03746
Cl33 0.00053 0.00015 -0.00246
Zn1 0.00416 -0.00286 -0.00779
Zn2 0.00044 -0.05304 -0.10283
Zn3 0.01413 -0.00398 -0.00394
Dy1 0.00062 -0.00004 0.00755
Dy2 0.00072 0.00173 0.00749
Dy3 0.00091 0.00071 0.00361
Bi1 -0.00119 0.00045 0.00386
Bi2 -0.00050 0.00073 -0.00233
Bi3 -0.00120 0.00182 0.00497
Bi4 0.00166 -0.00768 0.00539
Bi5 0.00005 -0.00391 0.00561
Bi6 -0.00020 0.00915 0.00860

Zn2 moved by -0.00146 -0.00358 -0.01449; energy -144221.390179
Cl1 0.00041 0.00234 -0.00119
Cl2 0.00018 0.00079 0.00052
Cl3 0.00075 0.00022 -0.00299
Cl4 0.00021 0.00032 0.00062
Cl5 -0.00025 0.00064 0.00170
Cl6 -0.00112 0.00158 0.00445
Cl7 0.00037 -0.00006 0.00156
Cl8 -0.00067 0.00218 0.00152
Cl9 -0.00024 0.00040 -0.00133
Cl10 0.00034 0.00111 -0.00010
Cl11 0.00058 0.00075 0.00306
Cl12 0.00200 0.00310 -0.00738
Cl13 0.00076 -0.00092 0.00166
Cl14 0.00124 -0.00129 -0.00099
Cl15 0.00005 -0.00018 0.00115
Cl16 0.00006 0.00082 0.00181
Cl17 -0.00034 -0.00251 0.00250
Cl18 -0.00015 0.00019 0.00276
Cl19 0.00070 0.00060 0.00303
Cl20 -0.01676 -0.03540 -0.04565
Cl21 0.00007 -0.00058 -0.00121
Cl22 -0.00021 -0.00120 0.00187
Cl23 -0.00045 0.00085 0.00213
Cl24 -0.00053 0.00080 0.00115
Cl25 -0.00016 -0.02592 -0.00780
Cl26 -0.00013 -0.00031 0.00046
Cl27 0.00040 -0.00032 0.00246
Cl28 -0.00008 -0.00014 0.00173
Cl29 -0.00008 -0.00053 0.00255
Cl30 0.00226 -0.00056 0.00011
Cl31 0.00252 -0.00525 -0.00026
Cl32 0.03655 0.00810 -0.03943
Cl33 0.00063 -0.00026 0.00241
Zn1 -0.00539 0.00075 0.00545
Zn2 -0.00484 0.04711 0.10095
Zn3 -0.01425 0.00823 0.00456
Dy1 0.00058 -0.00004 -0.00312
Dy2 0.00058 -0.00319 -0.00698
Dy3 0.00009 0.00192 -0.00566
Bi1 0.00047 -0.00203 0.00013
Bi2 -0.00144 -0.00143 0.00270
Bi3 -0.00069 0.00002 -0.00668
Bi4 -0.00463 0.00982 -0.00821
Bi5 -0.00191 0.00233 -0.00508
Bi6 0.00249 -0.01287 -0.01099

Zn3 moved by 0.01500 -0.00001 0.00000; energy -144221.389971
Cl1 0.00005 0.00046 -0.00054
Cl2 0.00027 -0.00013 0.00049
Cl3 0.00007 -0.00043 -0.00099
Cl4 0.00030 0.00019 -0.00035
Cl5 -0.00027 -0.00031 -0.00024
Cl6 -0.00037 -0.00004 0.00095
Cl7 0.00018 -0.00006 -0.00032
Cl8 0.00041 -0.00006 0.00098
Cl9 0.00010 -0.00103 0.00091
Cl10 0.00040 -0.00087 -0.00013
Cl11 0.00055 0.00028 -0.00060
Cl12 0.01459 0.01568 -0.03791
Cl13 0.00174 0.00046 0.00088
Cl14 0.00061 -0.00076 0.00004
Cl15 0.00034 -0.00040 0.00015
Cl16 0.00016 0.00174 -0.00262
Cl17 0.00004 -0.00061 0.00023
Cl18 0.00014 0.00008 -0.00050
Cl19 0.02790 0.01097 0.03159
Cl20 0.07075 -0.03667 -0.00590
Cl21 -0.00058 0.00015 -0.00033
Cl22 -0.00010 -0.00098 0.00048
Cl23 -0.00025 0.00093 0.00010
Cl24 0.00009 0.00147 0.00139
Cl25 -0.00059 -0.00002 -0.00083
Cl26 -0.00014 0.00005 -0.00045
Cl27 -0.00046 0.00052 0.00054
Cl28 -0.00071 0.00010 -0.00100
Cl29 0.00030 -0.00021 -0.00076
Cl30 0.00287 0.00091 0.00136
Cl31 0.00714 0.01464 -0.00041
Cl32 -0.00118 -0.00061 -0.00373
Cl33 0.00053 -0.00005 -0.00022
Zn1 -0.00410 -0.00222 -0.00117
Zn2 0.02260 0.00242 0.01120
Zn3 -0.13499 -0.00372 0.00216
Dy1 0.00056 0.00011 0.00259
Dy2 -0.00569 0.00161 0.00192
Dy3 0.00062 0.00103 -0.00081
Bi1 -0.00129 -0.00045 0.00035
Bi2 -0.00065 0.00051 0.00056
Bi3 -0.00112 0.00103 0.00033
Bi4 0.00026 0.00086 -0.00181
Bi5 -0.00308 -0.00563 0.00204
Bi6 0.00201 -0.00094 0.00037

Zn3 moved by -0.01500 0.00001 0.00000; energy -144221.389948
Cl1 0.00037 0.00077 -0.00050
Cl2 -0.00027 0.00003 -0.00069
Cl3 -0.00007 0.00005 -0.00062
Cl4 0.00017 0.00049 -0.00011
Cl5 -0.00040 0.00073 -0.00036
Cl6 -0.00045 0.00023 0.00189
Cl7 0.00014 -0.00011 -0.00037
Cl8 -0.00112 0.00139 0.00002
Cl9 -0.00147 0.00106 -0.00121
Cl10 0.00087 -0.00035 0.00066
Cl11 0.00069 0.00039 0.00038
Cl12 -0.01560 -0.01495 0.03422
Cl13 -0.00221 -0.00028 -0.00105
Cl14 0.00107 0.00022 -0.00086
Cl15 0.00034 -0.00060 0.00043
Cl16 -0.00045 0.00010 0.00187
Cl17 -0.00002 -0.00070 0.00058
Cl18 -0.00022 -0.00006 0.00043
Cl19 -0.02775 -0.00887 -0.03099
Cl20 -0.07628 0.03880 0.00737
Cl21 0.00054 0.00090 0.00002
Cl22 -0.00006 -0.00112 0.00080
Cl23 0.00103 0.00019 -0.00053
Cl24 -0.00071 -0.00004 0.00027
Cl25 0.00170 -0.00022 0.00056
Cl26 -0.00016 -0.00008 -0.00030
Cl27 0.00020 0.00000 0.00049
Cl28 -0.00045 -0.00010 -0.00009
Cl29 -0.00039 -0.00042 0.00054
Cl30 0.00213 0.00001 -0.00014
Cl31 -0.00781 -0.01607 0.00211
Cl32 0.00047 0.00079 0.00370
Cl33 0.00063 -0.00006 0.00018
Zn1 0.00283 0.00010 -0.00111
Zn2 -0.02189 -0.00548 -0.01174
Zn3 0.13988 0.00393 -0.00123
Dy1 0.00064 -0.00019 0.00184
Dy2 0.00701 -0.00307 -0.00141
Dy3 0.00038 0.00159 -0.00124
Bi1 0.00058 -0.00112 0.00365
Bi2 -0.00129 -0.00119 -0.00020
Bi3 -0.00076 0.00081 -0.00204
Bi4 -0.00327 0.00122 -0.00099
Bi5 0.00123 0.00406 -0.00153
Bi6 0.00019 -0.00277 -0.00272

Zn3 moved by 0.00341 0.01461 0.00000; energy -144221.390222
Cl1 0.00044 0.00051 -0.00068
Cl2 0.00001 -0.00184 0.00012
Cl3 -0.00029 -0.00085 -0.00039
Cl4 0.00027 0.00028 -0.00021
Cl5 -0.00006 -0.00077 -0.00031
Cl6 -0.00059 0.00016 0.00130
Cl7 0.00029 -0.00026 0.00004
Cl8 0.00127 -0.00216 -0.00054
Cl9 0.00100 -0.00414 0.00259
Cl10 -0.00041 -0.00192 -0.00149
Cl11 0.00054 0.00036 -0.00016
Cl12 0.01516 0.01654 -0.03362
Cl13 0.00043 0.00263 -0.00006
Cl14 0.00058 -0.00113 -0.00027
Cl15 0.00029 -0.00031 0.00032
Cl16 0.00011 0.00247 -0.00217
Cl17 0.00002 -0.00085 0.00078
Cl18 0.00012 0.00008 -0.00033
Cl19 0.01655 0.01097 0.01863
Cl20 -0.01219 0.00900 0.00392
Cl21 0.00039 -0.00007 0.00034
Cl22 -0.00010 -0.00099 0.00079
Cl23 -0.00025 0.00149 0.00037
Cl24 0.00139 0.00066 0.00244
Cl25 0.00305 0.00376 -0.00307
Cl26 -0.00014 -0.00013 -0.00029
Cl27 -0.00050 0.00036 0.00123
Cl28 -0.00059 0.00035 -0.00042
Cl29 -0.00002 -0.00018 0.00020
Cl30 0.00366 -0.00093 0.00455
Cl31 0.02126 0.06643 -0.00392
Cl32 -0.00146 0.00189 0.00101
Cl33 0.00059 -0.00005 0.00036
Zn1 -0.01629 0.00957 0.00001
Zn2 0.00846 -0.01382 -0.00076
Zn3 -0.03511 -0.09796 0.01336
Dy1 0.00053 0.00022 0.00189
Dy2 -0.00250 0.00159 0.00607
Dy3 0.00050 0.00134 -0.00201
Bi1 -0.00355 0.00610 -0.00131
Bi2 -0.00076 0.00317 0.00022
Bi3 -0.00100 0.00063 -0.00044
Bi4 -0.00081 0.00119 -0.00365
Bi5 -0.00241 -0.00927 -0.00452
Bi6 0.00212 -0.00412 0.00006

Zn3 moved by -0.00341 -0.01461 0.00000; energy -144221.390126
Cl1 -0.00002 0.00071 -0.00035
Cl2 -0.00001 0.00175 -0.00032
Cl3 0.00028 0.00047 -0.00119
Cl4 0.00020 0.00040 -0.00024
Cl5 -0.00060 0.00120 -0.00030
Cl6 -0.00023 0.00004 0.00154
Cl7 0.00004 0.00010 -0.00073
Cl8 -0.00196 0.00347 0.00152
Cl9 -0.00238 0.00415 -0.00289
Cl10 0.00168 0.00070 0.00203
Cl11 0.00070 0.00030 -0.00006
Cl12 -0.01621 -0.01649 0.03065
Cl13 -0.00089 -0.00247 -0.00011
Cl14 0.00111 0.00060 -0.00056
Cl15 0.00038 -0.00069 0.00025
Cl16 -0.00039 -0.00064 0.00142
Cl17 0.00000 -0.00046 0.00003
Cl18 -0.00020 -0.00006 0.00026
Cl19 -0.01664 -0.00939 -0.01905
Cl20 0.01322 -0.01003 -0.00240
Cl21 -0.00043 0.00113 -0.00065
Cl22 -0.00006 -0.00111 0.00049
Cl23 0.00103 -0.00036 -0.00080
Cl24 -0.00201 0.00076 -0.00079
Cl25 -0.00197 -0.00402 0.00280
Cl26 -0.00016 0.00010 -0.00047
Cl27 0.00024 0.00015 -0.00020
Cl28 -0.00056 -0.00035 -0.00067
Cl29 -0.00007 -0.00046 -0.00042
Cl30 0.00132 0.00184 -0.00335
Cl31 -0.02325 -0.07460 0.00624
Cl32 0.00075 -0.00172 -0.00107
Cl33 0.00057 -0.00005 -0.00040
Zn1 0.01510 -0.01176 -0.00230
Zn2 -0.00768 0.01082 0.00041
Zn3 0.03493 0.10935 -0.01297
Dy1 0.00067 -0.00030 0.00254
Dy2 0.00383 -0.00311 -0.00556
Dy3 0.00050 0.00129 -0.00004
Bi1 0.00281 -0.00765 0.00534
Bi2 -0.00118 -0.00387 0.00011
Bi3 -0.00089 0.00122 -0.00127
Bi4 -0.00220 0.00088 0.00085
Bi5 0.00055 0.00773 0.00506
Bi6 0.00007 0.00044 -0.00241

Zn3 moved by 0.00146 0.00358 0.01449; energy -144221.390174
Cl1 -0.00016 0.00071 -0.00089
Cl2 -0.00005 -0.00193 0.00021
Cl3 -0.00006 0.00012 -0.00068
Cl4 0.00034 0.00025 -0.00112
Cl5 -0.00024 -0.00132 -0.00181
Cl6 -0.00022 -0.00082 -0.00170
Cl7 0.00006 -0.00012 -0.00191
Cl8 0.00086 -0.00249 0.00050
Cl9 0.00022 -0.00153 0.00264
Cl10 0.00031 -0.00107 -0.00051
Cl11 0.00072 -0.00004 -0.00296
Cl12 -0.02193 -0.02120 0.04503
Cl13 0.00005 0.00184 -0.00211
Cl14 0.00107 -0.00008 -0.00117
Cl15 0.00059 -0.00055 -0.00063
Cl16 0.00011 0.00208 -0.00439
Cl17 0.00010 0.00048 -0.00189
Cl18 0.00021 -0.00034 -0.00326
Cl19 0.04295 0.02061 0.05173
Cl20 0.00306 0.00352 0.00619
Cl21 -0.00017 0.00130 -0.00154
Cl22 0.00008 -0.00064 -0.00092
Cl23 0.00120 0.00001 -0.00143
Cl24 0.00069 0.00186 0.00195
Cl25 0.00064 -0.00353 0.00156
Cl26 -0.00013 0.00020 -0.00124
Cl27 -0.00143 0.00169 -0.00126
Cl28 -0.00048 -0.00010 -0.00274
Cl29 0.00021 0.00021 -0.00346
Cl30 0.00294 0.00104 0.00359
Cl31 0.00334 0.00933 0.00220
Cl32 -0.00053 -0.00096 -0.00324
Cl33 0.00059 -0.00006 -0.00254
Zn1 -0.00310 0.00270 -0.00611
Zn2 -0.00711 0.00219 -0.00465
Zn3 -0.01561 -0.01210 -0.10957
Dy1 0.00050 0.00057 0.00713
Dy2 -0.00544 0.00810 0.01172
Dy3 0.00102 0.00036 0.00382
Bi1 -0.00242 0.00261 -0.00020
Bi2 -0.00018 -0.00119 0.00153
Bi3 -0.00125 0.00142 0.00600
Bi4 -0.00178 -0.00082 0.00595
Bi5 -0.00012 -0.01384 0.00732
Bi6 0.00055 0.00152 0.00487

Zn3 moved by -0.00146 -0.00358 -0.01449; energy -144221.390167
Cl1 0.00058 0.00052 -0.00015
Cl2 0.00005 0.00183 -0.00041
Cl3 0.00006 -0.00050 -0.00094
Cl4 0.00013 0.00044 0.00067
Cl5 -0.00043 0.00174 0.00121
Cl6 -0.00060 0.00102 0.00454
Cl7 0.00026 -0.00005 0.00122
Cl8 -0.00157 0.00380 0.00051
Cl9 -0.00159 0.00155 -0.00293
Cl10 0.00096 -0.00014 0.00104
Cl11 0.00051 0.00071 0.00275
Cl12 0.02231 0.02262 -0.04907
Cl13 -0.00052 -0.00166 0.00193
Cl14 0.00062 -0.00045 0.00034
Cl15 0.00009 -0.00046 0.00121
Cl16 -0.00040 -0.00025 0.00367
Cl17 -0.00008 -0.00180 0.00270
Cl18 -0.00029 0.00035 0.00318
Cl19 -0.04002 -0.01751 -0.04845
Cl20 -0.00182 -0.00457 -0.00473
Cl21 0.00013 -0.00026 0.00123
Cl22 -0.00024 -0.00147 0.00220
Cl23 -0.00042 0.00111 0.00100
Cl24 -0.00132 -0.00042 -0.00029
Cl25 0.00046 0.00328 -0.00185
Cl26 -0.00016 -0.00023 0.00049
Cl27 0.00117 -0.00116 0.00229
Cl28 -0.00067 0.00010 0.00165
Cl29 -0.00031 -0.00084 0.00324
Cl30 0.00205 -0.00013 -0.00236
Cl31 -0.00430 -0.01069 -0.00037
Cl32 -0.00014 0.00114 0.00319
Cl33 0.00057 -0.00005 0.00250
Zn1 0.00184 -0.00479 0.00382
Zn2 0.00783 -0.00524 0.00434
Zn3 0.00981 0.01372 0.10777
Dy1 0.00070 -0.00065 -0.00271
Dy2 0.00678 -0.00952 -0.01116
Dy3 -0.00002 0.00226 -0.00586
Bi1 0.00170 -0.00417 0.00419
Bi2 -0.00176 0.00050 -0.00116
Bi3 -0.00063 0.00043 -0.00771
Bi4 -0.00125 0.00291 -0.00875
Bi5 -0.00170 0.01225 -0.00677
Bi6 0.00165 -0.00524 -0.00723

Dy1 moved by 0.01500 -0.00001 0.00000; energy -144221.390186
Cl1 0.00076 0.00188 -0.00041
Cl2 0.00078 -0.00003 -0.00068
Cl3 0.00005 -0.00009 -0.00091
Cl4 0.04729 -0.01020 -0.00104
Cl5 0.00872 0.00130 -0.00074
Cl6 0.00102 0.00110 -0.00005
Cl7 0.02103 -0.00597 0.01285
Cl8 0.00020 0.00059 0.00165
Cl9 -0.00054 -0.00004 0.00034
Cl10 0.00061 -0.00063 0.00011
Cl11 0.00947 0.00403 -0.00315
Cl12 -0.00068 0.00012 -0.00107
Cl13 0.00031 0.00005 -0.00059
Cl14 0.00163 0.00007 0.00035
Cl15 0.00169 0.00064 0.00020
Cl16 0.00097 0.00216 0.00058
Cl17 0.00161 0.00059 0.00033
Cl18 0.00857 0.00635 0.00429
Cl19 0.00000 0.00084 -0.00019
Cl20 0.00024 -0.00038 0.00066
Cl21 -0.00041 0.00228 0.00078
Cl22 -0.00036 0.00387 -0.00091
Cl23 0.00122 -0.00018 0.00035
Cl24 0.00014 0.00146 0.00001
Cl25 0.00058 -0.00013 -0.00016
Cl26 0.02371 0.02574 -0.00013
Cl27 0.00123 0.00161 -0.00011
Cl28 0.00774 0.00089 -0.00119
Cl29 -0.00025 0.00124 0.00059
Cl30 0.00233 0.00055 0.00053
Cl31 -0.00049 -0.00091 0.00083
Cl32 0.00039 -0.00020 -0.00018
Cl33 0.01649 -0.00183 -0.00261
Zn1 -0.00059 -0.00094 -0.00108
Zn2 0.00024 -0.00148 -0.00016
Zn3 -0.00012 0.00207 0.00026
Dy1 -0.10811 0.01027 -0.00391
Dy2 -0.00309 -0.00507 0.00115
Dy3 -0.00950 -0.01480 -0.00344
Bi1 -0.00643 0.00125 0.00433
Bi2 -0.00048 -0.00163 0.00111
Bi3 -0.01260 -0.01798 0.00252
Bi4 -0.01018 0.00064 -0.00992
Bi5 -0.00136 -0.00261 0.00017
Bi6 -0.00380 -0.00650 -0.00141

Dy1 moved by -0.01500 0.00001 0.00000; energy -144221.390176
Cl1 -0.00034 -0.00067 -0.00062
Cl2 -0.00079 -0.00006 0.00048
Cl3 -0.00004 -0.00029 -0.00070
Cl4 -0.04360 0.00943 0.00062
Cl5 -0.00928 -0.00085 -0.00010
Cl6 -0.00183 -0.00089 0.00286
Cl7 -0.02178 0.00671 -0.01451
Cl8 -0.00092 0.00075 -0.00066
Cl9 -0.00084 0.00007 -0.00064
Cl10 0.00067 -0.00060 0.00041
Cl11 -0.00817 -0.00351 0.00304
Cl12 -0.00067 0.00014 -0.00120
Cl13 -0.00077 0.00011 0.00041
Cl14 0.00006 -0.00060 -0.00117
Cl15 -0.00101 -0.00165 0.00038
Cl16 -0.00124 -0.00031 -0.00131
Cl17 -0.00160 -0.00191 0.00047
Cl18 -0.00856 -0.00641 -0.00440
Cl19 -0.00018 0.00091 -0.00061
Cl20 0.00025 -0.00030 0.00084
Cl21 0.00037 -0.00126 -0.00110
Cl22 0.00020 -0.00587 0.00215
Cl23 -0.00044 0.00132 -0.00078
Cl24 -0.00076 -0.00002 0.00165
Cl25 0.00052 -0.00012 -0.00012
Cl26 -0.02404 -0.02505 -0.00061
Cl27 -0.00150 -0.00111 0.00117
Cl28 -0.00879 -0.00087 0.00033
Cl29 0.00016 -0.00186 -0.00079
Cl30 0.00266 0.00035 0.00069
Cl31 -0.00052 -0.00094 0.00091
Cl32 -0.00112 0.00039 0.00014
Cl33 -0.01609 0.00233 0.00323
Zn1 -0.00063 -0.00118 -0.00122
Zn2 0.00053 -0.00158 -0.00021
Zn3 -0.00004 0.00220 0.00043
Dy1 0.10777 -0.01076 0.00849
Dy2 0.00437 0.00363 -0.00057
Dy3 0.01059 0.01742 0.00138
Bi1 0.00574 -0.00283 -0.00034
Bi2 -0.00148 0.00096 -0.00075
Bi3 0.01048 0.01951 -0.00415
Bi4 0.00720 0.00143 0.00715
Bi5 -0.00051 0.00102 0.00034
Bi6 0.00596 0.00283 -0.00100

Dy1 moved by 0.00341 0.01461 0.00000; energy -144221.389719
Cl1 0.00178 0.00021 0.00104
Cl2 -0.00044 0.00308 -0.00079
Cl3 0.00000 -0.00055 -0.00059
Cl4 -0.00736 0.00539 -0.00001
Cl5 0.00304 0.01060 -0.00080
Cl6 0.00050 -0.00072 0.00504
Cl7 -0.00629 0.01241 -0.00377
Cl8 -0.00054 0.00284 0.00092
Cl9 -0.00041 0.00004 0.00074
Cl10 0.00139 -0.00297 0.00148
Cl11 0.01393 0.01393 -0.00113
Cl12 -0.00065 0.00020 -0.00129
Cl13 0.00160 -0.00302 -0.00169
Cl14 0.00121 -0.00172 -0.00135
Cl15 0.00352 -0.00935 -0.00037
Cl16 0.00095 -0.00250 -0.00314
Cl17 0.00112 -0.00138 -0.00412
Cl18 0.01489 0.02734 0.00979
Cl19 0.00019 -0.00017 -0.00133
Cl20 0.00021 -0.00038 0.00065
Cl21 0.00048 -0.00175 -0.00166
Cl22 0.00095 -0.01038 0.00034
Cl23 -0.00057 0.00396 0.00035
Cl24 -0.00070 -0.00083 0.00112
Cl25 0.00049 -0.00016 0.00011
Cl26 0.03573 0.05444 0.00006
Cl27 0.00225 -0.00266 0.00437
Cl28 0.00214 0.00992 -0.00139
Cl29 0.00086 -0.00439 0.00173
Cl30 0.00263 0.00017 0.00125
Cl31 -0.00041 -0.00121 0.00095
Cl32 -0.00057 0.00301 0.00037
Cl33 -0.00213 0.00707 -0.00255
Zn1 -0.00078 -0.00066 -0.00183
Zn2 0.00040 -0.00154 -0.00018
Zn3 0.00006 0.00235 0.00087
Dy1 -0.01419 -0.17114 -0.00111
Dy2 -0.00592 -0.00929 0.01476
Dy3 -0.01946 0.03728 0.00021
Bi1 -0.00064 -0.00298 -0.00424
Bi2 -0.00226 0.00533 0.00009
Bi3 -0.01706 0.03442 -0.00478
Bi4 -0.00058 0.00001 0.01019
Bi5 -0.00381 0.00865 -0.00150
Bi6 -0.00552 -0.01287 -0.01682

Dy1 moved by -0.00341 -0.01461 0.00000; energy -144221.389725
Cl1 -0.00136 0.00099 -0.00206
Cl2 0.00044 -0.00321 0.00061
Cl3 0.00000 0.00018 -0.00102
Cl4 0.00769 -0.00464 -0.00043
Cl5 -0.00370 -0.01018 0.00003
Cl6 -0.00132 0.00090 -0.00222
Cl7 0.00646 -0.01248 0.00301
Cl8 -0.00017 -0.00153 0.00006
Cl9 -0.00097 -0.00001 -0.00105
Cl10 -0.00012 0.00176 -0.00096
Cl11 -0.01316 -0.01454 0.00188
Cl12 -0.00070 0.00006 -0.00097
Cl13 -0.00206 0.00318 0.00152
Cl14 0.00047 0.00121 0.00054
Cl15 -0.00282 0.00833 0.00095
Cl16 -0.00124 0.00434 0.00240
Cl17 -0.00107 0.00009 0.00486
Cl18 -0.01557 -0.02930 -0.01138
Cl19 -0.00038 0.00192 0.00054
Cl20 0.00029 -0.00030 0.00085
Cl21 -0.00053 0.00281 0.00136
Cl22 -0.00111 0.00823 0.00094
Cl23 0.00135 -0.00284 -0.00079
Cl24 0.00007 0.00229 0.00055
Cl25 0.00060 -0.00009 -0.00039
Cl26 -0.03378 -0.05012 -0.00076
Cl27 -0.00247 0.00318 -0.00328
Cl28 -0.00329 -0.00990 0.00046
Cl29 -0.00095 0.00375 -0.00192
Cl30 0.00236 0.00075 -0.00002
Cl31 -0.00060 -0.00063 0.00079
Cl32 -0.00016 -0.00284 -0.00041
Cl33 0.00322 -0.00705 0.00258
Zn1 -0.00045 -0.00146 -0.00047
Zn2 0.00038 -0.00152 -0.00020
Zn3 -0.00022 0.00192 -0.00019
Dy1 0.01461 0.16946 0.00596
Dy2 0.00728 0.00793 -0.01430
Dy3 0.02007 -0.03425 -0.00224
Bi1 -0.00002 0.00136 0.00830
Bi2 0.00031 -0.00604 0.00027
Bi3 0.01537 -0.03270 0.00310
Bi4 -0.00242 0.00197 -0.01304
Bi5 0.00193 -0.01023 0.00198
Bi6 0.00777 0.00926 0.01453

Dy1 moved by 0.00146 0.00358 0.01449; energy -144221.390237
Cl1 0.00115 0.00449 -0.00114
Cl2 -0.00031 0.00130 -0.00183
Cl3 0.00094 -0.00003 -0.00369
Cl4 -0.00100 0.00078 0.00561
Cl5 -0.00662 -0.00030 0.00077
Cl6 -0.00049 0.00216 0.00788
Cl7 0.01590 -0.00225 0.02448
Cl8 -0.00040 0.00127 -0.00317
Cl9 -0.00188 0.00144 -0.00524
Cl10 -0.00097 -0.00016 -0.00140
Cl11 -0.00419 -0.00243 0.01435
Cl12 0.00024 0.00056 -0.00361
Cl13 0.00000 -0.00331 -0.00113
Cl14 0.00282 -0.00349 -0.00177
Cl15 -0.00027 -0.00108 0.00151
Cl16 0.00143 -0.00209 0.00091
Cl17 -0.00001 -0.00331 0.00219
Cl18 0.01263 0.02190 0.02499
Cl19 0.00042 -0.00083 -0.00373
Cl20 -0.00071 -0.00112 -0.00179
Cl21 -0.00030 -0.00224 -0.00279
Cl22 -0.00072 -0.00448 0.00363
Cl23 -0.00018 0.00152 -0.00119
Cl24 -0.00084 0.00282 0.00104
Cl25 0.00170 0.00126 -0.00280
Cl26 0.00915 0.01291 0.00641
Cl27 0.00050 0.00085 0.00318
Cl28 0.00720 0.00584 -0.00103
Cl29 0.00033 -0.00031 0.00397
Cl30 0.00241 0.00242 -0.00163
Cl31 -0.00067 -0.00050 -0.00061
Cl32 0.00067 0.00061 -0.00488
Cl33 -0.00967 0.00276 0.01461
Zn1 -0.00111 -0.00330 0.00387
Zn2 -0.00068 -0.00161 0.00527
Zn3 0.00031 0.00178 0.00545
Dy1 -0.01297 -0.04322 -0.09411
Dy2 -0.00226 0.01025 0.01495
Dy3 -0.00616 0.00758 -0.02161
Bi1 0.00593 -0.01047 0.01441
Bi2 -0.00105 0.00197 0.00394
Bi3 -0.00223 0.00537 -0.02266
Bi4 -0.00626 0.01210 0.01209
Bi5 -0.00178 0.00099 -0.00129
Bi6 0.00000 -0.01839 0.00759

Dy1 moved by -0.00146 -0.00358 -0.01449; energy -144221.390168
Cl1 -0.00071 -0.00325 0.00012
Cl2 0.00031 -0.00142 0.00165
Cl3 -0.00094 -0.00035 0.00209
Cl4 0.00133 -0.00009 -0.00600
Cl5 0.00636 0.00083 -0.00235
Cl6 -0.00034 -0.00196 -0.00500
Cl7 -0.01614 0.00257 -0.02544
Cl8 -0.00031 0.00005 0.00416
Cl9 0.00051 -0.00142 0.00494
Cl10 0.00223 -0.00105 0.00193
Cl11 0.00539 0.00279 -0.01433
Cl12 -0.00159 -0.00030 0.00135
Cl13 -0.00046 0.00351 0.00094
Cl14 -0.00111 0.00295 0.00096
Cl15 0.00095 0.00008 -0.00094
Cl16 -0.00173 0.00396 -0.00169
Cl17 0.00004 0.00199 -0.00134
Cl18 -0.01321 -0.02364 -0.02614
Cl19 -0.00061 0.00260 0.00294
Cl20 0.00120 0.00044 0.00329
Cl21 0.00025 0.00326 0.00248
Cl22 0.00056 0.00236 -0.00233
Cl23 0.00096 -0.00038 0.00076
Cl24 0.00022 -0.00140 0.00060
Cl25 -0.00061 -0.00152 0.00253
Cl26 -0.00939 -0.01270 -0.00729
Cl27 -0.00076 -0.00033 -0.00217
Cl28 -0.00782 -0.00561 0.00113
Cl29 -0.00042 -0.00031 -0.00424
Cl30 0.00258 -0.00154 0.00285
Cl31 -0.00034 -0.00135 0.00235
Cl32 -0.00139 -0.00042 0.00486
Cl33 0.01018 -0.00239 -0.01406
Zn1 -0.00011 0.00120 -0.00616
Zn2 0.00145 -0.00145 -0.00565
Zn3 -0.00048 0.00249 -0.00477
Dy1 0.01506 0.04368 0.09900
Dy2 0.00360 -0.01182 -0.01456
Dy3 0.00725 -0.00505 0.01952
Bi1 -0.00667 0.00899 -0.01045
Bi2 -0.00091 -0.00264 -0.00361
Bi3 0.00036 -0.00334 0.02098
Bi4 0.00317 -0.00991 -0.01487
Bi5 -0.00008 -0.00259 0.00188
Bi6 0.00215 0.01450 -0.00996

Dy2 moved by 0.01500 -0.00001 0.00000; energy -144221.390180
Cl1 0.00027 0.00043 -0.00040
Cl2 0.03656 -0.00322 0.00415
Cl3 -0.00007 -0.00024 -0.00067
Cl4 0.00144 0.00000 -0.00042
Cl5 0.00785 0.00889 0.00447
Cl6 -0.00043 0.00012 0.00151
Cl7 0.00101 0.00088 0.00018
Cl8 0.00822 0.00389 -0.00867
Cl9 0.00011 0.00103 -0.00026
Cl10 0.00077 -0.00080 0.00045
Cl11 0.00159 -0.00020 0.00156
Cl12 -0.00146 0.00015 0.00091
Cl13 0.02486 0.02240 0.00347
Cl14 0.00080 -0.00027 -0.00032
Cl15 0.00069 -0.00015 -0.00083
Cl16 0.03326 -0.00953 0.01910
Cl17 0.00006 -0.00056 0.00041
Cl18 0.01288 0.00255 -0.00853
Cl19 0.01655 -0.00354 -0.00832
Cl20 0.00060 -0.00099 0.00025
Cl21 -0.00003 0.00051 -0.00004
Cl22 -0.00027 -0.00072 0.00048
Cl23 0.00028 0.00076 -0.00003
Cl24 0.00197 0.00496 0.00142
Cl25 0.00054 0.00023 -0.00032
Cl26 0.00041 0.00035 -0.00077
Cl27 0.00063 0.00001 0.00236
Cl28 -0.00049 0.00004 -0.00031
Cl29 0.00151 0.00079 -0.00092
Cl30 0.00198 0.00330 -0.00101
Cl31 0.00015 0.00110 0.00132
Cl32 -0.00041 0.00024 0.00005
Cl33 0.00053 0.00014 0.00041
Zn1 0.00026 -0.00221 -0.00064
Zn2 0.00189 -0.00182 -0.00020
Zn3 -0.00643 0.00037 -0.00491
Dy1 -0.00311 -0.00593 0.00098
Dy2 -0.10858 0.00926 -0.00308
Dy3 0.00055 0.00015 -0.00146
Bi1 -0.01348 -0.01837 0.00492
Bi2 -0.00096 -0.00008 0.00001
Bi3 -0.00708 0.00318 0.00307
Bi4 -0.00143 0.00077 -0.00199
Bi5 -0.01464 -0.01587 -0.00505
Bi6 0.00065 -0.00201 -0.00233

Dy2 moved by -0.01500 0.00001 0.00000; energy -144221.390156
Cl1 0.00015 0.00079 -0.00063
Cl2 -0.03929 0.00410 -0.00483
Cl3 0.00008 -0.00013 -0.00094
Cl4 -0.00097 0.00068 -0.00004
Cl5 -0.00864 -0.00841 -0.00511
Cl6 -0.00040 0.00007 0.00132
Cl7 -0.00070 -0.00106 -0.00088
Cl8 -0.00902 -0.00238 0.00961
Cl9 -0.00150 -0.00102 -0.00005
Cl10 0.00051 -0.00042 0.00008
Cl11 -0.00035 0.00086 -0.00177
Cl12 0.00011 0.00011 -0.00317
Cl13 -0.02535 -0.02298 -0.00374
Cl14 0.00089 -0.00027 -0.00051
Cl15 -0.00001 -0.00086 0.00142
Cl16 -0.03208 0.01012 -0.01868
Cl17 -0.00004 -0.00076 0.00041
Cl18 -0.01303 -0.00258 0.00884
Cl19 -0.01631 0.00482 0.00685
Cl20 -0.00010 0.00031 0.00126
Cl21 -0.00001 0.00053 -0.00026
Cl22 0.00010 -0.00138 0.00079
Cl23 0.00050 0.00037 -0.00040
Cl24 -0.00261 -0.00349 0.00025
Cl25 0.00055 -0.00049 0.00005
Cl26 -0.00072 -0.00036 0.00003
Cl27 -0.00089 0.00050 -0.00134
Cl28 -0.00067 -0.00004 -0.00078
Cl29 -0.00160 -0.00141 0.00068
Cl30 0.00301 -0.00246 0.00227
Cl31 -0.00116 -0.00294 0.00042
Cl32 -0.00031 -0.00006 -0.00009
Cl33 0.00062 -0.00025 -0.00045
Zn1 -0.00149 0.00010 -0.00167
Zn2 -0.00112 -0.00124 -0.00018
Zn3 0.00627 0.00391 0.00559
Dy1 0.00434 0.00587 0.00338
Dy2 0.11069 -0.00960 0.00343
Dy3 0.00046 0.00247 -0.00058
Bi1 0.01316 0.01702 -0.00095
Bi2 -0.00099 -0.00061 0.00035
Bi3 0.00519 -0.00134 -0.00474
Bi4 -0.00157 0.00132 -0.00082
Bi5 0.01274 0.01426 0.00558
Bi6 0.00154 -0.00169 -0.00003

Dy2 moved by 0.00341 0.01461 0.00000; energy -144221.389636
Cl1 0.00037 0.00021 -0.00026
Cl2 -0.00238 0.00379 -0.00104
Cl3 -0.00068 -0.00039 0.00079
Cl4 -0.00041 0.00429 -0.00075
Cl5 0.01792 0.04068 0.01872
Cl6 -0.00003 0.00055 0.00281
Cl7 0.00129 -0.00310 -0.00422
Cl8 0.01179 0.02005 -0.02322
Cl9 0.00094 -0.00474 0.00424
Cl10 0.00068 -0.00130 0.00045
Cl11 0.00052 0.00176 0.00061
Cl12 -0.00021 0.00021 -0.00310
Cl13 0.03579 0.04001 0.00683
Cl14 0.00085 -0.00015 -0.00041
Cl15 0.00009 -0.00157 0.00087
Cl16 -0.01198 0.01058 -0.00833
Cl17 0.00014 -0.00090 0.00031
Cl18 0.00453 0.01254 -0.00327
Cl19 -0.00430 0.00837 0.00194
Cl20 -0.00031 -0.00103 -0.00134
Cl21 -0.00006 0.00078 -0.00009
Cl22 0.00009 -0.00175 0.00142
Cl23 0.00035 0.00076 -0.00036
Cl24 0.00265 -0.01110 -0.00120
Cl25 0.00040 -0.00121 -0.00033
Cl26 0.00107 -0.00269 -0.00186
Cl27 0.00428 -0.00761 0.00402
Cl28 -0.00077 0.00025 -0.00125
Cl29 0.00168 -0.00295 0.00311
Cl30 0.00306 -0.00705 -0.00045
Cl31 0.00059 -0.00385 -0.00023
Cl32 -0.00031 -0.00002 -0.00103
Cl33 0.00071 -0.00077 -0.00123
Zn1 -0.00071 0.00513 -0.00109
Zn2 0.00048 0.00025 0.00186
Zn3 0.00078 0.00357 0.00736
Dy1 -0.00452 -0.00907 0.01542
Dy2 -0.01487 -0.18134 0.00654
Dy3 -0.00116 0.00876 -0.00206
Bi1 -0.02542 0.04142 -0.00536
Bi2 -0.00039 0.00053 -0.00188
Bi3 -0.00116 -0.00149 -0.00855
Bi4 -0.00123 0.00066 -0.00014
Bi5 -0.02119 0.04081 -0.00283
Bi6 0.00104 -0.00189 -0.00144

Dy2 moved by -0.00341 -0.01461 0.00000; energy -144221.389653
Cl1 0.00005 0.00101 -0.00078
Cl2 0.00256 -0.00391 0.00086
Cl3 0.00068 0.00001 -0.00239
Cl4 0.00088 -0.00358 0.00028
Cl5 -0.01783 -0.03746 -0.01751
Cl6 -0.00079 -0.00036 0.00004
Cl7 -0.00095 0.00294 0.00351
Cl8 -0.01216 -0.01752 0.02273
Cl9 -0.00231 0.00476 -0.00453
Cl10 0.00059 0.00007 0.00008
Cl11 0.00073 -0.00109 -0.00079
Cl12 -0.00113 0.00005 0.00082
Cl13 -0.03849 -0.04359 -0.00756
Cl14 0.00084 -0.00039 -0.00041
Cl15 0.00059 0.00054 -0.00030
Cl16 0.01188 -0.00878 0.00767
Cl17 -0.00012 -0.00041 0.00050
Cl18 -0.00460 -0.01246 0.00335
Cl19 0.00428 -0.00674 -0.00295
Cl20 0.00081 0.00034 0.00286
Cl21 0.00001 0.00026 -0.00022
Cl22 -0.00026 -0.00036 -0.00015
Cl23 0.00043 0.00037 -0.00006
Cl24 -0.00331 0.01248 0.00285
Cl25 0.00069 0.00096 0.00006
Cl26 -0.00136 0.00267 0.00109
Cl27 -0.00453 0.00813 -0.00300
Cl28 -0.00039 -0.00025 0.00016
Cl29 -0.00180 0.00231 -0.00334
Cl30 0.00193 0.00798 0.00168
Cl31 -0.00162 0.00199 0.00198
Cl32 -0.00041 0.00020 0.00098
Cl33 0.00044 0.00066 0.00118
Zn1 -0.00051 -0.00724 -0.00122
Zn2 0.00028 -0.00331 -0.00223
Zn3 -0.00089 0.00073 -0.00665
Dy1 0.00566 0.00886 -0.01092
Dy2 0.01682 0.17980 -0.00578
Dy3 0.00217 -0.00612 0.00006
Bi1 0.02442 -0.04272 0.00923
Bi2 -0.00155 -0.00120 0.00223
Bi3 -0.00077 0.00340 0.00680
Bi4 -0.00177 0.00141 -0.00266
Bi5 0.01965 -0.04264 0.00340
Bi6 0.00114 -0.00181 -0.00094

Dy2 moved by 0.00146 0.00358 0.01449; energy -144221.390039
Cl1 -0.00030 0.00170 -0.00154
Cl2 0.00423 0.00147 0.00526
Cl3 0.00101 0.00019 -0.00343
Cl4 0.00007 0.00186 -0.00167
Cl5 0.01328 0.03207 0.03130
Cl6 -0.00052 -0.00054 -0.00319
Cl7 0.00174 -0.00346 0.00016
Cl8 -0.01041 -0.00490 0.02732
Cl9 -0.00016 0.00040 0.00330
Cl10 -0.00021 -0.00010 -0.00174
Cl11 -0.00031 0.00087 -0.00517
Cl12 0.00034 0.00006 -0.00480
Cl13 0.01357 0.01255 0.00950
Cl14 0.00129 -0.00094 -0.00135
Cl15 -0.00019 0.00179 0.00067
Cl16 0.02056 -0.00495 0.02260
Cl17 0.00015 -0.00002 -0.00156
Cl18 -0.01531 -0.00324 0.01967
Cl19 -0.01107 0.00374 0.01349
Cl20 -0.00135 -0.00350 -0.00366
Cl21 -0.00047 -0.00006 -0.00202
Cl22 0.00026 0.00149 0.00046
Cl23 0.00097 0.00003 -0.00139
Cl24 -0.00131 0.00410 0.00179
Cl25 0.00087 -0.00085 -0.00148
Cl26 0.00010 -0.00308 -0.00057
Cl27 0.00233 -0.00175 0.00653
Cl28 -0.00043 -0.00034 -0.00379
Cl29 -0.00003 -0.00020 0.00549
Cl30 0.00144 -0.00082 0.00226
Cl31 -0.00014 -0.00445 -0.00001
Cl32 -0.00011 -0.00108 -0.00496
Cl33 0.00100 -0.00123 -0.00247
Zn1 -0.00206 0.00041 -0.00020
Zn2 0.00029 0.00180 0.00683
Zn3 0.00150 0.00776 0.01176
Dy1 0.00001 0.01178 0.01661
Dy2 -0.01131 -0.03816 -0.12103
Dy3 -0.00013 0.00304 -0.00269
Bi1 0.00013 -0.00630 -0.02188
Bi2 -0.00109 -0.00136 0.00500
Bi3 0.00366 -0.00984 0.00892
Bi4 -0.00175 0.00163 0.00552
Bi5 -0.01146 0.00266 -0.02187
Bi6 0.00134 -0.00025 0.00799

Dy2 moved by -0.00146 -0.00358 -0.01449; energy -144221.390041
Cl1 0.00072 -0.00047 0.00050
Cl2 -0.00413 -0.00153 -0.00544
Cl3 -0.00100 -0.00057 0.00181
Cl4 0.00040 -0.00115 0.00121
Cl5 -0.01350 -0.02977 -0.03110
Cl6 -0.00030 0.00073 0.00601
Cl7 -0.00140 0.00326 -0.00084
Cl8 0.00991 0.00705 -0.02696
Cl9 -0.00123 -0.00034 -0.00363
Cl10 0.00148 -0.00112 0.00226
Cl11 0.00154 -0.00020 0.00495
Cl12 -0.00168 0.00021 0.00253
Cl13 -0.01423 -0.01293 -0.00965
Cl14 0.00040 0.00040 0.00052
Cl15 0.00086 -0.00277 -0.00009
Cl16 -0.02043 0.00639 -0.02333
Cl17 -0.00014 -0.00129 0.00237
Cl18 0.01428 0.00303 -0.01811
Cl19 0.01171 -0.00268 -0.01523
Cl20 0.00187 0.00288 0.00522
Cl21 0.00043 0.00110 0.00171
Cl22 -0.00042 -0.00357 0.00083
Cl23 -0.00019 0.00110 0.00096
Cl24 0.00069 -0.00268 -0.00013
Cl25 0.00024 0.00062 0.00119
Cl26 -0.00039 0.00302 -0.00017
Cl27 -0.00258 0.00224 -0.00544
Cl28 -0.00072 0.00034 0.00269
Cl29 -0.00006 -0.00044 -0.00566
Cl30 0.00353 0.00174 -0.00107
Cl31 -0.00089 0.00263 0.00174
Cl32 -0.00061 0.00127 0.00492
Cl33 0.00016 0.00111 0.00242
Zn1 0.00084 -0.00255 -0.00204
Zn2 0.00045 -0.00491 -0.00723
Zn3 -0.00160 -0.00357 -0.01112
Dy1 0.00115 -0.01176 -0.01206
Dy2 0.01183 0.03595 0.12055
Dy3 0.00113 -0.00040 0.00060
Bi1 -0.00087 0.00452 0.02582
Bi2 -0.00086 0.00067 -0.00462
Bi3 -0.00551 0.01157 -0.01058
Bi4 -0.00126 0.00047 -0.00832
Bi5 0.00951 -0.00412 0.02235
Bi6 0.00086 -0.00346 -0.01031

Dy3 moved by 0.01500 -0.00001 0.00000; energy -144221.390154
Cl1 0.00045 0.00147 -0.00008
Cl2 0.00038 0.00023 -0.00037
Cl3 0.00002 -0.00018 -0.00089
Cl4 0.00102 0.00575 -0.00052
Cl5 0.00086 0.00140 0.00142
Cl6 0.00102 0.00146 0.00283
Cl7 0.01001 0.00503 0.00623
Cl8 -0.00041 0.00073 0.00075
Cl9 -0.00052 -0.00014 0.00008
Cl10 0.00041 -0.00038 0.00021
Cl11 0.00134 0.00038 -0.00141
Cl12 -0.00058 0.00016 -0.00135
Cl13 0.00079 0.00031 -0.00099
Cl14 0.00186 -0.00076 -0.00001
Cl15 0.02125 0.01725 -0.00113
Cl16 0.00074 0.00201 -0.00079
Cl17 0.00769 0.00358 0.00088
Cl18 0.00009 0.00100 0.00117
Cl19 -0.00028 0.00160 -0.00099
Cl20 0.00014 -0.00038 0.00051
Cl21 0.00028 0.00093 -0.00078
Cl22 0.02152 -0.00280 -0.01536
Cl23 0.00088 0.00166 0.00001
Cl24 0.00045 0.00005 0.00009
Cl25 0.00060 -0.00006 -0.00021
Cl26 0.05062 -0.01440 0.00022
Cl27 0.01065 -0.00092 -0.00092
Cl28 0.00061 0.00154 -0.00205
Cl29 0.01822 -0.00394 0.00124
Cl30 0.00377 -0.00062 0.00044
Cl31 -0.00048 -0.00093 0.00069
Cl32 -0.00038 0.00024 -0.00042
Cl33 0.00934 0.00557 -0.00378
Zn1 -0.00073 -0.00096 -0.00080
Zn2 0.00027 -0.00155 0.00025
Zn3 0.00004 0.00211 0.00087
Dy1 -0.00957 -0.01811 0.00072
Dy2 0.00069 -0.00246 0.00002
Dy3 -0.11235 0.02171 0.00325
Bi1 -0.00251 -0.00218 0.00126
Bi2 -0.00247 0.00034 -0.00075
Bi3 -0.01613 -0.01697 0.00251
Bi4 -0.00659 -0.00608 -0.00124
Bi5 -0.01417 0.00163 0.01007
Bi6 0.00117 -0.00432 -0.00089

Dy3 moved by -0.01500 0.00001 0.00000; energy -144221.390147
Cl1 -0.00003 -0.00024 -0.00095
Cl2 -0.00037 -0.00034 0.00017
Cl3 -0.00002 -0.00020 -0.00072
Cl4 -0.00058 -0.00508 0.00007
Cl5 -0.00150 -0.00096 -0.00198
Cl6 -0.00185 -0.00128 -0.00001
Cl7 -0.00960 -0.00532 -0.00696
Cl8 -0.00029 0.00059 0.00025
Cl9 -0.00085 0.00017 -0.00038
Cl10 0.00086 -0.00084 0.00031
Cl11 -0.00010 0.00030 0.00117
Cl12 -0.00077 0.00010 -0.00091
Cl13 -0.00124 -0.00012 0.00082
Cl14 -0.00017 0.00023 -0.00082
Cl15 -0.02057 -0.01769 0.00171
Cl16 -0.00103 -0.00018 0.00003
Cl17 -0.00758 -0.00486 0.00018
Cl18 -0.00016 -0.00098 -0.00122
Cl19 0.00009 0.00014 0.00021
Cl20 0.00035 -0.00030 0.00099
Cl21 -0.00034 0.00013 0.00049
Cl22 -0.02283 0.00155 0.01768
Cl23 -0.00009 -0.00055 -0.00043
Cl24 -0.00107 0.00139 0.00157
Cl25 0.00049 -0.00019 -0.00007
Cl26 -0.04742 0.01270 -0.00100
Cl27 -0.01080 0.00147 0.00169
Cl28 -0.00175 -0.00151 0.00092
Cl29 -0.01910 0.00390 -0.00214
Cl30 0.00121 0.00153 0.00077
Cl31 -0.00053 -0.00091 0.00105
Cl32 -0.00034 -0.00007 0.00037
Cl33 -0.00810 -0.00575 0.00379
Zn1 -0.00049 -0.00116 -0.00149
Zn2 0.00050 -0.00151 -0.00063
Zn3 -0.00020 0.00216 -0.00020
Dy1 0.01052 0.01782 0.00368
Dy2 0.00061 0.00098 0.00048
Dy3 0.11162 -0.01917 -0.00556
Bi1 0.00178 0.00064 0.00278
Bi2 0.00053 -0.00104 0.00112
Bi3 0.01431 0.01886 -0.00423
Bi4 0.00356 0.00819 -0.00164
Bi5 0.01236 -0.00323 -0.00957
Bi6 0.00100 0.00060 -0.00143

Dy3 moved by 0.00341 0.01461 0.00000; energy -144221.389838
Cl1 -0.00063 -0.00029 -0.00100
Cl2 0.00105 -0.00078 -0.00121
Cl3 0.00023 0.00011 -0.00137
Cl4 0.00158 -0.00848 0.00053
Cl5 0.00064 -0.00265 -0.00403
Cl6 0.00162 -0.00298 -0.00277
Cl7 0.01163 0.02245 0.01277
Cl8 -0.00025 0.00005 -0.00005
Cl9 -0.00090 0.00042 -0.00084
Cl10 0.00081 -0.00040 -0.00014
Cl11 0.00330 -0.00723 -0.00223
Cl12 -0.00078 0.00007 -0.00080
Cl13 -0.00003 -0.00177 0.00045
Cl14 0.00041 0.00174 0.00043
Cl15 0.03259 0.03526 -0.00224
Cl16 0.00157 -0.00096 0.00247
Cl17 0.00431 0.01142 0.00034
Cl18 0.00084 -0.00622 0.00018
Cl19 0.00014 0.00000 0.00062
Cl20 0.00036 -0.00034 0.00101
Cl21 -0.00031 0.00443 0.00146
Cl22 -0.00624 0.00731 0.00575
Cl23 0.00239 -0.00044 0.00062
Cl24 -0.00054 0.00425 0.00105
Cl25 0.00046 -0.00031 0.00015
Cl26 -0.00658 0.00871 -0.00028
Cl27 0.00213 0.00764 0.00110
Cl28 0.00022 -0.00294 0.00314
Cl29 -0.00460 0.00577 0.00125
Cl30 0.00209 0.00245 0.00184
Cl31 -0.00049 -0.00078 0.00106
Cl32 -0.00026 -0.00119 0.00057
Cl33 0.01187 0.02307 -0.00436
Zn1 -0.00090 -0.00179 -0.00159
Zn2 0.00062 -0.00140 -0.00075
Zn3 -0.00033 0.00221 -0.00049
Dy1 -0.01722 0.03513 0.00007
Dy2 -0.00047 0.00657 0.00012
Dy3 -0.00537 -0.15795 -0.00315
Bi1 -0.00200 -0.00701 0.01015
Bi2 -0.00027 -0.00320 0.00315
Bi3 -0.02250 0.03869 0.00396
Bi4 -0.00933 -0.01305 -0.01704
Bi5 -0.00033 -0.00167 -0.01072
Bi6 -0.00051 0.00607 0.00082

Dy3 moved by -0.00341 -0.01461 0.00000; energy -144221.389796
Cl1 0.00105 0.00153 -0.00005
Cl2 -0.00105 0.00067 0.00102
Cl3 -0.00023 -0.00048 -0.00024
Cl4 -0.00109 0.00923 -0.00099
Cl5 -0.00131 0.00307 0.00346
Cl6 -0.00241 0.00316 0.00559
Cl7 -0.01182 -0.02460 -0.01491
Cl8 -0.00045 0.00127 0.00106
Cl9 -0.00048 -0.00040 0.00054
Cl10 0.00046 -0.00082 0.00065
Cl11 -0.00206 0.00787 0.00198
Cl12 -0.00056 0.00019 -0.00146
Cl13 -0.00045 0.00199 -0.00063
Cl14 0.00129 -0.00228 -0.00126
Cl15 -0.03010 -0.03299 0.00280
Cl16 -0.00183 0.00281 -0.00319
Cl17 -0.00425 -0.01275 0.00068
Cl18 -0.00091 0.00623 -0.00022
Cl19 -0.00033 0.00176 -0.00142
Cl20 0.00013 -0.00035 0.00049
Cl21 0.00026 -0.00341 -0.00176
Cl22 0.00593 -0.00932 -0.00444
Cl23 -0.00161 0.00155 -0.00105
Cl24 -0.00008 -0.00284 0.00062
Cl25 0.00064 0.00006 -0.00044
Cl26 0.00607 -0.00868 -0.00049
Cl27 -0.00239 -0.00708 -0.00023
Cl28 -0.00138 0.00294 -0.00426
Cl29 0.00443 -0.00636 -0.00155
Cl30 0.00290 -0.00156 -0.00065
Cl31 -0.00053 -0.00106 0.00067
Cl32 -0.00045 0.00137 -0.00063
Cl33 -0.01118 -0.02488 0.00551
Zn1 -0.00032 -0.00032 -0.00068
Zn2 0.00015 -0.00167 0.00039
Zn3 0.00016 0.00205 0.00118
Dy1 0.01870 -0.03556 0.00435
Dy2 0.00177 -0.00806 0.00034
Dy3 0.00592 0.16077 0.00126
Bi1 0.00129 0.00552 -0.00616
Bi2 -0.00167 0.00249 -0.00281
Bi3 0.02021 -0.03657 -0.00557
Bi4 0.00638 0.01529 0.01427
Bi5 -0.00149 -0.00001 0.01132
Bi6 0.00270 -0.00976 -0.00311

Dy3 moved by 0.00146 0.00358 0.01449; energy -144221.390175
Cl1 -0.00032 -0.00071 -0.00075
Cl2 0.00025 -0.00168 -0.00026
Cl3 0.00133 -0.00002 -0.00446
Cl4 0.00032 -0.00524 0.00155
Cl5 0.00035 -0.00163 0.00051
Cl6 0.00059 -0.00089 0.00469
Cl7 0.01259 0.01750 0.02654
Cl8 0.00097 -0.00102 -0.00079
Cl9 -0.00166 0.00040 -0.00438
Cl10 0.00005 -0.00212 -0.00098
Cl11 0.00033 -0.00078 0.00259
Cl12 0.00014 0.00073 -0.00350
Cl13 -0.00215 0.00400 -0.00071
Cl14 0.00121 -0.00122 -0.00174
Cl15 0.00704 0.00865 0.00541
Cl16 0.00029 0.00301 0.00263
Cl17 0.00778 0.01202 0.00321
Cl18 0.00110 -0.00243 0.00454
Cl19 -0.00008 0.00166 -0.00308
Cl20 -0.00064 -0.00075 -0.00136
Cl21 0.00044 -0.00031 -0.00327
Cl22 -0.01886 0.00313 0.02603
Cl23 0.00083 0.00462 -0.00061
Cl24 0.00038 0.00028 -0.00061
Cl25 0.00161 0.00116 -0.00301
Cl26 0.00225 0.00033 0.00631
Cl27 -0.00839 0.00265 0.00352
Cl28 -0.00125 0.00138 0.00210
Cl29 0.00961 -0.00067 0.01298
Cl30 0.00198 0.00016 -0.00385
Cl31 -0.00077 -0.00024 -0.00087
Cl32 -0.00082 0.00135 -0.00362
Cl33 -0.00426 -0.00502 0.01751
Zn1 -0.00030 -0.00199 0.00469
Zn2 -0.00009 -0.00205 0.00451
Zn3 0.00007 0.00113 0.00523
Dy1 -0.00652 0.00971 -0.01908
Dy2 -0.00005 0.00003 -0.00113
Dy3 -0.00087 -0.03991 -0.10188
Bi1 -0.00184 0.00629 0.01396
Bi2 -0.00302 0.00474 0.00783
Bi3 -0.00366 0.01884 -0.02063
Bi4 -0.00517 -0.01931 0.01199
Bi5 0.00698 -0.01426 0.01302
Bi6 0.00223 -0.00153 -0.00080

Dy3 moved by -0.00146 -0.00358 -0.01449; energy -144221.390190
Cl1 0.00074 0.00192 -0.00028
Cl2 -0.00026 0.00159 0.00005
Cl3 -0.00133 -0.00036 0.00286
Cl4 0.00015 0.00593 -0.00201
Cl5 -0.00102 0.00206 -0.00113
Cl6 -0.00140 0.00108 -0.00181
Cl7 -0.01275 -0.01935 -0.02826
Cl8 -0.00168 0.00236 0.00179
Cl9 0.00028 -0.00038 0.00408
Cl10 0.00122 0.00088 0.00151
Cl11 0.00090 0.00146 -0.00277
Cl12 -0.00149 -0.00047 0.00123
Cl13 0.00170 -0.00383 0.00052
Cl14 0.00048 0.00069 0.00092
Cl15 -0.00634 -0.00943 -0.00490
Cl16 -0.00057 -0.00118 -0.00341
Cl17 -0.00713 -0.01297 -0.00101
Cl18 -0.00117 0.00244 -0.00464
Cl19 -0.00011 0.00008 0.00228
Cl20 0.00113 0.00007 0.00286
Cl21 -0.00049 0.00137 0.00300
Cl22 0.01780 -0.00469 -0.02426
Cl23 -0.00004 -0.00345 0.00020
Cl24 -0.00100 0.00114 0.00227
Cl25 -0.00051 -0.00142 0.00273
Cl26 -0.00269 -0.00037 -0.00710
Cl27 0.00860 -0.00202 -0.00351
Cl28 0.00009 -0.00137 -0.00315
Cl29 -0.01013 0.00042 -0.01361
Cl30 0.00301 0.00073 0.00505
Cl31 -0.00025 -0.00161 0.00261
Cl32 0.00009 -0.00115 0.00358
Cl33 0.00537 0.00459 -0.01735
Zn1 -0.00092 -0.00011 -0.00699
Zn2 0.00086 -0.00101 -0.00489
Zn3 -0.00023 0.00314 -0.00455
Dy1 0.00778 -0.00964 0.02362
Dy2 0.00135 -0.00151 0.00168
Dy3 0.00273 0.04293 0.10029
Bi1 0.00115 -0.00789 -0.01001
Bi2 0.00107 -0.00539 -0.00746
Bi3 0.00187 -0.01706 0.01883
Bi4 0.00211 0.02112 -0.01476
Bi5 -0.00895 0.01282 -0.01251
Bi6 -0.00003 -0.00216 -0.00161

Bi1 moved by 0.01500 -0.00001 0.00000; energy -144221.390370
Cl1 0.00022 0.00072 -0.00056
Cl2 0.03058 0.02632 -0.00147
Cl3 -0.00037 -0.00023 -0.00070
Cl4 -0.00011 0.00244 -0.00169
Cl5 0.00725 0.00435 -0.00288
Cl6 -0.00028 0.00025 0.00136
Cl7 0.00365 -0.00069 0.00280
Cl8 0.02346 -0.00622 -0.01874
Cl9 0.01036 0.00616 0.00910
Cl10 0.00034 -0.00067 -0.00011
Cl11 0.00047 0.00079 -0.00056
Cl12 -0.00078 0.00053 -0.00092
Cl13 0.00178 0.00227 0.00026
Cl14 0.00083 -0.00034 -0.00040
Cl15 0.00056 -0.00033 0.00008
Cl16 -0.00101 0.00639 0.00139
Cl17 0.00011 -0.00066 0.00030
Cl18 0.00209 0.00136 -0.00080
Cl19 -0.00089 0.00577 -0.00110
Cl20 0.00031 0.00031 0.00119
Cl21 -0.00015 0.00045 -0.00035
Cl22 -0.00009 -0.00075 0.00095
Cl23 0.00038 0.00053 -0.00020
Cl24 0.02821 0.00452 0.00215
Cl25 0.00116 0.00143 -0.00008
Cl26 0.00071 -0.00137 -0.00095
Cl27 0.00420 -0.00082 0.00167
Cl28 -0.00054 -0.00003 -0.00100
Cl29 0.00122 0.00119 0.00128
Cl30 0.01013 0.00238 0.00007
Cl31 -0.00001 0.00163 0.00047
Cl32 -0.00029 0.00021 -0.00012
Cl33 0.00107 -0.00029 0.00083
Zn1 -0.00557 -0.01034 -0.00168
Zn2 0.00056 -0.00257 -0.00080
Zn3 -0.00102 -0.00091 -0.00095
Dy1 -0.00550 0.00106 0.00911
Dy2 -0.01271 -0.02322 0.00764
Dy3 -0.00163 0.00014 -0.00207
Bi1 -0.08221 0.00418 0.00463
Bi2 -0.00026 -0.00016 0.00040
Bi3 -0.00143 -0.00166 -0.00158
Bi4 -0.00170 0.00117 -0.00134
Bi5 -0.01427 -0.02316 -0.00428
Bi6 0.00122 -0.00212 -0.00034

Bi1 moved by -0.01500 0.00001 0.00000; energy -144221.390375
Cl1 0.00020 0.00051 -0.00048
Cl2 -0.03081 -0.02738 0.00138
Cl3 0.00037 -0.00015 -0.00091
Cl4 0.00058 -0.00176 0.00123
Cl5 -0.00760 -0.00408 0.00253
Cl6 -0.00054 -0.00006 0.00146
Cl7 -0.00336 0.00052 -0.00347
Cl8 -0.02302 0.00638 0.01893
Cl9 -0.01179 -0.00611 -0.00973
Cl10 0.00093 -0.00055 0.00063
Cl11 0.00077 -0.00012 0.00033
Cl12 -0.00057 -0.00027 -0.00134
Cl13 -0.00223 -0.00208 -0.00042
Cl14 0.00086 -0.00021 -0.00043
Cl15 0.00012 -0.00066 0.00050
Cl16 0.00072 -0.00465 -0.00219
Cl17 -0.00009 -0.00065 0.00051
Cl18 -0.00216 -0.00132 0.00072
Cl19 0.00069 -0.00405 0.00033
Cl20 0.00019 -0.00099 0.00032
Cl21 0.00010 0.00059 0.00004
Cl22 -0.00008 -0.00135 0.00032
Cl23 0.00040 0.00060 -0.00023
Cl24 -0.03107 -0.00241 -0.00037
Cl25 -0.00006 -0.00167 -0.00021
Cl26 -0.00100 0.00133 0.00019
Cl27 -0.00451 0.00142 -0.00059
Cl28 -0.00062 0.00003 -0.00010
Cl29 -0.00132 -0.00185 -0.00152
Cl30 -0.00517 -0.00132 0.00111
Cl31 -0.00102 -0.00346 0.00128
Cl32 -0.00042 -0.00002 0.00006
Cl33 0.00009 0.00018 -0.00089
Zn1 0.00439 0.00814 -0.00056
Zn2 0.00021 -0.00050 0.00044
Zn3 0.00085 0.00518 0.00162
Dy1 0.00668 -0.00114 -0.00463
Dy2 0.01393 0.02178 -0.00721
Dy3 0.00265 0.00250 0.00001
Bi1 0.08250 -0.00457 -0.00005
Bi2 -0.00168 -0.00053 -0.00002
Bi3 -0.00045 0.00350 -0.00008
Bi4 -0.00130 0.00092 -0.00144
Bi5 0.01267 0.02192 0.00488
Bi6 0.00097 -0.00158 -0.00198

Bi1 moved by 0.00341 0.01461 0.00000; energy -144221.389930
Cl1 0.00005 0.00076 -0.00044
Cl2 0.03901 0.05360 -0.00225
Cl3 0.00048 0.00004 -0.00161
Cl4 0.00038 -0.00163 0.00053
Cl5 -0.00115 0.00622 0.00367
Cl6 -0.00024 -0.00011 0.00174
Cl7 0.00058 0.00565 0.00150
Cl8 -0.01113 0.01913 0.01102
Cl9 0.00552 0.01605 0.00805
Cl10 0.00084 -0.00008 0.00080
Cl11 0.00108 -0.00044 0.00103
Cl12 -0.00060 -0.00087 -0.00129
Cl13 0.00272 -0.01291 0.00005
Cl14 0.00083 -0.00015 -0.00042
Cl15 0.00172 -0.00313 -0.00134
Cl16 0.00172 -0.01039 0.00083
Cl17 -0.00012 -0.00048 -0.00003
Cl18 0.00124 -0.00198 0.00557
Cl19 0.00065 -0.00564 -0.00281
Cl20 -0.00013 -0.00273 -0.00032
Cl21 -0.00008 0.00052 -0.00030
Cl22 -0.00004 -0.00235 -0.00030
Cl23 0.00040 0.00044 0.00004
Cl24 -0.00069 0.00087 -0.00006
Cl25 -0.00020 -0.00126 0.00385
Cl26 -0.00052 0.00323 -0.00025
Cl27 0.00717 -0.00250 -0.00385
Cl28 -0.00052 0.00008 0.00001
Cl29 0.00149 -0.00159 -0.00505
Cl30 0.01601 0.00831 0.00035
Cl31 0.00122 -0.00371 0.00265
Cl32 -0.00048 -0.00031 0.00018
Cl33 0.00050 0.00103 0.00059
Zn1 -0.01042 -0.00967 -0.02009
Zn2 0.00128 0.00234 -0.00019
Zn3 0.00004 0.00825 0.00175
Dy1 0.00120 -0.00241 -0.00561
Dy2 -0.01946 0.04016 -0.01313
Dy3 -0.00138 -0.00494 0.00754
Bi1 -0.01413 -0.14036 0.00293
Bi2 -0.00133 -0.00134 0.00112
Bi3 -0.00297 0.00826 -0.00197
Bi4 -0.00162 0.00086 -0.00163
Bi5 -0.01994 0.03680 0.01027
Bi6 0.00101 -0.00161 -0.00315

Bi1 moved by -0.00341 -0.01461 0.00000; energy -144221.389935
Cl1 0.00036 0.00047 -0.00060
Cl2 -0.04151 -0.05848 0.00261
Cl3 -0.00048 -0.00042 -0.00001
Cl4 0.00010 0.00229 -0.00097
Cl5 0.00053 -0.00590 -0.00418
Cl6 -0.00058 0.00030 0.00109
Cl7 -0.00025 -0.00580 -0.00214
Cl8 0.01092 -0.01819 -0.01031
Cl9 -0.00686 -0.01586 -0.00836
Cl10 0.00043 -0.00113 -0.00028
Cl11 0.00016 0.00110 -0.00125
Cl12 -0.00074 0.00113 -0.00097
Cl13 -0.00316 0.01306 -0.00023
Cl14 0.00086 -0.00039 -0.00041
Cl15 -0.00103 0.00211 0.00189
Cl16 -0.00201 0.01223 -0.00161
Cl17 0.00013 -0.00083 0.00083
Cl18 -0.00134 0.00198 -0.00568
Cl19 -0.00082 0.00736 0.00203
Cl20 0.00062 0.00205 0.00184
Cl21 0.00003 0.00051 -0.00001
Cl22 -0.00013 0.00025 0.00158
Cl23 0.00038 0.00069 -0.00047
Cl24 0.00011 0.00070 0.00175
Cl25 0.00130 0.00102 -0.00408
Cl26 0.00022 -0.00324 -0.00051
Cl27 -0.00731 0.00318 0.00496
Cl28 -0.00064 -0.00007 -0.00110
Cl29 -0.00156 0.00096 0.00481
Cl30 -0.01063 -0.00620 0.00041
Cl31 -0.00223 0.00188 -0.00089
Cl32 -0.00024 0.00049 -0.00022
Cl33 0.00066 -0.00112 -0.00061
Zn1 0.00907 0.00735 0.01762
Zn2 -0.00051 -0.00539 -0.00020
Zn3 -0.00020 -0.00396 -0.00108
Dy1 0.00000 0.00236 0.00998
Dy2 0.02102 -0.04180 0.01373
Dy3 0.00235 0.00749 -0.00951
Bi1 0.01496 0.14266 0.00106
Bi2 -0.00061 0.00064 -0.00073
Bi3 0.00108 -0.00637 0.00029
Bi4 -0.00139 0.00123 -0.00118
Bi5 0.01777 -0.03820 -0.00970
Bi6 0.00119 -0.00209 0.00080

Bi1 moved by 0.00146 0.00358 0.01449; energy -144221.390382
Cl1 -0.00029 0.00247 -0.00191
Cl2 0.00886 0.01111 0.00668
Cl3 0.00175 0.00042 -0.00684
Cl4 -0.00028 0.00318 -0.00192
Cl5 0.00500 0.00791 0.00954
Cl6 -0.00014 -0.00035 -0.00246
Cl7 -0.00195 -0.00067 -0.01024
Cl8 -0.02047 0.01449 0.02968
Cl9 0.01421 0.01921 0.03519
Cl10 -0.00078 0.00042 -0.00251
Cl11 0.00070 0.00089 -0.00359
Cl12 -0.00054 0.00055 -0.00158
Cl13 0.00235 -0.00308 0.00124
Cl14 0.00146 -0.00210 -0.00193
Cl15 0.00126 -0.00311 -0.00129
Cl16 0.00110 -0.00092 0.00203
Cl17 -0.00004 -0.00007 -0.00340
Cl18 0.00054 0.00273 0.00221
Cl19 -0.00004 -0.00166 0.00349
Cl20 -0.00002 -0.00032 0.00015
Cl21 -0.00035 -0.00222 -0.00357
Cl22 0.00079 -0.00160 -0.00083
Cl23 0.00054 0.00092 -0.00123
Cl24 0.00081 0.00074 0.00559
Cl25 0.00227 0.00410 -0.00152
Cl26 -0.00023 -0.00018 -0.00214
Cl27 0.00770 -0.00425 0.00550
Cl28 -0.00027 0.00060 -0.00425
Cl29 0.00071 -0.00254 0.00230
Cl30 0.00186 -0.00029 0.01464
Cl31 -0.00166 0.00384 0.00209
Cl32 -0.00022 0.00034 -0.00359
Cl33 0.00000 -0.00047 -0.00685
Zn1 -0.00454 -0.02850 0.00130
Zn2 -0.00030 -0.00358 0.00249
Zn3 -0.00168 0.00058 -0.00066
Dy1 0.00279 -0.00738 0.01447
Dy2 -0.00209 0.00056 -0.02497
Dy3 -0.00078 0.00806 0.01109
Bi1 -0.00510 -0.03468 -0.07616
Bi2 -0.00175 -0.00042 0.01002
Bi3 -0.00237 0.00110 0.00355
Bi4 -0.00103 0.00316 0.00930
Bi5 -0.00908 0.01471 -0.01654
Bi6 0.00132 -0.00367 0.00743

Bi1 moved by -0.00146 -0.00358 -0.01449; energy -144221.390316
Cl1 0.00071 -0.00125 0.00088
Cl2 -0.00873 -0.01113 -0.00675
Cl3 -0.00176 -0.00080 0.00525
Cl4 0.00075 -0.00249 0.00149
Cl5 -0.00535 -0.00769 -0.00970
Cl6 -0.00067 0.00054 0.00530
Cl7 0.00224 0.00051 0.00947
Cl8 0.02055 -0.01384 -0.02892
Cl9 -0.01689 -0.01937 -0.03884
Cl10 0.00205 -0.00165 0.00303
Cl11 0.00054 -0.00022 0.00338
Cl12 -0.00080 -0.00028 -0.00069
Cl13 -0.00278 0.00321 -0.00140
Cl14 0.00023 0.00156 0.00110
Cl15 -0.00058 0.00208 0.00186
Cl16 -0.00138 0.00277 -0.00274
Cl17 0.00006 -0.00124 0.00420
Cl18 -0.00062 -0.00269 -0.00223
Cl19 -0.00016 0.00339 -0.00430
Cl20 0.00050 -0.00036 0.00134
Cl21 0.00031 0.00326 0.00327
Cl22 -0.00095 -0.00052 0.00211
Cl23 0.00023 0.00021 0.00080
Cl24 -0.00136 0.00081 -0.00391
Cl25 -0.00117 -0.00437 0.00123
Cl26 -0.00008 0.00015 0.00137
Cl27 -0.00779 0.00492 -0.00416
Cl28 -0.00088 -0.00059 0.00314
Cl29 -0.00079 0.00189 -0.00245
Cl30 0.00309 0.00122 -0.01339
Cl31 0.00064 -0.00571 -0.00037
Cl32 -0.00050 -0.00016 0.00353
Cl33 0.00114 0.00037 0.00674
Zn1 0.00334 0.02661 -0.00356
Zn2 0.00107 0.00053 -0.00284
Zn3 0.00153 0.00369 0.00138
Dy1 -0.00150 0.00718 -0.01001
Dy2 0.00329 -0.00188 0.02536
Dy3 0.00177 -0.00531 -0.01304
Bi1 0.00442 0.03359 0.08308
Bi2 -0.00019 -0.00025 -0.00967
Bi3 0.00047 0.00076 -0.00530
Bi4 -0.00196 -0.00108 -0.01206
Bi5 0.00704 -0.01634 0.01678
Bi6 0.00088 -0.00003 -0.00976

Bi2 moved by 0.01500 -0.00001 0.00000; energy -144221.390251
Cl1 0.03442 0.00190 0.00272
Cl2 -0.00008 -0.00010 -0.00002
Cl3 0.03467 0.00876 -0.05757
Cl4 0.00045 0.00055 -0.00003
Cl5 -0.00035 0.00029 0.00001
Cl6 0.00177 0.00038 0.00148
Cl7 -0.00003 0.00010 0.00034
Cl8 -0.00082 0.00059 0.00111
Cl9 -0.00084 0.00018 -0.00020
Cl10 0.01385 0.00857 0.01090
Cl11 0.00174 0.00177 -0.00047
Cl12 -0.00016 0.00042 -0.00183
Cl13 -0.00027 0.00003 -0.00017
Cl14 0.01642 0.00894 0.00168
Cl15 0.00059 -0.00107 0.00047
Cl16 -0.00008 0.00089 -0.00033
Cl17 0.00079 0.00136 0.00359
Cl18 0.00002 -0.00004 -0.00006
Cl19 -0.00013 0.00075 -0.00070
Cl20 0.00008 -0.00005 0.00049
Cl21 0.02138 -0.00053 0.02010
Cl22 0.00119 -0.00134 -0.00025
Cl23 0.00186 0.00439 -0.00104
Cl24 -0.00040 0.00091 0.00086
Cl25 0.00088 0.00086 -0.00020
Cl26 -0.00036 0.00072 -0.00003
Cl27 -0.00016 0.00025 0.00072
Cl28 -0.00164 0.00366 -0.00230
Cl29 0.00010 -0.00034 -0.00014
Cl30 0.00237 0.00054 0.00072
Cl31 -0.00075 -0.00072 0.00048
Cl32 0.00007 0.00304 0.00258
Cl33 0.00190 0.00055 0.00356
Zn1 0.00058 -0.00152 -0.00092
Zn2 -0.00042 -0.00373 0.00093
Zn3 0.00024 0.00227 0.00109
Dy1 0.00110 -0.00148 0.00243
Dy2 0.00067 -0.00014 -0.00002
Dy3 -0.00101 0.00239 -0.00328
Bi1 0.00035 -0.00132 0.00124
Bi2 -0.09743 0.00024 0.03384
Bi3 -0.00282 0.00014 -0.00061
Bi4 -0.01381 -0.01851 -0.01836
Bi5 -0.00094 -0.00099 0.00024
Bi6 -0.01498 -0.02359 -0.00305

Bi2 moved by -0.01500 0.00001 0.00000; energy -144221.390277
Cl1 -0.03609 0.00027 -0.00434
Cl2 0.00008 0.00000 -0.00017
Cl3 -0.03468 -0.00936 0.05733
Cl4 0.00002 0.00014 -0.00042
Cl5 -0.00032 0.00013 -0.00060
Cl6 -0.00262 -0.00017 0.00134
Cl7 0.00035 -0.00027 -0.00102
Cl8 0.00010 0.00074 -0.00009
Cl9 -0.00054 -0.00015 -0.00009
Cl10 -0.01267 -0.00962 -0.01035
Cl11 -0.00051 -0.00112 0.00025
Cl12 -0.00118 -0.00016 -0.00044
Cl13 -0.00019 0.00014 0.00000
Cl14 -0.01470 -0.00973 -0.00258
Cl15 0.00009 0.00006 0.00011
Cl16 -0.00020 0.00095 -0.00043
Cl17 -0.00072 -0.00264 -0.00277
Cl18 -0.00009 0.00006 0.00000
Cl19 -0.00006 0.00100 -0.00009
Cl20 0.00040 -0.00064 0.00100
Cl21 -0.02010 0.00060 -0.01977
Cl22 -0.00135 -0.00077 0.00153
Cl23 -0.00107 -0.00323 0.00061
Cl24 -0.00022 0.00052 0.00080
Cl25 0.00022 -0.00112 -0.00008
Cl26 0.00006 -0.00075 -0.00072
Cl27 -0.00010 0.00026 0.00033
Cl28 0.00047 -0.00369 0.00125
Cl29 -0.00019 -0.00029 -0.00007
Cl30 0.00262 0.00036 0.00051
Cl31 -0.00026 -0.00112 0.00126
Cl32 -0.00079 -0.00287 -0.00266
Cl33 -0.00073 -0.00065 -0.00358
Zn1 -0.00182 -0.00060 -0.00138
Zn2 0.00118 0.00066 -0.00129
Zn3 -0.00040 0.00199 -0.00041
Dy1 0.00010 0.00139 0.00197
Dy2 0.00064 -0.00132 0.00052
Dy3 0.00199 0.00025 0.00119
Bi1 -0.00106 -0.00025 0.00274
Bi2 0.09626 -0.00068 -0.03484
Bi3 0.00095 0.00171 -0.00108
Bi4 0.01067 0.02050 0.01551
Bi5 -0.00092 -0.00059 0.00028
Bi6 0.01737 0.02003 0.00076

Bi2 moved by 0.00341 0.01461 0.00000; energy -144221.389989
Cl1 -0.00379 0.00386 0.00007
Cl2 0.00007 -0.00009 -0.00001
Cl3 0.01734 0.01761 -0.03356
Cl4 0.00112 -0.00100 0.00042
Cl5 -0.00029 -0.00013 -0.00022
Cl6 0.00333 0.00139 0.00787
Cl7 0.00033 -0.00046 -0.00172
Cl8 -0.00075 0.00060 0.00099
Cl9 -0.00087 0.00101 -0.00048
Cl10 0.02434 0.04479 0.02960
Cl11 0.00129 -0.00130 0.00561
Cl12 -0.00051 -0.00191 0.00030
Cl13 -0.00031 -0.00005 -0.00006
Cl14 0.02574 0.01251 -0.00026
Cl15 -0.00032 0.00206 0.00048
Cl16 -0.00021 0.00083 0.00027
Cl17 0.00019 0.00020 -0.00405
Cl18 0.00000 -0.00105 0.00132
Cl19 -0.00019 0.00054 0.00008
Cl20 0.00045 -0.00150 0.00081
Cl21 -0.00854 0.00864 -0.00948
Cl22 0.00004 0.00270 -0.00039
Cl23 0.00459 -0.01027 -0.00057
Cl24 -0.00051 0.00119 0.00078
Cl25 0.00057 -0.00241 -0.00228
Cl26 0.00011 -0.00099 -0.00070
Cl27 -0.00011 0.00064 0.00011
Cl28 0.00093 -0.01220 -0.00080
Cl29 -0.00015 0.00089 -0.00013
Cl30 0.00244 0.00100 -0.00055
Cl31 -0.00055 -0.00284 -0.00044
Cl32 0.00142 -0.00766 0.00109
Cl33 0.00186 -0.00201 -0.00516
Zn1 0.00036 -0.00389 0.00370
Zn2 -0.00054 0.00481 -0.00045
Zn3 0.00082 0.00550 -0.00124
Dy1 -0.00055 0.00561 0.00322
Dy2 0.00091 0.00022 -0.00106
Dy3 0.00083 -0.00144 0.00425
Bi1 -0.00002 -0.00194 0.00196
Bi2 -0.02300 -0.13166 0.01721
Bi3 -0.00305 -0.00533 -0.01054
Bi4 -0.02559 0.03737 0.01578
Bi5 -0.00092 -0.00105 0.00089
Bi6 -0.01827 0.03724 -0.02265

Bi2 moved by -0.00341 -0.01461 0.00000; energy -144221.390018
Cl1 0.00420 -0.00249 -0.00115
Cl2 -0.00007 -0.00002 -0.00018
Cl3 -0.01729 -0.01762 0.03204
Cl4 -0.00065 0.00170 -0.00086
Cl5 -0.00037 0.00055 -0.00037
Cl6 -0.00410 -0.00112 -0.00503
Cl7 -0.00001 0.00029 0.00105
Cl8 0.00003 0.00072 0.00003
Cl9 -0.00050 -0.00097 0.00020
Cl10 -0.02191 -0.04197 -0.02757
Cl11 -0.00005 0.00197 -0.00583
Cl12 -0.00084 0.00218 -0.00259
Cl13 -0.00015 0.00023 -0.00012
Cl14 -0.02494 -0.01491 -0.00111
Cl15 0.00099 -0.00306 0.00011
Cl16 -0.00008 0.00101 -0.00103
Cl17 -0.00017 -0.00155 0.00485
Cl18 -0.00007 0.00106 -0.00139
Cl19 0.00000 0.00121 -0.00089
Cl20 0.00004 0.00081 0.00068
Cl21 0.00885 -0.00790 0.00926
Cl22 -0.00020 -0.00481 0.00167
Cl23 -0.00382 0.01140 0.00015
Cl24 -0.00011 0.00025 0.00089
Cl25 0.00054 0.00216 0.00198
Cl26 -0.00040 0.00095 -0.00005
Cl27 -0.00014 -0.00012 0.00093
Cl28 -0.00209 0.01224 -0.00027
Cl29 0.00006 -0.00152 -0.00008
Cl30 0.00255 -0.00008 0.00177
Cl31 -0.00046 0.00100 0.00217
Cl32 -0.00214 0.00786 -0.00116
Cl33 -0.00072 0.00190 0.00511
Zn1 -0.00157 0.00174 -0.00596
Zn2 0.00132 -0.00786 0.00009
Zn3 -0.00099 -0.00122 0.00194
Dy1 0.00174 -0.00570 0.00117
Dy2 0.00039 -0.00166 0.00155
Dy3 0.00017 0.00408 -0.00630
Bi1 -0.00069 0.00036 0.00200
Bi2 0.02027 0.12860 -0.01773
Bi3 0.00114 0.00715 0.00879
Bi4 0.02291 -0.03546 -0.01864
Bi5 -0.00094 -0.00054 -0.00037
Bi6 0.02025 -0.04085 0.02021

Bi2 moved by 0.00146 0.00358 0.01449; energy -144221.389776
Cl1 0.00730 0.00518 0.00445
Cl2 -0.00010 0.00079 -0.00099
Cl3 -0.05229 -0.01670 0.12671
Cl4 0.00025 0.00213 -0.00142
Cl5 -0.00082 0.00075 -0.00337
Cl6 -0.00257 0.00173 0.00071
Cl7 -0.00012 -0.00061 -0.00239
Cl8 0.00052 0.00100 -0.00171
Cl9 -0.00189 -0.00042 -0.00503
Cl10 0.01759 0.02910 0.02789
Cl11 0.00098 0.00102 0.00242
Cl12 -0.00123 -0.00029 -0.00060
Cl13 -0.00049 0.00040 -0.00084
Cl14 0.01372 0.00325 0.00242
Cl15 0.00041 -0.00030 -0.00058
Cl16 -0.00046 0.00082 -0.00260
Cl17 -0.00014 -0.00478 0.00025
Cl18 -0.00024 0.00024 -0.00224
Cl19 -0.00016 0.00100 -0.00214
Cl20 0.00027 -0.00027 0.00126
Cl21 0.01326 -0.00152 0.01749
Cl22 0.00181 0.00045 -0.00433
Cl23 0.00133 -0.00174 0.00002
Cl24 0.00001 -0.00091 -0.00035
Cl25 -0.00037 -0.00233 0.00005
Cl26 -0.00001 -0.00121 -0.00141
Cl27 -0.00018 0.00002 -0.00228
Cl28 -0.00107 -0.00272 -0.00100
Cl29 0.00040 -0.00003 -0.00417
Cl30 0.00280 -0.00038 -0.00198
Cl31 -0.00047 -0.00210 0.00022
Cl32 0.00027 -0.00114 0.00553
Cl33 0.00158 -0.00120 0.00037
Zn1 -0.00008 0.00162 0.00224
Zn2 0.00238 0.00091 -0.00320
Zn3 0.00052 0.00294 0.00129
Dy1 0.00123 0.00098 0.00624
Dy2 0.00055 -0.00248 0.00524
Dy3 -0.00037 0.00383 0.00711
Bi1 -0.00004 -0.00022 0.01158
Bi2 0.02440 -0.02225 -0.16544
Bi3 -0.00038 -0.00424 0.00744
Bi4 -0.01729 0.01477 -0.01194
Bi5 -0.00155 0.00021 0.00700
Bi6 -0.00924 -0.00532 -0.01795

Bi2 moved by -0.00146 -0.00358 -0.01449; energy -144221.389804
Cl1 -0.00681 -0.00395 -0.00543
Cl2 0.00009 -0.00089 0.00080
Cl3 0.04893 0.01486 -0.12243
Cl4 0.00022 -0.00147 0.00097
Cl5 0.00016 -0.00032 0.00277
Cl6 0.00177 -0.00154 0.00207
Cl7 0.00044 0.00045 0.00169
Cl8 -0.00123 0.00034 0.00271
Cl9 0.00050 0.00044 0.00471
Cl10 -0.01599 -0.02897 -0.02716
Cl11 0.00026 -0.00036 -0.00268
Cl12 -0.00012 0.00055 -0.00166
Cl13 0.00003 -0.00023 0.00067
Cl14 -0.01222 -0.00415 -0.00331
Cl15 0.00027 -0.00072 0.00115
Cl16 0.00018 0.00102 0.00184
Cl17 0.00017 0.00351 0.00049
Cl18 0.00017 -0.00023 0.00216
Cl19 -0.00003 0.00075 0.00136
Cl20 0.00022 -0.00042 0.00025
Cl21 -0.01323 0.00239 -0.01791
Cl22 -0.00201 -0.00258 0.00569
Cl23 -0.00056 0.00289 -0.00044
Cl24 -0.00063 0.00234 0.00201
Cl25 0.00146 0.00206 -0.00031
Cl26 -0.00029 0.00120 0.00066
Cl27 -0.00007 0.00050 0.00332
Cl28 -0.00008 0.00275 -0.00012
Cl29 -0.00050 -0.00061 0.00397
Cl30 0.00219 0.00129 0.00320
Cl31 -0.00054 0.00024 0.00153
Cl32 -0.00100 0.00133 -0.00558
Cl33 -0.00043 0.00110 -0.00046
Zn1 -0.00115 -0.00371 -0.00455
Zn2 -0.00160 -0.00395 0.00280
Zn3 -0.00069 0.00134 -0.00063
Dy1 -0.00004 -0.00108 -0.00179
Dy2 0.00076 0.00101 -0.00473
Dy3 0.00140 -0.00125 -0.00919
Bi1 -0.00067 -0.00135 -0.00757
Bi2 -0.02337 0.02229 0.15966
Bi3 -0.00150 0.00620 -0.00915
Bi4 0.01437 -0.01275 0.00936
Bi5 -0.00030 -0.00178 -0.00649
Bi6 0.01146 0.00146 0.01576

Bi3 moved by 0.01500 -0.00001 0.00000; energy -144221.390251
Cl1 0.00130 0.00031 0.00052
Cl2 0.00012 0.00106 -0.00113
Cl3 0.00031 -0.00019 -0.00124
Cl4 0.02148 0.01750 -0.00203
Cl5 0.00107 0.00104 -0.00032
Cl6 0.02234 0.00037 0.02221
Cl7 -0.00003 0.00168 0.00044
Cl8 -0.00054 0.00120 0.00042
Cl9 -0.00056 0.00004 0.00013
Cl10 0.00192 -0.00180 -0.00019
Cl11 0.01438 0.00263 0.00036
Cl12 -0.00076 0.00012 -0.00087
Cl13 0.00040 -0.00081 -0.00063
Cl14 0.00146 -0.00031 0.00022
Cl15 0.05719 -0.01288 -0.00533
Cl16 0.00479 0.00111 0.00031
Cl17 0.00181 0.00130 -0.00113
Cl18 0.00479 0.00337 -0.00274
Cl19 0.00039 0.00092 0.00018
Cl20 0.00032 -0.00032 0.00086
Cl21 -0.00002 0.00058 -0.00027
Cl22 0.01142 0.00166 -0.00799
Cl23 0.00240 0.00100 0.00164
Cl24 0.00022 0.00142 0.00056
Cl25 0.00050 -0.00020 0.00002
Cl26 0.00043 0.00241 -0.00033
Cl27 0.00132 0.00164 0.00333
Cl28 0.00115 0.00134 0.00001
Cl29 0.00483 -0.00009 -0.00107
Cl30 0.00271 0.00031 0.00072
Cl31 -0.00048 -0.00095 0.00089
Cl32 -0.00062 0.00078 0.00044
Cl33 0.00113 0.00160 -0.00100
Zn1 -0.00059 -0.00101 -0.00134
Zn2 0.00049 -0.00148 -0.00047
Zn3 -0.00026 0.00212 0.00004
Dy1 -0.01088 -0.01396 0.00549
Dy2 -0.00545 0.00049 0.00529
Dy3 -0.01481 -0.01711 0.00221
Bi1 -0.00085 -0.00275 0.00106
Bi2 -0.00285 -0.00204 0.00135
Bi3 -0.09811 0.01078 -0.00699
Bi4 -0.00286 -0.00131 -0.00137
Bi5 -0.00595 -0.00388 0.00058
Bi6 -0.01503 0.00228 -0.01283

Bi3 moved by -0.01500 0.00001 0.00000; energy -144221.390294
Cl1 -0.00088 0.00092 -0.00156
Cl2 -0.00012 -0.00117 0.00094
Cl3 -0.00032 -0.00019 -0.00035
Cl4 -0.02097 -0.01633 0.00151
Cl5 -0.00175 -0.00063 -0.00026
Cl6 -0.02314 -0.00007 -0.01872
Cl7 0.00036 -0.00185 -0.00113
Cl8 -0.00017 0.00012 0.00059
Cl9 -0.00082 -0.00001 -0.00042
Cl10 -0.00067 0.00059 0.00073
Cl11 -0.01389 -0.00152 -0.00021
Cl12 -0.00058 0.00014 -0.00140
Cl13 -0.00087 0.00100 0.00046
Cl14 0.00024 -0.00023 -0.00104
Cl15 -0.05284 0.01005 0.00540
Cl16 -0.00505 0.00074 -0.00116
Cl17 -0.00179 -0.00259 0.00191
Cl18 -0.00507 -0.00330 0.00259
Cl19 -0.00058 0.00083 -0.00098
Cl20 0.00018 -0.00037 0.00064
Cl21 -0.00002 0.00045 -0.00004
Cl22 -0.01151 -0.00390 0.00929
Cl23 -0.00163 0.00014 -0.00208
Cl24 -0.00084 0.00000 0.00109
Cl25 0.00060 -0.00005 -0.00029
Cl26 -0.00074 -0.00246 -0.00043
Cl27 -0.00157 -0.00111 -0.00226
Cl28 -0.00233 -0.00136 -0.00112
Cl29 -0.00489 -0.00056 0.00080
Cl30 0.00228 0.00059 0.00050
Cl31 -0.00053 -0.00089 0.00085
Cl32 -0.00010 -0.00061 -0.00049
Cl33 0.00004 -0.00172 0.00094
Zn1 -0.00063 -0.00110 -0.00095
Zn2 0.00028 -0.00158 0.00010
Zn3 0.00010 0.00215 0.00064
Dy1 0.01219 0.01398 -0.00106
Dy2 0.00682 -0.00198 -0.00483
Dy3 0.01563 0.01967 -0.00421
Bi1 0.00013 0.00119 0.00293
Bi2 0.00092 0.00138 -0.00104
Bi3 0.09325 -0.00807 0.00496
Bi4 -0.00016 0.00340 -0.00143
Bi5 0.00406 0.00231 0.00000
Bi6 0.01738 -0.00604 0.01058

Bi3 moved by 0.00341 0.01461 0.00000; energy -144221.390010
Cl1 0.00049 0.00382 -0.00081
Cl2 0.00002 -0.00169 0.00081
Cl3 -0.00004 0.00000 -0.00078
Cl4 0.03125 0.03517 -0.00298
Cl5 0.00153 -0.00220 0.00435
Cl6 0.00857 0.01045 0.01329
Cl7 0.00112 -0.00907 -0.00017
Cl8 -0.00007 -0.00038 0.00136
Cl9 -0.00048 -0.00052 0.00017
Cl10 -0.00003 0.00186 -0.00133
Cl11 -0.00400 0.00723 -0.00253
Cl12 -0.00055 0.00007 -0.00130
Cl13 -0.00081 0.00396 -0.00028
Cl14 0.00305 -0.00141 0.00125
Cl15 -0.00588 0.01083 0.00134
Cl16 0.00078 0.00791 0.00103
Cl17 0.00103 -0.00652 0.00611
Cl18 -0.00002 0.00302 0.00501
Cl19 -0.00023 0.00303 -0.00043
Cl20 0.00013 -0.00038 0.00039
Cl21 -0.00034 0.00029 0.00007
Cl22 0.01612 0.02161 -0.02025
Cl23 0.00100 -0.00270 -0.00106
Cl24 0.00144 -0.00090 -0.00086
Cl25 0.00075 0.00010 -0.00074
Cl26 0.00132 -0.01053 -0.00039
Cl27 0.00067 -0.00127 -0.00339
Cl28 0.00177 -0.00346 -0.00513
Cl29 0.00624 0.00420 -0.00943
Cl30 0.00337 -0.00178 -0.00124
Cl31 -0.00056 -0.00084 0.00045
Cl32 0.00014 -0.00181 -0.00125
Cl33 0.00220 -0.00787 -0.00109
Zn1 -0.00026 -0.00062 0.00023
Zn2 0.00001 -0.00150 0.00069
Zn3 -0.00001 0.00181 0.00084
Dy1 -0.02037 0.03470 -0.00017
Dy2 0.00147 -0.00343 -0.00886
Dy3 -0.02026 0.03872 0.00924
Bi1 -0.00298 0.00667 0.00025
Bi2 -0.00216 -0.00675 -0.00324
Bi3 -0.01393 -0.13179 -0.00587
Bi4 -0.00374 0.01436 -0.00350
Bi5 -0.00811 -0.01126 0.01697
Bi6 0.00041 -0.00111 0.01326

Bi3 moved by -0.00341 -0.01461 0.00000; energy -144221.389994
Cl1 -0.00006 -0.00262 -0.00022
Cl2 -0.00003 0.00160 -0.00101
Cl3 0.00004 -0.00038 -0.00081
Cl4 -0.02923 -0.03103 0.00207
Cl5 -0.00217 0.00263 -0.00490
Cl6 -0.00947 -0.01033 -0.01033
Cl7 -0.00080 0.00891 -0.00051
Cl8 -0.00064 0.00172 -0.00035
Cl9 -0.00089 0.00055 -0.00046
Cl10 0.00129 -0.00310 0.00189
Cl11 0.00511 -0.00641 0.00239
Cl12 -0.00080 0.00019 -0.00095
Cl13 0.00035 -0.00380 0.00012
Cl14 -0.00137 0.00087 -0.00209
Cl15 0.00658 -0.01188 -0.00078
Cl16 -0.00107 -0.00606 -0.00183
Cl17 -0.00103 0.00524 -0.00534
Cl18 -0.00007 -0.00290 -0.00514
Cl19 0.00003 -0.00129 -0.00037
Cl20 0.00036 -0.00030 0.00112
Cl21 0.00030 0.00074 -0.00038
Cl22 -0.01698 -0.02633 0.02290
Cl23 -0.00025 0.00387 0.00064
Cl24 -0.00208 0.00232 0.00253
Cl25 0.00034 -0.00035 0.00047
Cl26 -0.00160 0.01050 -0.00037
Cl27 -0.00094 0.00178 0.00443
Cl28 -0.00289 0.00347 0.00398
Cl29 -0.00647 -0.00514 0.00915
Cl30 0.00161 0.00269 0.00249
Cl31 -0.00045 -0.00101 0.00130
Cl32 -0.00085 0.00201 0.00122
Cl33 -0.00104 0.00776 0.00101
Zn1 -0.00097 -0.00149 -0.00255
Zn2 0.00076 -0.00156 -0.00107
Zn3 -0.00015 0.00246 -0.00017
Dy1 0.02135 -0.03459 0.00459
Dy2 -0.00015 0.00192 0.00940
Dy3 0.02151 -0.03632 -0.01130
Bi1 0.00226 -0.00825 0.00373
Bi2 0.00023 0.00615 0.00358
Bi3 0.01137 0.13300 0.00340
Bi4 0.00073 -0.01232 0.00076
Bi5 0.00634 0.00980 -0.01658
Bi6 0.00187 -0.00273 -0.01567

Bi3 moved by 0.00146 0.00358 0.01449; energy -144221.390123
Cl1 -0.00079 0.00251 -0.00287
Cl2 -0.00043 0.00220 -0.00093
Cl3 0.00180 0.00074 -0.00573
Cl4 0.00652 0.01162 0.00415
Cl5 0.00003 0.00238 0.00186
Cl6 0.03684 0.00599 0.06011
Cl7 0.00133 -0.00132 0.00332
Cl8 0.00033 0.00146 -0.00120
Cl9 -0.00125 0.00055 -0.00378
Cl10 0.00029 0.00087 -0.00387
Cl11 -0.01016 0.00391 0.01498
Cl12 0.00046 0.00047 -0.00430
Cl13 -0.00030 0.00044 -0.00186
Cl14 0.00126 0.00050 0.00039
Cl15 -0.00425 0.00099 0.00624
Cl16 -0.00403 0.00047 -0.00705
Cl17 0.00042 -0.00166 0.00475
Cl18 0.00222 0.00624 0.00739
Cl19 -0.00095 0.00058 -0.00653
Cl20 -0.00096 -0.00117 -0.00210
Cl21 -0.00145 0.00255 -0.00066
Cl22 -0.00565 -0.01038 0.01681
Cl23 0.00421 -0.00552 -0.00088
Cl24 0.00012 -0.00383 -0.00119
Cl25 0.00174 0.00079 -0.00343
Cl26 0.00024 -0.00190 0.00148
Cl27 0.00140 -0.00187 0.00104
Cl28 0.00010 -0.00374 0.00217
Cl29 0.00590 -0.00062 -0.00056
Cl30 0.00337 -0.00064 -0.00352
Cl31 -0.00062 -0.00116 -0.00132
Cl32 0.00004 -0.00317 -0.00473
Cl33 0.00041 -0.00172 0.00482
Zn1 -0.00085 -0.00192 0.00554
Zn2 -0.00039 -0.00075 0.00571
Zn3 0.00107 0.00220 0.00714
Dy1 -0.00173 0.00317 -0.01919
Dy2 0.00432 -0.00977 0.00969
Dy3 -0.00198 0.01380 -0.01930
Bi1 -0.00174 0.00000 0.00629
Bi2 -0.00111 -0.01165 0.01004
Bi3 -0.01452 -0.03483 -0.10966
Bi4 -0.00208 0.00592 -0.00468
Bi5 -0.00474 0.00874 0.01776
Bi6 -0.01444 0.01855 0.01767

Bi3 moved by -0.00146 -0.00358 -0.01449; energy -144221.390167
Cl1 0.00121 -0.00129 0.00182
Cl2 0.00043 -0.00232 0.00073
Cl3 -0.00181 -0.00112 0.00414
Cl4 -0.00617 -0.01103 -0.00470
Cl5 -0.00069 -0.00197 -0.00251
Cl6 -0.03550 -0.00515 -0.05248
Cl7 -0.00102 0.00116 -0.00405
Cl8 -0.00104 -0.00014 0.00221
Cl9 -0.00013 -0.00052 0.00348
Cl10 0.00098 -0.00209 0.00445
Cl11 0.01097 -0.00291 -0.01501
Cl12 -0.00181 -0.00022 0.00205
Cl13 -0.00016 -0.00026 0.00170
Cl14 0.00043 -0.00103 -0.00120
Cl15 0.00477 -0.00201 -0.00558
Cl16 0.00386 0.00139 0.00619
Cl17 -0.00040 0.00033 -0.00391
Cl18 -0.00241 -0.00615 -0.00767
Cl19 0.00078 0.00117 0.00577
Cl20 0.00146 0.00049 0.00361
Cl21 0.00141 -0.00149 0.00037
Cl22 0.00552 0.00824 -0.01573
Cl23 -0.00342 0.00663 0.00046
Cl24 -0.00075 0.00530 0.00286
Cl25 -0.00065 -0.00104 0.00317
Cl26 -0.00053 0.00187 -0.00224
Cl27 -0.00168 0.00241 -0.00005
Cl28 -0.00124 0.00373 -0.00323
Cl29 -0.00613 -0.00027 0.00009
Cl30 0.00161 0.00156 0.00475
Cl31 -0.00039 -0.00067 0.00307
Cl32 -0.00076 0.00334 0.00470
Cl33 0.00076 0.00161 -0.00485
Zn1 -0.00037 -0.00020 -0.00786
Zn2 0.00116 -0.00231 -0.00611
Zn3 -0.00124 0.00207 -0.00649
Dy1 0.00302 -0.00335 0.02369
Dy2 -0.00310 0.00843 -0.00920
Dy3 0.00303 -0.01102 0.01747
Bi1 0.00104 -0.00159 -0.00225
Bi2 -0.00081 0.01094 -0.00970
Bi3 0.01127 0.03588 0.10356
Bi4 -0.00094 -0.00381 0.00180
Bi5 0.00293 -0.01048 -0.01740
Bi6 0.01654 -0.02212 -0.01992

Bi4 moved by 0.01500 -0.00001 0.00000; energy -144221.390280
Cl1 0.00254 0.00394 -0.00097
Cl2 0.00005 -0.00020 -0.00016
Cl3 0.00058 0.00078 0.00075
Cl4 0.00000 0.00198 0.00162
Cl5 -0.00024 0.00013 -0.00013
Cl6 0.00015 0.00003 0.00026
Cl7 0.00087 0.00009 -0.00330
Cl8 -0.00038 0.00054 0.00059
Cl9 -0.00073 0.00012 -0.00025
Cl10 0.00040 0.00669 0.00152
Cl11 0.00226 0.00121 0.00057
Cl12 -0.00070 -0.00071 -0.00045
Cl13 -0.00026 0.00012 -0.00009
Cl14 0.05574 -0.00688 -0.00232
Cl15 0.00103 -0.00094 0.00133
Cl16 -0.00002 0.00103 -0.00009
Cl17 0.01189 0.01468 -0.00718
Cl18 -0.00012 0.00005 0.00017
Cl19 -0.00018 0.00092 0.00009
Cl20 -0.00007 -0.00079 -0.00044
Cl21 0.01024 0.00091 0.00584
Cl22 0.00185 0.00033 0.00015
Cl23 0.01557 0.00577 -0.00186
Cl24 -0.00031 0.00092 0.00077
Cl25 0.00155 0.00087 -0.00060
Cl26 0.00094 0.00007 0.00029
Cl27 -0.00002 0.00038 0.00057
Cl28 0.01272 0.00320 -0.00620
Cl29 0.00003 -0.00022 -0.00023
Cl30 0.00247 0.00053 0.00057
Cl31 -0.00067 -0.00097 0.00094
Cl32 0.00698 0.00156 0.00065
Cl33 0.01370 0.00227 0.00629
Zn1 -0.00078 -0.00114 -0.00094
Zn2 -0.00562 -0.00185 0.00377
Zn3 0.00168 0.00244 -0.00018
Dy1 -0.00810 0.00294 -0.00255
Dy2 0.00072 -0.00047 -0.00006
Dy3 -0.00455 -0.00556 -0.00251
Bi1 -0.00056 -0.00086 0.00253
Bi2 -0.01308 -0.02231 -0.00945
Bi3 -0.00227 -0.00108 -0.00083
Bi4 -0.09257 0.00783 0.00650
Bi5 -0.00103 -0.00113 0.00008
Bi6 -0.01172 -0.01721 0.00495

Bi4 moved by -0.01500 0.00001 0.00000; energy -144221.390306
Cl1 -0.00212 -0.00267 -0.00007
Cl2 -0.00005 0.00010 -0.00004
Cl3 -0.00058 -0.00117 -0.00237
Cl4 0.00046 -0.00130 -0.00207
Cl5 -0.00043 0.00029 -0.00048
Cl6 -0.00098 0.00017 0.00260
Cl7 -0.00053 -0.00027 0.00260
Cl8 -0.00032 0.00079 0.00041
Cl9 -0.00064 -0.00008 -0.00006
Cl10 0.00085 -0.00800 -0.00103
Cl11 -0.00101 -0.00052 -0.00076
Cl12 -0.00065 0.00098 -0.00183
Cl13 -0.00020 0.00006 -0.00008
Cl14 -0.05854 0.00779 0.00207
Cl15 -0.00038 -0.00003 -0.00078
Cl16 -0.00026 0.00081 -0.00068
Cl17 -0.01205 -0.01583 0.00783
Cl18 0.00005 -0.00003 -0.00024
Cl19 -0.00002 0.00083 -0.00090
Cl20 0.00055 0.00010 0.00193
Cl21 -0.01041 0.00033 -0.00603
Cl22 -0.00203 -0.00244 0.00115
Cl23 -0.01488 -0.00484 0.00148
Cl24 -0.00031 0.00051 0.00089
Cl25 -0.00045 -0.00110 0.00031
Cl26 -0.00123 -0.00013 -0.00105
Cl27 -0.00024 0.00014 0.00045
Cl28 -0.01327 -0.00364 0.00471
Cl29 -0.00013 -0.00040 0.00001
Cl30 0.00252 0.00038 0.00064
Cl31 -0.00034 -0.00087 0.00080
Cl32 -0.00746 -0.00157 -0.00051
Cl33 -0.01260 -0.00244 -0.00660
Zn1 -0.00045 -0.00099 -0.00134
Zn2 0.00638 -0.00119 -0.00413
Zn3 -0.00185 0.00183 0.00087
Dy1 0.00927 -0.00300 0.00693
Dy2 0.00058 -0.00099 0.00059
Dy3 0.00560 0.00820 0.00058
Bi1 -0.00016 -0.00071 0.00149
Bi2 0.01139 0.02182 0.00994
Bi3 0.00042 0.00290 -0.00090
Bi4 0.09346 -0.00681 -0.00951
Bi5 -0.00083 -0.00045 0.00048
Bi6 0.01388 0.01344 -0.00732

Bi4 moved by 0.00341 0.01461 0.00000; energy -144221.389984
Cl1 0.00373 -0.01334 0.00279
Cl2 0.00006 0.00010 -0.00032
Cl3 0.00153 -0.00171 -0.00310
Cl4 0.00027 -0.00325 -0.00112
Cl5 -0.00022 0.00063 -0.00111
Cl6 0.00270 -0.00582 -0.00343
Cl7 0.00050 0.00210 -0.00365
Cl8 -0.00016 0.00085 -0.00002
Cl9 -0.00113 -0.00068 -0.00096
Cl10 0.00117 -0.01225 0.00174
Cl11 0.00255 -0.00308 -0.00354
Cl12 -0.00146 0.00039 0.00061
Cl13 -0.00009 -0.00026 0.00004
Cl14 -0.00326 0.00982 0.00062
Cl15 0.00304 -0.00481 0.00228
Cl16 0.00009 0.00037 -0.00015
Cl17 0.02235 0.06069 -0.02526
Cl18 0.00016 -0.00088 -0.00122
Cl19 -0.00004 0.00084 0.00048
Cl20 0.00046 0.00084 0.00254
Cl21 0.01422 0.01440 0.01837
Cl22 0.00103 -0.00537 0.00445
Cl23 0.02136 0.00387 -0.00255
Cl24 -0.00029 0.00069 0.00075
Cl25 -0.00063 -0.00209 0.00211
Cl26 -0.00065 0.00562 0.00049
Cl27 -0.00022 0.00027 0.00131
Cl28 -0.00428 0.00152 0.00073
Cl29 0.00013 -0.00125 0.00108
Cl30 0.00236 0.00026 0.00127
Cl31 -0.00045 -0.00125 0.00132
Cl32 -0.00119 0.00060 0.00267
Cl33 0.00640 0.01149 -0.00035
Zn1 0.00009 0.00121 -0.00282
Zn2 0.00218 -0.00255 -0.00818
Zn3 0.00015 0.00240 -0.00168
Dy1 -0.00178 -0.00022 0.01250
Dy2 0.00040 -0.00098 0.00088
Dy3 -0.00762 -0.01283 -0.01794
Bi1 -0.00029 -0.00101 0.00431
Bi2 -0.02280 0.03545 0.00369
Bi3 -0.00353 0.01433 0.00082
Bi4 -0.01603 -0.13515 0.01153
Bi5 -0.00072 0.00001 -0.00144
Bi6 -0.02009 0.04006 -0.00056

Bi4 moved by -0.00341 -0.01461 0.00000; energy -144221.389977
Cl1 -0.00334 0.01459 -0.00384
Cl2 -0.00006 -0.00020 0.00013
Cl3 -0.00153 0.00135 0.00149
Cl4 0.00021 0.00391 0.00067
Cl5 -0.00044 -0.00020 0.00050
Cl6 -0.00354 0.00605 0.00635
Cl7 -0.00017 -0.00226 0.00292
Cl8 -0.00055 0.00047 0.00102
Cl9 -0.00025 0.00071 0.00064
Cl10 0.00010 0.01111 -0.00124
Cl11 -0.00134 0.00374 0.00337
Cl12 0.00012 -0.00013 -0.00290
Cl13 -0.00037 0.00044 -0.00022
Cl14 0.00506 -0.01039 -0.00144
Cl15 -0.00237 0.00384 -0.00171
Cl16 -0.00037 0.00147 -0.00061
Cl17 -0.02131 -0.05874 0.02345
Cl18 -0.00024 0.00088 0.00116
Cl19 -0.00015 0.00091 -0.00128
Cl20 0.00003 -0.00152 -0.00104
Cl21 -0.01398 -0.01231 -0.01748
Cl22 -0.00119 0.00328 -0.00315
Cl23 -0.02142 -0.00404 0.00232
Cl24 -0.00033 0.00074 0.00091
Cl25 0.00173 0.00184 -0.00241
Cl26 0.00036 -0.00563 -0.00122
Cl27 -0.00004 0.00025 -0.00029
Cl28 0.00323 -0.00169 -0.00190
Cl29 -0.00022 0.00063 -0.00130
Cl30 0.00263 0.00065 -0.00006
Cl31 -0.00057 -0.00059 0.00041
Cl32 0.00050 -0.00053 -0.00265
Cl33 -0.00525 -0.01167 0.00012
Zn1 -0.00132 -0.00333 0.00054
Zn2 -0.00138 -0.00048 0.00783
Zn3 -0.00031 0.00187 0.00237
Dy1 0.00293 0.00021 -0.00806
Dy2 0.00091 -0.00048 -0.00036
Dy3 0.00860 0.01539 0.01590
Bi1 -0.00043 -0.00056 -0.00028
Bi2 0.02073 -0.03622 -0.00327
Bi3 0.00166 -0.01251 -0.00260
Bi4 0.01215 0.13484 -0.01296
Bi5 -0.00113 -0.00159 0.00199
Bi6 0.02268 -0.04410 -0.00185

Bi4 moved by 0.00146 0.00358 0.01449; energy -144221.390138
Cl1 0.00501 -0.01065 0.00330
Cl2 -0.00001 0.00015 -0.00123
Cl3 0.00064 -0.00208 -0.00016
Cl4 0.00063 -0.00310 -0.00034
Cl5 -0.00061 -0.00002 -0.00460
Cl6 -0.00109 0.00026 0.00649
Cl7 0.00083 0.00009 -0.00880
Cl8 0.00052 0.00018 -0.00181
Cl9 -0.00189 0.00053 -0.00459
Cl10 0.00252 -0.00618 0.00316
Cl11 0.00168 -0.00307 0.00508
Cl12 0.00077 0.00217 -0.00519
Cl13 -0.00083 0.00051 -0.00138
Cl14 -0.00205 0.00414 0.00771
Cl15 0.00079 0.00127 0.00085
Cl16 -0.00037 0.00060 -0.00253
Cl17 -0.00634 -0.02205 0.02949
Cl18 -0.00002 -0.00191 -0.00244
Cl19 -0.00011 0.00069 -0.00505
Cl20 -0.00076 -0.00024 -0.00153
Cl21 0.01911 0.01097 0.03427
Cl22 -0.00134 0.00162 0.00140
Cl23 0.00315 0.00358 0.00486
Cl24 -0.00010 0.00013 -0.00046
Cl25 0.00148 0.00209 -0.00157
Cl26 0.00079 0.00111 -0.00213
Cl27 -0.00053 0.00112 -0.00331
Cl28 -0.00977 -0.00164 0.01677
Cl29 -0.00032 0.00105 -0.00341
Cl30 0.00262 0.00059 -0.00263
Cl31 -0.00082 0.00051 -0.00080
Cl32 0.00461 0.00458 0.00822
Cl33 0.01816 0.00778 0.01366
Zn1 -0.00012 -0.00160 0.00301
Zn2 0.00045 -0.00695 0.00610
Zn3 -0.00036 0.00006 0.00775
Dy1 -0.00854 0.01340 0.01547
Dy2 0.00003 0.00060 0.00703
Dy3 -0.00151 -0.01791 0.01194
Bi1 -0.00030 -0.00107 0.01332
Bi2 -0.02325 0.02843 -0.01363
Bi3 -0.00160 0.00200 -0.00312
Bi4 -0.00129 -0.02206 -0.11076
Bi5 -0.00053 -0.00223 0.00808
Bi6 0.00068 0.01255 -0.02653

Bi4 moved by -0.00146 -0.00358 -0.01449; energy -144221.390175
Cl1 -0.00457 0.01182 -0.00432
Cl2 0.00001 -0.00025 0.00103
Cl3 -0.00066 0.00169 -0.00140
Cl4 -0.00015 0.00381 -0.00013
Cl5 -0.00006 0.00045 0.00401
Cl6 0.00027 -0.00009 -0.00370
Cl7 -0.00050 -0.00026 0.00811
Cl8 -0.00122 0.00114 0.00281
Cl9 0.00051 -0.00050 0.00428
Cl10 -0.00124 0.00497 -0.00262
Cl11 -0.00046 0.00376 -0.00533
Cl12 -0.00210 -0.00188 0.00289
Cl13 0.00037 -0.00033 0.00121
Cl14 0.00385 -0.00462 -0.00860
Cl15 -0.00012 -0.00228 -0.00030
Cl16 0.00009 0.00124 0.00176
Cl17 0.00649 0.02111 -0.02866
Cl18 -0.00005 0.00194 0.00236
Cl19 -0.00008 0.00106 0.00424
Cl20 0.00125 -0.00043 0.00303
Cl21 -0.01850 -0.00813 -0.03261
Cl22 0.00118 -0.00374 -0.00014
Cl23 -0.00233 -0.00259 -0.00528
Cl24 -0.00052 0.00130 0.00212
Cl25 -0.00039 -0.00233 0.00131
Cl26 -0.00110 -0.00116 0.00138
Cl27 0.00028 -0.00061 0.00435
Cl28 0.00900 0.00134 -0.01815
Cl29 0.00023 -0.00170 0.00318
Cl30 0.00237 0.00032 0.00386
Cl31 -0.00020 -0.00234 0.00254
Cl32 -0.00516 -0.00452 -0.00805
Cl33 -0.01801 -0.00843 -0.01579
Zn1 -0.00110 -0.00051 -0.00532
Zn2 0.00034 0.00382 -0.00647
Zn3 0.00018 0.00419 -0.00704
Dy1 0.00983 -0.01362 -0.01115
Dy2 0.00128 -0.00207 -0.00651
Dy3 0.00253 0.02074 -0.01405
Bi1 -0.00042 -0.00048 -0.00932
Bi2 0.02115 -0.02909 0.01381
Bi3 -0.00027 -0.00018 0.00147
Bi4 -0.00205 0.02294 0.10845
Bi5 -0.00133 0.00066 -0.00755
Bi6 0.00140 -0.01614 0.02426

Bi5 moved by 0.01500 -0.00001 0.00000; energy -144221.390310
Cl1 0.00023 0.00074 -0.00037
Cl2 0.00188 0.00588 -0.00066
Cl3 -0.00007 -0.00019 -0.00056
Cl4 0.00087 0.00134 -0.00100
Cl5 -0.00002 0.00227 0.00138
Cl6 -0.00001 0.00033 0.00244
Cl7 0.00166 0.00180 -0.00129
Cl8 -0.00038 0.00058 -0.00068
Cl9 0.00168 0.00160 0.00041
Cl10 0.00060 -0.00060 0.00041
Cl11 0.00061 0.00054 0.00015
Cl12 -0.00055 0.00004 -0.00114
Cl13 0.02661 0.00138 0.00156
Cl14 0.00095 -0.00038 -0.00034
Cl15 0.00222 -0.00172 -0.00079
Cl16 0.01078 0.00474 0.00625
Cl17 0.00007 -0.00077 0.00023
Cl18 0.00107 0.00170 0.00198
Cl19 0.00450 0.00185 -0.00171
Cl20 -0.00003 -0.00085 -0.00056
Cl21 -0.00001 0.00048 -0.00020
Cl22 0.00073 -0.00070 0.00395
Cl23 0.00035 0.00060 -0.00014
Cl24 0.02241 0.01629 0.00366
Cl25 0.00030 -0.00130 0.00199
Cl26 -0.00054 0.00199 -0.00264
Cl27 0.03148 -0.01143 0.01399
Cl28 -0.00047 0.00021 -0.00084
Cl29 0.02403 0.00265 -0.01982
Cl30 0.01253 0.00468 0.00043
Cl31 0.00182 -0.00187 -0.00033
Cl32 -0.00045 -0.00010 -0.00019
Cl33 0.00053 0.00020 -0.00030
Zn1 -0.00797 -0.00218 -0.00730
Zn2 0.00110 0.00028 0.00030
Zn3 -0.00221 0.00113 0.00165
Dy1 0.00018 -0.00289 0.00209
Dy2 -0.01292 -0.01846 -0.00478
Dy3 -0.01279 0.00501 0.00767
Bi1 -0.01385 -0.01705 -0.00095
Bi2 -0.00098 -0.00033 -0.00048
Bi3 -0.00595 -0.00534 -0.00281
Bi4 -0.00160 0.00128 -0.00105
Bi5 -0.08970 0.00885 0.00217
Bi6 0.00131 -0.00229 -0.00179

Bi5 moved by -0.01500 0.00001 0.00000; energy -144221.390336
Cl1 0.00019 0.00048 -0.00066
Cl2 -0.00187 -0.00599 0.00046
Cl3 0.00007 -0.00019 -0.00103
Cl4 -0.00041 -0.00064 0.00055
Cl5 -0.00066 -0.00187 -0.00201
Cl6 -0.00081 -0.00013 0.00042
Cl7 -0.00132 -0.00194 0.00058
Cl8 -0.00035 0.00075 0.00170
Cl9 -0.00304 -0.00153 -0.00072
Cl10 0.00068 -0.00063 0.00013
Cl11 0.00062 0.00013 -0.00036
Cl12 -0.00079 0.00022 -0.00113
Cl13 -0.02911 -0.00032 -0.00198
Cl14 0.00074 -0.00015 -0.00048
Cl15 -0.00153 0.00070 0.00135
Cl16 -0.01115 -0.00273 -0.00697
Cl17 -0.00005 -0.00054 0.00059
Cl18 -0.00115 -0.00171 -0.00209
Cl19 -0.00476 -0.00004 0.00087
Cl20 0.00052 0.00017 0.00208
Cl21 -0.00003 0.00057 -0.00010
Cl22 -0.00088 -0.00140 -0.00264
Cl23 0.00042 0.00053 -0.00029
Cl24 -0.02315 -0.01540 -0.00213
Cl25 0.00079 0.00103 -0.00224
Cl26 0.00024 -0.00204 0.00189
Cl27 -0.03023 0.01077 -0.01185
Cl28 -0.00069 -0.00021 -0.00024
Cl29 -0.02426 -0.00340 0.02036
Cl30 -0.00711 -0.00391 0.00053
Cl31 -0.00285 0.00001 0.00207
Cl32 -0.00027 0.00028 0.00016
Cl33 0.00062 -0.00030 0.00026
Zn1 0.00667 0.00005 0.00495
Zn2 -0.00033 -0.00333 -0.00069
Zn3 0.00210 0.00316 -0.00094
Dy1 0.00104 0.00282 0.00236
Dy2 0.01446 0.01712 0.00537
Dy3 0.01373 -0.00236 -0.00969
Bi1 0.01308 0.01542 0.00501
Bi2 -0.00096 -0.00035 0.00082
Bi3 0.00406 0.00714 0.00103
Bi4 -0.00140 0.00081 -0.00178
Bi5 0.08822 -0.00962 -0.00292
Bi6 0.00089 -0.00142 -0.00058

Bi5 moved by 0.00341 0.01461 0.00000; energy -144221.390028
Cl1 0.00018 0.00097 -0.00073
Cl2 0.00173 -0.01021 0.00136
Cl3 0.00022 -0.00018 -0.00159
Cl4 0.00228 -0.00126 -0.00259
Cl5 0.00080 -0.00873 0.00127
Cl6 -0.00075 0.00009 0.00022
Cl7 0.00232 -0.00301 0.00286
Cl8 0.00360 -0.01279 0.00008
Cl9 0.00075 -0.00034 -0.00371
Cl10 0.00040 -0.00030 -0.00024
Cl11 0.00069 -0.00027 -0.00127
Cl12 -0.00151 0.00090 0.00187
Cl13 -0.00278 0.00546 -0.00011
Cl14 0.00093 -0.00055 -0.00030
Cl15 0.00021 0.00387 0.00002
Cl16 0.01695 0.01825 0.01200
Cl17 0.00018 -0.00068 0.00122
Cl18 0.00092 -0.00407 -0.00468
Cl19 0.00585 0.00468 0.00427
Cl20 0.00122 0.00129 0.00294
Cl21 0.00002 0.00029 -0.00002
Cl22 -0.00022 0.00198 0.00253
Cl23 0.00035 0.00042 -0.00012
Cl24 0.03201 0.03343 0.00496
Cl25 0.00124 0.00189 -0.00166
Cl26 0.00015 -0.00228 0.00051
Cl27 -0.01106 0.01362 -0.00480
Cl28 -0.00030 -0.00056 -0.00063
Cl29 0.01022 0.01340 -0.01380
Cl30 0.00105 0.00454 -0.00057
Cl31 -0.00088 0.00545 0.00011
Cl32 -0.00036 0.00039 0.00072
Cl33 0.00073 -0.00083 0.00130
Zn1 -0.00003 -0.00375 0.00528
Zn2 0.00084 -0.00522 -0.00225
Zn3 -0.00532 -0.00554 -0.01025
Dy1 -0.00125 0.00918 0.00175
Dy2 -0.01723 0.04050 -0.00715
Dy3 -0.00016 0.00081 -0.01265
Bi1 -0.02526 0.03811 0.00864
Bi2 -0.00117 -0.00054 0.00109
Bi3 -0.00512 -0.01039 0.01115
Bi4 -0.00185 0.00198 -0.00298
Bi5 -0.01183 -0.12776 0.00573
Bi6 0.00124 -0.00224 0.00024

Bi5 moved by -0.00341 -0.01461 0.00000; energy -144221.390052
Cl1 0.00024 0.00025 -0.00030
Cl2 -0.00174 0.01005 -0.00155
Cl3 -0.00023 -0.00020 -0.00001
Cl4 -0.00181 0.00197 0.00212
Cl5 -0.00146 0.00914 -0.00191
Cl6 -0.00007 0.00011 0.00264
Cl7 -0.00202 0.00282 -0.00359
Cl8 -0.00430 0.01409 0.00093
Cl9 -0.00216 0.00035 0.00341
Cl10 0.00087 -0.00092 0.00077
Cl11 0.00054 0.00095 0.00106
Cl12 0.00015 -0.00064 -0.00409
Cl13 0.00231 -0.00516 -0.00008
Cl14 0.00076 0.00001 -0.00052
Cl15 0.00048 -0.00484 0.00054
Cl16 -0.01667 -0.01445 -0.01163
Cl17 -0.00016 -0.00064 -0.00039
Cl18 -0.00098 0.00408 0.00457
Cl19 -0.00591 -0.00254 -0.00522
Cl20 -0.00072 -0.00196 -0.00142
Cl21 -0.00007 0.00075 -0.00027
Cl22 0.00006 -0.00405 -0.00120
Cl23 0.00042 0.00071 -0.00030
Cl24 -0.03428 -0.03544 -0.00404
Cl25 -0.00014 -0.00213 0.00137
Cl26 -0.00044 0.00220 -0.00125
Cl27 0.01104 -0.01320 0.00601
Cl28 -0.00085 0.00056 -0.00046
Cl29 -0.01028 -0.01391 0.01374
Cl30 0.00397 -0.00371 0.00172
Cl31 -0.00014 -0.00728 0.00162
Cl32 -0.00036 -0.00021 -0.00075
Cl33 0.00042 0.00071 -0.00134
Zn1 -0.00114 0.00168 -0.00753
Zn2 -0.00005 0.00212 0.00185
Zn3 0.00509 0.00972 0.01085
Dy1 0.00246 -0.00922 0.00272
Dy2 0.01830 -0.04170 0.00769
Dy3 0.00112 0.00191 0.01050
Bi1 0.02473 -0.03976 -0.00466
Bi2 -0.00077 -0.00013 -0.00076
Bi3 0.00320 0.01210 -0.01283
Bi4 -0.00115 0.00011 0.00014
Bi5 0.01077 0.12719 -0.00556
Bi6 0.00096 -0.00147 -0.00260

Bi5 moved by 0.00146 0.00358 0.01449; energy -144221.390057
Cl1 -0.00029 0.00138 -0.00176
Cl2 0.00101 -0.00536 0.00141
Cl3 0.00114 0.00007 -0.00409
Cl4 0.00077 -0.00303 -0.00040
Cl5 0.00113 -0.00270 0.00618
Cl6 -0.00056 -0.00159 -0.00479
Cl7 0.00044 0.00319 0.00246
Cl8 -0.00084 -0.00267 0.00279
Cl9 -0.00002 -0.00362 0.00188
Cl10 -0.00053 -0.00097 -0.00272
Cl11 0.00160 -0.00160 -0.00356
Cl12 0.00048 0.00129 -0.00360
Cl13 0.00150 0.00563 0.00685
Cl14 0.00112 -0.00115 -0.00163
Cl15 0.00075 -0.00142 -0.00190
Cl16 0.01437 0.01761 0.02384
Cl17 -0.00006 0.00098 -0.00335
Cl18 0.00029 -0.00215 0.00255
Cl19 -0.00276 0.00325 0.00605
Cl20 -0.00092 0.00037 -0.00067
Cl21 -0.00035 -0.00029 -0.00229
Cl22 -0.00015 -0.00138 -0.00319
Cl23 0.00105 0.00060 -0.00149
Cl24 0.01361 0.01087 0.00798
Cl25 0.00214 0.00147 -0.00423
Cl26 -0.00006 0.00286 -0.00032
Cl27 0.02084 -0.00902 0.02812
Cl28 -0.00029 0.00021 -0.00305
Cl29 -0.03005 -0.00853 0.04808
Cl30 -0.00279 -0.00469 0.00571
Cl31 -0.00023 0.00104 -0.00461
Cl32 -0.00020 -0.00014 -0.00460
Cl33 0.00063 0.00113 -0.00238
Zn1 -0.00179 0.00467 0.01045
Zn2 -0.00067 -0.00336 0.00505
Zn3 0.00028 -0.00486 0.00597
Dy1 0.00004 0.00040 0.00092
Dy2 -0.00944 0.00665 -0.02294
Dy3 0.00928 -0.01186 0.01159
Bi1 -0.01150 0.01904 -0.01535
Bi2 -0.00104 0.00023 0.00696
Bi3 -0.00191 0.01450 0.01550
Bi4 -0.00179 -0.00038 0.00647
Bi5 -0.00465 -0.02626 -0.12228
Bi6 0.00044 -0.00040 0.00837

Bi5 moved by -0.00146 -0.00358 -0.01449; energy -144221.390073
Cl1 0.00070 -0.00015 0.00073
Cl2 -0.00101 0.00526 -0.00159
Cl3 -0.00113 -0.00045 0.00248
Cl4 -0.00030 0.00371 -0.00004
Cl5 -0.00179 0.00313 -0.00675
Cl6 -0.00025 0.00178 0.00763
Cl7 -0.00012 -0.00334 -0.00314
Cl8 0.00014 0.00398 -0.00180
Cl9 -0.00137 0.00369 -0.00223
Cl10 0.00180 -0.00025 0.00326
Cl11 -0.00036 0.00226 0.00334
Cl12 -0.00183 -0.00104 0.00133
Cl13 -0.00189 -0.00542 -0.00701
Cl14 0.00057 0.00061 0.00081
Cl15 -0.00006 0.00042 0.00245
Cl16 -0.01427 -0.01455 -0.02406
Cl17 0.00008 -0.00229 0.00416
Cl18 -0.00036 0.00215 -0.00260
Cl19 0.00258 -0.00141 -0.00698
Cl20 0.00141 -0.00108 0.00215
Cl21 0.00031 0.00134 0.00198
Cl22 -0.00001 -0.00071 0.00453
Cl23 -0.00027 0.00053 0.00106
Cl24 -0.01446 -0.01006 -0.00633
Cl25 -0.00105 -0.00173 0.00396
Cl26 -0.00023 -0.00289 -0.00042
Cl27 -0.02060 0.00910 -0.02696
Cl28 -0.00087 -0.00021 0.00197
Cl29 0.02837 0.00719 -0.04544
Cl30 0.00809 0.00544 -0.00482
Cl31 -0.00080 -0.00293 0.00642
Cl32 -0.00052 0.00032 0.00455
Cl33 0.00053 -0.00123 0.00234
Zn1 0.00066 -0.00690 -0.01280
Zn2 0.00145 0.00033 -0.00542
Zn3 -0.00043 0.00928 -0.00526
Dy1 0.00116 -0.00047 0.00347
Dy2 0.01068 -0.00826 0.02337
Dy3 -0.00826 0.01440 -0.01358
Bi1 0.01074 -0.02059 0.01948
Bi2 -0.00091 -0.00093 -0.00661
Bi3 -0.00002 -0.01260 -0.01713
Bi4 -0.00122 0.00246 -0.00928
Bi5 0.00335 0.02540 0.11952
Bi6 0.00175 -0.00328 -0.01073

Bi6 moved by 0.01500 -0.00001 0.00000; energy -144221.390343
Cl1 0.02638 0.01743 -0.00067
Cl2 -0.00002 -0.00001 -0.00016
Cl3 0.00181 0.00065 -0.00132
Cl4 0.00132 -0.00063 0.00079
Cl5 -0.00018 0.00027 -0.00042
Cl6 0.01693 -0.00401 0.00632
Cl7 0.00012 0.00000 -0.00095
Cl8 -0.00040 0.00081 0.00043
Cl9 -0.00085 -0.00006 -0.00032
Cl10 0.00729 0.00955 0.00525
Cl11 0.01453 0.00109 0.00287
Cl12 -0.00094 0.00014 0.00031
Cl13 -0.00018 -0.00013 -0.00014
Cl14 0.00269 0.00450 0.00059
Cl15 0.00129 0.00025 0.00174
Cl16 -0.00010 0.00075 0.00023
Cl17 0.00048 0.00351 -0.00370
Cl18 0.00140 -0.00094 -0.00213
Cl19 -0.00009 0.00073 0.00003
Cl20 0.00029 -0.00047 0.00015
Cl21 0.00067 0.00003 0.00197
Cl22 0.00055 0.00081 0.00111
Cl23 0.04869 -0.00661 -0.00610
Cl24 -0.00036 0.00086 0.00087
Cl25 -0.00048 -0.00052 0.00151
Cl26 0.00064 -0.00016 0.00049
Cl27 -0.00005 0.00040 0.00075
Cl28 0.00976 0.00403 -0.00487
Cl29 -0.00025 0.00058 0.00069
Cl30 0.00236 0.00042 0.00122
Cl31 -0.00087 -0.00149 0.00067
Cl32 0.00679 0.00186 0.00085
Cl33 0.00212 0.00133 -0.00127
Zn1 0.00146 -0.00018 -0.00130
Zn2 -0.00366 -0.00383 -0.00062
Zn3 0.00082 0.00298 -0.00053
Dy1 -0.00427 -0.00572 0.00305
Dy2 0.00021 -0.00068 0.00054
Dy3 0.00059 -0.00037 0.00054
Bi1 -0.00023 -0.00091 0.00225
Bi2 -0.01717 -0.01640 -0.00494
Bi3 -0.01719 0.00397 -0.01606
Bi4 -0.01419 -0.01789 0.00418
Bi5 -0.00072 -0.00069 -0.00046
Bi6 -0.08696 0.00473 0.00657

Bi6 moved by -0.01500 0.00001 0.00000; energy -144221.390297
Cl1 -0.02618 -0.01690 -0.00027
Cl2 0.00002 -0.00009 -0.00003
Cl3 -0.00180 -0.00102 -0.00029
Cl4 -0.00084 0.00129 -0.00124
Cl5 -0.00048 0.00016 -0.00019
Cl6 -0.01701 0.00365 -0.00390
Cl7 0.00020 -0.00017 0.00026
Cl8 -0.00031 0.00052 0.00057
Cl9 -0.00053 0.00009 0.00002
Cl10 -0.00556 -0.01099 -0.00432
Cl11 -0.01339 -0.00045 -0.00341
Cl12 -0.00040 0.00011 -0.00259
Cl13 -0.00028 0.00030 -0.00003
Cl14 -0.00101 -0.00500 -0.00140
Cl15 -0.00061 -0.00126 -0.00117
Cl16 -0.00019 0.00109 -0.00098
Cl17 -0.00047 -0.00485 0.00455
Cl18 -0.00146 0.00094 0.00205
Cl19 -0.00010 0.00102 -0.00083
Cl20 0.00021 -0.00021 0.00137
Cl21 -0.00073 0.00100 -0.00230
Cl22 -0.00071 -0.00290 0.00018
Cl23 -0.05148 0.00933 0.00614
Cl24 -0.00026 0.00057 0.00079
Cl25 0.00157 0.00026 -0.00180
Cl26 -0.00095 0.00015 -0.00127
Cl27 -0.00021 0.00012 0.00029
Cl28 -0.01096 -0.00380 0.00366
Cl29 0.00016 -0.00120 -0.00091
Cl30 0.00263 0.00049 0.00000
Cl31 -0.00015 -0.00036 0.00107
Cl32 -0.00758 -0.00156 -0.00080
Cl33 -0.00098 -0.00144 0.00123
Zn1 -0.00269 -0.00193 -0.00099
Zn2 0.00452 0.00079 0.00020
Zn3 -0.00100 0.00129 0.00121
Dy1 0.00549 0.00564 0.00146
Dy2 0.00110 -0.00079 -0.00002
Dy3 0.00042 0.00297 -0.00261
Bi1 -0.00048 -0.00066 0.00176
Bi2 0.01517 0.01565 0.00528
Bi3 0.01523 -0.00209 0.01425
Bi4 0.01140 0.02009 -0.00703
Bi5 -0.00113 -0.00089 0.00099
Bi6 0.09182 -0.00895 -0.00898

Bi6 moved by 0.00341 0.01461 0.00000; energy -144221.390038
Cl1 0.03563 0.03076 0.00010
Cl2 -0.00012 -0.00011 -0.00014
Cl3 -0.00003 -0.00256 0.00380
Cl4 -0.00077 0.00530 -0.00031
Cl5 -0.00036 0.00049 0.00045
Cl6 -0.00697 0.00658 -0.00226
Cl7 0.00051 -0.00051 0.00087
Cl8 -0.00044 0.00042 0.00078
Cl9 -0.00045 0.00037 0.00076
Cl10 0.00072 0.00329 -0.00052
Cl11 0.00573 0.01167 0.00117
Cl12 0.00021 0.00096 -0.00355
Cl13 -0.00027 0.00021 -0.00051
Cl14 0.00599 -0.01040 -0.00358
Cl15 0.00110 -0.00344 -0.00052
Cl16 -0.00004 0.00117 -0.00152
Cl17 -0.00096 -0.00777 0.00299
Cl18 0.00003 0.00217 -0.00195
Cl19 -0.00020 0.00089 -0.00194
Cl20 -0.00070 -0.00113 -0.00354
Cl21 0.00585 -0.01550 -0.00248
Cl22 0.00161 -0.00359 -0.00164
Cl23 -0.00656 0.00966 0.00102
Cl24 -0.00031 0.00065 0.00085
Cl25 0.00229 0.00501 -0.00088
Cl26 0.00149 -0.00293 0.00247
Cl27 0.00008 -0.00016 0.00066
Cl28 0.01640 0.01749 -0.00957
Cl29 0.00027 -0.00146 -0.00134
Cl30 0.00257 0.00052 0.00085
Cl31 -0.00103 0.00084 0.00086
Cl32 0.01104 0.01001 0.00076
Cl33 0.00162 -0.00278 0.00265
Zn1 -0.00066 -0.00201 -0.00229
Zn2 -0.00787 -0.00772 0.01299
Zn3 0.00102 -0.00017 0.00409
Dy1 -0.00508 -0.01140 -0.01128
Dy2 0.00039 -0.00072 0.00197
Dy3 -0.00187 0.00942 -0.00222
Bi1 -0.00059 -0.00051 0.00018
Bi2 -0.02575 0.03994 -0.01307
Bi3 -0.00059 0.00153 0.01587
Bi4 -0.01941 0.04236 0.00455
Bi5 -0.00131 -0.00105 0.00168
Bi6 -0.01219 -0.12576 0.00272

Bi6 moved by -0.00341 -0.01461 0.00000; energy -144221.390077
Cl1 -0.03708 -0.03287 -0.00064
Cl2 0.00011 0.00002 -0.00006
Cl3 0.00001 0.00218 -0.00541
Cl4 0.00123 -0.00458 -0.00012
Cl5 -0.00030 -0.00006 -0.00106
Cl6 0.00629 -0.00650 0.00494
Cl7 -0.00019 0.00035 -0.00156
Cl8 -0.00027 0.00091 0.00022
Cl9 -0.00093 -0.00035 -0.00107
Cl10 0.00064 -0.00468 0.00112
Cl11 -0.00447 -0.01097 -0.00151
Cl12 -0.00155 -0.00069 0.00128
Cl13 -0.00019 -0.00003 0.00033
Cl14 -0.00430 0.00986 0.00275
Cl15 -0.00040 0.00239 0.00108
Cl16 -0.00025 0.00067 0.00075
Cl17 0.00098 0.00647 -0.00216
Cl18 -0.00009 -0.00214 0.00182
Cl19 0.00001 0.00086 0.00113
Cl20 0.00119 0.00044 0.00501
Cl21 -0.00591 0.01656 0.00217
Cl22 -0.00179 0.00147 0.00295
Cl23 0.00736 -0.00853 -0.00145
Cl24 -0.00032 0.00077 0.00081
Cl25 -0.00118 -0.00525 0.00058
Cl26 -0.00178 0.00290 -0.00323
Cl27 -0.00034 0.00068 0.00037
Cl28 -0.01702 -0.01591 0.00739
Cl29 -0.00036 0.00081 0.00111
Cl30 0.00242 0.00038 0.00037
Cl31 0.00001 -0.00267 0.00087
Cl32 -0.01149 -0.00902 -0.00022
Cl33 -0.00045 0.00268 -0.00267
Zn1 -0.00056 -0.00011 0.00000
Zn2 0.00856 0.00461 -0.01329
Zn3 -0.00117 0.00443 -0.00338
Dy1 0.00623 0.01120 0.01565
Dy2 0.00091 -0.00075 -0.00142
Dy3 0.00288 -0.00676 0.00014
Bi1 -0.00012 -0.00106 0.00384
Bi2 0.02404 -0.04078 0.01357
Bi3 -0.00133 0.00042 -0.01750
Bi4 0.01622 -0.04013 -0.00740
Bi5 -0.00055 -0.00052 -0.00112
Bi6 0.01529 0.12328 -0.00499

Bi6 moved by 0.00146 0.00358 0.01449; energy -144221.390269
Cl1 0.00835 0.00654 0.00673
Cl2 -0.00024 0.00124 -0.00134
Cl3 0.00028 0.00062 0.00109
Cl4 -0.00020 0.00205 -0.00202
Cl5 -0.00079 0.00132 -0.00413
Cl6 -0.01263 0.00804 0.01312
Cl7 -0.00079 0.00111 -0.00141
Cl8 0.00009 0.00088 -0.00156
Cl9 -0.00141 0.00171 -0.00459
Cl10 0.00878 0.00868 0.01570
Cl11 0.01884 0.00691 0.01277
Cl12 0.00085 -0.00025 -0.00358
Cl13 -0.00061 -0.00031 -0.00176
Cl14 0.00008 0.00370 0.00166
Cl15 0.00322 -0.00640 -0.00046
Cl16 -0.00020 0.00006 -0.00427
Cl17 -0.00091 -0.00474 0.00680
Cl18 0.00132 0.00069 -0.00807
Cl19 -0.00021 0.00018 -0.00519
Cl20 -0.00132 -0.00203 -0.00362
Cl21 0.00203 -0.00028 0.00298
Cl22 0.00031 -0.00501 0.00043
Cl23 -0.00537 0.00207 0.00874
Cl24 -0.00035 -0.00039 -0.00040
Cl25 0.00389 0.00248 -0.00583
Cl26 0.00011 0.00174 0.00010
Cl27 -0.00033 0.00013 -0.00252
Cl28 -0.00565 -0.00696 0.01923
Cl29 0.00039 -0.00141 -0.00417
Cl30 0.00291 0.00097 -0.00450
Cl31 -0.00038 -0.00090 -0.00154
Cl32 0.01015 0.00702 0.01120
Cl33 0.00025 0.00214 0.00545
Zn1 -0.00253 -0.00520 0.00797
Zn2 -0.00530 0.00171 0.01202
Zn3 0.00172 0.00249 0.00690
Dy1 -0.00119 -0.01848 0.01155
Dy2 -0.00054 -0.00071 0.00994
Dy3 0.00018 0.00510 -0.00131
Bi1 0.00038 -0.00287 0.01061
Bi2 -0.00968 -0.01188 -0.01488
Bi3 -0.01276 0.01808 0.01829
Bi4 -0.00051 0.00955 -0.02551
Bi5 -0.00160 0.00069 0.00981
Bi6 0.00134 -0.03011 -0.09047

Bi6 moved by -0.00146 -0.00358 -0.01449; energy -144221.390306
Cl1 -0.00784 -0.00538 -0.00768
Cl2 0.00024 -0.00135 0.00115
Cl3 -0.00030 -0.00101 -0.00264
Cl4 0.00067 -0.00137 0.00158
Cl5 0.00012 -0.00090 0.00353
Cl6 0.01233 -0.00825 -0.01061
Cl7 0.00111 -0.00128 0.00071
Cl8 -0.00080 0.00045 0.00257
Cl9 0.00004 -0.00167 0.00429
Cl10 -0.00705 -0.01017 -0.01472
Cl11 -0.01866 -0.00653 -0.01510
Cl12 -0.00219 0.00049 0.00132
Cl13 0.00015 0.00048 0.00158
Cl14 0.00160 -0.00422 -0.00249
Cl15 -0.00256 0.00542 0.00102
Cl16 -0.00008 0.00178 0.00351
Cl17 0.00092 0.00347 -0.00605
Cl18 -0.00139 -0.00067 0.00800
Cl19 0.00002 0.00157 0.00439
Cl20 0.00180 0.00133 0.00512
Cl21 -0.00204 0.00127 -0.00326
Cl22 -0.00048 0.00294 0.00083
Cl23 0.00620 -0.00086 -0.00925
Cl24 -0.00028 0.00182 0.00206
Cl25 -0.00273 -0.00271 0.00549
Cl26 -0.00041 -0.00178 -0.00088
Cl27 0.00007 0.00039 0.00354
Cl28 0.00455 0.00712 -0.02033
Cl29 -0.00048 0.00079 0.00394
Cl30 0.00208 -0.00006 0.00570
Cl31 -0.00063 -0.00095 0.00327
Cl32 -0.01060 -0.00593 -0.01048
Cl33 0.00091 -0.00227 -0.00553
Zn1 0.00126 0.00304 -0.01022
Zn2 0.00601 -0.00467 -0.01230
Zn3 -0.00188 0.00180 -0.00622
Dy1 0.00240 0.01855 -0.00717
Dy2 0.00185 -0.00075 -0.00943
Dy3 0.00083 -0.00250 -0.00068
Bi1 -0.00109 0.00129 -0.00661
Bi2 0.00759 0.01131 0.01511
Bi3 0.01102 -0.01642 -0.02010
Bi4 -0.00255 -0.00763 0.02271
Bi5 -0.00026 -0.00227 -0.00927
Bi6 0.00054 0.02630 0.08959
```

The force constants are Φ(iα, jβ) = −ΔF(jβ)/Δu(iα), with the forces at rest taken off. In the first cell the force on Cl1 changes by -0.08152 eV/Å along its shift, so its spring that way is 0.08152/0.015 = 5.434 eV/Å² from this one sense. The two senses are averaged, and symmetry supplies the other atoms.

An exact Φ is symmetric, and each row sums to zero over the atoms, since moving the whole crystal costs nothing. The raw one is asymmetric by 0.00021 eV/Å² in root mean square and 0.0034 at most, and its sums miss zero by up to 0.00099. Both faults were taken out. That repair, weighted by the masses and applied to a mode's eigenvector, measures the mode's noise, which is taken as no less than the root-mean-square asymmetry divided by the mode's mean mass, weighted by the squared displacements. For the lowest mode its size is 6.32e-06 eV/Å²/amu, which is worth 521.47 × √6.32e-06 = 1.3 cm⁻¹. A mode whose frequency is under its own noise can't be told from zero.

Each site's own block of Φ gives the springs that hold it when all other atoms stand still, and the frequencies at which it would rattle alone:

| Site | Atoms | Principal springs (eV/Å²) | Lone frequencies (cm⁻¹) |
| --- | --- | --- | --- |
| Cl1 | 1 | 1.12 3.91 5.95 | 93 173 214 |
| Cl2 | 1 | 1.54 4.37 7.77 | 109 183 244 |
| Cl3 | 1 | 0.93 1.20 11.82 | 85 96 301 |
| Cl4 | 1 | 2.54 5.01 6.22 | 140 196 218 |
| Cl5 | 1 | 2.84 4.02 7.07 | 148 176 233 |
| Cl6 | 1 | 1.99 4.31 7.31 | 123 182 237 |
| Cl7 | 1 | 3.27 4.24 6.52 | 158 180 224 |
| Cl8 | 1 | 1.66 4.47 7.23 | 113 185 236 |
| Cl9 | 1 | 1.45 4.72 8.62 | 105 190 257 |
| Cl10 | 1 | 1.54 2.39 6.58 | 109 135 225 |
| Cl11 | 1 | 3.39 4.58 5.41 | 161 187 204 |
| Cl12 | 1 | 1.22 7.35 9.27 | 97 237 267 |
| Cl13 | 1 | 1.86 3.82 6.77 | 120 171 228 |
| Cl14 | 1 | 1.37 3.57 6.44 | 103 166 222 |
| Cl15 | 1 | 2.51 5.07 6.76 | 139 197 228 |
| Cl16 | 1 | 2.62 4.43 7.03 | 142 184 232 |
| Cl17 | 1 | 2.01 3.44 8.41 | 124 163 254 |
| Cl18 | 1 | 2.54 5.00 6.26 | 140 196 219 |
| Cl19 | 1 | 2.56 4.16 8.55 | 140 179 256 |
| Cl20 | 1 | 1.02 6.84 9.29 | 88 229 267 |
| Cl21 | 1 | 1.29 3.33 5.78 | 99 160 210 |
| Cl22 | 1 | 2.88 3.89 6.77 | 149 173 228 |
| Cl23 | 1 | 1.64 3.04 6.35 | 112 153 221 |
| Cl24 | 1 | 1.65 3.73 5.74 | 113 169 210 |
| Cl25 | 1 | 1.19 5.75 10.00 | 95 210 277 |
| Cl26 | 1 | 2.85 5.65 7.43 | 148 208 239 |
| Cl27 | 1 | 2.52 3.92 6.97 | 139 173 231 |
| Cl28 | 1 | 3.20 3.82 5.55 | 157 171 206 |
| Cl29 | 1 | 2.49 4.33 8.46 | 138 182 255 |
| Cl30 | 1 | 1.86 3.87 8.23 | 119 172 251 |
| Cl31 | 1 | 1.11 6.24 9.62 | 92 219 272 |
| Cl32 | 1 | 2.14 4.16 8.23 | 128 179 251 |
| Cl33 | 1 | 3.66 4.87 6.53 | 168 193 224 |
| Zn1 | 1 | 5.87 7.50 10.44 | 156 177 208 |
| Zn2 | 1 | 5.53 7.84 9.40 | 152 181 198 |
| Zn3 | 1 | 6.43 8.26 9.23 | 164 185 196 |
| Dy1 | 1 | 6.34 7.34 11.92 | 103 111 141 |
| Dy2 | 1 | 7.21 8.39 12.64 | 110 119 145 |
| Dy3 | 1 | 6.76 7.20 11.68 | 106 110 140 |
| Bi1 | 1 | 5.33 5.65 9.77 | 83 86 113 |
| Bi2 | 1 | 5.56 8.83 12.59 | 85 107 128 |
| Bi3 | 1 | 6.08 7.41 9.35 | 89 98 110 |
| Bi4 | 1 | 5.90 7.79 9.65 | 88 101 112 |
| Bi5 | 1 | 5.79 8.33 9.13 | 87 104 109 |
| Bi6 | 1 | 5.52 6.67 8.70 | 85 93 106 |

#### The modes

Dividing Φ by the square roots of the two masses gives the dynamical matrix, whose eigenvalues are the squared frequencies. Three are the crystal's rigid translations, which leaves 132 optical modes. The matrix was first split by the point group's representations, so that each mode has a label however close two frequencies lie. By symmetry the optical modes are 132A, allowed in both Raman and infrared spectra.

For the highest mode the eigenvalue is 0.3957 eV/Å²/amu, and 521.47 × √0.3957 = 328.0 cm⁻¹. These are transverse frequencies, without the field of a long polar wave. The number of atoms that take part is the inverse of the sum of the squares of their shares of the kinetic energy.

| Mode | cm⁻¹ | THz | Symmetry | Allowed in | Atoms taking part | Kinetic energy and motion |
| --- | --- | --- | --- | --- | --- | --- |
| 1 | 23.4 | 0.70 | A | Raman and infrared | 11.4 | Bi 58%, Cl 33% |
| 2 | 24.7 | 0.74 | A | Raman and infrared | 8.9 | Bi 70%, Cl 21% |
| 3 | 27.9 | 0.84 | A | Raman and infrared | 14.8 | Cl 38%, Bi 36% |
| 4 | 33.0 | 0.99 | A | Raman and infrared | 8.5 | Bi 58%, Cl 31% |
| 5 | 33.3 | 1.00 | A | Raman and infrared | 16.2 | Bi 41%, Cl 34%, Zn 15% |
| 6 | 34.7 | 1.04 | A | Raman and infrared | 12.0 | Bi 43%, Cl 35%, Zn 20% |
| 7 | 37.6 | 1.13 | A | Raman and infrared | 12.6 | Bi 63%, Cl 27% |
| 8 | 38.0 | 1.14 | A | Raman and infrared | 6.4 | Bi 72%, Cl 22% |
| 9 | 40.5 | 1.21 | A | Raman and infrared | 9.8 | Bi 59%, Cl 26% |
| 10 | 42.7 | 1.28 | A | Raman and infrared | 8.1 | Bi 65%, Cl 20% |
| 11 | 43.0 | 1.29 | A | Raman and infrared | 7.9 | Bi 65%, Cl 21% |
| 12 | 46.4 | 1.39 | A | Raman and infrared | 10.7 | Bi 49%, Cl 22%, Dy 20% |
| 13 | 47.2 | 1.42 | A | Raman and infrared | 12.6 | Bi 35%, Cl 28%, Dy 26% |
| 14 | 49.3 | 1.48 | A | Raman and infrared | 11.6 | Bi 45%, Dy 29%, Cl 22% |
| 15 | 51.9 | 1.56 | A | Raman and infrared | 12.8 | Dy 37%, Cl 32%, Bi 18% |
| 16 | 54.5 | 1.63 | A | Raman and infrared | 14.6 | Bi 28%, Cl 28%, Zn 26% |
| 17 | 56.7 | 1.70 | A | Raman and infrared | 11.1 | Dy 44%, Cl 26%, Bi 24% |
| 18 | 57.8 | 1.73 | A | Raman and infrared | 11.4 | Cl 48%, Zn 22%, Bi 16% |
| 19 | 61.9 | 1.85 | A | Raman and infrared | 14.1 | Cl 50%, Bi 33% |
| 20 | 62.8 | 1.88 | A | Raman and infrared | 14.7 | Cl 41%, Zn 30%, Dy 19% |
| 21 | 64.2 | 1.92 | A | Raman and infrared | 12.9 | Cl 43%, Dy 32%, Bi 19% |
| 22 | 69.3 | 2.08 | A | Raman and infrared | 14.1 | Cl 60%, Bi 21% |
| 23 | 69.7 | 2.09 | A | Raman and infrared | 19.9 | Cl 48%, Bi 20%, Zn 18% |
| 24 | 71.4 | 2.14 | A | Raman and infrared | 19.2 | Cl 60%, Bi 21%, Zn 15% |
| 25 | 72.8 | 2.18 | A | Raman and infrared | 17.3 | Cl 71%, Bi 21% |
| 26 | 74.3 | 2.23 | A | Raman and infrared | 10.6 | Cl 68% |
| 27 | 77.4 | 2.32 | A | Raman and infrared | 20.2 | Cl 57%, Bi 22% |
| 28 | 78.7 | 2.36 | A | Raman and infrared | 11.9 | Cl 75% |
| 29 | 80.0 | 2.40 | A | Raman and infrared | 13.9 | Cl 63%, Zn 18%, Bi 16% |
| 30 | 82.8 | 2.48 | A | Raman and infrared | 18.5 | Cl 54%, Bi 34% |
| 31 | 85.2 | 2.56 | A | Raman and infrared | 23.7 | Cl 57%, Bi 28% |
| 32 | 86.7 | 2.60 | A | Raman and infrared | 17.5 | Cl 62%, Bi 22% |
| 33 | 87.2 | 2.61 | A | Raman and infrared | 20.6 | Cl 73% |
| 34 | 88.6 | 2.66 | A | Raman and infrared | 23.3 | Cl 57%, Bi 19%, Zn 16% |
| 35 | 89.3 | 2.68 | A | Raman and infrared | 17.2 | Cl 69%, Bi 25% |
| 36 | 90.5 | 2.71 | A | Raman and infrared | 22.2 | Cl 66%, Bi 16% |
| 37 | 93.0 | 2.79 | A | Raman and infrared | 16.2 | Cl 67%, Bi 22% |
| 38 | 94.0 | 2.82 | A | Raman and infrared | 20.4 | Cl 63%, Bi 17% |
| 39 | 95.0 | 2.85 | A | Raman and infrared | 15.9 | Cl 68%, Bi 21% |
| 40 | 96.7 | 2.90 | A | Raman and infrared | 13.0 | Cl 77% |
| 41 | 99.3 | 2.98 | A | Raman and infrared | 20.1 | Cl 74% |
| 42 | 101.6 | 3.05 | A | Raman and infrared | 21.1 | Cl 72% |
| 43 | 102.1 | 3.06 | A | Raman and infrared | 20.5 | Cl 71% |
| 44 | 104.4 | 3.13 | A | Raman and infrared | 13.1 | Cl 76% |
| 45 | 105.7 | 3.17 | A | Raman and infrared | 24.7 | Cl 58%, Bi 19% |
| 46 | 106.0 | 3.18 | A | Raman and infrared | 12.7 | Cl 72%, Bi 16% |
| 47 | 109.3 | 3.28 | A | Raman and infrared | 16.6 | Cl 76% |
| 48 | 112.2 | 3.36 | A | Raman and infrared | 15.9 | Cl 76% |
| 49 | 114.8 | 3.44 | A | Raman and infrared | 12.4 | Cl 70%, Dy 18% |
| 50 | 117.6 | 3.53 | A | Raman and infrared | 14.8 | Cl 79% |
| 51 | 120.2 | 3.60 | A | Raman and infrared | 20.8 | Cl 85% |
| 52 | 121.7 | 3.65 | A | Raman and infrared | 24.3 | Cl 71% |
| 53 | 122.9 | 3.68 | A | Raman and infrared | 20.1 | Cl 75%, Dy 19% |
| 54 | 124.2 | 3.72 | A | Raman and infrared | 15.8 | Cl 69%, Dy 25% |
| 55 | 126.1 | 3.78 | A | Raman and infrared | 19.4 | Cl 79% |
| 56 | 126.3 | 3.79 | A | Raman and infrared | 23.5 | Cl 86% |
| 57 | 127.6 | 3.82 | A | Raman and infrared | 17.8 | Cl 89% |
| 58 | 129.6 | 3.89 | A | Raman and infrared | 15.9 | Cl 84% |
| 59 | 131.4 | 3.94 | A | Raman and infrared | 16.2 | Cl 84% |
| 60 | 133.3 | 4.00 | A | Raman and infrared | 14.9 | Cl 67%, Zn 25% |
| 61 | 134.6 | 4.03 | A | Raman and infrared | 17.2 | Cl 81% |
| 62 | 136.8 | 4.10 | A | Raman and infrared | 15.0 | Cl 88% |
| 63 | 138.4 | 4.15 | A | Raman and infrared | 22.0 | Cl 83% |
| 64 | 140.0 | 4.20 | A | Raman and infrared | 15.9 | Cl 88% |
| 65 | 145.3 | 4.36 | A | Raman and infrared | 18.1 | Cl 92% |
| 66 | 146.0 | 4.38 | A | Raman and infrared | 15.4 | Cl 93% |
| 67 | 148.8 | 4.46 | A | Raman and infrared | 17.9 | Cl 88% |
| 68 | 152.8 | 4.58 | A | Raman and infrared | 18.4 | Cl 91% |
| 69 | 153.4 | 4.60 | A | Raman and infrared | 10.9 | Cl 91% |
| 70 | 158.0 | 4.74 | A | Raman and infrared | 18.5 | Cl 89% |
| 71 | 162.1 | 4.86 | A | Raman and infrared | 12.6 | Cl 94% |
| 72 | 163.1 | 4.89 | A | Raman and infrared | 14.0 | Cl 92% |
| 73 | 166.2 | 4.98 | A | Raman and infrared | 16.0 | Cl 96% |
| 74 | 167.4 | 5.02 | A | Raman and infrared | 15.7 | Cl 93% |
| 75 | 169.8 | 5.09 | A | Raman and infrared | 16.6 | Cl 92% |
| 76 | 171.2 | 5.13 | A | Raman and infrared | 14.6 | Cl 95% |
| 77 | 175.3 | 5.25 | A | Raman and infrared | 5.6 | Cl 92% |
| 78 | 179.4 | 5.38 | A | Raman and infrared | 16.8 | Cl 93% |
| 79 | 180.4 | 5.41 | A | Raman and infrared | 8.7 | Cl 93% |
| 80 | 182.2 | 5.46 | A | Raman and infrared | 16.2 | Cl 95% |
| 81 | 185.1 | 5.55 | A | Raman and infrared | 9.4 | Cl 91% |
| 82 | 188.2 | 5.64 | A | Raman and infrared | 13.8 | Cl 94% |
| 83 | 191.4 | 5.74 | A | Raman and infrared | 15.7 | Cl 93% |
| 84 | 192.1 | 5.76 | A | Raman and infrared | 17.2 | Cl 95% |
| 85 | 193.0 | 5.79 | A | Raman and infrared | 14.3 | Cl 94% |
| 86 | 195.6 | 5.86 | A | Raman and infrared | 6.6 | Cl 95% |
| 87 | 196.8 | 5.90 | A | Raman and infrared | 17.3 | Cl 91% |
| 88 | 199.0 | 5.97 | A | Raman and infrared | 8.6 | Cl 95% |
| 89 | 202.3 | 6.07 | A | Raman and infrared | 16.5 | Cl 95% |
| 90 | 203.2 | 6.09 | A | Raman and infrared | 13.3 | Cl 92% |
| 91 | 205.7 | 6.17 | A | Raman and infrared | 15.0 | Cl 92% |
| 92 | 206.0 | 6.18 | A | Raman and infrared | 13.9 | Cl 92% |
| 93 | 208.7 | 6.26 | A | Raman and infrared | 17.3 | Cl 93% |
| 94 | 213.5 | 6.40 | A | Raman and infrared | 15.1 | Cl 91% |
| 95 | 215.4 | 6.46 | A | Raman and infrared | 10.0 | Cl 94% |
| 96 | 217.9 | 6.53 | A | Raman and infrared | 15.3 | Cl 91% |
| 97 | 218.8 | 6.56 | A | Raman and infrared | 12.5 | Cl 90% |
| 98 | 221.8 | 6.65 | A | Raman and infrared | 6.1 | Cl 95% |
| 99 | 224.4 | 6.73 | A | Raman and infrared | 11.8 | Cl 96% |
| 100 | 226.2 | 6.78 | A | Raman and infrared | 11.4 | Cl 94% |
| 101 | 228.6 | 6.85 | A | Raman and infrared | 11.7 | Cl 89% |
| 102 | 232.4 | 6.97 | A | Raman and infrared | 14.6 | Cl 90% |
| 103 | 233.0 | 6.98 | A | Raman and infrared | 10.5 | Cl 91% |
| 104 | 235.8 | 7.07 | A | Raman and infrared | 14.3 | Cl 94% |
| 105 | 236.1 | 7.08 | A | Raman and infrared | 15.3 | Cl 92% |
| 106 | 238.8 | 7.16 | A | Raman and infrared | 6.6 | Cl 90% |
| 107 | 240.5 | 7.21 | A | Raman and infrared | 7.0 | Cl 88% |
| 108 | 242.3 | 7.26 | A | Raman and infrared | 12.8 | Cl 92% |
| 109 | 243.3 | 7.29 | A | Raman and infrared | 6.5 | Cl 91% |
| 110 | 245.7 | 7.37 | A | Raman and infrared | 14.6 | Cl 90% |
| 111 | 245.9 | 7.37 | A | Raman and infrared | 16.2 | Cl 89% |
| 112 | 248.8 | 7.46 | A | Raman and infrared | 11.5 | Cl 91% |
| 113 | 250.0 | 7.50 | A | Raman and infrared | 6.0 | Cl 91% |
| 114 | 254.4 | 7.63 | A | Raman and infrared | 8.6 | Cl 87% |
| 115 | 255.8 | 7.67 | A | Raman and infrared | 4.9 | Cl 78%, Zn 21%; stretches Zn–Cl |
| 116 | 261.5 | 7.84 | A | Raman and infrared | 13.4 | Cl 93% |
| 117 | 263.0 | 7.88 | A | Raman and infrared | 16.0 | Cl 87% |
| 118 | 265.5 | 7.96 | A | Raman and infrared | 8.6 | Cl 90% |
| 119 | 269.6 | 8.08 | A | Raman and infrared | 9.1 | Cl 78%, Zn 20%; stretches Zn–Cl |
| 120 | 272.6 | 8.17 | A | Raman and infrared | 11.3 | Cl 93% |
| 121 | 274.0 | 8.21 | A | Raman and infrared | 12.1 | Cl 79%, Zn 17%; stretches Zn–Cl |
| 122 | 276.7 | 8.30 | A | Raman and infrared | 8.9 | Cl 86% |
| 123 | 281.2 | 8.43 | A | Raman and infrared | 9.6 | Cl 81% |
| 124 | 285.5 | 8.56 | A | Raman and infrared | 8.7 | Cl 89% |
| 125 | 286.5 | 8.59 | A | Raman and infrared | 9.2 | Cl 81%, Zn 17%; stretches Zn–Cl |
| 126 | 293.6 | 8.80 | A | Raman and infrared | 10.3 | Cl 75%, Zn 24%; stretches Zn–Cl |
| 127 | 298.9 | 8.96 | A | Raman and infrared | 6.7 | Cl 77%, Zn 23%; stretches Zn–Cl |
| 128 | 302.2 | 9.06 | A | Raman and infrared | 4.4 | Cl 68%, Zn 32%; stretches Zn–Cl |
| 129 | 306.8 | 9.20 | A | Raman and infrared | 7.0 | Cl 77%, Zn 23%; stretches Zn–Cl |
| 130 | 320.3 | 9.60 | A | Raman and infrared | 4.3 | Cl 79%, Zn 21%; stretches Zn–Cl |
| 131 | 322.7 | 9.67 | A | Raman and infrared | 4.3 | Cl 73%, Zn 26%; stretches Zn–Cl |
| 132 | 328.0 | 9.83 | A | Raman and infrared | 1.9 | Cl 84% |

The eigenvectors of the lowest and highest modes follow, weighted by mass and of unit length, with one partner of any degenerate set:

| Atom | 23 cm⁻¹ (A) | 25 cm⁻¹ (A) | 28 cm⁻¹ (A) | 323 cm⁻¹ (A) | 328 cm⁻¹ (A) |
| --- | --- | --- | --- | --- | --- |
| Cl1 | -0.122 -0.035 -0.047 | 0.084 -0.066 -0.013 | 0.011 -0.021 0.061 | -0.016 0.019 -0.001 | -0.033 0.029 -0.013 |
| Cl2 | 0.104 0.056 0.005 | -0.071 0.068 0.024 | 0.063 0.059 -0.075 | 0.004 -0.019 0.014 | -0.006 0.008 -0.008 |
| Cl3 | -0.182 -0.107 -0.056 | 0.084 -0.108 -0.023 | 0.098 0.018 0.038 | -0.128 -0.052 0.274 | -0.349 -0.136 0.760 |
| Cl4 | 0.023 0.003 0.033 | 0.002 0.012 -0.016 | -0.105 -0.031 0.008 | -0.001 0.001 0.001 | 0.000 0.006 -0.004 |
| Cl5 | 0.086 0.045 0.040 | -0.042 0.053 0.015 | -0.046 0.022 -0.007 | 0.002 -0.008 0.009 | -0.004 -0.001 -0.024 |
| Cl6 | -0.047 -0.022 0.017 | 0.056 -0.011 -0.024 | -0.081 -0.031 -0.012 | -0.007 0.014 0.009 | -0.019 0.007 -0.054 |
| Cl7 | 0.059 0.032 -0.030 | -0.030 0.037 0.020 | -0.089 -0.028 0.051 | 0.003 -0.002 0.007 | -0.009 -0.005 -0.023 |
| Cl8 | 0.113 0.108 0.041 | -0.082 0.098 0.014 | 0.103 -0.024 -0.033 | 0.018 -0.019 0.002 | 0.012 0.008 -0.033 |
| Cl9 | 0.066 0.031 0.068 | -0.087 0.066 0.021 | 0.160 0.071 -0.114 | 0.069 0.321 0.014 | -0.028 -0.141 -0.036 |
| Cl10 | -0.117 -0.105 -0.008 | 0.039 -0.080 -0.007 | 0.045 0.012 -0.015 | -0.004 0.057 0.024 | 0.035 0.076 0.035 |
| Cl11 | -0.026 -0.023 -0.031 | 0.038 -0.014 0.005 | -0.083 -0.023 0.031 | 0.001 0.003 0.017 | 0.003 0.001 -0.010 |
| Cl12 | -0.016 -0.029 -0.034 | 0.018 -0.002 -0.024 | 0.118 0.101 0.019 | 0.073 0.022 -0.100 | -0.082 0.016 0.039 |
| Cl13 | 0.097 0.067 -0.015 | -0.057 0.070 -0.004 | 0.015 0.030 -0.037 | -0.003 0.006 -0.004 | 0.003 0.003 -0.001 |
| Cl14 | -0.114 -0.083 -0.063 | 0.067 -0.075 0.007 | -0.009 0.018 0.051 | -0.001 -0.020 -0.002 | -0.007 -0.043 -0.011 |
| Cl15 | 0.013 0.015 0.040 | -0.005 0.008 -0.013 | -0.122 -0.033 0.005 | -0.003 0.005 -0.002 | -0.001 -0.001 -0.003 |
| Cl16 | 0.097 0.063 -0.006 | -0.053 0.062 -0.006 | -0.030 -0.020 0.032 | 0.006 0.003 0.018 | -0.013 -0.001 -0.024 |
| Cl17 | -0.062 -0.047 0.015 | 0.003 -0.036 0.011 | -0.100 -0.006 0.013 | -0.007 -0.035 0.023 | -0.002 -0.024 -0.007 |
| Cl18 | 0.065 0.029 -0.021 | -0.034 0.037 0.002 | -0.059 0.003 -0.018 | 0.001 0.001 0.005 | 0.001 -0.002 -0.027 |
| Cl19 | 0.051 0.072 -0.037 | -0.050 0.091 0.000 | 0.097 0.008 0.042 | -0.039 -0.024 -0.078 | 0.008 0.009 0.011 |
| Cl20 | 0.007 0.012 -0.032 | -0.020 0.061 -0.033 | 0.136 0.129 -0.007 | -0.025 -0.021 -0.028 | 0.045 0.010 0.024 |
| Cl21 | -0.143 -0.056 -0.014 | 0.086 -0.077 0.000 | 0.050 0.004 0.002 | 0.025 -0.026 0.016 | 0.058 -0.037 0.034 |
| Cl22 | -0.023 0.005 -0.017 | 0.005 0.017 0.017 | -0.122 -0.026 -0.007 | -0.002 0.001 -0.001 | 0.010 0.007 -0.018 |
| Cl23 | -0.082 -0.058 -0.021 | 0.074 -0.058 0.009 | -0.004 -0.003 0.065 | -0.006 -0.002 0.024 | -0.013 0.006 -0.002 |
| Cl24 | 0.085 0.076 0.022 | -0.087 0.079 0.015 | 0.071 -0.035 -0.087 | 0.007 0.009 0.000 | -0.002 -0.012 -0.003 |
| Cl25 | -0.015 -0.005 0.001 | 0.001 -0.012 0.013 | 0.113 0.116 -0.005 | 0.331 0.323 -0.425 | -0.121 -0.117 0.160 |
| Cl26 | 0.017 0.017 0.034 | -0.011 0.026 -0.001 | -0.104 -0.022 0.031 | 0.000 -0.006 0.002 | 0.002 -0.005 -0.003 |
| Cl27 | 0.075 0.055 0.022 | -0.062 0.044 -0.008 | -0.046 -0.042 0.005 | -0.004 0.005 0.011 | -0.008 0.002 -0.024 |
| Cl28 | -0.068 -0.037 -0.003 | 0.043 -0.030 -0.004 | -0.062 -0.022 0.005 | -0.005 -0.005 -0.003 | 0.001 0.005 -0.009 |
| Cl29 | 0.063 0.055 -0.013 | -0.040 0.055 0.018 | -0.072 -0.041 -0.033 | -0.002 0.000 0.012 | 0.010 0.005 -0.040 |
| Cl30 | 0.069 0.063 0.012 | -0.074 0.064 0.006 | 0.063 0.082 -0.005 | -0.047 -0.040 -0.016 | 0.016 0.010 -0.005 |
| Cl31 | 0.031 0.021 0.029 | -0.043 0.080 -0.010 | 0.087 0.081 -0.038 | -0.087 0.113 0.017 | 0.033 -0.030 -0.006 |
| Cl32 | -0.047 -0.033 -0.040 | 0.050 -0.062 0.012 | 0.086 0.036 -0.026 | -0.142 -0.059 0.206 | 0.015 0.019 0.000 |
| Cl33 | -0.041 -0.021 -0.041 | 0.017 -0.025 0.012 | -0.086 -0.028 0.060 | 0.002 -0.002 0.019 | 0.003 0.000 -0.004 |
| Zn1 | 0.045 0.030 0.059 | -0.085 0.077 -0.005 | 0.132 0.138 -0.042 | -0.144 -0.329 0.308 | 0.055 0.145 -0.112 |
| Zn2 | -0.005 -0.006 -0.014 | 0.017 -0.015 -0.013 | 0.179 0.166 0.013 | 0.066 -0.063 -0.075 | 0.029 0.001 -0.021 |
| Zn3 | 0.013 0.028 0.003 | -0.019 0.109 -0.023 | 0.166 0.113 0.017 | -0.010 -0.064 0.114 | -0.004 0.019 -0.038 |
| Dy1 | 0.064 0.023 0.022 | 0.011 0.036 -0.006 | -0.222 -0.045 0.072 | 0.001 0.003 -0.010 | 0.002 0.000 0.018 |
| Dy2 | 0.222 0.150 -0.010 | -0.137 0.184 -0.016 | 0.053 0.015 0.003 | -0.004 0.010 0.001 | 0.002 -0.011 0.023 |
| Dy3 | 0.041 0.040 0.027 | -0.024 0.048 0.033 | -0.243 -0.073 0.053 | 0.000 0.003 -0.007 | -0.001 0.007 0.022 |
| Bi1 | 0.222 0.180 0.168 | -0.251 0.228 0.059 | 0.311 0.054 -0.287 | -0.014 0.006 -0.031 | 0.003 0.005 0.035 |
| Bi2 | -0.351 -0.257 -0.088 | 0.274 -0.370 -0.040 | 0.163 -0.048 0.043 | 0.045 0.010 -0.117 | 0.128 0.045 -0.315 |
| Bi3 | -0.009 0.015 -0.010 | -0.025 0.047 -0.042 | -0.322 -0.061 -0.015 | 0.002 -0.004 -0.005 | 0.004 -0.004 0.029 |
| Bi4 | -0.242 -0.209 -0.064 | 0.207 -0.305 -0.080 | -0.063 -0.085 0.038 | 0.000 0.020 -0.023 | -0.004 0.010 -0.006 |
| Bi5 | 0.239 0.185 -0.003 | -0.177 0.210 0.026 | -0.009 -0.059 -0.001 | 0.004 -0.012 -0.005 | -0.002 0.004 0.022 |
| Bi6 | -0.184 -0.198 -0.004 | 0.229 -0.296 0.077 | -0.023 -0.090 0.116 | 0.009 -0.013 -0.024 | 0.004 -0.014 0.000 |

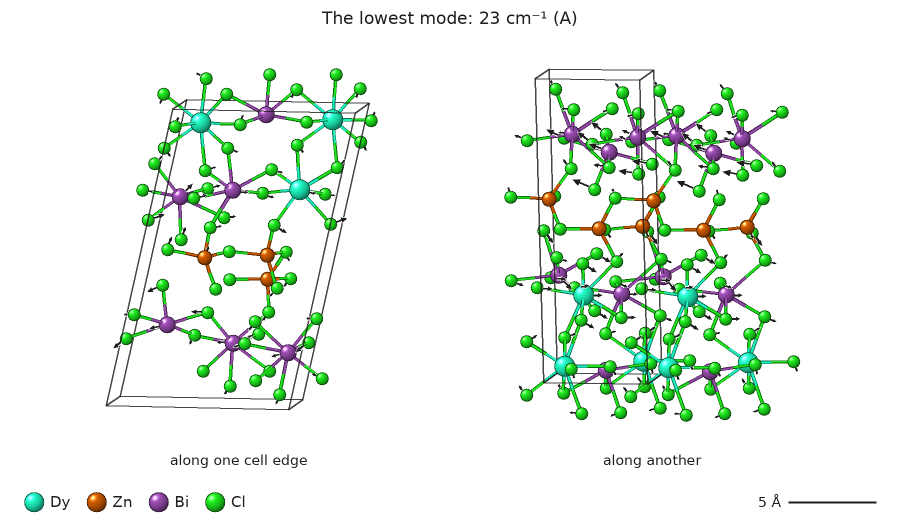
The lowest mode of ordering F3-1 (P1), at 23 cm⁻¹ (A). Its kinetic energy and motion: Bi 58%, Cl 33%. The arrows give the atoms' displacements, much enlarged and seen along two edges of the cell. Those under 15% of the largest are left out.

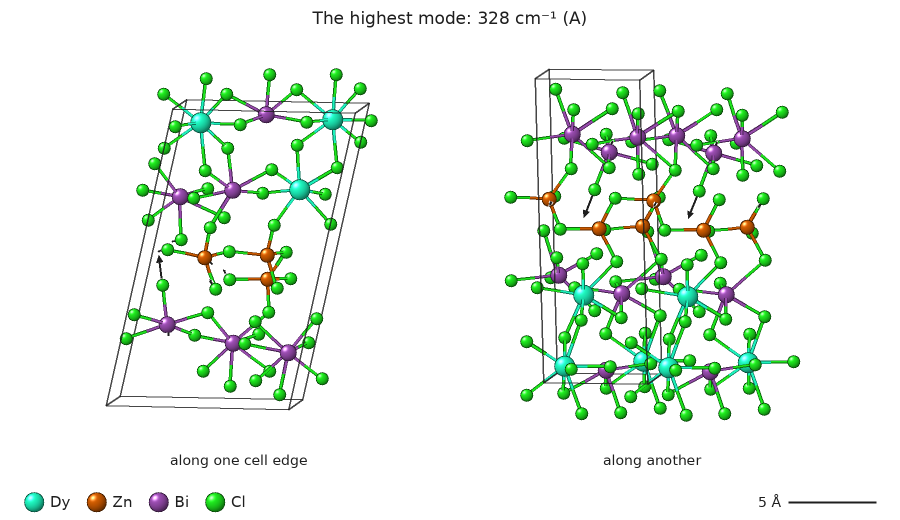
The highest mode of ordering F3-1 (P1), at 328 cm⁻¹ (A). Its kinetic energy and motion: Cl 84%. The arrows give the atoms' displacements, much enlarged and seen along two edges of the cell. Those under 15% of the largest are left out.

#### Convergence and error bars

To test the settings, a mode was frozen in, by 0.03 Å for the atom that moves most, in both senses. The table has its normal coordinate Q in Å √amu, and the returned forces projected on it, in eV/(Å √amu). The frequency is 521.47 times the root of (F₋ − F₊)/2Q.

| Mode | k-mesh | Cutoff (eV) | Q | F₊ | F₋ | cm⁻¹ |
| --- | --- | --- | --- | --- | --- | --- |
| 33 cm⁻¹ (A) | 4×2×2 | 500 | 0.68095 | -0.002794 | 0.002663 | 33.01 |
| 33 cm⁻¹ (A) | 6×4×2 | 500 | 0.68095 | -0.002796 | 0.002662 | 33.01 |
| 33 cm⁻¹ (A) | 4×2×2 | 650 | 0.68095 | -0.002797 | 0.002664 | 33.02 |
| 328 cm⁻¹ (A) | 4×2×2 | 500 | 0.21083 | -0.078784 | 0.088454 | 328.41 |
| 328 cm⁻¹ (A) | 6×4×2 | 500 | 0.21083 | -0.078782 | 0.088456 | 328.41 |
| 328 cm⁻¹ (A) | 4×2×2 | 650 | 0.21083 | -0.078822 | 0.088395 | 328.39 |

So the mode at 33 cm⁻¹ (A) moves by 0.00 for the finer mesh, 0.01 for the higher cutoff, 0.01 for freezing the mode in place of single atoms and 0.03 for the noise in the force constants, which add in quadrature to ±0.1 cm⁻¹.

So the mode at 328 cm⁻¹ (A) moves by 0.00 for the finer mesh, 0.02 for the higher cutoff, 0.39 for freezing the mode in place of single atoms and 0.02 for the noise in the force constants, which add in quadrature to ±0.4 cm⁻¹.

The error bars are numerical, and rounded up. They leave out the functional's own error, which is usually the larger, and all effects of temperature.

#### Against the learned potential

The search for structures calculated the same modes in its learned interatomic potential, which is neither PET-MAD nor PET-OMat, and returned the frequencies in the last column.

| Place | DFT (cm⁻¹) | Potential (cm⁻¹) |
| --- | --- | --- |
| 1 | 23 | 22 |
| 2 | 25 | 25 |
| 3 | 28 | 27 |
| 4 | 33 | 30 |
| 5 | 33 | 32 |
| 6 | 35 | 34 |
| 7 | 38 | 36 |
| 8 | 38 | 36 |
| 9 | 40 | 39 |
| 10 | 43 | 40 |
| 11 | 43 | 42 |
| 12 | 46 | 45 |
| 13 | 47 | 46 |
| 14 | 49 | 47 |
| 15 | 52 | 50 |
| 16 | 55 | 53 |
| 17 | 57 | 56 |
| 18 | 58 | 56 |
| 19 | 62 | 57 |
| 20 | 63 | 61 |
| 21 | 64 | 62 |
| 22 | 69 | 65 |
| 23 | 70 | 67 |
| 24 | 71 | 67 |
| 25 | 73 | 69 |
| 26 | 74 | 72 |
| 27 | 77 | 73 |
| 28 | 79 | 75 |
| 29 | 80 | 77 |
| 30 | 83 | 80 |
| 31 | 85 | 81 |
| 32 | 87 | 82 |
| 33 | 87 | 84 |
| 34 | 89 | 86 |
| 35 | 89 | 87 |
| 36 | 91 | 88 |
| 37 | 93 | 90 |
| 38 | 94 | 92 |
| 39 | 95 | 94 |
| 40 | 97 | 94 |
| 41 | 99 | 97 |
| 42 | 102 | 99 |
| 43 | 102 | 100 |
| 44 | 104 | 102 |
| 45 | 106 | 103 |
| 46 | 106 | 104 |
| 47 | 109 | 106 |
| 48 | 112 | 111 |
| 49 | 115 | 112 |
| 50 | 118 | 113 |
| 51 | 120 | 115 |
| 52 | 122 | 117 |
| 53 | 123 | 118 |
| 54 | 124 | 121 |
| 55 | 126 | 121 |
| 56 | 126 | 123 |
| 57 | 128 | 124 |
| 58 | 130 | 126 |
| 59 | 131 | 128 |
| 60 | 133 | 130 |
| 61 | 135 | 133 |
| 62 | 137 | 133 |
| 63 | 138 | 135 |
| 64 | 140 | 137 |
| 65 | 145 | 138 |
| 66 | 146 | 142 |
| 67 | 149 | 143 |
| 68 | 153 | 147 |
| 69 | 153 | 148 |
| 70 | 158 | 154 |
| 71 | 162 | 155 |
| 72 | 163 | 159 |
| 73 | 166 | 161 |
| 74 | 167 | 164 |
| 75 | 170 | 165 |
| 76 | 171 | 169 |
| 77 | 175 | 170 |
| 78 | 179 | 173 |
| 79 | 180 | 178 |
| 80 | 182 | 180 |
| 81 | 185 | 182 |
| 82 | 188 | 183 |
| 83 | 191 | 185 |
| 84 | 192 | 187 |
| 85 | 193 | 189 |
| 86 | 196 | 191 |
| 87 | 197 | 192 |
| 88 | 199 | 197 |
| 89 | 202 | 198 |
| 90 | 203 | 200 |
| 91 | 206 | 201 |
| 92 | 206 | 208 |
| 93 | 209 | 210 |
| 94 | 214 | 216 |
| 95 | 215 | 220 |
| 96 | 218 | 225 |
| 97 | 219 | 228 |
| 98 | 222 | 230 |
| 99 | 224 | 232 |
| 100 | 226 | 232 |
| 101 | 229 | 236 |
| 102 | 232 | 239 |
| 103 | 233 | 242 |
| 104 | 236 | 244 |
| 105 | 236 | 245 |
| 106 | 239 | 247 |
| 107 | 241 | 250 |
| 108 | 242 | 251 |
| 109 | 243 | 253 |
| 110 | 246 | 256 |
| 111 | 246 | 259 |
| 112 | 249 | 259 |
| 113 | 250 | 262 |
| 114 | 254 | 267 |
| 115 | 256 | 271 |
| 116 | 261 | 271 |
| 117 | 263 | 272 |
| 118 | 266 | 274 |
| 119 | 270 | 276 |
| 120 | 273 | 282 |
| 121 | 274 | 284 |
| 122 | 277 | 290 |
| 123 | 281 | 292 |
| 124 | 285 | 294 |
| 125 | 287 | 298 |
| 126 | 294 | 300 |
| 127 | 299 | 305 |
| 128 | 302 | 307 |
| 129 | 307 | 310 |
| 130 | 320 | 325 |
| 131 | 323 | 326 |
| 132 | 328 | 330 |

Paired in order of frequency, the learned potential's 132 optical modes differ from DFT's by 6 cm⁻¹ in root mean square, and by 15 at most. Above 100 cm⁻¹ the potential is 1.3% lower at the median. Its lowest is 22 cm⁻¹ and its highest 330. Each method is on its own relaxed cell.

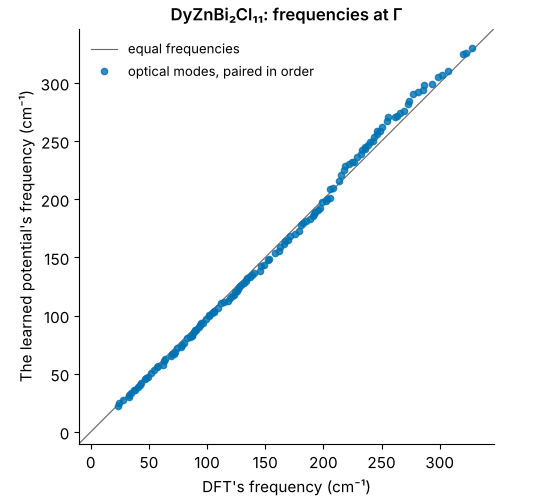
The optical frequencies at Γ of ordering F3-1 (P1), in the learned potential against DFT, paired in order of frequency and not by symmetry. An imaginary frequency is drawn as negative.

```
Our DFT code, r²SCAN+rVV10, a relaxation of the cell and the atoms: 45 atoms (P1 at rest), 4×2×2 k-points, 500 eV, 43 s on one NVIDIA H100 GPU
Our DFT code, r²SCAN+rVV10, the forces and stress at rest: 45 atoms (P1 at rest), 4×2×2 k-points, 500 eV, 10 s on one NVIDIA H100 GPU
Our DFT code, r²SCAN+rVV10, the forces of a displaced cell: 45 atoms (P1 at rest), 4×2×2 k-points, 500 eV, 9 s (median of 270 runs) on one NVIDIA H100 GPU
Our DFT code, r²SCAN+rVV10, the forces of a frozen mode: 45 atoms (P1 at rest), 4×2×2 k-points, 500 eV, 9 s (median of 4 runs) on one NVIDIA H100 GPU
Our DFT code, r²SCAN+rVV10, the forces of a frozen mode: 45 atoms (P1 at rest), 6×4×2 k-points, 500 eV, 13 s (median of 4 runs) on one NVIDIA H100 GPU
Our DFT code, r²SCAN+rVV10, the forces of a frozen mode: 45 atoms (P1 at rest), 4×2×2 k-points, 650 eV, 12 s (median of 4 runs) on one NVIDIA H100 GPU
Our DFT code, r²SCAN+rVV10, a relaxation of the cell and the atoms: 45 atoms (P1 at rest), 4×2×2 k-points, 500 eV, 43 s on one NVIDIA H100 GPU
Our DFT code, r²SCAN+rVV10, the forces and stress at rest: 45 atoms (P1 at rest), 4×2×2 k-points, 500 eV, 9 s on one NVIDIA H100 GPU
Our DFT code, r²SCAN+rVV10, the forces of a displaced cell: 45 atoms (P1 at rest), 4×2×2 k-points, 500 eV, 9 s (median of 270 runs) on one NVIDIA H100 GPU
Our DFT code, r²SCAN+rVV10, the forces of a frozen mode: 45 atoms (P1 at rest), 4×2×2 k-points, 500 eV, 9 s (median of 4 runs) on one NVIDIA H100 GPU
Our DFT code, r²SCAN+rVV10, the forces of a frozen mode: 45 atoms (P1 at rest), 6×4×2 k-points, 500 eV, 13 s (median of 4 runs) on one NVIDIA H100 GPU
Our DFT code, r²SCAN+rVV10, the forces of a frozen mode: 45 atoms (P1 at rest), 4×2×2 k-points, 650 eV, 12 s (median of 4 runs) on one NVIDIA H100 GPU
```

### Limits

Only Γ was calculated, so these modes say nothing of distortions that enlarge the cell. They are harmonic, at 0 K.

## Permittivity and Born charges: polymorph F3 of DyZnBi2Cl11

Polymorph F3 of DyZnBi2Cl11 has several orderings, and each that is calculated stands for those nearest to it. At 300 K, ordering F3-18 (P1) stands for 66% and ordering F3-1 (P1) stands for 31% of the polymorph. Orderings that stand for the other 3% weren't taken further.

### Ordering F3-18 (P1)

#### The electrons' response

A steady field polarises the electrons while the nuclei stay where they are. Density-functional perturbation theory gives that response, local fields included, here in r²SCAN in our DFT code, starting from a mesh of 3×2×1 k-points. The cell is the one that was relaxed for the vibrations, in r²SCAN+rVV10, and the axes are its Cartesian ones. The gap in this run is 3.85 eV.

It printed the following, with the sites numbered from 0 in the order Cl1, Cl2, Cl3, Cl4, Cl5, Cl6, Cl7, Cl8, Cl9, Cl10, Cl11, Cl12, Cl13, Cl14, Cl15, Cl16, Cl17, Cl18, Cl19, Cl20, Cl21, Cl22, Cl23, Cl24, Cl25, Cl26, Cl27, Cl28, Cl29, Cl30, Cl31, Cl32, Cl33, Zn1, Zn2, Zn3, Dy1, Dy2, Dy3, Bi1, Bi2, Bi3, Bi4, Bi5, Bi6.

```
  ε∞ (high-frequency dielectric tensor):
        3.374582    -0.318837    -0.012001
       -0.318837     4.162193    -0.030212
       -0.012001    -0.030212     3.718470
  Born effective charges Z* (e; rows j = field, columns β = displacement):
    site 0:
        -1.22463    0.17660   -0.13396
         0.11244   -2.25281    0.43324
        -0.19029    0.48812   -0.52429
    site 1:
        -1.09778   -0.06523   -0.07852
         0.03434   -2.13426    0.24773
        -0.05499    0.28568   -0.46975
    site 2:
        -0.55095   -0.02494    0.46341
        -0.00016   -0.47524    0.09374
         0.59029    0.17594   -1.69829
    site 3:
        -1.19051    0.14920   -0.03458
         0.21663   -2.30188    0.10964
        -0.02854    0.17728   -0.55948
    site 4:
        -0.73471    0.31137   -0.16902
         0.19702   -1.57761    0.05878
        -0.17778    0.16627   -1.54560
    site 5:
        -0.90947    0.42311    0.29895
         0.43006   -0.97528   -0.60449
         0.14976   -0.48052   -2.04364
    site 6:
        -0.86533    0.20989   -0.23453
         0.32024   -1.73091   -0.12623
        -0.15480   -0.24515   -1.39336
    site 7:
        -1.03387    0.68331    0.35908
         0.53061   -1.77049    0.11242
         0.33915   -0.03567   -0.97752
    site 8:
        -0.46975    0.05422   -0.32766
         0.07301   -1.00353    0.42936
        -0.40881    0.33218   -1.93390
    site 9:
        -0.89912    0.24607   -0.54851
         0.28547   -2.19370    0.10465
        -0.58668    0.24248   -1.25096
    site 10:
        -0.94953    0.49619    0.00977
         0.37699   -1.40489    0.01972
         0.04483   -0.04427   -1.80576
    site 11:
        -1.31772    0.15518    0.38727
         0.11439   -0.53947    0.14217
         0.46029    0.21784   -1.28490
    site 12:
        -1.37699    0.47834   -0.16609
         0.27729   -2.01700   -0.00833
        -0.23116    0.14872   -0.64039
    site 13:
        -1.24373    0.11924    0.06050
         0.22601   -2.13230   -0.43855
         0.09090   -0.43976   -0.64865
    site 14:
        -1.41611    0.39095    0.11848
         0.42157   -2.23487   -0.08611
         0.19172   -0.13706   -0.44931
    site 15:
        -0.76944    0.15103   -0.16050
         0.30467   -2.01475   -0.08459
        -0.11699   -0.09468   -1.34807
    site 16:
        -0.62085    0.03856   -0.19873
        -0.03882   -1.21676    0.21540
        -0.16318    0.29945   -1.90143
    site 17:
        -0.76297    0.25494   -0.10734
         0.14415   -1.42753   -0.01342
         0.01654    0.04459   -1.64250
    site 18:
        -0.74926    0.18279    0.07056
         0.13805   -1.23149   -0.24195
        -0.04297   -0.17467   -1.86243
    site 19:
        -1.39469   -0.01763   -0.41554
         0.03168   -0.63115   -0.20679
        -0.47909   -0.28718   -1.11953
    site 20:
        -1.16767    0.75498   -0.18008
         0.64574   -1.80771   -0.24104
        -0.15709   -0.11134   -0.94493
    site 21:
        -0.94709    0.37197    0.44870
         0.37489   -2.16237    0.17529
         0.26337    0.04266   -1.04430
    site 22:
        -1.43832    0.53166    0.13783
         0.39790   -2.01443    0.07159
         0.18222   -0.06768   -0.66593
    site 23:
        -1.41947    0.30468    0.04352
         0.35217   -2.23220   -0.37159
         0.08261   -0.51394   -0.54425
    site 24:
        -0.70704   -0.31136    0.34834
        -0.25642   -1.08110    0.20202
         0.52385    0.54069   -1.39950
    site 25:
        -1.43911    0.50716    0.01816
         0.43117   -1.91478    0.02820
         0.06799   -0.01370   -0.50595
    site 26:
        -1.07290    0.57481   -0.29180
         0.59717   -1.39080    0.16876
        -0.16464    0.04549   -1.69767
    site 27:
        -0.77666    0.20707    0.15204
         0.31207   -1.88459    0.20253
         0.05507    0.17017   -1.36748
    site 28:
        -0.77320    0.17108    0.13446
         0.21063   -1.10561   -0.13213
         0.11898   -0.03475   -2.08878
    site 29:
        -0.83395    0.06530    0.21242
         0.13118   -1.53481    0.22072
         0.10161    0.03804   -1.73994
    site 30:
        -0.94098    0.39137   -0.00732
         0.26862   -1.25847    0.01961
        -0.08177    0.13714   -0.80919
    site 31:
        -0.73259    0.18122   -0.00310
         0.21692   -1.37595   -0.02703
         0.10646   -0.08093   -1.91466
    site 32:
        -0.66681    0.08131    0.12538
         0.18250   -1.66459    0.23392
         0.03365    0.21159   -1.42873
    site 33:
         1.66784   -0.18942   -0.18528
        -0.16264    1.76856   -0.43650
        -0.05234   -0.62275    2.70536
    site 34:
         1.98824    0.13975    0.26632
         0.00461    1.78627    0.14581
        -0.27527    0.00524    2.45053
    site 35:
         1.95362   -0.15528   -0.21289
         0.16377    1.66135    0.03968
         0.24672   -0.20604    2.58048
    site 36:
         2.58435   -0.90233    0.18820
        -0.86643    4.71350   -0.23860
         0.01588   -0.13706    3.18719
    site 37:
         2.47266   -0.78096    0.04789
        -0.65032    5.05896   -0.31528
        -0.25062   -0.01772    3.16701
    site 38:
         2.62265   -0.80049   -0.20608
        -0.75842    4.69574    0.04734
        -0.01074   -0.36098    3.42844
    site 39:
         3.39648   -0.98817   -0.03641
        -1.30794    5.48237   -0.26785
         0.11307   -0.13399    4.19545
    site 40:
         2.93573   -0.86311   -0.03303
        -0.99212    5.40366    0.16765
        -0.11403   -0.04759    3.27311
    site 41:
         3.07065   -0.83541   -0.19660
        -0.69953    5.67325    0.11932
         0.00390    0.37318    4.02282
    site 42:
         3.20411   -0.88716    0.04474
        -0.89976    5.69439    0.12584
         0.15683    0.00653    4.16466
    site 43:
         3.24645   -0.97196   -0.01244
        -0.91361    5.22644    0.26246
        -0.12051    0.02575    3.86817
    site 44:
         3.35043   -1.00988    0.00397
        -0.97781    5.52884   -0.35713
        -0.09336    0.11243    4.20788
  Z* charge neutrality: 1.872e-1 e pre-enforcement
  solved inside a basis spanned on kpoints, on 6×4×2 k-points, taken by the longest dipole's decay: ε∞ is read to err by 2.1e-2, Z* by 1.0e-1 e
```

From the change between its meshes, our DFT code puts the error of ε∞ at 0.021 and that of the charges at 0.1 e.

The principal values of the electronic permittivity ε∞ are 3.261, 3.718 and 4.276, with a mean of 3.752. Their square roots, 1.806, 1.928 and 2.068, are the refractive indices well below the gap and above the vibrations.

The log of the vibrations tells of the 4f electrons.

#### Born charges

A Born charge Z*(αβ) is the dipole along α that appears for each Å that the atom moves along β, which is also the force along β in a field along α. The charges have to sum to zero over the cell. Our DFT code's raw ones missed that by 0.19 e, which it took off itself. The printed tensors come to the following in e, for one atom of each site:

| Site | Atoms | Mean | Principal values of the symmetric part |
| --- | --- | --- | --- |
| Cl1 | 1 | -1.334 | -2.40 -1.22 -0.39 |
| Cl2 | 1 | -1.234 | -2.18 -1.10 -0.42 |
| Cl3 | 1 | -0.908 | -1.92 -0.47 -0.34 |
| Cl4 | 1 | -1.351 | -2.34 -1.16 -0.55 |
| Cl5 | 1 | -1.286 | -1.77 -1.45 -0.64 |
| Cl6 | 1 | -1.309 | -2.37 -1.08 -0.48 |
| Cl7 | 1 | -1.330 | -1.85 -1.44 -0.71 |
| Cl8 | 1 | -1.261 | -2.13 -1.17 -0.48 |
| Cl9 | 1 | -1.136 | -2.15 -0.88 -0.38 |
| Cl10 | 1 | -1.448 | -2.33 -1.54 -0.47 |
| Cl11 | 1 | -1.387 | -1.81 -1.67 -0.68 |
| Cl12 | 1 | -1.047 | -1.73 -0.99 -0.43 |
| Cl13 | 1 | -1.345 | -2.21 -1.24 -0.59 |
| Cl14 | 1 | -1.342 | -2.29 -1.21 -0.53 |
| Cl15 | 1 | -1.367 | -2.42 -1.26 -0.42 |
| Cl16 | 1 | -1.377 | -2.06 -1.38 -0.69 |
| Cl17 | 1 | -1.246 | -2.01 -1.14 -0.59 |
| Cl18 | 1 | -1.278 | -1.65 -1.48 -0.71 |
| Cl19 | 1 | -1.281 | -1.93 -1.22 -0.70 |
| Cl20 | 1 | -1.048 | -1.74 -0.92 -0.48 |
| Cl21 | 1 | -1.307 | -2.26 -1.09 -0.57 |
| Cl22 | 1 | -1.385 | -2.27 -1.33 -0.56 |
| Cl23 | 1 | -1.373 | -2.28 -1.22 -0.63 |
| Cl24 | 1 | -1.399 | -2.45 -1.31 -0.43 |
| Cl25 | 1 | -1.063 | -1.88 -0.84 -0.48 |
| Cl26 | 1 | -1.287 | -2.20 -1.15 -0.50 |
| Cl27 | 1 | -1.387 | -2.01 -1.54 -0.61 |
| Cl28 | 1 | -1.343 | -1.98 -1.36 -0.69 |
| Cl29 | 1 | -1.323 | -2.11 -1.17 -0.68 |
| Cl30 | 1 | -1.370 | -1.81 -1.51 -0.79 |
| Cl31 | 1 | -1.003 | -1.48 -0.80 -0.73 |
| Cl32 | 1 | -1.341 | -1.92 -1.42 -0.67 |
| Cl33 | 1 | -1.253 | -1.80 -1.32 -0.63 |
| Zn1 | 1 | 2.047 | 1.38 1.82 2.95 |
| Zn2 | 1 | 2.075 | 1.76 2.01 2.46 |
| Zn3 | 1 | 2.065 | 1.65 1.95 2.59 |
| Dy1 | 1 | 3.495 | 2.26 3.16 5.06 |
| Dy2 | 1 | 3.566 | 2.27 3.18 5.25 |
| Dy3 | 1 | 3.582 | 2.34 3.44 4.96 |
| Bi1 | 1 | 4.358 | 2.89 4.18 6.01 |
| Bi2 | 1 | 3.871 | 2.62 3.27 5.72 |
| Bi3 | 1 | 4.256 | 2.86 3.99 5.92 |
| Bi4 | 1 | 4.354 | 2.91 4.17 5.98 |
| Bi5 | 1 | 4.114 | 2.87 3.85 5.62 |
| Bi6 | 1 | 4.362 | 2.96 4.21 5.92 |

The mean Born charges are -1.28 on Cl (nominally -1), +2.06 on Zn (nominally +2), +3.55 on Dy (nominally +3) and +4.22 on Bi (nominally +3). A Born charge differs from the ion's own charge because electrons shift along the bonds as their lengths change. The nominal charges are only those assumed for the formula, and needn't be the ions' own.

#### The lattice's part

In a slow field the ions move too, along the modes that were calculated for the vibrations at Γ. A mode with the mass-weighted eigenvector e has the dipole p(α) = Σ Z*(αβ) e(β)/√m, summed over the atoms, and adds 4π(e²/4πε₀) p(α) p(β)/(V ω²) to the permittivity, where e²/4πε₀ = 14.400 eV Å.

For the mode that adds most, at 96 cm⁻¹ (A), |p|² is 0.34519 e²/amu, ω² is 0.03378 eV/Å²/amu and V is 1179.68 Å³. So it adds 4π × 14.400 × 0.34519/(1179.68 × 0.03378) = 1.567 to the trace, or 0.522 to the mean. All the real modes that carry a dipole follow.

| cm⁻¹ | Symmetry | Dipole p (e/√amu) | Δε xx | yy | zz | yz | xz | xy | Mean |
| --- | --- | --- | --- | --- | --- | --- | --- | --- | --- |
| 23.2 | A | -0.0041 -0.0055 -0.0606 | 0.001 | 0.002 | 0.285 | 0.026 | 0.019 | 0.002 | 0.096 |
| 25.4 | A | -0.0168 0.0417 0.0127 | 0.018 | 0.112 | 0.010 | 0.034 | -0.014 | -0.045 | 0.047 |
| 27.2 | A | 0.0242 -0.0599 0.0113 | 0.033 | 0.203 | 0.007 | -0.038 | 0.016 | -0.082 | 0.081 |
| 31.6 | A | 0.0072 0.0175 0.0319 | 0.002 | 0.013 | 0.043 | 0.023 | 0.010 | 0.005 | 0.019 |
| 33.8 | A | -0.0302 0.0240 0.0119 | 0.033 | 0.021 | 0.005 | 0.010 | -0.013 | -0.026 | 0.020 |
| 34.2 | A | 0.0071 -0.0360 0.0200 | 0.002 | 0.046 | 0.014 | -0.026 | 0.005 | -0.009 | 0.021 |
| 36.2 | A | -0.0218 0.0508 0.0312 | 0.015 | 0.082 | 0.031 | 0.050 | -0.022 | -0.035 | 0.043 |
| 37.7 | A | -0.0021 0.0052 -0.0355 | 0.000 | 0.001 | 0.037 | -0.005 | 0.002 | 0.000 | 0.013 |
| 40.1 | A | 0.0279 -0.0585 -0.0250 | 0.020 | 0.089 | 0.016 | 0.038 | -0.018 | -0.042 | 0.042 |
| 41.7 | A | 0.0164 -0.0332 0.0371 | 0.006 | 0.026 | 0.033 | -0.030 | 0.015 | -0.013 | 0.022 |
| 43.5 | A | -0.0250 0.0900 -0.0260 | 0.014 | 0.179 | 0.015 | -0.052 | 0.014 | -0.050 | 0.069 |
| 44.3 | A | 0.0555 -0.1257 -0.0018 | 0.065 | 0.335 | 0.000 | 0.005 | -0.002 | -0.148 | 0.134 |
| 47.8 | A | -0.0591 0.1188 0.0689 | 0.064 | 0.257 | 0.087 | 0.149 | -0.074 | -0.128 | 0.136 |
| 48.3 | A | -0.0131 0.0616 0.1133 | 0.003 | 0.068 | 0.229 | 0.125 | -0.026 | -0.014 | 0.100 |
| 50.9 | A | 0.0351 -0.0450 -0.1087 | 0.020 | 0.033 | 0.190 | 0.079 | -0.061 | -0.025 | 0.081 |
| 53.8 | A | 0.0453 -0.1113 0.0172 | 0.030 | 0.179 | 0.004 | -0.028 | 0.011 | -0.073 | 0.071 |
| 55.6 | A | -0.0155 0.0280 -0.1315 | 0.003 | 0.011 | 0.233 | -0.050 | 0.027 | -0.006 | 0.082 |
| 56.5 | A | -0.0374 0.0535 0.1312 | 0.018 | 0.037 | 0.225 | 0.092 | -0.064 | -0.026 | 0.093 |
| 61.3 | A | -0.0442 0.1280 -0.0399 | 0.022 | 0.182 | 0.018 | -0.057 | 0.020 | -0.063 | 0.074 |
| 63.0 | A | -0.0125 0.0653 -0.0207 | 0.002 | 0.045 | 0.004 | -0.014 | 0.003 | -0.009 | 0.017 |
| 64.5 | A | -0.0489 0.0903 0.0372 | 0.024 | 0.082 | 0.014 | 0.034 | -0.018 | -0.044 | 0.040 |
| 67.6 | A | -0.0859 0.1900 0.0270 | 0.067 | 0.329 | 0.007 | 0.047 | -0.021 | -0.149 | 0.135 |
| 70.6 | A | 0.0274 0.0658 -0.0852 | 0.006 | 0.036 | 0.061 | -0.047 | -0.020 | 0.015 | 0.034 |
| 71.0 | A | -0.0616 0.0207 -0.0061 | 0.031 | 0.004 | 0.000 | -0.001 | 0.003 | -0.011 | 0.012 |
| 74.5 | A | -0.0165 0.0506 0.0559 | 0.002 | 0.019 | 0.023 | 0.021 | -0.007 | -0.006 | 0.015 |
| 75.2 | A | -0.0563 0.1216 0.0408 | 0.023 | 0.109 | 0.012 | 0.037 | -0.017 | -0.051 | 0.048 |
| 77.5 | A | 0.0649 -0.2262 0.1143 | 0.029 | 0.355 | 0.091 | -0.180 | 0.051 | -0.102 | 0.158 |
| 80.1 | A | 0.0036 -0.0477 -0.0733 | 0.000 | 0.015 | 0.035 | 0.023 | -0.002 | -0.001 | 0.017 |
| 82.8 | A | -0.0520 0.1118 0.1092 | 0.016 | 0.076 | 0.072 | 0.074 | -0.034 | -0.035 | 0.055 |
| 83.5 | A | 0.1384 -0.4431 0.1245 | 0.114 | 1.174 | 0.093 | -0.330 | 0.103 | -0.367 | 0.460 |
| 86.1 | A | -0.1707 0.3541 0.3457 | 0.164 | 0.706 | 0.673 | 0.689 | -0.332 | -0.340 | 0.514 |
| 86.8 | A | 0.0457 -0.1711 -0.1020 | 0.012 | 0.162 | 0.058 | 0.097 | -0.026 | -0.043 | 0.077 |
| 87.6 | A | 0.1254 -0.4632 -0.1223 | 0.085 | 1.166 | 0.081 | 0.308 | -0.083 | -0.316 | 0.444 |
| 89.0 | A | -0.1462 0.3323 -0.2052 | 0.112 | 0.581 | 0.222 | -0.359 | 0.158 | -0.256 | 0.305 |
| 91.7 | A | -0.1556 0.3900 -0.0097 | 0.120 | 0.754 | 0.000 | -0.019 | 0.007 | -0.301 | 0.291 |
| 93.3 | A | -0.1135 0.3012 -0.3229 | 0.062 | 0.434 | 0.499 | -0.466 | 0.176 | -0.164 | 0.332 |
| 95.3 | A | 0.0729 -0.3642 -0.0829 | 0.024 | 0.609 | 0.032 | 0.139 | -0.028 | -0.122 | 0.222 |
| 95.8 | A | -0.2113 0.5302 -0.1392 | 0.203 | 1.277 | 0.088 | -0.335 | 0.134 | -0.509 | 0.522 |
| 96.4 | A | 0.1464 -0.3398 0.1145 | 0.096 | 0.518 | 0.059 | -0.175 | 0.075 | -0.223 | 0.224 |
| 99.4 | A | 0.0125 -0.0729 0.0099 | 0.001 | 0.022 | 0.000 | -0.003 | 0.001 | -0.004 | 0.008 |
| 100.2 | A | 0.2042 -0.5000 0.1424 | 0.173 | 1.039 | 0.084 | -0.296 | 0.121 | -0.424 | 0.432 |
| 101.1 | A | -0.0814 0.2556 0.1253 | 0.027 | 0.267 | 0.064 | 0.131 | -0.042 | -0.085 | 0.119 |
| 102.4 | A | 0.0427 -0.0424 0.0530 | 0.007 | 0.007 | 0.011 | -0.009 | 0.009 | -0.007 | 0.009 |
| 103.6 | A | -0.0950 0.2476 -0.0593 | 0.035 | 0.238 | 0.014 | -0.057 | 0.022 | -0.091 | 0.096 |
| 104.8 | A | -0.2206 0.5415 0.0001 | 0.185 | 1.113 | 0.000 | 0.000 | 0.000 | -0.454 | 0.433 |
| 107.1 | A | 0.0458 0.1978 -0.0244 | 0.008 | 0.142 | 0.002 | -0.018 | -0.004 | 0.033 | 0.051 |
| 109.4 | A | 0.1165 -0.5096 -0.1559 | 0.047 | 0.904 | 0.085 | 0.277 | -0.063 | -0.207 | 0.345 |
| 111.3 | A | 0.0335 -0.1417 -0.1476 | 0.004 | 0.068 | 0.073 | 0.070 | -0.017 | -0.016 | 0.048 |
| 114.4 | A | -0.0032 -0.1760 0.2418 | 0.000 | 0.099 | 0.186 | -0.136 | -0.002 | 0.002 | 0.095 |
| 115.0 | A | -0.0796 0.2612 0.0386 | 0.020 | 0.215 | 0.005 | 0.032 | -0.010 | -0.066 | 0.080 |
| 117.8 | A | -0.0197 -0.1151 -0.0042 | 0.001 | 0.040 | 0.000 | 0.001 | 0.000 | 0.007 | 0.014 |
| 121.4 | A | -0.0673 0.1241 0.2967 | 0.013 | 0.044 | 0.249 | 0.104 | -0.057 | -0.024 | 0.102 |
| 122.5 | A | -0.0513 0.1232 0.4535 | 0.007 | 0.042 | 0.572 | 0.155 | -0.065 | -0.018 | 0.207 |
| 125.5 | A | -0.1116 0.0310 0.1530 | 0.033 | 0.003 | 0.062 | 0.013 | -0.045 | -0.009 | 0.033 |
| 125.8 | A | 0.0961 -0.3402 -0.1078 | 0.024 | 0.305 | 0.031 | 0.097 | -0.027 | -0.086 | 0.120 |
| 126.9 | A | 0.1183 -0.3006 0.2341 | 0.036 | 0.234 | 0.142 | -0.182 | 0.072 | -0.092 | 0.137 |
| 129.2 | A | 0.0756 -0.0906 0.2710 | 0.014 | 0.021 | 0.184 | -0.061 | 0.051 | -0.017 | 0.073 |
| 129.7 | A | 0.0950 0.1531 -0.0284 | 0.022 | 0.058 | 0.002 | -0.011 | -0.007 | 0.036 | 0.027 |
| 134.0 | A | -0.0592 0.1434 0.0487 | 0.008 | 0.048 | 0.006 | 0.016 | -0.007 | -0.020 | 0.020 |
| 134.8 | A | 0.1040 -0.3740 0.0904 | 0.025 | 0.321 | 0.019 | -0.078 | 0.022 | -0.089 | 0.122 |
| 136.5 | A | -0.0901 0.1720 -0.0073 | 0.018 | 0.066 | 0.000 | -0.003 | 0.001 | -0.035 | 0.028 |
| 138.3 | A | -0.0473 0.0613 0.0340 | 0.005 | 0.008 | 0.003 | 0.005 | -0.004 | -0.006 | 0.005 |
| 139.0 | A | 0.0719 0.0157 -0.0436 | 0.011 | 0.001 | 0.004 | -0.001 | -0.007 | 0.002 | 0.005 |
| 140.1 | A | -0.0506 0.0347 0.0528 | 0.005 | 0.003 | 0.006 | 0.004 | -0.006 | -0.004 | 0.005 |
| 142.1 | A | 0.0103 0.0029 0.0457 | 0.000 | 0.000 | 0.004 | 0.000 | 0.001 | 0.000 | 0.002 |
| 146.6 | A | -0.2280 0.3329 0.0272 | 0.101 | 0.215 | 0.001 | 0.018 | -0.012 | -0.147 | 0.106 |
| 151.7 | A | 0.0500 -0.1252 0.1395 | 0.005 | 0.028 | 0.035 | -0.032 | 0.013 | -0.011 | 0.023 |
| 153.1 | A | -0.0116 -0.0564 -0.0742 | 0.000 | 0.006 | 0.010 | 0.007 | 0.002 | 0.001 | 0.005 |
| 154.7 | A | 0.0296 -0.0655 0.1966 | 0.002 | 0.007 | 0.067 | -0.022 | 0.010 | -0.003 | 0.025 |
| 156.2 | A | 0.0913 0.0512 -0.2833 | 0.014 | 0.004 | 0.137 | -0.025 | -0.044 | 0.008 | 0.052 |
| 161.3 | A | 0.0584 -0.0055 -0.1786 | 0.005 | 0.000 | 0.051 | 0.002 | -0.017 | -0.001 | 0.019 |
| 163.1 | A | -0.1070 -0.0641 -0.1381 | 0.018 | 0.006 | 0.030 | 0.014 | 0.023 | 0.011 | 0.018 |
| 165.1 | A | 0.2221 -0.2608 -0.1081 | 0.075 | 0.104 | 0.018 | 0.043 | -0.037 | -0.089 | 0.066 |
| 166.9 | A | 0.0753 -0.1834 0.1886 | 0.008 | 0.050 | 0.053 | -0.052 | 0.021 | -0.021 | 0.037 |
| 167.6 | A | 0.1470 0.0375 -0.2830 | 0.032 | 0.002 | 0.119 | -0.016 | -0.062 | 0.008 | 0.051 |
| 174.7 | A | 0.1136 -0.0263 0.2069 | 0.018 | 0.001 | 0.059 | -0.007 | 0.032 | -0.004 | 0.026 |
| 176.9 | A | -0.1871 -0.0695 -0.2748 | 0.047 | 0.006 | 0.101 | 0.025 | 0.069 | 0.017 | 0.051 |
| 179.2 | A | 0.0659 -0.0457 0.1027 | 0.006 | 0.003 | 0.014 | -0.006 | 0.009 | -0.004 | 0.007 |
| 181.3 | A | 0.0905 -0.0903 0.0638 | 0.010 | 0.010 | 0.005 | -0.007 | 0.007 | -0.010 | 0.009 |
| 184.2 | A | -0.0173 0.0662 0.0574 | 0.000 | 0.005 | 0.004 | 0.005 | -0.001 | -0.001 | 0.003 |
| 184.5 | A | 0.0427 0.2416 0.0318 | 0.002 | 0.072 | 0.001 | 0.009 | 0.002 | 0.013 | 0.025 |
| 190.1 | A | 0.1577 -0.0827 -0.0518 | 0.029 | 0.008 | 0.003 | 0.005 | -0.009 | -0.015 | 0.013 |
| 190.5 | A | 0.0477 0.2892 0.0807 | 0.003 | 0.096 | 0.007 | 0.027 | 0.004 | 0.016 | 0.035 |
| 191.7 | A | 0.0105 0.1873 -0.1304 | 0.000 | 0.040 | 0.019 | -0.028 | -0.002 | 0.002 | 0.020 |
| 194.4 | A | -0.0399 0.0286 -0.1386 | 0.002 | 0.001 | 0.021 | -0.004 | 0.006 | -0.001 | 0.008 |
| 196.8 | A | 0.1541 0.1120 -0.2494 | 0.026 | 0.014 | 0.067 | -0.030 | -0.041 | 0.019 | 0.035 |
| 199.5 | A | 0.2066 0.0376 0.0618 | 0.045 | 0.001 | 0.004 | 0.002 | 0.013 | 0.008 | 0.017 |
| 199.9 | A | 0.1286 0.0115 0.1833 | 0.017 | 0.000 | 0.035 | 0.002 | 0.025 | 0.002 | 0.017 |
| 204.2 | A | -0.0667 -0.0363 -0.0649 | 0.004 | 0.001 | 0.004 | 0.002 | 0.004 | 0.002 | 0.003 |
| 205.4 | A | 0.1714 0.0617 -0.0609 | 0.029 | 0.004 | 0.004 | -0.004 | -0.010 | 0.010 | 0.012 |
| 207.3 | A | 0.0801 0.2035 0.2540 | 0.006 | 0.040 | 0.063 | 0.050 | 0.020 | 0.016 | 0.036 |
| 207.6 | A | -0.0281 -0.1225 -0.0425 | 0.001 | 0.015 | 0.002 | 0.005 | 0.001 | 0.003 | 0.006 |
| 212.5 | A | 0.1269 0.0863 0.0942 | 0.015 | 0.007 | 0.008 | 0.008 | 0.011 | 0.010 | 0.010 |
| 214.2 | A | -0.0449 0.0364 -0.0690 | 0.002 | 0.001 | 0.004 | -0.002 | 0.003 | -0.001 | 0.002 |
| 217.3 | A | 0.0608 0.0618 0.3047 | 0.003 | 0.003 | 0.082 | 0.017 | 0.016 | 0.003 | 0.030 |
| 218.0 | A | -0.1424 0.0912 -0.1378 | 0.018 | 0.007 | 0.017 | -0.011 | 0.017 | -0.011 | 0.014 |
| 220.3 | A | -0.1301 0.0452 0.2440 | 0.015 | 0.002 | 0.051 | 0.009 | -0.027 | -0.005 | 0.022 |
| 221.9 | A | -0.0877 -0.0391 0.2998 | 0.007 | 0.001 | 0.076 | -0.010 | -0.022 | 0.003 | 0.028 |
| 223.4 | A | 0.0055 0.0133 0.1812 | 0.000 | 0.000 | 0.027 | 0.002 | 0.001 | 0.000 | 0.009 |
| 226.8 | A | 0.2288 0.0757 0.0054 | 0.042 | 0.005 | 0.000 | 0.000 | 0.001 | 0.014 | 0.016 |
| 228.7 | A | 0.2437 0.0621 0.0358 | 0.047 | 0.003 | 0.001 | 0.002 | 0.007 | 0.012 | 0.017 |
| 230.4 | A | 0.1413 -0.0844 -0.2481 | 0.016 | 0.006 | 0.048 | 0.016 | -0.028 | -0.009 | 0.023 |
| 232.3 | A | -0.1260 -0.0128 0.3476 | 0.012 | 0.000 | 0.093 | -0.003 | -0.034 | 0.001 | 0.035 |
| 233.1 | A | 0.2846 0.0801 -0.0337 | 0.062 | 0.005 | 0.001 | -0.002 | -0.007 | 0.017 | 0.023 |
| 234.1 | A | -0.1546 -0.0612 0.0073 | 0.018 | 0.003 | 0.000 | 0.000 | -0.001 | 0.007 | 0.007 |
| 236.9 | A | -0.2715 0.1207 -0.0093 | 0.055 | 0.011 | 0.000 | -0.001 | 0.002 | -0.024 | 0.022 |
| 240.1 | A | -0.0362 -0.0437 0.1499 | 0.001 | 0.001 | 0.016 | -0.005 | -0.004 | 0.001 | 0.006 |
| 240.8 | A | -0.0005 0.0221 -0.0011 | 0.000 | 0.000 | 0.000 | 0.000 | 0.000 | 0.000 | 0.000 |
| 242.0 | A | 0.3534 0.2488 0.0383 | 0.089 | 0.044 | 0.001 | 0.007 | 0.010 | 0.063 | 0.045 |
| 244.0 | A | -0.0390 0.2145 -0.2279 | 0.001 | 0.032 | 0.036 | -0.034 | 0.006 | -0.006 | 0.023 |
| 245.6 | A | -0.1349 -0.0905 -0.0431 | 0.013 | 0.006 | 0.001 | 0.003 | 0.004 | 0.008 | 0.007 |
| 246.4 | A | -0.0396 0.0558 -0.1399 | 0.001 | 0.002 | 0.013 | -0.005 | 0.004 | -0.002 | 0.006 |
| 248.6 | A | -0.2058 0.0108 0.0555 | 0.029 | 0.000 | 0.002 | 0.000 | -0.008 | -0.002 | 0.010 |
| 252.0 | A | 0.0204 -0.1159 0.2389 | 0.000 | 0.009 | 0.037 | -0.018 | 0.003 | -0.002 | 0.016 |
| 254.5 | A | 0.0757 0.0294 0.2010 | 0.004 | 0.001 | 0.026 | 0.004 | 0.010 | 0.001 | 0.010 |
| 258.2 | A | -0.2396 -0.0896 -0.1391 | 0.036 | 0.005 | 0.012 | 0.008 | 0.021 | 0.013 | 0.018 |
| 261.1 | A | 0.0201 -0.1696 -0.2511 | 0.000 | 0.018 | 0.039 | 0.026 | -0.003 | -0.002 | 0.019 |
| 262.9 | A | 0.0845 0.0874 -0.1140 | 0.004 | 0.005 | 0.008 | -0.006 | -0.006 | 0.004 | 0.006 |
| 264.2 | A | 0.1293 0.1834 -0.0560 | 0.010 | 0.020 | 0.002 | -0.006 | -0.004 | 0.014 | 0.011 |
| 269.1 | A | 0.0385 -0.0278 -0.0128 | 0.001 | 0.000 | 0.000 | 0.000 | 0.000 | -0.001 | 0.000 |
| 273.1 | A | -0.1715 0.2226 0.0414 | 0.016 | 0.028 | 0.001 | 0.005 | -0.004 | -0.021 | 0.015 |
| 274.7 | A | -0.0889 -0.0978 -0.1014 | 0.004 | 0.005 | 0.006 | 0.005 | 0.005 | 0.005 | 0.005 |
| 279.0 | A | 0.0499 0.0531 -0.1902 | 0.001 | 0.002 | 0.019 | -0.005 | -0.005 | 0.001 | 0.007 |
| 284.4 | A | 0.3480 0.0110 -0.0478 | 0.062 | 0.000 | 0.001 | 0.000 | -0.009 | 0.002 | 0.021 |
| 286.3 | A | 0.0889 0.0562 0.0621 | 0.004 | 0.002 | 0.002 | 0.002 | 0.003 | 0.003 | 0.003 |
| 292.8 | A | 0.0027 0.1149 0.0697 | 0.000 | 0.006 | 0.002 | 0.004 | 0.000 | 0.000 | 0.003 |
| 296.8 | A | 0.0650 0.0059 0.1401 | 0.002 | 0.000 | 0.009 | 0.000 | 0.004 | 0.000 | 0.004 |
| 301.8 | A | 0.2454 0.0225 0.0105 | 0.028 | 0.000 | 0.000 | 0.000 | 0.001 | 0.003 | 0.009 |
| 308.5 | A | -0.0036 0.1499 -0.0232 | 0.000 | 0.010 | 0.000 | -0.002 | 0.000 | 0.000 | 0.003 |
| 318.4 | A | 0.0371 0.2806 -0.1370 | 0.001 | 0.032 | 0.008 | -0.016 | -0.002 | 0.004 | 0.014 |
| 321.2 | A | -0.0049 -0.0708 -0.1760 | 0.000 | 0.002 | 0.013 | 0.005 | 0.000 | 0.000 | 0.005 |
| 328.6 | A | 0.1370 0.0701 -0.3257 | 0.007 | 0.002 | 0.041 | -0.009 | -0.017 | 0.004 | 0.017 |

With ε∞, the static permittivity is:

```
 6.803  -5.867  -0.134
-5.867  20.825  -0.119
-0.134  -0.119  10.775
```

Its principal values are 4.67, 10.78 and 22.96, with a mean of 12.80, of which the lattice gives 71%. It is the value at fixed cell shape, harmonic and at 0 K.

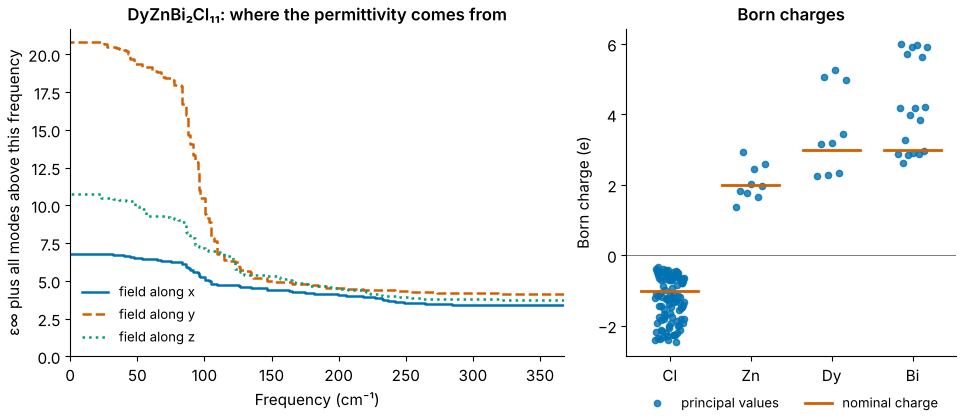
Left: the diagonal entries of the permittivity of ordering F3-18 (P1), as ε∞ plus what each real polar mode adds, summed from the highest mode down, so that they reach the static values at zero frequency. Right: the three principal values of the Born charge of each site, by element.

#### Longitudinal modes

A long longitudinal wave of polarisation carries its own field, which stiffens it. For a wave along the unit vector q, the dynamical matrix gains 4π(e²/4πε₀) (q·p)(q·p)′/(V q·ε∞·q) between any two polar modes. The table has the polar modes' frequencies in cm⁻¹, in order, without that field and for waves along each axis. A row needn't be one mode throughout, since the field mixes them.

| No field | q along x | q along y | q along z |
| --- | --- | --- | --- |
| 23.2 | 23.2 | 23.2 | 23.5 |
| 25.4 | 25.4 | 25.5 | 25.4 |
| 27.2 | 27.2 | 27.3 | 27.2 |
| 31.6 | 31.6 | 31.6 | 31.6 |
| 33.8 | 33.9 | 33.8 | 33.8 |
| 34.2 | 34.2 | 34.2 | 34.2 |
| 36.2 | 36.3 | 36.3 | 36.3 |
| 37.7 | 37.7 | 37.7 | 37.8 |
| 40.1 | 40.1 | 40.1 | 40.1 |
| 41.7 | 41.7 | 41.7 | 41.7 |
| 43.5 | 43.5 | 43.6 | 43.5 |
| 44.3 | 44.5 | 44.6 | 44.3 |
| 47.8 | 48.0 | 48.0 | 47.9 |
| 48.3 | 48.4 | 48.5 | 48.8 |
| 50.9 | 51.0 | 51.0 | 51.4 |
| 53.8 | 53.9 | 54.0 | 53.8 |
| 55.6 | 55.6 | 55.6 | 55.9 |
| 56.5 | 56.6 | 56.6 | 57.4 |
| 61.3 | 61.4 | 61.5 | 61.3 |
| 63.0 | 63.0 | 63.0 | 63.0 |
| 64.5 | 64.6 | 64.6 | 64.5 |
| 67.6 | 67.9 | 68.0 | 67.6 |
| 70.6 | 70.6 | 70.7 | 70.8 |
| 71.0 | 71.1 | 71.0 | 71.0 |
| 74.5 | 74.5 | 74.5 | 74.5 |
| 75.2 | 75.3 | 75.3 | 75.2 |
| 77.5 | 77.6 | 77.8 | 77.7 |
| 80.1 | 80.1 | 80.1 | 80.1 |
| 82.8 | 82.9 | 82.9 | 82.9 |
| 83.5 | 83.9 | 84.2 | 83.7 |
| 86.1 | 86.5 | 86.4 | 86.7 |
| 86.8 | 86.9 | 86.9 | 87.3 |
| 87.6 | 88.0 | 88.4 | 88.1 |
| 89.0 | 89.6 | 89.9 | 90.2 |
| 91.7 | 92.3 | 92.4 | 91.7 |
| 93.3 | 93.6 | 93.8 | 94.9 |
| 95.3 | 95.3 | 95.5 | 95.5 |
| 95.8 | 96.2 | 96.2 | 96.2 |
| 96.4 | 97.9 | 98.5 | 98.0 |
| 99.4 | 99.4 | 99.4 | 99.4 |
| 100.2 | 100.9 | 100.9 | 100.6 |
| 101.1 | 101.9 | 102.4 | 102.0 |
| 102.4 | 102.6 | 102.7 | 102.7 |
| 103.6 | 103.8 | 103.9 | 103.8 |
| 104.8 | 106.9 | 106.8 | 104.8 |
| 107.1 | 108.0 | 108.2 | 107.1 |
| 109.4 | 111.0 | 111.3 | 109.8 |
| 111.3 | 111.8 | 114.0 | 111.7 |
| 114.4 | 114.4 | 114.7 | 114.9 |
| 115.0 | 115.5 | 117.7 | 115.4 |
| 117.8 | 117.8 | 121.1 | 117.8 |
| 121.4 | 121.6 | 122.2 | 121.7 |
| 122.5 | 122.6 | 123.8 | 124.9 |
| 125.5 | 125.7 | 125.5 | 125.7 |
| 125.8 | 126.2 | 126.5 | 126.3 |
| 126.9 | 127.6 | 129.1 | 128.3 |
| 129.2 | 129.3 | 129.5 | 129.7 |
| 129.7 | 130.3 | 132.8 | 133.8 |
| 134.0 | 134.1 | 134.1 | 134.5 |
| 134.8 | 135.2 | 136.3 | 136.5 |
| 136.5 | 136.8 | 138.2 | 137.8 |
| 138.3 | 138.3 | 139.0 | 138.5 |
| 139.0 | 139.2 | 140.1 | 139.4 |
| 140.1 | 140.2 | 142.1 | 140.5 |
| 142.1 | 142.1 | 144.8 | 142.3 |
| 146.6 | 148.5 | 151.4 | 146.7 |
| 151.7 | 151.8 | 153.1 | 152.0 |
| 153.1 | 153.1 | 154.6 | 153.2 |
| 154.7 | 154.7 | 156.1 | 155.1 |
| 156.2 | 156.4 | 161.3 | 158.4 |
| 161.3 | 161.4 | 162.2 | 162.0 |
| 163.1 | 163.3 | 163.3 | 163.6 |
| 165.1 | 166.1 | 166.5 | 165.3 |
| 166.9 | 167.0 | 167.5 | 167.1 |
| 167.6 | 168.8 | 174.7 | 170.8 |
| 174.7 | 175.0 | 176.5 | 175.4 |
| 176.9 | 178.0 | 178.7 | 178.9 |
| 179.2 | 179.4 | 179.7 | 180.9 |
| 181.3 | 181.7 | 181.8 | 182.3 |
| 184.2 | 184.2 | 184.2 | 184.3 |
| 184.5 | 184.5 | 187.3 | 184.6 |
| 190.1 | 190.4 | 190.1 | 190.1 |
| 190.5 | 190.8 | 191.4 | 190.6 |
| 191.7 | 191.7 | 194.4 | 192.1 |
| 194.4 | 194.4 | 196.4 | 194.7 |
| 196.8 | 197.2 | 199.4 | 198.1 |
| 199.5 | 199.8 | 199.9 | 199.5 |
| 199.9 | 201.1 | 203.2 | 201.2 |
| 204.2 | 204.3 | 204.4 | 204.3 |
| 205.4 | 206.2 | 205.6 | 205.5 |
| 207.3 | 207.5 | 207.6 | 207.6 |
| 207.6 | 207.7 | 212.0 | 208.9 |
| 212.5 | 212.9 | 214.1 | 212.7 |
| 214.2 | 214.2 | 216.1 | 214.3 |
| 217.3 | 217.3 | 217.5 | 217.8 |
| 218.0 | 218.3 | 219.9 | 218.7 |
| 220.3 | 220.6 | 221.3 | 220.9 |
| 221.9 | 222.0 | 222.5 | 223.0 |
| 223.4 | 223.4 | 223.4 | 226.1 |
| 226.8 | 227.3 | 227.2 | 226.8 |
| 228.7 | 229.4 | 228.9 | 228.7 |
| 230.4 | 230.7 | 230.9 | 231.0 |
| 232.3 | 232.4 | 232.3 | 233.1 |
| 233.1 | 233.8 | 233.4 | 234.1 |
| 234.1 | 235.1 | 234.3 | 236.9 |
| 236.9 | 238.7 | 237.4 | 237.7 |
| 240.1 | 240.2 | 240.2 | 240.8 |
| 240.8 | 240.8 | 240.8 | 241.1 |
| 242.0 | 243.9 | 243.0 | 242.1 |
| 244.0 | 244.9 | 245.4 | 245.4 |
| 245.6 | 246.3 | 246.3 | 245.8 |
| 246.4 | 247.0 | 248.6 | 247.8 |
| 248.6 | 251.7 | 249.3 | 248.8 |
| 252.0 | 252.2 | 253.3 | 253.3 |
| 254.5 | 254.8 | 254.6 | 256.6 |
| 258.2 | 260.6 | 258.5 | 259.0 |
| 261.1 | 261.2 | 262.0 | 262.6 |
| 262.9 | 263.2 | 263.1 | 264.1 |
| 264.2 | 265.4 | 266.8 | 268.2 |
| 269.1 | 269.1 | 269.1 | 269.1 |
| 273.1 | 273.9 | 274.3 | 273.2 |
| 274.7 | 275.2 | 277.3 | 275.2 |
| 279.0 | 279.1 | 279.5 | 281.3 |
| 284.4 | 286.1 | 284.4 | 284.6 |
| 286.3 | 289.4 | 286.5 | 286.5 |
| 292.8 | 292.8 | 293.4 | 293.0 |
| 296.8 | 296.9 | 296.8 | 297.6 |
| 301.8 | 304.5 | 301.8 | 301.8 |
| 308.5 | 308.5 | 309.2 | 308.5 |
| 318.4 | 318.4 | 320.5 | 318.7 |
| 321.2 | 321.2 | 321.9 | 322.0 |
| 328.6 | 329.2 | 328.8 | 332.1 |

The Lyddane–Sachs–Teller relation checks the bookkeeping: the product of the squared frequencies with the field, over that without it, has to equal ε(0)/ε∞ along q. Along x the product is 2.016, and 6.803/3.375 = 2.016. Along y the product is 5.003, and 20.825/4.162 = 5.003. Along z the product is 2.898, and 10.775/3.718 = 2.898.

Over all directions the highest polar vibration reaches 333 cm⁻¹, against 329 without the field.

#### Error bars

The mean of ε∞ is 3.75 ± 0.03. Worked out again, it changes by 0.021 with ε∞ raised by the program's estimate of its error.

The mean static permittivity is 12.80 ± 0.33. Worked out again, it changes by 0.015 with every frequency raised by 0.05%, as the tests moved the first frozen mode, with its noise added in quadrature; by 0.321 with the Born charges raised by the program's estimate of their error; by 0.021 with ε∞ raised by the program's estimate of its error. In quadrature those give 0.322.

The error bars are numerical, and rounded up. They leave out the functional's own error, which is usually the larger, and all effects of temperature.

### Ordering F3-1 (P1)

#### The electrons' response

A steady field polarises the electrons while the nuclei stay where they are. Density-functional perturbation theory gives that response, local fields included, here in r²SCAN in our DFT code, starting from a mesh of 3×2×1 k-points. The cell is the one that was relaxed for the vibrations, in r²SCAN+rVV10, and the axes are its Cartesian ones. The gap in this run is 3.80 eV.

It printed the following, with the sites numbered from 0 in the order Cl1, Cl2, Cl3, Cl4, Cl5, Cl6, Cl7, Cl8, Cl9, Cl10, Cl11, Cl12, Cl13, Cl14, Cl15, Cl16, Cl17, Cl18, Cl19, Cl20, Cl21, Cl22, Cl23, Cl24, Cl25, Cl26, Cl27, Cl28, Cl29, Cl30, Cl31, Cl32, Cl33, Zn1, Zn2, Zn3, Dy1, Dy2, Dy3, Bi1, Bi2, Bi3, Bi4, Bi5, Bi6.

```
  ε∞ (high-frequency dielectric tensor):
        3.372831    -0.305383    -0.019521
       -0.305383     4.148596    -0.022253
       -0.019521    -0.022253     3.725505
  Born effective charges Z* (e; rows j = field, columns β = displacement):
    site 0:
        -1.28083    0.28495   -0.22013
         0.25492   -2.35942    0.52753
        -0.21098    0.50854   -0.53420
    site 1:
        -1.09297   -0.08144   -0.06993
         0.01333   -2.10195    0.28084
        -0.06015    0.32715   -0.47344
    site 2:
        -0.57284   -0.03169    0.48009
        -0.03457   -0.50631    0.17515
         0.57457    0.16702   -1.65464
    site 3:
        -1.18196    0.12350    0.01269
         0.19494   -2.23030    0.10061
        -0.00482    0.18975   -0.61358
    site 4:
        -0.73111    0.29379   -0.19486
         0.19432   -1.53838    0.08358
        -0.19636    0.17764   -1.61695
    site 5:
        -0.84846    0.39624    0.20519
         0.39017   -1.00280   -0.53822
         0.03513   -0.40946   -2.06315
    site 6:
        -0.82907    0.26871   -0.20562
         0.25506   -1.48916   -0.08479
        -0.14708   -0.02762   -1.40226
    site 7:
        -1.03474    0.68895    0.35279
         0.54169   -1.75706    0.10616
         0.32523   -0.01815   -0.98211
    site 8:
        -0.46309    0.06224   -0.32348
         0.07576   -1.00911    0.44819
        -0.40991    0.34780   -1.94205
    site 9:
        -0.85124    0.16224   -0.48410
         0.10385   -2.36491   -0.00528
        -0.47811    0.11612   -1.11049
    site 10:
        -0.92287    0.47622    0.04816
         0.32783   -1.32062   -0.09195
         0.03578   -0.10019   -1.80115
    site 11:
        -1.32276    0.15671    0.38184
         0.11346   -0.53515    0.13855
         0.43978    0.21791   -1.24117
    site 12:
        -1.40461    0.49371   -0.13387
         0.30676   -1.99371   -0.03234
        -0.21288    0.09813   -0.59156
    site 13:
        -1.63402    0.37888    0.15913
         0.49048   -2.00677   -0.50650
         0.19530   -0.47662   -0.55045
    site 14:
        -1.38465    0.51204    0.14361
         0.48849   -1.82114   -0.09797
         0.19055   -0.24071   -0.57207
    site 15:
        -0.76938    0.16538   -0.17437
         0.31585   -2.03234   -0.14453
        -0.12811   -0.14590   -1.36689
    site 16:
        -0.50635   -0.12359    0.02572
        -0.15974   -1.53507    0.71616
         0.01029    0.44555   -1.46035
    site 17:
        -0.75383    0.20251   -0.06780
         0.11123   -1.30553   -0.10241
         0.04194   -0.00090   -1.73909
    site 18:
        -0.74496    0.18216    0.06774
         0.14137   -1.27055   -0.21161
        -0.04328   -0.11925   -1.88947
    site 19:
        -1.38783   -0.01888   -0.40648
         0.03381   -0.63405   -0.22531
        -0.46781   -0.30141   -1.14459
    site 20:
        -1.13795    0.68611   -0.23882
         0.70483   -2.11548   -0.48508
        -0.16116   -0.56242   -1.07589
    site 21:
        -0.76357    0.06460    0.34914
         0.22595   -2.07700    0.15703
         0.15725    0.13556   -1.00631
    site 22:
        -1.57501    0.47742    0.15607
         0.50556   -2.13689   -0.00229
         0.22061   -0.00366   -0.54438
    site 23:
        -1.41316    0.31415    0.04761
         0.34274   -2.26524   -0.36312
         0.07210   -0.50391   -0.55488
    site 24:
        -0.71056   -0.31751    0.34490
        -0.27478   -1.08489    0.21471
         0.51631    0.55324   -1.34369
    site 25:
        -1.24277    0.21188   -0.03049
         0.18515   -1.81409    0.12198
         0.00934    0.09712   -0.59380
    site 26:
        -1.02722    0.54577   -0.30577
         0.55183   -1.31623    0.16891
        -0.12793    0.07025   -1.53063
    site 27:
        -0.81972    0.35875    0.26999
         0.31124   -2.02984    0.20726
         0.11442    0.10920   -1.44432
    site 28:
        -0.71671    0.08498    0.18704
         0.20390   -0.99425   -0.02620
         0.10513    0.04867   -1.89399
    site 29:
        -0.85962    0.09368    0.23468
         0.15409   -1.57740    0.17925
         0.13680    0.00478   -1.69608
    site 30:
        -0.93211    0.39364   -0.00676
         0.26169   -1.25892    0.02801
        -0.07898    0.13348   -0.83632
    site 31:
        -0.76934    0.18939   -0.08836
         0.21413   -1.46925   -0.10199
         0.09176   -0.18891   -2.04561
    site 32:
        -0.69363    0.16263   -0.02950
         0.15321   -1.28588   -0.20523
        -0.00600   -0.02386   -1.72472
    site 33:
         1.66795   -0.20111   -0.19594
        -0.14446    1.80103   -0.41718
        -0.06647   -0.59472    2.67545
    site 34:
         1.96613    0.12395    0.27611
         0.01651    1.76130    0.13282
        -0.34212    0.01035    2.45362
    site 35:
         1.96691   -0.14709   -0.21665
         0.15429    1.65352    0.03036
         0.25512   -0.21483    2.58372
    site 36:
         2.59487   -0.71418    0.12735
        -0.75607    4.41529   -0.11995
        -0.03876   -0.06496    3.51418
    site 37:
         2.48210   -0.76908    0.03768
        -0.67378    4.99232   -0.27730
        -0.24813   -0.01556    3.25946
    site 38:
         2.54153   -0.73384    0.06882
        -0.76712    4.29839   -0.05634
         0.20059   -0.19720    3.47441
    site 39:
         3.39925   -0.99219   -0.01077
        -1.31169    5.48387   -0.37009
         0.14859   -0.23242    4.18234
    site 40:
         2.95041   -0.96499    0.01393
        -1.05265    5.63027   -0.02690
        -0.15136   -0.00631    3.02032
    site 41:
         3.03539   -0.70664   -0.25761
        -0.64128    5.44353    0.16342
        -0.08479    0.34617    4.03365
    site 42:
         3.17066   -0.79117   -0.23591
        -0.77717    5.71827    0.46535
        -0.01677    0.05961    3.87131
    site 43:
         3.30915   -0.96955   -0.07488
        -0.87901    5.32616    0.30467
        -0.13045    0.05908    3.89850
    site 44:
         3.29457   -0.99224   -0.01819
        -0.86613    5.71575   -0.25793
        -0.06417    0.22584    4.07330
  Z* charge neutrality: 1.805e-1 e pre-enforcement
  solved inside a basis spanned on kpoints, on 6×4×2 k-points, taken by the longest dipole's decay: ε∞ is read to err by 2.2e-2, Z* by 1.0e-1 e
```

From the change between its meshes, our DFT code puts the error of ε∞ at 0.022 and that of the charges at 0.1 e.

The principal values of the electronic permittivity ε∞ are 3.266, 3.727 and 4.255, with a mean of 3.749. Their square roots, 1.807, 1.930 and 2.063, are the refractive indices well below the gap and above the vibrations.

The log of the vibrations tells of the 4f electrons.

#### Born charges

A Born charge Z*(αβ) is the dipole along α that appears for each Å that the atom moves along β, which is also the force along β in a field along α. The charges have to sum to zero over the cell. Our DFT code's raw ones missed that by 0.18 e, which it took off itself. The printed tensors come to the following in e, for one atom of each site:

| Site | Atoms | Mean | Principal values of the symmetric part |
| --- | --- | --- | --- |
| Cl1 | 1 | -1.391 | -2.57 -1.23 -0.37 |
| Cl2 | 1 | -1.223 | -2.16 -1.10 -0.41 |
| Cl3 | 1 | -0.911 | -1.89 -0.49 -0.35 |
| Cl4 | 1 | -1.342 | -2.27 -1.16 -0.60 |
| Cl5 | 1 | -1.295 | -1.80 -1.45 -0.64 |
| Cl6 | 1 | -1.305 | -2.29 -1.13 -0.49 |
| Cl7 | 1 | -1.240 | -1.58 -1.45 -0.69 |
| Cl8 | 1 | -1.258 | -2.13 -1.17 -0.48 |
| Cl9 | 1 | -1.138 | -2.17 -0.87 -0.38 |
| Cl10 | 1 | -1.442 | -2.38 -1.46 -0.48 |
| Cl11 | 1 | -1.348 | -1.84 -1.53 -0.67 |
| Cl12 | 1 | -1.033 | -1.70 -0.98 -0.42 |
| Cl13 | 1 | -1.330 | -2.20 -1.23 -0.55 |
| Cl14 | 1 | -1.397 | -2.43 -1.36 -0.40 |
| Cl15 | 1 | -1.259 | -2.18 -1.06 -0.53 |
| Cl16 | 1 | -1.390 | -2.10 -1.39 -0.68 |
| Cl17 | 1 | -1.167 | -2.09 -0.93 -0.48 |
| Cl18 | 1 | -1.266 | -1.75 -1.34 -0.71 |
| Cl19 | 1 | -1.302 | -1.93 -1.27 -0.70 |
| Cl20 | 1 | -1.055 | -1.74 -0.95 -0.48 |
| Cl21 | 1 | -1.443 | -2.58 -1.30 -0.46 |
| Cl22 | 1 | -1.282 | -2.11 -1.16 -0.58 |
| Cl23 | 1 | -1.419 | -2.43 -1.32 -0.51 |
| Cl24 | 1 | -1.411 | -2.47 -1.31 -0.45 |
| Cl25 | 1 | -1.046 | -1.86 -0.81 -0.47 |
| Cl26 | 1 | -1.217 | -1.89 -1.18 -0.58 |
| Cl27 | 1 | -1.291 | -1.89 -1.39 -0.59 |
| Cl28 | 1 | -1.431 | -2.13 -1.49 -0.67 |
| Cl29 | 1 | -1.202 | -1.91 -1.05 -0.64 |
| Cl30 | 1 | -1.378 | -1.76 -1.58 -0.79 |
| Cl31 | 1 | -1.009 | -1.47 -0.82 -0.73 |
| Cl32 | 1 | -1.428 | -2.08 -1.49 -0.71 |
| Cl33 | 1 | -1.235 | -1.75 -1.30 -0.65 |
| Zn1 | 1 | 2.048 | 1.40 1.83 2.91 |
| Zn2 | 1 | 2.060 | 1.73 1.99 2.46 |
| Zn3 | 1 | 2.068 | 1.64 1.97 2.59 |
| Dy1 | 1 | 3.508 | 2.33 3.51 4.68 |
| Dy2 | 1 | 3.578 | 2.27 3.27 5.19 |
| Dy3 | 1 | 3.438 | 2.26 3.46 4.60 |
| Bi1 | 1 | 4.355 | 2.89 4.14 6.04 |
| Bi2 | 1 | 3.867 | 2.60 3.03 5.97 |
| Bi3 | 1 | 4.171 | 2.85 3.99 5.67 |
| Bi4 | 1 | 4.253 | 2.95 3.84 5.98 |
| Bi5 | 1 | 4.178 | 2.95 3.88 5.71 |
| Bi6 | 1 | 4.361 | 2.98 4.08 6.03 |

The mean Born charges are -1.27 on Cl (nominally -1), +2.06 on Zn (nominally +2), +3.51 on Dy (nominally +3) and +4.20 on Bi (nominally +3). A Born charge differs from the ion's own charge because electrons shift along the bonds as their lengths change. The nominal charges are only those assumed for the formula, and needn't be the ions' own.

#### The lattice's part

In a slow field the ions move too, along the modes that were calculated for the vibrations at Γ. A mode with the mass-weighted eigenvector e has the dipole p(α) = Σ Z*(αβ) e(β)/√m, summed over the atoms, and adds 4π(e²/4πε₀) p(α) p(β)/(V ω²) to the permittivity, where e²/4πε₀ = 14.400 eV Å.

For the mode that adds most, at 33 cm⁻¹ (A), |p|² is 0.06251 e²/amu, ω² is 0.00401 eV/Å²/amu and V is 1178.69 Å³. So it adds 4π × 14.400 × 0.06251/(1178.69 × 0.00401) = 2.396 to the trace, or 0.799 to the mean. All the real modes that carry a dipole follow.

| cm⁻¹ | Symmetry | Dipole p (e/√amu) | Δε xx | yy | zz | yz | xz | xy | Mean |
| --- | --- | --- | --- | --- | --- | --- | --- | --- | --- |
| 23.4 | A | 0.0288 -0.0727 0.0469 | 0.063 | 0.402 | 0.168 | -0.260 | 0.103 | -0.160 | 0.211 |
| 24.7 | A | 0.0465 -0.1460 -0.0191 | 0.147 | 1.455 | 0.025 | 0.191 | -0.061 | -0.463 | 0.542 |
| 27.9 | A | 0.0428 -0.1021 -0.0027 | 0.098 | 0.560 | 0.000 | 0.015 | -0.006 | -0.235 | 0.220 |
| 33.0 | A | 0.0988 -0.2288 -0.0197 | 0.375 | 2.006 | 0.015 | 0.173 | -0.075 | -0.867 | 0.799 |
| 33.3 | A | -0.0276 0.0500 -0.0036 | 0.029 | 0.094 | 0.000 | -0.007 | 0.004 | -0.052 | 0.041 |
| 34.7 | A | 0.0401 -0.1305 -0.0027 | 0.056 | 0.591 | 0.000 | 0.012 | -0.004 | -0.181 | 0.216 |
| 37.6 | A | 0.0227 -0.0399 -0.0021 | 0.015 | 0.047 | 0.000 | 0.002 | -0.001 | -0.027 | 0.021 |
| 38.0 | A | -0.0197 0.0697 -0.0263 | 0.011 | 0.141 | 0.020 | -0.053 | 0.015 | -0.040 | 0.057 |
| 40.5 | A | 0.0008 -0.0050 0.0013 | 0.000 | 0.001 | 0.000 | 0.000 | 0.000 | 0.000 | 0.000 |
| 42.7 | A | 0.0664 -0.2501 0.0099 | 0.101 | 1.434 | 0.002 | -0.057 | 0.015 | -0.381 | 0.513 |
| 43.0 | A | 0.0427 -0.1298 -0.0091 | 0.041 | 0.381 | 0.002 | 0.027 | -0.009 | -0.125 | 0.141 |
| 46.4 | A | -0.0956 0.2400 0.0514 | 0.177 | 1.117 | 0.051 | 0.239 | -0.095 | -0.445 | 0.448 |
| 47.2 | A | -0.0538 0.1557 0.0199 | 0.054 | 0.454 | 0.007 | 0.058 | -0.020 | -0.157 | 0.172 |
| 49.3 | A | 0.0289 -0.0321 0.0417 | 0.014 | 0.018 | 0.030 | -0.023 | 0.021 | -0.016 | 0.021 |
| 51.9 | A | -0.0188 0.0504 0.1480 | 0.006 | 0.039 | 0.339 | 0.115 | -0.043 | -0.015 | 0.128 |
| 54.5 | A | -0.0096 0.0116 -0.0234 | 0.001 | 0.002 | 0.008 | -0.004 | 0.003 | -0.002 | 0.004 |
| 56.7 | A | -0.0049 -0.0403 -0.0264 | 0.000 | 0.021 | 0.009 | 0.014 | 0.002 | 0.003 | 0.010 |
| 57.8 | A | 0.0051 -0.0779 0.1251 | 0.000 | 0.076 | 0.196 | -0.122 | 0.008 | -0.005 | 0.091 |
| 61.9 | A | -0.0497 0.1600 0.0342 | 0.027 | 0.279 | 0.013 | 0.060 | -0.019 | -0.087 | 0.106 |
| 62.8 | A | -0.0092 0.0805 -0.0327 | 0.001 | 0.069 | 0.011 | -0.028 | 0.003 | -0.008 | 0.027 |
| 64.2 | A | -0.0205 0.0266 0.0015 | 0.004 | 0.007 | 0.000 | 0.000 | 0.000 | -0.006 | 0.004 |
| 69.3 | A | -0.0875 0.0294 0.0783 | 0.067 | 0.008 | 0.053 | 0.020 | -0.060 | -0.022 | 0.042 |
| 69.7 | A | 0.0750 -0.1825 -0.0596 | 0.048 | 0.286 | 0.031 | 0.093 | -0.038 | -0.118 | 0.122 |
| 71.4 | A | -0.0807 0.2612 0.0279 | 0.053 | 0.558 | 0.006 | 0.060 | -0.018 | -0.172 | 0.206 |
| 72.8 | A | 0.1563 -0.4665 0.0568 | 0.192 | 1.713 | 0.025 | -0.208 | 0.070 | -0.574 | 0.644 |
| 74.3 | A | -0.0636 0.2209 -0.1470 | 0.031 | 0.369 | 0.163 | -0.245 | 0.071 | -0.106 | 0.187 |
| 77.4 | A | -0.0501 0.0936 -0.0646 | 0.017 | 0.061 | 0.029 | -0.042 | 0.023 | -0.033 | 0.036 |
| 78.7 | A | -0.0284 0.1035 0.0644 | 0.005 | 0.072 | 0.028 | 0.045 | -0.012 | -0.020 | 0.035 |
| 80.0 | A | -0.1427 0.3753 0.0788 | 0.133 | 0.919 | 0.040 | 0.193 | -0.073 | -0.350 | 0.364 |
| 82.8 | A | 0.0947 -0.2610 -0.0290 | 0.055 | 0.414 | 0.005 | 0.046 | -0.017 | -0.150 | 0.158 |
| 85.2 | A | -0.0450 0.1282 -0.2660 | 0.012 | 0.094 | 0.407 | -0.196 | 0.069 | -0.033 | 0.171 |
| 86.7 | A | -0.0049 -0.1029 0.2651 | 0.000 | 0.059 | 0.390 | -0.152 | -0.007 | 0.003 | 0.150 |
| 87.2 | A | -0.1269 0.3738 0.1849 | 0.088 | 0.767 | 0.188 | 0.380 | -0.129 | -0.261 | 0.348 |
| 88.6 | A | -0.0966 0.3779 0.0461 | 0.050 | 0.759 | 0.011 | 0.093 | -0.024 | -0.194 | 0.273 |
| 89.3 | A | -0.2695 0.5882 -0.1550 | 0.380 | 1.812 | 0.126 | -0.477 | 0.219 | -0.830 | 0.773 |
| 90.5 | A | -0.0086 0.1273 0.3519 | 0.000 | 0.083 | 0.630 | 0.228 | -0.015 | -0.006 | 0.238 |
| 93.0 | A | 0.0765 -0.1524 0.1254 | 0.028 | 0.112 | 0.076 | -0.092 | 0.046 | -0.056 | 0.072 |
| 94.0 | A | -0.0495 0.1686 0.0001 | 0.012 | 0.134 | 0.000 | 0.000 | 0.000 | -0.039 | 0.049 |
| 95.0 | A | 0.0648 -0.0589 0.0217 | 0.019 | 0.016 | 0.002 | -0.006 | 0.007 | -0.018 | 0.013 |
| 96.7 | A | 0.0111 -0.0137 -0.0418 | 0.001 | 0.001 | 0.008 | 0.003 | -0.002 | -0.001 | 0.003 |
| 99.3 | A | -0.0757 0.1799 -0.1295 | 0.024 | 0.137 | 0.071 | -0.099 | 0.042 | -0.058 | 0.078 |
| 101.6 | A | -0.0621 0.1543 -0.0868 | 0.016 | 0.096 | 0.030 | -0.054 | 0.022 | -0.039 | 0.047 |
| 102.1 | A | -0.0614 0.0857 -0.0051 | 0.015 | 0.029 | 0.000 | -0.002 | 0.001 | -0.021 | 0.015 |
| 104.4 | A | 0.1466 -0.5075 0.1933 | 0.082 | 0.987 | 0.143 | -0.376 | 0.109 | -0.285 | 0.404 |
| 105.7 | A | 0.0504 -0.0999 -0.0109 | 0.009 | 0.037 | 0.000 | 0.004 | -0.002 | -0.019 | 0.016 |
| 106.0 | A | -0.1027 0.0300 -0.0024 | 0.039 | 0.003 | 0.000 | 0.000 | 0.001 | -0.011 | 0.014 |
| 109.3 | A | -0.1884 0.6346 0.1306 | 0.124 | 1.408 | 0.060 | 0.290 | -0.086 | -0.418 | 0.530 |
| 112.2 | A | 0.1060 -0.4130 -0.1502 | 0.037 | 0.565 | 0.075 | 0.206 | -0.053 | -0.145 | 0.226 |
| 114.8 | A | 0.0175 -0.1832 0.0069 | 0.001 | 0.106 | 0.000 | -0.004 | 0.000 | -0.010 | 0.036 |
| 117.6 | A | -0.0101 -0.0410 0.1229 | 0.000 | 0.005 | 0.046 | -0.015 | -0.004 | 0.001 | 0.017 |
| 120.2 | A | 0.0189 -0.0551 -0.4371 | 0.001 | 0.009 | 0.552 | 0.070 | -0.024 | -0.003 | 0.187 |
| 121.7 | A | -0.1923 0.1298 0.1457 | 0.104 | 0.047 | 0.060 | 0.053 | -0.079 | -0.070 | 0.070 |
| 122.9 | A | -0.0114 -0.0695 0.0553 | 0.000 | 0.013 | 0.008 | -0.011 | -0.002 | 0.002 | 0.007 |
| 124.2 | A | -0.0881 0.1935 0.2049 | 0.021 | 0.101 | 0.114 | 0.107 | -0.049 | -0.046 | 0.079 |
| 126.1 | A | 0.0513 -0.1947 -0.1947 | 0.007 | 0.100 | 0.099 | 0.100 | -0.026 | -0.026 | 0.069 |
| 126.3 | A | 0.0071 -0.0689 -0.0027 | 0.000 | 0.012 | 0.000 | 0.000 | 0.000 | -0.001 | 0.004 |
| 127.6 | A | 0.0237 -0.1912 -0.1124 | 0.001 | 0.094 | 0.032 | 0.055 | -0.007 | -0.012 | 0.043 |
| 129.6 | A | 0.0152 -0.1363 -0.2095 | 0.001 | 0.046 | 0.109 | 0.071 | -0.008 | -0.005 | 0.052 |
| 131.4 | A | -0.1307 0.2111 -0.2754 | 0.041 | 0.108 | 0.183 | -0.141 | 0.087 | -0.067 | 0.111 |
| 133.3 | A | -0.0051 -0.0399 -0.0411 | 0.000 | 0.004 | 0.004 | 0.004 | 0.000 | 0.000 | 0.003 |
| 134.6 | A | 0.0955 -0.3454 0.1488 | 0.021 | 0.275 | 0.051 | -0.118 | 0.033 | -0.076 | 0.116 |
| 136.8 | A | -0.0265 0.1987 -0.1980 | 0.002 | 0.088 | 0.087 | -0.088 | 0.012 | -0.012 | 0.059 |
| 138.4 | A | 0.0530 -0.0182 -0.0667 | 0.006 | 0.001 | 0.010 | 0.003 | -0.008 | -0.002 | 0.006 |
| 140.0 | A | 0.0407 0.0228 -0.1027 | 0.004 | 0.001 | 0.022 | -0.005 | -0.009 | 0.002 | 0.009 |
| 145.3 | A | -0.0480 0.1347 -0.0463 | 0.005 | 0.036 | 0.004 | -0.012 | 0.004 | -0.013 | 0.015 |
| 146.0 | A | 0.0799 -0.1838 0.0950 | 0.013 | 0.066 | 0.018 | -0.034 | 0.015 | -0.029 | 0.032 |
| 148.8 | A | 0.1722 -0.3677 -0.0933 | 0.056 | 0.255 | 0.016 | 0.065 | -0.030 | -0.119 | 0.109 |
| 152.8 | A | -0.1010 0.1961 0.0860 | 0.018 | 0.069 | 0.013 | 0.030 | -0.016 | -0.035 | 0.033 |
| 153.4 | A | -0.1293 0.1245 0.1205 | 0.030 | 0.028 | 0.026 | 0.027 | -0.028 | -0.029 | 0.028 |
| 158.0 | A | -0.0639 0.0922 -0.1068 | 0.007 | 0.014 | 0.019 | -0.016 | 0.011 | -0.010 | 0.013 |
| 162.1 | A | 0.0256 -0.0698 0.2111 | 0.001 | 0.008 | 0.071 | -0.023 | 0.009 | -0.003 | 0.027 |
| 163.1 | A | -0.1152 0.0796 -0.3132 | 0.021 | 0.010 | 0.154 | -0.039 | 0.057 | -0.014 | 0.062 |
| 166.2 | A | 0.0191 -0.3167 0.0856 | 0.001 | 0.152 | 0.011 | -0.041 | 0.002 | -0.009 | 0.054 |
| 167.4 | A | 0.0854 -0.1400 0.0073 | 0.011 | 0.029 | 0.000 | -0.002 | 0.001 | -0.018 | 0.013 |
| 169.8 | A | -0.0889 0.0186 0.4296 | 0.011 | 0.001 | 0.267 | 0.012 | -0.055 | -0.002 | 0.093 |
| 171.2 | A | -0.1646 -0.1103 -0.0236 | 0.039 | 0.017 | 0.001 | 0.004 | 0.006 | 0.026 | 0.019 |
| 175.3 | A | 0.2892 0.0245 0.1734 | 0.114 | 0.001 | 0.041 | 0.006 | 0.068 | 0.010 | 0.052 |
| 179.4 | A | 0.0673 -0.0301 0.0478 | 0.006 | 0.001 | 0.003 | -0.002 | 0.004 | -0.003 | 0.003 |
| 180.4 | A | 0.0623 0.0118 0.1535 | 0.005 | 0.000 | 0.030 | 0.002 | 0.012 | 0.001 | 0.012 |
| 182.2 | A | 0.1739 -0.1423 -0.1924 | 0.038 | 0.025 | 0.047 | 0.034 | -0.042 | -0.031 | 0.037 |
| 185.1 | A | -0.1036 0.2167 0.0524 | 0.013 | 0.057 | 0.003 | 0.014 | -0.007 | -0.027 | 0.025 |
| 188.2 | A | -0.1143 0.0855 0.0505 | 0.015 | 0.009 | 0.003 | 0.005 | -0.007 | -0.012 | 0.009 |
| 191.4 | A | -0.1093 -0.2532 0.0502 | 0.014 | 0.073 | 0.003 | -0.014 | -0.006 | 0.032 | 0.030 |
| 192.1 | A | -0.0034 0.2397 0.0869 | 0.000 | 0.065 | 0.009 | 0.024 | 0.000 | -0.001 | 0.025 |
| 193.0 | A | -0.0235 -0.2492 0.3611 | 0.001 | 0.070 | 0.146 | -0.101 | -0.009 | 0.007 | 0.072 |
| 195.6 | A | -0.0024 0.0092 -0.1253 | 0.000 | 0.000 | 0.017 | -0.001 | 0.000 | 0.000 | 0.006 |
| 196.8 | A | -0.0300 -0.0419 0.1439 | 0.001 | 0.002 | 0.022 | -0.006 | -0.005 | 0.001 | 0.008 |
| 199.0 | A | -0.0365 0.0541 -0.0492 | 0.001 | 0.003 | 0.003 | -0.003 | 0.002 | -0.002 | 0.002 |
| 202.3 | A | 0.0384 -0.1882 -0.0260 | 0.002 | 0.036 | 0.001 | 0.005 | -0.001 | -0.007 | 0.013 |
| 203.2 | A | 0.0823 0.0725 0.1762 | 0.007 | 0.005 | 0.031 | 0.013 | 0.015 | 0.006 | 0.015 |
| 205.7 | A | -0.2179 -0.0179 -0.1760 | 0.047 | 0.000 | 0.031 | 0.003 | 0.038 | 0.004 | 0.026 |
| 206.0 | A | 0.0459 0.1509 0.0338 | 0.002 | 0.022 | 0.001 | 0.005 | 0.002 | 0.007 | 0.009 |
| 208.7 | A | -0.1054 -0.2627 0.0120 | 0.011 | 0.066 | 0.000 | -0.003 | -0.001 | 0.027 | 0.026 |
| 213.5 | A | 0.2483 0.0077 0.1405 | 0.056 | 0.000 | 0.018 | 0.001 | 0.032 | 0.002 | 0.025 |
| 215.4 | A | 0.0050 -0.0092 -0.2596 | 0.000 | 0.000 | 0.061 | 0.002 | -0.001 | 0.000 | 0.020 |
| 217.9 | A | -0.1808 -0.0269 -0.1595 | 0.029 | 0.001 | 0.022 | 0.004 | 0.025 | 0.004 | 0.017 |
| 218.8 | A | 0.1031 0.0627 0.0197 | 0.009 | 0.003 | 0.000 | 0.001 | 0.002 | 0.006 | 0.004 |
| 221.8 | A | 0.1929 -0.1411 -0.2615 | 0.032 | 0.017 | 0.058 | 0.031 | -0.043 | -0.023 | 0.035 |
| 224.4 | A | -0.0297 -0.0409 0.0508 | 0.001 | 0.001 | 0.002 | -0.002 | -0.001 | 0.001 | 0.001 |
| 226.2 | A | -0.0454 -0.0426 -0.1583 | 0.002 | 0.001 | 0.020 | 0.006 | 0.006 | 0.002 | 0.008 |
| 228.6 | A | 0.3994 0.0358 -0.2822 | 0.127 | 0.001 | 0.064 | -0.008 | -0.090 | 0.011 | 0.064 |
| 232.4 | A | -0.0560 0.0808 0.0993 | 0.002 | 0.005 | 0.008 | 0.006 | -0.004 | -0.003 | 0.005 |
| 233.0 | A | -0.0449 -0.1089 -0.3606 | 0.002 | 0.009 | 0.100 | 0.030 | 0.012 | 0.004 | 0.037 |
| 235.8 | A | 0.0938 0.0913 0.1167 | 0.007 | 0.006 | 0.010 | 0.008 | 0.008 | 0.006 | 0.008 |
| 236.1 | A | -0.1165 0.0892 -0.0439 | 0.010 | 0.006 | 0.001 | -0.003 | 0.004 | -0.008 | 0.006 |
| 238.8 | A | 0.3328 0.1148 -0.0644 | 0.081 | 0.010 | 0.003 | -0.005 | -0.016 | 0.028 | 0.031 |
| 240.5 | A | 0.0324 -0.0473 -0.0113 | 0.001 | 0.002 | 0.000 | 0.000 | 0.000 | -0.001 | 0.001 |
| 242.3 | A | -0.1069 -0.1491 -0.0158 | 0.008 | 0.016 | 0.000 | 0.002 | 0.001 | 0.011 | 0.008 |
| 243.3 | A | -0.1477 0.0249 0.0446 | 0.015 | 0.000 | 0.001 | 0.001 | -0.005 | -0.003 | 0.006 |
| 245.7 | A | 0.0102 0.1289 -0.0886 | 0.000 | 0.011 | 0.005 | -0.008 | -0.001 | 0.001 | 0.006 |
| 245.9 | A | 0.3741 0.2044 -0.0088 | 0.097 | 0.029 | 0.000 | -0.001 | -0.002 | 0.053 | 0.042 |
| 248.8 | A | 0.0060 -0.0302 -0.0467 | 0.000 | 0.001 | 0.001 | 0.001 | 0.000 | 0.000 | 0.001 |
| 250.0 | A | 0.0843 0.0292 -0.0752 | 0.005 | 0.001 | 0.004 | -0.001 | -0.004 | 0.002 | 0.003 |
| 254.4 | A | 0.0412 -0.1269 0.2620 | 0.001 | 0.010 | 0.044 | -0.021 | 0.007 | -0.003 | 0.019 |
| 255.8 | A | 0.2723 -0.0076 0.2123 | 0.047 | 0.000 | 0.029 | -0.001 | 0.037 | -0.001 | 0.025 |
| 261.5 | A | -0.0406 -0.1747 0.1118 | 0.001 | 0.019 | 0.008 | -0.012 | -0.003 | 0.004 | 0.009 |
| 263.0 | A | -0.0653 -0.1244 -0.3613 | 0.003 | 0.009 | 0.079 | 0.027 | 0.014 | 0.005 | 0.030 |
| 265.5 | A | -0.0217 0.0877 -0.1116 | 0.000 | 0.005 | 0.007 | -0.006 | 0.001 | -0.001 | 0.004 |
| 269.6 | A | -0.1677 0.1689 -0.0607 | 0.016 | 0.016 | 0.002 | -0.006 | 0.006 | -0.016 | 0.012 |
| 272.6 | A | -0.0307 -0.0987 -0.0813 | 0.001 | 0.005 | 0.004 | 0.005 | 0.001 | 0.002 | 0.003 |
| 274.0 | A | 0.0340 -0.1522 -0.0852 | 0.001 | 0.013 | 0.004 | 0.007 | -0.002 | -0.003 | 0.006 |
| 276.7 | A | 0.2457 0.1972 -0.1976 | 0.033 | 0.021 | 0.021 | -0.021 | -0.026 | 0.026 | 0.025 |
| 281.2 | A | 0.0799 0.0474 0.0070 | 0.003 | 0.001 | 0.000 | 0.000 | 0.000 | 0.002 | 0.002 |
| 285.5 | A | 0.0523 -0.0951 -0.0917 | 0.001 | 0.005 | 0.004 | 0.004 | -0.002 | -0.003 | 0.003 |
| 286.5 | A | 0.2623 -0.0620 0.0031 | 0.035 | 0.002 | 0.000 | 0.000 | 0.000 | -0.008 | 0.012 |
| 293.6 | A | 0.0958 0.1040 0.0566 | 0.004 | 0.005 | 0.002 | 0.003 | 0.003 | 0.005 | 0.004 |
| 298.9 | A | -0.1184 0.0448 -0.1307 | 0.007 | 0.001 | 0.008 | -0.003 | 0.007 | -0.002 | 0.005 |
| 302.2 | A | 0.2441 -0.0407 -0.0966 | 0.027 | 0.001 | 0.004 | 0.002 | -0.011 | -0.005 | 0.011 |
| 306.8 | A | -0.0032 0.0811 -0.0110 | 0.000 | 0.003 | 0.000 | 0.000 | 0.000 | 0.000 | 0.001 |
| 320.3 | A | -0.0027 -0.1379 -0.1150 | 0.000 | 0.008 | 0.005 | 0.006 | 0.000 | 0.000 | 0.004 |
| 322.7 | A | -0.0387 -0.2381 0.1112 | 0.001 | 0.023 | 0.005 | -0.011 | -0.002 | 0.004 | 0.009 |
| 328.0 | A | 0.1572 0.1183 -0.3430 | 0.010 | 0.005 | 0.046 | -0.016 | -0.021 | 0.007 | 0.020 |

With ε∞, the static permittivity is:

```
 7.505  -8.013  -0.149
-8.013  27.247   0.093
-0.149   0.093  10.244
```

Its principal values are 4.66, 10.25 and 30.09, with a mean of 15.00, of which the lattice gives 75%. It is the value at fixed cell shape, harmonic and at 0 K.

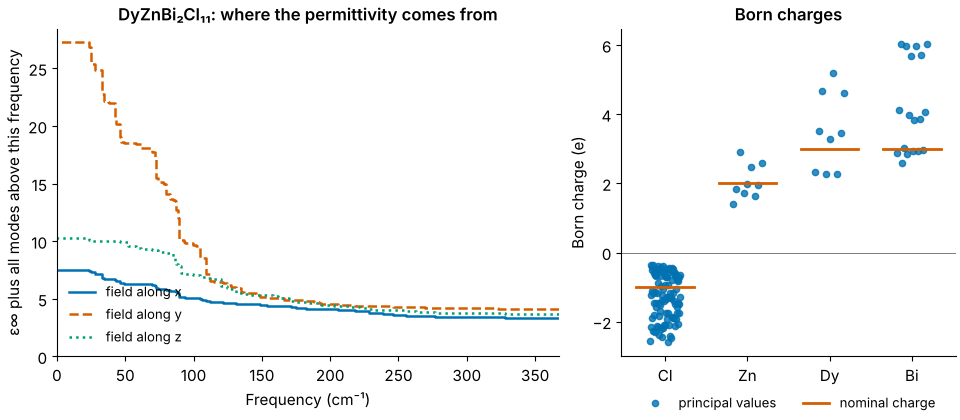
Left: the diagonal entries of the permittivity of ordering F3-1 (P1), as ε∞ plus what each real polar mode adds, summed from the highest mode down, so that they reach the static values at zero frequency. Right: the three principal values of the Born charge of each site, by element.

#### Longitudinal modes

A long longitudinal wave of polarisation carries its own field, which stiffens it. For a wave along the unit vector q, the dynamical matrix gains 4π(e²/4πε₀) (q·p)(q·p)′/(V q·ε∞·q) between any two polar modes. The table has the polar modes' frequencies in cm⁻¹, in order, without that field and for waves along each axis. A row needn't be one mode throughout, since the field mixes them.

| No field | q along x | q along y | q along z |
| --- | --- | --- | --- |
| 23.4 | 23.5 | 23.5 | 23.6 |
| 24.7 | 24.9 | 25.3 | 24.8 |
| 27.9 | 28.0 | 28.1 | 27.9 |
| 33.0 | 33.3 | 33.3 | 33.0 |
| 33.3 | 33.8 | 33.9 | 33.3 |
| 34.7 | 34.9 | 35.3 | 34.7 |
| 37.6 | 37.6 | 37.6 | 37.6 |
| 38.0 | 38.0 | 38.1 | 38.0 |
| 40.5 | 40.5 | 40.5 | 40.5 |
| 42.7 | 42.8 | 42.9 | 42.7 |
| 43.0 | 43.2 | 43.9 | 43.0 |
| 46.4 | 46.8 | 46.9 | 46.5 |
| 47.2 | 47.7 | 48.8 | 47.3 |
| 49.3 | 49.4 | 49.4 | 49.3 |
| 51.9 | 51.9 | 52.0 | 52.6 |
| 54.5 | 54.5 | 54.5 | 54.6 |
| 56.7 | 56.7 | 56.7 | 56.7 |
| 57.8 | 57.8 | 57.9 | 58.3 |
| 61.9 | 62.0 | 62.1 | 61.9 |
| 62.8 | 62.8 | 62.9 | 62.8 |
| 64.2 | 64.2 | 64.2 | 64.2 |
| 69.3 | 69.4 | 69.3 | 69.4 |
| 69.7 | 69.9 | 69.9 | 69.8 |
| 71.4 | 71.6 | 71.7 | 71.5 |
| 72.8 | 73.7 | 73.9 | 72.9 |
| 74.3 | 74.6 | 75.7 | 74.8 |
| 77.4 | 77.5 | 77.5 | 77.5 |
| 78.7 | 78.7 | 78.7 | 78.7 |
| 80.0 | 80.7 | 81.1 | 80.1 |
| 82.8 | 83.1 | 83.5 | 82.8 |
| 85.2 | 85.3 | 85.3 | 85.7 |
| 86.7 | 86.7 | 86.7 | 87.0 |
| 87.2 | 87.4 | 87.6 | 88.1 |
| 88.6 | 88.7 | 88.8 | 88.7 |
| 89.3 | 90.5 | 90.5 | 89.5 |
| 90.5 | 92.1 | 92.8 | 92.7 |
| 93.0 | 93.6 | 93.8 | 94.0 |
| 94.0 | 94.3 | 95.0 | 95.0 |
| 95.0 | 95.5 | 96.7 | 95.9 |
| 96.7 | 96.7 | 97.2 | 96.9 |
| 99.3 | 99.5 | 99.8 | 99.9 |
| 101.6 | 101.7 | 101.8 | 101.9 |
| 102.1 | 102.2 | 102.2 | 102.1 |
| 104.4 | 105.0 | 105.6 | 105.5 |
| 105.7 | 105.7 | 106.0 | 105.7 |
| 106.0 | 106.6 | 106.5 | 106.0 |
| 109.3 | 110.8 | 111.5 | 109.7 |
| 112.2 | 113.2 | 114.6 | 112.7 |
| 114.8 | 114.8 | 117.6 | 114.8 |
| 117.6 | 117.6 | 120.1 | 117.8 |
| 120.2 | 120.2 | 121.3 | 121.5 |
| 121.7 | 122.9 | 122.7 | 122.7 |
| 122.9 | 123.1 | 123.4 | 123.2 |
| 124.2 | 124.8 | 125.4 | 125.2 |
| 126.1 | 126.3 | 126.3 | 126.3 |
| 126.3 | 126.3 | 127.1 | 127.0 |
| 127.6 | 127.6 | 129.2 | 128.1 |
| 129.6 | 129.6 | 130.6 | 130.3 |
| 131.4 | 132.1 | 132.9 | 133.3 |
| 133.3 | 133.3 | 133.4 | 133.8 |
| 134.6 | 135.0 | 136.5 | 135.7 |
| 136.8 | 136.9 | 138.4 | 138.2 |
| 138.4 | 138.5 | 139.9 | 139.4 |
| 140.0 | 140.0 | 143.5 | 142.1 |
| 145.3 | 145.4 | 145.5 | 145.4 |
| 146.0 | 146.1 | 147.0 | 146.4 |
| 148.8 | 149.6 | 152.1 | 149.1 |
| 152.8 | 153.0 | 153.3 | 152.9 |
| 153.4 | 154.2 | 157.8 | 153.9 |
| 158.0 | 158.1 | 161.5 | 158.2 |
| 162.1 | 162.1 | 162.6 | 162.4 |
| 163.1 | 163.4 | 163.6 | 165.0 |
| 166.2 | 166.2 | 167.2 | 166.3 |
| 167.4 | 167.6 | 169.8 | 167.4 |
| 169.8 | 169.9 | 170.9 | 171.2 |
| 171.2 | 171.7 | 175.2 | 173.9 |
| 175.3 | 177.4 | 178.3 | 177.3 |
| 179.4 | 179.6 | 179.5 | 179.5 |
| 180.4 | 180.5 | 180.4 | 181.0 |
| 182.2 | 183.2 | 183.0 | 184.0 |
| 185.1 | 185.5 | 186.9 | 185.3 |
| 188.2 | 188.7 | 188.5 | 188.3 |
| 191.4 | 191.8 | 191.7 | 191.4 |
| 192.1 | 192.1 | 192.6 | 192.2 |
| 193.0 | 193.0 | 195.6 | 195.1 |
| 195.6 | 195.6 | 196.8 | 196.3 |
| 196.8 | 196.8 | 198.8 | 198.6 |
| 199.0 | 199.0 | 200.4 | 199.4 |
| 202.3 | 202.3 | 203.1 | 202.3 |
| 203.2 | 203.3 | 204.8 | 204.0 |
| 205.7 | 206.0 | 205.7 | 206.0 |
| 206.0 | 206.6 | 207.1 | 207.1 |
| 208.7 | 208.9 | 213.5 | 208.7 |
| 213.5 | 214.6 | 215.4 | 213.8 |
| 215.4 | 215.4 | 217.6 | 216.6 |
| 217.9 | 218.3 | 218.2 | 218.6 |
| 218.8 | 219.2 | 219.8 | 218.9 |
| 221.8 | 222.5 | 224.1 | 223.4 |
| 224.4 | 224.4 | 225.5 | 224.5 |
| 226.2 | 226.2 | 226.8 | 226.6 |
| 228.6 | 231.4 | 228.8 | 230.1 |
| 232.4 | 232.6 | 232.6 | 232.5 |
| 233.0 | 233.1 | 233.8 | 235.5 |
| 235.8 | 235.8 | 235.9 | 236.1 |
| 236.1 | 236.4 | 236.9 | 238.5 |
| 238.8 | 240.4 | 239.5 | 240.5 |
| 240.5 | 240.8 | 240.6 | 241.0 |
| 242.3 | 242.5 | 243.1 | 242.3 |
| 243.3 | 243.7 | 243.4 | 243.5 |
| 245.7 | 245.7 | 245.8 | 245.9 |
| 245.9 | 248.8 | 248.7 | 246.1 |
| 248.8 | 249.6 | 249.7 | 248.9 |
| 250.0 | 251.5 | 250.4 | 250.2 |
| 254.4 | 254.4 | 255.5 | 255.1 |
| 255.8 | 259.9 | 255.8 | 257.8 |
| 261.5 | 261.6 | 262.2 | 261.6 |
| 263.0 | 263.3 | 264.1 | 265.3 |
| 265.5 | 265.6 | 266.0 | 269.1 |
| 269.6 | 270.6 | 270.7 | 270.6 |
| 272.6 | 272.7 | 272.9 | 273.0 |
| 274.0 | 274.0 | 274.9 | 274.4 |
| 276.7 | 278.7 | 279.9 | 280.1 |
| 281.2 | 281.5 | 281.5 | 281.2 |
| 285.5 | 285.5 | 285.9 | 286.1 |
| 286.5 | 289.3 | 287.0 | 286.5 |
| 293.6 | 294.0 | 294.1 | 293.7 |
| 298.9 | 299.3 | 299.0 | 299.6 |
| 302.2 | 305.0 | 302.2 | 302.6 |
| 306.8 | 306.8 | 307.0 | 306.8 |
| 320.3 | 320.3 | 320.7 | 320.6 |
| 322.7 | 322.7 | 324.6 | 322.9 |
| 328.0 | 328.8 | 328.7 | 331.8 |

The Lyddane–Sachs–Teller relation checks the bookkeeping: the product of the squared frequencies with the field, over that without it, has to equal ε(0)/ε∞ along q. Along x the product is 2.225, and 7.505/3.373 = 2.225. Along y the product is 6.568, and 27.247/4.149 = 6.568. Along z the product is 2.750, and 10.244/3.726 = 2.750.

Over all directions the highest polar vibration reaches 333 cm⁻¹, against 328 without the field.

#### Error bars

The mean of ε∞ is 3.75 ± 0.03. Worked out again, it changes by 0.022 with ε∞ raised by the program's estimate of its error.

The mean static permittivity is 15.00 ± 0.40. Worked out again, it changes by 0.020 with every frequency raised by 0.04%, as the tests moved the first frozen mode, with its noise added in quadrature; by 0.397 with the Born charges raised by the program's estimate of their error; by 0.022 with ε∞ raised by the program's estimate of its error. In quadrature those give 0.398.

The error bars are numerical, and rounded up. They leave out the functional's own error, which is usually the larger, and all effects of temperature.

Weighted over these orderings, which stand for 97% of the polymorph, the mean of ε∞ is 3.75 ± 0.03, with a spread among them of 0.00, and that of the static permittivity is 13.5 ± 0.4, with a spread among them of 1.0.

```
Our DFT code, r²SCAN, ε∞ and the Born charges: 45 atoms (P1 at rest), 3×2×1 k-points, 500 eV, 3.5 min on one NVIDIA H100 GPU
Our DFT code, r²SCAN, ε∞ and the Born charges: 45 atoms (P1 at rest), 3×2×1 k-points, 500 eV, 3.5 min on one NVIDIA H100 GPU
```

### Limits

The static value is harmonic, at 0 K and fixed cell shape, and leaves out any conduction by ions or electrons.

## Piezoelectricity, polarisation and second harmonics: polymorph F3 of DyZnBi2Cl11

Polymorph F3 of DyZnBi2Cl11 has several orderings, and each that is calculated stands for those nearest to it. At 300 K, ordering F3-18 (P1) stands for 66% and ordering F3-1 (P1) stands for 31% of the polymorph. Orderings that stand for the other 3% weren't taken further.

### Ordering F3-18 (P1)

#### Strained cells

The point group 1 has no inversion centre, so a strain can polarise the crystal. The relaxed cell was strained in each of the six ways, in both senses, with the atoms held at their fractional places. Each cell gave its polarisation as a Berry phase, its stress and its forces, in r²SCAN+rVV10 in our DFT code, on a mesh of 5×3×2 k-points. Shears are engineering strains, and a positive stress is a tension. The phases are along the cell's three vectors, in cycles, and only their changes mean anything. For each cell our DFT code printed the axis, the mesh, and the electronic, ionic and total phases, and returned the stress in GPa, as xx, yy, zz, yz, xz and xy, and the forces in eV/Å:

```
strain xx +1%
b1 5×3×2 0.53707502 198.91970738 199.45678240
b2 5×3×2 0.33216244 198.34658333 198.67874577
b3 5×3×2 0.05634509 209.39095395 209.44729904
stress 0.8332 0.3825 0.2819 0.0037 0.0021 -0.1311
Cl1 0.10891 0.01810 0.01101
Cl2 0.13049 0.02381 -0.00114
Cl3 0.03467 0.00431 -0.05280
Cl4 -0.12917 0.00175 0.00089
Cl5 -0.05671 -0.00892 0.00380
Cl6 -0.08226 0.02623 0.00209
Cl7 0.07649 -0.01637 0.02641
Cl8 -0.07806 0.02516 0.04367
Cl9 0.02320 0.01458 0.01827
Cl10 -0.04762 0.00410 -0.03329
Cl11 0.07461 -0.01092 -0.00701
Cl12 0.07946 -0.06619 0.04712
Cl13 0.12161 0.01368 0.00658
Cl14 0.13057 0.00452 0.00374
Cl15 -0.13930 0.01084 0.01178
Cl16 -0.07392 0.01652 -0.02696
Cl17 -0.03633 -0.01738 -0.01427
Cl18 0.05464 0.00933 -0.00645
Cl19 -0.06795 -0.00670 -0.01095
Cl20 0.09125 -0.07018 -0.03075
Cl21 -0.08271 0.02295 -0.03864
Cl22 0.06209 -0.00946 -0.02666
Cl23 0.12793 0.01233 -0.00612
Cl24 0.11206 0.01270 0.00228
Cl25 -0.02655 0.00000 0.03481
Cl26 -0.14858 0.00142 0.00289
Cl27 -0.09213 0.03341 -0.02650
Cl28 -0.07927 0.01285 0.01533
Cl29 0.06189 -0.00093 -0.02913
Cl30 -0.06108 -0.01308 -0.02988
Cl31 0.10892 -0.03552 -0.00473
Cl32 -0.07175 -0.00363 0.01075
Cl33 0.06968 -0.00231 0.00386
Zn1 -0.03504 0.06229 0.01062
Zn2 -0.04597 0.06708 0.00307
Zn3 -0.06329 0.04258 -0.02016
Dy1 0.06473 0.02418 -0.01322
Dy2 -0.04412 -0.03368 0.00805
Dy3 -0.06798 -0.02048 -0.00056
Bi1 -0.05919 -0.04175 -0.01342
Bi2 -0.05141 -0.04111 0.04756
Bi3 0.09690 0.00462 0.02785
Bi4 0.08062 0.00550 0.01037
Bi5 -0.03362 -0.04101 0.04562
Bi6 -0.03667 -0.03519 -0.00576

strain xx -1%
b1 5×3×2 0.53291873 198.91970738 199.45262611
b2 5×3×2 0.33392334 198.34658333 198.68050667
b3 5×3×2 0.05592041 209.39095395 209.44687437
stress -0.8927 -0.4117 -0.3065 -0.0034 -0.0024 0.1535
Cl1 -0.11419 -0.01770 -0.01280
Cl2 -0.13900 -0.02138 0.00019
Cl3 -0.03527 -0.00466 0.05251
Cl4 0.13902 -0.00799 -0.00038
Cl5 0.05591 0.00633 -0.00196
Cl6 0.08621 -0.03001 -0.00755
Cl7 -0.08059 0.02188 -0.02782
Cl8 0.08124 -0.02625 -0.04407
Cl9 -0.02416 -0.01282 -0.02000
Cl10 0.04838 -0.00593 0.03512
Cl11 -0.07566 0.01281 0.00578
Cl12 -0.08738 0.07094 -0.04774
Cl13 -0.12912 -0.01362 -0.00743
Cl14 -0.13952 -0.00580 -0.00565
Cl15 0.14979 -0.01460 -0.01273
Cl16 0.07647 -0.02132 0.02914
Cl17 0.03714 0.01785 0.01265
Cl18 -0.05461 -0.01000 0.00412
Cl19 0.07011 0.00817 0.01477
Cl20 -0.10300 0.07363 0.03004
Cl21 0.08663 -0.02654 0.03818
Cl22 -0.06474 0.01180 0.02751
Cl23 -0.13531 -0.00959 0.00443
Cl24 -0.12063 -0.00940 -0.00089
Cl25 0.02779 0.00246 -0.03615
Cl26 0.15704 -0.00318 -0.00415
Cl27 0.09539 -0.03647 0.02870
Cl28 0.08128 -0.01513 -0.01784
Cl29 -0.06250 0.00361 0.02914
Cl30 0.06310 0.01661 0.03050
Cl31 -0.11790 0.04002 0.00833
Cl32 0.07243 0.00550 -0.01106
Cl33 -0.07161 0.00565 -0.00368
Zn1 0.04126 -0.07073 -0.01334
Zn2 0.05366 -0.07216 -0.00247
Zn3 0.07358 -0.04644 0.01752
Dy1 -0.07029 -0.02016 0.01417
Dy2 0.04933 0.03611 -0.00948
Dy3 0.07396 0.01572 0.00278
Bi1 0.06667 0.03835 0.01320
Bi2 0.05416 0.04394 -0.04305
Bi3 -0.10628 0.00175 -0.02368
Bi4 -0.08568 -0.01120 -0.00591
Bi5 0.03547 0.04367 -0.05128
Bi6 0.04140 0.03628 0.01232

strain yy +1%
b1 5×3×2 0.53449262 198.91970738 199.45420000
b2 5×3×2 0.33566432 198.34658333 198.68224765
b3 5×3×2 0.05658080 209.39095395 209.44753475
stress 0.3830 1.0594 0.3255 -0.0085 0.0065 0.0470
Cl1 0.08398 0.08688 -0.00671
Cl2 0.07343 0.09146 -0.00229
Cl3 0.01848 0.00959 -0.03676
Cl4 -0.06759 -0.07880 0.00765
Cl5 -0.03829 -0.08247 -0.01176
Cl6 -0.03594 0.00565 -0.01728
Cl7 0.03819 0.01811 0.01836
Cl8 -0.03083 -0.02360 0.05421
Cl9 0.03958 0.15920 0.01030
Cl10 -0.04503 -0.06908 -0.05113
Cl11 0.03404 0.03278 0.00281
Cl12 0.03116 -0.04650 0.01433
Cl13 0.06818 0.06319 0.01642
Cl14 0.05890 0.06175 0.01626
Cl15 -0.07787 -0.05516 0.00822
Cl16 -0.04879 -0.05608 -0.02619
Cl17 -0.03365 -0.08847 0.00241
Cl18 0.03406 0.06485 0.00704
Cl19 -0.03418 0.00346 -0.00129
Cl20 0.01909 -0.06646 -0.02825
Cl21 -0.03658 -0.02783 -0.05216
Cl22 0.04711 0.07183 -0.04896
Cl23 0.06230 0.05707 -0.01213
Cl24 0.07278 0.08034 0.01726
Cl25 0.00427 0.13248 0.01298
Cl26 -0.07396 -0.05753 0.00156
Cl27 -0.04438 0.00645 0.00104
Cl28 -0.04252 -0.03768 0.01620
Cl29 0.02572 0.02668 -0.01821
Cl30 -0.03618 -0.05588 0.00742
Cl31 0.05652 0.11471 -0.00238
Cl32 -0.03401 -0.00312 0.00008
Cl33 0.03882 0.05552 -0.00588
Zn1 -0.03244 -0.06424 0.02806
Zn2 -0.02196 -0.06990 -0.00176
Zn3 -0.02623 -0.08801 0.01703
Dy1 0.03299 0.03914 -0.02391
Dy2 -0.02689 0.01158 0.00963
Dy3 -0.01867 -0.00153 -0.01145
Bi1 -0.04363 -0.10758 -0.02218
Bi2 -0.02003 -0.02416 0.02143
Bi3 0.05209 0.00460 0.03265
Bi4 0.05323 -0.00874 0.02711
Bi5 -0.03101 -0.03143 0.03322
Bi6 -0.04427 -0.05306 -0.00298

strain yy -1%
b1 5×3×2 0.53544840 198.91970738 199.45515578
b2 5×3×2 0.33043087 198.34658333 198.67701420
b3 5×3×2 0.05565435 209.39095395 209.44660830
stress -0.4112 -1.1503 -0.3502 0.0094 -0.0071 -0.0645
Cl1 -0.09066 -0.09719 0.00784
Cl2 -0.07958 -0.10207 0.00313
Cl3 -0.01956 -0.01046 0.03586
Cl4 0.07319 0.08662 -0.00826
Cl5 0.03832 0.08751 0.01819
Cl6 0.03887 -0.00629 0.01318
Cl7 -0.04141 -0.01803 -0.02046
Cl8 0.03212 0.02813 -0.05538
Cl9 -0.04300 -0.17527 -0.00787
Cl10 0.04813 0.07789 0.05548
Cl11 -0.03409 -0.03690 -0.00306
Cl12 -0.03140 0.04564 -0.01342
Cl13 -0.07481 -0.07384 -0.01766
Cl14 -0.06177 -0.07554 -0.02208
Cl15 0.08385 0.06473 -0.00859
Cl16 0.05210 0.06101 0.03075
Cl17 0.03583 0.09577 -0.00850
Cl18 -0.03448 -0.07165 -0.01286
Cl19 0.03647 -0.00208 0.00344
Cl20 -0.01965 0.06553 0.02828
Cl21 0.03775 0.03111 0.05279
Cl22 -0.05080 -0.07889 0.05299
Cl23 -0.06731 -0.06499 0.01109
Cl24 -0.08013 -0.08876 -0.01889
Cl25 -0.00569 -0.14732 -0.01356
Cl26 0.07792 0.06838 -0.00209
Cl27 0.04562 -0.00415 0.00032
Cl28 0.04417 0.04263 -0.02077
Cl29 -0.02617 -0.02747 0.01627
Cl30 0.03910 0.06511 -0.01020
Cl31 -0.06211 -0.13187 0.00628
Cl32 0.03439 0.00663 0.00212
Cl33 -0.04091 -0.05891 0.00934
Zn1 0.03623 0.07675 -0.03382
Zn2 0.02442 0.08581 0.00071
Zn3 0.02798 0.10597 -0.02112
Dy1 -0.03429 -0.03898 0.02518
Dy2 0.02887 -0.00836 -0.01137
Dy3 0.01790 0.00015 0.01371
Bi1 0.04961 0.11020 0.02187
Bi2 0.02231 0.02595 -0.01639
Bi3 -0.05645 -0.00284 -0.03060
Bi4 -0.05429 0.00014 -0.02317
Bi5 0.03380 0.03430 -0.03814
Bi6 0.04961 0.05593 0.00941

strain zz +1%
b1 5×3×2 0.53259407 198.91970738 199.45230145
b2 5×3×2 0.33173177 198.34658333 198.67831510
b3 5×3×2 0.05501603 209.39095395 209.44596998
stress 0.2834 0.3251 0.8870 -0.0055 -0.0154 -0.0078
Cl1 0.01586 0.01215 -0.00315
Cl2 0.01593 0.00414 0.01405
Cl3 0.08012 0.02587 -0.21729
Cl4 -0.02084 -0.00384 -0.00024
Cl5 -0.03012 -0.02426 -0.05410
Cl6 -0.05623 0.00804 -0.04541
Cl7 0.03694 0.00967 0.10199
Cl8 -0.04372 -0.00388 0.10915
Cl9 0.02901 0.03395 0.08934
Cl10 -0.04595 0.00029 -0.07858
Cl11 0.04490 0.01372 -0.02824
Cl12 -0.03454 -0.03695 0.09940
Cl13 0.01666 0.01022 0.01387
Cl14 0.02051 -0.00058 -0.00277
Cl15 -0.01518 -0.00691 0.00073
Cl16 -0.03818 -0.00202 -0.05817
Cl17 -0.03217 -0.04613 -0.01932
Cl18 0.04112 0.02187 0.01722
Cl19 -0.06937 -0.02528 -0.01635
Cl20 -0.01887 -0.04835 -0.06560
Cl21 -0.03774 -0.01551 -0.09031
Cl22 0.03309 0.01366 -0.07837
Cl23 0.02244 0.00775 -0.01705
Cl24 0.01666 0.00554 0.00228
Cl25 -0.04198 -0.01532 0.09449
Cl26 -0.01979 -0.01126 0.00301
Cl27 -0.03766 0.00952 -0.05074
Cl28 -0.03157 0.00051 0.05187
Cl29 0.06272 0.02303 -0.04999
Cl30 -0.06688 -0.02165 -0.02302
Cl31 0.01438 0.00413 -0.00236
Cl32 -0.07195 -0.00943 0.00959
Cl33 0.04087 0.01917 -0.03812
Zn1 0.07611 0.00983 0.01240
Zn2 0.05521 0.03691 -0.02817
Zn3 0.07647 0.04948 -0.00301
Dy1 -0.06496 -0.02758 -0.02231
Dy2 0.04425 0.02249 0.03405
Dy3 0.04495 0.03596 -0.03738
Bi1 0.02873 0.00209 -0.08349
Bi2 -0.05476 -0.02036 0.22165
Bi3 -0.02793 -0.00606 0.08963
Bi4 -0.02925 -0.02572 0.06135
Bi5 0.01820 -0.01321 0.12923
Bi6 0.05449 -0.01569 -0.04177

strain zz -1%
b1 5×3×2 0.53715028 198.91970738 199.45685766
b2 5×3×2 0.33425646 198.34658333 198.68083980
b3 5×3×2 0.05728651 209.39095395 209.44824046
stress -0.3050 -0.3505 -0.9624 0.0063 0.0158 0.0062
Cl1 -0.01626 -0.01338 0.00287
Cl2 -0.01613 -0.00405 -0.01543
Cl3 -0.08963 -0.02958 0.23350
Cl4 0.02225 0.00147 0.00075
Cl5 0.02997 0.02318 0.05468
Cl6 0.06222 -0.00758 0.04964
Cl7 -0.03908 -0.00740 -0.10550
Cl8 0.04521 0.00723 -0.11216
Cl9 -0.03291 -0.03360 -0.10157
Cl10 0.04801 -0.00284 0.08271
Cl11 -0.04650 -0.01575 0.02253
Cl12 0.04021 0.03831 -0.10460
Cl13 -0.01803 -0.01304 -0.01348
Cl14 -0.01948 -0.00409 0.00004
Cl15 0.01657 0.00758 -0.00024
Cl16 0.03978 0.00028 0.05835
Cl17 0.03603 0.04959 0.02341
Cl18 -0.04323 -0.02478 -0.01645
Cl19 0.07550 0.02874 0.02142
Cl20 0.02125 0.04921 0.06809
Cl21 0.03855 0.01837 0.09249
Cl22 -0.03382 -0.01425 0.08049
Cl23 -0.02302 -0.00825 0.01466
Cl24 -0.01868 -0.00512 -0.00135
Cl25 0.04716 0.01960 -0.09981
Cl26 0.01942 0.01432 -0.00399
Cl27 0.03842 -0.00795 0.05006
Cl28 0.03203 -0.00011 -0.05243
Cl29 -0.06812 -0.02409 0.05623
Cl30 0.07316 0.02664 0.02591
Cl31 -0.01585 -0.00533 0.00498
Cl32 0.07649 0.01239 -0.01086
Cl33 -0.04373 -0.01901 0.03550
Zn1 -0.08439 -0.01600 -0.01569
Zn2 -0.06245 -0.03919 0.02950
Zn3 -0.08637 -0.05146 0.00035
Dy1 0.06587 0.03054 0.02411
Dy2 -0.04486 -0.02070 -0.03939
Dy3 -0.04766 -0.04079 0.04419
Bi1 -0.02407 -0.00517 0.09041
Bi2 0.06497 0.02484 -0.23230
Bi3 0.02222 0.00927 -0.09197
Bi4 0.02762 0.01820 -0.06071
Bi5 -0.01449 0.01621 -0.14270
Bi6 -0.05416 0.01754 0.05377

strain yz +2%
b1 5×3×2 0.53750363 198.91970738 199.45721100
b2 5×3×2 0.33087040 198.34658333 198.67745373
b3 5×3×2 0.05499673 209.39095395 209.44595068
stress -0.0050 -0.0416 -0.0373 0.4788 0.0424 -0.0053
Cl1 -0.04451 -0.02992 0.00408
Cl2 -0.03077 -0.00645 0.01555
Cl3 -0.02137 -0.04951 0.05273
Cl4 0.01245 0.03376 -0.01162
Cl5 -0.01708 -0.00983 -0.05700
Cl6 -0.04235 -0.02118 0.02015
Cl7 -0.00659 0.02456 -0.00107
Cl8 0.00889 0.08038 -0.01538
Cl9 -0.00567 0.00199 0.03320
Cl10 0.00504 -0.05425 -0.00231
Cl11 -0.00382 0.00011 0.00917
Cl12 0.03709 0.02908 -0.07539
Cl13 -0.01475 0.04404 0.01193
Cl14 0.04172 0.03720 0.02015
Cl15 -0.00522 0.01434 -0.00680
Cl16 0.00853 -0.03630 -0.00538
Cl17 0.02365 0.02132 -0.08830
Cl18 0.00782 0.00506 0.04389
Cl19 -0.03738 0.00194 -0.04402
Cl20 -0.04341 -0.06628 -0.09512
Cl21 -0.00930 -0.06182 -0.03546
Cl22 -0.01043 -0.06277 0.03411
Cl23 0.00328 -0.03294 0.01762
Cl24 0.04613 0.04014 0.01287
Cl25 0.03544 0.02522 -0.03659
Cl26 -0.01690 0.01254 -0.01231
Cl27 0.03152 0.00207 0.03715
Cl28 0.00084 0.01973 -0.00107
Cl29 -0.00580 -0.02574 0.03607
Cl30 -0.02247 0.00959 -0.05462
Cl31 0.00148 -0.00464 0.00417
Cl32 0.01751 -0.00942 -0.00745
Cl33 -0.00461 -0.00723 0.04350
Zn1 -0.02428 0.03141 0.04615
Zn2 0.04986 0.04333 0.07934
Zn3 -0.01571 0.01481 0.10491
Dy1 0.00562 -0.02438 -0.04793
Dy2 -0.01293 -0.03287 0.04015
Dy3 -0.01636 0.00350 0.06472
Bi1 -0.00428 -0.00806 0.02367
Bi2 0.03641 -0.02175 -0.04139
Bi3 0.01940 0.03817 -0.01283
Bi4 0.01309 0.01173 -0.04467
Bi5 -0.01311 0.01558 -0.03586
Bi6 0.02330 0.00374 -0.02272

strain yz -2%
b1 5×3×2 0.53237345 198.91970738 199.45208083
b2 5×3×2 0.33565833 198.34658333 198.68224167
b3 5×3×2 0.05709017 209.39095395 209.44804412
stress -0.0192 -0.0059 -0.0135 -0.4793 -0.0425 -0.0059
Cl1 0.04259 0.02515 -0.00372
Cl2 0.03067 0.00365 -0.01582
Cl3 0.02022 0.04926 -0.04945
Cl4 -0.01161 -0.03283 0.01169
Cl5 0.01787 0.01538 0.06088
Cl6 0.04799 0.01873 -0.02052
Cl7 0.00050 -0.02541 -0.00263
Cl8 -0.00170 -0.07336 0.00709
Cl9 0.00411 -0.00293 -0.03743
Cl10 -0.00243 0.05785 0.00436
Cl11 0.00126 -0.00475 -0.00973
Cl12 -0.03343 -0.03083 0.07593
Cl13 0.01328 -0.04635 -0.01341
Cl14 -0.04146 -0.04608 -0.02332
Cl15 0.00818 -0.01154 0.00675
Cl16 -0.00350 0.03814 0.00689
Cl17 -0.02081 -0.01162 0.08537
Cl18 -0.01000 -0.01402 -0.04907
Cl19 0.04406 0.00022 0.04431
Cl20 0.04948 0.06726 0.10045
Cl21 0.01399 0.06922 0.04206
Cl22 0.00541 0.05612 -0.03183
Cl23 -0.00402 0.03282 -0.01871
Cl24 -0.04964 -0.04331 -0.01239
Cl25 -0.03213 -0.02163 0.03518
Cl26 0.01689 -0.01015 0.01173
Cl27 -0.02768 -0.00032 -0.03662
Cl28 0.00305 -0.01546 -0.00136
Cl29 0.00405 0.02469 -0.03468
Cl30 0.02637 -0.00084 0.05367
Cl31 -0.00323 0.00180 -0.00268
Cl32 -0.01402 0.01429 0.01288
Cl33 0.00074 0.00317 -0.04161
Zn1 0.01942 -0.03217 -0.04742
Zn2 -0.05593 -0.04626 -0.08533
Zn3 0.01016 -0.01256 -0.10828
Dy1 0.00618 0.03804 0.05158
Dy2 0.00062 0.02235 -0.03938
Dy3 0.00295 -0.02223 -0.06289
Bi1 0.00086 0.00243 -0.02321
Bi2 -0.03572 0.02435 0.04364
Bi3 -0.01672 -0.02629 0.01306
Bi4 -0.00619 -0.00836 0.04664
Bi5 0.00836 -0.01715 0.02447
Bi6 -0.02901 -0.00843 0.03286

strain xz +2%
b1 5×3×2 0.53434755 198.91970738 199.45405493
b2 5×3×2 0.33556974 198.34658333 198.68215307
b3 5×3×2 0.05066869 209.39095395 209.44162264
stress -0.0189 0.0005 -0.0567 0.0428 0.5274 0.0021
Cl1 0.02021 -0.02008 0.03141
Cl2 0.00604 -0.02298 0.03497
Cl3 -0.11596 -0.02554 0.18041
Cl4 -0.00487 -0.00014 -0.03038
Cl5 0.01487 -0.01792 -0.03914
Cl6 -0.01460 -0.02343 -0.09195
Cl7 0.03310 0.00555 0.06229
Cl8 0.08609 0.00251 -0.09176
Cl9 0.05996 0.01365 0.05783
Cl10 -0.06569 -0.01296 -0.07889
Cl11 0.00109 0.01008 0.08006
Cl12 0.09234 0.03118 -0.07857
Cl13 0.02711 -0.02066 0.03094
Cl14 -0.00396 0.01133 0.03000
Cl15 0.03416 0.00052 -0.03091
Cl16 -0.04082 -0.00281 -0.05720
Cl17 -0.03922 0.00848 -0.04594
Cl18 -0.01716 -0.00077 0.06723
Cl19 -0.02335 -0.02843 -0.12151
Cl20 -0.04940 -0.04739 -0.04186
Cl21 -0.07037 0.00405 -0.06596
Cl22 -0.04690 -0.01020 0.06644
Cl23 -0.02141 0.01336 0.02942
Cl24 -0.00209 0.02898 0.03196
Cl25 0.06933 0.03291 -0.08334
Cl26 0.01384 -0.01178 -0.03713
Cl27 -0.03128 0.02613 -0.05025
Cl28 0.02295 -0.00563 -0.04811
Cl29 -0.07132 -0.00708 0.13023
Cl30 -0.03790 -0.02677 -0.11575
Cl31 -0.00551 0.01028 0.02782
Cl32 0.03225 0.01940 -0.12146
Cl33 0.00900 -0.01418 0.07273
Zn1 -0.01580 -0.05403 0.15199
Zn2 0.00979 0.05981 0.11715
Zn3 -0.05024 -0.01566 0.15531
Dy1 -0.01615 0.00766 -0.11996
Dy2 0.00154 -0.02034 0.07762
Dy3 -0.00359 0.03037 0.07529
Bi1 -0.06265 0.02265 0.03268
Bi2 0.13099 0.04764 -0.14305
Bi3 0.03038 0.03756 -0.05360
Bi4 0.03455 -0.02155 -0.06754
Bi5 0.05712 0.01442 -0.01567
Bi6 0.02353 -0.02818 0.08611

strain xz -2%
b1 5×3×2 0.53588115 198.91970738 199.45558853
b2 5×3×2 0.33026905 198.34658333 198.67685239
b3 5×3×2 0.06149603 209.39095395 209.45244998
stress -0.0278 -0.0267 0.0058 -0.0422 -0.5269 0.0036
Cl1 -0.02210 0.02072 -0.03245
Cl2 -0.00782 0.02422 -0.03597
Cl3 0.11079 0.02217 -0.16599
Cl4 0.00620 -0.00381 0.03069
Cl5 -0.01124 0.01677 0.04191
Cl6 0.02341 0.02196 0.09126
Cl7 -0.04253 -0.00021 -0.06696
Cl8 -0.08048 -0.00341 0.09132
Cl9 -0.06300 -0.01318 -0.06635
Cl10 0.07181 0.00941 0.08509
Cl11 -0.00698 -0.01057 -0.08592
Cl12 -0.08655 -0.02826 0.07121
Cl13 -0.03166 0.01927 -0.03003
Cl14 0.00355 -0.01566 -0.03212
Cl15 -0.03255 -0.00194 0.03189
Cl16 0.04787 -0.00090 0.06118
Cl17 0.04375 -0.00515 0.04870
Cl18 0.01179 -0.00223 -0.06657
Cl19 0.03564 0.03223 0.13145
Cl20 0.05354 0.04905 0.04517
Cl21 0.07402 -0.00450 0.06385
Cl22 0.04135 0.01053 -0.06382
Cl23 0.01823 -0.01336 -0.03271
Cl24 -0.00038 -0.02707 -0.03045
Cl25 -0.06342 -0.02655 0.07500
Cl26 -0.01355 0.01245 0.03620
Cl27 0.03811 -0.02727 0.05285
Cl28 -0.01615 0.00395 0.04452
Cl29 0.06367 0.00619 -0.12223
Cl30 0.04923 0.03290 0.12230
Cl31 0.00279 -0.01132 -0.02513
Cl32 -0.02077 -0.01619 0.11460
Cl33 -0.01653 0.01453 -0.07332
Zn1 0.00402 0.04328 -0.15486
Zn2 -0.02037 -0.06505 -0.11237
Zn3 0.03720 0.01000 -0.15907
Dy1 0.02578 -0.00993 0.12266
Dy2 -0.00750 0.02820 -0.08492
Dy3 -0.00455 -0.02788 -0.06756
Bi1 0.06012 -0.02316 -0.02794
Bi2 -0.12627 -0.04498 0.13361
Bi3 -0.02923 -0.03475 0.04991
Bi4 -0.02824 0.01268 0.06717
Bi5 -0.06086 -0.00806 -0.00186
Bi6 -0.03016 0.03490 -0.07396

strain xy +2%
b1 5×3×2 0.53037656 198.91970738 199.45008394
b2 5×3×2 0.33676294 198.34658333 198.68334627
b3 5×3×2 0.05520262 209.39095395 209.44615657
stress -0.3121 0.0798 -0.0282 0.0008 -0.0011 0.6581
Cl1 0.02198 0.11912 -0.01972
Cl2 0.03586 0.11107 -0.01889
Cl3 0.00338 0.02110 -0.01265
Cl4 0.01831 -0.10862 0.00141
Cl5 -0.01022 -0.07756 -0.02392
Cl6 0.06139 -0.07115 -0.03937
Cl7 -0.03959 0.07701 -0.01362
Cl8 0.05624 -0.06162 -0.01351
Cl9 0.02528 0.07362 -0.01275
Cl10 0.00671 -0.06886 0.01109
Cl11 -0.02461 0.07266 0.00030
Cl12 -0.13171 0.05361 0.02926
Cl13 0.01157 0.09982 -0.01024
Cl14 -0.00799 0.08127 0.02431
Cl15 0.04837 -0.11012 -0.00160
Cl16 0.03568 -0.09832 0.00576
Cl17 -0.02907 -0.06706 0.03060
Cl18 0.01748 0.06006 0.01219
Cl19 -0.01680 -0.06388 -0.04907
Cl20 -0.12913 0.02957 -0.04052
Cl21 0.06451 -0.07323 0.01837
Cl22 -0.02190 0.09376 -0.00042
Cl23 0.00151 0.09670 0.00837
Cl24 -0.01236 0.11043 0.02240
Cl25 0.00459 0.01555 0.03824
Cl26 0.03145 -0.12063 -0.00612
Cl27 0.08366 -0.08260 0.04709
Cl28 0.03610 -0.08407 -0.00042
Cl29 -0.00655 0.04950 0.00513
Cl30 -0.01741 -0.06325 -0.02544
Cl31 -0.08485 0.11560 0.00180
Cl32 -0.00093 -0.05254 0.02755
Cl33 -0.00585 0.07881 -0.00742
Zn1 0.12366 -0.08249 -0.02299
Zn2 0.11534 -0.06691 0.02825
Zn3 0.09340 -0.03548 0.00664
Dy1 0.01504 0.00956 0.00457
Dy2 -0.05952 0.00080 -0.01031
Dy3 -0.02630 0.01575 -0.00919
Bi1 -0.05396 -0.02242 0.00875
Bi2 -0.06108 0.02426 0.00392
Bi3 -0.03084 0.02748 0.00461
Bi4 -0.01444 0.03439 0.00681
Bi5 -0.06442 -0.01096 -0.02829
Bi6 -0.06200 -0.04970 0.01904

strain xy -2%
b1 5×3×2 0.53958917 198.91970738 199.45929655
b2 5×3×2 0.32915452 198.34658333 198.67573785
b3 5×3×2 0.05701925 209.39095395 209.44797320
stress 0.2566 -0.1426 0.0001 0.0002 0.0005 -0.6499
Cl1 -0.03555 -0.12579 0.01833
Cl2 -0.04652 -0.11700 0.01838
Cl3 -0.00452 -0.02314 0.01237
Cl4 -0.00698 0.10765 -0.00138
Cl5 0.01001 0.07913 0.02721
Cl6 -0.05339 0.06905 0.03199
Cl7 0.03281 -0.07380 0.00936
Cl8 -0.04822 0.05775 0.01023
Cl9 -0.02674 -0.07660 0.01060
Cl10 -0.00546 0.07016 -0.00759
Cl11 0.02015 -0.07383 0.00028
Cl12 0.12174 -0.04968 -0.02959
Cl13 -0.02615 -0.10556 0.00802
Cl14 0.00132 -0.08643 -0.02717
Cl15 -0.03436 0.11166 0.00012
Cl16 -0.02911 0.09794 -0.00030
Cl17 0.03048 0.07226 -0.03281
Cl18 -0.01850 -0.06494 -0.01578
Cl19 0.01917 0.06397 0.05025
Cl20 0.12172 -0.02726 0.04210
Cl21 -0.05379 0.06740 -0.01617
Cl22 0.01609 -0.09644 0.00467
Cl23 -0.01470 -0.09906 -0.00850
Cl24 -0.00058 -0.11255 -0.02219
Cl25 -0.00305 -0.01642 -0.03887
Cl26 -0.01770 0.12570 0.00496
Cl27 -0.07549 0.08170 -0.04188
Cl28 -0.03109 0.08560 -0.00569
Cl29 0.00451 -0.05022 -0.00724
Cl30 0.01925 0.06957 0.02378
Cl31 0.07274 -0.11519 0.00184
Cl32 0.00148 0.05344 -0.02406
Cl33 0.00282 -0.07998 0.01091
Zn1 -0.11355 0.07476 0.02096
Zn2 -0.10672 0.06393 -0.03113
Zn3 -0.08779 0.03780 -0.00971
Dy1 -0.02127 -0.01388 -0.00249
Dy2 0.06489 0.01098 0.00917
Dy3 0.02994 -0.01141 0.01071
Bi1 0.06275 0.03055 -0.00758
Bi2 0.06247 -0.01605 0.00049
Bi3 0.02047 -0.02560 -0.00231
Bi4 0.00756 -0.04376 -0.00355
Bi5 0.06776 0.01640 0.02062
Bi6 0.07112 0.05722 -0.01140
```

A change of one cycle is a polarisation of one electron's charge times that vector over the volume. For the strain xz the phases change by -0.00153, 0.00530, -0.01083 over 4%. Multiplying by the unstrained vectors, dividing by 1179.68 Å³ and by the strain, and taking 1 e/Å² as 16.022 C/m² gives -0.005, 0.004, -0.063 C/m² along x, y and z. Here and below a 3×6 matrix has the polarisation along x, y and z as rows and the strains xx, yy, zz, yz, xz and xy as columns. With the atoms held, and averaged over the symmetry, the piezoelectric tensor e in C/m² is:

```
 0.015   0.006  -0.026   0.006  -0.005  -0.014
-0.012   0.041  -0.025  -0.021   0.004   0.025
 0.005   0.011  -0.027  -0.012  -0.063  -0.011
```

Real atoms don't stay put. The strain's forces on them, Λ, shift them by Φ⁻¹Λ, where Φ is the force constants, and the Born charges turn those shifts into a polarisation. The shifts, in Å for a strain of 1, are the following for one atom of each site, along x, y and z:

| Site | xx | yy | zz | yz | xz | xy |
| --- | --- | --- | --- | --- | --- | --- |
| Cl1 | 1.06 0.12 -0.69 | -0.09 1.30 -2.23 | -0.54 0.27 -2.87 | -0.05 -2.62 0.61 | -0.68 0.83 0.82 | -0.09 1.17 0.16 |
| Cl2 | 1.93 -0.31 -0.28 | 0.08 1.74 0.52 | 1.32 1.64 1.94 | -0.66 1.72 1.25 | 0.58 -0.61 1.16 | -0.02 1.13 -0.54 |
| Cl3 | -0.46 -1.03 -1.25 | -1.52 -1.30 -3.53 | -0.43 0.16 -4.63 | 0.11 -6.17 0.07 | -2.14 1.04 0.09 | -0.66 1.26 0.58 |
| Cl4 | -1.49 0.71 0.25 | -0.03 -1.24 0.05 | -0.94 0.05 0.05 | 0.52 -0.22 0.02 | 0.10 0.06 -1.36 | 0.27 -1.18 -0.14 |
| Cl5 | -0.61 0.18 0.58 | 1.20 -1.51 0.87 | -0.83 0.61 1.52 | 0.27 1.09 0.30 | 0.60 -0.55 -0.57 | -0.26 -0.89 -0.40 |
| Cl6 | -1.04 0.88 -0.04 | -0.44 0.63 -0.59 | -1.00 -0.46 -2.26 | 0.06 -2.22 0.64 | -0.29 0.48 -1.15 | 0.47 -1.36 -0.02 |
| Cl7 | 1.44 -0.42 -0.29 | 1.89 0.53 -1.03 | -1.08 0.49 2.63 | 0.54 0.86 -0.86 | 0.52 0.01 0.50 | -0.63 0.81 0.46 |
| Cl8 | -0.31 1.11 1.23 | -0.75 0.09 1.70 | 2.33 0.70 4.04 | -0.82 4.90 1.02 | 1.27 -0.58 -0.26 | 0.35 -1.33 -0.54 |
| Cl9 | 2.00 0.27 0.83 | 1.52 3.43 2.03 | 3.49 0.92 3.69 | -2.70 2.33 2.89 | 1.62 -0.89 1.17 | 0.41 0.83 -1.00 |
| Cl10 | -1.83 -0.03 -0.62 | -1.72 -3.03 -1.69 | -1.59 0.92 -4.44 | -0.34 -4.22 1.05 | -0.68 0.57 -1.34 | 0.70 -0.99 0.21 |
| Cl11 | 1.13 -0.21 -0.34 | 0.25 0.80 -0.54 | -0.49 0.57 -1.53 | 0.33 -1.09 0.36 | -0.09 0.40 0.82 | -0.06 0.83 0.05 |
| Cl12 | 0.09 -1.85 0.15 | -0.50 -2.21 -0.31 | -0.96 -2.43 1.47 | 0.57 -1.38 -2.26 | 0.18 0.09 0.23 | -0.60 1.44 0.23 |
| Cl13 | 1.97 -0.39 0.38 | 0.26 1.85 1.17 | 0.55 0.85 2.00 | -0.36 2.78 -0.24 | 0.40 -0.77 1.23 | -0.24 0.77 -0.56 |
| Cl14 | 1.13 -0.82 -0.57 | -0.46 -0.04 -2.02 | -0.42 -0.35 -1.44 | 0.70 -2.48 -1.10 | -0.75 0.54 0.67 | -0.29 0.81 0.61 |
| Cl15 | -1.58 0.78 0.39 | -0.57 -0.71 1.13 | -1.10 -0.18 -0.52 | 0.34 0.45 -0.09 | 0.07 0.10 -1.41 | 0.43 -1.52 -0.14 |
| Cl16 | -0.63 0.90 -0.49 | -0.87 -0.75 0.46 | 0.81 0.97 -0.04 | 0.20 1.66 -0.63 | 0.19 -0.19 -0.96 | 0.33 -1.25 -0.27 |
| Cl17 | -0.92 0.04 -0.34 | 0.39 -2.62 -1.02 | -1.35 -0.08 -1.42 | 1.12 -1.85 -1.24 | -0.76 0.60 -0.81 | -0.26 -0.66 0.58 |
| Cl18 | 1.04 -0.13 -0.01 | -0.34 2.04 0.27 | 0.32 -0.02 0.29 | 0.45 0.51 0.48 | -0.04 -0.15 0.82 | 0.00 0.45 -0.12 |
| Cl19 | -1.89 0.77 -0.90 | -0.72 1.62 0.47 | -1.37 0.11 1.05 | -0.94 4.24 -1.26 | -0.18 -1.01 -0.95 | 0.07 -1.62 -0.09 |
| Cl20 | 0.31 -2.48 0.38 | -0.33 -3.21 0.04 | -0.42 -3.21 -1.00 | -0.53 1.56 -2.71 | -0.34 -1.36 0.53 | -0.79 1.94 -0.47 |
| Cl21 | -2.01 0.68 -0.85 | -1.82 -1.36 -2.33 | -0.65 -0.02 -4.01 | 0.81 -3.70 -1.26 | -1.43 1.03 -0.79 | 0.04 -1.12 0.86 |
| Cl22 | 1.13 -0.12 -0.36 | 1.37 1.52 -0.52 | -1.38 -0.29 -2.01 | 0.66 -1.51 0.09 | -0.47 0.42 0.83 | -0.57 0.71 0.03 |
| Cl23 | 1.44 -0.71 -0.32 | -0.47 0.21 -1.26 | -0.36 -0.14 -1.77 | 0.51 -2.78 0.00 | -0.44 0.74 1.11 | 0.12 0.94 0.54 |
| Cl24 | 2.11 -0.08 0.33 | 1.14 1.61 1.87 | 1.57 0.37 1.56 | -0.99 3.35 1.64 | 0.55 -0.42 1.36 | -0.22 0.71 -0.36 |
| Cl25 | 0.34 -0.51 0.88 | 0.55 0.94 1.43 | 0.92 -1.57 2.37 | 0.06 -0.91 0.66 | 0.60 0.34 -0.36 | 0.53 0.96 0.13 |
| Cl26 | -1.63 0.83 -0.06 | 0.24 -0.57 -0.57 | -0.91 -0.42 0.64 | 0.53 -0.14 -0.86 | 0.08 0.26 -1.35 | 0.16 -1.51 0.34 |
| Cl27 | -1.01 1.36 0.84 | -0.96 1.72 2.22 | 0.20 -0.41 0.71 | 0.14 2.49 0.39 | 0.31 -0.08 -0.70 | 0.39 -1.67 -0.30 |
| Cl28 | -1.31 0.81 0.14 | -1.05 -1.00 -1.02 | 0.07 0.31 0.03 | 0.41 -1.84 -0.59 | -0.23 0.57 -1.03 | 0.50 -1.09 0.57 |
| Cl29 | 0.90 -0.09 -0.08 | -0.55 1.35 0.22 | 0.53 0.51 0.16 | 0.14 1.57 0.29 | -0.05 -0.03 1.07 | -0.12 0.58 0.04 |
| Cl30 | -0.22 0.70 0.99 | 1.65 -0.62 3.33 | 1.12 1.84 2.58 | -1.20 2.49 0.30 | 0.73 -0.49 -0.55 | 0.11 -0.76 -0.38 |
| Cl31 | 1.60 -1.35 0.20 | 2.26 1.14 2.69 | 1.51 -1.39 0.90 | -0.90 2.77 0.79 | 0.49 -1.50 0.54 | -0.22 1.25 -0.93 |
| Cl32 | -2.02 0.83 0.27 | -1.21 -0.27 -1.08 | -2.18 -0.61 -1.43 | 1.04 -3.09 -0.93 | -0.03 1.21 -1.13 | 0.36 -1.28 0.45 |
| Cl33 | 0.98 -0.40 -0.55 | -0.05 0.64 -1.59 | -0.01 -0.30 -0.10 | 0.46 -1.06 -0.67 | -0.06 0.15 0.61 | 0.01 0.67 0.42 |
| Zn1 | 1.01 0.68 1.13 | 2.24 1.78 2.99 | 3.14 1.37 3.45 | -1.68 1.89 1.09 | 1.05 -0.86 0.67 | 0.47 0.46 -0.76 |
| Zn2 | -0.88 -0.31 0.18 | -0.29 -1.01 -0.77 | 0.17 -1.17 -1.47 | 0.81 -1.03 -0.46 | 0.20 0.43 -0.01 | 0.11 0.78 0.54 |
| Zn3 | -0.84 -1.01 -0.53 | 0.39 -0.71 0.73 | 0.70 -1.04 1.66 | -0.10 2.80 -0.55 | -0.47 -1.46 0.45 | -0.38 0.92 -0.29 |
| Dy1 | 0.53 0.20 -0.21 | 1.07 0.37 0.06 | -1.13 -0.27 -0.60 | 0.50 -0.13 -0.18 | 0.18 0.13 -0.25 | -0.11 -0.15 -0.07 |
| Dy2 | -0.08 0.07 0.17 | -0.33 0.27 0.90 | 0.64 0.55 1.87 | -0.15 2.36 -0.05 | 0.32 -0.56 0.12 | -0.14 -0.40 -0.29 |
| Dy3 | -0.94 -0.15 -0.40 | -1.09 -1.37 -1.34 | -0.26 -0.21 -1.87 | 0.54 -2.51 -0.80 | -0.55 0.62 -0.02 | 0.06 -0.09 0.48 |
| Bi1 | -0.03 0.00 0.82 | 0.15 -0.53 2.35 | 2.14 1.35 0.74 | -1.48 2.43 2.48 | 0.60 -0.55 0.60 | 0.07 0.07 -0.84 |
| Bi2 | -0.99 -0.37 -0.88 | -0.72 -1.41 -2.95 | -0.99 -0.03 -2.63 | 0.10 -3.45 0.19 | -1.02 0.75 -0.48 | -0.39 0.03 0.63 |
| Bi3 | 0.52 0.29 0.27 | 0.40 0.11 -0.19 | -0.87 0.00 0.02 | 0.12 -0.21 0.52 | -0.08 0.19 -0.18 | 0.18 -0.11 0.13 |
| Bi4 | 0.52 0.25 -0.35 | 1.19 -0.04 -0.79 | -0.99 -0.65 0.94 | 0.86 0.28 -0.69 | 0.04 0.20 -0.12 | -0.15 -0.13 0.27 |
| Bi5 | 0.03 0.21 0.33 | -0.49 0.53 0.80 | 0.88 0.47 2.59 | -0.31 2.68 -0.11 | 0.44 -0.37 0.29 | -0.13 -0.35 -0.04 |
| Bi6 | -0.52 0.09 -0.32 | -0.88 -0.74 -0.96 | -0.13 0.25 -2.86 | 0.30 -2.61 0.39 | -0.36 0.69 0.09 | 0.20 -0.07 0.25 |

They add this to e, in C/m²:

```
-0.072   0.095   0.128  -0.017   0.010  -0.029
-0.060  -0.336  -0.014   0.064  -0.005   0.072
 0.006   0.028   0.083   0.103   0.108   0.004
```

So the whole tensor is:

```
-0.057   0.101   0.102  -0.011   0.005  -0.044
-0.072  -0.294  -0.039   0.043  -0.001   0.098
 0.011   0.039   0.057   0.091   0.045  -0.006
```

Its largest entry has a size of 0.29 ± 0.01 C/m². Worked out again, it changes by 0.006 with the Born charges raised by the program's estimate of their error.

The same shifts lower the elastic constants by ΛᵀΦ⁻¹Λ/V, from a mean of 96.4 GPa for C₁₁, C₂₂ and C₃₃ with the atoms held to 33.6. At zero field, in GPa, they are:

```
24.2  12.3   6.5  -0.4  -0.4  -1.3
12.3  49.8  10.8  -4.0  -0.3  -7.6
 6.5  10.8  26.7  -1.0  -2.1  -0.7
-0.4  -4.0  -1.0   7.7  -0.6   0.7
-0.4  -0.3  -2.1  -0.6   7.7   0.5
-1.3  -7.6  -0.7   0.7   0.5  10.9
```

The response to a stress is d = e C⁻¹, in pC/N:

```
-4.53   1.76   4.28   0.21   1.83  -3.15
-0.31  -5.00   0.84   2.59  -0.29   5.32
-0.67   1.33   2.81  13.38   7.66  -0.81
```

Over all directions, the largest longitudinal coefficient, the charge on two faces for a force across them, is 9.1 ± 0.3 pC/N, along (0.30, 0.43, 0.85). Worked out again, it changes by 0.07 with every frequency raised by 0.05%, as the tests moved the first frozen mode, with its noise added in quadrature; by 0.24 with the Born charges raised by the program's estimate of their error. In quadrature those give 0.25. The strained cells' mesh, cutoff and step weren't tested, and aren't in these error bars. In Kelvin's form, which doubles the shear constants, the lowest eigenvalue of the elastic constants is 13.1 GPa.

The log of the vibrations tells of the 4f electrons.

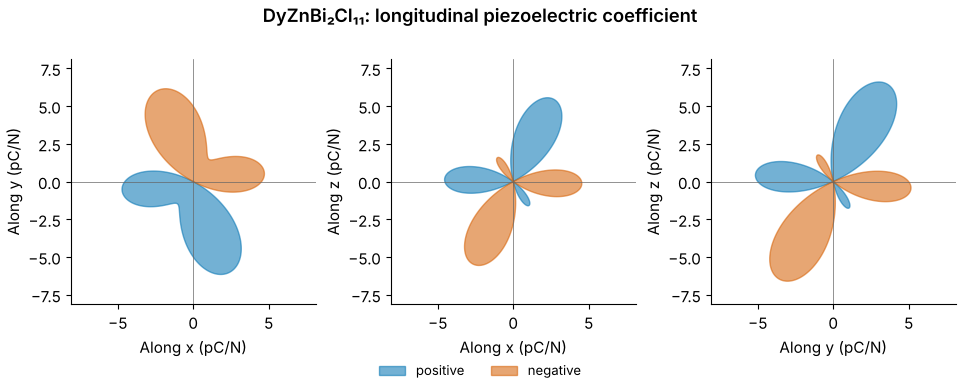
The longitudinal piezoelectric coefficient of ordering F3-18 (P1) in the three Cartesian planes. The distance from the centre is its size along that direction, and the colour its sign. A plane that looks empty has almost none.

#### Polarisation

The point group 1 is polar. A polarisation has a meaning only against a non-polar reference, and the nearest centrosymmetric arrangement that was found in this cell needs an atom to move by 2.25 Å, so none is given.

#### Second harmonics

Third-order perturbation theory in r²SCAN gives the electrons' static second-order susceptibility, half of which is the second-harmonic tensor. In pm/V, with the harmonic's polarisation as rows and the pump's pairs xx, yy, zz, yz, xz and xy as columns, it returned the susceptibility:

```
 0.8155  -1.2038   0.2678  -0.1198  -0.4558   1.1139
 1.1139   5.1012   1.3912  -0.8182  -0.1198  -1.2038
-0.4558  -0.8182  -0.5586   1.3912   0.2678  -0.1198
```

Halved and averaged over the symmetry, that is:

```
 0.408  -0.602   0.134  -0.060  -0.228   0.557
 0.557   2.551   0.696  -0.409  -0.060  -0.602
-0.228  -0.409  -0.279   0.696   0.134  -0.060
```

The largest static second-harmonic coefficient is d₂₂ = 2.55 ± 0.09 pm/V, and the root mean square for a powder is 1.50. That error bar is the program's own bound. These are the limits at long wavelength. The indices' dispersion, which decides whether the phases can be matched, isn't included.

### Ordering F3-1 (P1)

#### Strained cells

The point group 1 has no inversion centre, so a strain can polarise the crystal. The relaxed cell was strained in each of the six ways, in both senses, with the atoms held at their fractional places. Each cell gave its polarisation as a Berry phase, its stress and its forces, in r²SCAN+rVV10 in our DFT code, on a mesh of 5×3×2 k-points. Shears are engineering strains, and a positive stress is a tension. The phases are along the cell's three vectors, in cycles, and only their changes mean anything. For each cell our DFT code printed the axis, the mesh, and the electronic, ionic and total phases, and returned the stress in GPa, as xx, yy, zz, yz, xz and xy, and the forces in eV/Å:

```
strain xx +1%
b1 5×3×2 0.18084844 198.95636548 199.13721392
b2 5×3×2 -0.77486398 201.77451227 200.99964829
b3 5×3×2 -0.93870570 206.32093308 205.38222738
stress 0.8439 0.3836 0.2821 0.0019 -0.0054 -0.1323
Cl1 0.11524 0.00841 0.01634
Cl2 0.13004 0.02529 -0.00157
Cl3 0.03423 0.00630 -0.05259
Cl4 -0.12332 0.00221 0.00308
Cl5 -0.05399 -0.00896 0.00138
Cl6 -0.07081 0.02294 -0.00330
Cl7 0.07389 -0.00742 0.02256
Cl8 -0.07981 0.02693 0.04435
Cl9 0.02332 0.01370 0.01843
Cl10 -0.03783 -0.00654 -0.02583
Cl11 0.07395 -0.00694 -0.00430
Cl12 0.07149 -0.06744 0.04654
Cl13 0.12630 0.01242 0.00596
Cl14 0.15124 -0.00609 -0.00352
Cl15 -0.14796 0.00796 0.01466
Cl16 -0.07419 0.01939 -0.02957
Cl17 -0.03930 -0.02025 -0.01068
Cl18 0.05217 0.01312 -0.00806
Cl19 -0.06538 -0.00541 -0.01286
Cl20 0.09521 -0.06803 -0.03188
Cl21 -0.07373 0.02345 -0.03792
Cl22 0.06952 -0.01051 -0.02275
Cl23 0.14786 -0.01735 -0.00974
Cl24 0.11190 0.01143 0.00119
Cl25 -0.02784 -0.00106 0.03559
Cl26 -0.14297 -0.00746 -0.00213
Cl27 -0.09725 0.03025 -0.01756
Cl28 -0.06659 0.00462 0.01140
Cl29 0.07708 -0.00961 -0.02183
Cl30 -0.06043 -0.01368 -0.02600
Cl31 0.10917 -0.03589 -0.00747
Cl32 -0.06556 -0.00836 0.02180
Cl33 0.06771 0.00085 -0.00320
Zn1 -0.03341 0.06404 0.00835
Zn2 -0.03930 0.06260 -0.00169
Zn3 -0.06514 0.04350 -0.01884
Dy1 0.06652 0.01723 -0.00770
Dy2 -0.04157 -0.03679 0.01126
Dy3 0.06342 0.01744 0.00481
Bi1 -0.06050 -0.04320 -0.01347
Bi2 -0.06388 -0.02898 0.04263
Bi3 0.09964 0.00267 0.02283
Bi4 -0.09989 0.01511 0.00438
Bi5 -0.04116 -0.03708 0.04197
Bi6 -0.08811 -0.00484 -0.00503

strain xx -1%
b1 5×3×2 0.16918334 198.95636548 199.12554882
b2 5×3×2 -0.77142308 201.77451227 201.00308919
b3 5×3×2 -0.93947723 206.32093308 205.38145585
stress -0.9017 -0.4064 -0.2966 -0.0037 0.0056 0.1566
Cl1 -0.12078 -0.00487 -0.01944
Cl2 -0.13857 -0.02325 0.00083
Cl3 -0.03425 -0.00613 0.05194
Cl4 0.13241 -0.00530 -0.00349
Cl5 0.05474 0.00803 -0.00195
Cl6 0.07192 -0.02551 0.00476
Cl7 -0.07606 0.00955 -0.02463
Cl8 0.08201 -0.02855 -0.04576
Cl9 -0.02528 -0.01271 -0.01925
Cl10 0.04001 0.00418 0.02739
Cl11 -0.07501 0.01043 0.00530
Cl12 -0.08112 0.07396 -0.05056
Cl13 -0.13336 -0.00960 -0.00704
Cl14 -0.16183 0.00981 0.00428
Cl15 0.15807 -0.01338 -0.01574
Cl16 0.07614 -0.02074 0.03066
Cl17 0.04027 0.01802 0.01245
Cl18 -0.05323 -0.01190 0.00788
Cl19 0.06622 0.00690 0.01286
Cl20 -0.10679 0.07350 0.03393
Cl21 0.07720 -0.02626 0.03914
Cl22 -0.07228 0.01107 0.02513
Cl23 -0.15707 0.02296 0.01061
Cl24 -0.11947 -0.00739 0.00099
Cl25 0.02927 0.00181 -0.03733
Cl26 0.15228 0.00375 0.00155
Cl27 0.10078 -0.03367 0.02027
Cl28 0.06740 -0.00729 -0.01337
Cl29 -0.07922 0.01107 0.02160
Cl30 0.06653 0.01397 0.02773
Cl31 -0.11722 0.04028 0.01011
Cl32 0.06619 0.00778 -0.02372
Cl33 -0.06830 0.00106 0.00380
Zn1 0.03830 -0.07254 -0.01142
Zn2 0.04754 -0.07197 0.00310
Zn3 0.07661 -0.04563 0.01985
Dy1 -0.07168 -0.01608 0.01263
Dy2 0.04865 0.03545 -0.01072
Dy3 -0.06909 -0.01347 -0.00747
Bi1 0.06465 0.04214 0.01806
Bi2 0.06442 0.02886 -0.04194
Bi3 -0.10808 0.00131 -0.02413
Bi4 0.10768 -0.01531 -0.00838
Bi5 0.04164 0.03623 -0.04237
Bi6 0.09778 -0.00055 0.00182

strain yy +1%
b1 5×3×2 0.17140146 198.95636548 199.12776694
b2 5×3×2 -0.76960922 201.77451227 201.00490305
b3 5×3×2 -0.93927633 206.32093308 205.38165675
stress 0.3827 1.0537 0.3357 -0.0126 0.0031 0.0498
Cl1 0.07824 0.07384 -0.00419
Cl2 0.07386 0.09326 -0.00306
Cl3 0.01873 0.01309 -0.03768
Cl4 -0.06995 -0.07943 0.00955
Cl5 -0.03861 -0.08125 -0.01099
Cl6 -0.03000 0.00095 -0.01992
Cl7 0.03757 0.03873 0.02442
Cl8 -0.03267 -0.02081 0.05377
Cl9 0.03900 0.15544 0.01179
Cl10 -0.05173 -0.10499 -0.05483
Cl11 0.03776 0.03663 0.00587
Cl12 0.03065 -0.04899 0.01365
Cl13 0.06826 0.05986 0.01550
Cl14 0.06183 0.03955 0.01029
Cl15 -0.07553 -0.04414 0.00680
Cl16 -0.04817 -0.05326 -0.02819
Cl17 -0.04291 -0.11776 0.03343
Cl18 0.03382 0.06516 0.00513
Cl19 -0.03464 0.00145 -0.00218
Cl20 0.02055 -0.06343 -0.02628
Cl21 -0.04006 -0.01951 -0.05117
Cl22 0.04463 0.06979 -0.04893
Cl23 0.06115 0.01989 -0.00954
Cl24 0.07421 0.07920 0.01681
Cl25 0.00486 0.12453 0.01258
Cl26 -0.06960 -0.07122 0.00134
Cl27 -0.04383 0.00349 0.00932
Cl28 -0.04468 -0.05666 0.01674
Cl29 0.02687 0.01073 -0.01924
Cl30 -0.03582 -0.05741 0.01071
Cl31 0.05757 0.11017 -0.00360
Cl32 -0.02789 -0.03219 -0.00388
Cl33 0.03301 0.04750 0.00484
Zn1 -0.03328 -0.06100 0.02491
Zn2 -0.02295 -0.06880 -0.00154
Zn3 -0.02550 -0.08354 0.01966
Dy1 0.04043 0.04957 -0.02176
Dy2 -0.02279 0.01025 0.01070
Dy3 0.03695 -0.00292 0.00546
Bi1 -0.04454 -0.10742 -0.02314
Bi2 -0.00846 0.04358 0.03317
Bi3 0.06167 -0.00391 0.02949
Bi4 -0.01515 0.07765 -0.03852
Bi5 -0.03488 -0.02847 0.03230
Bi6 -0.04799 -0.01721 -0.00960

strain yy -1%
b1 5×3×2 0.17873901 198.95636548 199.13510449
b2 5×3×2 -0.77674603 201.77451227 200.99776624
b3 5×3×2 -0.93893988 206.32093308 205.38199320
stress -0.4074 -1.1373 -0.3510 0.0119 -0.0034 -0.0660
Cl1 -0.08361 -0.08143 0.00456
Cl2 -0.08027 -0.10406 0.00424
Cl3 -0.01918 -0.01371 0.03635
Cl4 0.07562 0.09061 -0.01131
Cl5 0.04040 0.08804 0.01490
Cl6 0.03031 -0.00047 0.02245
Cl7 -0.03908 -0.04326 -0.02796
Cl8 0.03302 0.02476 -0.05579
Cl9 -0.04342 -0.17212 -0.00868
Cl10 0.05792 0.11504 0.06009
Cl11 -0.03820 -0.03904 -0.00376
Cl12 -0.03332 0.05001 -0.01610
Cl13 -0.07381 -0.06804 -0.01689
Cl14 -0.06352 -0.04721 -0.01377
Cl15 0.08110 0.05121 -0.00646
Cl16 0.05069 0.06154 0.03147
Cl17 0.04589 0.12313 -0.03811
Cl18 -0.03551 -0.06983 -0.00874
Cl19 0.03576 0.00022 0.00048
Cl20 -0.02074 0.06450 0.02872
Cl21 0.04157 0.02247 0.05359
Cl22 -0.04813 -0.07955 0.05468
Cl23 -0.06378 -0.02446 0.01014
Cl24 -0.08077 -0.08672 -0.01759
Cl25 -0.00638 -0.14046 -0.01331
Cl26 0.07427 0.08103 -0.00203
Cl27 0.04519 -0.00187 -0.00723
Cl28 0.04614 0.06084 -0.02161
Cl29 -0.02799 -0.01240 0.01828
Cl30 0.04283 0.06371 -0.01226
Cl31 -0.06251 -0.12692 0.00673
Cl32 0.02803 0.03426 0.00593
Cl33 -0.03321 -0.05111 -0.00243
Zn1 0.03611 0.07328 -0.03092
Zn2 0.02705 0.07988 0.00079
Zn3 0.02817 0.10280 -0.02042
Dy1 -0.04189 -0.05423 0.02720
Dy2 0.02672 -0.01088 -0.01062
Dy3 -0.03835 0.00496 -0.00724
Bi1 0.04725 0.11209 0.02772
Bi2 0.00534 -0.04870 -0.03367
Bi3 -0.06600 0.00420 -0.03341
Bi4 0.01140 -0.07597 0.03758
Bi5 0.03579 0.02823 -0.03244
Bi6 0.05311 0.01566 0.00687

strain zz +1%
b1 5×3×2 0.17296275 198.95636548 199.12932823
b2 5×3×2 -0.77518923 201.77451227 200.99932304
b3 5×3×2 -0.93956153 206.32093308 205.38137155
stress 0.2802 0.3337 0.8927 -0.0065 -0.0175 0.0016
Cl1 0.01740 0.01731 0.00051
Cl2 0.01656 0.00181 0.01309
Cl3 0.07832 0.03128 -0.21070
Cl4 -0.02145 0.00091 0.00133
Cl5 -0.02972 -0.02337 -0.05756
Cl6 -0.06040 -0.00071 -0.07854
Cl7 0.03659 0.01461 0.10565
Cl8 -0.04413 -0.00219 0.10648
Cl9 0.03029 0.03378 0.09486
Cl10 -0.03374 -0.01455 -0.06156
Cl11 0.04320 0.01413 -0.01700
Cl12 -0.03843 -0.03733 0.09764
Cl13 0.01664 0.01035 0.01078
Cl14 0.02259 0.00033 -0.00598
Cl15 -0.01783 -0.01497 0.00089
Cl16 -0.03873 -0.00115 -0.06148
Cl17 -0.01842 -0.04997 0.02592
Cl18 0.04106 0.02304 0.00870
Cl19 -0.06768 -0.02656 -0.01606
Cl20 -0.01740 -0.04677 -0.06605
Cl21 -0.03635 -0.02515 -0.09174
Cl22 0.03654 0.00874 -0.08870
Cl23 0.02279 0.00565 -0.01257
Cl24 0.01738 0.00810 0.00423
Cl25 -0.04454 -0.01802 0.09438
Cl26 -0.02461 -0.00784 -0.00103
Cl27 -0.03289 0.01100 -0.03557
Cl28 -0.02735 -0.01242 0.02908
Cl29 0.05902 0.01627 -0.03205
Cl30 -0.06437 -0.01997 -0.02076
Cl31 0.01530 0.00376 -0.00427
Cl32 -0.07484 -0.01823 0.02481
Cl33 0.04672 0.02026 -0.03951
Zn1 0.07511 0.00990 0.00825
Zn2 0.06168 0.03119 -0.02985
Zn3 0.07556 0.04863 0.00237
Dy1 -0.05602 -0.02800 -0.00482
Dy2 0.04180 0.02216 0.04227
Dy3 -0.05105 -0.02200 -0.00058
Bi1 0.02612 -0.00143 -0.08269
Bi2 -0.05751 -0.01302 0.21706
Bi3 -0.01123 0.00336 0.11562
Bi4 0.02908 0.05741 -0.05647
Bi5 0.02270 -0.01533 0.12688
Bi6 0.03622 0.00501 -0.05523

strain zz -1%
b1 5×3×2 0.17701067 198.95636548 199.13337615
b2 5×3×2 -0.77123312 201.77451227 201.00327915
b3 5×3×2 -0.93861918 206.32093308 205.38231390
stress -0.2985 -0.3529 -0.9586 0.0051 0.0178 -0.0026
Cl1 -0.01739 -0.01621 -0.00188
Cl2 -0.01703 -0.00183 -0.01415
Cl3 -0.08698 -0.03494 0.22574
Cl4 0.02270 -0.00030 -0.00170
Cl5 0.03134 0.02376 0.05575
Cl6 0.06497 0.00293 0.09162
Cl7 -0.03682 -0.01523 -0.11014
Cl8 0.04462 0.00510 -0.11035
Cl9 -0.03533 -0.03414 -0.10668
Cl10 0.03672 0.01187 0.06477
Cl11 -0.04485 -0.01473 0.01283
Cl12 0.04181 0.04035 -0.10594
Cl13 -0.01702 -0.01075 -0.01052
Cl14 -0.02126 -0.00105 0.00521
Cl15 0.01921 0.01446 -0.00026
Cl16 0.03964 0.00295 0.06072
Cl17 0.01997 0.05010 -0.02213
Cl18 -0.04461 -0.02388 -0.00543
Cl19 0.07255 0.03020 0.01771
Cl20 0.02023 0.04970 0.07111
Cl21 0.03736 0.02994 0.09633
Cl22 -0.03730 -0.01039 0.09394
Cl23 -0.02258 -0.00458 0.01186
Cl24 -0.01863 -0.00703 -0.00277
Cl25 0.04991 0.02062 -0.09995
Cl26 0.02521 0.00827 0.00037
Cl27 0.03399 -0.01005 0.03465
Cl28 0.02736 0.01303 -0.02742
Cl29 -0.06443 -0.01896 0.03776
Cl30 0.07452 0.02159 0.02498
Cl31 -0.01604 -0.00499 0.00582
Cl32 0.07972 0.01919 -0.02725
Cl33 -0.04867 -0.02186 0.03697
Zn1 -0.08435 -0.01607 -0.01194
Zn2 -0.06788 -0.03760 0.03128
Zn3 -0.08454 -0.04883 -0.00214
Dy1 0.05602 0.02763 0.00949
Dy2 -0.03988 -0.02435 -0.04583
Dy3 0.05045 0.02436 -0.00127
Bi1 -0.02455 0.00075 0.09460
Bi2 0.06431 0.01503 -0.23134
Bi3 0.00456 -0.00344 -0.12609
Bi4 -0.03172 -0.05758 0.05831
Bi5 -0.02162 0.01575 -0.13553
Bi6 -0.03368 -0.00877 0.05890

strain yz +2%
b1 5×3×2 0.17642564 198.95636548 199.13279112
b2 5×3×2 -0.77347811 201.77451227 201.00103416
b3 5×3×2 -0.94188267 206.32093308 205.37905041
stress -0.0051 -0.0449 -0.0330 0.4911 0.0532 -0.0104
Cl1 -0.05201 -0.02218 0.00034
Cl2 -0.03434 -0.01097 0.01406
Cl3 -0.02833 -0.05150 0.06581
Cl4 0.01196 0.04090 -0.01103
Cl5 -0.01453 -0.00587 -0.05673
Cl6 -0.03191 -0.02727 0.00732
Cl7 0.00455 0.02569 0.02002
Cl8 0.00623 0.07871 -0.01040
Cl9 -0.00678 0.00361 0.03321
Cl10 -0.01225 -0.06775 -0.02336
Cl11 0.00225 0.00699 0.02015
Cl12 0.03834 0.03203 -0.07857
Cl13 -0.01283 0.04163 0.01322
Cl14 0.04285 0.02517 0.01028
Cl15 -0.01399 0.00154 -0.01425
Cl16 0.00629 -0.03670 -0.00653
Cl17 0.04495 0.06267 -0.09928
Cl18 0.00934 -0.00003 0.04739
Cl19 -0.03221 0.00394 -0.04430
Cl20 -0.03698 -0.06259 -0.09035
Cl21 -0.01097 -0.06672 -0.04845
Cl22 -0.00919 -0.06699 0.02356
Cl23 0.01169 -0.02767 0.00094
Cl24 0.04707 0.03995 0.01674
Cl25 0.03637 0.02050 -0.04012
Cl26 -0.00164 0.00842 -0.00979
Cl27 0.02742 0.01550 0.04276
Cl28 0.00822 0.02128 -0.02667
Cl29 -0.01405 -0.03134 0.02923
Cl30 -0.01972 0.01154 -0.04673
Cl31 0.00391 -0.00805 0.00353
Cl32 0.01029 -0.01570 -0.01686
Cl33 0.00368 0.00411 0.05117
Zn1 -0.03237 0.02948 0.04478
Zn2 0.05289 0.04309 0.06691
Zn3 -0.02470 0.01525 0.10016
Dy1 -0.00074 -0.02886 -0.04718
Dy2 -0.01136 -0.03305 0.03979
Dy3 -0.00192 0.00983 -0.04888
Bi1 -0.00389 -0.00678 0.01702
Bi2 0.06014 0.00728 -0.03113
Bi3 0.02147 0.03585 -0.00220
Bi4 -0.04549 -0.03360 0.11439
Bi5 -0.00931 0.01804 -0.04987
Bi6 0.01163 0.00062 0.01991

strain yz -2%
b1 5×3×2 0.17395165 198.95636548 199.13031713
b2 5×3×2 -0.77240178 201.77451227 201.00211048
b3 5×3×2 -0.93642058 206.32093308 205.38451250
stress -0.0163 0.0040 -0.0096 -0.4938 -0.0533 0.0006
Cl1 0.05091 0.02047 -0.00109
Cl2 0.03392 0.00777 -0.01416
Cl3 0.02713 0.05178 -0.06229
Cl4 -0.01075 -0.03704 0.01038
Cl5 0.01694 0.01258 0.05792
Cl6 0.03467 0.02599 -0.00096
Cl7 -0.00887 -0.03204 -0.02592
Cl8 0.00005 -0.07267 0.00130
Cl9 0.00420 -0.00517 -0.03674
Cl10 0.01648 0.07141 0.02490
Cl11 -0.00482 -0.00964 -0.01947
Cl12 -0.03659 -0.03196 0.07538
Cl13 0.01253 -0.04128 -0.01499
Cl14 -0.04389 -0.02762 -0.01107
Cl15 0.01641 -0.00206 0.01451
Cl16 -0.00189 0.04245 0.00724
Cl17 -0.04080 -0.05226 0.09700
Cl18 -0.01238 -0.00686 -0.05005
Cl19 0.03737 -0.00132 0.04057
Cl20 0.04324 0.06544 0.09804
Cl21 0.01565 0.07327 0.05664
Cl22 0.00469 0.06002 -0.02013
Cl23 -0.01182 0.02852 -0.00027
Cl24 -0.04972 -0.04264 -0.01552
Cl25 -0.03274 -0.01843 0.03812
Cl26 0.00125 -0.00749 0.00913
Cl27 -0.02357 -0.01498 -0.04180
Cl28 -0.00461 -0.01650 0.02375
Cl29 0.01144 0.02986 -0.02714
Cl30 0.02757 -0.00616 0.04702
Cl31 -0.00500 0.00499 -0.00341
Cl32 -0.00709 0.02045 0.02190
Cl33 -0.00707 -0.00929 -0.05111
Zn1 0.02646 -0.03062 -0.04595
Zn2 -0.05740 -0.05049 -0.07251
Zn3 0.02014 -0.01116 -0.09913
Dy1 0.01144 0.03961 0.05439
Dy2 0.00123 0.01934 -0.03693
Dy3 0.01197 0.00421 0.04747
Bi1 -0.00272 0.00438 -0.01133
Bi2 -0.06315 -0.00945 0.02832
Bi3 -0.02068 -0.02787 -0.00383
Bi4 0.03407 0.01870 -0.11240
Bi5 0.00192 -0.02316 0.04274
Bi6 -0.01613 -0.01307 -0.01850

strain xz +2%
b1 5×3×2 0.17416126 198.95636548 199.13052675
b2 5×3×2 -0.76946282 201.77451227 201.00504945
b3 5×3×2 -0.94423513 206.32093308 205.37669795
stress -0.0324 -0.0030 -0.0555 0.0526 0.5200 -0.0001
Cl1 0.03055 -0.02482 0.03201
Cl2 0.00510 -0.02425 0.03686
Cl3 -0.11358 -0.03100 0.17470
Cl4 -0.00104 -0.00075 -0.03411
Cl5 0.01259 -0.01653 -0.04128
Cl6 -0.03689 -0.01497 -0.09271
Cl7 0.03328 0.00488 0.05512
Cl8 0.08786 -0.00068 -0.09417
Cl9 0.05908 0.01316 0.06360
Cl10 -0.04871 -0.03835 -0.05962
Cl11 0.00512 0.01284 0.07726
Cl12 0.09422 0.03265 -0.08330
Cl13 0.02709 -0.01938 0.02981
Cl14 -0.02590 0.01862 0.02932
Cl15 0.03914 -0.01038 -0.03703
Cl16 -0.04562 0.00030 -0.05840
Cl17 -0.02661 0.02627 -0.02146
Cl18 -0.02136 -0.00055 0.06907
Cl19 -0.02293 -0.02501 -0.12015
Cl20 -0.05201 -0.04142 -0.03802
Cl21 -0.06200 0.00244 -0.06581
Cl22 -0.04544 -0.02075 0.07518
Cl23 -0.03360 0.01475 0.02704
Cl24 -0.00373 0.02988 0.03232
Cl25 0.07272 0.03352 -0.08900
Cl26 -0.00128 -0.00249 -0.03734
Cl27 -0.01444 0.02332 -0.05413
Cl28 0.00481 0.00747 -0.03905
Cl29 -0.05925 -0.00840 0.12874
Cl30 -0.02828 -0.02547 -0.11484
Cl31 -0.00865 0.01236 0.02755
Cl32 0.06497 0.01204 -0.12571
Cl33 0.00986 -0.00732 0.07702
Zn1 -0.02256 -0.06118 0.15116
Zn2 -0.00443 0.05692 0.12739
Zn3 -0.05213 -0.02155 0.15650
Dy1 -0.01471 0.00648 -0.09953
Dy2 0.00876 -0.02132 0.07266
Dy3 0.02411 -0.02838 -0.10707
Bi1 -0.06624 0.02342 0.03276
Bi2 0.12259 0.07289 -0.14329
Bi3 0.03305 0.04795 -0.02338
Bi4 0.01054 0.00889 0.05115
Bi5 0.04182 0.01522 0.00573
Bi6 0.02412 -0.03133 0.04642

strain xz -2%
b1 5×3×2 0.17640427 198.95636548 199.13276975
b2 5×3×2 -0.77732047 201.77451227 200.99719179
b3 5×3×2 -0.93399499 206.32093308 205.38693809
stress -0.0103 -0.0161 0.0151 -0.0540 -0.5191 0.0062
Cl1 -0.03285 0.02838 -0.03415
Cl2 -0.00718 0.02525 -0.03766
Cl3 0.10928 0.02771 -0.16149
Cl4 0.00217 0.00025 0.03368
Cl5 -0.00735 0.01678 0.04173
Cl6 0.04156 0.01593 0.10108
Cl7 -0.04045 -0.00289 -0.05987
Cl8 -0.08326 -0.00067 0.09285
Cl9 -0.06325 -0.01339 -0.07153
Cl10 0.05457 0.03596 0.06379
Cl11 -0.01090 -0.01181 -0.08121
Cl12 -0.09014 -0.02773 0.07237
Cl13 -0.03046 0.02041 -0.02902
Cl14 0.02578 -0.01848 -0.03028
Cl15 -0.03632 0.00782 0.03823
Cl16 0.05182 -0.00067 0.06138
Cl17 0.03015 -0.02561 0.02339
Cl18 0.01484 -0.00050 -0.06532
Cl19 0.03349 0.02863 0.12604
Cl20 0.05638 0.04485 0.04374
Cl21 0.06516 -0.00145 0.06654
Cl22 0.03835 0.02074 -0.06980
Cl23 0.03217 -0.01269 -0.02864
Cl24 0.00218 -0.02719 -0.03015
Cl25 -0.06615 -0.02869 0.07984
Cl26 0.00209 0.00123 0.03661
Cl27 0.02234 -0.02482 0.05617
Cl28 -0.00088 -0.00768 0.03776
Cl29 0.05013 0.00665 -0.12243
Cl30 0.04346 0.02816 0.12213
Cl31 0.00641 -0.01345 -0.02602
Cl32 -0.05419 -0.00969 0.11500
Cl33 -0.01600 0.00682 -0.07971
Zn1 0.00957 0.05020 -0.15356
Zn2 -0.00642 -0.06599 -0.12049
Zn3 0.04017 0.01775 -0.15602
Dy1 0.02287 -0.01126 0.10492
Dy2 -0.01219 0.02508 -0.07832
Dy3 -0.01555 0.02601 0.10518
Bi1 0.06039 -0.02148 -0.02293
Bi2 -0.12035 -0.07325 0.13031
Bi3 -0.03237 -0.04840 0.01205
Bi4 -0.01471 -0.00569 -0.04667
Bi5 -0.04878 -0.01144 -0.01726
Bi6 -0.02558 0.03034 -0.04227

strain xy +2%
b1 5×3×2 0.17063759 198.95636548 199.12700307
b2 5×3×2 -0.77112082 201.77451227 201.00339145
b3 5×3×2 -0.94051579 206.32093308 205.38041729
stress -0.3146 0.0874 -0.0050 -0.0060 -0.0032 0.6544
Cl1 0.00341 0.11142 -0.02730
Cl2 0.03831 0.11147 -0.02070
Cl3 0.00770 0.02206 -0.02177
Cl4 0.01485 -0.10801 0.00073
Cl5 -0.01103 -0.08015 -0.02412
Cl6 0.04516 -0.05677 -0.02164
Cl7 -0.01550 0.07913 -0.00278
Cl8 0.05957 -0.06529 -0.01774
Cl9 0.02448 0.07328 -0.01285
Cl10 -0.01562 -0.08142 -0.01065
Cl11 -0.01990 0.08008 0.00949
Cl12 -0.13723 0.05338 0.02990
Cl13 0.00445 0.10035 -0.00935
Cl14 -0.04877 0.08578 0.02615
Cl15 0.04865 -0.11662 -0.00523
Cl16 0.03818 -0.09650 0.00488
Cl17 -0.03244 -0.08565 0.05217
Cl18 0.02127 0.05924 0.01390
Cl19 -0.01414 -0.06423 -0.04523
Cl20 -0.12486 0.03405 -0.03143
Cl21 0.06238 -0.07245 0.01751
Cl22 -0.02252 0.09028 0.00003
Cl23 -0.05818 0.09043 0.01611
Cl24 -0.01360 0.11241 0.02408
Cl25 0.00194 0.01645 0.03986
Cl26 0.00708 -0.11476 -0.00133
Cl27 0.07462 -0.08098 0.04711
Cl28 0.01285 -0.08410 0.01322
Cl29 -0.02185 0.05351 -0.00222
Cl30 -0.01177 -0.06503 -0.02141
Cl31 -0.08464 0.11645 0.00356
Cl32 -0.01159 -0.03667 0.02055
Cl33 0.00120 0.06516 0.00304
Zn1 0.12440 -0.08393 -0.03243
Zn2 0.11609 -0.07344 0.02179
Zn3 0.09215 -0.03334 -0.00022
Dy1 0.01237 0.01511 0.00343
Dy2 -0.05945 0.00721 -0.00906
Dy3 0.00233 0.02380 -0.01247
Bi1 -0.06026 -0.02015 0.01446
Bi2 -0.02819 0.03408 0.02666
Bi3 -0.03298 0.04187 0.00417
Bi4 0.05073 0.02277 -0.04094
Bi5 -0.05376 -0.01890 -0.02687
Bi6 0.01413 -0.06136 0.00492

strain xy -2%
b1 5×3×2 0.17985154 198.95636548 199.13621702
b2 5×3×2 -0.77560106 201.77451227 200.99891121
b3 5×3×2 -0.93768261 206.32093308 205.38325047
stress 0.2627 -0.1437 -0.0132 0.0049 0.0031 -0.6445
Cl1 -0.01561 -0.11412 0.02440
Cl2 -0.04937 -0.11811 0.02055
Cl3 -0.00840 -0.02370 0.02140
Cl4 -0.00342 0.11006 -0.00176
Cl5 0.01259 0.08326 0.02470
Cl6 -0.04093 0.05563 0.02183
Cl7 0.01078 -0.07914 -0.00129
Cl8 -0.05216 0.06056 0.01337
Cl9 -0.02697 -0.07701 0.01149
Cl10 0.01820 0.08397 0.01401
Cl11 0.01453 -0.07961 -0.00679
Cl12 0.12516 -0.04747 -0.03375
Cl13 -0.01821 -0.10289 0.00718
Cl14 0.04170 -0.08721 -0.02672
Cl15 -0.03301 0.11649 0.00372
Cl16 -0.03214 0.09909 -0.00049
Cl17 0.03383 0.09021 -0.05339
Cl18 -0.02348 -0.06219 -0.01509
Cl19 0.01507 0.06456 0.04243
Cl20 0.11786 -0.02999 0.03526
Cl21 -0.05306 0.06831 -0.01311
Cl22 0.01774 -0.09405 0.00625
Cl23 0.04615 -0.08815 -0.01424
Cl24 0.00133 -0.11379 -0.02306
Cl25 -0.00030 -0.01910 -0.04104
Cl26 0.00502 0.11760 0.00067
Cl27 -0.06681 0.08015 -0.04119
Cl28 -0.00887 0.08643 -0.01824
Cl29 0.01818 -0.05456 -0.00067
Cl30 0.01775 0.06830 0.02081
Cl31 0.07301 -0.11608 -0.00082
Cl32 0.01138 0.03693 -0.01890
Cl33 -0.00358 -0.06615 -0.00088
Zn1 -0.11531 0.07575 0.03019
Zn2 -0.10584 0.06630 -0.02400
Zn3 -0.08570 0.03756 0.00121
Dy1 -0.01806 -0.02346 0.00230
Dy2 0.06621 0.00057 0.00963
Dy3 -0.00853 -0.02545 0.00957
Bi1 0.06594 0.03110 -0.00838
Bi2 0.02750 -0.03172 -0.02645
Bi3 0.02229 -0.04245 -0.00719
Bi4 -0.04690 -0.01928 0.03878
Bi5 0.05620 0.02100 0.02441
Bi6 -0.00178 0.06186 -0.00665
```

A change of one cycle is a polarisation of one electron's charge times that vector over the volume. For the strain xz the phases change by -0.00224, 0.00786, -0.01024 over 4%. Multiplying by the unstrained vectors, dividing by 1178.69 Å³ and by the strain, and taking 1 e/Å² as 16.022 C/m² gives -0.004, 0.014, -0.060 C/m² along x, y and z. Here and below a 3×6 matrix has the polarisation along x, y and z as rows and the strains xx, yy, zz, yz, xz and xy as columns. With the atoms held, and averaged over the symmetry, the piezoelectric tensor e in C/m² is:

```
 0.045  -0.019  -0.025   0.001  -0.004  -0.017
-0.023   0.052  -0.032  -0.012   0.014   0.012
 0.009  -0.004  -0.011  -0.032  -0.060  -0.017
```

Real atoms don't stay put. The strain's forces on them, Λ, shift them by Φ⁻¹Λ, where Φ is the force constants, and the Born charges turn those shifts into a polarisation. The shifts, in Å for a strain of 1, are the following for one atom of each site, along x, y and z:

| Site | xx | yy | zz | yz | xz | xy |
| --- | --- | --- | --- | --- | --- | --- |
| Cl1 | 0.98 0.23 -0.46 | -0.04 1.82 -1.66 | -0.82 0.92 -2.31 | -0.07 -2.61 1.05 | -0.46 0.73 0.50 | 0.25 0.79 -0.06 |
| Cl2 | 1.88 -0.25 -0.32 | 0.02 1.72 0.44 | 1.42 1.16 1.89 | -0.64 1.87 1.19 | 0.47 -0.64 1.27 | -0.03 1.14 -0.55 |
| Cl3 | -0.42 -0.65 -1.06 | -1.47 0.51 -2.77 | -0.82 0.01 -4.47 | 0.06 -6.06 0.66 | -1.99 1.12 -0.07 | -0.15 0.97 0.43 |
| Cl4 | -1.51 0.51 0.24 | -0.48 -1.43 0.07 | -0.63 0.13 0.06 | 0.47 -0.33 0.07 | 0.11 0.07 -1.41 | 0.33 -1.19 -0.19 |
| Cl5 | -0.71 0.15 0.53 | 0.73 -1.54 0.69 | -0.28 0.54 1.52 | 0.07 1.13 0.27 | 0.47 -0.49 -0.57 | -0.15 -0.86 -0.38 |
| Cl6 | -1.12 0.85 0.04 | -0.44 0.12 -0.65 | -0.94 -0.37 -2.05 | 0.00 -2.44 0.73 | -0.20 0.61 -1.16 | 0.54 -1.14 0.00 |
| Cl7 | 1.38 -0.20 -0.08 | 1.26 1.04 -0.70 | -0.49 0.25 1.86 | 0.41 0.92 -0.44 | 0.41 0.00 0.60 | -0.41 0.65 0.37 |
| Cl8 | -0.29 0.84 1.14 | -0.69 -0.67 1.40 | 2.28 0.57 4.23 | -0.68 4.62 0.90 | 1.11 -0.52 -0.29 | 0.28 -1.14 -0.51 |
| Cl9 | 2.19 0.14 0.51 | 1.72 2.77 1.35 | 3.60 0.63 4.17 | -2.32 2.38 2.32 | 1.24 -0.93 1.27 | 0.29 0.96 -0.84 |
| Cl10 | -1.46 0.04 -0.66 | -0.54 -2.38 -1.28 | -1.92 0.93 -4.24 | -0.26 -4.10 1.31 | -0.63 0.59 -1.38 | 0.59 -0.99 0.11 |
| Cl11 | 0.98 0.00 -0.22 | 0.11 1.10 -0.60 | -0.40 0.60 -1.30 | 0.31 -1.17 0.56 | -0.05 0.48 0.81 | 0.00 0.86 0.13 |
| Cl12 | 0.23 -2.03 0.20 | 0.08 -2.94 -0.22 | -1.43 -3.11 1.51 | 0.59 -0.97 -2.40 | 0.26 -0.07 0.17 | -0.86 1.53 0.20 |
| Cl13 | 1.94 -0.57 0.58 | 0.33 1.24 1.39 | 0.66 0.73 2.19 | -0.38 2.71 -0.27 | 0.39 -0.78 1.31 | -0.35 0.97 -0.61 |
| Cl14 | 1.18 -0.74 -0.49 | -0.36 0.39 -1.35 | -0.51 -0.25 -2.02 | 0.64 -2.24 -0.92 | -0.73 0.50 0.85 | -0.19 0.95 0.55 |
| Cl15 | -1.78 0.92 0.27 | -0.49 -0.67 0.71 | -0.90 0.12 -0.50 | 0.25 0.33 -0.26 | 0.07 0.08 -1.42 | 0.25 -1.64 -0.04 |
| Cl16 | -0.75 0.82 -0.45 | -1.18 -1.03 0.65 | 1.14 0.87 -0.08 | 0.18 1.54 -0.68 | 0.16 -0.12 -0.94 | 0.34 -1.18 -0.32 |
| Cl17 | -0.94 0.13 -0.34 | 0.16 -2.06 -0.81 | -1.04 0.28 -1.82 | 1.17 -1.84 -1.16 | -0.76 0.66 -0.70 | -0.38 -0.79 0.67 |
| Cl18 | 0.86 0.01 0.06 | -0.73 2.12 0.21 | 0.64 0.21 0.48 | 0.45 0.38 0.58 | -0.03 -0.13 0.86 | 0.09 0.47 -0.07 |
| Cl19 | -1.94 0.54 -0.79 | -0.62 0.99 0.71 | -1.53 -0.22 1.11 | -0.94 4.08 -1.25 | -0.24 -0.96 -0.94 | -0.02 -1.45 -0.17 |
| Cl20 | 0.40 -2.55 0.36 | 0.00 -3.75 -0.04 | -0.70 -3.62 -1.16 | -0.49 1.78 -2.88 | -0.38 -1.47 0.53 | -0.94 2.00 -0.47 |
| Cl21 | -2.03 1.00 -0.80 | -1.80 -0.30 -2.14 | -1.09 -0.12 -4.44 | 0.86 -3.85 -1.03 | -1.37 1.01 -0.71 | 0.43 -1.57 0.83 |
| Cl22 | 1.15 -0.37 -0.30 | 0.94 1.12 -0.59 | -0.97 -0.31 -2.18 | 0.56 -1.64 -0.03 | -0.40 0.40 0.91 | -0.59 0.79 0.01 |
| Cl23 | 1.36 -0.52 -0.14 | -0.40 0.07 -1.07 | -0.37 -0.06 -1.96 | 0.42 -2.83 0.09 | -0.36 0.85 1.10 | -0.01 0.90 0.65 |
| Cl24 | 2.20 -0.18 0.01 | 1.45 1.26 1.09 | 1.60 0.35 1.85 | -0.84 3.19 1.25 | 0.42 -0.31 1.47 | -0.35 0.79 -0.18 |
| Cl25 | 0.43 -0.71 0.65 | 0.77 0.04 1.05 | 0.66 -2.01 2.50 | 0.08 -0.65 0.34 | 0.48 0.21 -0.47 | 0.40 1.13 0.16 |
| Cl26 | -1.54 0.77 -0.02 | 0.12 -0.82 -0.30 | -0.60 -0.03 0.16 | 0.49 -0.32 -0.74 | 0.03 0.30 -1.25 | 0.08 -1.30 0.34 |
| Cl27 | -0.90 1.15 0.57 | -0.43 1.05 1.48 | 0.29 -0.08 1.18 | 0.16 2.23 0.09 | 0.32 -0.18 -0.78 | 0.13 -1.50 -0.19 |
| Cl28 | -1.30 0.76 0.12 | -1.05 -0.79 -0.75 | -0.09 0.39 -0.95 | 0.36 -1.83 -0.43 | -0.19 0.57 -1.02 | 0.54 -1.19 0.49 |
| Cl29 | 1.12 -0.50 -0.06 | -0.10 0.05 0.09 | 0.47 0.61 0.18 | 0.20 1.30 0.13 | 0.06 0.03 1.13 | -0.31 0.90 0.01 |
| Cl30 | -0.25 0.71 0.78 | 1.47 -0.84 2.67 | 1.12 1.70 3.05 | -1.14 2.58 -0.04 | 0.72 -0.61 -0.65 | 0.07 -0.72 -0.27 |
| Cl31 | 1.60 -1.46 -0.13 | 2.26 0.63 2.18 | 1.34 -1.91 0.99 | -0.87 2.89 0.44 | 0.42 -1.51 0.49 | -0.27 1.29 -0.78 |
| Cl32 | -1.81 0.59 0.32 | -0.74 -1.34 -1.00 | -2.67 -0.61 -1.68 | 1.14 -2.89 -0.98 | 0.23 1.07 -1.14 | 0.28 -1.05 0.49 |
| Cl33 | 0.90 -0.29 -0.36 | -0.12 0.99 -1.07 | -0.07 0.10 -0.80 | 0.43 -1.05 -0.41 | -0.05 0.23 0.69 | 0.00 0.55 0.35 |
| Zn1 | 1.06 0.58 0.91 | 2.12 1.15 2.42 | 3.22 1.06 4.02 | -1.70 2.07 0.74 | 0.99 -0.97 0.61 | 0.45 0.55 -0.69 |
| Zn2 | -0.71 -0.54 0.20 | 0.18 -2.08 -0.53 | -0.17 -1.66 -1.44 | 0.81 -0.73 -0.71 | 0.30 0.27 -0.02 | -0.09 0.98 0.41 |
| Zn3 | -0.81 -1.11 -0.58 | 0.74 -1.25 0.78 | 0.40 -1.55 1.95 | -0.07 2.96 -0.68 | -0.42 -1.49 0.37 | -0.54 0.97 -0.30 |
| Dy1 | 0.57 0.32 -0.15 | 0.66 0.65 -0.21 | -0.71 0.03 -0.20 | 0.42 -0.29 -0.05 | 0.17 0.18 -0.21 | 0.03 -0.17 0.06 |
| Dy2 | -0.21 -0.04 0.21 | -0.57 -0.13 0.94 | 0.87 0.50 2.13 | -0.20 2.27 0.05 | 0.25 -0.52 0.12 | -0.12 -0.26 -0.32 |
| Dy3 | 0.39 0.23 -0.10 | 0.50 -0.06 -0.33 | -0.56 -0.03 -0.20 | 0.63 0.05 -0.46 | -0.04 0.17 -0.04 | -0.21 -0.08 0.16 |
| Bi1 | 0.10 -0.03 0.53 | 0.46 -0.71 1.52 | 2.06 0.92 1.53 | -1.23 2.50 1.92 | 0.45 -0.54 0.60 | -0.05 0.13 -0.65 |
| Bi2 | -1.08 0.26 -0.69 | -1.24 1.64 -2.29 | -1.46 0.34 -2.46 | 0.00 -3.31 0.78 | -0.83 0.82 -0.64 | 0.28 -0.61 0.50 |
| Bi3 | 0.40 0.30 0.29 | 0.69 -0.08 -0.13 | -0.81 0.27 0.45 | 0.23 -0.45 0.62 | -0.05 0.23 -0.24 | 0.00 -0.02 0.07 |
| Bi4 | -1.06 0.32 -0.24 | -1.55 0.98 -0.25 | -0.48 0.40 -2.82 | 0.49 -2.28 -0.52 | -0.55 0.63 0.08 | 0.20 -0.66 0.25 |
| Bi5 | 0.12 0.06 0.28 | -0.15 0.00 0.75 | 0.85 0.52 2.60 | -0.28 2.56 -0.22 | 0.45 -0.36 0.33 | -0.28 -0.22 -0.12 |
| Bi6 | -0.81 0.52 -0.36 | -1.55 1.42 -1.83 | -0.19 0.80 -2.50 | 0.22 -2.46 0.45 | -0.24 0.76 0.00 | 0.45 -0.55 0.54 |

They add this to e, in C/m²:

```
-0.136  -0.085   0.097  -0.026   0.008   0.024
 0.061   0.232   0.125   0.080  -0.003  -0.034
 0.003   0.048   0.138   0.128   0.099   0.005
```

So the whole tensor is:

```
-0.091  -0.105   0.072  -0.024   0.004   0.007
 0.038   0.284   0.093   0.069   0.011  -0.021
 0.012   0.045   0.127   0.096   0.039  -0.011
```

Its largest entry has a size of 0.28 ± 0.01 C/m². Worked out again, it changes by 0.001 with every frequency raised by 0.04%, as the tests moved the first frozen mode, with its noise added in quadrature; by 0.004 with the Born charges raised by the program's estimate of their error. In quadrature those give 0.004.

The same shifts lower the elastic constants by ΛᵀΦ⁻¹Λ/V, from a mean of 96.5 GPa for C₁₁, C₂₂ and C₃₃ with the atoms held to 33.4. At zero field, in GPa, they are:

```
24.1  12.1   6.2  -0.1  -0.3  -1.1
12.1  48.8   9.9  -2.7  -0.3  -7.5
 6.2   9.9  27.2  -0.9  -2.2  -0.2
-0.1  -2.7  -0.9   8.0  -0.5   0.5
-0.3  -0.3  -2.2  -0.5   7.6   0.5
-1.1  -7.5  -0.2   0.5   0.5  10.8
```

The response to a stress is d = e C⁻¹, in pC/N:

```
-3.72  -2.49   4.40  -3.30   1.34  -1.30
-2.26   6.92   2.09  11.28   2.90   1.99
-1.23   0.61   5.81  13.61   7.78  -1.60
```

Over all directions, the largest longitudinal coefficient, the charge on two faces for a force across them, is 14.5 ± 0.4 pC/N, along (0.10, 0.66, 0.74). Worked out again, it changes by 0.08 with every frequency raised by 0.04%, as the tests moved the first frozen mode, with its noise added in quadrature; by 0.31 with the Born charges raised by the program's estimate of their error. In quadrature those give 0.32. The strained cells' mesh, cutoff and step weren't tested, and aren't in these error bars. In Kelvin's form, which doubles the shear constants, the lowest eigenvalue of the elastic constants is 13.3 GPa.

The log of the vibrations tells of the 4f electrons.

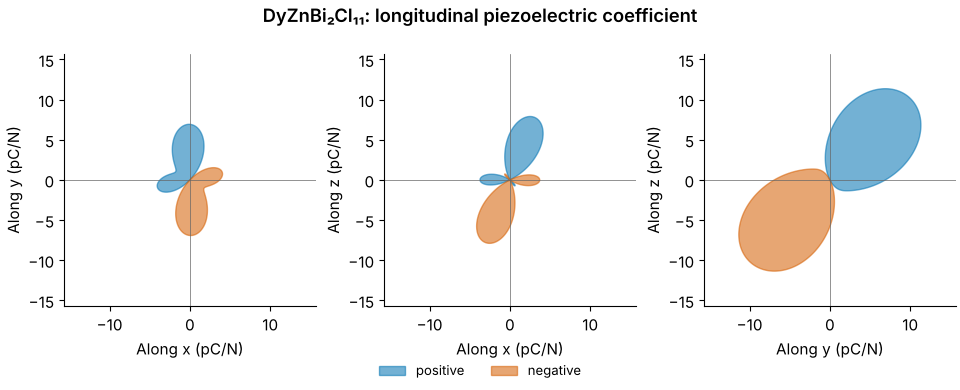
The longitudinal piezoelectric coefficient of ordering F3-1 (P1) in the three Cartesian planes. The distance from the centre is its size along that direction, and the colour its sign. A plane that looks empty has almost none.

#### Polarisation

The point group 1 is polar. A polarisation has a meaning only against a non-polar reference, and the nearest centrosymmetric arrangement that was found in this cell needs an atom to move by 3.29 Å, so none is given.

#### Second harmonics

Third-order perturbation theory in r²SCAN gives the electrons' static second-order susceptibility, half of which is the second-harmonic tensor. In pm/V, with the harmonic's polarisation as rows and the pump's pairs xx, yy, zz, yz, xz and xy as columns, it returned the susceptibility:

```
 1.6330   1.6781   0.4876  -0.2166  -0.0356  -0.4524
-0.4524  -2.6902   0.3507  -0.6567  -0.2166   1.6781
-0.0356  -0.6567  -0.3465   0.3507   0.4876  -0.2166
```

Halved and averaged over the symmetry, that is:

```
 0.817   0.839   0.244  -0.108  -0.018  -0.226
-0.226  -1.345   0.175  -0.328  -0.108   0.839
-0.018  -0.328  -0.173   0.175   0.244  -0.108
```

The largest static second-harmonic coefficient is d₂₂ = -1.35 ± 0.06 pm/V, and the root mean square for a powder is 1.00. That error bar is the program's own bound. These are the limits at long wavelength. The indices' dispersion, which decides whether the phases can be matched, isn't included.

These values belong to single orderings and aren't averaged. A disordered crystal that holds each ordering and its inverse equally has no net piezoelectricity, polarisation or second harmonic.

The error bars are numerical, and rounded up. They leave out the functional's own error, which is usually the larger, and all effects of temperature.

```
Our DFT code, r²SCAN+rVV10, the stress and forces of a strained cell: 45 atoms (P1 at rest), 5×3×2 k-points, 500 eV, 28 s (median of 12 runs) on one NVIDIA H100 GPU
Our DFT code, r²SCAN+rVV10, the stress and forces of a strained cell: 45 atoms (P1 at rest), 5×3×2 k-points, 500 eV, 29 s (median of 12 runs) on one NVIDIA H100 GPU
```

### Limits

All values are at 0 K, for a single domain.

## Infrared spectrum and reflectivity: polymorph F3 of DyZnBi2Cl11

Polymorph F3 of DyZnBi2Cl11 has several orderings, and each that is calculated stands for those nearest to it. At 300 K, ordering F3-18 (P1) stands for 66% and ordering F3-1 (P1) stands for 31% of the polymorph. Orderings that stand for the other 3% weren't taken further.

### Ordering F3-18 (P1)

#### The lines

A vibration absorbs infrared light if it moves charge. Its dipole p is the sum over the atoms of the Born charge times the mass-weighted eigenvector over the root of the mass. The modes are from r²SCAN+rVV10 and the Born charges from r²SCAN, both in our DFT code. A line's strength, averaged over directions, is 974.88 |p|² in km/mol of cells, with p in e/√amu. For the strongest, at 96 cm⁻¹ (A), that is 974.88 × 0.34519 = 336.5 km/mol, or 112.2 for each of the cell's 3 formula units.

The log of the vibrations tells of the 4f electrons.

| cm⁻¹ | µm | Symmetry | Strength (km/mol per formula unit) | Share of all (%) | Share along x, y, z (%) | Kinetic energy and motion |
| --- | --- | --- | --- | --- | --- | --- |
| 23.2 | 431.4 | A | 1.21 | 0.0 | 0 1 99 | Bi 48%, Cl 36% |
| 25.4 | 393.7 | A | 0.710 | 0.0 | 13 80 7 | Bi 56%, Cl 30% |
| 27.2 | 368.0 | A | 1.40 | 0.0 | 14 83 3 | Bi 46%, Cl 34% |
| 31.6 | 316.7 | A | 0.448 | 0.0 | 4 22 74 | Bi 50%, Cl 28% |
| 33.8 | 296.0 | A | 0.529 | 0.0 | 56 35 9 | Bi 63%, Cl 29% |
| 34.2 | 292.5 | A | 0.566 | 0.0 | 3 74 23 | Bi 47%, Cl 35%, Zn 16% |
| 36.2 | 276.0 | A | 1.31 | 0.0 | 12 64 24 | Bi 65%, Cl 25% |
| 37.7 | 265.0 | A | 0.420 | 0.0 | 0 2 98 | Bi 75%, Cl 18% |
| 40.1 | 249.6 | A | 1.57 | 0.1 | 16 71 13 | Bi 76%, Cl 17% |
| 41.7 | 240.0 | A | 0.891 | 0.0 | 10 40 50 | Bi 60%, Cl 26% |
| 43.5 | 230.1 | A | 3.06 | 0.1 | 7 86 7 | Bi 40%, Cl 29%, Zn 17% |
| 44.3 | 225.6 | A | 6.13 | 0.2 | 16 84 0 | Bi 66%, Cl 18% |
| 47.8 | 209.1 | A | 7.27 | 0.3 | 16 63 21 | Dy 35%, Bi 32%, Cl 25% |
| 48.3 | 206.9 | A | 5.46 | 0.2 | 1 23 76 | Dy 44%, Bi 29%, Cl 24% |
| 50.9 | 196.3 | A | 4.90 | 0.2 | 8 13 78 | Dy 41%, Bi 34%, Cl 22% |
| 53.8 | 186.0 | A | 4.79 | 0.2 | 14 84 2 | Dy 32%, Bi 31%, Cl 22% |
| 55.6 | 179.9 | A | 5.95 | 0.2 | 1 4 94 | Cl 35%, Zn 27%, Dy 23% |
| 56.5 | 176.9 | A | 6.98 | 0.2 | 6 13 80 | Cl 42%, Bi 27%, Zn 24% |
| 61.3 | 163.2 | A | 6.48 | 0.2 | 10 82 8 | Cl 42%, Zn 25%, Dy 19% |
| 63.0 | 158.8 | A | 1.58 | 0.1 | 3 88 9 | Cl 51%, Dy 20%, Bi 17% |
| 64.5 | 155.1 | A | 3.88 | 0.1 | 20 68 12 | Bi 33%, Cl 33%, Dy 19% |
| 67.6 | 147.9 | A | 14.4 | 0.5 | 17 82 2 | Cl 64%, Bi 22% |
| 70.6 | 141.6 | A | 4.01 | 0.1 | 6 35 59 | Cl 67%, Zn 16% |
| 71.0 | 140.8 | A | 1.38 | 0.0 | 89 10 1 | Cl 59%, Zn 24% |
| 74.5 | 134.3 | A | 1.93 | 0.1 | 5 43 52 | Cl 56%, Bi 34% |
| 75.2 | 133.0 | A | 6.38 | 0.2 | 16 75 8 | Cl 57%, Bi 24%, Zn 16% |
| 77.5 | 129.0 | A | 22.2 | 0.8 | 6 75 19 | Cl 75% |
| 80.1 | 124.9 | A | 2.49 | 0.1 | 0 30 70 | Cl 75% |
| 82.8 | 120.7 | A | 8.82 | 0.3 | 10 46 44 | Cl 55%, Bi 27% |
| 83.5 | 119.7 | A | 75.1 | 2.6 | 8 85 7 | Cl 53%, Bi 38% |
| 86.1 | 116.2 | A | 89.1 | 3.1 | 11 46 44 | Cl 68% |
| 86.8 | 115.2 | A | 13.6 | 0.5 | 5 70 25 | Cl 70% |
| 87.6 | 114.1 | A | 79.7 | 2.8 | 6 87 6 | Cl 73% |
| 89.0 | 112.3 | A | 56.5 | 2.0 | 12 64 24 | Cl 46%, Bi 25%, Dy 19% |
| 91.7 | 109.0 | A | 57.3 | 2.0 | 14 86 0 | Cl 79% |
| 93.3 | 107.2 | A | 67.5 | 2.4 | 6 44 50 | Cl 70% |
| 95.3 | 104.9 | A | 47.1 | 1.6 | 4 92 5 | Cl 62%, Bi 21% |
| 95.8 | 104.3 | A | 112 | 3.9 | 13 81 6 | Cl 69%, Bi 22% |
| 96.4 | 103.7 | A | 48.7 | 1.7 | 14 77 9 | Cl 67% |
| 99.4 | 100.6 | A | 1.81 | 0.1 | 3 95 2 | Cl 77% |
| 100.2 | 99.8 | A | 101 | 3.5 | 13 80 6 | Cl 65%, Bi 24% |
| 101.1 | 98.9 | A | 28.5 | 1.0 | 8 75 18 | Cl 81% |
| 102.4 | 97.6 | A | 2.09 | 0.1 | 28 28 44 | Cl 69%, Bi 22% |
| 103.6 | 96.5 | A | 24.0 | 0.8 | 12 83 5 | Cl 55%, Bi 27% |
| 104.8 | 95.4 | A | 111 | 3.9 | 14 86 0 | Cl 62%, Dy 21% |
| 107.1 | 93.4 | A | 13.6 | 0.5 | 5 94 1 | Cl 76% |
| 109.4 | 91.4 | A | 96.7 | 3.4 | 5 87 8 | Cl 75% |
| 111.3 | 89.8 | A | 14.0 | 0.5 | 3 47 51 | Cl 78% |
| 114.4 | 87.4 | A | 29.1 | 1.0 | 0 35 65 | Cl 68%, Bi 17% |
| 115.0 | 87.0 | A | 24.7 | 0.9 | 8 90 2 | Cl 70%, Dy 18% |
| 117.8 | 84.9 | A | 4.43 | 0.2 | 3 97 0 | Cl 81% |
| 121.4 | 82.4 | A | 35.1 | 1.2 | 4 14 82 | Cl 80% |
| 122.5 | 81.7 | A | 72.6 | 2.5 | 1 7 92 | Cl 84% |
| 125.5 | 79.7 | A | 12.0 | 0.4 | 34 3 64 | Cl 86% |
| 125.8 | 79.5 | A | 44.4 | 1.6 | 7 85 9 | Cl 78% |
| 126.9 | 78.8 | A | 51.7 | 1.8 | 9 57 34 | Cl 76%, Dy 16% |
| 129.2 | 77.4 | A | 28.4 | 1.0 | 7 9 84 | Cl 76% |
| 129.7 | 77.1 | A | 10.8 | 0.4 | 27 70 2 | Cl 83% |
| 134.0 | 74.6 | A | 8.59 | 0.3 | 13 78 9 | Cl 68%, Zn 22% |
| 134.8 | 74.2 | A | 51.6 | 1.8 | 7 88 5 | Cl 74% |
| 136.5 | 73.3 | A | 12.3 | 0.4 | 22 78 0 | Cl 88% |
| 138.3 | 72.3 | A | 2.32 | 0.1 | 31 53 16 | Cl 87% |
| 139.0 | 71.9 | A | 2.38 | 0.1 | 71 3 26 | Cl 87% |
| 140.1 | 71.4 | A | 2.13 | 0.1 | 39 18 43 | Cl 91% |
| 142.1 | 70.4 | A | 0.716 | 0.0 | 5 0 95 | Cl 90% |
| 146.6 | 68.2 | A | 53.1 | 1.9 | 32 68 0 | Cl 89% |
| 151.7 | 65.9 | A | 12.2 | 0.4 | 7 42 52 | Cl 94% |
| 153.1 | 65.3 | A | 2.86 | 0.1 | 2 36 62 | Cl 94% |
| 154.7 | 64.7 | A | 14.2 | 0.5 | 2 10 88 | Cl 93% |
| 156.2 | 64.0 | A | 29.6 | 1.0 | 9 3 88 | Cl 96% |
| 161.3 | 62.0 | A | 11.5 | 0.4 | 10 0 90 | Cl 95% |
| 163.1 | 61.3 | A | 11.2 | 0.4 | 33 12 55 | Cl 93% |
| 165.1 | 60.6 | A | 41.9 | 1.5 | 38 53 9 | Cl 94% |
| 166.9 | 59.9 | A | 24.3 | 0.9 | 8 45 48 | Cl 97% |
| 167.6 | 59.7 | A | 33.5 | 1.2 | 21 1 78 | Cl 94% |
| 174.7 | 57.2 | A | 18.3 | 0.6 | 23 1 76 | Cl 93% |
| 176.9 | 56.5 | A | 37.5 | 1.3 | 30 4 65 | Cl 93% |
| 179.2 | 55.8 | A | 5.51 | 0.2 | 26 12 62 | Cl 95% |
| 181.3 | 55.1 | A | 6.63 | 0.2 | 40 40 20 | Cl 96% |
| 184.2 | 54.3 | A | 2.59 | 0.1 | 4 55 41 | Cl 94% |
| 184.5 | 54.2 | A | 19.9 | 0.7 | 3 95 2 | Cl 92% |
| 190.1 | 52.6 | A | 11.2 | 0.4 | 72 20 8 | Cl 94% |
| 190.5 | 52.5 | A | 30.0 | 1.1 | 2 90 7 | Cl 95% |
| 191.7 | 52.2 | A | 17.0 | 0.6 | 0 67 33 | Cl 93% |
| 194.4 | 51.4 | A | 7.02 | 0.2 | 7 4 89 | Cl 91% |
| 196.8 | 50.8 | A | 32.0 | 1.1 | 24 13 63 | Cl 92% |
| 199.5 | 50.1 | A | 15.6 | 0.5 | 89 3 8 | Cl 91% |
| 199.9 | 50.0 | A | 16.3 | 0.6 | 33 0 67 | Cl 94% |
| 204.2 | 49.0 | A | 3.24 | 0.1 | 45 13 42 | Cl 95% |
| 205.4 | 48.7 | A | 12.0 | 0.4 | 80 10 10 | Cl 95% |
| 207.3 | 48.2 | A | 36.5 | 1.3 | 6 37 57 | Cl 92% |
| 207.6 | 48.2 | A | 5.72 | 0.2 | 4 85 10 | Cl 93% |
| 212.5 | 47.1 | A | 10.5 | 0.4 | 50 23 27 | Cl 92% |
| 214.2 | 46.7 | A | 2.63 | 0.1 | 25 16 59 | Cl 95% |
| 217.3 | 46.0 | A | 32.6 | 1.1 | 4 4 93 | Cl 91% |
| 218.0 | 45.9 | A | 15.5 | 0.5 | 43 17 40 | Cl 93% |
| 220.3 | 45.4 | A | 25.5 | 0.9 | 22 3 76 | Cl 96% |
| 221.9 | 45.1 | A | 32.2 | 1.1 | 8 2 91 | Cl 92% |
| 223.4 | 44.8 | A | 10.7 | 0.4 | 0 1 99 | Cl 96% |
| 226.8 | 44.1 | A | 18.9 | 0.7 | 90 10 0 | Cl 89% |
| 228.7 | 43.7 | A | 21.0 | 0.7 | 92 6 2 | Cl 92% |
| 230.4 | 43.4 | A | 28.8 | 1.0 | 23 8 69 | Cl 94% |
| 232.3 | 43.0 | A | 44.5 | 1.6 | 12 0 88 | Cl 90% |
| 233.1 | 42.9 | A | 28.8 | 1.0 | 91 7 1 | Cl 93% |
| 234.1 | 42.7 | A | 9.00 | 0.3 | 86 14 0 | Cl 89% |
| 236.9 | 42.2 | A | 28.7 | 1.0 | 83 16 0 | Cl 93% |
| 240.1 | 41.6 | A | 8.35 | 0.3 | 5 7 87 | Cl 90% |
| 240.8 | 41.5 | A | 0.159 | 0.0 | 0 100 0 | Cl 90% |
| 242.0 | 41.3 | A | 61.2 | 2.1 | 66 33 1 | Cl 89% |
| 244.0 | 41.0 | A | 32.3 | 1.1 | 2 46 52 | Cl 92% |
| 245.6 | 40.7 | A | 9.18 | 0.3 | 64 29 7 | Cl 88% |
| 246.4 | 40.6 | A | 7.88 | 0.3 | 6 13 81 | Cl 89% |
| 248.6 | 40.2 | A | 14.8 | 0.5 | 93 0 7 | Cl 89% |
| 252.0 | 39.7 | A | 23.0 | 0.8 | 1 19 80 | Cl 88% |
| 254.5 | 39.3 | A | 15.3 | 0.5 | 12 2 86 | Cl 89% |
| 258.2 | 38.7 | A | 27.6 | 1.0 | 68 9 23 | Cl 82% |
| 261.1 | 38.3 | A | 30.0 | 1.0 | 0 31 68 | Cl 82% |
| 262.9 | 38.0 | A | 9.03 | 0.3 | 26 28 47 | Cl 93% |
| 264.2 | 37.8 | A | 17.4 | 0.6 | 31 63 6 | Cl 90% |
| 269.1 | 37.2 | A | 0.787 | 0.0 | 61 32 7 | Cl 95% |
| 273.1 | 36.6 | A | 26.2 | 0.9 | 36 61 2 | Cl 78%, Zn 21%; stretches Zn–Cl |
| 274.7 | 36.4 | A | 9.02 | 0.3 | 28 34 37 | Cl 80%, Zn 17%; stretches Zn–Cl |
| 279.0 | 35.8 | A | 13.5 | 0.5 | 6 7 87 | Cl 88% |
| 284.4 | 35.2 | A | 40.1 | 1.4 | 98 0 2 | Cl 78%, Zn 21%; stretches Zn–Cl |
| 286.3 | 34.9 | A | 4.85 | 0.2 | 53 21 26 | Cl 76%, Zn 22%; stretches Zn–Cl |
| 292.8 | 34.2 | A | 5.87 | 0.2 | 0 73 27 | Cl 70%, Zn 28%; stretches Zn–Cl |
| 296.8 | 33.7 | A | 7.77 | 0.3 | 18 0 82 | Cl 75%, Zn 25%; stretches Zn–Cl |
| 301.8 | 33.1 | A | 19.8 | 0.7 | 99 1 0 | Cl 75%, Zn 25%; stretches Zn–Cl |
| 308.5 | 32.4 | A | 7.48 | 0.3 | 0 98 2 | Cl 79%, Zn 20%; stretches Zn–Cl |
| 318.4 | 31.4 | A | 32.1 | 1.1 | 1 80 19 | Cl 70%, Zn 29%; stretches Zn–Cl |
| 321.2 | 31.1 | A | 11.7 | 0.4 | 0 14 86 | Cl 78%, Zn 21%; stretches Zn–Cl |
| 328.6 | 30.4 | A | 42.2 | 1.5 | 14 4 82 | Cl 85% |

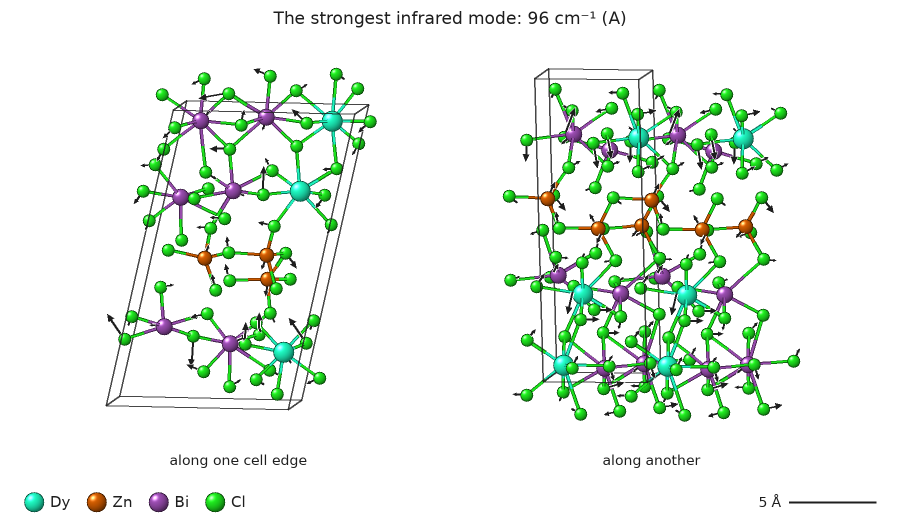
The strongest infrared mode of ordering F3-18 (P1), at 96 cm⁻¹ (A). Its kinetic energy and motion: Cl 69%, Bi 22%. The arrows give the atoms' displacements, much enlarged and seen along two edges of the cell. Those under 15% of the largest are left out.

#### The spectrum

A line's oscillator tensor is S(αβ) = 4π(e²/4πε₀) p(α) p(β)/V, with e²/4πε₀ = 14.400 eV Å and V = 1179.68 Å³, times 521.47² to put it in cm⁻². With ε∞, from the permittivity's run, in the last row:

| cm⁻¹ | S xx | yy | zz | yz | xz | xy |
| --- | --- | --- | --- | --- | --- | --- |
| 23.2 | 1 | 1 | 153 | 14 | 10 | 1 |
| 25.4 | 12 | 73 | 7 | 22 | -9 | -29 |
| 27.2 | 25 | 150 | 5 | -28 | 11 | -61 |
| 31.6 | 2 | 13 | 43 | 23 | 10 | 5 |
| 33.8 | 38 | 24 | 6 | 12 | -15 | -30 |
| 34.2 | 2 | 54 | 17 | -30 | 6 | -11 |
| 36.2 | 20 | 108 | 41 | 66 | -28 | -46 |
| 37.7 | 0 | 1 | 53 | -8 | 3 | 0 |
| 40.1 | 32 | 143 | 26 | 61 | -29 | -68 |
| 41.7 | 11 | 46 | 57 | -51 | 25 | -23 |
| 43.5 | 26 | 338 | 28 | -98 | 27 | -94 |
| 44.3 | 128 | 659 | 0 | 10 | -4 | -291 |
| 47.8 | 146 | 589 | 198 | 341 | -170 | -293 |
| 48.3 | 7 | 158 | 535 | 291 | -62 | -34 |
| 50.9 | 52 | 84 | 493 | 204 | -159 | -66 |
| 53.8 | 86 | 517 | 12 | -80 | 33 | -210 |
| 55.6 | 10 | 33 | 721 | -154 | 85 | -18 |
| 56.5 | 58 | 119 | 718 | 293 | -204 | -83 |
| 61.3 | 81 | 683 | 66 | -213 | 74 | -236 |
| 63.0 | 7 | 178 | 18 | -56 | 11 | -34 |
| 64.5 | 100 | 340 | 58 | 140 | -76 | -184 |
| 67.6 | 308 | 1506 | 30 | 214 | -97 | -681 |
| 70.6 | 31 | 180 | 303 | -234 | -97 | 75 |
| 71.0 | 158 | 18 | 2 | -5 | 16 | -53 |
| 74.5 | 11 | 107 | 130 | 118 | -38 | -35 |
| 75.2 | 132 | 617 | 69 | 207 | -96 | -286 |
| 77.5 | 175 | 2135 | 545 | -1079 | 309 | -612 |
| 80.1 | 1 | 95 | 224 | 146 | -11 | -7 |
| 82.8 | 113 | 522 | 497 | 509 | -237 | -242 |
| 83.5 | 798 | 8191 | 646 | -2301 | 718 | -2557 |
| 86.1 | 1216 | 5231 | 4985 | 5106 | -2462 | -2522 |
| 86.8 | 87 | 1221 | 434 | 728 | -195 | -326 |
| 87.6 | 656 | 8949 | 624 | 2363 | -640 | -2422 |
| 89.0 | 891 | 4607 | 1756 | -2844 | 1251 | -2026 |
| 91.7 | 1009 | 6344 | 4 | -157 | 63 | -2530 |
| 93.3 | 537 | 3783 | 4350 | -4056 | 1529 | -1426 |
| 95.3 | 222 | 5534 | 287 | 1260 | -252 | -1108 |
| 95.8 | 1863 | 11727 | 809 | -3079 | 1227 | -4674 |
| 96.4 | 894 | 4815 | 547 | -1623 | 699 | -2075 |
| 99.4 | 6 | 222 | 4 | -30 | 5 | -38 |
| 100.2 | 1739 | 10427 | 845 | -2969 | 1213 | -4258 |
| 101.1 | 276 | 2724 | 655 | 1336 | -426 | -868 |
| 102.4 | 76 | 75 | 117 | -94 | 94 | -76 |
| 103.6 | 377 | 2557 | 147 | -612 | 235 | -981 |
| 104.8 | 2030 | 12231 | 0 | 2 | -1 | -4983 |
| 107.1 | 87 | 1631 | 25 | -201 | -47 | 378 |
| 109.4 | 566 | 10832 | 1013 | 3313 | -758 | -2477 |
| 111.3 | 47 | 838 | 909 | 873 | -206 | -198 |
| 114.4 | 0 | 1293 | 2440 | -1776 | -32 | 23 |
| 115.0 | 264 | 2846 | 62 | 421 | -128 | -867 |
| 117.8 | 16 | 552 | 1 | 20 | 3 | 94 |
| 121.4 | 189 | 642 | 3673 | 1536 | -833 | -348 |
| 122.5 | 110 | 633 | 8578 | 2331 | -970 | -264 |
| 125.5 | 519 | 40 | 977 | 198 | -712 | -144 |
| 125.8 | 385 | 4827 | 484 | 1529 | -432 | -1364 |
| 126.9 | 584 | 3769 | 2287 | -2936 | 1155 | -1483 |
| 129.2 | 239 | 342 | 3064 | -1024 | 855 | -286 |
| 129.7 | 376 | 978 | 34 | -181 | -113 | 606 |
| 134.0 | 146 | 858 | 99 | 291 | -120 | -354 |
| 134.8 | 451 | 5835 | 341 | -1410 | 392 | -1622 |
| 136.5 | 339 | 1235 | 2 | -52 | 27 | -647 |
| 138.3 | 93 | 157 | 48 | 87 | -67 | -121 |
| 139.0 | 216 | 10 | 79 | -29 | -131 | 47 |
| 140.1 | 107 | 50 | 116 | 76 | -111 | -73 |
| 142.1 | 4 | 0 | 87 | 6 | 20 | 1 |
| 146.6 | 2167 | 4622 | 31 | 377 | -258 | -3165 |
| 151.7 | 104 | 654 | 811 | -728 | 291 | -261 |
| 153.1 | 6 | 132 | 229 | 174 | 36 | 27 |
| 154.7 | 37 | 179 | 1612 | -537 | 243 | -81 |
| 156.2 | 347 | 109 | 3348 | -605 | -1079 | 195 |
| 161.3 | 142 | 1 | 1331 | 41 | -435 | -13 |
| 163.1 | 478 | 171 | 795 | 369 | 616 | 286 |
| 165.1 | 2057 | 2837 | 488 | 1176 | -1002 | -2416 |
| 166.9 | 237 | 1402 | 1484 | -1443 | 593 | -576 |
| 167.6 | 902 | 59 | 3341 | -443 | -1736 | 230 |
| 174.7 | 538 | 29 | 1786 | -227 | 980 | -124 |
| 176.9 | 1460 | 202 | 3150 | 797 | 2144 | 543 |
| 179.2 | 181 | 87 | 440 | -196 | 282 | -126 |
| 181.3 | 341 | 340 | 170 | -240 | 241 | -341 |
| 184.2 | 12 | 183 | 138 | 159 | -41 | -48 |
| 184.5 | 76 | 2435 | 42 | 321 | 57 | 430 |
| 190.1 | 1037 | 285 | 112 | 179 | -341 | -544 |
| 190.5 | 95 | 3489 | 272 | 974 | 161 | 575 |
| 191.7 | 5 | 1463 | 709 | -1019 | -57 | 82 |
| 194.4 | 66 | 34 | 801 | -165 | 231 | -48 |
| 196.8 | 991 | 523 | 2594 | -1165 | -1603 | 720 |
| 199.5 | 1780 | 59 | 159 | 97 | 532 | 324 |
| 199.9 | 690 | 6 | 1401 | 88 | 983 | 62 |
| 204.2 | 186 | 55 | 176 | 98 | 181 | 101 |
| 205.4 | 1225 | 159 | 155 | -157 | -436 | 441 |
| 207.3 | 268 | 1727 | 2691 | 2156 | 849 | 680 |
| 207.6 | 33 | 626 | 75 | 217 | 50 | 144 |
| 212.5 | 672 | 311 | 370 | 339 | 499 | 457 |
| 214.2 | 84 | 55 | 199 | -105 | 129 | -68 |
| 217.3 | 154 | 159 | 3874 | 785 | 773 | 157 |
| 218.0 | 846 | 347 | 792 | -524 | 818 | -542 |
| 220.3 | 706 | 85 | 2484 | 460 | -1324 | -245 |
| 221.9 | 321 | 64 | 3748 | -488 | -1096 | 143 |
| 223.4 | 1 | 7 | 1370 | 101 | 42 | 3 |
| 226.8 | 2184 | 239 | 1 | 17 | 52 | 723 |
| 228.7 | 2478 | 161 | 53 | 93 | 364 | 632 |
| 230.4 | 833 | 297 | 2566 | 874 | -1462 | -498 |
| 232.3 | 662 | 7 | 5039 | -185 | -1826 | 67 |
| 233.1 | 3378 | 268 | 47 | -113 | -400 | 951 |
| 234.1 | 997 | 156 | 2 | -19 | -47 | 395 |
| 236.9 | 3075 | 608 | 4 | -47 | 106 | -1367 |
| 240.1 | 55 | 80 | 938 | -274 | -226 | 66 |
| 240.8 | 0 | 20 | 0 | -1 | 0 | 0 |
| 242.0 | 5209 | 2583 | 61 | 397 | 564 | 3668 |
| 244.0 | 63 | 1918 | 2166 | -2038 | 371 | -349 |
| 245.6 | 759 | 342 | 77 | 163 | 242 | 509 |
| 246.4 | 66 | 130 | 816 | -326 | 231 | -92 |
| 248.6 | 1767 | 5 | 129 | 25 | -477 | -93 |
| 252.0 | 17 | 560 | 2381 | -1155 | 203 | -98 |
| 254.5 | 239 | 36 | 1684 | 247 | 635 | 93 |
| 258.2 | 2395 | 335 | 807 | 520 | 1390 | 896 |
| 261.1 | 17 | 1200 | 2629 | 1777 | -211 | -143 |
| 262.9 | 298 | 319 | 542 | -416 | -402 | 308 |
| 264.2 | 698 | 1403 | 131 | -428 | -302 | 989 |
| 269.1 | 62 | 32 | 7 | 15 | -21 | -45 |
| 273.1 | 1226 | 2067 | 72 | 385 | -296 | -1592 |
| 274.7 | 330 | 399 | 429 | 414 | 376 | 363 |
| 279.0 | 104 | 118 | 1509 | -422 | -396 | 111 |
| 284.4 | 5053 | 5 | 95 | -22 | -694 | 159 |
| 286.3 | 329 | 132 | 161 | 146 | 230 | 208 |
| 292.8 | 0 | 550 | 203 | 334 | 8 | 13 |
| 296.8 | 176 | 1 | 819 | 34 | 380 | 16 |
| 301.8 | 2511 | 21 | 5 | 10 | 107 | 231 |
| 308.5 | 1 | 938 | 22 | -145 | 3 | -22 |
| 318.4 | 57 | 3283 | 783 | -1604 | -212 | 434 |
| 321.2 | 1 | 209 | 1292 | 520 | 36 | 14 |
| 328.6 | 783 | 205 | 4423 | -952 | -1861 | 401 |
| ε∞ | 3.375 | 4.162 | 3.718 | -0.030 | -0.012 | -0.319 |

Each line is a damped oscillator, which adds S/(ω₀² − ω² − iγω) to ε∞. A harmonic calculation gives no γ, so for drawing and tabulating the curves it is set to 3 cm⁻¹ plus 2% of ω₀, which is a setting and not a result. The peaks' heights rest on that, and their areas don't. With the complex index N = √ε, the reflectivity at normal incidence is |(N − 1)/(N + 1)|² and the absorption coefficient is 4πω Im N, with ω in cm⁻¹. Where a line is strong enough for its longitudinal frequency to lie well above it compared with the damping, the real part of the permittivity along its polarisation is negative over much of the range between the two, so light of that polarisation is strongly reflected there (a reststrahlen band), with a peak reflectivity that depends on the assumed damping. The permittivity has off-diagonal entries, which mix the polarisations, so these curves from its diagonal are approximate.

| cm⁻¹ | ε xx (real, imaginary) | ε yy (real, imaginary) | ε zz (real, imaginary) | Reflectivity along x, y, z (%) | Mean absorption (cm⁻¹) |
| --- | --- | --- | --- | --- | --- |
| 4 | 6.81, 0.01 | 20.87, 0.05 | 10.80, 0.03 | 19.9 41.1 28.5 | 0.185 |
| 8 | 6.83, 0.02 | 21.01, 0.10 | 10.88, 0.06 | 19.9 41.2 28.6 | 0.780 |
| 12 | 6.88, 0.03 | 21.25, 0.17 | 11.02, 0.10 | 20.1 41.4 28.8 | 1.95 |
| 16 | 6.95, 0.05 | 21.64, 0.26 | 11.29, 0.19 | 20.2 41.8 29.3 | 4.33 |
| 20 | 7.06, 0.08 | 22.26, 0.44 | 11.84, 0.57 | 20.5 42.3 30.3 | 12.1 |
| 24 | 7.23, 0.22 | 23.26, 1.27 | 10.52, 1.74 | 21.0 43.1 28.4 | 44.3 |
| 28 | 7.05, 0.36 | 21.99, 2.05 | 10.96, 0.57 | 20.5 42.2 28.8 | 43.7 |
| 32 | 7.34, 0.36 | 23.40, 1.38 | 11.47, 0.84 | 21.3 43.3 29.7 | 44.6 |
| 36 | 7.27, 0.49 | 24.25, 2.26 | 11.91, 1.07 | 21.1 44.0 30.4 | 71.6 |
| 40 | 7.57, 0.63 | 25.93, 3.31 | 12.31, 1.21 | 21.9 45.3 31.1 | 102 |
| 44 | 7.53, 1.28 | 24.99, 7.56 | 13.29, 1.65 | 22.1 45.7 32.7 | 222 |
| 48 | 7.08, 1.28 | 22.85, 6.37 | 13.54, 5.25 | 21.1 43.8 34.9 | 322 |
| 52 | 7.17, 0.86 | 24.37, 4.05 | 11.07, 4.35 | 21.0 44.4 31.1 | 264 |
| 56 | 7.29, 0.83 | 25.25, 3.85 | 9.89, 6.91 | 21.3 45.0 32.7 | 370 |
| 60 | 7.81, 0.76 | 28.90, 4.80 | 8.65, 2.26 | 22.5 47.5 25.3 | 242 |
| 64 | 8.19, 1.14 | 29.89, 6.25 | 10.50, 1.51 | 23.5 48.3 28.2 | 268 |
| 68 | 8.06, 1.77 | 30.56, 8.78 | 12.20, 1.63 | 23.7 49.2 31.1 | 378 |
| 72 | 8.21, 1.44 | 35.27, 6.83 | 13.23, 2.33 | 23.7 51.2 32.8 | 344 |
| 76 | 9.11, 1.71 | 42.39, 12.70 | 15.20, 3.54 | 25.8 54.9 35.8 | 540 |
| 80 | 10.44, 2.27 | 49.30, 18.32 | 17.09, 5.34 | 28.5 57.9 38.6 | 761 |
| 84 | 11.00, 5.74 | 49.43, 44.51 | 19.26, 12.76 | 32.4 63.2 44.7 | 1811 |
| 88 | 8.04, 7.59 | 27.47, 57.48 | 7.38, 16.27 | 32.2 65.5 45.3 | 2866 |
| 92 | 7.21, 7.39 | 23.34, 51.88 | 7.71, 13.22 | 31.3 64.1 41.2 | 2810 |
| 96 | 4.82, 9.45 | 3.32, 67.53 | 1.35, 10.40 | 35.3 70.4 40.5 | 3824 |
| 100 | 2.96, 7.61 | -6.80, 51.20 | 3.47, 6.55 | 32.0 69.5 28.7 | 3529 |
| 104 | 1.66, 6.81 | -11.95, 46.28 | 4.97, 4.08 | 31.6 70.4 21.7 | 3465 |
| 108 | 0.30, 3.65 | -19.85, 35.29 | 8.62, 4.66 | 24.7 73.2 28.0 | 3419 |
| 112 | 1.33, 1.97 | -25.37, 21.96 | 9.33, 6.91 | 10.7 79.0 32.2 | 3387 |
| 116 | 2.50, 1.44 | -19.90, 14.29 | 9.17, 7.83 | 8.4 78.7 33.4 | 3087 |
| 120 | 3.71, 1.40 | -11.94, 9.38 | 13.30, 14.29 | 11.8 72.8 43.4 | 2918 |
| 124 | 4.36, 2.33 | -6.06, 12.86 | -1.13, 17.50 | 15.9 58.0 52.8 | 3521 |
| 128 | 3.19, 2.74 | -12.17, 14.21 | -3.76, 11.61 | 15.0 69.0 52.5 | 4004 |
| 132 | 3.30, 1.87 | -8.82, 10.37 | -4.15, 5.37 | 12.0 65.0 54.4 | 3419 |
| 136 | 3.46, 2.01 | -12.57, 11.71 | -1.29, 2.86 | 12.8 71.4 36.5 | 3342 |
| 140 | 3.64, 1.60 | -10.72, 5.34 | 0.85, 2.00 | 12.1 78.2 12.7 | 2693 |
| 144 | 4.51, 2.03 | -6.53, 5.36 | 2.64, 1.67 | 15.5 65.6 9.7 | 2228 |
| 148 | 2.96, 2.57 | -8.58, 6.24 | 4.60, 2.12 | 14.0 70.4 15.9 | 2649 |
| 152 | 3.41, 1.30 | -7.25, 3.47 | 5.96, 4.29 | 10.6 75.6 23.6 | 2511 |
| 156 | 4.13, 1.30 | -5.43, 2.33 | 3.79, 6.72 | 12.9 75.2 29.0 | 2679 |
| 160 | 4.88, 1.61 | -3.29, 2.25 | 3.19, 4.85 | 15.7 61.7 23.2 | 2286 |
| 164 | 4.79, 3.20 | -2.25, 4.24 | 3.60, 5.40 | 19.1 44.0 25.0 | 2595 |
| 168 | 2.93, 2.79 | -4.43, 3.59 | 1.50, 6.37 | 14.9 61.6 30.6 | 3228 |
| 172 | 3.51, 1.74 | -3.18, 1.77 | 1.93, 4.13 | 12.1 65.7 21.3 | 2481 |
| 176 | 3.65, 2.34 | -1.62, 1.61 | 1.62, 5.32 | 14.4 48.0 26.8 | 2497 |
| 180 | 3.13, 1.73 | -0.36, 2.17 | 0.31, 3.31 | 11.1 25.0 23.2 | 2134 |
| 184 | 3.63, 1.21 | -0.15, 3.66 | 1.61, 1.96 | 11.1 27.5 10.2 | 1829 |
| 188 | 4.34, 1.42 | -0.42, 4.02 | 3.06, 1.90 | 13.7 30.4 11.5 | 1851 |
| 192 | 4.35, 1.69 | -2.60, 4.47 | 3.82, 2.81 | 14.3 46.3 16.2 | 2453 |
| 196 | 4.80, 2.29 | -2.53, 2.29 | 3.58, 3.91 | 16.8 53.7 19.8 | 2596 |
| 200 | 3.82, 2.94 | -1.55, 1.50 | 2.64, 3.48 | 16.7 48.2 17.8 | 2512 |
| 204 | 3.59, 2.28 | -0.55, 1.70 | 3.38, 2.95 | 14.0 27.8 16.1 | 2050 |
| 208 | 3.55, 1.81 | -0.98, 2.25 | 3.31, 3.51 | 12.4 33.6 18.2 | 2309 |
| 212 | 4.18, 1.66 | -0.95, 1.37 | 4.14, 3.21 | 13.8 37.9 18.0 | 2028 |
| 216 | 4.72, 1.89 | -0.40, 1.07 | 4.90, 5.15 | 15.8 27.6 24.7 | 2132 |
| 220 | 4.97, 2.38 | -0.04, 0.91 | 2.78, 6.70 | 17.4 18.2 29.6 | 2494 |
| 224 | 5.59, 3.01 | 0.50, 0.81 | 0.56, 5.29 | 20.1 6.8 29.7 | 2472 |
| 228 | 5.16, 4.81 | 0.95, 0.97 | 1.58, 4.33 | 23.9 4.7 22.9 | 2539 |
| 232 | 3.81, 5.57 | 1.27, 1.17 | 0.37, 5.36 | 25.5 5.4 30.6 | 3176 |
| 236 | 2.17, 5.28 | 1.61, 1.50 | -0.39, 3.19 | 25.7 7.4 27.9 | 3178 |
| 240 | 1.64, 4.74 | 1.76, 2.27 | 0.68, 2.64 | 24.5 12.0 17.6 | 3072 |
| 244 | 0.32, 4.09 | 0.48, 2.73 | 0.87, 2.91 | 26.4 19.3 18.2 | 3566 |
| 248 | 0.29, 2.85 | 0.13, 1.58 | 0.88, 2.59 | 21.3 16.5 16.3 | 3067 |
| 252 | 0.68, 1.92 | 0.62, 1.17 | 0.98, 2.96 | 13.1 8.2 18.0 | 2587 |
| 256 | 1.31, 1.91 | 1.08, 1.10 | 0.46, 2.69 | 10.4 5.2 19.2 | 2419 |
| 260 | 1.03, 1.84 | 1.30, 1.50 | 0.32, 2.58 | 10.7 7.6 19.7 | 2600 |
| 264 | 1.19, 1.39 | 0.87, 1.64 | -0.23, 1.83 | 7.1 10.0 22.5 | 2528 |
| 268 | 1.58, 1.09 | 0.89, 1.21 | 0.25, 1.03 | 4.9 6.7 12.1 | 1798 |
| 272 | 1.94, 1.27 | 1.00, 1.41 | 0.83, 0.87 | 6.4 7.7 4.4 | 1672 |
| 276 | 1.98, 1.27 | 0.57, 1.09 | 1.10, 1.00 | 6.5 8.1 4.5 | 1671 |
| 280 | 2.39, 1.54 | 0.79, 0.61 | 0.96, 1.02 | 8.6 2.8 5.0 | 1487 |
| 284 | 1.81, 2.47 | 1.12, 0.43 | 1.07, 0.67 | 13.1 1.1 2.3 | 1549 |
| 288 | 0.80, 1.61 | 1.37, 0.40 | 1.34, 0.51 | 10.2 1.3 1.6 | 1322 |
| 292 | 1.15, 0.89 | 1.53, 0.45 | 1.60, 0.51 | 3.6 1.9 2.2 | 942 |
| 296 | 1.59, 0.81 | 1.61, 0.37 | 1.68, 0.59 | 3.5 1.9 2.8 | 846 |
| 300 | 1.68, 1.11 | 1.84, 0.33 | 1.69, 0.44 | 5.1 2.6 2.4 | 877 |
| 304 | 1.21, 0.96 | 2.07, 0.42 | 1.92, 0.33 | 4.0 3.7 2.9 | 853 |
| 308 | 1.31, 0.49 | 2.16, 0.63 | 2.16, 0.32 | 1.5 4.5 3.9 | 687 |
| 312 | 1.55, 0.30 | 2.20, 0.71 | 2.42, 0.41 | 1.5 4.9 5.0 | 636 |
| 316 | 1.75, 0.23 | 2.23, 1.09 | 2.64, 0.68 | 2.1 6.3 6.4 | 861 |
| 320 | 1.90, 0.22 | 1.56, 1.17 | 2.57, 1.06 | 2.7 5.4 7.2 | 1131 |
| 324 | 2.03, 0.25 | 1.43, 0.62 | 2.42, 1.23 | 3.2 2.3 7.4 | 986 |
| 328 | 2.03, 0.34 | 1.60, 0.37 | 1.97, 1.64 | 3.4 1.8 8.4 | 1113 |
| 332 | 1.97, 0.24 | 1.74, 0.23 | 1.28, 1.08 | 3.0 2.1 4.8 | 863 |
| 336 | 2.05, 0.14 | 1.89, 0.16 | 1.42, 0.52 | 3.2 2.6 1.8 | 453 |
| 340 | 2.13, 0.10 | 2.01, 0.12 | 1.65, 0.30 | 3.5 3.0 1.8 | 269 |
| 344 | 2.21, 0.08 | 2.11, 0.09 | 1.83, 0.20 | 3.8 3.4 2.4 | 186 |
| 348 | 2.27, 0.06 | 2.20, 0.08 | 1.97, 0.14 | 4.1 3.8 2.9 | 142 |
| 352 | 2.33, 0.05 | 2.28, 0.07 | 2.08, 0.11 | 4.3 4.1 3.3 | 115 |
| 356 | 2.38, 0.05 | 2.35, 0.06 | 2.17, 0.09 | 4.5 4.4 3.7 | 96.7 |
| 360 | 2.42, 0.04 | 2.41, 0.05 | 2.25, 0.08 | 4.7 4.7 4.0 | 83.9 |
| 364 | 2.46, 0.04 | 2.47, 0.05 | 2.32, 0.07 | 4.9 4.9 4.3 | 74.2 |
| 368 | 2.50, 0.03 | 2.52, 0.04 | 2.38, 0.06 | 5.1 5.2 4.6 | 66.7 |
| 372 | 2.53, 0.03 | 2.57, 0.04 | 2.44, 0.05 | 5.2 5.4 4.8 | 60.6 |
| 376 | 2.56, 0.03 | 2.62, 0.04 | 2.48, 0.05 | 5.3 5.6 5.0 | 55.6 |
| 380 | 2.59, 0.03 | 2.66, 0.03 | 2.53, 0.04 | 5.5 5.8 5.2 | 51.4 |
| 384 | 2.62, 0.03 | 2.71, 0.03 | 2.57, 0.04 | 5.6 5.9 5.4 | 47.8 |

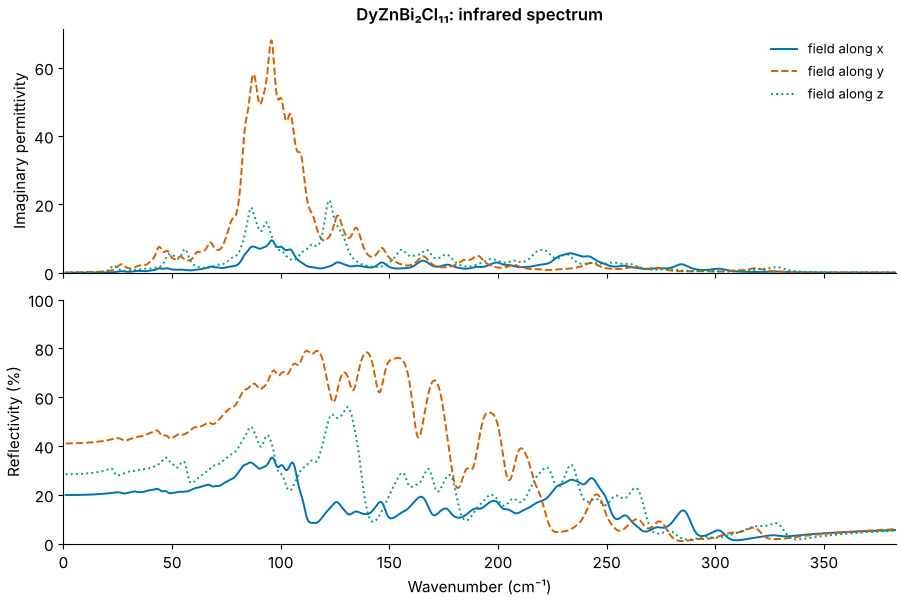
The imaginary permittivity (top) and the reflectivity at normal incidence (bottom) of ordering F3-18 (P1), for light polarised along each Cartesian axis. Each line has an assumed width of 3 cm⁻¹ plus 2% of its frequency.

Without damping, the widest bands of negative permittivity are 105–108 cm⁻¹ along x; 147–162 cm⁻¹ along y; 129–134 cm⁻¹ along z.

#### Error bars

The whole strength is 2859 ± 102 km/mol per formula unit. Worked out again, it changes by 101.3 with the Born charges raised by the program's estimate of their error.

The error bars are numerical, and rounded up. They leave out the functional's own error, which is usually the larger, and all effects of temperature.

### Ordering F3-1 (P1)

#### The lines

A vibration absorbs infrared light if it moves charge. Its dipole p is the sum over the atoms of the Born charge times the mass-weighted eigenvector over the root of the mass. The modes are from r²SCAN+rVV10 and the Born charges from r²SCAN, both in our DFT code. A line's strength, averaged over directions, is 974.88 |p|² in km/mol of cells, with p in e/√amu. For the strongest, at 109 cm⁻¹ (A), that is 974.88 × 0.45524 = 443.8 km/mol, or 147.9 for each of the cell's 3 formula units.

The log of the vibrations tells of the 4f electrons.

| cm⁻¹ | µm | Symmetry | Strength (km/mol per formula unit) | Share of all (%) | Share along x, y, z (%) | Kinetic energy and motion |
| --- | --- | --- | --- | --- | --- | --- |
| 23.4 | 426.8 | A | 2.70 | 0.1 | 10 64 26 | Bi 58%, Cl 33% |
| 24.7 | 404.5 | A | 7.74 | 0.3 | 9 89 2 | Bi 70%, Cl 21% |
| 27.9 | 358.8 | A | 3.98 | 0.1 | 15 85 0 | Cl 38%, Bi 36% |
| 33.0 | 303.0 | A | 20.3 | 0.7 | 16 84 1 | Bi 58%, Cl 31% |
| 33.3 | 300.0 | A | 1.07 | 0.0 | 23 76 0 | Bi 41%, Cl 34%, Zn 15% |
| 34.7 | 288.3 | A | 6.06 | 0.2 | 9 91 0 | Bi 43%, Cl 35%, Zn 20% |
| 37.6 | 266.0 | A | 0.686 | 0.0 | 24 75 0 | Bi 63%, Cl 27% |
| 38.0 | 263.1 | A | 1.93 | 0.1 | 7 82 12 | Bi 72%, Cl 22% |
| 40.5 | 247.1 | A | 0.0087 | 0.0 | 2 91 7 | Bi 59%, Cl 26% |
| 42.7 | 234.3 | A | 21.8 | 0.8 | 7 93 0 | Bi 65%, Cl 20% |
| 43.0 | 232.8 | A | 6.09 | 0.2 | 10 90 0 | Bi 65%, Cl 21% |
| 46.4 | 215.5 | A | 22.6 | 0.8 | 13 83 4 | Bi 49%, Cl 22%, Dy 20% |
| 47.2 | 211.7 | A | 8.95 | 0.3 | 11 88 1 | Bi 35%, Cl 28%, Dy 26% |
| 49.3 | 203.0 | A | 1.17 | 0.0 | 23 29 48 | Bi 45%, Dy 29%, Cl 22% |
| 51.9 | 192.6 | A | 8.06 | 0.3 | 1 10 88 | Dy 37%, Cl 32%, Bi 18% |
| 54.5 | 183.4 | A | 0.252 | 0.0 | 12 17 71 | Bi 28%, Cl 28%, Zn 26% |
| 56.7 | 176.4 | A | 0.761 | 0.0 | 1 69 30 | Dy 44%, Cl 26%, Bi 24% |
| 57.8 | 173.1 | A | 7.07 | 0.2 | 0 28 72 | Cl 48%, Zn 22%, Bi 16% |
| 61.9 | 161.7 | A | 9.50 | 0.3 | 8 88 4 | Cl 50%, Bi 33% |
| 62.8 | 159.3 | A | 2.48 | 0.1 | 1 85 14 | Cl 41%, Zn 30%, Dy 19% |
| 64.2 | 155.8 | A | 0.366 | 0.0 | 37 63 0 | Cl 43%, Dy 32%, Bi 19% |
| 69.3 | 144.3 | A | 4.76 | 0.2 | 52 6 42 | Cl 60%, Bi 21% |
| 69.7 | 143.5 | A | 13.8 | 0.5 | 13 78 8 | Cl 48%, Bi 20%, Zn 18% |
| 71.4 | 140.0 | A | 24.5 | 0.9 | 9 90 1 | Cl 60%, Bi 21%, Zn 15% |
| 72.8 | 137.3 | A | 79.7 | 2.8 | 10 89 1 | Cl 71%, Bi 21% |
| 74.3 | 134.5 | A | 24.2 | 0.9 | 5 66 29 | Cl 68% |
| 77.4 | 129.1 | A | 5.02 | 0.2 | 16 57 27 | Cl 57%, Bi 22% |
| 78.7 | 127.1 | A | 5.09 | 0.2 | 5 68 26 | Cl 75% |
| 80.0 | 125.0 | A | 54.4 | 1.9 | 12 84 4 | Cl 63%, Zn 18%, Bi 16% |
| 82.8 | 120.7 | A | 25.3 | 0.9 | 12 87 1 | Cl 54%, Bi 34% |
| 85.2 | 117.3 | A | 29.0 | 1.0 | 2 18 79 | Cl 57%, Bi 28% |
| 86.7 | 115.4 | A | 26.3 | 0.9 | 0 13 87 | Cl 62%, Bi 22% |
| 87.2 | 114.7 | A | 61.7 | 2.2 | 8 74 18 | Cl 73% |
| 88.6 | 112.8 | A | 50.1 | 1.8 | 6 93 1 | Cl 57%, Bi 19%, Zn 16% |
| 89.3 | 112.0 | A | 144 | 5.1 | 16 78 5 | Cl 69%, Bi 25% |
| 90.5 | 110.4 | A | 45.5 | 1.6 | 0 12 88 | Cl 66%, Bi 16% |
| 93.0 | 107.5 | A | 14.6 | 0.5 | 13 52 35 | Cl 67%, Bi 22% |
| 94.0 | 106.4 | A | 10.0 | 0.4 | 8 92 0 | Cl 63%, Bi 17% |
| 95.0 | 105.2 | A | 2.64 | 0.1 | 52 43 6 | Cl 68%, Bi 21% |
| 96.7 | 103.4 | A | 0.670 | 0.0 | 6 9 85 | Cl 77% |
| 99.3 | 100.7 | A | 17.8 | 0.6 | 10 59 31 | Cl 74% |
| 101.6 | 98.4 | A | 11.4 | 0.4 | 11 68 21 | Cl 72% |
| 102.1 | 98.0 | A | 3.62 | 0.1 | 34 66 0 | Cl 71% |
| 104.4 | 95.8 | A | 103 | 3.6 | 7 81 12 | Cl 76% |
| 105.7 | 94.6 | A | 4.11 | 0.1 | 20 79 1 | Cl 58%, Bi 19% |
| 106.0 | 94.4 | A | 3.73 | 0.1 | 92 8 0 | Cl 72%, Bi 16% |
| 109.3 | 91.5 | A | 148 | 5.2 | 8 88 4 | Cl 76% |
| 112.2 | 89.1 | A | 66.4 | 2.3 | 5 83 11 | Cl 76% |
| 114.8 | 87.1 | A | 11.0 | 0.4 | 1 99 0 | Cl 70%, Dy 18% |
| 117.6 | 85.0 | A | 5.49 | 0.2 | 1 10 89 | Cl 79% |
| 120.2 | 83.2 | A | 63.2 | 2.2 | 0 2 98 | Cl 85% |
| 121.7 | 82.1 | A | 24.4 | 0.9 | 49 22 28 | Cl 71% |
| 122.9 | 81.4 | A | 2.60 | 0.1 | 2 60 38 | Cl 75%, Dy 19% |
| 124.2 | 80.5 | A | 28.3 | 1.0 | 9 43 48 | Cl 69%, Dy 25% |
| 126.1 | 79.3 | A | 25.5 | 0.9 | 3 48 48 | Cl 79% |
| 126.3 | 79.2 | A | 1.56 | 0.1 | 1 99 0 | Cl 86% |
| 127.6 | 78.4 | A | 16.2 | 0.6 | 1 73 25 | Cl 89% |
| 129.6 | 77.2 | A | 20.4 | 0.7 | 0 30 70 | Cl 84% |
| 131.4 | 76.1 | A | 44.7 | 1.6 | 12 32 55 | Cl 84% |
| 133.3 | 75.0 | A | 1.08 | 0.0 | 1 48 51 | Cl 67%, Zn 25% |
| 134.6 | 74.3 | A | 48.9 | 1.7 | 6 79 15 | Cl 81% |
| 136.8 | 73.1 | A | 25.8 | 0.9 | 1 50 49 | Cl 88% |
| 138.4 | 72.3 | A | 2.47 | 0.1 | 37 4 59 | Cl 83% |
| 140.0 | 71.5 | A | 4.13 | 0.1 | 13 4 83 | Cl 88% |
| 145.3 | 68.8 | A | 7.34 | 0.3 | 10 80 9 | Cl 92% |
| 146.0 | 68.5 | A | 16.0 | 0.6 | 13 69 18 | Cl 93% |
| 148.8 | 67.2 | A | 56.4 | 2.0 | 17 78 5 | Cl 88% |
| 152.8 | 65.4 | A | 18.2 | 0.6 | 18 69 13 | Cl 91% |
| 153.4 | 65.2 | A | 15.2 | 0.5 | 36 33 31 | Cl 91% |
| 158.0 | 63.3 | A | 7.80 | 0.3 | 17 35 48 | Cl 89% |
| 162.1 | 61.7 | A | 16.3 | 0.6 | 1 10 89 | Cl 94% |
| 163.1 | 61.3 | A | 38.3 | 1.4 | 11 5 83 | Cl 92% |
| 166.2 | 60.2 | A | 35.1 | 1.2 | 0 93 7 | Cl 96% |
| 167.4 | 59.7 | A | 8.75 | 0.3 | 27 73 0 | Cl 93% |
| 169.8 | 58.9 | A | 62.7 | 2.2 | 4 0 96 | Cl 92% |
| 171.2 | 58.4 | A | 12.9 | 0.5 | 68 31 1 | Cl 95% |
| 175.3 | 57.0 | A | 37.1 | 1.3 | 73 1 26 | Cl 92% |
| 179.4 | 55.7 | A | 2.51 | 0.1 | 59 12 30 | Cl 93% |
| 180.4 | 55.4 | A | 8.97 | 0.3 | 14 1 85 | Cl 93% |
| 182.2 | 54.9 | A | 28.4 | 1.0 | 35 23 42 | Cl 95% |
| 185.1 | 54.0 | A | 19.6 | 0.7 | 18 78 5 | Cl 91% |
| 188.2 | 53.1 | A | 7.45 | 0.3 | 57 32 11 | Cl 94% |
| 191.4 | 52.3 | A | 25.5 | 0.9 | 15 82 3 | Cl 93% |
| 192.1 | 52.1 | A | 21.1 | 0.7 | 0 88 12 | Cl 95% |
| 193.0 | 51.8 | A | 62.7 | 2.2 | 0 32 68 | Cl 94% |
| 195.6 | 51.1 | A | 5.13 | 0.2 | 0 1 99 | Cl 95% |
| 196.8 | 50.8 | A | 7.59 | 0.3 | 4 8 89 | Cl 91% |
| 199.0 | 50.3 | A | 2.17 | 0.1 | 20 44 36 | Cl 95% |
| 202.3 | 49.4 | A | 12.2 | 0.4 | 4 94 2 | Cl 95% |
| 203.2 | 49.2 | A | 14.0 | 0.5 | 16 12 72 | Cl 92% |
| 205.7 | 48.6 | A | 25.6 | 0.9 | 60 0 39 | Cl 92% |
| 206.0 | 48.5 | A | 8.46 | 0.3 | 8 88 4 | Cl 92% |
| 208.7 | 47.9 | A | 26.1 | 0.9 | 14 86 0 | Cl 93% |
| 213.5 | 46.8 | A | 26.5 | 0.9 | 76 0 24 | Cl 91% |
| 215.4 | 46.4 | A | 21.9 | 0.8 | 0 0 100 | Cl 94% |
| 217.9 | 45.9 | A | 19.1 | 0.7 | 56 1 43 | Cl 91% |
| 218.8 | 45.7 | A | 4.86 | 0.2 | 71 26 3 | Cl 90% |
| 221.8 | 45.1 | A | 40.8 | 1.4 | 30 16 54 | Cl 95% |
| 224.4 | 44.6 | A | 1.67 | 0.1 | 17 33 50 | Cl 96% |
| 226.2 | 44.2 | A | 9.41 | 0.3 | 7 6 87 | Cl 94% |
| 228.6 | 43.7 | A | 78.2 | 2.8 | 66 1 33 | Cl 89% |
| 232.4 | 43.0 | A | 6.34 | 0.2 | 16 33 50 | Cl 90% |
| 233.0 | 42.9 | A | 46.8 | 1.7 | 1 8 90 | Cl 91% |
| 235.8 | 42.4 | A | 9.99 | 0.4 | 29 27 44 | Cl 94% |
| 236.1 | 42.4 | A | 7.62 | 0.3 | 58 34 8 | Cl 92% |
| 238.8 | 41.9 | A | 41.6 | 1.5 | 86 10 3 | Cl 90% |
| 240.5 | 41.6 | A | 1.11 | 0.0 | 31 66 4 | Cl 88% |
| 242.3 | 41.3 | A | 11.0 | 0.4 | 34 66 1 | Cl 92% |
| 243.3 | 41.1 | A | 7.93 | 0.3 | 89 3 8 | Cl 91% |
| 245.7 | 40.7 | A | 7.98 | 0.3 | 0 68 32 | Cl 90% |
| 245.9 | 40.7 | A | 59.1 | 2.1 | 77 23 0 | Cl 89% |
| 248.8 | 40.2 | A | 1.02 | 0.0 | 1 29 70 | Cl 91% |
| 250.0 | 40.0 | A | 4.43 | 0.2 | 52 6 41 | Cl 91% |
| 254.4 | 39.3 | A | 28.1 | 1.0 | 2 19 79 | Cl 87% |
| 255.8 | 39.1 | A | 38.8 | 1.4 | 62 0 38 | Cl 78%, Zn 21%; stretches Zn–Cl |
| 261.5 | 38.2 | A | 14.5 | 0.5 | 4 68 28 | Cl 93% |
| 263.0 | 38.0 | A | 48.8 | 1.7 | 3 10 87 | Cl 87% |
| 265.5 | 37.7 | A | 6.70 | 0.2 | 2 37 60 | Cl 90% |
| 269.6 | 37.1 | A | 19.6 | 0.7 | 47 47 6 | Cl 78%, Zn 20%; stretches Zn–Cl |
| 272.6 | 36.7 | A | 5.62 | 0.2 | 5 56 38 | Cl 93% |
| 274.0 | 36.5 | A | 10.3 | 0.4 | 4 73 23 | Cl 79%, Zn 17%; stretches Zn–Cl |
| 276.7 | 36.1 | A | 44.9 | 1.6 | 44 28 28 | Cl 86% |
| 281.2 | 35.6 | A | 2.82 | 0.1 | 74 26 1 | Cl 81% |
| 285.5 | 35.0 | A | 6.56 | 0.2 | 14 45 42 | Cl 89% |
| 286.5 | 34.9 | A | 23.6 | 0.8 | 95 5 0 | Cl 81%, Zn 17%; stretches Zn–Cl |
| 293.6 | 34.1 | A | 7.54 | 0.3 | 40 47 14 | Cl 75%, Zn 24%; stretches Zn–Cl |
| 298.9 | 33.5 | A | 10.8 | 0.4 | 42 6 52 | Cl 77%, Zn 23%; stretches Zn–Cl |
| 302.2 | 33.1 | A | 22.9 | 0.8 | 84 2 13 | Cl 68%, Zn 32%; stretches Zn–Cl |
| 306.8 | 32.6 | A | 2.18 | 0.1 | 0 98 2 | Cl 77%, Zn 23%; stretches Zn–Cl |
| 320.3 | 31.2 | A | 10.5 | 0.4 | 0 59 41 | Cl 79%, Zn 21%; stretches Zn–Cl |
| 322.7 | 31.0 | A | 22.9 | 0.8 | 2 80 18 | Cl 73%, Zn 26%; stretches Zn–Cl |
| 328.0 | 30.5 | A | 50.8 | 1.8 | 16 9 75 | Cl 84% |

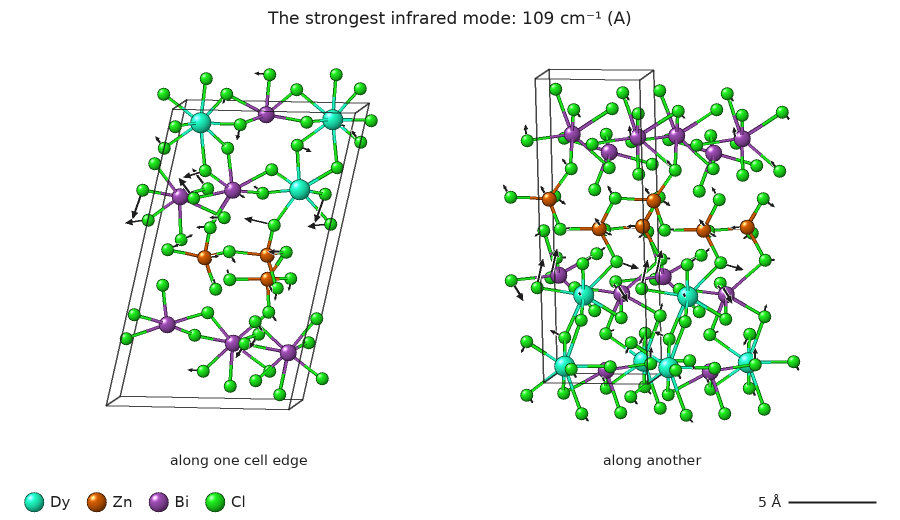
The strongest infrared mode of ordering F3-1 (P1), at 109 cm⁻¹ (A). Its kinetic energy and motion: Cl 76%. The arrows give the atoms' displacements, much enlarged and seen along two edges of the cell. Those under 15% of the largest are left out.

#### The spectrum

A line's oscillator tensor is S(αβ) = 4π(e²/4πε₀) p(α) p(β)/V, with e²/4πε₀ = 14.400 eV Å and V = 1178.69 Å³, times 521.47² to put it in cm⁻². With ε∞, from the permittivity's run, in the last row:

| cm⁻¹ | S xx | yy | zz | yz | xz | xy |
| --- | --- | --- | --- | --- | --- | --- |
| 23.4 | 35 | 221 | 92 | -143 | 56 | -88 |
| 24.7 | 90 | 889 | 15 | 117 | -37 | -283 |
| 27.9 | 76 | 435 | 0 | 11 | -5 | -182 |
| 33.0 | 408 | 2185 | 16 | 189 | -81 | -944 |
| 33.3 | 32 | 105 | 1 | -7 | 4 | -58 |
| 34.7 | 67 | 711 | 0 | 15 | -5 | -218 |
| 37.6 | 21 | 66 | 0 | 3 | -2 | -38 |
| 38.0 | 16 | 203 | 29 | -77 | 22 | -57 |
| 40.5 | 0 | 1 | 0 | 0 | 0 | 0 |
| 42.7 | 184 | 2612 | 4 | -103 | 27 | -693 |
| 43.0 | 76 | 703 | 3 | 49 | -16 | -231 |
| 46.4 | 381 | 2405 | 110 | 515 | -205 | -958 |
| 47.2 | 121 | 1013 | 16 | 129 | -45 | -350 |
| 49.3 | 35 | 43 | 73 | -56 | 50 | -39 |
| 51.9 | 15 | 106 | 915 | 311 | -116 | -40 |
| 54.5 | 4 | 6 | 23 | -11 | 9 | -5 |
| 56.7 | 1 | 68 | 29 | 44 | 5 | 8 |
| 57.8 | 1 | 253 | 653 | -407 | 27 | -17 |
| 61.9 | 103 | 1069 | 49 | 229 | -71 | -332 |
| 62.8 | 4 | 271 | 45 | -110 | 13 | -31 |
| 64.2 | 17 | 29 | 0 | 2 | -1 | -23 |
| 69.3 | 320 | 36 | 256 | 96 | -286 | -107 |
| 69.7 | 235 | 1390 | 148 | 454 | -187 | -571 |
| 71.4 | 272 | 2848 | 33 | 304 | -94 | -880 |
| 72.8 | 1020 | 9086 | 135 | -1106 | 370 | -3044 |
| 74.3 | 169 | 2037 | 902 | -1356 | 391 | -587 |
| 77.4 | 105 | 366 | 174 | -253 | 135 | -196 |
| 78.7 | 34 | 447 | 173 | 278 | -76 | -123 |
| 80.0 | 851 | 5880 | 259 | 1234 | -469 | -2237 |
| 82.8 | 375 | 2843 | 35 | 315 | -115 | -1032 |
| 85.2 | 85 | 686 | 2954 | -1423 | 500 | -241 |
| 86.7 | 1 | 442 | 2933 | -1139 | -54 | 21 |
| 87.2 | 672 | 5832 | 1428 | 2886 | -980 | -1980 |
| 88.6 | 390 | 5962 | 89 | 727 | -186 | -1524 |
| 89.3 | 3032 | 14443 | 1003 | -3806 | 1744 | -6618 |
| 90.5 | 3 | 677 | 5169 | 1870 | -127 | -46 |
| 93.0 | 244 | 970 | 657 | -798 | 400 | -487 |
| 94.0 | 102 | 1187 | 0 | 1 | 0 | -348 |
| 95.0 | 175 | 145 | 20 | -53 | 59 | -159 |
| 96.7 | 5 | 8 | 73 | 24 | -19 | -6 |
| 99.3 | 239 | 1352 | 701 | -973 | 410 | -569 |
| 101.6 | 161 | 994 | 315 | -559 | 225 | -400 |
| 102.1 | 157 | 306 | 1 | -18 | 13 | -220 |
| 104.4 | 897 | 10751 | 1560 | -4095 | 1183 | -3105 |
| 105.7 | 106 | 417 | 5 | 45 | -23 | -210 |
| 106.0 | 441 | 38 | 0 | -3 | 10 | -129 |
| 109.3 | 1482 | 16811 | 712 | 3459 | -1027 | -4992 |
| 112.2 | 469 | 7121 | 942 | 2589 | -664 | -1827 |
| 114.8 | 13 | 1402 | 2 | -53 | 5 | -134 |
| 117.6 | 4 | 70 | 631 | -210 | -52 | 17 |
| 120.2 | 15 | 127 | 7974 | 1006 | -345 | -44 |
| 121.7 | 1543 | 704 | 886 | 790 | -1170 | -1042 |
| 122.9 | 5 | 202 | 128 | -160 | -26 | 33 |
| 124.2 | 324 | 1563 | 1753 | 1655 | -754 | -712 |
| 126.1 | 110 | 1583 | 1582 | 1582 | -417 | -417 |
| 126.3 | 2 | 198 | 0 | 8 | -1 | -20 |
| 127.6 | 23 | 1527 | 527 | 897 | -111 | -189 |
| 129.6 | 10 | 775 | 1833 | 1192 | -133 | -87 |
| 131.4 | 713 | 1861 | 3165 | -2427 | 1502 | -1152 |
| 133.3 | 1 | 67 | 70 | 69 | 9 | 8 |
| 134.6 | 380 | 4981 | 924 | -2145 | 593 | -1377 |
| 136.8 | 29 | 1648 | 1637 | -1642 | 219 | -220 |
| 138.4 | 117 | 14 | 186 | 51 | -148 | -40 |
| 140.0 | 69 | 22 | 440 | -98 | -174 | 39 |
| 145.3 | 96 | 757 | 90 | -260 | 93 | -270 |
| 146.0 | 267 | 1410 | 377 | -729 | 317 | -613 |
| 148.8 | 1238 | 5644 | 363 | 1432 | -670 | -2643 |
| 152.8 | 426 | 1605 | 309 | 704 | -363 | -827 |
| 153.4 | 698 | 648 | 606 | 627 | -651 | -672 |
| 158.0 | 170 | 355 | 476 | -411 | 285 | -246 |
| 162.1 | 27 | 204 | 1860 | -615 | 225 | -74 |
| 163.1 | 554 | 264 | 4095 | -1040 | 1507 | -383 |
| 166.2 | 15 | 4186 | 306 | -1131 | 68 | -253 |
| 167.4 | 304 | 818 | 2 | -43 | 26 | -499 |
| 169.8 | 330 | 14 | 7705 | 334 | -1594 | -69 |
| 171.2 | 1131 | 508 | 23 | 109 | 162 | 758 |
| 175.3 | 3491 | 25 | 1256 | 177 | 2094 | 296 |
| 179.4 | 189 | 38 | 96 | -60 | 135 | -84 |
| 180.4 | 162 | 6 | 984 | 76 | 400 | 31 |
| 182.2 | 1262 | 845 | 1546 | 1143 | -1397 | -1033 |
| 185.1 | 448 | 1960 | 115 | 474 | -227 | -937 |
| 188.2 | 546 | 305 | 106 | 180 | -241 | -408 |
| 191.4 | 498 | 2677 | 105 | -530 | -229 | 1155 |
| 192.1 | 0 | 2399 | 315 | 869 | -12 | -34 |
| 193.0 | 23 | 2592 | 5445 | -3756 | -354 | 244 |
| 195.6 | 0 | 4 | 656 | -48 | 13 | -1 |
| 196.8 | 38 | 73 | 864 | -251 | -180 | 52 |
| 199.0 | 56 | 122 | 101 | -111 | 75 | -82 |
| 202.3 | 62 | 1479 | 28 | 204 | -42 | -302 |
| 203.2 | 283 | 219 | 1297 | 533 | 606 | 249 |
| 205.7 | 1983 | 13 | 1294 | 132 | 1602 | 163 |
| 206.0 | 88 | 951 | 48 | 213 | 65 | 289 |
| 208.7 | 464 | 2880 | 6 | -132 | -53 | 1156 |
| 213.5 | 2574 | 2 | 824 | 45 | 1457 | 80 |
| 215.4 | 1 | 4 | 2813 | 99 | -55 | -2 |
| 217.9 | 1365 | 30 | 1063 | 179 | 1204 | 203 |
| 218.8 | 444 | 164 | 16 | 52 | 85 | 270 |
| 221.8 | 1553 | 831 | 2854 | 1540 | -2105 | -1136 |
| 224.4 | 37 | 70 | 108 | -87 | -63 | 51 |
| 226.2 | 86 | 76 | 1046 | 282 | 300 | 81 |
| 228.6 | 6661 | 54 | 3325 | -422 | -4706 | 598 |
| 232.4 | 131 | 273 | 411 | 335 | -232 | -189 |
| 233.0 | 84 | 495 | 5428 | 1640 | 677 | 204 |
| 235.8 | 367 | 348 | 568 | 444 | 457 | 357 |
| 236.1 | 566 | 332 | 80 | -163 | 213 | -434 |
| 238.8 | 4622 | 550 | 173 | -309 | -895 | 1595 |
| 240.5 | 44 | 93 | 5 | 22 | -15 | -64 |
| 242.3 | 477 | 928 | 10 | 98 | 70 | 665 |
| 243.3 | 910 | 26 | 83 | 46 | -275 | -153 |
| 245.7 | 4 | 693 | 328 | -477 | -38 | 55 |
| 245.9 | 5842 | 1743 | 3 | -75 | -137 | 3192 |
| 248.8 | 2 | 38 | 91 | 59 | -12 | -8 |
| 250.0 | 297 | 36 | 236 | -92 | -265 | 103 |
| 254.4 | 71 | 673 | 2867 | -1388 | 450 | -218 |
| 255.8 | 3094 | 2 | 1881 | -67 | 2413 | -86 |
| 261.5 | 69 | 1275 | 522 | -816 | -189 | 296 |
| 263.0 | 178 | 646 | 5449 | 1876 | 986 | 339 |
| 265.5 | 20 | 321 | 520 | -409 | 101 | -79 |
| 269.6 | 1173 | 1191 | 154 | -428 | 425 | -1182 |
| 272.6 | 39 | 407 | 276 | 335 | 104 | 126 |
| 274.0 | 48 | 967 | 303 | 541 | -121 | -216 |
| 276.7 | 2520 | 1624 | 1630 | -1627 | -2027 | 2023 |
| 281.2 | 267 | 94 | 2 | 14 | 23 | 158 |
| 285.5 | 114 | 378 | 351 | 364 | -200 | -207 |
| 286.5 | 2871 | 161 | 0 | -8 | 34 | -679 |
| 293.6 | 383 | 451 | 134 | 246 | 226 | 416 |
| 298.9 | 586 | 84 | 713 | -245 | 646 | -222 |
| 302.2 | 2488 | 69 | 390 | 164 | -985 | -414 |
| 306.8 | 0 | 275 | 5 | -37 | 1 | -11 |
| 320.3 | 0 | 794 | 552 | 662 | 13 | 16 |
| 322.7 | 62 | 2367 | 517 | -1106 | -180 | 384 |
| 328.0 | 1032 | 584 | 4911 | -1693 | -2251 | 776 |
| ε∞ | 3.373 | 4.149 | 3.726 | -0.022 | -0.020 | -0.305 |

Each line is a damped oscillator, which adds S/(ω₀² − ω² − iγω) to ε∞. A harmonic calculation gives no γ, so for drawing and tabulating the curves it is set to 3 cm⁻¹ plus 2% of ω₀, which is a setting and not a result. The peaks' heights rest on that, and their areas don't. With the complex index N = √ε, the reflectivity at normal incidence is |(N − 1)/(N + 1)|² and the absorption coefficient is 4πω Im N, with ω in cm⁻¹. Where a line is strong enough for its longitudinal frequency to lie well above it compared with the damping, the real part of the permittivity along its polarisation is negative over much of the range between the two, so light of that polarisation is strongly reflected there (a reststrahlen band), with a peak reflectivity that depends on the assumed damping. The permittivity has off-diagonal entries, which mix the polarisations, so these curves from its diagonal are approximate.

| cm⁻¹ | ε xx (real, imaginary) | ε yy (real, imaginary) | ε zz (real, imaginary) | Reflectivity along x, y, z (%) | Mean absorption (cm⁻¹) |
| --- | --- | --- | --- | --- | --- |
| 4 | 7.53, 0.02 | 27.41, 0.16 | 10.26, 0.02 | 21.7 46.1 27.5 | 0.367 |
| 8 | 7.60, 0.05 | 27.91, 0.34 | 10.32, 0.04 | 21.9 46.5 27.6 | 1.60 |
| 12 | 7.73, 0.09 | 28.88, 0.62 | 10.42, 0.07 | 22.2 47.1 27.8 | 4.22 |
| 16 | 7.97, 0.16 | 30.63, 1.15 | 10.60, 0.13 | 22.7 48.2 28.1 | 10.1 |
| 20 | 8.44, 0.38 | 34.11, 2.88 | 10.95, 0.34 | 23.8 50.2 28.7 | 30.5 |
| 24 | 8.59, 1.66 | 35.06, 13.68 | 10.28, 1.27 | 24.7 52.4 27.7 | 162 |
| 28 | 8.10, 1.62 | 29.47, 10.42 | 10.37, 0.34 | 23.6 49.1 27.7 | 150 |
| 32 | 8.84, 3.38 | 35.55, 19.47 | 10.85, 0.36 | 26.7 54.2 28.6 | 294 |
| 36 | 5.86, 1.81 | 19.39, 12.71 | 11.22, 0.41 | 18.6 44.8 29.2 | 273 |
| 40 | 7.23, 1.28 | 29.75, 11.82 | 11.63, 0.51 | 21.4 49.6 29.9 | 231 |
| 44 | 6.98, 2.42 | 18.88, 22.50 | 12.53, 0.89 | 22.0 51.1 31.4 | 528 |
| 48 | 5.09, 2.35 | 7.56, 16.65 | 13.18, 2.01 | 17.6 45.7 32.6 | 623 |
| 52 | 5.88, 0.77 | 14.95, 5.49 | 11.70, 5.23 | 17.6 36.6 32.7 | 349 |
| 56 | 6.78, 0.52 | 21.81, 4.64 | 11.30, 3.09 | 19.9 42.5 30.4 | 246 |
| 60 | 7.66, 0.75 | 27.06, 6.68 | 10.07, 2.25 | 22.2 46.7 27.9 | 283 |
| 64 | 8.26, 1.09 | 29.18, 8.21 | 11.68, 1.45 | 23.7 48.3 30.2 | 309 |
| 68 | 9.69, 2.58 | 40.80, 14.45 | 13.63, 2.27 | 27.4 54.7 33.3 | 522 |
| 72 | 8.04, 5.22 | 34.79, 42.62 | 14.43, 3.54 | 28.1 61.4 34.9 | 1364 |
| 76 | 6.47, 3.11 | 14.64, 24.62 | 13.98, 4.40 | 22.0 52.2 34.8 | 1217 |
| 80 | 7.17, 4.25 | 21.32, 30.49 | 16.75, 5.26 | 25.3 55.9 38.3 | 1413 |
| 84 | 7.61, 4.00 | 24.21, 29.18 | 21.30, 13.13 | 25.5 55.5 46.0 | 1648 |
| 88 | 7.35, 8.84 | 17.45, 60.44 | 8.64, 20.16 | 34.1 66.9 49.1 | 3239 |
| 92 | 1.14, 5.02 | -18.37, 31.10 | -2.36, 14.36 | 26.8 72.3 51.8 | 3678 |
| 96 | 2.75, 2.50 | -5.16, 15.04 | 1.24, 5.35 | 13.5 57.0 27.8 | 2171 |
| 100 | 4.42, 2.46 | 7.77, 16.76 | 4.58, 4.74 | 16.4 45.8 23.3 | 1626 |
| 104 | 4.73, 3.86 | 9.64, 32.19 | 5.85, 5.46 | 20.8 57.6 26.2 | 2321 |
| 108 | 3.68, 4.05 | 2.96, 37.45 | 6.87, 4.25 | 20.4 62.1 24.8 | 2661 |
| 112 | 2.22, 2.86 | -20.55, 31.29 | 8.47, 4.99 | 15.0 73.7 28.3 | 3306 |
| 116 | 3.25, 1.52 | -19.34, 12.90 | 11.78, 6.73 | 10.7 79.3 34.3 | 2902 |
| 120 | 4.42, 2.46 | -10.21, 7.85 | 8.31, 16.36 | 16.4 71.5 45.2 | 3118 |
| 124 | 2.77, 2.48 | -5.81, 9.55 | 1.88, 11.16 | 13.4 57.6 41.1 | 3000 |
| 128 | 3.32, 1.47 | -5.92, 9.95 | 1.89, 9.29 | 10.8 57.8 37.5 | 2842 |
| 132 | 3.50, 1.78 | -4.68, 10.31 | -0.54, 8.99 | 12.2 54.3 41.7 | 3028 |
| 136 | 3.48, 1.27 | -8.14, 10.25 | -0.67, 6.09 | 10.7 63.5 36.6 | 3097 |
| 140 | 4.03, 0.97 | -6.35, 5.19 | -0.30, 3.58 | 12.0 65.4 28.3 | 2541 |
| 144 | 4.80, 1.23 | -2.15, 5.91 | 1.74, 2.32 | 14.8 43.4 12.3 | 1866 |
| 148 | 4.74, 2.23 | -3.25, 9.62 | 3.10, 2.30 | 16.6 50.0 13.1 | 2298 |
| 152 | 4.06, 2.14 | -6.30, 6.82 | 4.40, 2.57 | 14.7 61.6 16.6 | 2481 |
| 156 | 3.79, 1.45 | -5.35, 3.84 | 5.52, 2.94 | 12.1 65.7 19.8 | 2231 |
| 160 | 4.50, 1.20 | -2.88, 3.08 | 7.15, 5.13 | 13.9 52.3 26.9 | 2058 |
| 164 | 4.91, 1.53 | -1.23, 4.73 | 4.14, 7.62 | 15.6 37.0 31.3 | 2469 |
| 168 | 5.48, 2.07 | -3.97, 5.00 | 4.09, 7.99 | 18.0 54.2 32.2 | 3007 |
| 172 | 5.24, 3.25 | -3.20, 2.56 | -0.57, 6.72 | 20.0 58.4 37.6 | 3245 |
| 176 | 3.42, 4.00 | -1.45, 1.78 | 0.45, 4.01 | 20.1 43.4 25.4 | 2703 |
| 180 | 3.13, 2.60 | 0.23, 2.25 | 1.70, 3.64 | 14.4 18.7 19.5 | 2087 |
| 184 | 2.94, 2.18 | 0.80, 3.60 | 1.71, 3.07 | 12.4 22.0 16.5 | 2121 |
| 188 | 3.19, 1.65 | 0.98, 4.31 | 3.33, 2.95 | 11.0 24.5 16.0 | 1974 |
| 192 | 3.44, 1.29 | -0.83, 6.74 | 3.46, 5.53 | 10.7 38.6 25.5 | 2840 |
| 196 | 4.08, 0.98 | -2.84, 3.73 | 0.70, 4.48 | 12.2 49.5 26.2 | 2927 |
| 200 | 4.87, 1.23 | -1.34, 2.72 | 1.40, 2.84 | 15.0 37.4 15.9 | 2257 |
| 204 | 5.26, 2.20 | -1.03, 3.04 | 1.99, 2.97 | 17.7 33.7 15.7 | 2408 |
| 208 | 4.67, 2.45 | -1.46, 3.32 | 2.27, 2.39 | 16.9 37.9 12.6 | 2492 |
| 212 | 4.99, 2.83 | -1.95, 1.90 | 3.49, 2.84 | 18.5 50.0 15.8 | 2533 |
| 216 | 4.46, 3.09 | -0.99, 1.16 | 2.96, 4.05 | 18.2 41.8 20.2 | 2560 |
| 220 | 4.38, 3.15 | -0.32, 1.20 | 2.67, 3.89 | 18.2 24.5 19.6 | 2404 |
| 224 | 4.68, 3.33 | -0.11, 1.08 | 2.44, 3.95 | 19.3 19.7 20.0 | 2396 |
| 228 | 4.19, 5.07 | 0.45, 0.94 | 2.34, 4.72 | 24.0 8.3 23.3 | 2718 |
| 232 | 2.63, 3.87 | 0.93, 1.23 | 0.97, 5.22 | 19.5 6.7 28.1 | 2952 |
| 236 | 3.42, 3.98 | 1.01, 1.48 | -0.70, 3.46 | 20.0 8.2 31.1 | 2999 |
| 240 | 2.39, 4.66 | 1.12, 1.66 | 0.12, 1.86 | 23.0 9.1 18.0 | 2807 |
| 244 | 1.81, 4.74 | 0.95, 2.02 | 1.17, 1.47 | 24.2 12.4 7.7 | 2734 |
| 248 | 0.08, 3.80 | 0.34, 1.65 | 2.01, 1.62 | 26.6 14.3 8.3 | 2824 |
| 252 | 0.62, 2.47 | 0.73, 1.13 | 2.63, 2.47 | 17.0 7.0 13.2 | 2360 |
| 256 | 0.60, 2.47 | 1.07, 1.09 | 1.74, 3.28 | 17.1 5.2 17.6 | 2633 |
| 260 | 0.62, 1.50 | 1.39, 1.34 | 1.60, 3.20 | 10.6 6.4 17.4 | 2418 |
| 264 | 1.27, 1.11 | 1.16, 1.46 | 0.19, 3.49 | 5.0 7.6 24.7 | 2581 |
| 268 | 1.77, 1.22 | 1.28, 1.42 | -0.13, 1.94 | 5.9 7.1 21.4 | 2264 |
| 272 | 1.91, 1.36 | 1.17, 1.59 | 0.47, 1.42 | 6.8 8.5 11.5 | 2070 |
| 276 | 1.90, 1.72 | 0.79, 1.57 | 0.60, 1.41 | 8.8 10.0 10.1 | 2255 |
| 280 | 1.62, 1.47 | 0.62, 1.00 | 0.58, 0.94 | 7.2 6.9 6.9 | 1847 |
| 284 | 1.82, 1.54 | 0.90, 0.70 | 0.93, 0.65 | 7.7 2.9 2.5 | 1427 |
| 288 | 1.31, 1.55 | 1.08, 0.55 | 1.20, 0.51 | 8.0 1.7 1.5 | 1312 |
| 292 | 1.40, 1.02 | 1.29, 0.48 | 1.50, 0.45 | 4.4 1.4 1.8 | 976 |
| 296 | 1.69, 0.96 | 1.41, 0.40 | 1.73, 0.52 | 4.4 1.4 2.7 | 892 |
| 300 | 1.71, 1.25 | 1.60, 0.33 | 1.75, 0.60 | 5.9 1.7 3.0 | 1013 |
| 304 | 1.19, 1.09 | 1.78, 0.33 | 1.78, 0.46 | 4.9 2.4 2.7 | 959 |
| 308 | 1.26, 0.55 | 1.91, 0.34 | 1.99, 0.35 | 1.7 2.9 3.2 | 626 |
| 312 | 1.52, 0.33 | 2.11, 0.35 | 2.25, 0.35 | 1.5 3.7 4.3 | 487 |
| 316 | 1.74, 0.25 | 2.34, 0.54 | 2.51, 0.49 | 2.1 5.0 5.6 | 562 |
| 320 | 1.92, 0.25 | 2.31, 0.99 | 2.69, 0.82 | 2.8 6.2 6.9 | 881 |
| 324 | 2.05, 0.33 | 1.73, 1.07 | 2.64, 1.28 | 3.4 5.0 8.2 | 1202 |
| 328 | 1.98, 0.43 | 1.56, 0.66 | 1.92, 1.76 | 3.3 2.7 9.0 | 1374 |
| 332 | 1.91, 0.28 | 1.64, 0.36 | 1.26, 1.04 | 2.8 2.0 4.5 | 939 |
| 336 | 2.00, 0.16 | 1.81, 0.21 | 1.44, 0.50 | 3.0 2.3 1.8 | 481 |
| 340 | 2.10, 0.11 | 1.95, 0.14 | 1.67, 0.29 | 3.4 2.8 1.9 | 285 |
| 344 | 2.18, 0.08 | 2.07, 0.11 | 1.85, 0.19 | 3.7 3.3 2.4 | 196 |
| 348 | 2.25, 0.07 | 2.17, 0.09 | 1.99, 0.14 | 4.0 3.7 2.9 | 149 |
| 352 | 2.31, 0.06 | 2.25, 0.07 | 2.10, 0.11 | 4.2 4.0 3.4 | 120 |
| 356 | 2.36, 0.05 | 2.32, 0.06 | 2.19, 0.09 | 4.5 4.3 3.8 | 100 |
| 360 | 2.40, 0.04 | 2.39, 0.06 | 2.27, 0.08 | 4.7 4.6 4.1 | 86.7 |
| 364 | 2.45, 0.04 | 2.45, 0.05 | 2.33, 0.07 | 4.8 4.9 4.4 | 76.5 |
| 368 | 2.48, 0.04 | 2.50, 0.05 | 2.39, 0.06 | 5.0 5.1 4.6 | 68.5 |
| 372 | 2.52, 0.03 | 2.56, 0.04 | 2.45, 0.05 | 5.1 5.3 4.9 | 62.1 |
| 376 | 2.55, 0.03 | 2.60, 0.04 | 2.50, 0.05 | 5.3 5.5 5.1 | 56.9 |
| 380 | 2.58, 0.03 | 2.65, 0.04 | 2.54, 0.04 | 5.4 5.7 5.3 | 52.5 |
| 384 | 2.61, 0.03 | 2.69, 0.03 | 2.58, 0.04 | 5.5 5.9 5.4 | 48.7 |

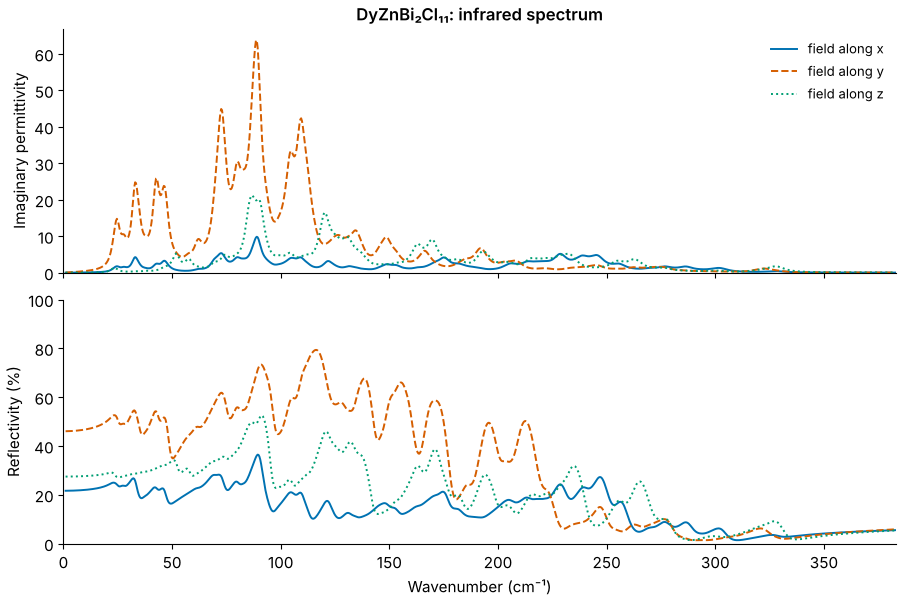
The imaginary permittivity (top) and the reflectivity at normal incidence (bottom) of ordering F3-1 (P1), for light polarised along each Cartesian axis. Each line has an assumed width of 3 cm⁻¹ plus 2% of its frequency.

Without damping, the widest bands of negative permittivity are 256–260 cm⁻¹ along x; 209–217 cm⁻¹ along y; 263–269 cm⁻¹ along z.

#### Error bars

The whole strength is 2833 ± 100 km/mol per formula unit. Worked out again, it changes by 100.0 with the Born charges raised by the program's estimate of their error.

The error bars are numerical, and rounded up. They leave out the functional's own error, which is usually the larger, and all effects of temperature.

### The polymorph's average

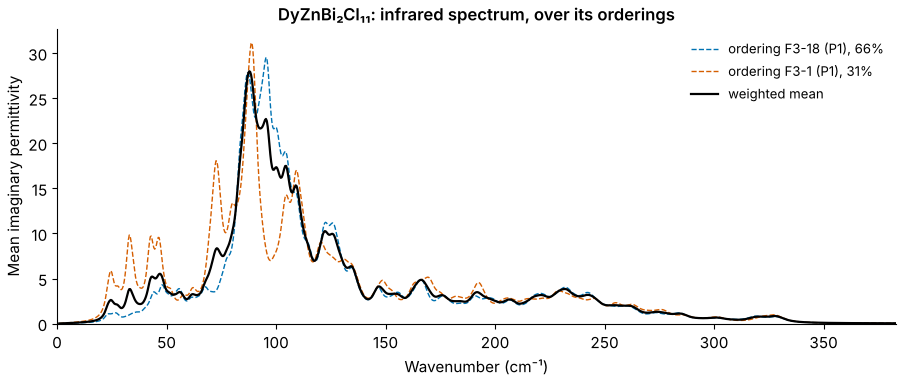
The infrared spectrum of each ordering that was calculated, with the share of the polymorph that it stands for at 300 K, and their mean, weighted by those shares alone. Real disorder would also widen the lines.

### Limits

Widths are assumed. Overtones, combinations, free carriers and the shifts that a powder's grains cause are left out.

